# Simulated properties of Na4MnSiPt2Pb4CSeF36, polymorph F3 (part 5 of 6)

The nominal charges in Na4MnSiPt2Pb4CSeF36 are Na +1, Mn +4, Si +4, Pt +4, Pb +2, C +4, Se +4 and F -1. A structure search gave the polymorphs and their orderings their names. “The learned potential” is the interatomic potential of that search. PET-MAD and PET-OMat are open learned potentials, and are named wherever they're used. These logs supplement a report on the compound, whose other calculations supply the inputs that aren't derived here.

F3-1, one ordering of polymorph F3, as relaxed in r²SCAN+rVV10 with no U, in fractional coordinates:
P1; a 7.589, b 9.912, c 10.294, α 83.6, β 73.6, γ 69.4
Na 0.488 0.227 0.261
Na 0.663 0.132 0.675
Na 0.397 0.856 0.353
Na 0.025 0.494 0.511
Mn 0.856 0.886 0.400
Si 0.549 0.488 0.475
Pt 0.492 0.036 0.000
Pt 0.186 0.106 0.614
Pb 0.570 0.783 0.716
Pb 0.970 0.208 0.301
Pb 0.197 0.531 0.775
Pb 0.009 0.928 0.990
C 0.686 0.460 0.956
Se 0.060 0.557 0.163
F 0.702 0.933 0.849
F 0.591 0.368 0.356
F 0.301 0.143 0.156
F 0.510 0.602 0.603
F 0.606 0.444 0.861
F 0.635 0.840 0.459
F 0.876 0.393 0.917
F 0.078 0.933 0.342
F 0.940 0.164 0.567
F 0.228 0.656 0.127
F 0.432 0.046 0.663
F 0.240 0.438 0.043
F 0.187 0.424 0.286
F 0.263 0.728 0.827
F 0.912 0.618 0.709
F 0.966 0.122 0.110
F 0.303 0.526 0.515
F 0.661 0.116 0.051
F 0.337 0.942 0.944
F 0.792 0.452 0.448
F 0.996 0.701 0.406
F 0.555 0.355 0.595
F 0.438 0.198 0.875
F 0.857 0.865 0.228
F 0.044 0.098 0.803
F 0.549 0.876 0.127
F 0.535 0.621 0.362
F 0.142 0.308 0.638
F 0.717 0.078 0.389
F 0.612 0.403 0.072
F 0.838 0.908 0.575
F 0.646 0.599 0.973
F 0.310 0.114 0.421
F 0.923 0.430 0.159
F 0.241 0.902 0.590
F 0.972 0.647 0.012
Na has 6 or 7 F at 2.18–2.66 Å; Mn has 6 F at 1.77–1.83 Å; Si has 6 F at 1.65–1.72 Å; Pt has 6 F at 1.93–1.96 Å; Pb has 4 to 9 F at 2.24–2.95 Å (uncounted ones from 2.69); Se has 5 F at 1.74–1.92 Å; C has 4 F at 1.32–1.34 Å.
By those neighbours, the Na polyhedra share corners with one another and form isolated groups; no two Mn share an anion; no two Si share an anion; no two Pt share an anion; the Pb polyhedra share corners and edges with one another and form chains; no two Se share an anion; no two C share an anion. All the bonds between cations and anions together form a three-dimensional network.

A calculation below may use another cell or other axes, or relax the structure again.

## Native point defects in polymorph F3 of Na₄MnSiPt₂Pb₄CSeF₃₆

### The set-up

The host is state F3-1, which belongs to polymorph F3. Its space group is P1, with 50 atoms in its smallest cell. Only one of the polymorph's orderings was used, and it stands for orderings with 84% of the weight at 300 K.

Each defect is put in a supercell of 100 atoms, whose edges are 10.15, 10.93 and 14.41 Å and whose angles are 107.9°, 73.4° and 79.3°. A defect lies 10.15 Å from its nearest image. The supercell's vectors are the rows (1, −1, 0), (1, 0, −1) and (1, 0, 1) in the small cell's. The cell is held at the perfect crystal's size and shape, as suits a dilute defect, and all the atoms move, with no symmetry imposed.

The energies are from VASP in r²SCAN+rVV10, with plane waves to 420 eV and lighter PAW datasets than the crystal's own relaxation had, as is usual for supercells. The supercell has one k-point, (0.230, 0.270, −0.375), chosen so that the waves of the shortest lattice vectors are small there, which is meant to average a defect level's dispersion. A second point, (0.272, −0.105, −0.333), is used to measure the error of that choice. VASP's output for the small cell, with these settings, ended as follows.

```
       N       E                     dE             d eps       ncg     rms          rms(c)
...
DAV:  14    -0.607639834723E+03    0.31917E-02   -0.16765E-02 22990   0.633E-01    0.493E-01
DAV:  15    -0.607638883268E+03    0.95146E-03   -0.10125E-02 21570   0.361E-01    0.349E-01
DAV:  16    -0.607638134362E+03    0.74891E-03   -0.21455E-03 21510   0.334E-01    0.300E-01
DAV:  17    -0.607637627229E+03    0.50713E-03   -0.20328E-03 22680   0.229E-01    0.963E-02
DAV:  18    -0.607637361673E+03    0.26556E-03   -0.53949E-04 23420   0.111E-01    0.621E-02
DAV:  19    -0.607637333943E+03    0.27731E-04   -0.19198E-04 21610   0.501E-02    0.409E-02
DAV:  20    -0.607637256319E+03    0.77623E-04   -0.60516E-05 16420   0.526E-02    0.257E-02
DAV:  21    -0.607637239064E+03    0.17256E-04   -0.62391E-05 16930   0.426E-02
   1 F= -.60763724E+03 E0= -.60763724E+03  d E =-.627444E-38  mag=     3.0000

  free  energy   TOTEN  =      -607.63723906 eV
  energy  without entropy=     -607.63723906  energy(sigma->0) =     -607.63723906
```

The perfect supercell's runs took 27 min of wall time on 16 CPU cores. VASP's last iterations for it, and its energy in eV, were these.

```
       N       E                     dE             d eps       ncg     rms          rms(c)
...
DAV:   4    -0.121535532846E+04    0.65963E-01   -0.17877E-01  1776   0.152E+00    0.305E-01
DAV:   5    -0.121536111466E+04   -0.57862E-02   -0.68848E-02  1840   0.589E-01    0.351E-01
DAV:   6    -0.121536021072E+04    0.90394E-03   -0.59520E-03  1984   0.173E-01    0.254E-01
DAV:   7    -0.121535950908E+04    0.70164E-03   -0.14295E-03  1416   0.108E-01    0.163E-01
DAV:   8    -0.121535901787E+04    0.49121E-03   -0.37837E-03  1664   0.181E-01    0.870E-02
DAV:   9    -0.121535885952E+04    0.15835E-03   -0.79081E-04  1184   0.105E-01
   1 F= -.12153589E+04 E0= -.12153589E+04  d E =-.337203E-40  mag=     6.0000

  free  energy   TOTEN  =     -1215.35885952 eV
  energy  without entropy=    -1215.35885952  energy(sigma->0) =    -1215.35885952
```

With the second sampling of k, which measures the error of the first, it gave this.

```
   1 F= -.12152737E+04 E0= -.12152737E+04  d E =-.246680E-22  mag=     6.0000
```

Its levels round the gap, in eV, were these.

```
 spin component 1
 k-point     1 :       0.2300    0.2700   -0.3750
  band No.  band energies     occupation
    381      -0.3371      1.00000
    382      -0.3269      1.00000
    383      -0.2893      1.00000
    384      -0.2780      1.00000
    385      -0.2496      1.00000
    386      -0.2438      1.00000
    387       1.9573      0.00000
    388       1.9626      0.00000
    389       2.1210      0.00000
    390       2.1267      0.00000
    391       2.6832      0.00000
    392       2.6975      0.00000
 spin component 2
 k-point     1 :       0.2300    0.2700   -0.3750
  band No.  band energies     occupation
    375      -0.3397      1.00000
    376      -0.3297      1.00000
    377      -0.2982      1.00000
    378      -0.2818      1.00000
    379      -0.2548      1.00000
    380      -0.2416      1.00000
    381       2.6681      0.00000
    382       2.6704      0.00000
    383       2.8681      0.00000
    384       2.8714      0.00000
    385       3.0209      0.00000
    386       3.0384      0.00000
```

It printed this electrostatic potential at each atom, as an electron's energy in eV. Its atoms are C 1 to 2, F 3 to 74, Na 75 to 82, Si 83 to 84, Mn 85 to 86, Se 87 to 88, Pt 89 to 92 and Pb 93 to 100.

```
       1 -61.8128       2 -61.8129       3 -82.8107       4 -82.5057       5 -82.8334
       6 -82.6110       7 -84.7716       8 -82.5120       9 -84.6820      10 -82.5039
      11 -82.5820      12 -82.5948      13 -82.7128      14 -83.7072      15 -82.6185
      16 -81.2329      17 -81.1730      18 -81.1245      19 -82.4688      20 -82.7910
      21 -82.8157      22 -82.4305      23 -82.2505      24 -82.1126      25 -81.8787
      26 -82.4135      27 -82.5396      28 -81.8870      29 -81.8822      30 -82.1899
      31 -82.4404      32 -84.7607      33 -82.2438      34 -84.7114      35 -82.5590
      36 -82.3966      37 -82.1322      38 -82.8597      39 -82.8103      40 -82.5055
      41 -82.8340      42 -82.6109      43 -84.7717      44 -82.5117      45 -84.6821
      46 -82.5037      47 -82.5820      48 -82.5948      49 -82.7126      50 -83.7071
      51 -82.6186      52 -81.2329      53 -81.1731      54 -81.1244      55 -82.4687
      56 -82.7910      57 -82.8161      58 -82.4302      59 -82.2505      60 -82.1125
      61 -81.8784      62 -82.4134      63 -82.5394      64 -81.8872      65 -81.8820
      66 -82.1900      67 -82.4404      68 -84.7607      69 -82.2437      70 -84.7116
      71 -82.5590      72 -82.3965      73 -82.1322      74 -82.8596      75 -51.0771
      76 -50.5851      77 -50.5919      78 -50.4470      79 -51.0771      80 -50.5852
      81 -50.5917      82 -50.4471      83 -91.5060      84 -91.5058      85 -81.5272
      86 -81.5271      87 -65.1188      88 -65.1189      89 -80.0183      90 -79.9933
      91 -80.0184      92 -79.9933      93-101.4323      94-101.0573      95-101.5161
      96-101.1409      97-101.4322      98-101.0572      99-101.5160     100-101.1410
```

With these settings the largest force in the small cell was 0.520 eV/Å, so its atoms were relaxed again, which left 0.009 eV/Å on a 4×3×3 mesh. All the work on the small cell took 56 min of wall time on 60 CPU cores. The perfect supercell's energy is −1215.3589 eV, or −12.1536 eV per atom, against −607.6372/50 = −12.1527 from the small cell on that mesh. Defects are compared with the perfect supercell, and the second sampling shows how much of that difference cancels. The ions' moments start parallel. A Hubbard term is added, with U − J = 2.5 eV on the d shell of Mn (fitted so that the shell has HSE06's moment), in the crystal and in every phase that holds that element.

A defect's formation energy is

E_f = E_defect − E_perfect + E_corr − Σ n_i μ_i + q (E_v + E_F),

where n_i atoms of element i are added from a reservoir at the chemical potential μ_i, q is the defect's charge, E_v is the top of the valence band, E_F is the Fermi level above it, and E_corr removes what the charge owes to the cell's finite size. The sections that follow find each term.

### The band edges and the screening

These are the small cell's levels, in eV, at the k-points that hold the valence band's top and the conduction band's bottom.

```
 spin component 1
 k-point    10 :       0.5000    0.0000    0.3333
  band No.  band energies     occupation
    190      -0.3744      1.00000
    191      -0.3413      1.00000
    192      -0.3188      1.00000
    193      -0.2339      1.00000
    194       1.9712      0.00000
    195       2.1229      0.00000
    196       2.6915      0.00000

 spin component 1
 k-point    16 :       0.0000   -0.3333    0.3333
  band No.  band energies     occupation
    191      -0.3604      1.00000
    192      -0.2883      1.00000
    193      -0.2496      1.00000
    194       1.9621      0.00000
    195       2.1352      0.00000
    196       2.6807      0.00000
    197       2.8733      0.00000
```

In the small cell the valence band's top is at −0.234 eV and the conduction band's bottom at 1.962 eV, from the cell's mean electrostatic potential. That is a gap of 2.20 eV with the Hubbard term, against 2.55 eV with the fuller PAW datasets and cutoff of the crystal's own relaxation and no such term, where the spins were also parallel.

The edges aren't shifted to a hybrid functional's here, so E_v = −0.234 eV and the gap of 2.20 eV are those of r²SCAN+rVV10+U. The calculation of the optical properties, which has its error bar, gave this polymorph an HSE06 gap of 3.80 eV, 1.60 eV wider than the one used here. So a level's distance from an edge may be off by about that much, and the free carriers are probably overcounted.

A charged defect is screened by both the electrons and the relaxed ions, so its correction needs the static permittivity.

The tensor is the one that DFT gave for this polymorph's dielectric response, and its principal values are 8.2, 8.8 and 10.8.

| Static permittivity | x | y | z |
|---|---|---|---|
| x | 9.41 | 0.18 | −1.29 |
| y | 0.18 | 8.78 | −0.03 |
| z | −1.29 | −0.03 | 9.61 |

### The chemical potentials

The potentials must add up to the crystal's energy, and mustn't be so high that another phase would grow instead. From the competing phases that the structure search had relaxed in its learned potential, those that bound this region were picked, with the pure elements, and calculated with the supercells' settings. Each takes the form that that potential puts lowest at 0 K, or a nearly equal one, so molecular elements are solids or lone molecules with no thermal energy. A U suits ions and not metals, so the pure metals that have one, and their alloys, may be far too high, the more so if they ran without moments. That shifts their Δμ and every value against the pure elements, but cancels under any condition that those phases don't bound. A phase whose cell had already been relaxed in DFT, for the crystal's stability, keeps that cell, and only its atoms move. A large or difficult phase's cell was relaxed in the machine-learned potential that the table names, and only its atoms in DFT.

VASP's last line for each phase is this, with the cell that it's for.

```
Na8Mn4F20       1 F= -.23229399E+03 E0= -.23229399E+03  d E =-.549646E-32  mag=    16.0000
F8Na2Mn2        1 F= -.91698371E+02 E0= -.91698371E+02  d E =-.301296E-13  mag=     8.0000
F6Mn2           1 F= -.66555181E+02 E0= -.66555181E+02  d E =-.155274E-11  mag=     8.0001
F4              1 F= -.11426469E+02 E0= -.11426469E+02  d E =-.148604E-58
Pb1Mn1F6        1 F= -.10727504E+03 E0= -.10727504E+03  d E =-.289368E-54  mag=     3.0000
Mn1Si1F6        1 F= -.65744421E+02 E0= -.65744421E+02  d E =-.506696E-35  mag=     5.0000
Pb1Mn2F8        1 F= -.13591252E+03 E0= -.13591252E+03  d E =-.143320E-24  mag=     8.0000
Mn29            1 F= -.36570177E+03 E0= -.36565948E+03  d E =-.845841E-01  mag=   114.0604
C2F8            1 F= -.61669788E+02 E0= -.61669788E+02  d E =-.191609E-47
F8Pb4           1 F= -.27728126E+03 E0= -.27728126E+03  d E =-.505325E-13
F16Se4          1 F= -.13776822E+03 E0= -.13776822E+03  d E =-.819024E-43
F18Na6Pt3       1 F= -.28649133E+03 E0= -.28649133E+03  d E =-.130970E-14
F6Pt1Pb1        1 F= -.14013576E+03 E0= -.14013576E+03  d E =-.235025E-14
Na8             1 F= -.26238242E+02 E0= -.26223713E+02  d E =-.290588E-01
Se3             1 F= -.42476266E+02 E0= -.42476266E+02  d E =-.316101E-14
Pb1             1 F= -.55903210E+02 E0= -.55900029E+02  d E =-.636284E-02
Si2             1 F= -.17405182E+02 E0= -.17405182E+02  d E =-.170225E-09
Pb4F12          1 F= -.29483280E+03 E0= -.29483280E+03  d E =-.302236E-38
Pb12F32         1 F= -.86754296E+03 E0= -.86754296E+03  d E =-.261259E-40
Se4F24          1 F= -.17319391E+03 E0= -.17319391E+03  d E =-.467088E-20
Na4Pb2F12       1 F= -.20539269E+03 E0= -.20539269E+03  d E =-.107755E-35
Na4Se4F20       1 F= -.18769509E+03 E0= -.18769509E+03  d E =-.147655E-42
F24Se4Pb4       1 F= -.41579922E+03 E0= -.41579922E+03  d E =-.403653E-25
Si1Pb1F6        1 F= -.10691319E+03 E0= -.10691319E+03  d E =-.440359E-13
Pb12F28         1 F= -.84962052E+03 E0= -.84962052E+03  d E =-.176763E-22
Pb8F20          1 F= -.57254451E+03 E0= -.57254451E+03  d E =-.468248E-30
C4              1 F= -.39458875E+02 E0= -.39458381E+02  d E =-.988066E-03
Pt1             1 F= -.51352331E+02 E0= -.51348745E+02  d E =-.717106E-02
```

A phase's energy is its E0 over its atoms, and its formation energy is that less the pure elements' in the same proportions. For the crystal that is −12.1527 − (0.0800 × (−3.2780) + 0.0200 × (−12.6089) + 0.0200 × (−8.7026) + 0.0400 × (−51.3487) + 0.0800 × (−55.9000) + 0.0200 × (−9.8646) + 0.0200 × (−14.1588) + 0.7200 × (−2.8566)) = −2.401 eV per atom.

| Phase | Space group | Energy (eV/atom) | Formation energy (eV/atom) | In the learned potential | Source | Wall time |
|---|---|---|---|---|---|---|
| Na₂MnF₅ | P2_1/c | −7.2592 | −3.078 | −2.906 | DFT | 24 min on 60 CPU cores, with the cell's relaxation |
| NaMnF₄ | P2_1/c | −7.6415 | −3.089 | −2.860 | DFT | 5 min on 16 CPU cores, with the cell held |
| MnF₃ | C2/c | −8.3194 | −3.025 | −2.676 | DFT | 7 min on 16 CPU cores, with the cell held |
| F | C2/c | −2.8566 | 0.000 | 0.000 | DFT | 4 min on 16 CPU cores, with the cell's relaxation |
| MnPbF₆ | R-3m | −13.4094 | −2.703 | −2.406 | DFT | 3 min on 16 CPU cores, with the cell's relaxation |
| MnSiF₆ | R-3 | −8.2181 | −3.412 | −3.289 | DFT | 8 min on 16 CPU cores, with the cell's relaxation |
| Mn₂PbF₈ | C2 | −12.3557 | −2.904 | −2.599 | DFT | 25 min on 16 CPU cores, with the cell's relaxation |
| Mn | I-43m | −12.6089 | 0.000 | 0.000 | DFT | 138 min on 60 CPU cores, with the cell's relaxation |
| CF₄ | C2/c | −6.1670 | −1.909 | −1.965 | DFT | 3 min on 16 CPU cores, with the cell held |
| PbF₂ | Pnma | −23.1068 | −2.569 | −2.305 | DFT | 3 min on 16 CPU cores, with the cell held |
| SeF₄ | P2_12_12_1 | −6.8884 | −1.771 | −1.703 | DFT | 4 min on 60 CPU cores, with the cell held |
| Na₂PtF₆ | P321 | −10.6108 | −2.273 | −2.203 | DFT | 3 min on 60 CPU cores, with the cell held |
| PtPbF₆ | R-3m | −17.5170 | −1.968 | −1.787 | DFT | 1 min on 16 CPU cores, with the cell held |
| Na | I-43d | −3.2780 | 0.000 | 0.000 | DFT | 17 min on 16 CPU cores, with the cell's relaxation |
| Se | P3_221 | −14.1588 | 0.000 | 0.000 | DFT | 3 min on 16 CPU cores, with the cell's relaxation |
| Pb | Fm-3m | −55.9000 | 0.000 | 0.000 | DFT | 1 min on 16 CPU cores, with the cell's relaxation |
| Si | Fd-3m | −8.7026 | 0.000 | 0.000 | DFT | 53 s on 16 CPU cores, with the cell's relaxation |
| PbF₃ | C2/m | −18.4270 | −2.310 | −2.077 | DFT | 8 min on 60 CPU cores, with the cell's relaxation |
| Pb₃F₈ | Pc | −19.7169 | −2.394 | −2.156 | DFT, in PET-MAD's cell | 9 min on 60 CPU cores, with the cell held |
| SeF₆ | Pnma | −6.1855 | −1.714 | −1.689 | DFT | 24 min on 60 CPU cores, with the cell's relaxation |
| Na₂PbF₆ | P4_2/mnm | −11.4107 | −2.567 | −2.465 | DFT | 7 min on 60 CPU cores, with the cell's relaxation |
| NaSeF₅ | Pnma | −6.7034 | −2.172 | −2.092 | DFT | 11 min on 60 CPU cores, with the cell's relaxation |
| PbSeF₆ | P2_1/c | −12.9937 | −2.094 | −1.933 | DFT | 9 min on 60 CPU cores, with the cell held |
| SiPbF₆ | R-3m | −13.3641 | −3.146 | −3.067 | DFT | 2 min on 16 CPU cores, with the cell's relaxation |
| Pb₃F₇ | P-1 | −21.2405 | −2.471 | −2.226 | DFT, in PET-MAD's cell | 13 min on 60 CPU cores, with the cell held |
| Pb₂F₅ | Cmcm | −20.4480 | −2.436 | −2.191 | DFT | 10 min on 60 CPU cores, with the cell's relaxation |
| C | P6_3/mmc | −9.8646 | 0.000 | 0.000 | DFT | 2 min on 16 CPU cores, with the cell's relaxation |
| Pt | Fm-3m | −51.3487 | 0.000 | 0.000 | DFT | 26 s on 16 CPU cores, with the cell held |
| Na₄MnSiPt₂Pb₄CSeF₃₆ | P1 | −12.1527 | −2.401 |  | DFT |  |

A choice has to be made, and the one made here is to raise every other phase by those 37 meV per atom. The crystal then just touches that mixture, and the potentials can move only as far as the mixture's own can. This describes a metastable crystal that is kept from splitting, and a potential can exceed its pure element's by that much.

Writing Δμ for a potential less the pure element's, the crystal requires 0.0800 Δμ(Na) + 0.0200 Δμ(Mn) + 0.0200 Δμ(Si) + 0.0400 Δμ(Pt) + 0.0800 Δμ(Pb) + 0.0200 Δμ(C) + 0.0200 Δμ(Se) + 0.7200 Δμ(F) = −2.401 eV. The region's corners are these, in eV.

| Δμ(Na) | Δμ(Mn) | Δμ(Si) | Δμ(Pt) | Δμ(Pb) | Δμ(C) | Δμ(Se) | Δμ(F) | Phases that it touches |
|---|---|---|---|---|---|---|---|---|

So the neighbouring phases leave the potentials no room, and there is only one condition, fixed by those rival phases.

### Choosing each defect's site

The small cell has 50 distinct sites, and the widest corners of the atoms' Voronoi cells give 8 distinct voids. Its vectors are (7.589, 0.035, −0.006), (3.436, 9.297, 0.020) and (2.908, 0.123, 9.873) Å.

| Site | Fractional coordinates | In the small cell | Nearest atom (Å) |
|---|---|---|---|
| Na1 | 0.488 0.227 0.261 | 1 |  |
| Na2 | 0.663 0.132 0.675 | 1 |  |
| Na3 | 0.397 0.856 0.353 | 1 |  |
| Na4 | 0.025 0.494 0.511 | 1 |  |
| Mn1 | 0.856 0.886 0.400 | 1 |  |
| Si1 | 0.549 0.488 0.475 | 1 |  |
| Pt1 | 0.492 0.036 0.000 | 1 |  |
| Pt2 | 0.186 0.106 0.614 | 1 |  |
| Pb1 | 0.570 0.783 0.716 | 1 |  |
| Pb2 | 0.970 0.208 0.301 | 1 |  |
| Pb3 | 0.197 0.531 0.775 | 1 |  |
| Pb4 | 0.009 0.928 0.990 | 1 |  |
| C1 | 0.686 0.460 0.956 | 1 |  |
| Se1 | 0.060 0.557 0.163 | 1 |  |
| F1 | 0.702 0.933 0.849 | 1 |  |
| F2 | 0.591 0.368 0.356 | 1 |  |
| F3 | 0.301 0.143 0.156 | 1 |  |
| F4 | 0.510 0.602 0.603 | 1 |  |
| F5 | 0.606 0.444 0.861 | 1 |  |
| F6 | 0.635 0.840 0.459 | 1 |  |
| F7 | 0.876 0.393 0.917 | 1 |  |
| F8 | 0.078 0.933 0.342 | 1 |  |
| F9 | 0.940 0.164 0.567 | 1 |  |
| F10 | 0.228 0.656 0.127 | 1 |  |
| F11 | 0.432 0.046 0.663 | 1 |  |
| F12 | 0.240 0.438 0.043 | 1 |  |
| F13 | 0.187 0.424 0.286 | 1 |  |
| F14 | 0.263 0.728 0.827 | 1 |  |
| F15 | 0.912 0.618 0.709 | 1 |  |
| F16 | 0.966 0.122 0.110 | 1 |  |
| F17 | 0.303 0.526 0.515 | 1 |  |
| F18 | 0.661 0.116 0.051 | 1 |  |
| F19 | 0.337 0.942 0.944 | 1 |  |
| F20 | 0.792 0.452 0.448 | 1 |  |
| F21 | 0.996 0.701 0.406 | 1 |  |
| F22 | 0.555 0.355 0.595 | 1 |  |
| F23 | 0.438 0.198 0.875 | 1 |  |
| F24 | 0.857 0.865 0.228 | 1 |  |
| F25 | 0.044 0.098 0.803 | 1 |  |
| F26 | 0.549 0.876 0.127 | 1 |  |
| F27 | 0.535 0.621 0.362 | 1 |  |
| F28 | 0.142 0.308 0.638 | 1 |  |
| F29 | 0.717 0.078 0.389 | 1 |  |
| F30 | 0.612 0.403 0.072 | 1 |  |
| F31 | 0.838 0.908 0.575 | 1 |  |
| F32 | 0.646 0.599 0.973 | 1 |  |
| F33 | 0.310 0.114 0.421 | 1 |  |
| F34 | 0.923 0.430 0.159 | 1 |  |
| F35 | 0.241 0.902 0.590 | 1 |  |
| F36 | 0.972 0.647 0.012 | 1 |  |
| void 1 | 0.008 0.806 0.732 | 1 | 2.27 |
| void 2 | 0.820 0.384 0.659 | 1 | 2.24 |
| void 3 | 0.129 0.269 0.002 | 1 | 2.24 |
| void 4 | 0.106 0.737 0.599 | 1 | 2.2 |
| void 5 | 0.751 0.691 0.207 | 1 | 2.19 |
| void 6 | 0.133 0.209 0.932 | 1 | 2.19 |
| void 7 | 0.729 0.209 0.848 | 1 | 2.19 |
| void 8 | 0.014 0.893 0.774 | 1 | 2.18 |

Every vacancy, interstitial and antisite was first relaxed, shaken and neutral, in the potential PET-MAD, with the far atoms held, and the lowest site of each kind went on to DFT. Cations and anions were put on one another's sites only where their electronegativities are close. Such a potential knows no charge states, so a charged defect may prefer another site. The table gives the energy that it returned for each, in eV, with a star where the relaxation hadn't ended. The perfect supercell's was −521.760.

| Defect | Sites | Chosen |
|---|---|---|
| Na vacancy | Na1 −515.501; Na2 −515.197; Na3 −515.028; Na4 −515.348 | Na1 |
| Na interstitial | void 1 −527.112; void 2 −526.560; void 3 −527.060; void 4 −527.214; void 5 −526.916*; void 6 −527.060; void 7 −526.547; void 8 −527.100 | void 4 |
| Na-on-Mn antisite | Mn1 −509.649 | Mn1 |
| Na-on-Si antisite | Si1 −507.088 | Si1 |
| Na-on-Pt antisite | Pt1 −516.327*; Pt2 −516.378* | Pt2 |
| Na-on-Pb antisite | Pb1 −519.021; Pb2 −519.110; Pb3 −519.010; Pb4 −518.959 | Pb2 |
| Na-on-C antisite | C1 −509.919* | C1 |
| Na-on-Se antisite | Se1 −518.629* | Se1 |
| Mn vacancy | Mn1 −502.068* | Mn1 |
| Mn interstitial | void 1 −532.015*; void 2 −529.764; void 3 −530.743; void 4 −532.928*; void 5 −532.169*; void 6 −530.214; void 7 −530.115*; void 8 −531.762 | void 4 |
| Mn-on-Na antisite | Na1 −525.985; Na2 −526.715; Na3 −527.204; Na4 −527.703 | Na4 |
| Mn-on-Si antisite | Si1 −519.415 | Si1 |
| Mn-on-Pt antisite | Pt1 −528.219; Pt2 −528.196 | Pt1 |
| Mn-on-Pb antisite | Pb1 −524.675; Pb2 −525.809*; Pb3 −524.641; Pb4 −525.857* | Pb4 |
| Mn-on-C antisite | C1 −522.359* | C1 |
| Mn-on-Se antisite | Se1 −529.368 | Se1 |
| Si vacancy | Si1 −500.811* | Si1 |
| Si interstitial | void 1 −528.684*; void 2 −526.521*; void 3 −528.797*; void 4 −528.991; void 5 −528.595*; void 6 −528.213; void 7 −526.751*; void 8 −529.398* | void 8 |
| Si-on-Na antisite | Na1 −523.322; Na2 −524.792*; Na3 −526.621*; Na4 −527.854 | Na4 |
| Si-on-Mn antisite | Mn1 −524.107 | Mn1 |
| Si-on-Pt antisite | Pt1 −530.439; Pt2 −530.468 | Pt2 |
| Si-on-Pb antisite | Pb1 −524.750*; Pb2 −526.530; Pb3 −523.083*; Pb4 −525.317* | Pb2 |
| Si-on-C antisite | C1 −524.784 | C1 |
| Si-on-Se antisite | Se1 −531.562 | Se1 |
| Pt vacancy | Pt1 −509.363*; Pt2 −509.576* | Pt2 |
| Pt interstitial | void 1 −527.010; void 2 −523.686; void 3 −524.670*; void 4 −526.995; void 5 −524.940; void 6 −524.693*; void 7 −524.679; void 8 −526.983 | void 1 |
| Pt-on-Na antisite | Na1 −520.841; Na2 −520.640; Na3 −520.971; Na4 −521.041 | Na4 |
| Pt-on-Mn antisite | Mn1 −515.285 | Mn1 |
| Pt-on-Si antisite | Si1 −512.714 | Si1 |
| Pt-on-Pb antisite | Pb1 −518.770*; Pb2 −519.075; Pb3 −519.557; Pb4 −518.974 | Pb3 |
| Pt-on-C antisite | C1 −514.685* | C1 |
| Pt-on-Se antisite | Se1 −522.908 | Se1 |
| Pb vacancy | Pb1 −511.942; Pb2 −512.143*; Pb3 −511.990; Pb4 −511.614 | Pb2 |
| Pb interstitial | void 1 −527.930*; void 2 −526.868; void 3 −527.634; void 4 −527.970*; void 5 −527.086*; void 6 −527.633; void 7 −526.862*; void 8 −527.934* | void 4 |
| Pb-on-Na antisite | Na1 −523.087; Na2 −523.044; Na3 −523.460; Na4 −522.938 | Na3 |
| Pb-on-Mn antisite | Mn1 −514.780 | Mn1 |
| Pb-on-Si antisite | Si1 −512.292 | Si1 |
| Pb-on-Pt antisite | Pt1 −521.730; Pt2 −521.558 | Pt1 |
| Pb-on-C antisite | C1 −515.686* | C1 |
| Pb-on-Se antisite | Se1 −522.942 | Se1 |
| C vacancy | C1 −505.850* | C1 |
| C interstitial | void 1 −527.365; void 2 −525.011*; void 3 −527.673*; void 4 −527.012; void 5 −526.319; void 6 −526.750; void 7 −525.527*; void 8 −527.346 | void 3 |
| C-on-Na antisite | Na1 −521.267; Na2 −520.899*; Na3 −521.710*; Na4 −522.304 | Na4 |
| C-on-Mn antisite | Mn1 −518.307* | Mn1 |
| C-on-Si antisite | Si1 −515.441* | Si1 |
| C-on-Pt antisite | Pt1 −525.073*; Pt2 −524.920* | Pt1 |
| C-on-Pb antisite | Pb1 −519.930*; Pb2 −520.390; Pb3 −521.515; Pb4 −520.054 | Pb3 |
| C-on-Se antisite | Se1 −527.640* | Se1 |
| Se vacancy | Se1 −511.159* | Se1 |
| Se interstitial | void 1 −524.081; void 2 −522.177*; void 3 −523.094*; void 4 −524.060*; void 5 −522.991*; void 6 −524.556; void 7 −522.443; void 8 −524.047* | void 6 |
| Se-on-Na antisite | Na1 −516.712; Na2 −517.766; Na3 −518.062; Na4 −518.381 | Na4 |
| Se-on-Mn antisite | Mn1 −512.760 | Mn1 |
| Se-on-Si antisite | Si1 −510.271 | Si1 |
| Se-on-Pt antisite | Pt1 −519.582; Pt2 −519.404 | Pt1 |
| Se-on-Pb antisite | Pb1 −516.884; Pb2 −517.333; Pb3 −517.204; Pb4 −516.649* | Pb2 |
| Se-on-C antisite | C1 −514.775 | C1 |
| F vacancy | F1 −515.619; F2 −516.507; F3 −515.715*; F4 −516.647; F5 −514.911*; F6 −516.628; F7 −514.910; F8 −516.427*; F9 −515.871*; F10 −516.923; F11 −515.583; F12 −516.042*; F13 −516.628; F14 −517.375; F15 −516.915; F16 −517.262; F17 −516.395; F18 −515.965; F19 −517.225*; F20 −516.633; F21 −516.440; F22 −516.524; F23 −515.839; F24 −516.666; F25 −515.789; F26 −515.964; F27 −516.292; F28 −515.632; F29 −516.643; F30 −516.707*; F31 −516.660*; F32 −514.780; F33 −515.568; F34 −517.180; F35 −515.965; F36 −516.861 | F14 |
| F interstitial | void 1 −524.893; void 2 −524.595; void 3 −524.118*; void 4 −524.900; void 5 −524.621; void 6 −524.014*; void 7 −524.442; void 8 −524.921 | void 8 |

Together these 198 relaxations took 12 min of wall time on 60 CPU cores.

### How a charged supercell is read

A charged supercell has a neutralising background, and its charge meets its own images. The correction is that of Kumagai and Oba: the energy of a point charge's lattice in the permittivity above is taken away, and so is q times the constant by which the potential at the far atoms differs from that point charge's. The scatter about that constant, to which strain, shifted layers and any carrier held far from the defect also add, goes into the error bar. One thing is added to their method. A host atom whose potential misses the far atoms' median by over 1.5 V, and five times their median miss, has usually changed its charge or its bonds. So it and its nearest neighbours aren't counted among the far atoms.

Each defect's orbitals are measured from the perfect supercell's highest filled level, −0.242 eV, after aligning the two cells' mean potentials. Those well inside its gap, which ends at 2.20 eV on this scale, are listed, with the last filled and first empty ones. That highest level isn't E_v, since the supercell's one k-point misses the true band edges. In the same functional those lie at 0.01 and 2.20 eV on this scale. Atoms are numbered as in each supercell.

An orbital spans 1/Σw² atoms, where w are its shares in the atoms' spheres. The perfect supercell's highest filled and lowest empty orbitals span 13.7 and 4.3. A carrier counts as gone to a band if its orbital spans over 40% as many atoms as that band's, and lies no more than 0.35 eV into the gap from it. If the orbital closely resembles the band's own, twice that depth is allowed. An orbital that spans at most 12 atoms, and is centred within 3.2 Å of the defect, always counts as the defect's own. So does one that is mostly on a single ion, or whose band's edge is itself a level of single ions.

### The defects, one by one

Each energy's error bar adds these in quadrature, in this order: its change with the second sampling of k, the charge times the scatter of the far atoms' potentials, and the energy that the optimiser still expected to gain, or that of the last three steps where a large force was left. The sum goes up to the next 0.01 eV, unless it's within 0.003 eV of the one below, and is never under 0.01 eV. In VASP's lines F is the free energy and E0 the energy without smearing, which is the one used, and the count of steps starts again whenever the program did. Each defect's first charges were guessed from its ions' nominal charges or valence electrons, and go up to three steps towards neutral or just past it. The cheaper defects at least got a further charge where the last was stable and wouldn't repel another carrier, or lost a carrier to a band, and some a second start where two charges had relaxed to different structures. Where a cation can lose or gain a lone pair, a charge two away from the nominal one was also started that way, though its carriers may have ended elsewhere, as its orbitals show. A transition level's error bar is found in the same way, from the difference of its two states' changes with k and from their other parts, over the change of charge.

The nominal charges, +1 for Na, +4 for Mn, +4 for Si, +4 for Pt, +2 for Pb, +4 for C, +4 for Se and −1 for F, balance the formula and choose the charges and dopants that are tried. They needn't be the ions' real ones.

#### The Na vacancy, on site Na1

##### Charge +1, started with one Pb oxidised by two

VASP printed this energy after each step of the relaxation, in eV, and then these last iterations.

```
   1 F= -.12021094E+04 E0= -.12021055E+04  d E =-.777411E-02  mag=     6.0000
   1 F= -.12046293E+04 E0= -.12046271E+04  d E =-.120463E+04  mag=     6.0000
   2 F= -.12047407E+04 E0= -.12047388E+04  d E =-.120474E+04  mag=     6.0000
   3 F= -.12049621E+04 E0= -.12049609E+04  d E =-.120496E+04  mag=     6.0000
   4 F= -.12051771E+04 E0= -.12051757E+04  d E =-.120518E+04  mag=     6.0000
   5 F= -.12056170E+04 E0= -.12056153E+04  d E =-.120562E+04  mag=     6.0000
   6 F= -.12056403E+04 E0= -.12056389E+04  d E =-.120564E+04  mag=     6.0000
   7 F= -.12056593E+04 E0= -.12056574E+04  d E =-.120566E+04  mag=     6.0000
   8 F= -.12044784E+04 E0= -.12044763E+04  d E =-.120448E+04  mag=     6.0000
   9 F= -.12056224E+04 E0= -.12056212E+04  d E =-.120562E+04  mag=     6.0000
  10 F= -.12056964E+04 E0= -.12056948E+04  d E =-.120570E+04  mag=     6.0000
  11 F= -.12056973E+04 E0= -.12056963E+04  d E =-.120570E+04  mag=     6.0000
  12 F= -.12052225E+04 E0= -.12052224E+04  d E =-.120522E+04  mag=     6.0000
  13 F= -.12056815E+04 E0= -.12056809E+04  d E =-.120568E+04  mag=     6.0000
  14 F= -.12057009E+04 E0= -.12057003E+04  d E =-.120570E+04  mag=     6.0000
  15 F= -.12052561E+04 E0= -.12052561E+04  d E =-.120526E+04  mag=     6.0000
  16 F= -.12057112E+04 E0= -.12057104E+04  d E =-.120571E+04  mag=     5.9621
  17 F= -.12055982E+04 E0= -.12055978E+04  d E =-.120560E+04  mag=     6.0000
  18 F= -.12057209E+04 E0= -.12057204E+04  d E =-.120572E+04  mag=     6.0000
  19 F= -.12056684E+04 E0= -.12056684E+04  d E =-.120567E+04  mag=     6.0000
  20 F= -.12057255E+04 E0= -.12057252E+04  d E =-.120573E+04  mag=     6.0000
  21 F= -.12057413E+04 E0= -.12057412E+04  d E =-.120574E+04  mag=     5.9998
  22 F= -.12057669E+04 E0= -.12057669E+04  d E =-.120577E+04  mag=     6.0000
  23 F= -.12057887E+04 E0= -.12057887E+04  d E =-.120579E+04  mag=     6.0000
  24 F= -.12058022E+04 E0= -.12058022E+04  d E =-.120580E+04  mag=     6.0000
  25 F= -.12057953E+04 E0= -.12057953E+04  d E =-.120580E+04  mag=     6.0000
  26 F= -.12058229E+04 E0= -.12058229E+04  d E =-.120582E+04  mag=     6.0000
  27 F= -.12058296E+04 E0= -.12058296E+04  d E =-.120583E+04  mag=     6.0000
  28 F= -.12058350E+04 E0= -.12058350E+04  d E =-.120584E+04  mag=     6.0000
  29 F= -.12058432E+04 E0= -.12058432E+04  d E =-.120584E+04  mag=     6.0000
  30 F= -.12058469E+04 E0= -.12058469E+04  d E =-.120585E+04  mag=     6.0000
  31 F= -.12058531E+04 E0= -.12058531E+04  d E =-.120585E+04  mag=     6.0000
  32 F= -.12058196E+04 E0= -.12058196E+04  d E =-.120582E+04  mag=     6.0000
  33 F= -.12058575E+04 E0= -.12058575E+04  d E =-.120586E+04  mag=     6.0000
  34 F= -.12058543E+04 E0= -.12058543E+04  d E =-.120585E+04  mag=     6.0000
  35 F= -.12058616E+04 E0= -.12058616E+04  d E =-.120586E+04  mag=     6.0000
  36 F= -.12058306E+04 E0= -.12058306E+04  d E =-.120583E+04  mag=     6.0000
  37 F= -.12058682E+04 E0= -.12058682E+04  d E =-.120587E+04  mag=     6.0000
  38 F= -.12058575E+04 E0= -.12058575E+04  d E =-.120586E+04  mag=     6.0000
  39 F= -.12058748E+04 E0= -.12058748E+04  d E =-.120587E+04  mag=     6.0000
  40 F= -.12058733E+04 E0= -.12058733E+04  d E =-.120587E+04  mag=     6.0000
  41 F= -.12058784E+04 E0= -.12058784E+04  d E =-.120588E+04  mag=     6.0000
  42 F= -.12056423E+04 E0= -.12056423E+04  d E =-.120564E+04  mag=     6.0000
  43 F= -.12058793E+04 E0= -.12058793E+04  d E =-.120588E+04  mag=     6.0000
  44 F= -.12057530E+04 E0= -.12057530E+04  d E =-.120575E+04  mag=     6.0000
  45 F= -.12058763E+04 E0= -.12058763E+04  d E =-.120588E+04  mag=     6.0000
  46 F= -.12058161E+04 E0= -.12058161E+04  d E =-.120582E+04  mag=     6.0000
   1 F= -.12058779E+04 E0= -.12058779E+04  d E =-.156209E-18  mag=     6.0000

       N       E                     dE             d eps       ncg     rms          rms(c)
DAV:   1    -0.120587791308E+04   -0.12059E+04   -0.33408E-04   800   0.543E-02    0.213E-02
DAV:   2    -0.120587792017E+04   -0.70939E-05   -0.72875E-05   816   0.303E-02    0.205E-02
DAV:   3    -0.120587792336E+04   -0.31836E-05   -0.26481E-05   816   0.159E-02
   1 F= -.12058779E+04 E0= -.12058779E+04  d E =-.156209E-18  mag=     6.0000

  free  energy   TOTEN  =     -1205.87792336 eV
  energy  without entropy=    -1205.87792336  energy(sigma->0) =    -1205.87792336
```

It has 2 holes more than the nominal charges would give. It started from the atoms of charge −1, with that cation's neighbours drawn in. In 48 steps F fell by 3.77 eV, E0 ended at −1205.8779 eV, and the largest force ended at 0.273 eV/Å. The cell's moment is 6.00 μB, against 6.00 without the defect. The relaxation and the second sampling of k took 235 min of wall time on 16 CPU cores.

Its atoms are C 1 to 2, F 3 to 74, Na 75 to 81, Si 82 to 83, Mn 84 to 85, Se 86 to 87, Pt 88 to 91 and Pb 92 to 99. These are the relaxed atoms nearest to the defect, and any others that moved far, with the moments that VASP found in their spheres.

| Atom | From the defect (Å) | Offset x, y, z (Å) | Moved (Å) | Moment (μB) |
|---|---|---|---|---|
| F4 | 2.26 | 1.66 1.17 0.98 | 0.19 | 0.00 |
| F35 | 2.28 | −1.25 −1.05 1.59 | 0.03 | 0.00 |
| F5 | 2.48 | −2.08 −0.68 −1.17 | 0.21 | 0.00 |
| F31 | 2.52 | 1.71 −1.31 1.32 | 0.14 | −0.01 |
| F15 | 2.54 | −1.55 1.99 0.23 | 0.19 | 0.00 |
| F20 | 2.63 | 0.32 −0.89 −2.45 | 0.45 | 0.00 |
| F32 | 2.65 | 0.97 1.72 −1.77 | 0.12 | 0.00 |
| F18 | 3.13 | 2.64 −0.96 −1.37 | 0.20 | 0.00 |
| Pb93 | 3.41 | 3.38 −0.20 0.37 | 0.32 | 0.00 |
| F14 | 3.45 | −1.83 1.98 −2.16 | 0.07 | 0.00 |
| Pt88 | 3.47 | −1.42 −1.69 −2.68 | 0.19 | 0.00 |
| F64 | 3.56 | −0.95 −3.12 −1.43 | 0.30 | 0.00 |
| F62 | 3.71 | 1.58 −3.35 −0.24 | 0.14 | 0.01 |
| Pb97 | 3.73 | −3.69 −0.17 0.48 | 0.21 | 0.00 |
| F19 | 3.89 | 0.66 2.83 2.59 | 0.31 | 0.00 |
| F36 | 4.12 | 3.76 1.47 −0.82 | 0.44 | 0.00 |
| F29 | 4.28 | 2.32 3.46 0.98 | 0.38 | 0.00 |
| F22 | 4.53 | 3.83 1.72 1.72 | 0.47 | 0.00 |
| F10 | 4.58 | 3.81 −2.45 0.71 | 0.31 | −0.01 |
| F11 | 4.79 | 4.04 −0.61 2.51 | 0.56 | 0.00 |
| F59 | 4.91 | −1.28 4.50 1.47 | 0.42 | 0.02 |
| F41 | 5.41 | 5.30 −0.74 −0.79 | 0.34 | 0.00 |
| F6 | 5.53 | 2.97 3.32 3.28 | 0.57 | 0.00 |
| F25 | 6.30 | 1.00 −0.16 6.22 | 0.32 | 0.00 |

VASP's levels round the last filled one were these, in eV.

```
 spin component 1
 k-point     1 :       0.2300    0.2700   -0.3750
  band No.  band energies     occupation
    377      -0.3217      1.00000
    378      -0.2486      1.00000
    379      -0.2282      1.00000
    380      -0.1876      1.00000
    381      -0.1448      1.00000
    382      -0.1150      1.00000
    383       0.3833      0.00000
    384       1.4306      0.00000
    385       1.8188      0.00000
    386       1.8801      0.00000
    387       1.9405      0.00000
    388       2.2954      0.00000
 spin component 2
 k-point     1 :       0.2300    0.2700   -0.3750
  band No.  band energies     occupation
    371      -0.3231      1.00000
    372      -0.2499      1.00000
    373      -0.2292      1.00000
    374      -0.1873      1.00000
    375      -0.1476      1.00000
    376      -0.1166      1.00000
    377       0.3488      0.00000
    378       2.2819      0.00000
    379       2.4379      0.00000
    380       2.7469      0.00000
    381       2.7675      0.00000
    382       2.7868      0.00000
```

The mean potential at the atoms differs from the perfect cell's so that +0.174 eV is added to each, and the perfect cell's highest filled level, −0.242 eV, is taken away. The shares are from VASP's projections on the atoms.

| Spin | Band | Level (eV) | Filling | Atoms spanned | Largest shares |
|---|---|---|---|---|---|
| up | 378 | 0.17 | 1.00 | 4.7 | Pt89 41%, Pt88 16%, F30 7% |
| up | 379 | 0.19 | 1.00 | 5.3 | Pt88 32%, Pt89 26%, F61 7% |
| up | 380 | 0.23 | 1.00 | 4.8 | Pt89 39%, Pt88 19%, F30 7% |
| up | 381 | 0.27 | 1.00 | 4.2 | Pt89 46%, F35 10%, F47 8% |
| up | 382 | 0.30 | 1.00 | 3.5 | Pt88 49%, F61 11%, F64 11% |
| up | 383 | 0.80 | 0.00 | 5.4 | Pb93 39%, F36 9%, F18 8% |
| up | 384 | 1.85 | 0.00 | 2.1 | Mn85 66%, F44 11%, F10 8% |
| down | 372 | 0.17 | 1.00 | 4.4 | Pt89 43%, Pt88 14%, F30 7% |
| down | 373 | 0.19 | 1.00 | 5.2 | Pt88 34%, Pt89 24%, F61 7% |
| down | 374 | 0.23 | 1.00 | 4.8 | Pt89 39%, Pt88 19%, F30 7% |
| down | 375 | 0.27 | 1.00 | 4.1 | Pt89 46%, F35 10%, F47 8% |
| down | 376 | 0.30 | 1.00 | 3.5 | Pt88 50%, F61 12%, F64 11% |
| down | 377 | 0.76 | 0.00 | 5.4 | Pb93 39%, F18 9%, F36 9% |

VASP's potentials at the atoms were these, in eV.

```
       1 -61.8834       2 -61.5475       3 -82.9028       4 -83.2937       5 -82.4110
       6 -82.9415       7 -84.8228       8 -82.4707       9 -84.7816      10 -83.4154
      11 -83.9987      12 -82.4320      13 -82.5682      14 -83.5937      15 -82.8495
      16 -81.1882      17 -81.2079      18 -82.5740      19 -82.8993      20 -82.2436
      21 -82.7346      22 -83.3936      23 -82.5320      24 -82.5120      25 -81.9579
      26 -82.5130      27 -82.2360      28 -82.0191      29 -82.3155      30 -82.0987
      31 -83.3497      32 -84.3606      33 -82.3822      34 -84.8261      35 -82.1545
      36 -82.9795      37 -82.1909      38 -83.0587      39 -83.1861      40 -82.3714
      41 -83.3910      42 -82.6003      43 -84.5509      44 -82.9349      45 -84.5152
      46 -82.3866      47 -82.3907      48 -84.0855      49 -83.1438      50 -84.3250
      51 -83.2438      52 -81.5477      53 -81.1942      54 -81.2456      55 -82.3100
      56 -82.9345      57 -82.8010      58 -82.2937      59 -82.7020      60 -81.9819
      61 -81.8001      62 -82.4904      63 -82.8227      64 -81.8567      65 -81.7791
      66 -82.3013      67 -82.5964      68 -84.8042      69 -82.3316      70 -84.5284
      71 -82.7645      72 -82.3240      73 -82.2238      74 -82.4217      75 -50.9896
      76 -50.6890      77 -50.5613      78 -51.0476      79 -50.6541      80 -50.6645
      81 -50.5962      82 -92.0457      83 -91.3929      84 -81.6384      85 -81.8994
      86 -64.9655      87 -65.8245      88 -79.8178      89 -79.8238      90 -80.2863
      91 -80.4430      92-101.5423      93-103.1288      94-101.5753      95-101.4998
      96-101.4928      97-101.0583      98-101.4694      99-101.3319
```

Pb93, 3.4 Å away, lies 1.8 V from the far atoms' median. So the alignment leaves out F41.

The point-charge model gives +0.195 eV for the images. Beyond 5.07 Å the 52 remaining far atoms' potentials differ from the model's by +0.220 V, with a scatter of 0.297 V. So E_corr = 0.195 − (+1)(0.220) = −0.025 eV.

E_defect − E_perfect = −1205.8779 − (−1215.3589) = 9.481 eV.

With the second sampling of k the same atoms gave this.

```
   1 F= -.12057947E+04 E0= -.12057947E+04  d E =-.598558E-12  mag=     6.0000
```

There the difference is −1205.7947 − (−1215.2737) = 9.479 eV. The error bar is √(0.002² + 0.297² + 0.007²), which is rounded to 0.30 eV.

Against the pure elements, with E_F = 0, E_f = 9.481 + (−0.025) + (−3.278) + (+1)(−0.234) = 5.94 ± 0.30 eV. It becomes 5.94 + (−4.61) = 1.33 eV when fixed by the rival phases.

##### Charge 0

VASP printed this energy after each step of the relaxation, in eV, and then these last iterations.

```
   1 F= -.12053029E+04 E0= -.12053012E+04  d E =-.335429E-02  mag=     6.9955
   1 F= -.12055616E+04 E0= -.12055603E+04  d E =-.120556E+04  mag=     6.9894
   2 F= -.12060158E+04 E0= -.12060137E+04  d E =-.120602E+04  mag=     7.0353
   1 F= -.12059899E+04 E0= -.12059899E+04  d E =-.210058E-05  mag=     7.0000
   1 F= -.12061756E+04 E0= -.12061756E+04  d E =-.196694E-04  mag=     7.0001
   1 F= -.12061751E+04 E0= -.12061751E+04  d E =-.851683E-09  mag=     7.0002
   1 F= -.12062176E+04 E0= -.12062176E+04  d E =-.460092E-09  mag=     7.0000
   1 F= -.12062129E+04 E0= -.12062129E+04  d E =-.314060E-10  mag=     7.0000
   1 F= -.12062317E+04 E0= -.12062317E+04  d E =-.664145E-11  mag=     6.9989
   1 F= -.12062346E+04 E0= -.12062346E+04  d E =-.778051E-14  mag=     6.9998
   1 F= -.12062408E+04 E0= -.12062408E+04  d E =-.742262E-12  mag=     6.9997
   1 F= -.12062425E+04 E0= -.12062425E+04  d E =-.474955E-14  mag=     7.0000
   1 F= -.12062447E+04 E0= -.12062447E+04  d E =-.313851E-15  mag=     7.0000

       N       E                     dE             d eps       ncg     rms          rms(c)
...
DAV:   5    -0.120624966611E+04   -0.86577E-02   -0.11700E-01  1760   0.746E-01    0.631E-01
DAV:   6    -0.120624570701E+04    0.39591E-02   -0.38009E-02  1672   0.568E-01    0.257E-01
DAV:   7    -0.120624545133E+04    0.25568E-03   -0.71255E-03  1680   0.210E-01    0.225E-01
DAV:   8    -0.120624521488E+04    0.23646E-03   -0.83909E-04  1288   0.128E-01    0.160E-01
DAV:   9    -0.120624476277E+04    0.45210E-03   -0.10821E-03  1464   0.161E-01    0.612E-02
DAV:  10    -0.120624470978E+04    0.52991E-04   -0.63698E-04  1040   0.752E-02
   1 F= -.12062447E+04 E0= -.12062447E+04  d E =-.313851E-15  mag=     7.0000

  free  energy   TOTEN  =     -1206.24470978 eV
  energy  without entropy=    -1206.24470978  energy(sigma->0) =    -1206.24470978
```

It started from PET-MAD's structure, with the bonds round one or two ions bent to hold the extra charge, slightly shaken. In 13 steps F fell by 0.94 eV, E0 ended at −1206.2447 eV, and the largest force ended at 0.175 eV/Å. The cell's moment is 7.00 μB, against 6.00 without the defect. The relaxation and the second sampling of k took 83 min of wall time on 16 CPU cores.

Its atoms are C 1 to 2, F 3 to 74, Na 75 to 81, Si 82 to 83, Mn 84 to 85, Se 86 to 87, Pt 88 to 91 and Pb 92 to 99. These are the relaxed atoms nearest to the defect, and any others that moved far, with the moments that VASP found in their spheres.

| Atom | From the defect (Å) | Offset x, y, z (Å) | Moved (Å) | Moment (μB) |
|---|---|---|---|---|
| F4 | 2.28 | 1.57 1.29 1.02 | 0.05 | 0.00 |
| F35 | 2.34 | −1.27 −1.06 1.65 | 0.07 | 0.01 |
| F5 | 2.47 | −2.03 −0.93 −1.06 | 0.14 | 0.01 |
| F20 | 2.53 | 0.45 −1.26 −2.15 | 0.27 | 0.07 |
| F15 | 2.55 | −1.61 1.98 0.15 | 0.20 | 0.00 |
| F32 | 2.57 | 0.93 1.50 −1.87 | 0.14 | 0.00 |
| F31 | 2.63 | 1.68 −1.41 1.46 | 0.20 | 0.01 |
| Pt88 | 3.46 | −1.31 −1.90 −2.57 | 0.11 | 0.08 |
| F18 | 3.55 | 2.96 −1.18 −1.56 | 0.24 | 0.10 |
| F14 | 3.55 | −1.87 2.05 −2.22 | 0.15 | 0.00 |
| Pb93 | 3.58 | 3.55 −0.16 0.39 | 0.16 | 0.03 |
| F62 | 3.64 | 1.49 −3.30 −0.32 | 0.06 | 0.02 |
| Pb97 | 3.80 | −3.78 −0.18 0.39 | 0.10 | 0.00 |
| Si82 | 3.83 | 2.04 2.42 2.15 | 0.05 | 0.00 |

VASP's levels round the last filled one were these, in eV.

```
 spin component 1
 k-point     1 :       0.2300    0.2700   -0.3750
  band No.  band energies     occupation
    378      -0.5117      1.00000
    379      -0.5037      1.00000
    380      -0.4596      1.00000
    381      -0.4435      1.00000
    382      -0.4235      1.00000
    383      -0.4101      1.00000
    384       1.8073      0.00000
    385       1.8721      0.00000
    386       2.0267      0.00000
    387       2.0495      0.00000
    388       2.5257      0.00000
    389       2.5955      0.00000
 spin component 2
 k-point     1 :       0.2300    0.2700   -0.3750
  band No.  band energies     occupation
    371      -0.4962      1.00000
    372      -0.4858      1.00000
    373      -0.4615      1.00000
    374      -0.4377      1.00000
    375      -0.4184      1.00000
    376      -0.3918      1.00000
    377      -0.1302      0.00000
    378       2.5214      0.00000
    379       2.6057      0.00000
    380       2.7144      0.00000
    381       2.7676      0.00000
    382       2.8649      0.00000
```

The mean potential at the atoms differs from the perfect cell's so that +0.123 eV is added to each, and the perfect cell's highest filled level, −0.242 eV, is taken away. The shares are from VASP's projections on the atoms.

| Spin | Band | Level (eV) | Filling | Atoms spanned | Largest shares |
|---|---|---|---|---|---|
| up | 383 | −0.05 | 1.00 | 15 | Pt91 19%, Pt89 9%, Pt88 9% |
| up | 384 | 2.17 | 0.00 | 2.2 | Mn85 65%, F44 9%, F69 8% |
| down | 376 | −0.03 | 1.00 | 6.9 | Pt88 31%, Pt91 17%, F61 9% |
| down | 377 | 0.23 | 0.00 | 10.8 | Pb99 22%, F18 10%, F52 10% |

The orbital that holds the hole, or part of it, spans 10.8 atoms and lies near the valence band's edge, so the hole has gone to the band. From this start the defect doesn't localise that carrier, so this isn't counted as a charge state of its own. The carrier is taken as free, which leaves out any weaker binding.

##### Charge −1

VASP printed this energy after each step of the relaxation, in eV, and then these last iterations.

```
   1 F= -.12059383E+04 E0= -.12059383E+04  d E =-.127403E-19  mag=     6.0001
   1 F= -.12060323E+04 E0= -.12060323E+04  d E =-.120603E+04  mag=     5.9999
   2 F= -.12064066E+04 E0= -.12064066E+04  d E =-.120641E+04  mag=     6.0003
   3 F= -.12064196E+04 E0= -.12064196E+04  d E =-.120642E+04  mag=     6.0000
   4 F= -.12064830E+04 E0= -.12064830E+04  d E =-.120648E+04  mag=     6.0000
   5 F= -.12064859E+04 E0= -.12064859E+04  d E =-.120649E+04  mag=     6.0000
   6 F= -.12064974E+04 E0= -.12064974E+04  d E =-.120650E+04  mag=     6.0000
   7 F= -.12065009E+04 E0= -.12065009E+04  d E =-.120650E+04  mag=     6.0001
   8 F= -.12065048E+04 E0= -.12065048E+04  d E =-.120650E+04  mag=     6.0001
   9 F= -.12065066E+04 E0= -.12065066E+04  d E =-.120651E+04  mag=     6.0000
  10 F= -.12065080E+04 E0= -.12065080E+04  d E =-.120651E+04  mag=     5.9999
  11 F= -.12065064E+04 E0= -.12065064E+04  d E =-.120651E+04  mag=     6.0000
  12 F= -.12065076E+04 E0= -.12065076E+04  d E =-.120651E+04  mag=     6.0000
  13 F= -.12065055E+04 E0= -.12065055E+04  d E =-.120651E+04  mag=     5.9998
  14 F= -.12065096E+04 E0= -.12065096E+04  d E =-.120651E+04  mag=     6.0000
  15 F= -.12065102E+04 E0= -.12065102E+04  d E =-.120651E+04  mag=     6.0001
   1 F= -.12065108E+04 E0= -.12065108E+04  d E =-.117492E-38  mag=     6.0000

       N       E                     dE             d eps       ncg     rms          rms(c)
...
DAV:   2    -0.120665192389E+04    0.38880E-01   -0.74992E-01  1648   0.213E+00    0.206E+00
DAV:   3    -0.120656491592E+04    0.87008E-01   -0.59759E-02  1760   0.932E-01    0.133E+00
DAV:   4    -0.120650768788E+04    0.57228E-01   -0.15898E-01  1756   0.138E+00    0.390E-01
DAV:   5    -0.120651221950E+04   -0.45316E-02   -0.54803E-02  1712   0.541E-01    0.387E-01
DAV:   6    -0.120651084588E+04    0.13736E-02   -0.92274E-03  1736   0.258E-01    0.198E-01
DAV:   7    -0.120651084989E+04   -0.40075E-05   -0.13957E-03  1512   0.100E-01
   1 F= -.12065108E+04 E0= -.12065108E+04  d E =-.117492E-38  mag=     6.0000

  free  energy   TOTEN  =     -1206.51084989 eV
  energy  without entropy=    -1206.51084989  energy(sigma->0) =    -1206.51084989
```

At this charge every ion could keep its nominal one. It started from the perfect crystal's positions, slightly shaken. In 17 steps F fell by 0.57 eV, E0 ended at −1206.5108 eV, and the largest force ended at 0.058 eV/Å. The cell's moment is 6.00 μB, against 6.00 without the defect. The relaxation and the second sampling of k took 40 min of wall time on 16 CPU cores.

Its atoms are C 1 to 2, F 3 to 74, Na 75 to 81, Si 82 to 83, Mn 84 to 85, Se 86 to 87, Pt 88 to 91 and Pb 92 to 99. These are the relaxed atoms nearest to the defect, and any others that moved far, with the moments that VASP found in their spheres.

| Atom | From the defect (Å) | Offset x, y, z (Å) | Moved (Å) | Moment (μB) |
|---|---|---|---|---|
| F4 | 2.29 | 1.58 1.31 1.03 | 0.06 | 0.00 |
| F35 | 2.33 | −1.29 −1.10 1.60 | 0.07 | 0.00 |
| F5 | 2.44 | −2.02 −0.85 −1.08 | 0.08 | 0.00 |
| F20 | 2.51 | 0.37 −1.07 −2.25 | 0.18 | 0.00 |
| F15 | 2.53 | −1.64 1.92 0.20 | 0.16 | 0.00 |
| F32 | 2.59 | 0.96 1.57 −1.82 | 0.05 | 0.00 |
| F31 | 2.67 | 1.69 −1.41 1.50 | 0.23 | 0.01 |
| F18 | 3.45 | 2.90 −1.03 −1.56 | 0.10 | 0.00 |
| F14 | 3.45 | −1.85 1.95 −2.17 | 0.07 | 0.00 |
| Pt88 | 3.47 | −1.36 −1.82 −2.62 | 0.06 | 0.00 |
| Pb93 | 3.59 | 3.56 −0.17 0.38 | 0.15 | 0.00 |
| F62 | 3.62 | 1.47 −3.29 −0.26 | 0.11 | 0.01 |
| F64 | 3.75 | −1.06 −3.31 −1.41 | 0.12 | 0.00 |
| Pb97 | 3.77 | −3.75 −0.20 0.39 | 0.12 | 0.00 |

VASP's levels round the last filled one were these, in eV.

```
 spin component 1
 k-point     1 :       0.2300    0.2700   -0.3750
  band No.  band energies     occupation
    378      -0.3917      1.00000
    379      -0.3609      1.00000
    380      -0.3403      1.00000
    381      -0.2861      1.00000
    382      -0.2683      1.00000
    383      -0.2289      1.00000
    384       1.7943      0.00000
    385       1.9326      0.00000
    386       1.9637      0.00000
    387       2.1489      0.00000
    388       2.5815      0.00000
    389       2.7180      0.00000
 spin component 2
 k-point     1 :       0.2300    0.2700   -0.3750
  band No.  band energies     occupation
    372      -0.3937      1.00000
    373      -0.3631      1.00000
    374      -0.3433      1.00000
    375      -0.2876      1.00000
    376      -0.2707      1.00000
    377      -0.2326      1.00000
    378       2.5574      0.00000
    379       2.7044      0.00000
    380       2.7666      0.00000
    381       2.8543      0.00000
    382       2.9266      0.00000
    383       2.9328      0.00000
```

The mean potential at the atoms differs from the perfect cell's so that +0.087 eV is added to each, and the perfect cell's highest filled level, −0.242 eV, is taken away. The shares are from VASP's projections on the atoms.

| Spin | Band | Level (eV) | Filling | Atoms spanned | Largest shares |
|---|---|---|---|---|---|
| up | 383 | 0.10 | 1.00 | 7.5 | Pt89 27%, Pt88 21%, F20 5% |
| up | 384 | 2.12 | 0.00 | 2.2 | Mn84 66%, F8 11%, F46 10% |
| down | 377 | 0.10 | 1.00 | 7.2 | Pt89 28%, Pt88 20%, F27 5% |
| down | 378 | 2.89 | 0.00 | 3.5 | Pt90 50%, Pt91 12%, F39 8% |

VASP's potentials at the atoms were these, in eV.

```
       1 -62.0811       2 -61.7427       3 -82.8510       4 -82.1802       5 -82.5777
       6 -82.7068       7 -85.0227       8 -82.6704       9 -84.9466      10 -82.5626
      11 -82.7219      12 -82.6602      13 -82.8061      14 -83.7110      15 -82.9218
      16 -81.3582      17 -81.3303      18 -81.2371      19 -82.5906      20 -82.4867
      21 -82.9013      22 -82.4975      23 -82.4487      24 -82.2485      25 -82.0573
      26 -82.6169      27 -82.4417      28 -82.0811      29 -81.9873      30 -82.2010
      31 -82.3973      32 -84.5473      33 -82.4374      34 -84.9743      35 -82.2147
      36 -82.6200      37 -82.3296      38 -83.0276      39 -82.9241      40 -82.5200
      41 -82.7864      42 -82.6606      43 -84.7405      44 -82.5926      45 -84.6670
      46 -82.6378      47 -82.6599      48 -82.7938      49 -82.9164      50 -83.9364
      51 -82.8162      52 -81.3645      53 -81.3208      54 -81.2446      55 -82.5095
      56 -82.9364      57 -82.8552      58 -82.4825      59 -82.2738      60 -82.1835
      61 -81.9259      62 -82.3997      63 -82.7400      64 -81.9399      65 -81.9680
      66 -82.3798      67 -82.5935      68 -85.0165      69 -82.3043      70 -84.7140
      71 -82.7184      72 -82.4575      73 -82.1056      74 -82.5490      75 -50.7838
      76 -50.7663      77 -50.5648      78 -51.2952      79 -50.7132      80 -50.7319
      81 -50.6117      82 -91.5491      83 -91.5853      84 -81.7010      85 -81.5377
      86 -65.1360      87 -65.3324      88 -79.9633      89 -79.9516      90 -80.1479
      91 -80.1880      92-101.6233      93-101.1246      94-101.6901      95-101.3711
      96-101.5264      97-101.1627      98-101.6098      99-101.1266
```

The point-charge model gives +0.195 eV for the images. Beyond 5.07 Å the 55 far atoms' potentials differ from the model's by +0.064 V, with a scatter of 0.081 V. So E_corr = 0.195 − (−1)(0.064) = +0.259 eV.

E_defect − E_perfect = −1206.5108 − (−1215.3589) = 8.848 eV.

With the second sampling of k the same atoms gave this.

```
   1 F= -.12064259E+04 E0= -.12064259E+04  d E =-.786968E-16  mag=     6.0002
```

There the difference is −1206.4259 − (−1215.2737) = 8.848 eV. The error bar is √(0.000² + 0.081² + 0.001²), which is rounded to 0.08 eV.

Against the pure elements, with E_F = 0, E_f = 8.848 + (0.259) + (−3.278) + (−1)(−0.234) = 6.06 ± 0.08 eV. It becomes 6.06 + (−4.61) = 1.45 eV when fixed by the rival phases.

##### Its transition levels

Its lowest states cross where E_F = (6.06 − (5.94))/2 = 0.06 eV, from +1 to −1.

#### The Na interstitial, from void 4

##### Charge +1

VASP printed this energy after each step of the relaxation, in eV, and then these last iterations.

```
   1 F= -.12236695E+04 E0= -.12236695E+04  d E =-.188897E-29  mag=     5.9999
   1 F= -.12238089E+04 E0= -.12238089E+04  d E =-.122381E+04  mag=     6.0000
   2 F= -.12238789E+04 E0= -.12238789E+04  d E =-.122388E+04  mag=     6.0000
   3 F= -.12238822E+04 E0= -.12238822E+04  d E =-.122388E+04  mag=     6.0000
   4 F= -.12239059E+04 E0= -.12239059E+04  d E =-.122391E+04  mag=     6.0000
   5 F= -.12239089E+04 E0= -.12239089E+04  d E =-.122391E+04  mag=     6.0000
   6 F= -.12239119E+04 E0= -.12239119E+04  d E =-.122391E+04  mag=     6.0000
   7 F= -.12239128E+04 E0= -.12239128E+04  d E =-.122391E+04  mag=     6.0000
   8 F= -.12239142E+04 E0= -.12239142E+04  d E =-.122391E+04  mag=     6.0000
   9 F= -.12239151E+04 E0= -.12239151E+04  d E =-.122392E+04  mag=     6.0000
  10 F= -.12239159E+04 E0= -.12239159E+04  d E =-.122392E+04  mag=     6.0000
  11 F= -.12239159E+04 E0= -.12239159E+04  d E =-.122392E+04  mag=     6.0000
  12 F= -.12239163E+04 E0= -.12239163E+04  d E =-.122392E+04  mag=     6.0000
  13 F= -.12239167E+04 E0= -.12239167E+04  d E =-.122392E+04  mag=     6.0000
   1 F= -.12239197E+04 E0= -.12239197E+04  d E =-.793333E-37  mag=     6.0000

       N       E                     dE             d eps       ncg     rms          rms(c)
DAV:   1    -0.122394997856E+04   -0.12239E+04   -0.21228E+00  1712   0.402E+00    0.109E+00
DAV:   2    -0.122394751385E+04    0.24647E-02   -0.17343E-01  1688   0.101E+00    0.883E-01
DAV:   3    -0.122393634117E+04    0.11173E-01   -0.91396E-03  1824   0.332E-01    0.684E-01
DAV:   4    -0.122391945934E+04    0.16882E-01   -0.31735E-02  1928   0.772E-01    0.227E-01
DAV:   5    -0.122391980140E+04   -0.34206E-03   -0.20495E-02  1944   0.335E-01    0.240E-01
DAV:   6    -0.122391967829E+04    0.12311E-03   -0.11766E-03  1376   0.856E-02
   1 F= -.12239197E+04 E0= -.12239197E+04  d E =-.793333E-37  mag=     6.0000

  free  energy   TOTEN  =     -1223.91967829 eV
  energy  without entropy=    -1223.91967829  energy(sigma->0) =    -1223.91967829
```

At this charge every ion could keep its nominal one. It started from PET-MAD's structure, slightly shaken. In 15 steps F fell by 0.25 eV, E0 ended at −1223.9197 eV, and the largest force ended at 0.067 eV/Å. The cell's moment is 6.00 μB, against 6.00 without the defect. The relaxation and the second sampling of k took 56 min of wall time on 16 CPU cores.

Its atoms are C 1 to 2, F 3 to 74, Na 75 to 83, Si 84 to 85, Mn 86 to 87, Se 88 to 89, Pt 90 to 93 and Pb 94 to 101. These are the relaxed atoms nearest to the defect, and any others that moved far, with the moments that VASP found in their spheres.

| Atom | From the defect (Å) | Offset x, y, z (Å) | Moved (Å) | Moment (μB) |
|---|---|---|---|---|
| Na83 (the defect's) | 0.00 | 0.00 0.00 0.00 |  | 0.00 |
| F37 | 2.14 | 1.55 1.42 −0.42 | 0.25 | 0.00 |
| F69 | 2.19 | −1.55 1.50 −0.40 | 0.19 | 0.00 |
| F16 | 2.26 | 1.24 −0.40 1.85 | 0.60 | 0.00 |
| F53 | 2.26 | −1.52 −1.38 0.96 | 0.13 | 0.00 |
| F19 | 2.29 | 0.52 −2.09 −0.78 | 0.20 | 0.00 |
| F59 | 2.47 | −1.48 −0.53 −1.90 | 0.19 | 0.01 |
| F6 | 3.07 | 2.72 −1.43 −0.09 | 0.16 | 0.00 |
| Pb96 | 3.13 | 0.34 −2.52 1.81 | 0.43 | 0.00 |
| F10 | 3.14 | −0.32 1.58 −2.69 | 0.03 | 0.00 |
| Mn87 | 3.17 | −2.03 1.17 −2.13 | 0.08 | 2.91 |
| Na78 | 3.25 | −1.77 −2.53 −1.01 | 0.02 | 0.00 |
| F39 | 3.28 | −1.72 1.68 2.24 | 0.14 | 0.00 |
| F29 | 3.41 | 2.07 −1.26 −2.40 | 0.11 | 0.00 |

These pairs are much closer than any of their kind in the perfect crystal: Na–Na at 3.25 Å.

VASP's levels round the last filled one were these, in eV.

```
 spin component 1
 k-point     1 :       0.2300    0.2700   -0.3750
  band No.  band energies     occupation
    384      -0.3144      1.00000
    385      -0.2745      1.00000
    386      -0.2463      1.00000
    387      -0.2199      1.00000
    388      -0.1907      1.00000
    389      -0.1264      1.00000
    390       1.8857      0.00000
    391       1.9801      0.00000
    392       2.0698      0.00000
    393       2.2332      0.00000
    394       2.7207      0.00000
    395       2.7764      0.00000
 spin component 2
 k-point     1 :       0.2300    0.2700   -0.3750
  band No.  band energies     occupation
    378      -0.3176      1.00000
    379      -0.2778      1.00000
    380      -0.2469      1.00000
    381      -0.2250      1.00000
    382      -0.1998      1.00000
    383      -0.1285      1.00000
    384       2.7009      0.00000
    385       2.7511      0.00000
    386       2.9347      0.00000
    387       2.9742      0.00000
    388       2.9981      0.00000
    389       3.0251      0.00000
```

The mean potential at the atoms differs from the perfect cell's so that −0.073 eV is added to each, and the perfect cell's highest filled level, −0.242 eV, is taken away. The shares are from VASP's projections on the atoms.

| Spin | Band | Level (eV) | Filling | Atoms spanned | Largest shares |
|---|---|---|---|---|---|
| up | 389 | 0.04 | 1.00 | 3.9 | Pt90 46%, F61 13%, F64 11% |
| up | 390 | 2.05 | 0.00 | 2.2 | Mn87 66%, F44 11%, F10 10% |
| down | 383 | 0.04 | 1.00 | 3.7 | Pt90 48%, F61 14%, F64 12% |
| down | 384 | 2.87 | 0.00 | 2.9 | Pt92 56%, F39 9%, F56 8% |

VASP's potentials at the atoms were these, in eV.

```
       1 -61.6449       2 -61.8048       3 -82.7871       4 -82.2576       5 -82.6824
       6 -82.2925       7 -84.6096       8 -82.4457       9 -84.5363      10 -82.5072
      11 -82.4572      12 -82.4292      13 -82.7160      14 -83.5532      15 -82.4309
      16 -80.8042      17 -81.2764      18 -81.0167      19 -82.5689      20 -82.6684
      21 -82.6744      22 -82.2950      23 -82.1043      24 -82.1161      25 -81.9670
      26 -82.3648      27 -82.4774      28 -81.9449      29 -81.7843      30 -82.3639
      31 -82.5508      32 -84.7503      33 -82.2848      34 -84.5449      35 -82.4413
      36 -82.3306      37 -82.4474      38 -82.8112      39 -82.7424      40 -82.3381
      41 -82.7877      42 -82.5302      43 -84.7404      44 -82.5294      45 -84.7347
      46 -82.3697      47 -82.4945      48 -82.5347      49 -82.4975      50 -83.6267
      51 -82.3969      52 -81.3112      53 -81.0733      54 -80.9797      55 -82.2855
      56 -82.7340      57 -82.8162      58 -82.2531      59 -82.4328      60 -81.9997
      61 -81.7045      62 -82.5621      63 -82.3847      64 -81.7349      65 -81.6967
      66 -82.2454      67 -82.2783      68 -84.6084      69 -82.5669      70 -84.6829
      71 -82.3934      72 -82.2571      73 -82.2423      74 -82.7797      75 -50.8958
      76 -50.5316      77 -50.7240      78 -50.4908      79 -50.8668      80 -50.4300
      81 -50.3915      82 -50.2675      83 -50.5174      84 -91.3862      85 -91.3262
      86 -81.4174      87 -81.6484      88 -64.9717      89 -65.0083      90 -79.8825
      91 -79.9761      92 -79.9900      93 -79.9370      94-101.3913      95-100.9789
      96-101.3255      97-101.0509      98-101.4451      99-100.8626     100-101.4584
     101-101.0551
```

The point-charge model gives +0.195 eV for the images. Beyond 5.07 Å the 61 far atoms' potentials differ from the model's by −0.026 V, with a scatter of 0.075 V. So E_corr = 0.195 − (+1)(−0.026) = +0.221 eV.

E_defect − E_perfect = −1223.9197 − (−1215.3589) = −8.561 eV.

With the second sampling of k the same atoms gave this.

```
   1 F= -.12238348E+04 E0= -.12238348E+04  d E =-.337731E-70  mag=     6.0001
```

There the difference is −1223.8348 − (−1215.2737) = −8.561 eV. The error bar is √(0.000² + 0.075² + 0.002²), which is rounded to 0.08 eV.

Against the pure elements, with E_F = 0, E_f = −8.561 + (0.221) − (−3.278) + (+1)(−0.234) = −5.30 ± 0.08 eV. It becomes −5.30 − (−4.61) = −0.68 eV when fixed by the rival phases.

##### Charge 0

VASP printed this energy after each step of the relaxation, in eV, and then these last iterations.

```
   1 F= -.12213967E+04 E0= -.12213913E+04  d E =-.108455E-01  mag=     7.0000
   1 F= -.12211832E+04 E0= -.12211778E+04  d E =-.122118E+04  mag=     7.0000
   2 F= -.12213415E+04 E0= -.12213360E+04  d E =-.122134E+04  mag=     7.0000
   3 F= -.12215745E+04 E0= -.12215693E+04  d E =-.122157E+04  mag=     7.0000
   4 F= -.12217686E+04 E0= -.12217634E+04  d E =-.122177E+04  mag=     7.0000
   5 F= -.12219650E+04 E0= -.12219602E+04  d E =-.122197E+04  mag=     7.0000
   6 F= -.12219641E+04 E0= -.12219641E+04  d E =-.122196E+04  mag=     7.0000
   7 F= -.12221324E+04 E0= -.12221324E+04  d E =-.122213E+04  mag=     7.0000
   8 F= -.12222578E+04 E0= -.12222578E+04  d E =-.122226E+04  mag=     7.0000
   9 F= -.12223907E+04 E0= -.12223907E+04  d E =-.122239E+04  mag=     7.0000
  10 F= -.12224330E+04 E0= -.12224330E+04  d E =-.122243E+04  mag=     7.0000
  11 F= -.12224673E+04 E0= -.12224673E+04  d E =-.122247E+04  mag=     7.0000
  12 F= -.12224946E+04 E0= -.12224946E+04  d E =-.122249E+04  mag=     7.0000
  13 F= -.12225517E+04 E0= -.12225517E+04  d E =-.122255E+04  mag=     7.0000
  14 F= -.12225935E+04 E0= -.12225935E+04  d E =-.122259E+04  mag=     7.0000
  15 F= -.12226184E+04 E0= -.12226184E+04  d E =-.122262E+04  mag=     7.0000
  16 F= -.12226409E+04 E0= -.12226409E+04  d E =-.122264E+04  mag=     7.0000
  17 F= -.12226660E+04 E0= -.12226660E+04  d E =-.122267E+04  mag=     7.0000
  18 F= -.12226877E+04 E0= -.12226877E+04  d E =-.122269E+04  mag=     7.0000
  19 F= -.12227038E+04 E0= -.12227038E+04  d E =-.122270E+04  mag=     7.0000
  20 F= -.12227200E+04 E0= -.12227200E+04  d E =-.122272E+04  mag=     7.0000
  21 F= -.12227337E+04 E0= -.12227337E+04  d E =-.122273E+04  mag=     7.0000
  22 F= -.12227393E+04 E0= -.12227393E+04  d E =-.122274E+04  mag=     7.0000
  23 F= -.12227597E+04 E0= -.12227597E+04  d E =-.122276E+04  mag=     7.0000
  24 F= -.12227697E+04 E0= -.12227697E+04  d E =-.122277E+04  mag=     7.0000
  25 F= -.12227782E+04 E0= -.12227782E+04  d E =-.122278E+04  mag=     7.0000
  26 F= -.12227856E+04 E0= -.12227856E+04  d E =-.122279E+04  mag=     7.0000
  27 F= -.12225064E+04 E0= -.12225064E+04  d E =-.122251E+04  mag=     7.0000
  28 F= -.12227867E+04 E0= -.12227867E+04  d E =-.122279E+04  mag=     7.0000
  29 F= -.12226292E+04 E0= -.12226292E+04  d E =-.122263E+04  mag=     7.0000
  30 F= -.12227804E+04 E0= -.12227804E+04  d E =-.122278E+04  mag=     7.0000
  31 F= -.12227163E+04 E0= -.12227163E+04  d E =-.122272E+04  mag=     7.0000
  32 F= -.12227772E+04 E0= -.12227772E+04  d E =-.122278E+04  mag=     7.0000
  33 F= -.12227791E+04 E0= -.12227791E+04  d E =-.122278E+04  mag=     7.0000
   1 F= -.12227794E+04 E0= -.12227794E+04  d E =-.580618E-34  mag=     7.0000

       N       E                     dE             d eps       ncg     rms          rms(c)
DAV:   1    -0.122277936030E+04   -0.12228E+04   -0.17167E-05   820   0.775E-03    0.148E-02
DAV:   2    -0.122277935945E+04    0.84487E-06   -0.25563E-06   820   0.491E-03    0.145E-02
DAV:   3    -0.122277935954E+04   -0.83906E-07   -0.94662E-07   812   0.230E-03
   1 F= -.12227794E+04 E0= -.12227794E+04  d E =-.580618E-34  mag=     7.0000

  free  energy   TOTEN  =     -1222.77935954 eV
  energy  without entropy=    -1222.77935954  energy(sigma->0) =    -1222.77935954
```

It has 1 electron more than the nominal charges would give. It started from PET-MAD's structure, with the bonds round one or two ions bent to hold the extra charge, slightly shaken. In 35 steps F fell by 1.38 eV, E0 ended at −1222.7794 eV, and the largest force ended at 0.216 eV/Å. The cell's moment is 7.00 μB, against 6.00 without the defect. The relaxation and the second sampling of k took 174 min of wall time on 16 CPU cores.

Its atoms are C 1 to 2, F 3 to 74, Na 75 to 83, Si 84 to 85, Mn 86 to 87, Se 88 to 89, Pt 90 to 93 and Pb 94 to 101. These are the relaxed atoms nearest to the defect, and any others that moved far, with the moments that VASP found in their spheres.

| Atom | From the defect (Å) | Offset x, y, z (Å) | Moved (Å) | Moment (μB) |
|---|---|---|---|---|
| Na83 (the defect's) | 0.00 | 0.00 0.00 0.00 |  | 0.00 |
| F37 | 2.16 | 1.67 1.31 −0.37 | 0.25 | 0.00 |
| F69 | 2.17 | −1.59 1.43 −0.34 | 0.20 | 0.00 |
| F19 | 2.28 | 0.59 −2.10 −0.66 | 0.33 | 0.00 |
| F53 | 2.29 | −1.48 −1.43 0.99 | 0.14 | 0.00 |
| F16 | 2.29 | 1.28 −0.42 1.86 | 0.58 | 0.00 |
| F59 | 2.42 | −1.37 −0.64 −1.89 | 0.22 | 0.00 |
| Mn87 | 3.15 | −2.03 1.07 −2.15 | 0.11 | 3.80 |
| F10 | 3.15 | −0.08 1.61 −2.70 | 0.27 | 0.05 |
| Pb96 | 3.17 | 0.36 −2.56 1.83 | 0.39 | 0.00 |
| F6 | 3.23 | 2.84 −1.54 −0.04 | 0.26 | 0.00 |
| F39 | 3.24 | −1.68 1.60 2.27 | 0.13 | 0.00 |
| Na78 | 3.27 | −1.72 −2.58 −1.04 | 0.06 | 0.00 |
| F29 | 3.39 | 2.10 −1.29 −2.32 | 0.18 | 0.00 |

These pairs are much closer than any of their kind in the perfect crystal: Na–Na at 3.27 Å.

VASP's levels round the last filled one were these, in eV.

```
 spin component 1
 k-point     1 :       0.2300    0.2700   -0.3750
  band No.  band energies     occupation
    385      -0.2938      1.00000
    386      -0.2637      1.00000
    387      -0.2121      1.00000
    388      -0.1958      1.00000
    389      -0.1235      1.00000
    390       0.5476      1.00000
    391       1.9291      0.00000
    392       2.1025      0.00000
    393       2.6818      0.00000
    394       2.6978      0.00000
    395       2.8206      0.00000
    396       2.9181      0.00000
 spin component 2
 k-point     1 :       0.2300    0.2700   -0.3750
  band No.  band energies     occupation
    378      -0.3199      1.00000
    379      -0.3002      1.00000
    380      -0.2672      1.00000
    381      -0.2168      1.00000
    382      -0.2013      1.00000
    383      -0.1366      1.00000
    384       2.6703      0.00000
    385       2.7560      0.00000
    386       2.8999      0.00000
    387       2.9368      0.00000
    388       2.9909      0.00000
    389       3.0606      0.00000
```

The mean potential at the atoms differs from the perfect cell's so that −0.128 eV is added to each, and the perfect cell's highest filled level, −0.242 eV, is taken away. The shares are from VASP's projections on the atoms.

| Spin | Band | Level (eV) | Filling | Atoms spanned | Largest shares |
|---|---|---|---|---|---|
| up | 390 | 0.66 | 1.00 | 2.9 | Mn87 55%, F44 15%, F10 13% |
| up | 391 | 2.04 | 0.00 | 2.2 | Mn86 65%, F8 9%, F46 8% |
| down | 383 | −0.02 | 1.00 | 13.8 | Pb95 13%, Pt93 12%, Pt91 11% |
| down | 384 | 2.78 | 0.00 | 2.7 | Pt90 59%, F3 9%, F20 9% |

E_defect − E_perfect = −1222.7794 − (−1215.3589) = −7.420 eV.

With the second sampling of k the same atoms gave this.

```
   1 F= -.12226955E+04 E0= -.12226955E+04  d E =-.149092E-38  mag=     7.0000
```

There the difference is −1222.6955 − (−1215.2737) = −7.422 eV. The error bar is √(0.001² + 0.013²), which is rounded to 0.02 eV.

Against the pure elements, with E_F = 0, E_f = −7.420 − (−3.278) = −4.14 ± 0.02 eV. It becomes −4.14 − (−4.61) = 0.47 eV when fixed by the rival phases.

##### Charge −1

VASP printed this energy after each step of the relaxation, in eV, and then these last iterations.

```
   1 F= -.12196190E+04 E0= -.12196164E+04  d E =-.524262E-02  mag=     8.0000
   1 F= -.12209806E+04 E0= -.12209806E+04  d E =-.122098E+04  mag=     8.0000
   2 F= -.12212877E+04 E0= -.12212877E+04  d E =-.122129E+04  mag=     8.0000
   3 F= -.12214587E+04 E0= -.12214587E+04  d E =-.122146E+04  mag=     8.0000
   4 F= -.12215146E+04 E0= -.12215146E+04  d E =-.122151E+04  mag=     8.0000
   5 F= -.12215370E+04 E0= -.12215370E+04  d E =-.122154E+04  mag=     8.0000
   6 F= -.12215520E+04 E0= -.12215520E+04  d E =-.122155E+04  mag=     8.0000
   7 F= -.12215591E+04 E0= -.12215591E+04  d E =-.122156E+04  mag=     8.0000
   8 F= -.12215725E+04 E0= -.12215725E+04  d E =-.122157E+04  mag=     8.0000
   9 F= -.12215678E+04 E0= -.12215678E+04  d E =-.122157E+04  mag=     8.0000
  10 F= -.12215714E+04 E0= -.12215714E+04  d E =-.122157E+04  mag=     8.0000
  11 F= -.12215757E+04 E0= -.12215757E+04  d E =-.122158E+04  mag=     8.0000
  12 F= -.12208156E+04 E0= -.12208156E+04  d E =-.122082E+04  mag=     8.0000
  13 F= -.12215387E+04 E0= -.12215387E+04  d E =-.122154E+04  mag=     8.0000
  14 F= -.12215865E+04 E0= -.12215865E+04  d E =-.122159E+04  mag=     8.0000
  15 F= -.12215890E+04 E0= -.12215890E+04  d E =-.122159E+04  mag=     8.0000
  16 F= -.12216009E+04 E0= -.12216009E+04  d E =-.122160E+04  mag=     8.0000
  17 F= -.12216020E+04 E0= -.12216020E+04  d E =-.122160E+04  mag=     8.0000
  18 F= -.12216071E+04 E0= -.12216071E+04  d E =-.122161E+04  mag=     8.0000
  19 F= -.12216054E+04 E0= -.12216054E+04  d E =-.122161E+04  mag=     8.0000
  20 F= -.12216119E+04 E0= -.12216119E+04  d E =-.122161E+04  mag=     8.0000
  21 F= -.12215851E+04 E0= -.12215851E+04  d E =-.122159E+04  mag=     8.0000
  22 F= -.12216136E+04 E0= -.12216136E+04  d E =-.122161E+04  mag=     8.0000
  23 F= -.12216077E+04 E0= -.12216077E+04  d E =-.122161E+04  mag=     8.0000
  24 F= -.12216134E+04 E0= -.12216134E+04  d E =-.122161E+04  mag=     8.0000
  25 F= -.12216027E+04 E0= -.12216027E+04  d E =-.122160E+04  mag=     8.0000
  26 F= -.12216170E+04 E0= -.12216170E+04  d E =-.122162E+04  mag=     8.0000
  27 F= -.12214373E+04 E0= -.12214373E+04  d E =-.122144E+04  mag=     8.0000
   1 F= -.12216176E+04 E0= -.12216176E+04  d E =-.158442E-18  mag=     8.0000

       N       E                     dE             d eps       ncg     rms          rms(c)
DAV:   1    -0.122161763958E+04   -0.12216E+04   -0.29037E-04   896   0.431E-02    0.350E-02
DAV:   2    -0.122161764263E+04   -0.30472E-05   -0.51352E-05   880   0.231E-02    0.351E-02
DAV:   3    -0.122161764423E+04   -0.16058E-05   -0.18168E-05   856   0.120E-02
   1 F= -.12216176E+04 E0= -.12216176E+04  d E =-.158442E-18  mag=     8.0000

  free  energy   TOTEN  =     -1221.61764423 eV
  energy  without entropy=    -1221.61764423  energy(sigma->0) =    -1221.61764423
```

It has 2 electrons more than the nominal charges would give. It started from PET-MAD's structure, with the bonds round one or two ions bent to hold the extra charge, slightly shaken. In 29 steps F fell by 2.00 eV, E0 ended at −1221.6176 eV, and the largest force ended at 0.163 eV/Å. The cell's moment is 8.00 μB, against 6.00 without the defect. The relaxation and the second sampling of k took 140 min of wall time on 16 CPU cores.

Its atoms are C 1 to 2, F 3 to 74, Na 75 to 83, Si 84 to 85, Mn 86 to 87, Se 88 to 89, Pt 90 to 93 and Pb 94 to 101. These are the relaxed atoms nearest to the defect, and any others that moved far, with the moments that VASP found in their spheres.

| Atom | From the defect (Å) | Offset x, y, z (Å) | Moved (Å) | Moment (μB) |
|---|---|---|---|---|
| Na83 (the defect's) | 0.00 | 0.00 0.00 0.00 |  | 0.00 |
| F37 | 2.14 | 1.57 1.44 −0.23 | 0.16 | 0.00 |
| F69 | 2.17 | −1.56 1.49 −0.27 | 0.15 | 0.00 |
| F16 | 2.24 | 1.13 −0.41 1.89 | 0.74 | 0.00 |
| F19 | 2.29 | 0.52 −2.14 −0.64 | 0.22 | 0.00 |
| F53 | 2.31 | −1.54 −1.39 1.00 | 0.10 | 0.00 |
| F59 | 2.37 | −1.35 −0.55 −1.87 | 0.21 | 0.00 |
| F6 | 3.10 | 2.70 −1.51 0.08 | 0.14 | 0.00 |
| Mn87 | 3.10 | −1.98 1.17 −2.09 | 0.09 | 3.80 |
| F10 | 3.15 | −0.03 1.71 −2.64 | 0.30 | 0.05 |
| Pb96 | 3.16 | 0.32 −2.51 1.88 | 0.45 | 0.00 |
| Na78 | 3.20 | −1.73 −2.50 −1.00 | 0.08 | 0.00 |
| F29 | 3.29 | 2.05 −1.26 −2.24 | 0.19 | 0.00 |
| F39 | 3.33 | −1.69 1.64 2.35 | 0.08 | 0.00 |
| Mn86 | 6.17 | 5.70 1.15 −2.07 | 0.10 | 3.80 |

These pairs are much closer than any of their kind in the perfect crystal: Na–Na at 3.20 Å.

VASP's levels round the last filled one were these, in eV.

```
 spin component 1
 k-point     1 :       0.2300    0.2700   -0.3750
  band No.  band energies     occupation
    386      -0.2817      1.00000
    387      -0.2109      1.00000
    388      -0.1958      1.00000
    389      -0.1519      1.00000
    390       0.4745      1.00000
    391       0.6421      1.00000
    392       2.6044      0.00000
    393       2.7095      0.00000
    394       2.7589      0.00000
    395       2.8395      0.00000
    396       2.9035      0.00000
    397       2.9444      0.00000
 spin component 2
 k-point     1 :       0.2300    0.2700   -0.3750
  band No.  band energies     occupation
    378      -0.3328      1.00000
    379      -0.3139      1.00000
    380      -0.2852      1.00000
    381      -0.2250      1.00000
    382      -0.2000      1.00000
    383      -0.1658      1.00000
    384       2.7029      0.00000
    385       2.7644      0.00000
    386       2.8957      0.00000
    387       2.9230      0.00000
    388       2.9704      0.00000
    389       2.9842      0.00000
```

The mean potential at the atoms differs from the perfect cell's so that −0.182 eV is added to each, and the perfect cell's highest filled level, −0.242 eV, is taken away. The shares are from VASP's projections on the atoms.

| Spin | Band | Level (eV) | Filling | Atoms spanned | Largest shares |
|---|---|---|---|---|---|
| up | 390 | 0.53 | 1.00 | 2.9 | Mn87 55%, F44 15%, F10 14% |
| up | 391 | 0.70 | 1.00 | 2.9 | Mn86 55%, F8 13%, F46 11% |
| up | 392 | 2.66 | 0.00 | 3.8 | Mn87 46%, Pt92 20%, F59 5% |
| down | 383 | −0.11 | 1.00 | 14 | Pt93 17%, Pb95 11%, Pt90 10% |
| down | 384 | 2.76 | 0.00 | 3 | Pt92 55%, F39 9%, F56 8% |

An extra carrier sits on Mn86, 6.2 Å away, so this state is a polaron at a distance from the defect, and a nearer ion might bind it more strongly.

VASP's potentials at the atoms were these, in eV.

```
       1 -61.8568       2 -61.9975       3 -82.7602       4 -82.2348       5 -82.7527
       6 -82.2532       7 -84.7995       8 -81.1965       9 -84.7322      10 -81.0797
      11 -82.5838      12 -82.4313      13 -82.8095      14 -83.6374      15 -82.4716
      16 -80.8288      17 -81.3345      18 -80.9963      19 -82.6730      20 -82.7242
      21 -82.6157      22 -82.3179      23 -81.5796      24 -82.1630      25 -82.1012
      26 -81.5001      27 -82.5344      28 -81.9611      29 -81.8295      30 -82.5035
      31 -82.0468      32 -84.9373      33 -81.4362      34 -84.7160      35 -82.5205
      36 -82.3589      37 -82.4512      38 -82.8400      39 -82.7476      40 -82.4077
      41 -82.7966      42 -82.6443      43 -84.9358      44 -81.1618      45 -84.9286
      46 -81.2700      47 -82.6595      48 -82.4572      49 -82.6300      50 -83.6696
      51 -82.3884      52 -81.1890      53 -81.1672      54 -81.0264      55 -82.3637
      56 -82.8064      57 -82.7440      58 -82.3076      59 -81.7110      60 -82.0688
      61 -81.8729      62 -81.9159      63 -82.4182      64 -81.7975      65 -81.7582
      66 -82.3693      67 -81.9792      68 -84.8174      69 -81.8781      70 -84.8353
      71 -82.4792      72 -82.3202      73 -82.2354      74 -82.8808      75 -50.9397
      76 -50.5847      77 -50.3998      78 -50.5137      79 -51.0183      80 -50.4773
      81 -50.1363      82 -50.3917      83 -50.4789      84 -91.4329      85 -91.4242
      86 -79.1040      87 -79.2681      88 -65.0438      89 -65.0421      90 -79.9374
      91 -80.0701      92 -80.0370      93 -80.0411      94-101.0843      95-100.7727
      96-101.3902      97-101.0499      98-101.2403      99-100.7554     100-101.5053
     101-101.0198
```

Mn86, 6.2 Å away, lies 2.4 V from the far atoms' median, and its moment has gone from 2.92 to 3.80 μB, so it holds a carrier. So the alignment leaves out F23, F26, F33, Mn86, F46 and F67.

The point-charge model gives +0.195 eV for the images. Beyond 5.07 Å the 55 remaining far atoms' potentials differ from the model's by −0.096 V, with a scatter of 0.140 V. So E_corr = 0.195 − (−1)(−0.096) = +0.099 eV.

E_defect − E_perfect = −1221.6176 − (−1215.3589) = −6.259 eV.

With the second sampling of k the same atoms gave this.

```
   1 F= -.12215344E+04 E0= -.12215344E+04  d E =-.666669E-21  mag=     8.0000
```

There the difference is −1221.5345 − (−1215.2737) = −6.261 eV. The error bar is √(0.002² + 0.140² + 0.005²), which is rounded to 0.14 eV.

Against the pure elements, with E_F = 0, E_f = −6.259 + (0.099) − (−3.278) + (−1)(−0.234) = −2.65 ± 0.14 eV. It becomes −2.65 − (−4.61) = 1.97 eV when fixed by the rival phases.

##### Its transition levels

Its lowest states cross where E_F = (−4.14 − (−5.30))/1 = 1.15 eV, from +1 to 0 and E_F = (−2.65 − (−4.14))/1 = 1.49 eV, from 0 to −1.

#### The Na-on-Mn antisite, on site Mn1

##### Charge 0

VASP printed this energy after each step of the relaxation, in eV, and then these last iterations.

```
   1 F= -.11963762E+04 E0= -.11963731E+04  d E =-.618560E-02  mag=     4.0015
   1 F= -.11983632E+04 E0= -.11983632E+04  d E =-.304153E-06  mag=     1.9999
   1 F= -.11992205E+04 E0= -.11992205E+04  d E =-.402631E-09  mag=     1.9999
   1 F= -.11991710E+04 E0= -.11991710E+04  d E =-.283091E-08  mag=     2.0000
   1 F= -.11993973E+04 E0= -.11993973E+04  d E =-.405254E-09  mag=     1.9995
   1 F= -.11994697E+04 E0= -.11994697E+04  d E =-.434935E-09  mag=     1.9997
   1 F= -.11995157E+04 E0= -.11995157E+04  d E =-.263200E-09  mag=     2.0000
   1 F= -.11995392E+04 E0= -.11995392E+04  d E =-.663389E-09  mag=     1.9985
   1 F= -.11995594E+04 E0= -.11995594E+04  d E =-.427616E-09  mag=     2.0000
   1 F= -.11995753E+04 E0= -.11995753E+04  d E =-.376024E-09  mag=     2.0000
   1 F= -.11995882E+04 E0= -.11995882E+04  d E =-.505712E-09  mag=     2.0000
   1 F= -.11995909E+04 E0= -.11995909E+04  d E =-.174366E-08  mag=     2.0000
   1 F= -.11996027E+04 E0= -.11996027E+04  d E =-.163812E-08  mag=     2.0000
   1 F= -.11996072E+04 E0= -.11996072E+04  d E =-.240535E-08  mag=     1.9941
   1 F= -.11996163E+04 E0= -.11996163E+04  d E =-.252562E-08  mag=     2.0000
   1 F= -.11996099E+04 E0= -.11996099E+04  d E =-.994067E-08  mag=     2.0000
   1 F= -.11996233E+04 E0= -.11996233E+04  d E =-.130173E-07  mag=     2.0000
   1 F= -.11996244E+04 E0= -.11996244E+04  d E =-.142054E-07  mag=     2.0000
   1 F= -.11996335E+04 E0= -.11996335E+04  d E =-.347063E-07  mag=     2.0000
   1 F= -.11996362E+04 E0= -.11996362E+04  d E =-.525748E-07  mag=     1.9992
   1 F= -.11996412E+04 E0= -.11996412E+04  d E =-.108528E-06  mag=     1.9884
   1 F= -.11996482E+04 E0= -.11996482E+04  d E =-.272971E-06  mag=     1.9976
   1 F= -.11996481E+04 E0= -.11996481E+04  d E =-.733150E-06  mag=     2.0002
   1 F= -.11996697E+04 E0= -.11996697E+04  d E =-.192923E-06  mag=     2.0000
   1 F= -.11996641E+04 E0= -.11996641E+04  d E =-.120094E-08  mag=     4.0023
   1 F= -.11996928E+04 E0= -.11996928E+04  d E =-.933813E-11  mag=     4.0000
   1 F= -.11997121E+04 E0= -.11997121E+04  d E =-.394463E-23  mag=     1.9998
   1 F= -.11997245E+04 E0= -.11997245E+04  d E =-.344820E-26  mag=     1.9992
   1 F= -.11997343E+04 E0= -.11997343E+04  d E =-.410257E-21  mag=     2.0000
   1 F= -.11997361E+04 E0= -.11997361E+04  d E =-.713123E-32  mag=     2.0005
   1 F= -.11997403E+04 E0= -.11997403E+04  d E =-.432226E-23  mag=     2.0000
   1 F= -.11997421E+04 E0= -.11997421E+04  d E =-.206938E-26  mag=     1.9995
   1 F= -.11997459E+04 E0= -.11997459E+04  d E =-.536844E-27  mag=     2.0000

       N       E                     dE             d eps       ncg     rms          rms(c)
...
DAV:   7    -0.119974872676E+04    0.36981E-03   -0.69339E-03  1744   0.208E-01    0.299E-01
DAV:   8    -0.119974707229E+04    0.16545E-02   -0.38140E-03  1736   0.224E-01    0.149E-01
DAV:   9    -0.119974636947E+04    0.70282E-03   -0.18960E-03  1832   0.154E-01    0.104E-01
DAV:  10    -0.119974622712E+04    0.14235E-03   -0.21175E-03  1496   0.147E-01    0.598E-02
DAV:  11    -0.119974594062E+04    0.28650E-03   -0.43231E-04  1024   0.116E-01    0.391E-02
DAV:  12    -0.119974585664E+04    0.83981E-04   -0.38981E-04   872   0.694E-02
   1 F= -.11997459E+04 E0= -.11997459E+04  d E =-.536844E-27  mag=     2.0000

  free  energy   TOTEN  =     -1199.74585664 eV
  energy  without entropy=    -1199.74585664  energy(sigma->0) =    -1199.74585664
```

It has 3 holes more than the nominal charges would give. It started from PET-MAD's structure, with the bonds round one or two ions bent to hold the extra charge, slightly shaken. In 33 steps F fell by 3.37 eV, E0 ended at −1199.7459 eV, and the largest force ended at 0.136 eV/Å. The cell's moment is 2.00 μB, against 6.00 without the defect. The relaxation and the second sampling of k took 135 min of wall time on 16 CPU cores.

Its atoms are C 1 to 2, F 3 to 74, Na 75 to 83, Si 84 to 85, Mn 86, Se 87 to 88, Pt 89 to 92 and Pb 93 to 100. These are the relaxed atoms nearest to the defect, and any others that moved far, with the moments that VASP found in their spheres.

| Atom | From the defect (Å) | Offset x, y, z (Å) | Moved (Å) | Moment (μB) |
|---|---|---|---|---|
| Na79 (the defect's) | 0.00 | 0.00 0.00 0.00 | 0.50 | 0.00 |
| F33 | 2.16 | 0.18 0.35 2.12 | 0.39 | −0.01 |
| F26 | 2.18 | −0.31 −0.08 −2.15 | 0.85 | 0.00 |
| F8 | 2.22 | −2.04 −0.41 0.78 | 0.29 | −0.01 |
| F46 | 2.30 | 1.85 1.03 −0.90 | 0.75 | −0.11 |
| F67 | 2.32 | −0.58 2.24 −0.24 | 0.38 | −0.13 |
| F23 | 2.35 | −0.24 −2.26 −0.57 | 1.09 | 0.00 |
| Pb93 | 3.41 | −1.60 −0.72 2.93 | 0.51 | −0.01 |
| Pb98 | 3.49 | 1.29 3.11 −0.92 | 0.17 | −0.31 |
| Na81 | 3.52 | −0.37 2.46 2.50 | 0.34 | 0.00 |
| F47 | 3.59 | 1.61 2.84 1.50 | 0.22 | −0.05 |
| Se88 | 3.66 | −0.42 −2.75 −2.38 | 0.31 | 0.00 |
| F48 | 3.67 | 1.27 −2.22 −2.64 | 0.59 | 0.00 |
| F73 | 3.69 | 3.26 0.51 1.66 | 0.30 | 0.00 |
| Na82 | 3.82 | 3.77 0.05 −0.61 | 0.38 | 0.00 |
| F17 | 3.87 | 0.12 −2.42 3.02 | 0.31 | 0.00 |
| Na80 | 4.14 | −2.28 3.20 −1.32 | 0.31 | 0.00 |
| F56 | 4.39 | −1.97 1.88 −3.44 | 0.54 | 0.00 |
| F28 | 4.47 | −3.63 −0.20 −2.61 | 0.36 | 0.00 |
| F3 | 4.62 | −0.10 1.13 4.48 | 0.35 | −0.01 |
| F51 | 4.63 | 0.31 −4.26 −1.78 | 0.75 | 0.00 |
| F38 | 4.74 | −1.53 −0.76 −4.41 | 1.36 | 0.00 |
| F35 | 4.75 | 3.88 2.73 0.18 | 0.31 | −0.03 |
| F36 | 4.78 | −2.02 −3.80 −2.09 | 0.34 | 0.00 |

VASP's levels round the last filled one were these, in eV.

```
 spin component 1
 k-point     1 :       0.2300    0.2700   -0.3750
  band No.  band energies     occupation
    376      -0.5614      1.00000
    377      -0.4696      1.00000
    378      -0.3852      1.00000
    379      -0.3492      1.00000
    380      -0.3113      1.00000
    381      -0.1706      1.00000
    382       0.2617      0.00000
    383       1.2424      0.00000
    384       1.9275      0.00000
    385       2.1050      0.00000
    386       2.3139      0.00000
    387       2.5018      0.00000
 spin component 2
 k-point     1 :       0.2300    0.2700   -0.3750
  band No.  band energies     occupation
    374      -0.4815      1.00000
    375      -0.3961      1.00000
    376      -0.3513      1.00000
    377      -0.3378      1.00000
    378      -0.2950      1.00000
    379      -0.1582      1.00000
    380       1.2168      0.00000
    381       2.3061      0.00000
    382       2.4828      0.00000
    383       2.5738      0.00000
    384       2.7095      0.00000
    385       2.7651      0.00000
```

The mean potential at the atoms differs from the perfect cell's so that +0.090 eV is added to each, and the perfect cell's highest filled level, −0.242 eV, is taken away. The shares are from VASP's projections on the atoms.

| Spin | Band | Level (eV) | Filling | Atoms spanned | Largest shares |
|---|---|---|---|---|---|
| up | 381 | 0.16 | 1.00 | 7 | Pb93 29%, F33 15%, F8 13% |
| up | 382 | 0.59 | 0.00 | 6.2 | Pb98 35%, F67 12%, F46 10% |
| up | 383 | 1.57 | 0.00 | 6.8 | Pb96 33%, F54 9%, F16 8% |
| down | 379 | 0.17 | 1.00 | 8.7 | Pb93 26%, F33 13%, F8 12% |
| down | 380 | 1.55 | 0.00 | 6.5 | Pb96 34%, F16 9%, F54 8% |

E_defect − E_perfect = −1199.7459 − (−1215.3589) = 15.613 eV.

With the second sampling of k the same atoms gave this.

```
   1 F= -.11996770E+04 E0= -.11996770E+04  d E =-.382608E-39  mag=     2.0000
```

There the difference is −1199.6770 − (−1215.2737) = 15.597 eV. The error bar is √(0.016² + 0.010²), which is rounded to 0.02 eV.

Against the pure elements, with E_F = 0, E_f = 15.613 − (−3.278) + (−12.609) = 6.28 ± 0.02 eV. It becomes 6.28 − (−4.61) + (−7.56) = 3.33 eV when fixed by the rival phases.

##### Charge −1

VASP printed this energy after each step of the relaxation, in eV, and then these last iterations.

```
   1 F= -.11909053E+04 E0= -.11909053E+04  d E =-.120472E-09  mag=     5.0000
   1 F= -.11960527E+04 E0= -.11960523E+04  d E =-.119605E+04  mag=     5.0000
   2 F= -.11973280E+04 E0= -.11973279E+04  d E =-.119733E+04  mag=     5.0000
   3 F= -.11976672E+04 E0= -.11976670E+04  d E =-.119767E+04  mag=     5.0000
   4 F= -.11978400E+04 E0= -.11978395E+04  d E =-.119784E+04  mag=     5.0000
   5 F= -.11982609E+04 E0= -.11982609E+04  d E =-.119826E+04  mag=     5.0000
   6 F= -.11983798E+04 E0= -.11983798E+04  d E =-.119838E+04  mag=     5.0000
   7 F= -.11985079E+04 E0= -.11985079E+04  d E =-.119851E+04  mag=     5.0000
   8 F= -.11984947E+04 E0= -.11984947E+04  d E =-.119849E+04  mag=     5.0000
   9 F= -.11986885E+04 E0= -.11986885E+04  d E =-.119869E+04  mag=     5.0000
  10 F= -.11986855E+04 E0= -.11986855E+04  d E =-.119869E+04  mag=     5.0000
  11 F= -.11988046E+04 E0= -.11988046E+04  d E =-.119880E+04  mag=     5.0000
  12 F= -.11988034E+04 E0= -.11988034E+04  d E =-.119880E+04  mag=     5.0000
  13 F= -.11988772E+04 E0= -.11988772E+04  d E =-.119888E+04  mag=     5.0000
  14 F= -.11988840E+04 E0= -.11988840E+04  d E =-.119888E+04  mag=     5.0000
  15 F= -.11989332E+04 E0= -.11989332E+04  d E =-.119893E+04  mag=     5.0000
  16 F= -.11989477E+04 E0= -.11989477E+04  d E =-.119895E+04  mag=     5.0000
  17 F= -.11989921E+04 E0= -.11989921E+04  d E =-.119899E+04  mag=     5.0000
  18 F= -.11990058E+04 E0= -.11990058E+04  d E =-.119901E+04  mag=     5.0000
  19 F= -.11990349E+04 E0= -.11990349E+04  d E =-.119903E+04  mag=     5.0000
  20 F= -.11990360E+04 E0= -.11990360E+04  d E =-.119904E+04  mag=     5.0000
  21 F= -.11990594E+04 E0= -.11990594E+04  d E =-.119906E+04  mag=     5.0000
  22 F= -.11990645E+04 E0= -.11990645E+04  d E =-.119906E+04  mag=     5.0000
  23 F= -.11990768E+04 E0= -.11990768E+04  d E =-.119908E+04  mag=     5.0000
  24 F= -.11990757E+04 E0= -.11990757E+04  d E =-.119908E+04  mag=     5.0000
  25 F= -.11990854E+04 E0= -.11990854E+04  d E =-.119909E+04  mag=     5.0000
  26 F= -.11990822E+04 E0= -.11990822E+04  d E =-.119908E+04  mag=     5.0000
  27 F= -.11990920E+04 E0= -.11990920E+04  d E =-.119909E+04  mag=     5.0000
  28 F= -.11990921E+04 E0= -.11990921E+04  d E =-.119909E+04  mag=     5.0000
  29 F= -.11990924E+04 E0= -.11990924E+04  d E =-.119909E+04  mag=     5.0000
  30 F= -.11990978E+04 E0= -.11990978E+04  d E =-.119910E+04  mag=     5.0000
  31 F= -.11990996E+04 E0= -.11990996E+04  d E =-.119910E+04  mag=     5.0000
  32 F= -.11991024E+04 E0= -.11991024E+04  d E =-.119910E+04  mag=     5.0000
  33 F= -.11990960E+04 E0= -.11990960E+04  d E =-.119910E+04  mag=     5.0000
  34 F= -.11991034E+04 E0= -.11991034E+04  d E =-.119910E+04  mag=     5.0000
  35 F= -.11990556E+04 E0= -.11990556E+04  d E =-.119906E+04  mag=     5.0000
  36 F= -.11991043E+04 E0= -.11991043E+04  d E =-.119910E+04  mag=     5.0000
  37 F= -.11990970E+04 E0= -.11990970E+04  d E =-.119910E+04  mag=     5.0000
  38 F= -.11991067E+04 E0= -.11991067E+04  d E =-.119911E+04  mag=     5.0000
  39 F= -.11991053E+04 E0= -.11991053E+04  d E =-.119911E+04  mag=     5.0000
   1 F= -.11991060E+04 E0= -.11991060E+04  d E =-.379677E-13  mag=     5.0000

       N       E                     dE             d eps       ncg     rms          rms(c)
DAV:   1    -0.119910598694E+04   -0.11991E+04   -0.20003E-05   804   0.825E-03    0.488E-03
DAV:   2    -0.119910598828E+04   -0.13395E-05   -0.48318E-06   804   0.637E-03    0.497E-03
DAV:   3    -0.119910598860E+04   -0.32652E-06   -0.23297E-06   792   0.337E-03
   1 F= -.11991060E+04 E0= -.11991060E+04  d E =-.379677E-13  mag=     5.0000

  free  energy   TOTEN  =     -1199.10598860 eV
  energy  without entropy=    -1199.10598860  energy(sigma->0) =    -1199.10598860
```

It has 2 holes more than the nominal charges would give. It started from the perfect crystal's positions, with the bonds round one or two ions bent to hold the extra charge, slightly shaken. In 41 steps F fell by 8.20 eV, E0 ended at −1199.1060 eV, and the largest force ended at 0.367 eV/Å. The cell's moment is 5.00 μB, against 6.00 without the defect. The relaxation and the second sampling of k took 187 min of wall time on 16 CPU cores.

Its atoms are C 1 to 2, F 3 to 74, Na 75 to 83, Si 84 to 85, Mn 86, Se 87 to 88, Pt 89 to 92 and Pb 93 to 100. These are the relaxed atoms nearest to the defect, and any others that moved far, with the moments that VASP found in their spheres.

| Atom | From the defect (Å) | Offset x, y, z (Å) | Moved (Å) | Moment (μB) |
|---|---|---|---|---|
| Na79 (the defect's) | 0.00 | 0.00 0.00 0.00 | 0.22 | 0.00 |
| F33 | 2.17 | 0.30 0.27 2.13 | 0.32 | 0.01 |
| F26 | 2.19 | −0.25 −0.28 −2.16 | 0.74 | 0.12 |
| F8 | 2.20 | −1.97 −0.49 0.83 | 0.29 | 0.01 |
| F67 | 2.24 | −0.47 2.18 −0.21 | 0.35 | 0.12 |
| F23 | 2.26 | −0.12 −2.22 −0.41 | 0.91 | 0.00 |
| F46 | 2.26 | 1.95 0.85 −0.78 | 0.57 | 0.10 |
| Pb98 | 3.38 | 1.41 2.91 −0.99 | 0.25 | 0.33 |
| Pb93 | 3.40 | −1.48 −0.79 2.96 | 0.39 | 0.02 |
| F47 | 3.57 | 1.83 2.67 1.50 | 0.26 | 0.04 |
| Na81 | 3.58 | −0.06 2.38 2.66 | 0.17 | 0.00 |
| Se88 | 3.59 | −0.12 −2.84 −2.19 | 0.36 | 0.00 |
| F48 | 3.65 | 1.59 −2.36 −2.28 | 0.74 | 0.00 |
| Na83 | 3.79 | 0.09 −3.60 1.19 | 0.11 | 0.00 |
| F51 | 4.55 | 0.49 −4.32 −1.35 | 0.33 | 0.00 |
| F36 | 4.73 | −1.79 −3.88 −2.04 | 0.38 | 0.00 |
| F6 | 4.79 | −3.46 −2.48 2.19 | 0.30 | 0.00 |
| F38 | 4.80 | −1.40 −1.45 −4.36 | 0.89 | 0.08 |
| F50 | 5.36 | 0.20 −3.84 −3.74 | 0.33 | 0.00 |
| F16 | 5.60 | 0.91 −1.20 −5.40 | 0.35 | 0.13 |
| F68 | 5.83 | −1.20 4.63 −3.33 | 0.34 | 0.00 |
| Pb95 | 6.71 | −0.73 −2.94 −5.99 | 0.33 | 0.01 |

VASP's levels round the last filled one were these, in eV.

```
 spin component 1
 k-point     1 :       0.2300    0.2700   -0.3750
  band No.  band energies     occupation
    378      -0.4489      1.00000
    379      -0.4316      1.00000
    380      -0.3815      1.00000
    381      -0.3231      1.00000
    382      -0.1506      1.00000
    383       0.0993      1.00000
    384       1.8389      0.00000
    385       1.9794      0.00000
    386       2.5106      0.00000
    387       2.5470      0.00000
    388       2.6359      0.00000
    389       2.6858      0.00000
 spin component 2
 k-point     1 :       0.2300    0.2700   -0.3750
  band No.  band energies     occupation
    373      -0.5152      1.00000
    374      -0.4640      1.00000
    375      -0.4393      1.00000
    376      -0.4249      1.00000
    377      -0.3678      1.00000
    378      -0.1379      1.00000
    379       0.3060      0.00000
    380       0.7238      0.00000
    381       2.5187      0.00000
    382       2.5696      0.00000
    383       2.6668      0.00000
    384       2.7315      0.00000
```

The mean potential at the atoms differs from the perfect cell's so that +0.059 eV is added to each, and the perfect cell's highest filled level, −0.242 eV, is taken away. The shares are from VASP's projections on the atoms.

| Spin | Band | Level (eV) | Filling | Atoms spanned | Largest shares |
|---|---|---|---|---|---|
| up | 382 | 0.15 | 1.00 | 13.2 | Pb93 19%, Pb98 11%, F33 9% |
| up | 383 | 0.40 | 1.00 | 10.4 | Pb96 24%, F16 9%, F54 7% |
| up | 384 | 2.14 | 0.00 | 2.2 | Mn86 65%, F44 10%, F10 10% |
| down | 378 | 0.16 | 1.00 | 7.9 | Pb93 27%, F33 15%, F8 12% |
| down | 379 | 0.61 | 0.00 | 10.5 | Pb98 25%, Pb96 10%, F67 9% |
| down | 380 | 1.03 | 0.00 | 9.2 | Pb96 24%, Pb98 14%, F54 10% |

VASP's potentials at the atoms were these, in eV.

```
       1 -61.8357       2 -62.0794       3 -82.9504       4 -82.5624       5 -83.2486
       6 -82.3068       7 -84.7523       8 -80.3577       9 -84.7472      10 -82.5834
      11 -82.7547      12 -82.9781      13 -82.8646      14 -84.0225      15 -83.0055
      16 -81.8032      17 -81.4098      18 -81.3728      19 -82.0905      20 -82.9713
      21 -82.8925      22 -82.2135      23 -82.5740      24 -81.9211      25 -81.9050
      26 -81.6934      27 -82.7861      28 -81.8287      29 -81.6400      30 -82.2203
      31 -82.6072      32 -85.0219      33 -80.2587      34 -84.6930      35 -82.8296
      36 -82.0189      37 -82.1284      38 -81.4479      39 -82.9261      40 -82.4080
      41 -82.9725      42 -82.7934      43 -85.0058      44 -82.7553      45 -84.9978
      46 -81.5043      47 -83.0629      48 -82.8058      49 -82.8038      50 -82.6924
      51 -83.8227      52 -81.4360      53 -81.1894      54 -81.8385      55 -82.6695
      56 -83.2181      57 -83.0162      58 -82.7448      59 -82.4114      60 -82.3895
      61 -82.1526      62 -82.6123      63 -83.1291      64 -82.2877      65 -82.1513
      66 -82.4624      67 -81.6780      68 -84.7803      69 -82.4289      70 -84.9414
      71 -82.7881      72 -82.6140      73 -82.2784      74 -82.9943      75 -51.2999
      76 -50.7106      77 -50.3412      78 -50.5193      79 -49.6451      80 -51.1807
      81 -50.5892      82 -50.4997      83 -50.8755      84 -91.3086      85 -91.7211
      86 -81.6750      87 -65.4139      88 -65.0932      89 -80.2962      90 -80.2644
      91 -80.1676      92 -80.2486      93-100.6093      94-101.3030      95-101.4427
      96-101.5558      97-101.4755      98-101.5958      99-101.6491     100-101.4881
```

F38, 4.8 Å away, lies 1.5 V from the far atoms' median. So the alignment leaves out F16, Pb95, F39 and F70.

The point-charge model gives +0.195 eV for the images. Beyond 5.07 Å the 54 remaining far atoms' potentials differ from the model's by +0.072 V, with a scatter of 0.223 V. So E_corr = 0.195 − (−1)(0.072) = +0.268 eV.

E_defect − E_perfect = −1199.1060 − (−1215.3589) = 16.253 eV.

With the second sampling of k the same atoms gave this.

```
   1 F= -.11990355E+04 E0= -.11990355E+04  d E =-.237475E-27  mag=     5.0000
```

There the difference is −1199.0355 − (−1215.2737) = 16.238 eV. The error bar is √(0.015² + 0.223² + 0.007²), which is rounded to 0.23 eV.

Against the pure elements, with E_F = 0, E_f = 16.253 + (0.268) − (−3.278) + (−12.609) + (−1)(−0.234) = 7.42 ± 0.23 eV. It becomes 7.42 − (−4.61) + (−7.56) = 4.48 eV when fixed by the rival phases.

##### Charge −2

VASP printed this energy after each step of the relaxation, in eV, and then these last iterations.

```
   1 F= -.11908157E+04 E0= -.11908145E+04  d E =-.248140E-02  mag=     4.1590
   1 F= -.11955831E+04 E0= -.11955828E+04  d E =-.119558E+04  mag=     4.0000
   2 F= -.11968713E+04 E0= -.11968713E+04  d E =-.119687E+04  mag=     4.0000
   3 F= -.11972406E+04 E0= -.11972406E+04  d E =-.119724E+04  mag=     4.0000
   4 F= -.11978606E+04 E0= -.11978606E+04  d E =-.119786E+04  mag=     4.0000
   5 F= -.11979628E+04 E0= -.11979628E+04  d E =-.119796E+04  mag=     4.0000
   6 F= -.11984631E+04 E0= -.11984631E+04  d E =-.119846E+04  mag=     4.0000
   7 F= -.11984781E+04 E0= -.11984781E+04  d E =-.119848E+04  mag=     4.0000
   8 F= -.11986466E+04 E0= -.11986466E+04  d E =-.119865E+04  mag=     4.0000
   9 F= -.11986211E+04 E0= -.11986211E+04  d E =-.119862E+04  mag=     4.0000
  10 F= -.11987081E+04 E0= -.11987081E+04  d E =-.119871E+04  mag=     4.0000
  11 F= -.11987465E+04 E0= -.11987465E+04  d E =-.119875E+04  mag=     4.0000
  12 F= -.11987687E+04 E0= -.11987687E+04  d E =-.119877E+04  mag=     4.0000
  13 F= -.11987882E+04 E0= -.11987882E+04  d E =-.119879E+04  mag=     4.0000
   1 F= -.11987892E+04 E0= -.11987892E+04  d E =-.504836E-16  mag=     4.0000
   1 F= -.11987891E+04 E0= -.11987891E+04  d E =-.465275E-52  mag=     3.9999
   1 F= -.11988075E+04 E0= -.11988075E+04  d E =-.119881E+04  mag=     4.0000
   2 F= -.11988423E+04 E0= -.11988423E+04  d E =-.119884E+04  mag=     4.0000
   3 F= -.11989103E+04 E0= -.11989103E+04  d E =-.119891E+04  mag=     4.0000
   4 F= -.11989111E+04 E0= -.11989111E+04  d E =-.119891E+04  mag=     4.0000
   5 F= -.11989751E+04 E0= -.11989751E+04  d E =-.119898E+04  mag=     4.0000
   6 F= -.11989920E+04 E0= -.11989920E+04  d E =-.119899E+04  mag=     4.0000
   7 F= -.11990080E+04 E0= -.11990080E+04  d E =-.119901E+04  mag=     4.0000
   8 F= -.11990169E+04 E0= -.11990169E+04  d E =-.119902E+04  mag=     4.0000
   9 F= -.11990230E+04 E0= -.11990230E+04  d E =-.119902E+04  mag=     4.0000
  10 F= -.11990269E+04 E0= -.11990269E+04  d E =-.119903E+04  mag=     4.0000
  11 F= -.11990308E+04 E0= -.11990308E+04  d E =-.119903E+04  mag=     4.0000
  12 F= -.11990337E+04 E0= -.11990337E+04  d E =-.119903E+04  mag=     4.0000
  13 F= -.11990363E+04 E0= -.11990363E+04  d E =-.119904E+04  mag=     4.0000
  14 F= -.11990327E+04 E0= -.11990327E+04  d E =-.119903E+04  mag=     4.0000
  15 F= -.11990414E+04 E0= -.11990414E+04  d E =-.119904E+04  mag=     4.0000
  16 F= -.11990429E+04 E0= -.11990429E+04  d E =-.119904E+04  mag=     4.0000
  17 F= -.11990463E+04 E0= -.11990463E+04  d E =-.119905E+04  mag=     4.0000
  18 F= -.11990469E+04 E0= -.11990469E+04  d E =-.119905E+04  mag=     4.0000
  19 F= -.11990471E+04 E0= -.11990471E+04  d E =-.119905E+04  mag=     4.0000
  20 F= -.11990510E+04 E0= -.11990510E+04  d E =-.119905E+04  mag=     4.0000
  21 F= -.11990525E+04 E0= -.11990525E+04  d E =-.119905E+04  mag=     4.0000
  22 F= -.11990539E+04 E0= -.11990539E+04  d E =-.119905E+04  mag=     4.0000
   1 F= -.11990545E+04 E0= -.11990545E+04  d E =-.302356E-26  mag=     4.0000

       N       E                     dE             d eps       ncg     rms          rms(c)
...
DAV:   5    -0.119905703858E+04   -0.28810E-02   -0.37597E-02  1784   0.439E-01    0.342E-01
DAV:   6    -0.119905554330E+04    0.14953E-02   -0.69856E-03  1744   0.227E-01    0.162E-01
DAV:   7    -0.119905528914E+04    0.25417E-03   -0.16739E-03  1656   0.107E-01    0.113E-01
DAV:   8    -0.119905485338E+04    0.43576E-03   -0.40970E-04   944   0.116E-01    0.639E-02
DAV:   9    -0.119905453972E+04    0.31366E-03   -0.79039E-04  1264   0.116E-01    0.320E-02
DAV:  10    -0.119905448669E+04    0.53031E-04   -0.45729E-04   920   0.667E-02
   1 F= -.11990545E+04 E0= -.11990545E+04  d E =-.302356E-26  mag=     4.0000

  free  energy   TOTEN  =     -1199.05448669 eV
  energy  without entropy=    -1199.05448669  energy(sigma->0) =    -1199.05448669
```

It has 1 hole more than the nominal charges would give. It started from the perfect crystal's positions, with the bonds round one or two ions bent to hold the extra charge, slightly shaken. In 39 steps F fell by 8.24 eV, E0 ended at −1199.0545 eV, and the largest force ended at 0.079 eV/Å. The cell's moment is 4.00 μB, against 6.00 without the defect. The last 24 of those steps, a run of their own, and the second sampling of k took 85 min of wall time on 16 CPU cores.

Its atoms are C 1 to 2, F 3 to 74, Na 75 to 83, Si 84 to 85, Mn 86, Se 87 to 88, Pt 89 to 92 and Pb 93 to 100. These are the relaxed atoms nearest to the defect, and any others that moved far, with the moments that VASP found in their spheres.

| Atom | From the defect (Å) | Offset x, y, z (Å) | Moved (Å) | Moment (μB) |
|---|---|---|---|---|
| Na79 (the defect's) | 0.00 | 0.00 0.00 0.00 | 0.24 | 0.00 |
| F26 | 2.17 | −0.42 −0.31 −2.10 | 0.61 | 0.11 |
| F33 | 2.17 | 0.32 0.23 2.14 | 0.38 | 0.01 |
| F46 | 2.20 | 1.90 0.78 −0.79 | 0.48 | 0.01 |
| F8 | 2.21 | −1.95 −0.55 0.87 | 0.38 | 0.01 |
| F67 | 2.22 | −0.50 2.16 −0.02 | 0.23 | 0.01 |
| F23 | 2.31 | −0.11 −2.27 −0.43 | 0.97 | 0.00 |
| Na81 | 3.32 | −0.22 2.37 2.31 | 0.54 | 0.00 |
| Pb98 | 3.40 | 1.46 2.94 −0.89 | 0.23 | 0.02 |
| Pb93 | 3.44 | −1.44 −0.82 3.01 | 0.39 | 0.01 |
| Se88 | 3.60 | −0.14 −2.83 −2.22 | 0.33 | 0.00 |
| F48 | 3.63 | 1.54 −2.27 −2.37 | 0.64 | 0.00 |
| F54 | 3.79 | 0.62 2.30 −2.94 | 0.13 | 0.12 |
| F47 | 3.79 | 1.88 2.80 1.72 | 0.04 | 0.01 |
| Pb96 | 4.06 | 0.07 0.43 −4.04 | 0.17 | 0.28 |
| F56 | 4.28 | −1.83 1.96 −3.34 | 0.33 | 0.02 |
| F51 | 4.59 | 0.54 −4.31 −1.47 | 0.44 | 0.00 |
| F36 | 4.76 | −1.79 −3.90 −2.06 | 0.35 | 0.00 |
| F6 | 4.79 | −3.47 −2.49 2.16 | 0.31 | 0.00 |
| F38 | 4.81 | −1.39 −1.39 −4.39 | 0.92 | 0.08 |
| F37 | 4.94 | −4.53 0.27 1.95 | 0.31 | 0.00 |
| F64 | 5.13 | 4.43 0.34 −2.55 | 0.33 | 0.00 |
| F50 | 5.38 | 0.15 −3.78 −3.83 | 0.40 | 0.00 |
| F16 | 5.62 | 0.93 −1.17 −5.42 | 0.35 | 0.13 |
| F68 | 5.85 | −1.25 4.64 −3.35 | 0.37 | 0.00 |

These pairs are much closer than any of their kind in the perfect crystal: Na–Na at 3.32 Å.

VASP's levels round the last filled one were these, in eV.

```
 spin component 1
 k-point     1 :       0.2300    0.2700   -0.3750
  band No.  band energies     occupation
    378      -0.4022      1.00000
    379      -0.3887      1.00000
    380      -0.3676      1.00000
    381      -0.2878      1.00000
    382      -0.0967      1.00000
    383       0.2163      1.00000
    384       1.7760      0.00000
    385       1.9637      0.00000
    386       2.4736      0.00000
    387       2.6040      0.00000
    388       2.6821      0.00000
    389       2.8001      0.00000
 spin component 2
 k-point     1 :       0.2300    0.2700   -0.3750
  band No.  band energies     occupation
    374      -0.4397      1.00000
    375      -0.3955      1.00000
    376      -0.3852      1.00000
    377      -0.3613      1.00000
    378      -0.2095      1.00000
    379      -0.0475      1.00000
    380       0.7411      0.00000
    381       2.4796      0.00000
    382       2.6215      0.00000
    383       2.6730      0.00000
    384       2.8105      0.00000
    385       2.8674      0.00000
```

The mean potential at the atoms differs from the perfect cell's so that +0.026 eV is added to each, and the perfect cell's highest filled level, −0.242 eV, is taken away. The shares are from VASP's projections on the atoms.

| Spin | Band | Level (eV) | Filling | Atoms spanned | Largest shares |
|---|---|---|---|---|---|
| up | 382 | 0.17 | 1.00 | 13.8 | Pb93 15%, Pb98 13%, F8 8% |
| up | 383 | 0.48 | 1.00 | 9.2 | Pb96 26%, F54 10%, F16 10% |
| up | 384 | 2.04 | 0.00 | 2.2 | Mn86 65%, F10 10%, F44 10% |
| down | 379 | 0.22 | 1.00 | 13.5 | Pb93 15%, Pb98 14%, F8 8% |
| down | 380 | 1.01 | 0.00 | 6.5 | Pb96 32%, F16 12%, F54 11% |

VASP's potentials at the atoms were these, in eV.

```
       1 -61.9789       2 -62.1698       3 -82.6510       4 -82.5969       5 -82.6484
       6 -82.3634       7 -84.9048       8 -80.2677       9 -84.8655      10 -82.6743
      11 -82.9119      12 -82.4855      13 -82.8584      14 -83.8743      15 -82.8048
      16 -81.7965      17 -81.4929      18 -81.3302      19 -82.1535      20 -82.8638
      21 -82.7914      22 -82.3515      23 -82.7083      24 -81.9998      25 -81.9914
      26 -81.5657      27 -82.7298      28 -81.8753      29 -81.7241      30 -82.2582
      31 -82.6219      32 -85.1080      33 -80.2153      34 -84.8348      35 -82.7613
      36 -82.0808      37 -82.1826      38 -81.4333      39 -82.9356      40 -82.3940
      41 -83.0191      42 -82.8235      43 -85.1064      44 -82.8325      45 -85.0599
      46 -80.5923      47 -82.7305      48 -82.9248      49 -82.8772      50 -82.6786
      51 -83.8790      52 -81.5175      53 -81.2574      54 -81.6489      55 -82.6168
      56 -83.1821      57 -83.0297      58 -82.5017      59 -82.4164      60 -82.3985
      61 -82.0506      62 -82.6641      63 -83.1677      64 -82.1530      65 -82.1210
      66 -82.5474      67 -80.7057      68 -84.9095      69 -82.4870      70 -85.0216
      71 -82.8676      72 -82.5557      73 -82.3583      74 -82.9547      75 -51.3524
      76 -50.7933      77 -50.4590      78 -50.5853      79 -49.4302      80 -51.2067
      81 -50.3943      82 -50.3392      83 -50.9968      84 -91.3982      85 -91.6847
      86 -81.7179      87 -65.2310      88 -65.1735      89 -80.0504      90 -80.1899
      91 -80.1968      92 -80.3144      93-100.6076      94-101.3223      95-101.4635
      96-101.5218      97-101.5388      98-100.6186      99-101.7559     100-101.3901
```

F38, 4.8 Å away, lies 1.5 V from the far atoms' median. So the alignment leaves out F16, Pb95, F39 and F70.

The point-charge model gives +0.781 eV for the images. Beyond 5.07 Å the 55 remaining far atoms' potentials differ from the model's by +0.009 V, with a scatter of 0.217 V. So E_corr = 0.781 − (−2)(0.009) = +0.798 eV.

E_defect − E_perfect = −1199.0545 − (−1215.3589) = 16.304 eV.

With the second sampling of k the same atoms gave this.

```
   1 F= -.11989813E+04 E0= -.11989813E+04  d E =-.753699E-37  mag=     4.0000
```

There the difference is −1198.9813 − (−1215.2737) = 16.292 eV. The error bar is √(0.012² + 0.434² + 0.001²), which is rounded to 0.44 eV.

Against the pure elements, with E_F = 0, E_f = 16.304 + (0.798) − (−3.278) + (−12.609) + (−2)(−0.234) = 8.24 ± 0.44 eV. It becomes 8.24 − (−4.61) + (−7.56) = 5.29 eV when fixed by the rival phases.

##### Charge −3

VASP printed this energy after each step of the relaxation, in eV, and then these last iterations.

```
   1 F= -.11899643E+04 E0= -.11899587E+04  d E =-.112205E-01  mag=     4.1051
   1 F= -.11904373E+04 E0= -.11904317E+04  d E =-.119044E+04  mag=     4.1097
   2 F= -.11957096E+04 E0= -.11957044E+04  d E =-.119571E+04  mag=     3.5800
   3 F= -.11967198E+04 E0= -.11967198E+04  d E =-.119672E+04  mag=     3.0000
   4 F= -.11974143E+04 E0= -.11974143E+04  d E =-.119741E+04  mag=     3.0000
   5 F= -.11977345E+04 E0= -.11977345E+04  d E =-.119773E+04  mag=     3.0000
   6 F= -.11978754E+04 E0= -.11978754E+04  d E =-.119788E+04  mag=     3.0000
   7 F= -.11979803E+04 E0= -.11979803E+04  d E =-.119798E+04  mag=     3.0000
   8 F= -.11980426E+04 E0= -.11980426E+04  d E =-.119804E+04  mag=     3.0000
   9 F= -.11981049E+04 E0= -.11981049E+04  d E =-.119810E+04  mag=     3.0000
  10 F= -.11981585E+04 E0= -.11981585E+04  d E =-.119816E+04  mag=     3.0000
  11 F= -.11982082E+04 E0= -.11982082E+04  d E =-.119821E+04  mag=     3.0000
  12 F= -.11982489E+04 E0= -.11982489E+04  d E =-.119825E+04  mag=     3.0000
  13 F= -.11982965E+04 E0= -.11982965E+04  d E =-.119830E+04  mag=     3.0000
  14 F= -.11983495E+04 E0= -.11983495E+04  d E =-.119835E+04  mag=     3.0000
  15 F= -.11984018E+04 E0= -.11984018E+04  d E =-.119840E+04  mag=     3.0000
  16 F= -.11984476E+04 E0= -.11984476E+04  d E =-.119845E+04  mag=     3.0000
  17 F= -.11985011E+04 E0= -.11985011E+04  d E =-.119850E+04  mag=     3.0000
  18 F= -.11985699E+04 E0= -.11985699E+04  d E =-.119857E+04  mag=     3.0000
  19 F= -.11986049E+04 E0= -.11986049E+04  d E =-.119860E+04  mag=     3.0000
  20 F= -.11986300E+04 E0= -.11986300E+04  d E =-.119863E+04  mag=     3.0000
  21 F= -.11986448E+04 E0= -.11986448E+04  d E =-.119864E+04  mag=     3.0000
  22 F= -.11986588E+04 E0= -.11986588E+04  d E =-.119866E+04  mag=     3.0000
  23 F= -.11986662E+04 E0= -.11986662E+04  d E =-.119867E+04  mag=     3.0000
  24 F= -.11986740E+04 E0= -.11986740E+04  d E =-.119867E+04  mag=     3.0000
  25 F= -.11986789E+04 E0= -.11986789E+04  d E =-.119868E+04  mag=     3.0000
  26 F= -.11986777E+04 E0= -.11986777E+04  d E =-.119868E+04  mag=     3.0000
  27 F= -.11986763E+04 E0= -.11986763E+04  d E =-.119868E+04  mag=     3.0000
  28 F= -.11986867E+04 E0= -.11986867E+04  d E =-.119869E+04  mag=     3.0000
  29 F= -.11986782E+04 E0= -.11986782E+04  d E =-.119868E+04  mag=     3.0000
  30 F= -.11986915E+04 E0= -.11986915E+04  d E =-.119869E+04  mag=     3.0000
  31 F= -.11986847E+04 E0= -.11986847E+04  d E =-.119868E+04  mag=     3.0000
  32 F= -.11986947E+04 E0= -.11986947E+04  d E =-.119869E+04  mag=     3.0000
  33 F= -.11986921E+04 E0= -.11986921E+04  d E =-.119869E+04  mag=     3.0000
  34 F= -.11986942E+04 E0= -.11986942E+04  d E =-.119869E+04  mag=     3.0000
  35 F= -.11976636E+04 E0= -.11976636E+04  d E =-.119766E+04  mag=     3.0000
  36 F= -.11986661E+04 E0= -.11986661E+04  d E =-.119867E+04  mag=     3.0000
  37 F= -.11986943E+04 E0= -.11986943E+04  d E =-.119869E+04  mag=     3.0000
   1 F= -.11986958E+04 E0= -.11986958E+04  d E =-.220441E-12  mag=     3.0000

       N       E                     dE             d eps       ncg     rms          rms(c)
DAV:   1    -0.119869582820E+04   -0.11987E+04   -0.15848E-04   816   0.288E-02    0.107E-02
DAV:   2    -0.119869583153E+04   -0.33248E-05   -0.40152E-05   816   0.207E-02    0.988E-03
DAV:   3    -0.119869583378E+04   -0.22560E-05   -0.17607E-05   816   0.112E-02
   1 F= -.11986958E+04 E0= -.11986958E+04  d E =-.220441E-12  mag=     3.0000

  free  energy   TOTEN  =     -1198.69583378 eV
  energy  without entropy=    -1198.69583378  energy(sigma->0) =    -1198.69583378
```

At this charge every ion could keep its nominal one. It started from the perfect crystal's positions, slightly shaken. In 39 steps F fell by 8.73 eV, E0 ended at −1198.6958 eV, and the largest force ended at 0.171 eV/Å. The cell's moment is 3.00 μB, against 6.00 without the defect. The relaxation and the second sampling of k took 179 min of wall time on 16 CPU cores.

Its atoms are C 1 to 2, F 3 to 74, Na 75 to 83, Si 84 to 85, Mn 86, Se 87 to 88, Pt 89 to 92 and Pb 93 to 100. These are the relaxed atoms nearest to the defect, and any others that moved far, with the moments that VASP found in their spheres.

| Atom | From the defect (Å) | Offset x, y, z (Å) | Moved (Å) | Moment (μB) |
|---|---|---|---|---|
| Na79 (the defect's) | 0.00 | 0.00 0.00 0.00 | 0.20 | 0.00 |
| F46 | 2.19 | 1.99 0.76 −0.52 | 0.38 | 0.00 |
| F67 | 2.21 | −0.42 2.17 0.07 | 0.24 | 0.00 |
| F33 | 2.22 | 0.34 0.19 2.18 | 0.35 | 0.00 |
| F8 | 2.22 | −1.93 −0.56 0.93 | 0.41 | 0.00 |
| F23 | 2.23 | −0.04 −2.21 −0.28 | 0.90 | 0.00 |
| F26 | 2.25 | 0.02 −0.61 −2.16 | 1.02 | 0.00 |
| Na81 | 3.33 | −0.07 2.34 2.37 | 0.56 | 0.00 |
| Pb98 | 3.39 | 1.55 2.89 −0.86 | 0.26 | 0.00 |
| Se88 | 3.50 | 0.09 −2.85 −2.04 | 0.46 | 0.00 |
| Pb93 | 3.50 | −1.43 −0.84 3.09 | 0.29 | 0.00 |
| F54 | 3.58 | 0.70 2.16 −2.77 | 0.17 | 0.00 |
| F48 | 3.66 | 1.80 −2.48 −2.00 | 0.97 | 0.00 |
| Na77 | 3.80 | −3.79 −0.26 −0.16 | 0.18 | 0.00 |
| Pb96 | 4.20 | 0.04 0.35 −4.19 | 0.31 | 0.00 |
| F6 | 4.78 | −3.43 −2.51 2.20 | 0.39 | 0.00 |
| F38 | 4.79 | −1.37 −1.79 −4.22 | 0.65 | 0.00 |
| F3 | 4.83 | 0.44 0.48 4.79 | 0.32 | 0.00 |
| F37 | 4.99 | −4.45 0.36 2.23 | 0.42 | 0.00 |
| F50 | 5.32 | 0.52 −3.91 −3.56 | 0.31 | 0.00 |
| F16 | 5.58 | 1.04 −1.59 −5.24 | 0.41 | 0.00 |
| F68 | 5.72 | −0.92 4.63 −3.23 | 0.37 | 0.00 |
| F63 | 6.27 | 0.25 2.36 −5.80 | 0.33 | 0.00 |
| F7 | 6.43 | −1.87 −4.18 4.51 | 0.43 | 0.00 |

These pairs are much closer than any of their kind in the perfect crystal: Na–Na at 3.33 Å.

VASP's levels round the last filled one were these, in eV.

```
 spin component 1
 k-point     1 :       0.2300    0.2700   -0.3750
  band No.  band energies     occupation
    378      -0.3917      1.00000
    379      -0.3544      1.00000
    380      -0.3370      1.00000
    381      -0.2493      1.00000
    382      -0.0211      1.00000
    383       0.1949      1.00000
    384       1.7259      0.00000
    385       1.8958      0.00000
    386       2.5071      0.00000
    387       2.6600      0.00000
    388       2.7713      0.00000
    389       2.8415      0.00000
 spin component 2
 k-point     1 :       0.2300    0.2700   -0.3750
  band No.  band energies     occupation
    375      -0.3952      1.00000
    376      -0.3554      1.00000
    377      -0.3384      1.00000
    378      -0.2504      1.00000
    379      -0.0213      1.00000
    380       0.1948      1.00000
    381       2.4869      0.00000
    382       2.6467      0.00000
    383       2.7681      0.00000
    384       2.8241      0.00000
    385       2.8564      0.00000
    386       2.8667      0.00000
```

The mean potential at the atoms differs from the perfect cell's so that −0.001 eV is added to each, and the perfect cell's highest filled level, −0.242 eV, is taken away. The shares are from VASP's projections on the atoms.

| Spin | Band | Level (eV) | Filling | Atoms spanned | Largest shares |
|---|---|---|---|---|---|
| up | 382 | 0.22 | 1.00 | 11.1 | Pb93 20%, F33 12%, F8 10% |
| up | 383 | 0.44 | 1.00 | 9.7 | Pb98 21%, F54 15%, Pb96 13% |
| up | 384 | 1.97 | 0.00 | 2.2 | Mn86 65%, F10 9%, F44 9% |
| down | 379 | 0.22 | 1.00 | 11.1 | Pb93 20%, F33 12%, F8 10% |
| down | 380 | 0.44 | 1.00 | 9.7 | Pb98 21%, F54 15%, Pb96 13% |
| down | 381 | 2.73 | 0.00 | 2.7 | Pt91 59%, F39 10%, F41 9% |

VASP's potentials at the atoms were these, in eV.

```
       1 -62.0824       2 -62.2930       3 -82.6044       4 -82.6530       5 -82.6773
       6 -82.3045       7 -85.0017       8 -80.2414       9 -84.9920      10 -82.7063
      11 -82.8782      12 -82.5992      13 -82.8631      14 -83.9961      15 -82.9353
      16 -80.9986      17 -81.5375      18 -81.3384      19 -82.1287      20 -82.8926
      21 -82.4945      22 -82.4193      23 -82.7141      24 -82.0740      25 -82.1740
      26 -81.2808      27 -82.8537      28 -82.0512      29 -81.7958      30 -82.3214
      31 -82.6437      32 -85.2393      33 -80.0594      34 -84.9254      35 -82.7841
      36 -81.4069      37 -82.2407      38 -80.7141      39 -83.0892      40 -82.4430
      41 -83.0767      42 -82.9005      43 -85.2167      44 -82.9006      45 -85.1574
      46 -80.3744      47 -82.6228      48 -83.2069      49 -82.8679      50 -82.4528
      51 -83.5537      52 -81.5979      53 -81.0874      54 -80.6505      55 -82.7099
      56 -82.8808      57 -83.0948      58 -82.5484      59 -82.4971      60 -82.4835
      61 -82.0545      62 -82.7704      63 -82.5619      64 -82.0802      65 -82.2270
      66 -82.6494      67 -80.6073      68 -84.9580      69 -82.6267      70 -85.1292
      71 -82.6728      72 -82.7261      73 -82.3556      74 -83.0784      75 -51.4653
      76 -51.0035      77 -50.5168      78 -50.5853      79 -49.4310      80 -51.0978
      81 -50.3550      82 -50.3463      83 -51.0158      84 -91.4300      85 -91.7705
      86 -81.7953      87 -65.3665      88 -65.1600      89 -80.0064      90 -80.2174
      91 -80.2611      92 -80.1938      93-100.6363      94-101.2253      95-101.1469
      96-100.7189      97-101.6455      98-100.3521      99-101.8859     100-101.4675
```

F38, 4.8 Å away, lies 2.3 V from the far atoms' median. So the alignment leaves out F16, Pb95 and F70.

The point-charge model gives +1.756 eV for the images. Beyond 5.07 Å the 56 remaining far atoms' potentials differ from the model's by −0.023 V, with a scatter of 0.250 V. So E_corr = 1.756 − (−3)(−0.023) = +1.686 eV.

E_defect − E_perfect = −1198.6958 − (−1215.3589) = 16.663 eV.

With the second sampling of k the same atoms gave this.

```
   1 F= -.11986176E+04 E0= -.11986176E+04  d E =-.291931E-64  mag=     3.0000
```

There the difference is −1198.6176 − (−1215.2737) = 16.656 eV. The error bar is √(0.007² + 0.749² + 0.003²), which is rounded to 0.75 eV.

Against the pure elements, with E_F = 0, E_f = 16.663 + (1.686) − (−3.278) + (−12.609) + (−3)(−0.234) = 9.72 ± 0.75 eV. It becomes 9.72 − (−4.61) + (−7.56) = 6.77 eV when fixed by the rival phases.

##### Its transition levels

Its lowest states cross where E_F = (8.24 − (6.28))/2 = 0.98 eV, from 0 to −2 and E_F = (9.72 − (8.24))/1 = 1.48 eV, from −2 to −3.

#### The Na-on-Si antisite, on site Si1

##### Charge 0

VASP printed this energy after each step of the relaxation, in eV, and then these last iterations.

```
   1 F= -.11964484E+04 E0= -.11964447E+04  d E =-.724390E-02  mag=     7.0000
   1 F= -.11977526E+04 E0= -.11977524E+04  d E =-.119775E+04  mag=     7.0000
   2 F= -.11990691E+04 E0= -.11990691E+04  d E =-.119907E+04  mag=     7.0000
   3 F= -.11990061E+04 E0= -.11990061E+04  d E =-.119901E+04  mag=     7.0000
   4 F= -.11992782E+04 E0= -.11992782E+04  d E =-.119928E+04  mag=     7.0000
   5 F= -.11994349E+04 E0= -.11994349E+04  d E =-.119943E+04  mag=     7.0000
   6 F= -.11994679E+04 E0= -.11994679E+04  d E =-.119947E+04  mag=     7.0000
   7 F= -.11995220E+04 E0= -.11995220E+04  d E =-.119952E+04  mag=     7.0000
   8 F= -.11995615E+04 E0= -.11995615E+04  d E =-.119956E+04  mag=     7.0000
   9 F= -.11995827E+04 E0= -.11995827E+04  d E =-.119958E+04  mag=     7.0000
  10 F= -.11996013E+04 E0= -.11996013E+04  d E =-.119960E+04  mag=     7.0000
  11 F= -.11996085E+04 E0= -.11996085E+04  d E =-.119961E+04  mag=     7.0000
  12 F= -.11996237E+04 E0= -.11996237E+04  d E =-.119962E+04  mag=     7.0000
  13 F= -.11996353E+04 E0= -.11996353E+04  d E =-.119964E+04  mag=     7.0000
  14 F= -.11996523E+04 E0= -.11996523E+04  d E =-.119965E+04  mag=     7.0000
  15 F= -.11996612E+04 E0= -.11996612E+04  d E =-.119966E+04  mag=     7.0000
  16 F= -.11996736E+04 E0= -.11996736E+04  d E =-.119967E+04  mag=     7.0000
  17 F= -.11996806E+04 E0= -.11996806E+04  d E =-.119968E+04  mag=     7.0000
  18 F= -.11996752E+04 E0= -.11996752E+04  d E =-.119968E+04  mag=     7.0000
  19 F= -.11996878E+04 E0= -.11996878E+04  d E =-.119969E+04  mag=     7.0000
  20 F= -.11994857E+04 E0= -.11994857E+04  d E =-.119949E+04  mag=     7.0000
  21 F= -.11996933E+04 E0= -.11996933E+04  d E =-.119969E+04  mag=     7.0000
  22 F= -.11995929E+04 E0= -.11995929E+04  d E =-.119959E+04  mag=     7.0000
  23 F= -.11996931E+04 E0= -.11996931E+04  d E =-.119969E+04  mag=     7.0000
  24 F= -.11996502E+04 E0= -.11996502E+04  d E =-.119965E+04  mag=     7.0000
  25 F= -.11996940E+04 E0= -.11996940E+04  d E =-.119969E+04  mag=     7.0000
  26 F= -.11996609E+04 E0= -.11996609E+04  d E =-.119966E+04  mag=     7.0000
  27 F= -.11996969E+04 E0= -.11996969E+04  d E =-.119970E+04  mag=     7.0000
  28 F= -.11996902E+04 E0= -.11996902E+04  d E =-.119969E+04  mag=     7.0000
   1 F= -.11996909E+04 E0= -.11996909E+04  d E =-.995533E-14  mag=     7.0000

       N       E                     dE             d eps       ncg     rms          rms(c)
DAV:   1    -0.119969094062E+04   -0.11997E+04   -0.29989E-05   824   0.113E-02    0.121E-02
DAV:   2    -0.119969093974E+04    0.88704E-06   -0.70185E-06   824   0.765E-03    0.108E-02
DAV:   3    -0.119969093984E+04   -0.10534E-06   -0.31728E-06   824   0.400E-03
   1 F= -.11996909E+04 E0= -.11996909E+04  d E =-.995533E-14  mag=     7.0000

  free  energy   TOTEN  =     -1199.69093984 eV
  energy  without entropy=    -1199.69093984  energy(sigma->0) =    -1199.69093984
```

It has 3 holes more than the nominal charges would give. It started from PET-MAD's structure, with the bonds round one or two ions bent to hold the extra charge, slightly shaken. In 30 steps F fell by 3.24 eV, E0 ended at −1199.6909 eV, and the largest force ended at 0.209 eV/Å. The cell's moment is 7.00 μB, against 6.00 without the defect. The relaxation and the second sampling of k took 168 min of wall time on 16 CPU cores.

Its atoms are C 1 to 2, F 3 to 74, Na 75 to 83, Si 84, Mn 85 to 86, Se 87 to 88, Pt 89 to 92 and Pb 93 to 100. These are the relaxed atoms nearest to the defect, and any others that moved far, with the moments that VASP found in their spheres.

| Atom | From the defect (Å) | Offset x, y, z (Å) | Moved (Å) | Moment (μB) |
|---|---|---|---|---|
| Na79 (the defect's) | 0.00 | 0.00 0.00 0.00 | 0.60 | 0.00 |
| F4 | 2.18 | −0.64 −1.42 −1.52 | 0.78 | 0.00 |
| F29 | 2.19 | 1.00 1.27 −1.48 | 1.64 | 0.01 |
| F6 | 2.20 | 0.49 1.02 1.89 | 0.70 | 0.04 |
| F19 | 2.24 | −1.90 1.08 0.51 | 0.71 | 0.06 |
| F22 | 2.30 | 1.88 −1.21 −0.51 | 1.32 | 0.00 |
| F24 | 2.41 | −0.99 −1.17 1.86 | 0.58 | 0.16 |
| Na77 | 3.11 | −0.48 2.91 −0.98 | 0.63 | 0.00 |
| Pb95 | 3.25 | −1.74 0.74 2.65 | 0.77 | 0.29 |
| Pb94 | 3.32 | 1.04 −2.67 −1.68 | 0.25 | 0.00 |
| Na83 | 3.36 | 3.33 0.15 0.42 | 0.20 | 0.00 |
| F11 | 3.57 | 1.37 −3.21 0.76 | 0.52 | 0.00 |
| F8 | 3.68 | 1.36 3.40 0.35 | 0.30 | 0.00 |
| F36 | 3.72 | 1.58 −1.19 −3.15 | 0.87 | 0.00 |
| Na76 | 4.02 | −0.17 −3.12 2.52 | 0.36 | 0.00 |
| F7 | 4.25 | 0.96 −1.01 4.01 | 0.75 | 0.00 |
| F66 | 4.28 | 3.50 −1.63 1.84 | 0.34 | 0.00 |
| F51 | 4.44 | 4.01 −0.33 −1.88 | 0.58 | 0.00 |
| F53 | 4.82 | −3.92 1.30 2.49 | 0.37 | 0.15 |
| F26 | 4.89 | 2.27 3.85 −1.99 | 0.38 | 0.01 |
| F41 | 5.23 | 2.93 −3.44 −2.63 | 0.46 | 0.00 |
| F34 | 5.25 | 1.77 0.83 4.87 | 0.52 | 0.00 |
| C1 | 5.25 | 1.83 −0.51 4.90 | 0.42 | 0.00 |
| F48 | 5.36 | 3.90 1.98 −3.10 | 0.44 | 0.00 |

These pairs are much closer than any of their kind in the perfect crystal: Na–Na at 3.11 Å and Na–Na at 3.36 Å.

VASP's levels round the last filled one were these, in eV.

```
 spin component 1
 k-point     1 :       0.2300    0.2700   -0.3750
  band No.  band energies     occupation
    383      -0.4049      1.00000
    384      -0.3211      1.00000
    385      -0.3130      1.00000
    386      -0.2798      1.00000
    387      -0.1360      1.00000
    388      -0.0113      1.00000
    389       1.1758      0.00000
    390       1.5330      0.00000
    391       1.8165      0.00000
    392       1.8634      0.00000
    393       2.1078      0.00000
    394       2.3833      0.00000
 spin component 2
 k-point     1 :       0.2300    0.2700   -0.3750
  band No.  band energies     occupation
    376      -0.4456      1.00000
    377      -0.4120      1.00000
    378      -0.3200      1.00000
    379      -0.3106      1.00000
    380      -0.2770      1.00000
    381      -0.0680      1.00000
    382       0.7487      0.00000
    383       1.1718      0.00000
    384       2.3520      0.00000
    385       2.5340      0.00000
    386       2.6872      0.00000
    387       2.7516      0.00000
```

The mean potential at the atoms differs from the perfect cell's so that +0.095 eV is added to each, and the perfect cell's highest filled level, −0.242 eV, is taken away. The shares are from VASP's projections on the atoms.

| Spin | Band | Level (eV) | Filling | Atoms spanned | Largest shares |
|---|---|---|---|---|---|
| up | 387 | 0.20 | 1.00 | 9.9 | F29 23%, Pb95 14%, Se88 7% |
| up | 388 | 0.33 | 1.00 | 8.9 | F29 23%, Pb95 18%, Se88 8% |
| up | 389 | 1.51 | 0.00 | 6.6 | Pb94 34%, Mn86 10%, F22 9% |
| up | 390 | 1.87 | 0.00 | 2.8 | Mn86 58%, F10 10%, F44 10% |
| down | 381 | 0.27 | 1.00 | 3.9 | F29 46%, Se88 14%, F51 12% |
| down | 382 | 1.09 | 0.00 | 4.8 | Pb95 37%, F24 16%, F53 15% |
| down | 383 | 1.51 | 0.00 | 5.5 | Pb94 39%, F22 10%, F18 8% |

E_defect − E_perfect = −1199.6909 − (−1215.3589) = 15.668 eV.

With the second sampling of k the same atoms gave this.

```
   1 F= -.11996080E+04 E0= -.11996080E+04  d E =-.363293E-16  mag=     7.0000
```

There the difference is −1199.6080 − (−1215.2737) = 15.666 eV. The error bar is √(0.002² + 0.012²), which is rounded to 0.01 eV.

Against the pure elements, with E_F = 0, E_f = 15.668 − (−3.278) + (−8.703) = 10.24 ± 0.01 eV. It becomes 10.24 − (−4.61) + (−11.27) = 3.59 eV when fixed by the rival phases.

##### Charge −1

VASP printed this energy after each step of the relaxation, in eV, and then these last iterations.

```
   1 F= -.11870737E+04 E0= -.11870737E+04  d E =-.643174E-04  mag=     5.9983
   1 F= -.11942673E+04 E0= -.11942668E+04  d E =-.119427E+04  mag=     6.0001
   2 F= -.11963587E+04 E0= -.11963554E+04  d E =-.119636E+04  mag=     6.2881
   3 F= -.11973460E+04 E0= -.11973414E+04  d E =-.119735E+04  mag=     6.5420
   4 F= -.11977916E+04 E0= -.11977877E+04  d E =-.119779E+04  mag=     6.3860
   5 F= -.11981330E+04 E0= -.11981281E+04  d E =-.119813E+04  mag=     6.5871
   6 F= -.11974757E+04 E0= -.11974708E+04  d E =-.119748E+04  mag=     6.5880
   7 F= -.11957078E+04 E0= -.11957031E+04  d E =-.119571E+04  mag=     6.5470
   8 F= -.11973973E+04 E0= -.11973925E+04  d E =-.119740E+04  mag=     6.5757
   9 F= -.11978867E+04 E0= -.11978819E+04  d E =-.119789E+04  mag=     6.5692
  10 F= -.11979551E+04 E0= -.11979505E+04  d E =-.119796E+04  mag=     6.5392
  11 F= -.11970021E+04 E0= -.11969981E+04  d E =-.119700E+04  mag=     6.4137
  12 F= -.11981021E+04 E0= -.11980976E+04  d E =-.119810E+04  mag=     6.4988
   1 F= -.11981290E+04 E0= -.11981237E+04  d E =-.107237E-01  mag=     6.4809

       N       E                     dE             d eps       ncg     rms          rms(c)
...
DAV:   4    -0.119813174072E+04    0.26197E-01   -0.26189E-02  1312   0.238E-01    0.241E+00
DAV:   5    -0.119812559198E+04    0.61487E-02   -0.16479E-03   936   0.700E-02    0.228E-01
DAV:   6    -0.119813250033E+04   -0.69083E-02   -0.34828E-03   928   0.754E-02    0.182E+00
DAV:   7    -0.119812850075E+04    0.39996E-02   -0.18756E-03   904   0.592E-02    0.148E+00
DAV:   8    -0.119813072299E+04   -0.22222E-02   -0.70000E-03  1000   0.112E-01    0.168E+00
DAV:   9    -0.119812903180E+04    0.16912E-02   -0.67326E-03   992   0.109E-01
   1 F= -.11981290E+04 E0= -.11981237E+04  d E =-.107237E-01  mag=     6.4809

  free  energy   TOTEN  =     -1198.12903180 eV
  energy  without entropy=    -1198.11830812  energy(sigma->0) =    -1198.12366996
```

It has 2 holes more than the nominal charges would give. It started from the perfect crystal's positions, with the bonds round one or two ions bent to hold the extra charge, slightly shaken. In 14 steps F fell by 11.06 eV, E0 ended at −1198.1237 eV, and the largest force ended at 1.432 eV/Å. The cell's moment is 6.75 μB, against 6.00 without the defect. The relaxation and the second sampling of k took 156 min of wall time on 16 CPU cores.

Its atoms are C 1 to 2, F 3 to 74, Na 75 to 83, Si 84, Mn 85 to 86, Se 87 to 88, Pt 89 to 92 and Pb 93 to 100. These are the relaxed atoms nearest to the defect, and any others that moved far, with the moments that VASP found in their spheres.

| Atom | From the defect (Å) | Offset x, y, z (Å) | Moved (Å) | Moment (μB) |
|---|---|---|---|---|
| Na79 (the defect's) | 0.00 | 0.00 0.00 0.00 | 0.36 | 0.00 |
| F29 | 2.07 | 0.22 1.35 −1.56 | 0.84 | 0.30 |
| F19 | 2.10 | −1.88 0.53 0.76 | 0.28 | −0.05 |
| F4 | 2.10 | −0.32 −1.55 −1.38 | 0.71 | 0.08 |
| F6 | 2.13 | 0.50 1.13 1.73 | 0.18 | −0.02 |
| F22 | 2.15 | 2.01 −0.73 −0.28 | 0.67 | 0.15 |
| F24 | 2.32 | −0.44 −1.32 1.86 | 0.46 | −0.11 |
| Pb95 | 3.20 | −1.52 0.42 2.79 | 0.56 | −0.17 |
| Pb94 | 3.23 | 1.50 −2.48 −1.43 | 0.21 | 0.33 |
| Na77 | 3.38 | −0.41 3.24 −0.87 | 0.16 | 0.00 |
| F36 | 3.62 | 1.76 −0.76 −3.07 | 0.36 | 0.02 |
| F8 | 3.72 | 1.75 3.27 0.16 | 0.04 | 0.00 |
| Na75 | 3.75 | −2.13 −2.50 −1.81 | 0.08 | 0.00 |
| Na83 | 3.82 | 3.78 0.08 0.58 | 0.14 | 0.00 |
| F51 | 4.63 | 4.21 −0.55 −1.84 | 0.37 | 0.00 |
| F50 | 5.69 | 3.79 −0.38 −4.22 | 0.30 | −0.01 |

VASP's levels round the last filled one were these, in eV.

```
 spin component 1
 k-point     1 :       0.2300    0.2700   -0.3750
  band No.  band energies     occupation
    383      -0.4576      1.00000
    384      -0.3626      1.00000
    385      -0.2851      1.00000
    386      -0.2287      1.00000
    387      -0.1450      1.00000
    388       0.0210      1.00000
    389       0.3334      0.37483
    390       1.7186      0.00000
    391       1.8659      0.00000
    392       1.9135      0.00000
    393       2.0547      0.00000
    394       2.3535      0.00000
 spin component 2
 k-point     1 :       0.2300    0.2700   -0.3750
  band No.  band energies     occupation
    377      -0.2662      1.00000
    378      -0.2481      1.00000
    379      -0.1718      1.00000
    380      -0.1343      1.00000
    381      -0.0654      1.00000
    382       0.3243      0.62517
    383       0.6777      0.00000
    384       2.3346      0.00000
    385       2.4366      0.00000
    386       2.4639      0.00000
    387       2.6019      0.00000
    388       2.6347      0.00000
```

The mean potential at the atoms differs from the perfect cell's so that +0.068 eV is added to each, and the perfect cell's highest filled level, −0.242 eV, is taken away. The shares are from VASP's projections on the atoms.

| Spin | Band | Level (eV) | Filling | Atoms spanned | Largest shares |
|---|---|---|---|---|---|
| up | 387 | 0.17 | 1.00 | 3 | Pt91 53%, F28 17%, F25 16% |
| up | 388 | 0.33 | 1.00 | 6.8 | Pb94 33%, F22 11%, F18 10% |
| up | 389 | 0.64 | 0.37 | 5.5 | Pb95 34%, F24 17%, F16 12% |
| up | 390 | 2.03 | 0.00 | 2.2 | Mn85 66%, F8 12%, F46 10% |
| down | 379 | 0.14 | 1.00 | 4 | F29 34%, Pt91 34%, F25 10% |
| down | 380 | 0.18 | 1.00 | 4.1 | F29 40%, Pt91 27%, F28 9% |
| down | 381 | 0.25 | 1.00 | 1.7 | F29 77%, Pt91 6%, F28 3% |
| down | 382 | 0.63 | 0.63 | 1.1 | F29 95% |
| down | 383 | 0.99 | 0.00 | 5.1 | Pb94 38%, F22 15%, F18 12% |

Some of these orbitals are only partly filled, so a further distortion or another spin state could lower the energy.

VASP's potentials at the atoms were these, in eV.

```
       1 -62.1275       2 -61.6849       3 -83.1489       4 -81.8251       5 -83.2373
       6 -81.5312       7 -85.0542       8 -82.6027       9 -85.0338      10 -82.4001
      11 -82.9581      12 -82.8255      13 -82.8673      14 -83.9192      15 -83.1118
      16 -81.5371      17 -81.5156      18 -81.5779      19 -81.3164      20 -83.0563
      21 -83.0424      22 -81.6746      23 -82.3887      24 -80.8234      25 -81.6678
      26 -82.5341      27 -82.8102      28 -81.6073      29 -79.3823      30 -82.3316
      31 -82.5659      32 -84.6069      33 -82.4244      34 -85.0473      35 -82.8924
      36 -82.4798      37 -82.2503      38 -82.4559      39 -82.8790      40 -82.7630
      41 -82.8066      42 -82.9656      43 -84.7420      44 -82.6392      45 -84.4926
      46 -82.7545      47 -82.8901      48 -82.6899      49 -82.8880      50 -83.4748
      51 -82.2385      52 -81.6533      53 -81.1983      54 -81.3568      55 -82.8172
      56 -82.7530      57 -82.8335      58 -82.7917      59 -82.4745      60 -82.4508
      61 -82.3119      62 -82.5832      63 -82.6695      64 -82.3006      65 -82.2079
      66 -82.3447      67 -82.7041      68 -85.0340      69 -82.3792      70 -84.5822
      71 -82.7243      72 -82.5093      73 -82.3208      74 -82.9367      75 -50.9873
      76 -50.5870      77 -50.0587      78 -50.3290      79 -49.0218      80 -51.2079
      81 -50.9830      82 -50.9321      83 -50.6643      84 -91.8346      85 -81.7131
      86 -81.6130      87 -65.3353      88 -64.9954      89 -80.3669      90 -80.3063
      91 -79.9635      92 -80.2843      93-101.6825      94-101.5015      95-101.1467
      96-101.2776      97-101.6162      98-101.2138      99-101.8667     100-101.4213
```

The point-charge model gives +0.195 eV for the images. Beyond 5.07 Å the 59 far atoms' potentials differ from the model's by +0.126 V, with a scatter of 0.149 V. So E_corr = 0.195 − (−1)(0.126) = +0.321 eV.

E_defect − E_perfect = −1198.1237 − (−1215.3589) = 17.235 eV.

With the second sampling of k the same atoms gave this.

```
   1 F= -.11979707E+04 E0= -.11979651E+04  d E =-.112851E-01  mag=     7.0000
```

There the difference is −1197.9651 − (−1215.2737) = 17.309 eV. The error bar is √(0.073² + 0.149² + 0.010²), which is rounded to 0.17 eV.

Against the pure elements, with E_F = 0, E_f = 17.235 + (0.321) − (−3.278) + (−8.703) + (−1)(−0.234) = 12.37 ± 0.17 eV. It becomes 12.37 − (−4.61) + (−11.27) = 5.71 eV when fixed by the rival phases.

##### Charge −2

VASP printed this energy after each step of the relaxation, in eV, and then these last iterations.

```
   1 F= -.11867878E+04 E0= -.11867876E+04  d E =-.399380E-03  mag=     5.0000
   1 F= -.11933262E+04 E0= -.11933262E+04  d E =-.119333E+04  mag=     5.0000
   2 F= -.11963847E+04 E0= -.11963799E+04  d E =-.119638E+04  mag=     5.0000
   3 F= -.11972772E+04 E0= -.11972737E+04  d E =-.119728E+04  mag=     5.0000
   4 F= -.11976334E+04 E0= -.11976286E+04  d E =-.119763E+04  mag=     5.0000
   5 F= -.11973467E+04 E0= -.11973452E+04  d E =-.119735E+04  mag=     5.0000
   6 F= -.11979996E+04 E0= -.11979984E+04  d E =-.119800E+04  mag=     5.0000
   7 F= -.11981004E+04 E0= -.11980999E+04  d E =-.119810E+04  mag=     5.0000
   8 F= -.11983151E+04 E0= -.11983137E+04  d E =-.119832E+04  mag=     5.0000
   9 F= -.11983206E+04 E0= -.11983183E+04  d E =-.119832E+04  mag=     5.0000
  10 F= -.11984490E+04 E0= -.11984467E+04  d E =-.119845E+04  mag=     5.0000
  11 F= -.11983847E+04 E0= -.11983824E+04  d E =-.119838E+04  mag=     5.0000
  12 F= -.11985076E+04 E0= -.11985048E+04  d E =-.119851E+04  mag=     5.0000
  13 F= -.11984319E+04 E0= -.11984293E+04  d E =-.119843E+04  mag=     5.0000
  14 F= -.11985514E+04 E0= -.11985484E+04  d E =-.119855E+04  mag=     5.0000
  15 F= -.11985673E+04 E0= -.11985652E+04  d E =-.119857E+04  mag=     5.0000
  16 F= -.11984951E+04 E0= -.11984951E+04  d E =-.119850E+04  mag=     5.0000
  17 F= -.11986176E+04 E0= -.11986175E+04  d E =-.119862E+04  mag=     5.0000
  18 F= -.11986422E+04 E0= -.11986422E+04  d E =-.119864E+04  mag=     5.0000
  19 F= -.11986583E+04 E0= -.11986583E+04  d E =-.119866E+04  mag=     5.0000
  20 F= -.11986948E+04 E0= -.11986948E+04  d E =-.119869E+04  mag=     5.0000
  21 F= -.11961400E+04 E0= -.11961400E+04  d E =-.119614E+04  mag=     5.0000
  22 F= -.11985937E+04 E0= -.11985937E+04  d E =-.119859E+04  mag=     5.0000
   1 F= -.11987020E+04 E0= -.11987020E+04  d E =-.119600E-06  mag=     5.0000
   1 F= -.11987021E+04 E0= -.11987021E+04  d E =-.136409E-06  mag=     5.0008
   1 F= -.11987384E+04 E0= -.11987384E+04  d E =-.495200E-06  mag=     5.0000
   1 F= -.11987892E+04 E0= -.11987892E+04  d E =-.439030E-10  mag=     5.0000
   1 F= -.11988485E+04 E0= -.11988485E+04  d E =-.446697E-10  mag=     5.0000
   1 F= -.11988903E+04 E0= -.11988903E+04  d E =-.983307E-13  mag=     5.0000
   1 F= -.11989276E+04 E0= -.11989276E+04  d E =-.150008E-22  mag=     5.0033
   1 F= -.11989730E+04 E0= -.11989730E+04  d E =-.349014E-68  mag=     5.0000
   1 F= -.11989940E+04 E0= -.11989940E+04  d E =-.202236E-20  mag=     5.0000
   1 F= -.11990280E+04 E0= -.11990280E+04  d E =-.223127E-11  mag=     5.0000
   1 F= -.11990471E+04 E0= -.11990471E+04  d E =-.248556E-14  mag=     5.0000
   1 F= -.11990575E+04 E0= -.11990575E+04  d E =-.324297E-16  mag=     5.0000
   1 F= -.11990640E+04 E0= -.11990640E+04  d E =-.461672E-22  mag=     5.0000
   1 F= -.11990699E+04 E0= -.11990699E+04  d E =-.233141E-19  mag=     5.0000
   1 F= -.11990748E+04 E0= -.11990748E+04  d E =-.993084E-20  mag=     5.0000
   1 F= -.11990780E+04 E0= -.11990780E+04  d E =-.140503E-19  mag=     5.0000

       N       E                     dE             d eps       ncg     rms          rms(c)
...
DAV:   7    -0.119908201362E+04    0.42638E-02   -0.92614E-03  1792   0.299E-01    0.405E-01
DAV:   8    -0.119908004828E+04    0.19653E-02   -0.99979E-03  2152   0.298E-01    0.177E-01
DAV:   9    -0.119907892426E+04    0.11240E-02   -0.34506E-03  2160   0.273E-01    0.116E-01
DAV:  10    -0.119907843349E+04    0.49078E-03   -0.42874E-03  1888   0.261E-01    0.115E-01
DAV:  11    -0.119907813055E+04    0.30294E-03   -0.22399E-03  1744   0.156E-01    0.643E-02
DAV:  12    -0.119907799559E+04    0.13496E-03   -0.61228E-04  1168   0.762E-02
   1 F= -.11990780E+04 E0= -.11990780E+04  d E =-.140503E-19  mag=     5.0000

  free  energy   TOTEN  =     -1199.07799559 eV
  energy  without entropy=    -1199.07799559  energy(sigma->0) =    -1199.07799559
```

It has 1 hole more than the nominal charges would give. It started from the perfect crystal's positions, with the bonds round one or two ions bent to hold the extra charge, slightly shaken. In 39 steps F fell by 12.29 eV, E0 ended at −1199.0780 eV, and the largest force ended at 0.198 eV/Å. The cell's moment is 5.00 μB, against 6.00 without the defect. The last 15 of those steps, a run of their own, and the second sampling of k took 202 min of wall time on 16 CPU cores.

Its atoms are C 1 to 2, F 3 to 74, Na 75 to 83, Si 84, Mn 85 to 86, Se 87 to 88, Pt 89 to 92 and Pb 93 to 100. These are the relaxed atoms nearest to the defect, and any others that moved far, with the moments that VASP found in their spheres.

| Atom | From the defect (Å) | Offset x, y, z (Å) | Moved (Å) | Moment (μB) |
|---|---|---|---|---|
| Na79 (the defect's) | 0.00 | 0.00 0.00 0.00 | 0.49 | 0.00 |
| F22 | 2.18 | 1.89 −1.09 −0.10 | 0.90 | −0.16 |
| F4 | 2.19 | −0.47 −1.55 −1.47 | 0.81 | −0.08 |
| F29 | 2.20 | 1.00 1.26 −1.51 | 1.49 | 0.00 |
| F19 | 2.21 | −1.88 0.88 0.75 | 0.59 | 0.00 |
| F6 | 2.24 | 0.65 0.88 1.95 | 0.59 | 0.00 |
| F24 | 2.30 | −0.65 −1.45 1.67 | 0.36 | 0.00 |
| Na77 | 3.11 | −0.36 2.96 −0.88 | 0.41 | 0.00 |
| Pb95 | 3.23 | −1.51 0.25 2.85 | 0.68 | 0.00 |
| Pb94 | 3.33 | 1.34 −2.71 −1.41 | 0.10 | −0.33 |
| F36 | 3.55 | 1.77 −0.88 −2.94 | 0.49 | −0.02 |
| Na83 | 3.58 | 3.52 0.03 0.66 | 0.09 | 0.00 |
| F8 | 3.66 | 1.53 3.31 0.41 | 0.22 | 0.00 |
| Na75 | 3.85 | −2.33 −2.54 −1.72 | 0.08 | 0.00 |
| F11 | 3.94 | 1.72 −3.39 1.04 | 0.44 | −0.04 |
| F51 | 4.39 | 4.06 −0.57 −1.56 | 0.31 | 0.00 |
| F7 | 4.48 | 1.17 −0.89 4.23 | 0.49 | 0.00 |
| F26 | 4.85 | 2.46 3.71 −1.91 | 0.37 | 0.01 |
| F50 | 5.52 | 3.80 −0.18 −3.99 | 0.47 | 0.00 |
| F48 | 5.60 | 4.26 2.03 −3.01 | 0.55 | 0.00 |

These pairs are much closer than any of their kind in the perfect crystal: Na–Na at 3.11 Å.

VASP's levels round the last filled one were these, in eV.

```
 spin component 1
 k-point     1 :       0.2300    0.2700   -0.3750
  band No.  band energies     occupation
    383      -0.3901      1.00000
    384      -0.3627      1.00000
    385      -0.3417      1.00000
    386      -0.2758      1.00000
    387      -0.2012      1.00000
    388      -0.0642      1.00000
    389       0.7872      0.00000
    390       1.7472      0.00000
    391       1.8342      0.00000
    392       1.8795      0.00000
    393       2.0674      0.00000
    394       2.4714      0.00000
 spin component 2
 k-point     1 :       0.2300    0.2700   -0.3750
  band No.  band energies     occupation
    378      -0.3720      1.00000
    379      -0.3522      1.00000
    380      -0.2883      1.00000
    381      -0.2123      1.00000
    382      -0.0872      1.00000
    383       0.1168      1.00000
    384       2.4451      0.00000
    385       2.5069      0.00000
    386       2.6045      0.00000
    387       2.7434      0.00000
    388       2.8323      0.00000
    389       2.8519      0.00000
```

The mean potential at the atoms differs from the perfect cell's so that +0.041 eV is added to each, and the perfect cell's highest filled level, −0.242 eV, is taken away. The shares are from VASP's projections on the atoms.

| Spin | Band | Level (eV) | Filling | Atoms spanned | Largest shares |
|---|---|---|---|---|---|
| up | 388 | 0.22 | 1.00 | 4.9 | F29 40%, Se88 13%, F51 11% |
| up | 389 | 1.07 | 0.00 | 5.3 | Pb94 38%, F22 15%, F18 12% |
| up | 390 | 2.03 | 0.00 | 2.3 | Mn86 64%, F44 10%, F10 9% |
| down | 382 | 0.20 | 1.00 | 5.9 | F29 37%, Se88 11%, F48 9% |
| down | 383 | 0.40 | 1.00 | 7.6 | Pb94 31%, F22 10%, F18 9% |
| down | 384 | 2.73 | 0.00 | 3.4 | Pt89 51%, F3 10%, Pt90 9% |

VASP's potentials at the atoms were these, in eV.

```
       1 -62.1616       2 -61.9216       3 -83.1058       4 -81.3131       5 -83.2144
       6 -81.2615       7 -85.0429       8 -82.7141       9 -85.0438      10 -82.7020
      11 -82.7947      12 -82.9859      13 -82.7186      14 -84.1757      15 -82.9551
      16 -81.0641      17 -81.3637      18 -81.8112      19 -80.5438      20 -82.9985
      21 -82.8594      22 -81.4699      23 -82.3528      24 -80.1943      25 -81.9191
      26 -82.3371      27 -82.9035      28 -81.9722      29 -79.5796      30 -82.3419
      31 -82.9188      32 -84.8086      33 -82.3415      34 -85.0832      35 -83.0258
      36 -82.7833      37 -82.1068      38 -82.6402      39 -82.9937      40 -82.9057
      41 -83.0146      42 -82.9489      43 -84.9351      44 -82.7428      45 -84.7362
      46 -82.7900      47 -82.8456      48 -81.6173      49 -82.7143      50 -82.8675
      51 -81.3593      52 -81.5451      53 -80.6515      54 -81.1679      55 -82.8328
      56 -82.7662      57 -82.9998      58 -82.7324      59 -82.6308      60 -82.5573
      61 -82.3778      62 -82.7123      63 -82.4371      64 -82.3151      65 -82.3329
      66 -82.1752      67 -82.6572      68 -85.0607      69 -82.5846      70 -84.8608
      71 -82.5250      72 -82.8897      73 -82.3692      74 -83.2551      75 -51.1371
      76 -50.5464      77 -50.8777      78 -50.3807      79 -49.4814      80 -51.1068
      81 -50.9480      82 -51.0059      83 -50.3082      84 -91.9254      85 -81.6303
      86 -81.7974      87 -65.5569      88 -64.7122      89 -80.3480      90 -80.2643
      91 -80.1504      92 -80.0656      93-101.1548      94-101.4861      95-100.6836
      96-101.0893      97-101.3935      98-101.3424      99-101.7677     100-101.5675
```

The point-charge model gives +0.781 eV for the images. Beyond 5.07 Å the 60 far atoms' potentials differ from the model's by +0.062 V, with a scatter of 0.244 V. So E_corr = 0.781 − (−2)(0.062) = +0.904 eV.

E_defect − E_perfect = −1199.0780 − (−1215.3589) = 16.281 eV.

With the second sampling of k the same atoms gave this.

```
   1 F= -.11989928E+04 E0= -.11989928E+04  d E =-.497515E-20  mag=     5.0000
```

There the difference is −1198.9927 − (−1215.2737) = 16.281 eV. The error bar is √(0.000² + 0.488² + 0.014²), which is rounded to 0.49 eV.

Against the pure elements, with E_F = 0, E_f = 16.281 + (0.904) − (−3.278) + (−8.703) + (−2)(−0.234) = 12.23 ± 0.49 eV. It becomes 12.23 − (−4.61) + (−11.27) = 5.58 eV when fixed by the rival phases.

##### Charge −3

VASP printed this energy after each step of the relaxation, in eV, and then these last iterations.

```
   1 F= -.11856718E+04 E0= -.11856674E+04  d E =-.880093E-02  mag=     6.0000
   1 F= -.11917781E+04 E0= -.11917759E+04  d E =-.119178E+04  mag=     6.0000
   2 F= -.11945794E+04 E0= -.11945794E+04  d E =-.119458E+04  mag=     6.0000
   3 F= -.11959306E+04 E0= -.11959306E+04  d E =-.119593E+04  mag=     6.0000
   4 F= -.11969430E+04 E0= -.11969430E+04  d E =-.119694E+04  mag=     6.0000
   5 F= -.11972452E+04 E0= -.11972452E+04  d E =-.119725E+04  mag=     6.0000
   6 F= -.11977118E+04 E0= -.11977118E+04  d E =-.119771E+04  mag=     6.0000
   7 F= -.11977882E+04 E0= -.11977882E+04  d E =-.119779E+04  mag=     6.0000
   8 F= -.11979224E+04 E0= -.11979224E+04  d E =-.119792E+04  mag=     6.0000
   9 F= -.11979442E+04 E0= -.11979442E+04  d E =-.119794E+04  mag=     6.0000
  10 F= -.11980644E+04 E0= -.11980644E+04  d E =-.119806E+04  mag=     6.0000
  11 F= -.11981090E+04 E0= -.11981090E+04  d E =-.119811E+04  mag=     6.0000
  12 F= -.11981559E+04 E0= -.11981559E+04  d E =-.119816E+04  mag=     6.0000
  13 F= -.11981796E+04 E0= -.11981796E+04  d E =-.119818E+04  mag=     6.0000
  14 F= -.11982309E+04 E0= -.11982309E+04  d E =-.119823E+04  mag=     6.0000
  15 F= -.11982802E+04 E0= -.11982802E+04  d E =-.119828E+04  mag=     6.0000
  16 F= -.11983053E+04 E0= -.11983053E+04  d E =-.119831E+04  mag=     6.0000
  17 F= -.11983166E+04 E0= -.11983166E+04  d E =-.119832E+04  mag=     6.0000
  18 F= -.11983513E+04 E0= -.11983513E+04  d E =-.119835E+04  mag=     6.0000
  19 F= -.11983806E+04 E0= -.11983806E+04  d E =-.119838E+04  mag=     6.0000
  20 F= -.11984061E+04 E0= -.11984061E+04  d E =-.119841E+04  mag=     6.0000
  21 F= -.11984374E+04 E0= -.11984374E+04  d E =-.119844E+04  mag=     6.0000
  22 F= -.11984524E+04 E0= -.11984524E+04  d E =-.119845E+04  mag=     6.0000
  23 F= -.11983850E+04 E0= -.11983850E+04  d E =-.119839E+04  mag=     6.0000
  24 F= -.11984792E+04 E0= -.11984792E+04  d E =-.119848E+04  mag=     6.0000
  25 F= -.11984593E+04 E0= -.11984593E+04  d E =-.119846E+04  mag=     6.0000
  26 F= -.11985045E+04 E0= -.11985045E+04  d E =-.119850E+04  mag=     6.0000
  27 F= -.11985194E+04 E0= -.11985194E+04  d E =-.119852E+04  mag=     6.0000
  28 F= -.11985293E+04 E0= -.11985293E+04  d E =-.119853E+04  mag=     6.0000
  29 F= -.11985073E+04 E0= -.11985073E+04  d E =-.119851E+04  mag=     6.0000
  30 F= -.11985380E+04 E0= -.11985380E+04  d E =-.119854E+04  mag=     6.0000
  31 F= -.11985253E+04 E0= -.11985253E+04  d E =-.119853E+04  mag=     6.0000
  32 F= -.11985445E+04 E0= -.11985445E+04  d E =-.119854E+04  mag=     6.0000
  33 F= -.11985489E+04 E0= -.11985489E+04  d E =-.119855E+04  mag=     6.0000
  34 F= -.11985411E+04 E0= -.11985411E+04  d E =-.119854E+04  mag=     6.0000
  35 F= -.11985531E+04 E0= -.11985531E+04  d E =-.119855E+04  mag=     6.0000
  36 F= -.11982684E+04 E0= -.11982684E+04  d E =-.119827E+04  mag=     6.0000
  37 F= -.11985566E+04 E0= -.11985566E+04  d E =-.119856E+04  mag=     6.0000
  38 F= -.11985445E+04 E0= -.11985445E+04  d E =-.119854E+04  mag=     6.0000
  39 F= -.11985644E+04 E0= -.11985644E+04  d E =-.119856E+04  mag=     6.0000
  40 F= -.11985689E+04 E0= -.11985689E+04  d E =-.119857E+04  mag=     6.0000
  41 F= -.11985723E+04 E0= -.11985723E+04  d E =-.119857E+04  mag=     6.0000
  42 F= -.11985570E+04 E0= -.11985570E+04  d E =-.119856E+04  mag=     6.0000
  43 F= -.11985754E+04 E0= -.11985754E+04  d E =-.119858E+04  mag=     6.0000
  44 F= -.11985751E+04 E0= -.11985751E+04  d E =-.119858E+04  mag=     6.0000
  45 F= -.11985783E+04 E0= -.11985783E+04  d E =-.119858E+04  mag=     6.0000
  46 F= -.11985744E+04 E0= -.11985744E+04  d E =-.119857E+04  mag=     6.0000
  47 F= -.11985794E+04 E0= -.11985794E+04  d E =-.119858E+04  mag=     6.0000
  48 F= -.11985664E+04 E0= -.11985664E+04  d E =-.119857E+04  mag=     6.0000
  49 F= -.11985804E+04 E0= -.11985804E+04  d E =-.119858E+04  mag=     6.0000
  50 F= -.11985714E+04 E0= -.11985714E+04  d E =-.119857E+04  mag=     6.0000
   1 F= -.11985720E+04 E0= -.11985720E+04  d E =-.830134E-54  mag=     6.0000

       N       E                     dE             d eps       ncg     rms          rms(c)
DAV:   1    -0.119857203335E+04   -0.11986E+04   -0.12924E-05   824   0.705E-03    0.380E-03
DAV:   2    -0.119857203376E+04   -0.41285E-06   -0.37273E-06   800   0.487E-03    0.341E-03
DAV:   3    -0.119857203395E+04   -0.18862E-06   -0.16997E-06   800   0.275E-03
   1 F= -.11985720E+04 E0= -.11985720E+04  d E =-.830134E-54  mag=     6.0000

  free  energy   TOTEN  =     -1198.57203395 eV
  energy  without entropy=    -1198.57203395  energy(sigma->0) =    -1198.57203395
```

At this charge every ion could keep its nominal one. It started from the perfect crystal's positions, slightly shaken. In 52 steps F fell by 12.90 eV, E0 ended at −1198.5720 eV, and the largest force ended at 0.506 eV/Å. The cell's moment is 6.00 μB, against 6.00 without the defect. The relaxation and the second sampling of k took 151 min of wall time on 16 CPU cores.

Its atoms are C 1 to 2, F 3 to 74, Na 75 to 83, Si 84, Mn 85 to 86, Se 87 to 88, Pt 89 to 92 and Pb 93 to 100. These are the relaxed atoms nearest to the defect, and any others that moved far, with the moments that VASP found in their spheres.

| Atom | From the defect (Å) | Offset x, y, z (Å) | Moved (Å) | Moment (μB) |
|---|---|---|---|---|
| Na79 (the defect's) | 0.00 | 0.00 0.00 0.00 | 0.46 | 0.00 |
| F22 | 2.12 | 1.87 −0.99 0.12 | 0.64 | 0.00 |
| F4 | 2.16 | −0.43 −1.57 −1.42 | 0.72 | 0.00 |
| F19 | 2.21 | −1.88 0.82 0.83 | 0.63 | 0.00 |
| F6 | 2.27 | 0.64 0.80 2.03 | 0.54 | 0.00 |
| F29 | 2.31 | 1.12 1.24 −1.59 | 1.56 | 0.00 |
| F24 | 2.36 | −0.70 −1.52 1.66 | 0.48 | 0.00 |
| Pb95 | 3.26 | −1.48 0.15 2.90 | 0.59 | 0.00 |
| Na77 | 3.28 | −0.16 3.13 −0.97 | 0.32 | 0.00 |
| Pb94 | 3.34 | 1.50 −2.70 −1.28 | 0.11 | 0.00 |
| F36 | 3.57 | 1.79 −0.80 −2.98 | 0.37 | 0.00 |
| F8 | 3.61 | 1.66 3.17 0.45 | 0.24 | 0.00 |
| Na83 | 3.69 | 3.62 −0.06 0.69 | 0.08 | 0.00 |
| Na75 | 3.83 | −2.19 −2.67 −1.67 | 0.13 | 0.00 |
| F11 | 4.12 | 1.89 −3.45 1.22 | 0.33 | 0.00 |
| F59 | 4.48 | −4.13 1.65 −0.48 | 0.35 | 0.01 |
| F7 | 4.55 | 1.20 −0.97 4.28 | 0.48 | 0.00 |
| F26 | 4.84 | 2.54 3.67 −1.85 | 0.45 | 0.01 |
| F53 | 5.06 | −4.24 0.92 2.60 | 0.35 | 0.00 |
| F50 | 5.54 | 3.88 −0.19 −3.95 | 0.52 | 0.00 |
| F48 | 5.73 | 4.39 2.11 −3.01 | 0.72 | 0.00 |
| F67 | 6.18 | 2.95 5.43 −0.12 | 0.37 | 0.00 |

These pairs are much closer than any of their kind in the perfect crystal: Na–Na at 3.28 Å.

VASP's levels round the last filled one were these, in eV.

```
 spin component 1
 k-point     1 :       0.2300    0.2700   -0.3750
  band No.  band energies     occupation
    384      -0.3661      1.00000
    385      -0.3272      1.00000
    386      -0.2669      1.00000
    387      -0.2053      1.00000
    388      -0.1313      1.00000
    389       0.3405      1.00000
    390       1.7640      0.00000
    391       1.8809      0.00000
    392       1.9828      0.00000
    393       2.0174      0.00000
    394       2.4373      0.00000
    395       2.5574      0.00000
 spin component 2
 k-point     1 :       0.2300    0.2700   -0.3750
  band No.  band energies     occupation
    378      -0.3666      1.00000
    379      -0.3317      1.00000
    380      -0.2701      1.00000
    381      -0.2094      1.00000
    382      -0.1342      1.00000
    383       0.3214      1.00000
    384       2.4140      0.00000
    385       2.5468      0.00000
    386       2.6716      0.00000
    387       2.6924      0.00000
    388       2.7875      0.00000
    389       2.9005      0.00000
```

The mean potential at the atoms differs from the perfect cell's so that +0.012 eV is added to each, and the perfect cell's highest filled level, −0.242 eV, is taken away. The shares are from VASP's projections on the atoms.

| Spin | Band | Level (eV) | Filling | Atoms spanned | Largest shares |
|---|---|---|---|---|---|
| up | 388 | 0.12 | 1.00 | 15 | Pb95 16%, F24 13%, F16 7% |
| up | 389 | 0.59 | 1.00 | 5.7 | Pb94 31%, F22 23%, F18 11% |
| up | 390 | 2.02 | 0.00 | 2.2 | Mn85 66%, F8 11%, F46 9% |
| down | 382 | 0.12 | 1.00 | 15.1 | Pb95 15%, F24 13%, F53 7% |
| down | 383 | 0.57 | 1.00 | 5.7 | Pb94 31%, F22 23%, F18 11% |
| down | 384 | 2.67 | 0.00 | 4.1 | Pt89 44%, Pt90 18%, F3 9% |

VASP's potentials at the atoms were these, in eV.

```
       1 -62.2961       2 -62.0098       3 -83.0673       4 -80.3045       5 -83.3063
       6 -81.2473       7 -85.1513       8 -82.8282       9 -85.1681      10 -82.3655
      11 -82.5550      12 -83.1151      13 -82.8459      14 -84.2254      15 -83.0455
      16 -81.0904      17 -81.3772      18 -80.7567      19 -80.5014      20 -83.0664
      21 -82.8885      22 -79.9204      23 -82.4046      24 -80.1538      25 -81.8852
      26 -82.4150      27 -83.0093      28 -82.1156      29 -80.1943      30 -82.4596
      31 -82.6346      32 -84.8634      33 -82.3734      34 -85.2339      35 -83.0930
      36 -83.1696      37 -82.2161      38 -82.8608      39 -82.8265      40 -83.0121
      41 -82.5768      42 -82.9881      43 -85.0065      44 -82.5814      45 -84.8274
      46 -82.8852      47 -82.9953      48 -80.9848      49 -82.7327      50 -82.7655
      51 -81.2838      52 -81.3689      53 -80.6702      54 -81.2250      55 -82.9198
      56 -82.7116      57 -82.9670      58 -82.8810      59 -82.5913      60 -82.6368
      61 -82.4896      62 -82.7102      63 -82.4071      64 -82.3837      65 -82.4232
      66 -82.1794      67 -82.6956      68 -85.1965      69 -82.5366      70 -84.9605
      71 -82.4500      72 -82.8910      73 -82.4037      74 -83.2504      75 -51.0206
      76 -50.4976      77 -51.2207      78 -50.4448      79 -49.3485      80 -51.2470
      81 -51.0028      82 -51.0924      83 -50.0631      84 -92.0223      85 -81.6965
      86 -81.6630      87 -65.6213      88 -64.7917      89 -80.4000      90 -80.3664
      91 -80.0344      92 -80.0215      93-101.2035      94-100.2975      95-100.6487
      96-100.9484      97-101.3751      98-101.3823      99-101.7755     100-101.3111
```

F48, 5.7 Å away, lies 1.8 V from the far atoms' median. So the alignment leaves out Pb96, F48 and F50.

The point-charge model gives +1.756 eV for the images. Beyond 5.07 Å the 56 remaining far atoms' potentials differ from the model's by +0.060 V, with a scatter of 0.171 V. So E_corr = 1.756 − (−3)(0.060) = +1.936 eV.

E_defect − E_perfect = −1198.5720 − (−1215.3589) = 16.787 eV.

With the second sampling of k the same atoms gave this.

```
   1 F= -.11984885E+04 E0= -.11984885E+04  d E =-.242809E-33  mag=     6.0000
```

There the difference is −1198.4886 − (−1215.2737) = 16.785 eV. The error bar is √(0.002² + 0.514² + 0.014²), which is rounded to 0.52 eV.

Against the pure elements, with E_F = 0, E_f = 16.787 + (1.936) − (−3.278) + (−8.703) + (−3)(−0.234) = 14.00 ± 0.52 eV. It becomes 14.00 − (−4.61) + (−11.27) = 7.35 eV when fixed by the rival phases.

##### Its transition levels

Its lowest states cross where E_F = (12.23 − (10.24))/2 = 0.99 eV, from 0 to −2 and E_F = (14.00 − (12.23))/1 = 1.77 eV, from −2 to −3.

#### The Na-on-Pt antisite, on site Pt2

##### Charge 0

VASP printed this energy after each step of the relaxation, in eV, and then these last iterations.

```
   1 F= -.11636376E+04 E0= -.11636351E+04  d E =-.490074E-02  mag=     7.0000
   1 F= -.11659620E+04 E0= -.11659620E+04  d E =-.116596E+04  mag=     7.0000
   2 F= -.11667686E+04 E0= -.11667686E+04  d E =-.116677E+04  mag=     7.0000
   3 F= -.11669263E+04 E0= -.11669263E+04  d E =-.116693E+04  mag=     7.0000
   4 F= -.11671153E+04 E0= -.11671153E+04  d E =-.116712E+04  mag=     7.0000
   5 F= -.11671437E+04 E0= -.11671437E+04  d E =-.116714E+04  mag=     7.0000
   6 F= -.11671895E+04 E0= -.11671895E+04  d E =-.116719E+04  mag=     7.0000
   7 F= -.11672181E+04 E0= -.11672181E+04  d E =-.116722E+04  mag=     7.0000
   8 F= -.11672433E+04 E0= -.11672433E+04  d E =-.116724E+04  mag=     7.0000
   9 F= -.11672471E+04 E0= -.11672471E+04  d E =-.116725E+04  mag=     7.0000
  10 F= -.11672631E+04 E0= -.11672631E+04  d E =-.116726E+04  mag=     7.0000
  11 F= -.11672750E+04 E0= -.11672750E+04  d E =-.116728E+04  mag=     7.0000
  12 F= -.11672867E+04 E0= -.11672867E+04  d E =-.116729E+04  mag=     7.0000
  13 F= -.11672952E+04 E0= -.11672952E+04  d E =-.116730E+04  mag=     7.0000
  14 F= -.11673007E+04 E0= -.11673007E+04  d E =-.116730E+04  mag=     7.0000
  15 F= -.11673052E+04 E0= -.11673052E+04  d E =-.116731E+04  mag=     7.0000
  16 F= -.11672142E+04 E0= -.11672142E+04  d E =-.116721E+04  mag=     7.0000
  17 F= -.11673090E+04 E0= -.11673090E+04  d E =-.116731E+04  mag=     7.0000
  18 F= -.11672658E+04 E0= -.11672658E+04  d E =-.116727E+04  mag=     7.0000
  19 F= -.11673078E+04 E0= -.11673078E+04  d E =-.116731E+04  mag=     7.0000
  20 F= -.11673059E+04 E0= -.11673059E+04  d E =-.116731E+04  mag=     7.0000
  21 F= -.11673144E+04 E0= -.11673144E+04  d E =-.116731E+04  mag=     7.0000
  22 F= -.11672004E+04 E0= -.11672004E+04  d E =-.116720E+04  mag=     7.0000
  23 F= -.11673154E+04 E0= -.11673154E+04  d E =-.116732E+04  mag=     7.0000
  24 F= -.11672325E+04 E0= -.11672325E+04  d E =-.116723E+04  mag=     7.0000
  25 F= -.11673132E+04 E0= -.11673132E+04  d E =-.116731E+04  mag=     7.0000
  26 F= -.11672931E+04 E0= -.11672931E+04  d E =-.116729E+04  mag=     7.0000
  27 F= -.11673119E+04 E0= -.11673119E+04  d E =-.116731E+04  mag=     7.0000
  28 F= -.11673151E+04 E0= -.11673151E+04  d E =-.116732E+04  mag=     7.0000
   1 F= -.11673154E+04 E0= -.11673154E+04  d E =-.125401E-58  mag=     7.0000

       N       E                     dE             d eps       ncg     rms          rms(c)
DAV:   1    -0.116731543030E+04   -0.11673E+04   -0.35562E-05   800   0.140E-02    0.105E-02
DAV:   2    -0.116731543263E+04   -0.23354E-05   -0.90287E-06   800   0.855E-03    0.105E-02
DAV:   3    -0.116731543268E+04   -0.42171E-07   -0.28171E-06   800   0.409E-03
   1 F= -.11673154E+04 E0= -.11673154E+04  d E =-.125401E-58  mag=     7.0000

  free  energy   TOTEN  =     -1167.31543268 eV
  energy  without entropy=    -1167.31543268  energy(sigma->0) =    -1167.31543268
```

It has 3 holes more than the nominal charges would give. It started from PET-MAD's structure, with the bonds round one or two ions bent to hold the extra charge, slightly shaken. In 30 steps F fell by 3.68 eV, E0 ended at −1167.3154 eV, and the largest force ended at 0.100 eV/Å. The cell's moment is 7.00 μB, against 6.00 without the defect. The relaxation and the second sampling of k took 121 min of wall time on 16 CPU cores.

Its atoms are C 1 to 2, F 3 to 74, Na 75 to 83, Si 84 to 85, Mn 86 to 87, Se 88 to 89, Pt 90 to 92 and Pb 93 to 100. These are the relaxed atoms nearest to the defect, and any others that moved far, with the moments that VASP found in their spheres.

| Atom | From the defect (Å) | Offset x, y, z (Å) | Moved (Å) | Moment (μB) |
|---|---|---|---|---|
| Na79 (the defect's) | 0.00 | 0.00 0.00 0.00 | 0.25 | 0.00 |
| F27 | 2.21 | −1.32 −0.16 1.76 | 0.94 | 0.00 |
| F30 | 2.21 | 0.69 2.07 0.38 | 0.40 | 0.01 |
| F13 | 2.24 | 2.06 −0.78 0.42 | 0.09 | 0.15 |
| F47 | 2.30 | −2.08 0.21 −0.96 | 0.66 | 0.00 |
| F73 | 2.37 | 0.07 −2.35 −0.35 | 0.37 | 0.09 |
| F35 | 2.40 | −0.04 0.79 −2.26 | 1.14 | 0.00 |
| Na81 | 3.45 | −3.36 −0.03 0.79 | 0.29 | 0.00 |
| Pb97 | 3.56 | 1.93 −2.91 0.68 | 0.49 | 0.30 |
| Na78 | 3.60 | 0.01 3.38 −1.22 | 0.14 | 0.00 |
| Pb98 | 3.64 | −2.04 0.67 −2.94 | 0.23 | 0.00 |
| F58 | 3.72 | −2.04 2.71 −1.53 | 0.34 | 0.00 |
| F46 | 3.82 | −2.01 −1.65 −2.80 | 0.16 | −0.01 |
| F57 | 3.82 | 1.68 −1.53 3.08 | 0.17 | 0.02 |
| Na82 | 3.83 | −0.06 −2.88 −2.52 | 0.44 | 0.00 |
| Pb100 | 3.84 | −0.81 −1.51 3.44 | 0.36 | 0.01 |
| Pb95 | 4.33 | 1.78 3.69 1.38 | 0.44 | 0.01 |
| F5 | 4.66 | −0.54 0.16 −4.62 | 0.38 | 0.00 |
| F15 | 4.67 | 0.73 3.06 −3.45 | 0.53 | 0.00 |
| F3 | 4.75 | −3.51 −1.95 2.53 | 0.36 | 0.00 |
| F53 | 4.84 | −0.31 4.77 0.73 | 0.49 | 0.14 |
| F72 | 5.10 | −1.83 2.44 −4.09 | 0.61 | 0.00 |
| F40 | 5.14 | −4.06 1.95 −2.47 | 0.30 | 0.00 |
| F64 | 5.24 | 0.43 −2.39 −4.64 | 0.37 | 0.00 |

VASP's levels round the last filled one were these, in eV.

```
 spin component 1
 k-point     1 :       0.2300    0.2700   -0.3750
  band No.  band energies     occupation
    380      -0.4834      1.00000
    381      -0.4731      1.00000
    382      -0.4436      1.00000
    383      -0.3960      1.00000
    384      -0.3779      1.00000
    385      -0.1829      1.00000
    386       1.4343      0.00000
    387       1.6405      0.00000
    388       1.7907      0.00000
    389       1.9906      0.00000
    390       2.0633      0.00000
    391       2.5978      0.00000
 spin component 2
 k-point     1 :       0.2300    0.2700   -0.3750
  band No.  band energies     occupation
    373      -0.5383      1.00000
    374      -0.4808      1.00000
    375      -0.4639      1.00000
    376      -0.4348      1.00000
    377      -0.3873      1.00000
    378      -0.3708      1.00000
    379       0.4421      0.00000
    380       1.4736      0.00000
    381       2.5818      0.00000
    382       2.6242      0.00000
    383       2.7243      0.00000
    384       2.8438      0.00000
```

The mean potential at the atoms differs from the perfect cell's so that +0.150 eV is added to each, and the perfect cell's highest filled level, −0.242 eV, is taken away. The shares are from VASP's projections on the atoms.

| Spin | Band | Level (eV) | Filling | Atoms spanned | Largest shares |
|---|---|---|---|---|---|
| up | 385 | 0.21 | 1.00 | 9.3 | Pb97 26%, F53 9%, F52 9% |
| up | 386 | 1.83 | 0.00 | 6.9 | Pb98 26%, Mn86 24%, F54 8% |
| up | 387 | 2.03 | 0.00 | 4.2 | Mn86 45%, Pb98 13%, F46 8% |
| down | 378 | 0.02 | 1.00 | 4.2 | Pt91 45%, F25 12%, F28 10% |
| down | 379 | 0.83 | 0.00 | 5.3 | Pb97 36%, F13 15%, F53 13% |
| down | 380 | 1.87 | 0.00 | 5.2 | Pb98 39%, F54 12%, F47 10% |

E_defect − E_perfect = −1167.3154 − (−1215.3589) = 48.043 eV.

With the second sampling of k the same atoms gave this.

```
   1 F= -.11672401E+04 E0= -.11672401E+04  d E =-.350187E-53  mag=     7.0000
```

There the difference is −1167.2401 − (−1215.2737) = 48.034 eV. The error bar is √(0.010² + 0.006²), which is rounded to 0.01 eV.

Against the pure elements, with E_F = 0, E_f = 48.043 − (−3.278) + (−51.349) = −0.03 ± 0.01 eV. It becomes −0.03 − (−4.61) + (−1.68) = 2.90 eV when fixed by the rival phases.

##### Charge −2

VASP printed this energy after each step of the relaxation, in eV, and then these last iterations.

```
   1 F= -.11607712E+04 E0= -.11607712E+04  d E =-.144860E-10  mag=     7.0000
   1 F= -.11642725E+04 E0= -.11642696E+04  d E =-.116427E+04  mag=     7.0000
   2 F= -.11649114E+04 E0= -.11649080E+04  d E =-.116491E+04  mag=     7.0000
   3 F= -.11650843E+04 E0= -.11650832E+04  d E =-.116508E+04  mag=     7.0000
   4 F= -.11655877E+04 E0= -.11655856E+04  d E =-.116559E+04  mag=     7.0000
   5 F= -.11659412E+04 E0= -.11659399E+04  d E =-.116594E+04  mag=     7.0000
   6 F= -.11662306E+04 E0= -.11662306E+04  d E =-.116623E+04  mag=     7.0000
   7 F= -.11663096E+04 E0= -.11663096E+04  d E =-.116631E+04  mag=     7.0000
   8 F= -.11664399E+04 E0= -.11664399E+04  d E =-.116644E+04  mag=     7.0000
   9 F= -.11664516E+04 E0= -.11664516E+04  d E =-.116645E+04  mag=     7.0000
  10 F= -.11664937E+04 E0= -.11664937E+04  d E =-.116649E+04  mag=     7.0000
  11 F= -.11664886E+04 E0= -.11664886E+04  d E =-.116649E+04  mag=     7.0000
  12 F= -.11665293E+04 E0= -.11665293E+04  d E =-.116653E+04  mag=     7.0000
  13 F= -.11665258E+04 E0= -.11665258E+04  d E =-.116653E+04  mag=     7.0000
  14 F= -.11665466E+04 E0= -.11665466E+04  d E =-.116655E+04  mag=     7.0000
  15 F= -.11665462E+04 E0= -.11665462E+04  d E =-.116655E+04  mag=     7.0000
  16 F= -.11665580E+04 E0= -.11665580E+04  d E =-.116656E+04  mag=     7.0000
  17 F= -.11665593E+04 E0= -.11665593E+04  d E =-.116656E+04  mag=     7.0000
  18 F= -.11665634E+04 E0= -.11665634E+04  d E =-.116656E+04  mag=     7.0000
  19 F= -.11663529E+04 E0= -.11663529E+04  d E =-.116635E+04  mag=     7.0000
  20 F= -.11665639E+04 E0= -.11665639E+04  d E =-.116656E+04  mag=     7.0000
  21 F= -.11665295E+04 E0= -.11665295E+04  d E =-.116653E+04  mag=     7.0000
  22 F= -.11665622E+04 E0= -.11665622E+04  d E =-.116656E+04  mag=     7.0000
  23 F= -.11665646E+04 E0= -.11665646E+04  d E =-.116656E+04  mag=     7.0000
  24 F= -.11665635E+04 E0= -.11665635E+04  d E =-.116656E+04  mag=     7.0000
   1 F= -.11665640E+04 E0= -.11665640E+04  d E =-.210513E-66  mag=     7.0000

       N       E                     dE             d eps       ncg     rms          rms(c)
DAV:   1    -0.116656396320E+04   -0.11666E+04   -0.61061E-06   800   0.557E-03    0.774E-03
DAV:   2    -0.116656396416E+04   -0.95734E-06   -0.18757E-06   800   0.440E-03    0.702E-03
DAV:   3    -0.116656396424E+04   -0.79104E-07   -0.76983E-07   800   0.205E-03
   1 F= -.11665640E+04 E0= -.11665640E+04  d E =-.210513E-66  mag=     7.0000

  free  energy   TOTEN  =     -1166.56396424 eV
  energy  without entropy=    -1166.56396424  energy(sigma->0) =    -1166.56396424
```

It has 1 hole more than the nominal charges would give. It started from the perfect crystal's positions, with the bonds round one or two ions bent to hold the extra charge, slightly shaken. In 26 steps F fell by 5.79 eV, E0 ended at −1166.5640 eV, and the largest force ended at 0.420 eV/Å. The cell's moment is 7.00 μB, against 6.00 without the defect. The relaxation and the second sampling of k took 64 min of wall time on 16 CPU cores.

Its atoms are C 1 to 2, F 3 to 74, Na 75 to 83, Si 84 to 85, Mn 86 to 87, Se 88 to 89, Pt 90 to 92 and Pb 93 to 100. These are the relaxed atoms nearest to the defect, and any others that moved far, with the moments that VASP found in their spheres.

| Atom | From the defect (Å) | Offset x, y, z (Å) | Moved (Å) | Moment (μB) |
|---|---|---|---|---|
| Na79 (the defect's) | 0.00 | 0.00 0.00 0.00 | 0.11 | 0.00 |
| F13 | 2.16 | 2.01 −0.60 0.52 | 0.11 | 0.00 |
| F30 | 2.19 | 0.69 2.05 0.31 | 0.28 | 0.00 |
| F47 | 2.20 | −1.96 0.44 −0.90 | 0.50 | 0.17 |
| F73 | 2.25 | −0.03 −2.24 −0.21 | 0.37 | 0.00 |
| F27 | 2.27 | −1.36 −0.13 1.81 | 0.88 | 0.01 |
| F35 | 2.43 | 0.09 −0.05 −2.42 | 0.65 | 0.09 |
| Na81 | 3.40 | −3.33 0.09 0.69 | 0.28 | 0.00 |
| Na82 | 3.41 | 0.03 −2.42 −2.41 | 0.18 | 0.00 |
| Pb97 | 3.46 | 1.86 −2.79 0.85 | 0.43 | 0.00 |
| Pb98 | 3.67 | −1.96 0.68 −3.03 | 0.25 | 0.31 |
| Na78 | 3.73 | −0.13 3.59 −1.01 | 0.08 | 0.00 |
| F44 | 3.77 | 2.19 −2.59 −1.65 | 0.13 | 0.00 |
| F57 | 3.83 | 1.59 −1.35 3.21 | 0.20 | 0.00 |
| Pb95 | 4.24 | 1.87 3.51 1.47 | 0.46 | 0.00 |
| F3 | 4.78 | −3.56 −1.89 2.58 | 0.36 | 0.00 |
| F5 | 4.94 | −0.47 0.61 −4.88 | 0.54 | 0.03 |
| F64 | 5.14 | 0.21 −2.11 −4.68 | 0.45 | 0.00 |

VASP's levels round the last filled one were these, in eV.

```
 spin component 1
 k-point     1 :       0.2300    0.2700   -0.3750
  band No.  band energies     occupation
    381      -0.5788      1.00000
    382      -0.5431      1.00000
    383      -0.5114      1.00000
    384      -0.4082      1.00000
    385      -0.1347      1.00000
    386      -0.0182      1.00000
    387       1.7166      0.00000
    388       1.8240      0.00000
    389       1.8760      0.00000
    390       2.0773      0.00000
    391       2.4548      0.00000
    392       2.5421      0.00000
 spin component 2
 k-point     1 :       0.2300    0.2700   -0.3750
  band No.  band energies     occupation
    374      -0.5864      1.00000
    375      -0.5663      1.00000
    376      -0.5438      1.00000
    377      -0.5063      1.00000
    378      -0.4045      1.00000
    379      -0.1392      1.00000
    380       0.6468      0.00000
    381       2.4397      0.00000
    382       2.5533      0.00000
    383       2.5645      0.00000
    384       2.7129      0.00000
    385       2.7949      0.00000
```

The mean potential at the atoms differs from the perfect cell's so that +0.093 eV is added to each, and the perfect cell's highest filled level, −0.242 eV, is taken away. The shares are from VASP's projections on the atoms.

| Spin | Band | Level (eV) | Filling | Atoms spanned | Largest shares |
|---|---|---|---|---|---|
| up | 385 | 0.20 | 1.00 | 8 | Pb97 26%, F13 16%, F73 12% |
| up | 386 | 0.32 | 1.00 | 6.5 | Pb98 33%, F47 13%, F54 12% |
| up | 387 | 2.05 | 0.00 | 2.2 | Mn86 66%, F8 11%, F46 10% |
| down | 379 | 0.20 | 1.00 | 8.1 | Pb97 26%, F13 16%, F73 12% |
| down | 380 | 0.98 | 0.00 | 5.1 | Pb98 37%, F47 17%, F54 14% |

VASP's potentials at the atoms were these, in eV.

```
       1 -62.2580       2 -62.0469       3 -82.9891       4 -82.8479       5 -83.0169
       6 -82.8414       7 -85.1687       8 -82.8209       9 -85.1387      10 -82.7477
      11 -82.8499      12 -82.9123      13 -80.2962      14 -83.9315      15 -82.7809
      16 -81.1972      17 -81.3869      18 -81.2848      19 -82.7653      20 -83.0296
      21 -83.1683      22 -82.8322      23 -82.5920      24 -82.4990      25 -82.2059
      26 -82.6651      27 -80.5902      28 -82.2644      29 -82.2946      30 -80.6812
      31 -82.6900      32 -84.9621      33 -82.4945      34 -85.1478      35 -81.3503
      36 -82.7264      37 -82.4412      38 -83.2322      39 -82.8321      40 -82.6171
      41 -83.1510      42 -82.6265      43 -84.9751      44 -82.7020      45 -84.9718
      46 -82.8812      47 -81.5424      48 -82.9501      49 -82.8877      50 -84.0024
      51 -82.7073      52 -81.3635      53 -80.6882      54 -81.8196      55 -82.6296
      56 -82.9874      57 -82.8545      58 -82.5796      59 -82.4824      60 -82.1148
      61 -82.2294      62 -82.3614      63 -82.8883      64 -82.0585      65 -81.9915
      66 -82.5937      67 -82.6480      68 -85.1884      69 -82.1655      70 -84.8707
      71 -82.9123      72 -82.4846      73 -80.1458      74 -82.9984      75 -51.1512
      76 -50.4861      77 -51.0544      78 -50.5506      79 -49.3847      80 -51.3543
      81 -50.3073      82 -50.3208      83 -50.7962      84 -91.8861      85 -91.6401
      86 -81.8074      87 -81.6313      88 -65.3526      89 -65.4379      90 -80.3020
      91 -80.2558      92 -80.3412      93-101.6385      94-101.3689      95-101.1836
      96-101.5899      97-100.5619      98-101.6405      99-101.6837     100-100.9604
```

The point-charge model gives +0.781 eV for the images. Beyond 5.07 Å the 57 far atoms' potentials differ from the model's by +0.142 V, with a scatter of 0.118 V. So E_corr = 0.781 − (−2)(0.142) = +1.065 eV.

E_defect − E_perfect = −1166.5640 − (−1215.3589) = 48.795 eV.

With the second sampling of k the same atoms gave this.

```
   1 F= -.11664769E+04 E0= -.11664769E+04  d E =-.160389E-15  mag=     7.0000
```

There the difference is −1166.4769 − (−1215.2737) = 48.797 eV. The error bar is √(0.002² + 0.235² + 0.007²), which is rounded to 0.24 eV.

Against the pure elements, with E_F = 0, E_f = 48.795 + (1.065) − (−3.278) + (−51.349) + (−2)(−0.234) = 2.26 ± 0.24 eV. It becomes 2.26 − (−4.61) + (−1.68) = 5.19 eV when fixed by the rival phases.

##### Charge −3

VASP printed this energy after each step of the relaxation, in eV, and then these last iterations.

```
   1 F= -.11600995E+04 E0= -.11600961E+04  d E =-.687238E-02  mag=     6.0000
   1 F= -.11637359E+04 E0= -.11637359E+04  d E =-.116374E+04  mag=     6.0000
   2 F= -.11650906E+04 E0= -.11650906E+04  d E =-.116509E+04  mag=     6.0000
   3 F= -.11651151E+04 E0= -.11651151E+04  d E =-.116512E+04  mag=     6.0000
   4 F= -.11654683E+04 E0= -.11654683E+04  d E =-.116547E+04  mag=     6.0000
   5 F= -.11657502E+04 E0= -.11657502E+04  d E =-.116575E+04  mag=     6.0000
   6 F= -.11660022E+04 E0= -.11660022E+04  d E =-.116600E+04  mag=     6.0000
   7 F= -.11660428E+04 E0= -.11660428E+04  d E =-.116604E+04  mag=     6.0000
   8 F= -.11661037E+04 E0= -.11661037E+04  d E =-.116610E+04  mag=     6.0000
   9 F= -.11661330E+04 E0= -.11661330E+04  d E =-.116613E+04  mag=     6.0000
  10 F= -.11661659E+04 E0= -.11661659E+04  d E =-.116617E+04  mag=     6.0000
  11 F= -.11661697E+04 E0= -.11661697E+04  d E =-.116617E+04  mag=     6.0000
  12 F= -.11661830E+04 E0= -.11661830E+04  d E =-.116618E+04  mag=     6.0000
  13 F= -.11661875E+04 E0= -.11661875E+04  d E =-.116619E+04  mag=     6.0000
  14 F= -.11661949E+04 E0= -.11661949E+04  d E =-.116619E+04  mag=     6.0000
  15 F= -.11661632E+04 E0= -.11661632E+04  d E =-.116616E+04  mag=     6.0000
  16 F= -.11661982E+04 E0= -.11661982E+04  d E =-.116620E+04  mag=     6.0000
  17 F= -.11662003E+04 E0= -.11662003E+04  d E =-.116620E+04  mag=     6.0000
  18 F= -.11659783E+04 E0= -.11659783E+04  d E =-.116598E+04  mag=     6.0000
  19 F= -.11661956E+04 E0= -.11661956E+04  d E =-.116620E+04  mag=     6.0000
  20 F= -.11661995E+04 E0= -.11661995E+04  d E =-.116620E+04  mag=     6.0000
  21 F= -.11661968E+04 E0= -.11661968E+04  d E =-.116620E+04  mag=     6.0000
   1 F= -.11661974E+04 E0= -.11661974E+04  d E =-.678612E-47  mag=     6.0000

       N       E                     dE             d eps       ncg     rms          rms(c)
DAV:   1    -0.116619738736E+04   -0.11662E+04   -0.15750E-05   848   0.721E-03    0.788E-03
DAV:   2    -0.116619738849E+04   -0.11344E-05   -0.42360E-06   816   0.569E-03    0.688E-03
DAV:   3    -0.116619738861E+04   -0.11393E-06   -0.16598E-06   800   0.285E-03
   1 F= -.11661974E+04 E0= -.11661974E+04  d E =-.678612E-47  mag=     6.0000

  free  energy   TOTEN  =     -1166.19738861 eV
  energy  without entropy=    -1166.19738861  energy(sigma->0) =    -1166.19738861
```

At this charge every ion could keep its nominal one. It started from the perfect crystal's positions, slightly shaken. In 23 steps F fell by 6.10 eV, E0 ended at −1166.1974 eV, and the largest force ended at 0.127 eV/Å. The cell's moment is 6.00 μB, against 6.00 without the defect. The relaxation and the second sampling of k took 67 min of wall time on 16 CPU cores.

Its atoms are C 1 to 2, F 3 to 74, Na 75 to 83, Si 84 to 85, Mn 86 to 87, Se 88 to 89, Pt 90 to 92 and Pb 93 to 100. These are the relaxed atoms nearest to the defect, and any others that moved far, with the moments that VASP found in their spheres.

| Atom | From the defect (Å) | Offset x, y, z (Å) | Moved (Å) | Moment (μB) |
|---|---|---|---|---|
| Na79 (the defect's) | 0.00 | 0.00 0.00 0.00 | 0.11 | 0.00 |
| F47 | 2.13 | −1.90 0.57 −0.78 | 0.35 | 0.00 |
| F13 | 2.16 | 1.99 −0.62 0.58 | 0.15 | 0.00 |
| F30 | 2.21 | 0.74 2.05 0.36 | 0.34 | 0.00 |
| F73 | 2.26 | −0.03 −2.25 −0.20 | 0.38 | 0.00 |
| F27 | 2.29 | −1.33 −0.14 1.86 | 0.84 | 0.00 |
| F35 | 2.37 | 0.19 −0.09 −2.36 | 0.52 | 0.00 |
| Na82 | 3.36 | 0.04 −2.33 −2.42 | 0.22 | 0.00 |
| Na81 | 3.36 | −3.29 0.08 0.69 | 0.34 | 0.00 |
| Pb97 | 3.47 | 1.84 −2.81 0.86 | 0.42 | 0.00 |
| Pb98 | 3.65 | −1.94 0.74 −2.99 | 0.25 | 0.00 |
| Na78 | 3.66 | −0.19 3.51 −1.00 | 0.09 | 0.00 |
| F44 | 3.77 | 2.20 −2.59 −1.63 | 0.11 | 0.00 |
| F57 | 3.84 | 1.59 −1.35 3.22 | 0.20 | 0.00 |
| Pb95 | 4.29 | 1.91 3.55 1.46 | 0.38 | 0.00 |
| F3 | 4.75 | −3.54 −1.93 2.51 | 0.35 | 0.00 |
| F5 | 4.92 | −0.39 0.56 −4.88 | 0.47 | 0.00 |
| F64 | 5.20 | 0.32 −2.16 −4.72 | 0.33 | 0.00 |

These pairs are much closer than any of their kind in the perfect crystal: Na–Na at 3.36 Å and Na–Na at 3.36 Å.

VASP's levels round the last filled one were these, in eV.

```
 spin component 1
 k-point     1 :       0.2300    0.2700   -0.3750
  band No.  band energies     occupation
    381      -0.5189      1.00000
    382      -0.4641      1.00000
    383      -0.4376      1.00000
    384      -0.3904      1.00000
    385      -0.1580      1.00000
    386       0.2490      1.00000
    387       1.7601      0.00000
    388       1.8310      0.00000
    389       1.9354      0.00000
    390       2.0116      0.00000
    391       2.4067      0.00000
    392       2.5232      0.00000
 spin component 2
 k-point     1 :       0.2300    0.2700   -0.3750
  band No.  band energies     occupation
    375      -0.5202      1.00000
    376      -0.4672      1.00000
    377      -0.4415      1.00000
    378      -0.4010      1.00000
    379      -0.1655      1.00000
    380       0.2387      1.00000
    381       2.3893      0.00000
    382       2.5094      0.00000
    383       2.5988      0.00000
    384       2.6256      0.00000
    385       2.7123      0.00000
    386       2.9186      0.00000
```

The mean potential at the atoms differs from the perfect cell's so that +0.064 eV is added to each, and the perfect cell's highest filled level, −0.242 eV, is taken away. The shares are from VASP's projections on the atoms.

| Spin | Band | Level (eV) | Filling | Atoms spanned | Largest shares |
|---|---|---|---|---|---|
| up | 385 | 0.15 | 1.00 | 8.5 | Pb97 25%, F13 14%, F73 12% |
| up | 386 | 0.56 | 1.00 | 6 | Pb98 28%, F47 23%, F54 14% |
| up | 387 | 2.07 | 0.00 | 2.1 | Mn87 66%, F44 11%, F10 8% |
| down | 379 | 0.14 | 1.00 | 8.6 | Pb97 25%, F13 14%, F73 12% |
| down | 380 | 0.55 | 1.00 | 6 | Pb98 28%, F47 23%, F54 15% |
| down | 381 | 2.70 | 0.00 | 4.7 | Pt92 34%, Pt91 28%, F63 6% |

VASP's potentials at the atoms were these, in eV.

```
       1 -62.3405       2 -62.1953       3 -82.8540       4 -82.9594       5 -82.6304
       6 -82.9052       7 -85.2397       8 -82.7093       9 -85.2119      10 -82.8855
      11 -82.9715      12 -82.4872      13 -80.3751      14 -83.8276      15 -82.5812
      16 -80.9491      17 -81.4277      18 -81.3913      19 -82.8627      20 -83.0081
      21 -83.1081      22 -82.9881      23 -82.5307      24 -82.6335      25 -82.3406
      26 -82.6509      27 -80.5553      28 -82.3430      29 -82.4360      30 -80.6491
      31 -82.7494      32 -85.1083      33 -82.4438      34 -85.2214      35 -80.3362
      36 -82.8096      37 -82.5887      38 -83.3180      39 -82.8353      40 -82.5016
      41 -83.2562      42 -82.6875      43 -85.1243      44 -82.8014      45 -85.0943
      46 -82.6537      47 -80.0462      48 -83.0398      49 -82.9274      50 -84.0785
      51 -82.7631      52 -81.4441      53 -80.7862      54 -80.6659      55 -82.6572
      56 -83.0767      57 -82.9447      58 -82.4887      59 -82.5132      60 -82.0547
      61 -82.1670      62 -82.4646      63 -82.9310      64 -82.0435      65 -81.9642
      66 -82.7063      67 -82.5903      68 -85.2619      69 -82.2821      70 -85.0141
      71 -83.0486      72 -82.4632      73 -80.1385      74 -83.0211      75 -51.0532
      76 -50.6309      77 -51.1807      78 -50.6741      79 -49.0720      80 -51.3971
      81 -50.1717      82 -50.1525      83 -50.8793      84 -92.0138      85 -91.6116
      86 -81.7287      87 -81.7032      88 -65.2040      89 -65.5272      90 -80.1839
      91 -80.3422      92 -80.4411      93-101.5897      94-101.4699      95-101.2668
      96-101.2381      97-100.6235      98-100.4673      99-101.7892     100-101.0002
```

The point-charge model gives +1.756 eV for the images. Beyond 5.07 Å the 57 far atoms' potentials differ from the model's by +0.076 V, with a scatter of 0.196 V. So E_corr = 1.756 − (−3)(0.076) = +1.984 eV.

E_defect − E_perfect = −1166.1974 − (−1215.3589) = 49.161 eV.

With the second sampling of k the same atoms gave this.

```
   1 F= -.11661124E+04 E0= -.11661124E+04  d E =-.619225E-22  mag=     6.0000
```

There the difference is −1166.1124 − (−1215.2737) = 49.161 eV. The error bar is √(0.000² + 0.588² + 0.009²), which is rounded to 0.59 eV.

Against the pure elements, with E_F = 0, E_f = 49.161 + (1.984) − (−3.278) + (−51.349) + (−3)(−0.234) = 3.78 ± 0.59 eV. It becomes 3.78 − (−4.61) + (−1.68) = 6.71 eV when fixed by the rival phases.

##### Its transition levels

Its lowest states cross where E_F = (2.26 − (−0.03))/2 = 1.14 eV, from 0 to −2 and E_F = (3.78 − (2.26))/1 = 1.52 eV, from −2 to −3. This leaves out charge −1, for which no run reached a usable energy, and which could add a level or replace one.

#### The Na-on-Pb antisite, on site Pb2

##### Charge +1

VASP printed this energy after each step of the relaxation, in eV, and then these last iterations.

```
   1 F= -.11592666E+04 E0= -.11592623E+04  d E =-.856525E-02  mag=     8.0000
   1 F= -.11599378E+04 E0= -.11599366E+04  d E =-.115994E+04  mag=     8.0000
   2 F= -.11606285E+04 E0= -.11606277E+04  d E =-.116063E+04  mag=     8.0000
   3 F= -.11608244E+04 E0= -.11608227E+04  d E =-.116082E+04  mag=     8.0000
   4 F= -.11609253E+04 E0= -.11609237E+04  d E =-.116093E+04  mag=     7.9998
   5 F= -.11609551E+04 E0= -.11609508E+04  d E =-.116096E+04  mag=     7.8282
   6 F= -.11610658E+04 E0= -.11610603E+04  d E =-.116107E+04  mag=     7.5986
   7 F= -.11610470E+04 E0= -.11610416E+04  d E =-.116105E+04  mag=     7.7166
   8 F= -.11578539E+04 E0= -.11578490E+04  d E =-.115785E+04  mag=     8.0000
   9 F= -.11609224E+04 E0= -.11609174E+04  d E =-.116092E+04  mag=     8.0000
  10 F= -.11610702E+04 E0= -.11610645E+04  d E =-.116107E+04  mag=     7.8383
  11 F= -.11610788E+04 E0= -.11610718E+04  d E =-.116108E+04  mag=     7.6411
  12 F= -.11610858E+04 E0= -.11610786E+04  d E =-.116109E+04  mag=     7.1742
  13 F= -.11603968E+04 E0= -.11603924E+04  d E =-.116040E+04  mag=     6.4812
  14 F= -.11611316E+04 E0= -.11611260E+04  d E =-.116113E+04  mag=     6.8460
  15 F= -.11611351E+04 E0= -.11611301E+04  d E =-.116114E+04  mag=     6.6438
  16 F= -.11610354E+04 E0= -.11610312E+04  d E =-.116104E+04  mag=     6.4400
  17 F= -.11599435E+04 E0= -.11599435E+04  d E =-.115994E+04  mag=     6.0000
  18 F= -.11611328E+04 E0= -.11611310E+04  d E =-.116113E+04  mag=     6.0000
  19 F= -.11599385E+04 E0= -.11599385E+04  d E =-.115994E+04  mag=     6.0000
  20 F= -.11610871E+04 E0= -.11610867E+04  d E =-.116109E+04  mag=     6.0000
  21 F= -.11611912E+04 E0= -.11611900E+04  d E =-.116119E+04  mag=     6.0000
  22 F= -.11612585E+04 E0= -.11612584E+04  d E =-.116126E+04  mag=     6.0000
  23 F= -.11613673E+04 E0= -.11613673E+04  d E =-.116137E+04  mag=     6.0000
  24 F= -.11614228E+04 E0= -.11614228E+04  d E =-.116142E+04  mag=     6.0000
  25 F= -.11614835E+04 E0= -.11614835E+04  d E =-.116148E+04  mag=     6.0000
  26 F= -.11615285E+04 E0= -.11615285E+04  d E =-.116153E+04  mag=     6.0000
  27 F= -.11615800E+04 E0= -.11615800E+04  d E =-.116158E+04  mag=     6.0000
  28 F= -.11616079E+04 E0= -.11616079E+04  d E =-.116161E+04  mag=     6.0000
  29 F= -.11616120E+04 E0= -.11616120E+04  d E =-.116161E+04  mag=     6.0000
  30 F= -.11616360E+04 E0= -.11616360E+04  d E =-.116164E+04  mag=     6.0000
  31 F= -.11616465E+04 E0= -.11616465E+04  d E =-.116165E+04  mag=     6.0000
  32 F= -.11616676E+04 E0= -.11616676E+04  d E =-.116167E+04  mag=     6.0000
  33 F= -.11616712E+04 E0= -.11616712E+04  d E =-.116167E+04  mag=     6.0000
  34 F= -.11616817E+04 E0= -.11616817E+04  d E =-.116168E+04  mag=     6.0000
  35 F= -.11616433E+04 E0= -.11616433E+04  d E =-.116164E+04  mag=     6.0000
  36 F= -.11616905E+04 E0= -.11616905E+04  d E =-.116169E+04  mag=     6.0000
  37 F= -.11616896E+04 E0= -.11616896E+04  d E =-.116169E+04  mag=     6.0000
  38 F= -.11616932E+04 E0= -.11616932E+04  d E =-.116169E+04  mag=     6.0000
  39 F= -.11617010E+04 E0= -.11617010E+04  d E =-.116170E+04  mag=     6.0000
  40 F= -.11617052E+04 E0= -.11617052E+04  d E =-.116171E+04  mag=     6.0000
  41 F= -.11617114E+04 E0= -.11617114E+04  d E =-.116171E+04  mag=     6.0000
  42 F= -.11617160E+04 E0= -.11617160E+04  d E =-.116172E+04  mag=     6.0000
  43 F= -.11617195E+04 E0= -.11617195E+04  d E =-.116172E+04  mag=     6.0000
  44 F= -.11617300E+04 E0= -.11617300E+04  d E =-.116173E+04  mag=     6.0000
  45 F= -.11617313E+04 E0= -.11617313E+04  d E =-.116173E+04  mag=     6.0000
  46 F= -.11617391E+04 E0= -.11617391E+04  d E =-.116174E+04  mag=     6.0000
  47 F= -.11617443E+04 E0= -.11617443E+04  d E =-.116174E+04  mag=     6.0000
  48 F= -.11617574E+04 E0= -.11617574E+04  d E =-.116176E+04  mag=     6.0000
  49 F= -.11617641E+04 E0= -.11617641E+04  d E =-.116176E+04  mag=     6.0000
  50 F= -.11617719E+04 E0= -.11617719E+04  d E =-.116177E+04  mag=     6.0000
  51 F= -.11616983E+04 E0= -.11616983E+04  d E =-.116170E+04  mag=     6.0000
  52 F= -.11617758E+04 E0= -.11617758E+04  d E =-.116178E+04  mag=     6.0000
  53 F= -.11617737E+04 E0= -.11617737E+04  d E =-.116177E+04  mag=     6.0000
  54 F= -.11617813E+04 E0= -.11617813E+04  d E =-.116178E+04  mag=     6.0000
  55 F= -.11617553E+04 E0= -.11617553E+04  d E =-.116176E+04  mag=     6.0000
  56 F= -.11617879E+04 E0= -.11617879E+04  d E =-.116179E+04  mag=     6.0000
  57 F= -.11617905E+04 E0= -.11617905E+04  d E =-.116179E+04  mag=     6.0000
  58 F= -.11617935E+04 E0= -.11617935E+04  d E =-.116179E+04  mag=     6.0000
  59 F= -.11616058E+04 E0= -.11616058E+04  d E =-.116161E+04  mag=     6.0000
   1 F= -.11617939E+04 E0= -.11617939E+04  d E =-.114164E-16  mag=     6.0000

       N       E                     dE             d eps       ncg     rms          rms(c)
DAV:   1    -0.116179388595E+04   -0.11618E+04   -0.29959E-04   808   0.470E-02    0.136E-02
DAV:   2    -0.116179389136E+04   -0.54034E-05   -0.67094E-05   816   0.274E-02    0.141E-02
DAV:   3    -0.116179389387E+04   -0.25131E-05   -0.26027E-05   796   0.151E-02
   1 F= -.11617939E+04 E0= -.11617939E+04  d E =-.114164E-16  mag=     6.0000

  free  energy   TOTEN  =     -1161.79389387 eV
  energy  without entropy=    -1161.79389387  energy(sigma->0) =    -1161.79389387
```

It has 2 holes more than the nominal charges would give. It started from the perfect crystal's positions, with the bonds round one or two ions bent to hold the extra charge, slightly shaken. In 61 steps F fell by 2.53 eV, E0 ended at −1161.7939 eV, and the largest force ended at 0.091 eV/Å. The cell's moment is 6.00 μB, against 6.00 without the defect. The relaxation and the second sampling of k took 287 min of wall time on 16 CPU cores.

Its atoms are C 1 to 2, F 3 to 74, Na 75 to 83, Si 84 to 85, Mn 86 to 87, Se 88 to 89, Pt 90 to 93 and Pb 94 to 100. These are the relaxed atoms nearest to the defect, and any others that moved far, with the moments that VASP found in their spheres.

| Atom | From the defect (Å) | Offset x, y, z (Å) | Moved (Å) | Moment (μB) |
|---|---|---|---|---|
| Na79 (the defect's) | 0.00 | 0.00 0.00 0.00 | 0.21 | 0.00 |
| F22 | 2.31 | −0.71 1.88 1.13 | 0.84 | 0.00 |
| F41 | 2.31 | 1.76 −0.69 −1.33 | 0.22 | 0.00 |
| F18 | 2.37 | −0.75 −1.01 −2.01 | 0.45 | 0.00 |
| F10 | 2.39 | −0.08 −2.36 0.36 | 0.15 | 0.01 |
| F36 | 2.42 | 0.03 1.91 −1.48 | 0.37 | 0.00 |
| F31 | 2.47 | −2.13 −0.96 0.79 | 0.25 | 0.01 |
| F11 | 2.53 | 0.30 −0.16 2.51 | 0.23 | 0.00 |
| F71 | 2.95 | 2.58 −0.64 1.29 | 0.12 | 0.00 |
| F51 | 3.00 | 2.14 2.09 0.00 | 0.09 | 0.00 |
| Mn87 | 3.38 | −1.76 −2.74 0.89 | 0.23 | 2.92 |
| Na83 | 3.63 | 1.29 2.66 2.10 | 0.61 | 0.00 |
| Se89 | 3.70 | 1.28 3.24 −1.25 | 0.14 | 0.00 |
| Na77 | 3.75 | 2.08 −3.09 0.46 | 0.17 | 0.00 |
| F4 | 3.82 | −3.15 1.89 1.03 | 0.97 | 0.00 |
| F20 | 4.01 | −3.24 −0.89 −2.19 | 0.36 | 0.00 |
| F6 | 4.59 | −0.75 3.61 2.74 | 0.75 | 0.00 |
| F12 | 4.93 | −0.71 −4.39 −2.12 | 0.79 | 0.00 |
| F19 | 5.53 | −3.19 3.65 2.65 | 0.75 | 0.00 |
| Pb95 | 5.77 | 1.06 2.80 −4.93 | 0.30 | 0.00 |
| Pt90 | 5.89 | −4.95 −1.61 −2.75 | 0.32 | 0.00 |
| F64 | 5.94 | −5.00 −2.92 −1.32 | 0.31 | 0.00 |
| F7 | 5.95 | −0.41 1.93 5.62 | 0.46 | 0.00 |
| F3 | 6.03 | −3.76 −2.74 −3.83 | 0.88 | 0.00 |

VASP's levels round the last filled one were these, in eV.

```
 spin component 1
 k-point     1 :       0.2300    0.2700   -0.3750
  band No.  band energies     occupation
    377      -0.5686      1.00000
    378      -0.4726      1.00000
    379      -0.4564      1.00000
    380      -0.4284      1.00000
    381      -0.4017      1.00000
    382      -0.3837      1.00000
    383       0.7446      0.00000
    384       1.5809      0.00000
    385       1.7669      0.00000
    386       1.8529      0.00000
    387       1.9342      0.00000
    388       2.2907      0.00000
 spin component 2
 k-point     1 :       0.2300    0.2700   -0.3750
  band No.  band energies     occupation
    371      -0.5704      1.00000
    372      -0.4725      1.00000
    373      -0.4590      1.00000
    374      -0.4291      1.00000
    375      -0.4036      1.00000
    376      -0.3851      1.00000
    377       0.7954      0.00000
    378       2.2740      0.00000
    379       2.4137      0.00000
    380       2.4921      0.00000
    381       2.7285      0.00000
    382       2.7961      0.00000
```

The mean potential at the atoms differs from the perfect cell's so that +0.241 eV is added to each, and the perfect cell's highest filled level, −0.242 eV, is taken away. The shares are from VASP's projections on the atoms.

| Spin | Band | Level (eV) | Filling | Atoms spanned | Largest shares |
|---|---|---|---|---|---|
| up | 382 | 0.10 | 1.00 | 3.7 | Pt92 48%, F25 12%, F28 11% |
| up | 383 | 1.23 | 0.00 | 6.2 | Pb100 34%, F18 12%, F52 10% |
| up | 384 | 2.06 | 0.00 | 2.7 | Mn87 59%, F69 10%, F62 10% |
| down | 376 | 0.10 | 1.00 | 3.6 | Pt92 49%, F25 12%, F28 11% |
| down | 377 | 1.28 | 0.00 | 5.3 | Pb100 38%, F18 13%, F52 11% |

VASP's potentials at the atoms were these, in eV.

```
       1 -62.0143       2 -61.8560       3 -83.6106       4 -82.3002       5 -83.0287
       6 -82.7389       7 -84.9293       8 -82.7057       9 -84.9547      10 -82.4851
      11 -82.4341      12 -82.5003      13 -82.8407      14 -84.5433      15 -82.9346
      16 -81.4028      17 -81.6068      18 -82.4701      19 -82.5379      20 -83.4138
      21 -82.8825      22 -82.3031      23 -82.3058      24 -82.3265      25 -81.9244
      26 -82.4923      27 -83.2216      28 -81.9252      29 -81.8808      30 -82.4461
      31 -82.4421      32 -84.8649      33 -82.3668      34 -84.9035      35 -83.0607
      36 -82.2938      37 -82.3460      38 -82.7762      39 -82.9269      40 -82.6803
      41 -82.4104      42 -82.7198      43 -84.7956      44 -82.6809      45 -84.7578
      46 -82.7410      47 -82.8284      48 -82.2019      49 -82.7032      50 -83.6296
      51 -82.6181      52 -82.7266      53 -81.4667      54 -81.5160      55 -82.6360
      56 -83.0511      57 -83.3659      58 -82.4651      59 -82.4513      60 -82.4734
      61 -82.1000      62 -83.0948      63 -82.4103      64 -82.0879      65 -82.1468
      66 -82.5826      67 -82.6838      68 -84.9515      69 -82.8612      70 -84.7264
      71 -82.3603      72 -84.2290      73 -82.4183      74 -83.4524      75 -51.2377
      76 -50.8099      77 -50.6453      78 -50.8434      79 -50.7910      80 -51.1584
      81 -50.5614      82 -50.5697      83 -50.8260      84 -91.5254      85 -91.7232
      86 -81.6930      87 -81.8747      88 -65.9225      89 -64.9887      90 -80.4053
      91 -80.3875      92 -80.1588      93 -80.0256      94-101.4805      95-101.3885
      96-101.5605      97-101.7329      98-101.5272      99-101.9944     100-102.8314
```

F72, 7.9 Å away, lies 1.6 V from the far atoms' median. So the alignment leaves out Se88 and F72.

The point-charge model gives +0.195 eV for the images. Beyond 5.07 Å the 55 remaining far atoms' potentials differ from the model's by +0.313 V, with a scatter of 0.279 V. So E_corr = 0.195 − (+1)(0.313) = −0.118 eV.

E_defect − E_perfect = −1161.7939 − (−1215.3589) = 53.565 eV.

With the second sampling of k the same atoms gave this.

```
   1 F= -.11617125E+04 E0= -.11617125E+04  d E =-.193313E-34  mag=     6.0000
```

There the difference is −1161.7125 − (−1215.2737) = 53.561 eV. The error bar is √(0.004² + 0.279² + 0.006²), which is rounded to 0.28 eV.

Against the pure elements, with E_F = 0, E_f = 53.565 + (−0.118) − (−3.278) + (−55.900) + (+1)(−0.234) = 0.59 ± 0.28 eV. It becomes 0.59 − (−4.61) + (−4.56) = 0.64 eV when fixed by the rival phases.

Another start, started with one Pb oxidised by two, ended at nearly the same energy, in 69 min of wall time on 16 CPU cores.

```
1 F= -.11617786E+04 E0= -.11617786E+04  d E =-.107260E-20  mag=     6.0000
```

##### Charge 0

VASP printed this energy after each step of the relaxation, in eV, and then these last iterations.

```
   1 F= -.11606350E+04 E0= -.11606294E+04  d E =-.112505E-01  mag=     6.0375
   1 F= -.11610338E+04 E0= -.11610321E+04  d E =-.116103E+04  mag=     6.9915
   2 F= -.11612018E+04 E0= -.11612018E+04  d E =-.116120E+04  mag=     4.8672
   1 F= -.11613371E+04 E0= -.11613334E+04  d E =-.751774E-02  mag=     5.6035
   1 F= -.11615854E+04 E0= -.11615814E+04  d E =-.803952E-02  mag=     5.4289
   1 F= -.11615765E+04 E0= -.11615741E+04  d E =-.476745E-02  mag=     4.9976
   1 F= -.11616362E+04 E0= -.11616341E+04  d E =-.419867E-02  mag=     5.1065
   1 F= -.11616430E+04 E0= -.11616412E+04  d E =-.360673E-02  mag=     4.9995
   1 F= -.11616688E+04 E0= -.11616685E+04  d E =-.578638E-03  mag=     5.0000
   1 F= -.11616616E+04 E0= -.11616616E+04  d E =-.389515E-26  mag=     6.9985
   1 F= -.11616971E+04 E0= -.11616971E+04  d E =-.404065E-13  mag=     7.0000
   1 F= -.11617007E+04 E0= -.11617007E+04  d E =-.154236E-09  mag=     7.0000
   1 F= -.11617098E+04 E0= -.11617098E+04  d E =-.631789E-13  mag=     7.0008

       N       E                     dE             d eps       ncg     rms          rms(c)
...
DAV:   9    -0.116171250359E+04    0.35446E-02   -0.64160E-03  1904   0.347E-01    0.212E-01
DAV:  10    -0.116171092846E+04    0.15751E-02   -0.36262E-03  2120   0.274E-01    0.112E-01
DAV:  11    -0.116171043006E+04    0.49839E-03   -0.22865E-03  1888   0.177E-01    0.842E-02
DAV:  12    -0.116171017499E+04    0.25507E-03   -0.34251E-04   920   0.859E-02    0.535E-02
DAV:  13    -0.116170983749E+04    0.33750E-03   -0.53863E-04  1072   0.137E-01    0.401E-02
DAV:  14    -0.116170980943E+04    0.28065E-04   -0.56863E-04  1008   0.780E-02
   1 F= -.11617098E+04 E0= -.11617098E+04  d E =-.631789E-13  mag=     7.0008

  free  energy   TOTEN  =     -1161.70980943 eV
  energy  without entropy=    -1161.70980943  energy(sigma->0) =    -1161.70980943
```

It has 1 hole more than the nominal charges would give. It started from PET-MAD's structure, with the bonds round one or two ions bent to hold the extra charge, slightly shaken. In 13 steps F fell by 1.07 eV, E0 ended at −1161.7098 eV, and the largest force ended at 0.196 eV/Å. The cell's moment is 7.00 μB, against 6.00 without the defect. The relaxation and the second sampling of k took 201 min of wall time on 16 CPU cores.

Its atoms are C 1 to 2, F 3 to 74, Na 75 to 83, Si 84 to 85, Mn 86 to 87, Se 88 to 89, Pt 90 to 93 and Pb 94 to 100. These are the relaxed atoms nearest to the defect, and any others that moved far, with the moments that VASP found in their spheres.

| Atom | From the defect (Å) | Offset x, y, z (Å) | Moved (Å) | Moment (μB) |
|---|---|---|---|---|
| Na79 (the defect's) | 0.00 | 0.00 0.00 0.00 | 0.07 | 0.00 |
| F18 | 2.30 | −0.73 −0.90 −1.99 | 0.21 | 0.19 |
| F36 | 2.36 | 0.14 1.90 −1.39 | 0.26 | 0.00 |
| F41 | 2.39 | 1.84 −0.55 −1.43 | 0.05 | 0.01 |
| F11 | 2.43 | 0.40 −0.40 2.36 | 0.28 | 0.00 |
| F31 | 2.48 | −2.06 −1.12 0.82 | 0.07 | 0.01 |
| F10 | 2.48 | 0.04 −2.46 0.34 | 0.05 | 0.01 |
| F22 | 2.49 | −0.06 2.09 1.35 | 0.27 | 0.00 |
| F4 | 2.81 | −2.27 1.56 0.58 | 0.11 | 0.00 |
| F71 | 3.07 | 2.72 −0.80 1.17 | 0.10 | 0.00 |
| F51 | 3.25 | 2.44 2.14 −0.19 | 0.11 | 0.00 |
| Mn87 | 3.42 | −1.62 −2.88 0.89 | 0.09 | 2.93 |
| Si84 | 3.51 | −1.63 2.60 1.71 | 0.11 | 0.00 |
| Na75 | 3.63 | −3.60 0.15 −0.42 | 0.14 | 0.00 |
| Pb100 | 4.25 | −1.43 −2.58 −3.07 | 0.15 | 0.26 |
| F52 | 6.32 | −0.98 −4.17 −4.65 | 0.32 | 0.17 |

VASP's levels round the last filled one were these, in eV.

```
 spin component 1
 k-point     1 :       0.2300    0.2700   -0.3750
  band No.  band energies     occupation
    378      -0.5497      1.00000
    379      -0.5228      1.00000
    380      -0.4878      1.00000
    381      -0.4536      1.00000
    382      -0.3944      1.00000
    383      -0.3328      1.00000
    384       1.6467      0.00000
    385       1.7834      0.00000
    386       1.9497      0.00000
    387       1.9601      0.00000
    388       2.3502      0.00000
    389       2.4728      0.00000
 spin component 2
 k-point     1 :       0.2300    0.2700   -0.3750
  band No.  band energies     occupation
    371      -0.6080      1.00000
    372      -0.5154      1.00000
    373      -0.4840      1.00000
    374      -0.4512      1.00000
    375      -0.3940      1.00000
    376      -0.3338      1.00000
    377      -0.0371      0.00000
    378       2.3485      0.00000
    379       2.4834      0.00000
    380       2.5163      0.00000
    381       2.7142      0.00000
    382       2.8212      0.00000
```

The mean potential at the atoms differs from the perfect cell's so that +0.196 eV is added to each, and the perfect cell's highest filled level, −0.242 eV, is taken away. The shares are from VASP's projections on the atoms.

| Spin | Band | Level (eV) | Filling | Atoms spanned | Largest shares |
|---|---|---|---|---|---|
| up | 383 | 0.10 | 1.00 | 3.2 | Pt93 53%, F37 11%, F11 9% |
| up | 384 | 2.08 | 0.00 | 2.2 | Mn87 65%, F69 10%, F62 10% |
| down | 376 | 0.10 | 1.00 | 3.1 | Pt93 54%, F37 11%, F11 9% |
| down | 377 | 0.40 | 0.00 | 6.2 | Pb100 31%, F18 19%, F52 16% |

E_defect − E_perfect = −1161.7098 − (−1215.3589) = 53.649 eV.

With the second sampling of k the same atoms gave this.

```
   1 F= -.11616309E+04 E0= -.11616309E+04  d E =-.185561E-28  mag=     7.0000
```

There the difference is −1161.6309 − (−1215.2737) = 53.643 eV. The error bar is √(0.006² + 0.041²), which is rounded to 0.04 eV.

Against the pure elements, with E_F = 0, E_f = 53.649 − (−3.278) + (−55.900) = 1.03 ± 0.04 eV. It becomes 1.03 − (−4.61) + (−4.56) = 1.08 eV when fixed by the rival phases.

##### Charge −1

VASP printed this energy after each step of the relaxation, in eV, and then these last iterations.

```
   1 F= -.11614776E+04 E0= -.11614776E+04  d E =-.342679E-27  mag=     6.0000
   1 F= -.11615261E+04 E0= -.11615261E+04  d E =-.116153E+04  mag=     6.0000
   2 F= -.11618704E+04 E0= -.11618704E+04  d E =-.116187E+04  mag=     5.9997
   3 F= -.11619222E+04 E0= -.11619222E+04  d E =-.116192E+04  mag=     5.9999
   4 F= -.11619727E+04 E0= -.11619727E+04  d E =-.116197E+04  mag=     5.9999
   5 F= -.11619792E+04 E0= -.11619792E+04  d E =-.116198E+04  mag=     5.9999
   6 F= -.11620036E+04 E0= -.11620036E+04  d E =-.116200E+04  mag=     6.0000
   7 F= -.11620151E+04 E0= -.11620151E+04  d E =-.116202E+04  mag=     6.0001
   8 F= -.11620233E+04 E0= -.11620233E+04  d E =-.116202E+04  mag=     5.9997
   9 F= -.11620261E+04 E0= -.11620261E+04  d E =-.116203E+04  mag=     6.0002
  10 F= -.11620284E+04 E0= -.11620284E+04  d E =-.116203E+04  mag=     6.0001
  11 F= -.11620305E+04 E0= -.11620305E+04  d E =-.116203E+04  mag=     6.0001
  12 F= -.11620360E+04 E0= -.11620360E+04  d E =-.116204E+04  mag=     5.9998
  13 F= -.11620407E+04 E0= -.11620407E+04  d E =-.116204E+04  mag=     6.0003
  14 F= -.11620440E+04 E0= -.11620440E+04  d E =-.116204E+04  mag=     5.9998
  15 F= -.11620479E+04 E0= -.11620479E+04  d E =-.116205E+04  mag=     6.0000
  16 F= -.11620532E+04 E0= -.11620532E+04  d E =-.116205E+04  mag=     6.0001
  17 F= -.11620574E+04 E0= -.11620574E+04  d E =-.116206E+04  mag=     6.0001
  18 F= -.11620577E+04 E0= -.11620577E+04  d E =-.116206E+04  mag=     6.0001
  19 F= -.11620626E+04 E0= -.11620626E+04  d E =-.116206E+04  mag=     5.9998
  20 F= -.11620662E+04 E0= -.11620662E+04  d E =-.116207E+04  mag=     6.0001
  21 F= -.11620689E+04 E0= -.11620689E+04  d E =-.116207E+04  mag=     6.0000
  22 F= -.11620725E+04 E0= -.11620725E+04  d E =-.116207E+04  mag=     5.9999
  23 F= -.11620734E+04 E0= -.11620734E+04  d E =-.116207E+04  mag=     6.0000
  24 F= -.11620757E+04 E0= -.11620757E+04  d E =-.116208E+04  mag=     6.0001
  25 F= -.11620769E+04 E0= -.11620769E+04  d E =-.116208E+04  mag=     6.0000
  26 F= -.11620803E+04 E0= -.11620803E+04  d E =-.116208E+04  mag=     6.0000
  27 F= -.11620817E+04 E0= -.11620817E+04  d E =-.116208E+04  mag=     6.0001
  28 F= -.11620841E+04 E0= -.11620841E+04  d E =-.116208E+04  mag=     5.9999
   1 F= -.11620852E+04 E0= -.11620852E+04  d E =-.101299E-17  mag=     6.0000

       N       E                     dE             d eps       ncg     rms          rms(c)
...
DAV:   4    -0.116208438540E+04    0.52184E-01   -0.14413E-01  1876   0.151E+00    0.400E-01
DAV:   5    -0.116208803298E+04   -0.36476E-02   -0.54241E-02  1784   0.523E-01    0.416E-01
DAV:   6    -0.116208587541E+04    0.21576E-02   -0.10288E-02  1800   0.287E-01    0.181E-01
DAV:   7    -0.116208571523E+04    0.16018E-03   -0.22042E-03  1872   0.116E-01    0.130E-01
DAV:   8    -0.116208534181E+04    0.37341E-03   -0.33878E-04   944   0.121E-01    0.731E-02
DAV:   9    -0.116208517078E+04    0.17104E-03   -0.89654E-04  1320   0.107E-01
   1 F= -.11620852E+04 E0= -.11620852E+04  d E =-.101299E-17  mag=     6.0000

  free  energy   TOTEN  =     -1162.08517078 eV
  energy  without entropy=    -1162.08517078  energy(sigma->0) =    -1162.08517078
```

At this charge every ion could keep its nominal one. It started from the perfect crystal's positions, slightly shaken. In 30 steps F fell by 0.61 eV, E0 ended at −1162.0852 eV, and the largest force ended at 0.052 eV/Å. The cell's moment is 6.00 μB, against 6.00 without the defect. The relaxation and the second sampling of k took 70 min of wall time on 16 CPU cores.

Its atoms are C 1 to 2, F 3 to 74, Na 75 to 83, Si 84 to 85, Mn 86 to 87, Se 88 to 89, Pt 90 to 93 and Pb 94 to 100. These are the relaxed atoms nearest to the defect, and any others that moved far, with the moments that VASP found in their spheres.

| Atom | From the defect (Å) | Offset x, y, z (Å) | Moved (Å) | Moment (μB) |
|---|---|---|---|---|
| Na79 (the defect's) | 0.00 | 0.00 0.00 0.00 | 0.13 | 0.00 |
| F18 | 2.19 | −1.21 −0.68 −1.69 | 0.40 | 0.00 |
| F41 | 2.33 | 1.73 −0.47 −1.48 | 0.09 | 0.00 |
| F11 | 2.39 | 0.33 −0.40 2.33 | 0.23 | 0.00 |
| F22 | 2.40 | −0.15 2.04 1.26 | 0.33 | 0.00 |
| F36 | 2.42 | 0.09 1.94 −1.43 | 0.25 | 0.00 |
| F10 | 2.49 | −0.05 −2.47 0.33 | 0.03 | 0.01 |
| F31 | 2.58 | −2.07 −1.11 1.07 | 0.29 | 0.01 |
| F4 | 2.95 | −2.42 1.58 0.58 | 0.21 | 0.00 |
| F71 | 2.96 | 2.63 −0.83 1.08 | 0.09 | 0.00 |
| F51 | 3.22 | 2.38 2.16 −0.22 | 0.13 | 0.00 |
| Na75 | 3.35 | −3.30 −0.07 −0.55 | 0.57 | 0.00 |
| Mn87 | 3.48 | −1.68 −2.88 0.99 | 0.12 | 2.91 |
| Si84 | 3.53 | −1.69 2.61 1.67 | 0.11 | 0.00 |
| F6 | 4.69 | −0.94 3.60 2.86 | 0.41 | 0.00 |

These pairs are much closer than any of their kind in the perfect crystal: Na–Na at 3.35 Å.

VASP's levels round the last filled one were these, in eV.

```
 spin component 1
 k-point     1 :       0.2300    0.2700   -0.3750
  band No.  band energies     occupation
    378      -0.5413      1.00000
    379      -0.5073      1.00000
    380      -0.4791      1.00000
    381      -0.4565      1.00000
    382      -0.4288      1.00000
    383      -0.3786      1.00000
    384       1.7491      0.00000
    385       1.9163      0.00000
    386       1.9195      0.00000
    387       2.1010      0.00000
    388       2.4363      0.00000
    389       2.6161      0.00000
 spin component 2
 k-point     1 :       0.2300    0.2700   -0.3750
  band No.  band energies     occupation
    372      -0.5447      1.00000
    373      -0.5084      1.00000
    374      -0.4829      1.00000
    375      -0.4578      1.00000
    376      -0.4304      1.00000
    377      -0.3806      1.00000
    378       2.4127      0.00000
    379       2.6053      0.00000
    380       2.6665      0.00000
    381       2.7689      0.00000
    382       2.7885      0.00000
    383       2.7984      0.00000
```

The mean potential at the atoms differs from the perfect cell's so that +0.161 eV is added to each, and the perfect cell's highest filled level, −0.242 eV, is taken away. The shares are from VASP's projections on the atoms.

| Spin | Band | Level (eV) | Filling | Atoms spanned | Largest shares |
|---|---|---|---|---|---|
| up | 383 | 0.02 | 1.00 | 3.8 | Pt93 49%, F37 10%, F11 8% |
| up | 384 | 2.15 | 0.00 | 2.2 | Mn86 66%, F8 11%, F46 10% |
| down | 377 | 0.02 | 1.00 | 3.8 | Pt93 48%, F37 10%, F11 8% |
| down | 378 | 2.82 | 0.00 | 3.1 | Pt90 55%, F20 9%, F3 8% |

VASP's potentials at the atoms were these, in eV.

```
       1 -62.1318       2 -62.1066       3 -83.0191       4 -82.2029       5 -83.0234
       6 -82.6549       7 -85.0664       8 -82.7205       9 -85.0064      10 -82.3076
      11 -82.4813      12 -82.8793      13 -82.9063      14 -83.9453      15 -82.9673
      16 -81.4471      17 -81.3649      18 -80.5861      19 -82.5789      20 -83.1797
      21 -83.0899      22 -82.2865      23 -82.4585      24 -82.2413      25 -82.0948
      26 -82.5983      27 -82.6659      28 -82.1213      29 -81.9676      30 -82.5131
      31 -82.3150      32 -85.0111      33 -82.4748      34 -85.0336      35 -82.7182
      36 -82.4789      37 -82.2911      38 -82.8367      39 -82.9052      40 -82.7328
      41 -82.3840      42 -82.8462      43 -85.0439      44 -82.6074      45 -84.9930
      46 -82.7053      47 -82.8119      48 -82.2926      49 -82.8381      50 -83.7972
      51 -82.8147      52 -81.3361      53 -81.3309      54 -81.3677      55 -82.5866
      56 -82.9399      57 -83.0691      58 -82.6000      59 -82.3182      60 -82.3734
      61 -82.1542      62 -82.5693      63 -82.6171      64 -82.2108      65 -82.1908
      66 -82.2774      67 -82.6870      68 -85.0623      69 -82.3901      70 -85.0239
      71 -82.5776      72 -82.6423      73 -82.3632      74 -82.8840      75 -51.1327
      76 -50.7827      77 -50.7471      78 -50.7718      79 -50.6112      80 -51.2659
      81 -50.8952      82 -51.0100      83 -50.7293      84 -91.5406      85 -91.7695
      86 -81.7387      87 -81.5719      88 -65.3517      89 -65.1475      90 -80.2983
      91 -80.2340      92 -80.1350      93 -80.0832      94-101.5905      95-101.6418
      96-101.4669      97-101.6553      98-101.3683      99-101.7264     100-101.2807
```

The point-charge model gives +0.195 eV for the images. Beyond 5.07 Å the 58 far atoms' potentials differ from the model's by +0.151 V, with a scatter of 0.101 V. So E_corr = 0.195 − (−1)(0.151) = +0.346 eV.

E_defect − E_perfect = −1162.0852 − (−1215.3589) = 53.274 eV.

With the second sampling of k the same atoms gave this.

```
   1 F= -.11620009E+04 E0= -.11620009E+04  d E =-.304725E-68  mag=     6.0002
```

There the difference is −1162.0009 − (−1215.2737) = 53.273 eV. The error bar is √(0.001² + 0.101² + 0.003²), which is rounded to 0.10 eV.

Against the pure elements, with E_F = 0, E_f = 53.274 + (0.346) − (−3.278) + (−55.900) + (−1)(−0.234) = 1.23 ± 0.10 eV. It becomes 1.23 − (−4.61) + (−4.56) = 1.29 eV when fixed by the rival phases.

##### Its transition levels

Its lowest states cross where E_F = (1.23 − (0.59))/2 = 0.32 eV, from +1 to −1.

#### The Na-on-C antisite, on site C1

##### Charge 0

VASP printed this energy after each step of the relaxation, in eV, and then these last iterations.

```
   1 F= -.12021326E+04 E0= -.12021294E+04  d E =-.638357E-02  mag=     7.0000
   1 F= -.12030971E+04 E0= -.12030929E+04  d E =-.120310E+04  mag=     7.0000
   2 F= -.12047463E+04 E0= -.12047420E+04  d E =-.120475E+04  mag=     7.0000
   3 F= -.12046121E+04 E0= -.12046105E+04  d E =-.120461E+04  mag=     7.0000
   4 F= -.12051575E+04 E0= -.12051559E+04  d E =-.120516E+04  mag=     7.0000
   5 F= -.12053020E+04 E0= -.12053014E+04  d E =-.120530E+04  mag=     6.9999
   6 F= -.12052809E+04 E0= -.12052799E+04  d E =-.120528E+04  mag=     7.0000
   7 F= -.12053292E+04 E0= -.12053285E+04  d E =-.120533E+04  mag=     6.9999
   8 F= -.12053679E+04 E0= -.12053670E+04  d E =-.120537E+04  mag=     7.0000
   9 F= -.12053738E+04 E0= -.12053722E+04  d E =-.120537E+04  mag=     7.0000
  10 F= -.12054133E+04 E0= -.12054126E+04  d E =-.120541E+04  mag=     6.9999
  11 F= -.12054051E+04 E0= -.12054051E+04  d E =-.120541E+04  mag=     6.9997
  12 F= -.12054731E+04 E0= -.12054731E+04  d E =-.120547E+04  mag=     6.9998
  13 F= -.12054663E+04 E0= -.12054659E+04  d E =-.120547E+04  mag=     6.9995
  14 F= -.12055530E+04 E0= -.12055528E+04  d E =-.120555E+04  mag=     6.9991
  15 F= -.12055911E+04 E0= -.12055911E+04  d E =-.120559E+04  mag=     6.9999
  16 F= -.12056782E+04 E0= -.12056782E+04  d E =-.120568E+04  mag=     7.0000
  17 F= -.12057484E+04 E0= -.12057484E+04  d E =-.120575E+04  mag=     7.0000
  18 F= -.12057908E+04 E0= -.12057908E+04  d E =-.120579E+04  mag=     7.0000
  19 F= -.12058372E+04 E0= -.12058372E+04  d E =-.120584E+04  mag=     7.0000
  20 F= -.12058648E+04 E0= -.12058648E+04  d E =-.120586E+04  mag=     7.0000
  21 F= -.12058933E+04 E0= -.12058933E+04  d E =-.120589E+04  mag=     7.0000
  22 F= -.12059105E+04 E0= -.12059105E+04  d E =-.120591E+04  mag=     7.0000
  23 F= -.12059173E+04 E0= -.12059173E+04  d E =-.120592E+04  mag=     7.0000
  24 F= -.12059289E+04 E0= -.12059289E+04  d E =-.120593E+04  mag=     7.0000
  25 F= -.12059441E+04 E0= -.12059441E+04  d E =-.120594E+04  mag=     7.0000
  26 F= -.12059556E+04 E0= -.12059556E+04  d E =-.120596E+04  mag=     7.0000
  27 F= -.12059656E+04 E0= -.12059656E+04  d E =-.120597E+04  mag=     7.0000
  28 F= -.12058833E+04 E0= -.12058833E+04  d E =-.120588E+04  mag=     7.0000
  29 F= -.12059726E+04 E0= -.12059726E+04  d E =-.120597E+04  mag=     7.0000
  30 F= -.12059866E+04 E0= -.12059866E+04  d E =-.120599E+04  mag=     7.0000
  31 F= -.12059968E+04 E0= -.12059968E+04  d E =-.120600E+04  mag=     7.0000
  32 F= -.12060115E+04 E0= -.12060115E+04  d E =-.120601E+04  mag=     7.0000
  33 F= -.12059948E+04 E0= -.12059948E+04  d E =-.120599E+04  mag=     7.0000
  34 F= -.12060143E+04 E0= -.12060143E+04  d E =-.120601E+04  mag=     7.0000
  35 F= -.12056058E+04 E0= -.12056058E+04  d E =-.120561E+04  mag=     7.0000
  36 F= -.12060182E+04 E0= -.12060182E+04  d E =-.120602E+04  mag=     7.0000
  37 F= -.12059758E+04 E0= -.12059758E+04  d E =-.120598E+04  mag=     7.0000
  38 F= -.12060230E+04 E0= -.12060230E+04  d E =-.120602E+04  mag=     7.0000
  39 F= -.12060285E+04 E0= -.12060285E+04  d E =-.120603E+04  mag=     7.0000
  40 F= -.12060390E+04 E0= -.12060390E+04  d E =-.120604E+04  mag=     7.0000
  41 F= -.12057419E+04 E0= -.12057419E+04  d E =-.120574E+04  mag=     7.0000
   1 F= -.12060399E+04 E0= -.12060399E+04  d E =-.998727E-12  mag=     7.0000

       N       E                     dE             d eps       ncg     rms          rms(c)
DAV:   1    -0.120603996550E+04   -0.12060E+04   -0.23469E-03   952   0.905E-02    0.182E-01
DAV:   2    -0.120603990723E+04    0.58261E-04   -0.37500E-04   848   0.555E-02    0.138E-01
DAV:   3    -0.120603993894E+04   -0.31701E-04   -0.12719E-04   824   0.310E-02
   1 F= -.12060399E+04 E0= -.12060399E+04  d E =-.998727E-12  mag=     7.0000

  free  energy   TOTEN  =     -1206.03993894 eV
  energy  without entropy=    -1206.03993894  energy(sigma->0) =    -1206.03993894
```

It has 3 holes more than the nominal charges would give. It started from PET-MAD's structure, with the bonds round one or two ions bent to hold the extra charge, slightly shaken. In 43 steps F fell by 3.91 eV, E0 ended at −1206.0399 eV, and the largest force ended at 0.231 eV/Å. The cell's moment is 7.00 μB, against 6.00 without the defect. The relaxation and the second sampling of k took 218 min of wall time on 16 CPU cores.

Its atoms are C 1, F 2 to 73, Na 74 to 82, Si 83 to 84, Mn 85 to 86, Se 87 to 88, Pt 89 to 92 and Pb 93 to 100. These are the relaxed atoms nearest to the defect, and any others that moved far, with the moments that VASP found in their spheres.

| Atom | From the defect (Å) | Offset x, y, z (Å) | Moved (Å) | Moment (μB) |
|---|---|---|---|---|
| Na74 (the defect's) | 0.00 | 0.00 0.00 0.00 | 0.75 | 0.00 |
| F67 | 2.15 | −1.32 −1.35 1.04 | 0.77 | 0.51 |
| F8 | 2.19 | 1.15 −0.49 −1.80 | 1.13 | 0.00 |
| F33 | 2.23 | −0.15 2.10 −0.73 | 1.18 | 0.00 |
| F71 | 2.36 | 1.74 −0.54 1.50 | 0.09 | 0.00 |
| F6 | 2.59 | −1.95 0.26 −1.68 | 0.94 | 0.00 |
| F73 | 2.98 | 2.62 1.41 0.10 | 0.14 | 0.00 |
| F47 | 3.03 | −2.52 1.18 1.20 | 0.42 | 0.01 |
| Pb93 | 3.45 | −1.30 2.10 −2.41 | 0.79 | 0.00 |
| F53 | 3.63 | 0.83 −3.35 1.12 | 0.20 | 0.01 |
| F55 | 3.69 | −1.56 −3.34 0.20 | 0.26 | 0.13 |
| Se87 | 3.75 | 3.33 0.60 1.62 | 0.09 | 0.00 |
| F64 | 3.76 | −0.08 1.19 3.57 | 0.23 | 0.00 |
| F16 | 3.80 | 0.29 1.49 −3.49 | 1.01 | 0.00 |
| Pb99 | 3.88 | 3.27 −0.21 −2.08 | 0.59 | 0.00 |
| F63 | 4.10 | 0.58 3.88 1.20 | 0.34 | 0.00 |
| F15 | 4.54 | −3.25 2.54 −1.89 | 0.44 | 0.01 |
| F60 | 4.88 | 3.82 −2.65 −1.48 | 0.34 | 0.00 |
| F65 | 4.89 | 2.14 −2.25 −3.77 | 0.76 | 0.00 |
| F5 | 4.96 | −2.46 1.22 −4.12 | 0.34 | 0.00 |
| Pb95 | 5.07 | −4.56 0.00 −2.22 | 0.31 | 0.00 |
| F10 | 5.33 | −0.37 −2.90 −4.46 | 0.37 | 0.00 |
| F51 | 5.44 | 4.68 2.28 −1.59 | 0.31 | 0.01 |
| F48 | 5.54 | −1.41 4.25 −3.26 | 0.86 | 0.00 |

VASP's levels round the last filled one were these, in eV.

```
 spin component 1
 k-point     1 :       0.2300    0.2700   -0.3750
  band No.  band energies     occupation
    383      -0.5298      1.00000
    384      -0.4634      1.00000
    385      -0.4474      1.00000
    386      -0.3922      1.00000
    387      -0.3376      1.00000
    388      -0.3244      1.00000
    389       1.5291      0.00000
    390       1.9986      0.00000
    391       2.1368      0.00000
    392       2.2697      0.00000
    393       2.3571      0.00000
    394       2.4157      0.00000
 spin component 2
 k-point     1 :       0.2300    0.2700   -0.3750
  band No.  band energies     occupation
    376      -0.5303      1.00000
    377      -0.4603      1.00000
    378      -0.4476      1.00000
    379      -0.3849      1.00000
    380      -0.3307      1.00000
    381      -0.3239      1.00000
    382      -0.1285      0.00000
    383       1.5316      0.00000
    384       2.4281      0.00000
    385       2.5524      0.00000
    386       2.6737      0.00000
    387       2.7221      0.00000
```

The mean potential at the atoms differs from the perfect cell's so that −0.026 eV is added to each, and the perfect cell's highest filled level, −0.242 eV, is taken away. The shares are from VASP's projections on the atoms.

| Spin | Band | Level (eV) | Filling | Atoms spanned | Largest shares |
|---|---|---|---|---|---|
| up | 388 | −0.11 | 1.00 | 9 | Pt90 29%, F51 8%, F72 6% |
| up | 389 | 1.75 | 0.00 | 5.4 | Pb93 37%, F16 12%, Pt92 11% |
| down | 381 | −0.11 | 1.00 | 11.8 | Pt90 23%, Pt92 13%, F51 6% |
| down | 382 | 0.09 | 0.00 | 3.2 | F67 52%, F55 13%, Pt91 12% |
| down | 383 | 1.75 | 0.00 | 5.4 | Pb93 37%, F16 12%, Pt92 11% |

E_defect − E_perfect = −1206.0399 − (−1215.3589) = 9.319 eV.

With the second sampling of k the same atoms gave this.

```
   1 F= -.12059622E+04 E0= -.12059622E+04  d E =-.185000E-08  mag=     7.0000
```

There the difference is −1205.9622 − (−1215.2737) = 9.312 eV. The error bar is √(0.007² + 0.011²), which is rounded to 0.02 eV.

Against the pure elements, with E_F = 0, E_f = 9.319 − (−3.278) + (−9.865) = 2.73 ± 0.02 eV. It becomes 2.73 − (−4.61) + (−3.22) = 4.13 eV when fixed by the rival phases.

##### Charge −1

VASP printed this energy after each step of the relaxation, in eV, and then these last iterations.

```
   1 F= -.11741354E+04 E0= -.11741345E+04  d E =-.173626E-02  mag=     6.0394
   1 F= -.11929559E+04 E0= -.11929559E+04  d E =-.119296E+04  mag=     6.0000
   2 F= -.11989404E+04 E0= -.11989399E+04  d E =-.119894E+04  mag=     5.9915
   3 F= -.12017301E+04 E0= -.12017252E+04  d E =-.120173E+04  mag=     5.9107
   4 F= -.12010119E+04 E0= -.12010097E+04  d E =-.120101E+04  mag=     6.0000
   5 F= -.12027321E+04 E0= -.12027267E+04  d E =-.120273E+04  mag=     5.1942
   6 F= -.12040516E+04 E0= -.12040463E+04  d E =-.120405E+04  mag=     5.2707
   7 F= -.12042177E+04 E0= -.12042122E+04  d E =-.120422E+04  mag=     5.1399
   8 F= -.12045538E+04 E0= -.12045483E+04  d E =-.120455E+04  mag=     5.1731
   9 F= -.12043275E+04 E0= -.12043220E+04  d E =-.120433E+04  mag=     5.1566
  10 F= -.12049966E+04 E0= -.12049910E+04  d E =-.120500E+04  mag=     5.1357
  11 F= -.12049867E+04 E0= -.12049814E+04  d E =-.120499E+04  mag=     5.2614
  12 F= -.12044755E+04 E0= -.12044709E+04  d E =-.120448E+04  mag=     5.4630
  13 F= -.12053082E+04 E0= -.12053030E+04  d E =-.120531E+04  mag=     5.3071
  14 F= -.12053678E+04 E0= -.12053632E+04  d E =-.120537E+04  mag=     5.4805
  15 F= -.12054547E+04 E0= -.12054499E+04  d E =-.120545E+04  mag=     5.4468
  16 F= -.12053775E+04 E0= -.12053739E+04  d E =-.120538E+04  mag=     5.6533
  17 F= -.12055327E+04 E0= -.12055288E+04  d E =-.120553E+04  mag=     5.6086
  18 F= -.12056693E+04 E0= -.12056674E+04  d E =-.120567E+04  mag=     5.8594
  19 F= -.12055781E+04 E0= -.12055745E+04  d E =-.120558E+04  mag=     5.6618
  20 F= -.12056591E+04 E0= -.12056571E+04  d E =-.120566E+04  mag=     5.8493
  21 F= -.12056432E+04 E0= -.12056416E+04  d E =-.120564E+04  mag=     5.8887
  22 F= -.12057546E+04 E0= -.12057546E+04  d E =-.120575E+04  mag=     6.0000
  23 F= -.12058951E+04 E0= -.12058951E+04  d E =-.120590E+04  mag=     6.0000
  24 F= -.12059889E+04 E0= -.12059889E+04  d E =-.120599E+04  mag=     6.0000
   1 F= -.12059901E+04 E0= -.12059901E+04  d E =-.259564E-09  mag=     6.0000
   1 F= -.12059905E+04 E0= -.12059905E+04  d E =-.316824E-09  mag=     5.9994
   1 F= -.12061000E+04 E0= -.12061000E+04  d E =-.120610E+04  mag=     6.0000
   2 F= -.12061993E+04 E0= -.12061993E+04  d E =-.120620E+04  mag=     5.9997
   3 F= -.12062402E+04 E0= -.12062402E+04  d E =-.120624E+04  mag=     6.0000
   4 F= -.12062755E+04 E0= -.12062755E+04  d E =-.120628E+04  mag=     5.9997
   5 F= -.12063004E+04 E0= -.12063004E+04  d E =-.120630E+04  mag=     6.0002
   6 F= -.12063392E+04 E0= -.12063392E+04  d E =-.120634E+04  mag=     6.0002
   7 F= -.12064085E+04 E0= -.12064085E+04  d E =-.120641E+04  mag=     5.9999
   8 F= -.12064909E+04 E0= -.12064909E+04  d E =-.120649E+04  mag=     5.9997
   9 F= -.12064573E+04 E0= -.12064573E+04  d E =-.120646E+04  mag=     5.9995
  10 F= -.12066139E+04 E0= -.12066139E+04  d E =-.120661E+04  mag=     6.0002
  11 F= -.12066484E+04 E0= -.12066484E+04  d E =-.120665E+04  mag=     6.0000
  12 F= -.12066716E+04 E0= -.12066716E+04  d E =-.120667E+04  mag=     6.0000
  13 F= -.12066890E+04 E0= -.12066890E+04  d E =-.120669E+04  mag=     6.0004
  14 F= -.12067015E+04 E0= -.12067015E+04  d E =-.120670E+04  mag=     5.9999
  15 F= -.12067109E+04 E0= -.12067109E+04  d E =-.120671E+04  mag=     6.0000
  16 F= -.12067151E+04 E0= -.12067151E+04  d E =-.120672E+04  mag=     5.9998
  17 F= -.12067199E+04 E0= -.12067199E+04  d E =-.120672E+04  mag=     6.0000
  18 F= -.12067232E+04 E0= -.12067232E+04  d E =-.120672E+04  mag=     5.9999
  19 F= -.12067257E+04 E0= -.12067257E+04  d E =-.120673E+04  mag=     5.9999
  20 F= -.12067284E+04 E0= -.12067284E+04  d E =-.120673E+04  mag=     6.0000
  21 F= -.12067309E+04 E0= -.12067309E+04  d E =-.120673E+04  mag=     6.0001
   1 F= -.12067323E+04 E0= -.12067323E+04  d E =-.119008E-20  mag=     6.0000
   1 F= -.12067221E+04 E0= -.12067221E+04  d E =-.138842E-15  mag=     6.0000
   1 F= -.12067350E+04 E0= -.12067350E+04  d E =-.230980E-82  mag=     6.0000

       N       E                     dE             d eps       ncg     rms          rms(c)
...
DAV:   9    -0.120673730972E+04    0.40079E-02   -0.18057E-02  2328   0.514E-01    0.213E-01
DAV:  10    -0.120673667344E+04    0.63628E-03   -0.78359E-03  1912   0.279E-01    0.213E-01
DAV:  11    -0.120673567192E+04    0.10015E-02   -0.68638E-03  1752   0.270E-01    0.113E-01
DAV:  12    -0.120673533923E+04    0.33269E-03   -0.19658E-03  1624   0.154E-01    0.118E-01
DAV:  13    -0.120673489651E+04    0.44272E-03   -0.24480E-03  1592   0.192E-01    0.532E-02
DAV:  14    -0.120673501104E+04   -0.11452E-03   -0.12730E-03  1408   0.831E-02
   1 F= -.12067350E+04 E0= -.12067350E+04  d E =-.230980E-82  mag=     6.0000

  free  energy   TOTEN  =     -1206.73501104 eV
  energy  without entropy=    -1206.73501104  energy(sigma->0) =    -1206.73501104
```

It has 2 holes more than the nominal charges would give. It started from the perfect crystal's positions, with the bonds round one or two ions bent to hold the extra charge, slightly shaken. In 51 steps F fell by 32.60 eV, E0 ended at −1206.7350 eV, and the largest force ended at 0.112 eV/Å. The cell's moment is 6.00 μB, against 6.00 without the defect. The last 25 of those steps, a run of their own, and the second sampling of k took 81 min of wall time on 16 CPU cores.

Its atoms are C 1, F 2 to 73, Na 74 to 82, Si 83 to 84, Mn 85 to 86, Se 87 to 88, Pt 89 to 92 and Pb 93 to 100. These are the relaxed atoms nearest to the defect, and any others that moved far, with the moments that VASP found in their spheres.

| Atom | From the defect (Å) | Offset x, y, z (Å) | Moved (Å) | Moment (μB) |
|---|---|---|---|---|
| Na74 (the defect's) | 0.00 | 0.00 0.00 0.00 | 0.67 | 0.00 |
| F67 | 2.14 | 0.07 −1.36 1.65 | 1.60 | 0.00 |
| F33 | 2.16 | 0.06 2.13 −0.35 | 0.82 | 0.00 |
| F6 | 2.31 | −1.32 0.22 −1.88 | 0.50 | 0.00 |
| F8 | 2.35 | 1.93 −0.96 −0.93 | 1.16 | 0.00 |
| F71 | 2.84 | 2.36 −0.05 1.58 | 0.43 | 0.00 |
| F49 | 3.05 | −2.98 −0.39 0.55 | 0.63 | 0.00 |
| F47 | 3.06 | −2.15 1.62 1.46 | 0.63 | 0.00 |
| F16 | 3.30 | 1.54 1.03 −2.73 | 0.61 | 0.00 |
| F73 | 3.33 | 2.84 1.73 −0.15 | 0.15 | 0.00 |
| F55 | 3.43 | −1.34 −3.15 0.26 | 0.04 | 0.00 |
| F64 | 3.54 | −0.03 1.06 3.37 | 0.61 | 0.00 |
| Pb93 | 3.55 | −0.45 2.59 −2.38 | 0.77 | 0.00 |
| Na79 | 3.76 | −1.65 −2.22 2.54 | 0.22 | 0.00 |
| Pb99 | 3.90 | 3.26 −0.02 −2.13 | 0.74 | 0.00 |
| F53 | 4.02 | 1.41 −3.64 0.94 | 0.60 | 0.00 |
| Se88 | 4.14 | −3.72 0.77 1.64 | 0.45 | 0.00 |
| Pb95 | 4.18 | −3.50 0.36 −2.25 | 0.82 | 0.00 |
| Se87 | 4.18 | 3.81 1.10 1.33 | 0.34 | 0.00 |
| F50 | 4.32 | −3.10 −0.49 2.98 | 0.43 | 0.00 |
| F39 | 4.46 | −0.39 −1.20 4.28 | 1.05 | 0.00 |
| F65 | 4.52 | 2.19 −1.52 −3.65 | 0.44 | 0.00 |
| F63 | 4.57 | 0.75 4.37 1.13 | 0.48 | 0.00 |
| F37 | 4.60 | −4.33 1.55 0.06 | 0.60 | 0.00 |

VASP's levels round the last filled one were these, in eV.

```
 spin component 1
 k-point     1 :       0.2300    0.2700   -0.3750
  band No.  band energies     occupation
    383      -0.4639      1.00000
    384      -0.4297      1.00000
    385      -0.2448      1.00000
    386      -0.1804      1.00000
    387      -0.0979      1.00000
    388      -0.0757      1.00000
    389       0.9355      0.00000
    390       1.7725      0.00000
    391       1.8883      0.00000
    392       2.2805      0.00000
    393       2.4300      0.00000
    394       2.5056      0.00000
 spin component 2
 k-point     1 :       0.2300    0.2700   -0.3750
  band No.  band energies     occupation
    377      -0.4688      1.00000
    378      -0.4364      1.00000
    379      -0.2450      1.00000
    380      -0.1906      1.00000
    381      -0.1050      1.00000
    382      -0.0832      1.00000
    383       0.9350      0.00000
    384       2.4818      0.00000
    385       2.6028      0.00000
    386       2.6411      0.00000
    387       2.7121      0.00000
    388       2.7599      0.00000
```

The mean potential at the atoms differs from the perfect cell's so that −0.045 eV is added to each, and the perfect cell's highest filled level, −0.242 eV, is taken away. The shares are from VASP's projections on the atoms.

| Spin | Band | Level (eV) | Filling | Atoms spanned | Largest shares |
|---|---|---|---|---|---|
| up | 388 | 0.12 | 1.00 | 5.9 | Pt90 38%, F46 8%, F72 8% |
| up | 389 | 1.13 | 0.00 | 5.1 | Pb99 39%, F8 13%, F51 12% |
| up | 390 | 1.97 | 0.00 | 2.2 | Mn86 65%, F43 10%, F9 8% |
| up | 391 | 2.08 | 0.00 | 2.2 | Mn86 65%, F58 12%, F30 10% |
| down | 382 | 0.11 | 1.00 | 4.7 | Pt90 43%, F72 10%, F46 8% |
| down | 383 | 1.13 | 0.00 | 5.1 | Pb99 39%, F8 13%, F51 12% |

VASP's potentials at the atoms were these, in eV.

```
       1 -61.6098       2 -82.8162       3 -82.6628       4 -82.6773       5 -82.4597
       6 -81.1196       7 -81.8451       8 -82.3847       9 -82.6919      10 -82.7780
      11 -82.5713      12 -82.5151      13 -84.0229      14 -82.7475      15 -81.5754
      16 -82.3723      17 -81.6201      18 -82.0372      19 -82.9651      20 -82.4616
      21 -82.4823      22 -82.1711      23 -82.4492      24 -82.2875      25 -82.1776
      26 -82.5850      27 -82.1815      28 -81.9475      29 -81.9534      30 -82.6942
      31 -84.5036      32 -81.9105      33 -80.0672      34 -82.3770      35 -82.4073
      36 -82.3031      37 -83.0977      38 -83.0351      39 -82.5329      40 -83.0119
      41 -82.7057      42 -84.5594      43 -82.6458      44 -84.5044      45 -81.9325
      46 -82.2627      47 -82.7942      48 -82.4490      49 -83.8031      50 -82.6725
      51 -82.5042      52 -80.6050      53 -81.1684      54 -82.9211      55 -82.8138
      56 -82.8822      57 -82.5914      58 -82.5024      59 -83.2706      60 -83.0567
      61 -82.7533      62 -82.6586      63 -82.3134      64 -82.1757      65 -83.2534
      66 -82.4083      67 -80.3228      68 -82.5415      69 -84.5513      70 -82.7320
      71 -82.6087      72 -81.9982      73 -82.7866      74 -50.0699      75 -51.1717
      76 -50.9991      77 -50.7580      78 -50.2847      79 -50.5153      80 -50.8993
      81 -51.0095      82 -51.0257      83 -91.5355      84 -91.8389      85 -81.2269
      86 -81.7590      87 -65.1771      88 -65.2343      89 -80.2730      90 -79.8577
      91 -80.2424      92 -80.2318      93-100.6525      94-101.3191      95-101.4125
      96-101.1534      97-101.3628      98-100.5837      99-102.8064     100-101.6438
```

The point-charge model gives +0.195 eV for the images. Beyond 5.07 Å the 59 far atoms' potentials differ from the model's by −0.012 V, with a scatter of 0.349 V. So E_corr = 0.195 − (−1)(−0.012) = +0.183 eV.

E_defect − E_perfect = −1206.7350 − (−1215.3589) = 8.624 eV.

With the second sampling of k the same atoms gave this.

```
   1 F= -.12066496E+04 E0= -.12066496E+04  d E =-.929894E-17  mag=     5.9999
```

There the difference is −1206.6496 − (−1215.2737) = 8.624 eV. The error bar is √(0.000² + 0.349² + 0.004²), which is rounded to 0.35 eV.

Against the pure elements, with E_F = 0, E_f = 8.624 + (0.183) − (−3.278) + (−9.865) + (−1)(−0.234) = 2.45 ± 0.35 eV. It becomes 2.45 − (−4.61) + (−3.22) = 3.85 eV when fixed by the rival phases.

##### Charge −3

VASP printed this energy after each step of the relaxation, in eV, and then these last iterations.

```
   1 F= -.11717196E+04 E0= -.11717160E+04  d E =-.703223E-02  mag=     6.0000
   1 F= -.11902237E+04 E0= -.11902168E+04  d E =-.119022E+04  mag=     6.0000
   2 F= -.11959863E+04 E0= -.11959801E+04  d E =-.119599E+04  mag=     6.0000
   3 F= -.11991613E+04 E0= -.11991562E+04  d E =-.119916E+04  mag=     6.0000
   4 F= -.11980874E+04 E0= -.11980824E+04  d E =-.119809E+04  mag=     6.0000
   5 F= -.12005432E+04 E0= -.12005392E+04  d E =-.120054E+04  mag=     6.0000
   6 F= -.12017875E+04 E0= -.12017832E+04  d E =-.120179E+04  mag=     6.0000
   7 F= -.12028554E+04 E0= -.12028529E+04  d E =-.120286E+04  mag=     6.0000
   8 F= -.12034249E+04 E0= -.12034249E+04  d E =-.120342E+04  mag=     6.0000
   9 F= -.12039583E+04 E0= -.12039583E+04  d E =-.120396E+04  mag=     6.0000
  10 F= -.12043964E+04 E0= -.12043964E+04  d E =-.120440E+04  mag=     6.0000
  11 F= -.12047897E+04 E0= -.12047897E+04  d E =-.120479E+04  mag=     6.0000
  12 F= -.12051740E+04 E0= -.12051740E+04  d E =-.120517E+04  mag=     6.0000
  13 F= -.12056059E+04 E0= -.12056059E+04  d E =-.120561E+04  mag=     6.0000
  14 F= -.12051254E+04 E0= -.12051254E+04  d E =-.120513E+04  mag=     6.0000
  15 F= -.12057438E+04 E0= -.12057438E+04  d E =-.120574E+04  mag=     6.0000
  16 F= -.12059081E+04 E0= -.12059081E+04  d E =-.120591E+04  mag=     6.0000
  17 F= -.12059817E+04 E0= -.12059817E+04  d E =-.120598E+04  mag=     6.0000
  18 F= -.12060261E+04 E0= -.12060261E+04  d E =-.120603E+04  mag=     6.0000
  19 F= -.12060526E+04 E0= -.12060526E+04  d E =-.120605E+04  mag=     6.0000
   1 F= -.12060533E+04 E0= -.12060533E+04  d E =-.332301E-44  mag=     6.0000
   1 F= -.12060532E+04 E0= -.12060532E+04  d E =-.209744E-46  mag=     6.0000
   1 F= -.12060880E+04 E0= -.12060880E+04  d E =-.120609E+04  mag=     6.0000
   2 F= -.12061211E+04 E0= -.12061211E+04  d E =-.120612E+04  mag=     6.0000
   3 F= -.12061412E+04 E0= -.12061412E+04  d E =-.120614E+04  mag=     6.0000
   4 F= -.12061601E+04 E0= -.12061601E+04  d E =-.120616E+04  mag=     6.0000
   5 F= -.12061712E+04 E0= -.12061712E+04  d E =-.120617E+04  mag=     6.0000
   6 F= -.12061776E+04 E0= -.12061776E+04  d E =-.120618E+04  mag=     6.0000
   7 F= -.12061826E+04 E0= -.12061826E+04  d E =-.120618E+04  mag=     6.0000
   8 F= -.12061839E+04 E0= -.12061839E+04  d E =-.120618E+04  mag=     6.0000
   9 F= -.12061870E+04 E0= -.12061870E+04  d E =-.120619E+04  mag=     6.0000
  10 F= -.12061175E+04 E0= -.12061175E+04  d E =-.120612E+04  mag=     6.0000
  11 F= -.12061901E+04 E0= -.12061901E+04  d E =-.120619E+04  mag=     6.0000
  12 F= -.12061651E+04 E0= -.12061651E+04  d E =-.120617E+04  mag=     6.0000
  13 F= -.12061925E+04 E0= -.12061925E+04  d E =-.120619E+04  mag=     6.0000
  14 F= -.12061925E+04 E0= -.12061925E+04  d E =-.120619E+04  mag=     6.0000
  15 F= -.12061984E+04 E0= -.12061984E+04  d E =-.120620E+04  mag=     6.0000
  16 F= -.12062000E+04 E0= -.12062000E+04  d E =-.120620E+04  mag=     6.0000
  17 F= -.12062102E+04 E0= -.12062102E+04  d E =-.120621E+04  mag=     6.0000
  18 F= -.12062133E+04 E0= -.12062133E+04  d E =-.120621E+04  mag=     6.0000
  19 F= -.12062149E+04 E0= -.12062149E+04  d E =-.120621E+04  mag=     6.0000
  20 F= -.12062166E+04 E0= -.12062166E+04  d E =-.120622E+04  mag=     6.0000
  21 F= -.12062204E+04 E0= -.12062204E+04  d E =-.120622E+04  mag=     6.0000
  22 F= -.12062234E+04 E0= -.12062234E+04  d E =-.120622E+04  mag=     6.0000
  23 F= -.12062246E+04 E0= -.12062246E+04  d E =-.120622E+04  mag=     6.0000
  24 F= -.12062266E+04 E0= -.12062266E+04  d E =-.120623E+04  mag=     6.0000
  25 F= -.12062276E+04 E0= -.12062276E+04  d E =-.120623E+04  mag=     6.0000
  26 F= -.12062286E+04 E0= -.12062286E+04  d E =-.120623E+04  mag=     6.0000
  27 F= -.12062300E+04 E0= -.12062300E+04  d E =-.120623E+04  mag=     6.0000
   1 F= -.12062325E+04 E0= -.12062325E+04  d E =-.159148E-13  mag=     6.0000

       N       E                     dE             d eps       ncg     rms          rms(c)
...
DAV:   7    -0.120623472057E+04    0.31390E-02   -0.95964E-03  1640   0.298E-01    0.229E-01
DAV:   8    -0.120623413788E+04    0.58269E-03   -0.45473E-03  2128   0.182E-01    0.137E-01
DAV:   9    -0.120623314545E+04    0.99243E-03   -0.12269E-03  1448   0.209E-01    0.833E-02
DAV:  10    -0.120623273063E+04    0.41482E-03   -0.42600E-03  1888   0.270E-01    0.111E-01
DAV:  11    -0.120623250366E+04    0.22697E-03   -0.19899E-03  1744   0.140E-01    0.556E-02
DAV:  12    -0.120623249184E+04    0.11819E-04   -0.11053E-03  1416   0.852E-02
   1 F= -.12062325E+04 E0= -.12062325E+04  d E =-.159148E-13  mag=     6.0000

  free  energy   TOTEN  =     -1206.23249184 eV
  energy  without entropy=    -1206.23249184  energy(sigma->0) =    -1206.23249184
```

At this charge every ion could keep its nominal one. It started from the perfect crystal's positions, slightly shaken. In 50 steps F fell by 34.51 eV, E0 ended at −1206.2325 eV, and the largest force ended at 0.073 eV/Å. The cell's moment is 6.00 μB, against 6.00 without the defect. The last 29 of those steps, a run of their own, and the second sampling of k took 92 min of wall time on 16 CPU cores.

Its atoms are C 1, F 2 to 73, Na 74 to 82, Si 83 to 84, Mn 85 to 86, Se 87 to 88, Pt 89 to 92 and Pb 93 to 100. These are the relaxed atoms nearest to the defect, and any others that moved far, with the moments that VASP found in their spheres.

| Atom | From the defect (Å) | Offset x, y, z (Å) | Moved (Å) | Moment (μB) |
|---|---|---|---|---|
| Na74 (the defect's) | 0.00 | 0.00 0.00 0.00 | 0.50 | 0.00 |
| F67 | 2.13 | 0.18 −1.18 1.77 | 1.51 | 0.00 |
| F33 | 2.16 | 0.32 2.12 −0.29 | 0.71 | 0.00 |
| F8 | 2.18 | 1.71 −1.09 −0.79 | 0.93 | 0.00 |
| F6 | 2.26 | −1.40 0.37 −1.73 | 0.63 | 0.00 |
| F71 | 2.92 | 2.44 0.11 1.60 | 0.35 | 0.00 |
| F49 | 2.98 | −2.91 −0.19 0.59 | 0.47 | 0.00 |
| F47 | 3.12 | −2.05 1.79 1.52 | 0.51 | 0.00 |
| F55 | 3.16 | −1.12 −2.92 0.39 | 0.15 | 0.00 |
| F16 | 3.23 | 1.36 1.04 −2.74 | 0.55 | 0.00 |
| Pb93 | 3.50 | −0.33 2.62 −2.29 | 0.75 | 0.00 |
| Pb99 | 3.69 | 3.21 0.05 −1.81 | 0.89 | 0.00 |
| Na79 | 3.73 | −1.47 −2.09 2.72 | 0.23 | 0.00 |
| F73 | 3.80 | 3.25 1.97 0.18 | 0.41 | 0.00 |
| F64 | 3.87 | 0.21 1.31 3.64 | 0.46 | 0.00 |
| Pb98 | 3.95 | 1.96 −2.04 2.76 | 0.31 | 0.00 |
| F53 | 4.01 | 1.56 −3.52 1.15 | 0.59 | 0.00 |
| Se88 | 4.12 | −3.62 0.94 1.73 | 0.36 | 0.00 |
| F50 | 4.22 | −2.94 −0.35 3.00 | 0.31 | 0.00 |
| Pb95 | 4.23 | −3.57 0.59 −2.19 | 0.56 | 0.00 |
| F39 | 4.42 | −0.12 −1.05 4.29 | 0.89 | 0.00 |
| Se87 | 4.48 | 3.97 1.18 1.71 | 0.36 | 0.00 |
| F65 | 4.55 | 2.19 −1.56 −3.67 | 0.35 | 0.00 |
| F37 | 4.62 | −4.28 1.74 0.18 | 0.47 | 0.00 |

VASP's levels round the last filled one were these, in eV.

```
 spin component 1
 k-point     1 :       0.2300    0.2700   -0.3750
  band No.  band energies     occupation
    384      -0.3683      1.00000
    385      -0.3456      1.00000
    386      -0.2674      1.00000
    387      -0.1484      1.00000
    388      -0.0440      1.00000
    389       0.0430      1.00000
    390       1.7342      0.00000
    391       1.8784      0.00000
    392       2.1460      0.00000
    393       2.3227      0.00000
    394       2.4274      0.00000
    395       2.6403      0.00000
 spin component 2
 k-point     1 :       0.2300    0.2700   -0.3750
  band No.  band energies     occupation
    378      -0.3708      1.00000
    379      -0.3487      1.00000
    380      -0.2683      1.00000
    381      -0.1557      1.00000
    382      -0.0548      1.00000
    383       0.0373      1.00000
    384       2.4065      0.00000
    385       2.6348      0.00000
    386       2.6949      0.00000
    387       2.7352      0.00000
    388       2.8469      0.00000
    389       2.8564      0.00000
```

The mean potential at the atoms differs from the perfect cell's so that −0.108 eV is added to each, and the perfect cell's highest filled level, −0.242 eV, is taken away. The shares are from VASP's projections on the atoms.

| Spin | Band | Level (eV) | Filling | Atoms spanned | Largest shares |
|---|---|---|---|---|---|
| up | 389 | 0.18 | 1.00 | 10.4 | Pb93 22%, F33 16%, F16 8% |
| up | 390 | 1.87 | 0.00 | 2.2 | Mn86 66%, F43 12%, F9 10% |
| up | 391 | 2.01 | 0.00 | 2.3 | Mn86 64%, F68 9%, F61 8% |
| down | 383 | 0.17 | 1.00 | 11 | Pb93 21%, F33 15%, F16 8% |
| down | 384 | 2.54 | 0.00 | 2.6 | Pt91 59%, F38 12%, F40 10% |

VASP's potentials at the atoms were these, in eV.

```
       1 -61.8688       2 -82.7068       3 -82.8784       4 -82.6107       5 -82.6578
       6 -81.1010       7 -81.9890       8 -80.1413       9 -82.8256      10 -82.8032
      11 -82.5697      12 -82.5949      13 -83.8471      14 -82.6261      15 -81.5789
      16 -81.1832      17 -81.2345      18 -82.3280      19 -82.6789      20 -82.5037
      21 -82.6499      22 -82.3196      23 -82.5934      24 -82.5375      25 -82.3447
      26 -82.6864      27 -82.4825      28 -82.2265      29 -82.1401      30 -82.8070
      31 -84.7800      32 -82.0657      33 -79.9710      34 -82.4873      35 -82.6512
      36 -82.0664      37 -83.3567      38 -83.2052      39 -82.3317      40 -83.2609
      41 -82.4854      42 -84.7624      43 -82.6945      44 -84.7436      45 -82.0133
      46 -82.3603      47 -83.0650      48 -82.4033      49 -84.0686      50 -82.9550
      51 -80.7904      52 -80.3636      53 -81.1700      54 -82.1908      55 -82.9279
      56 -82.9090      57 -82.3030      58 -82.6153      59 -82.0280      60 -82.3967
      61 -82.7087      62 -82.7832      63 -82.0134      64 -81.8415      65 -82.5907
      66 -82.5091      67 -80.3478      68 -82.5319      69 -84.7852      70 -82.9096
      71 -82.5778      72 -82.1309      73 -82.9858      74 -49.7543      75 -51.2173
      76 -51.0871      77 -50.9207      78 -50.3263      79 -50.7511      80 -50.8904
      81 -50.8487      82 -50.7258      83 -91.7797      84 -91.4089      85 -81.3674
      86 -81.8024      87 -65.1886      88 -65.5180      89 -80.0775      90 -79.9863
      91 -80.4230      92 -80.1433      93-100.5073      94-101.3781      95-101.5499
      96-101.2492      97-101.0692      98-100.6612      99-100.8189     100-101.3024
```

The point-charge model gives +1.756 eV for the images. Beyond 5.07 Å the 57 far atoms' potentials differ from the model's by −0.165 V, with a scatter of 0.280 V. So E_corr = 1.756 − (−3)(−0.165) = +1.260 eV.

E_defect − E_perfect = −1206.2325 − (−1215.3589) = 9.126 eV.

With the second sampling of k the same atoms gave this.

```
   1 F= -.12061512E+04 E0= -.12061512E+04  d E =-.599900E-13  mag=     6.0000
```

There the difference is −1206.1512 − (−1215.2737) = 9.122 eV. The error bar is √(0.004² + 0.840² + 0.002²), which is rounded to 0.84 eV.

Against the pure elements, with E_F = 0, E_f = 9.126 + (1.260) − (−3.278) + (−9.865) + (−3)(−0.234) = 4.50 ± 0.84 eV. It becomes 4.50 − (−4.61) + (−3.22) = 5.90 eV when fixed by the rival phases.

##### Its transition levels

Its lowest states cross where E_F = (4.50 − (2.45))/2 = 1.02 eV, from −1 to −3. This leaves out charge −2, for which no run reached a usable energy, and which could add a level or replace one.

#### The Na-on-Se antisite, on site Se1

##### Charge +1

VASP printed this energy after each step of the relaxation, in eV, and then these last iterations.

```
   1 F= -.11942352E+04 E0= -.11942303E+04  d E =-.994011E-02  mag=     8.0000
   1 F= -.11991440E+04 E0= -.11991426E+04  d E =-.119914E+04  mag=     8.0000
   2 F= -.11995820E+04 E0= -.11995764E+04  d E =-.119958E+04  mag=     7.0633
   3 F= -.12009599E+04 E0= -.12009550E+04  d E =-.120096E+04  mag=     6.5893
   4 F= -.12014450E+04 E0= -.12014445E+04  d E =-.120145E+04  mag=     6.0321
   5 F= -.12013765E+04 E0= -.12013765E+04  d E =-.120138E+04  mag=     6.0000
   6 F= -.12018241E+04 E0= -.12018241E+04  d E =-.120182E+04  mag=     6.0000
   7 F= -.12021895E+04 E0= -.12021895E+04  d E =-.120219E+04  mag=     6.0000
   8 F= -.12022121E+04 E0= -.12022121E+04  d E =-.120221E+04  mag=     6.0000
   9 F= -.12025177E+04 E0= -.12025177E+04  d E =-.120252E+04  mag=     6.0000
  10 F= -.12022066E+04 E0= -.12022066E+04  d E =-.120221E+04  mag=     6.0000
  11 F= -.12028271E+04 E0= -.12028271E+04  d E =-.120283E+04  mag=     6.0000
  12 F= -.12027063E+04 E0= -.12027063E+04  d E =-.120271E+04  mag=     6.0000
  13 F= -.12030756E+04 E0= -.12030756E+04  d E =-.120308E+04  mag=     6.0000
  14 F= -.12031783E+04 E0= -.12031783E+04  d E =-.120318E+04  mag=     6.0000
  15 F= -.12029896E+04 E0= -.12029896E+04  d E =-.120299E+04  mag=     6.0000
  16 F= -.12034804E+04 E0= -.12034804E+04  d E =-.120348E+04  mag=     6.0000
  17 F= -.12034937E+04 E0= -.12034937E+04  d E =-.120349E+04  mag=     6.0000
  18 F= -.12035658E+04 E0= -.12035658E+04  d E =-.120357E+04  mag=     6.0000
  19 F= -.12035794E+04 E0= -.12035794E+04  d E =-.120358E+04  mag=     6.0000
  20 F= -.12036760E+04 E0= -.12036760E+04  d E =-.120368E+04  mag=     6.0000
  21 F= -.12036968E+04 E0= -.12036968E+04  d E =-.120370E+04  mag=     6.0000
  22 F= -.12037311E+04 E0= -.12037311E+04  d E =-.120373E+04  mag=     6.0000
  23 F= -.12037540E+04 E0= -.12037540E+04  d E =-.120375E+04  mag=     6.0000
  24 F= -.12037704E+04 E0= -.12037704E+04  d E =-.120377E+04  mag=     6.0000
  25 F= -.12037813E+04 E0= -.12037813E+04  d E =-.120378E+04  mag=     6.0000
  26 F= -.12037921E+04 E0= -.12037921E+04  d E =-.120379E+04  mag=     6.0000
  27 F= -.12037647E+04 E0= -.12037647E+04  d E =-.120376E+04  mag=     6.0000
  28 F= -.12038013E+04 E0= -.12038013E+04  d E =-.120380E+04  mag=     6.0000
  29 F= -.12038045E+04 E0= -.12038045E+04  d E =-.120380E+04  mag=     6.0000
  30 F= -.12038134E+04 E0= -.12038134E+04  d E =-.120381E+04  mag=     6.0000
  31 F= -.12038165E+04 E0= -.12038165E+04  d E =-.120382E+04  mag=     6.0000
  32 F= -.12038239E+04 E0= -.12038239E+04  d E =-.120382E+04  mag=     6.0000
  33 F= -.12038292E+04 E0= -.12038292E+04  d E =-.120383E+04  mag=     6.0000
  34 F= -.12038324E+04 E0= -.12038324E+04  d E =-.120383E+04  mag=     6.0000
  35 F= -.12037501E+04 E0= -.12037501E+04  d E =-.120375E+04  mag=     6.0000
  36 F= -.12038338E+04 E0= -.12038338E+04  d E =-.120383E+04  mag=     6.0000
  37 F= -.12037672E+04 E0= -.12037672E+04  d E =-.120377E+04  mag=     6.0000
  38 F= -.12038336E+04 E0= -.12038336E+04  d E =-.120383E+04  mag=     6.0000
  39 F= -.12037930E+04 E0= -.12037930E+04  d E =-.120379E+04  mag=     6.0000
  40 F= -.12038344E+04 E0= -.12038344E+04  d E =-.120383E+04  mag=     6.0000
   1 F= -.12038351E+04 E0= -.12038351E+04  d E =-.510901E-19  mag=     6.0000

       N       E                     dE             d eps       ncg     rms          rms(c)
DAV:   1    -0.120383505435E+04   -0.12038E+04   -0.67355E-05   800   0.182E-02    0.195E-02
DAV:   2    -0.120383505722E+04   -0.28703E-05   -0.15149E-05   800   0.119E-02    0.183E-02
DAV:   3    -0.120383505792E+04   -0.70005E-06   -0.54626E-06   800   0.523E-03
   1 F= -.12038351E+04 E0= -.12038351E+04  d E =-.510901E-19  mag=     6.0000

  free  energy   TOTEN  =     -1203.83505792 eV
  energy  without entropy=    -1203.83505792  energy(sigma->0) =    -1203.83505792
```

It has 4 holes more than the nominal charges would give. It started from the perfect crystal's positions, with the bonds round one or two ions bent to hold the extra charge, slightly shaken. In 42 steps F fell by 9.60 eV, E0 ended at −1203.8351 eV, and the largest force ended at 0.154 eV/Å. The cell's moment is 6.00 μB, against 6.00 without the defect. The relaxation and the second sampling of k took 288 min of wall time on 16 CPU cores.

Its atoms are C 1 to 2, F 3 to 74, Na 75 to 83, Si 84 to 85, Mn 86 to 87, Se 88, Pt 89 to 92 and Pb 93 to 100. These are the relaxed atoms nearest to the defect, and any others that moved far, with the moments that VASP found in their spheres.

| Atom | From the defect (Å) | Offset x, y, z (Å) | Moved (Å) | Moment (μB) |
|---|---|---|---|---|
| Na79 (the defect's) | 0.00 | 0.00 0.00 0.00 | 0.41 | 0.00 |
| F14 | 2.19 | 0.47 −0.90 −1.94 | 0.96 | 0.00 |
| F72 | 2.24 | −1.29 −1.81 0.27 | 0.44 | 0.00 |
| F12 | 2.36 | 1.71 1.54 −0.56 | 1.06 | 0.00 |
| F59 | 2.41 | 0.68 0.76 2.19 | 0.24 | 0.01 |
| F74 | 2.57 | −0.83 1.54 −1.89 | 1.19 | 0.00 |
| F62 | 2.64 | −0.36 2.53 0.65 | 0.13 | 0.00 |
| F15 | 3.37 | 0.53 −2.71 1.93 | 1.35 | 0.00 |
| Pb100 | 3.43 | 0.67 2.95 −1.62 | 0.31 | 0.00 |
| Mn87 | 3.46 | 0.31 2.53 2.34 | 0.13 | 2.93 |
| F65 | 3.50 | −2.84 0.03 2.05 | 0.37 | 0.00 |
| Na78 | 3.74 | 0.62 −1.14 3.50 | 0.21 | 0.00 |
| F34 | 3.75 | −3.28 0.00 −1.83 | 0.30 | 0.00 |
| Pb99 | 3.78 | −0.30 −0.07 −3.76 | 0.67 | 0.00 |
| F58 | 3.81 | −1.49 −1.65 3.09 | 0.39 | 0.00 |
| F64 | 3.85 | −3.11 2.25 −0.31 | 0.36 | 0.00 |
| F52 | 3.93 | 1.33 1.72 −3.28 | 0.62 | 0.00 |
| F32 | 3.98 | 3.10 −2.24 −1.10 | 0.53 | 0.00 |
| Pb98 | 4.00 | −1.33 −3.49 1.44 | 0.25 | 0.00 |
| F70 | 4.24 | 3.80 −0.33 −1.85 | 0.39 | 0.00 |
| F5 | 4.49 | 0.46 −4.47 0.10 | 0.31 | 0.00 |
| C2 | 4.55 | 3.68 −1.63 −2.13 | 0.34 | 0.00 |
| F20 | 4.58 | −1.29 4.24 −1.13 | 0.53 | 0.00 |
| Na75 | 4.58 | 2.43 −3.72 1.10 | 0.33 | 0.00 |
| F43 | 4.71 | 2.93 −1.78 −3.23 | 0.38 | 0.00 |

VASP's levels round the last filled one were these, in eV.

```
 spin component 1
 k-point     1 :       0.2300    0.2700   -0.3750
  band No.  band energies     occupation
    381      -0.5115      1.00000
    382      -0.4402      1.00000
    383      -0.3419      1.00000
    384      -0.2725      1.00000
    385      -0.2278      1.00000
    386      -0.1355      1.00000
    387       0.8419      0.00000
    388       1.1987      0.00000
    389       1.5777      0.00000
    390       1.6461      0.00000
    391       1.6916      0.00000
    392       1.9666      0.00000
 spin component 2
 k-point     1 :       0.2300    0.2700   -0.3750
  band No.  band energies     occupation
    375      -0.5135      1.00000
    376      -0.4420      1.00000
    377      -0.3422      1.00000
    378      -0.2730      1.00000
    379      -0.2288      1.00000
    380      -0.1376      1.00000
    381       0.8168      0.00000
    382       1.2260      0.00000
    383       2.2501      0.00000
    384       2.4638      0.00000
    385       2.5775      0.00000
    386       2.6755      0.00000
```

The mean potential at the atoms differs from the perfect cell's so that +0.153 eV is added to each, and the perfect cell's highest filled level, −0.242 eV, is taken away. The shares are from VASP's projections on the atoms.

| Spin | Band | Level (eV) | Filling | Atoms spanned | Largest shares |
|---|---|---|---|---|---|
| up | 384 | 0.12 | 1.00 | 2.7 | Pt89 56%, F64 17%, F61 16% |
| up | 385 | 0.17 | 1.00 | 3.2 | Pt89 50%, F61 17%, F64 15% |
| up | 386 | 0.26 | 1.00 | 7.7 | Pt92 29%, F17 11%, F37 8% |
| up | 387 | 1.24 | 0.00 | 4.9 | Pb98 41%, F54 11%, F15 10% |
| up | 388 | 1.59 | 0.00 | 7.1 | Pb100 32%, F18 9%, F74 8% |
| up | 389 | 1.97 | 0.00 | 2.2 | Mn86 65%, F8 12%, F46 9% |
| up | 390 | 2.04 | 0.00 | 2.2 | Mn87 66%, F44 9%, F10 8% |
| up | 391 | 2.09 | 0.00 | 2.7 | Mn87 59%, F62 11%, F69 10% |
| down | 378 | 0.12 | 1.00 | 2.7 | Pt89 56%, F64 17%, F61 16% |
| down | 379 | 0.17 | 1.00 | 3.2 | Pt89 50%, F61 17%, F64 15% |
| down | 380 | 0.26 | 1.00 | 7.6 | Pt92 29%, F17 11%, F37 8% |
| down | 381 | 1.21 | 0.00 | 4.7 | Pb98 41%, F54 12%, F15 10% |
| down | 382 | 1.62 | 0.00 | 6.2 | Pb100 35%, F18 10%, F74 9% |

VASP's potentials at the atoms were these, in eV.

```
       1 -61.5988       2 -61.7338       3 -82.7835       4 -82.7140       5 -83.0081
       6 -82.8094       7 -84.5992       8 -82.8145       9 -84.4529      10 -82.6477
      11 -82.8098      12 -81.6651      13 -83.2355      14 -80.2056      15 -82.4177
      16 -81.6262      17 -80.8717      18 -82.8726      19 -82.5676      20 -83.2682
      21 -83.0095      22 -82.7031      23 -82.4072      24 -82.3613      25 -82.2760
      26 -82.4992      27 -83.2069      28 -82.2801      29 -82.1744      30 -82.1754
      31 -82.7655      32 -84.7207      33 -82.3332      34 -84.5000      35 -82.8470
      36 -82.6346      37 -82.1842      38 -83.0035      39 -83.1858      40 -82.8957
      41 -83.0356      42 -82.7645      43 -84.6306      44 -82.6808      45 -84.6031
      46 -83.1408      47 -83.5113      48 -82.6980      49 -82.5334      50 -83.9103
      51 -82.7371      52 -82.4243      53 -81.6499      54 -82.3287      55 -82.2740
      56 -82.9187      57 -83.2741      58 -82.8840      59 -82.5126      60 -82.0136
      61 -81.6401      62 -82.7177      63 -82.5379      64 -81.6571      65 -81.8920
      66 -81.8782      67 -82.7458      68 -84.5807      69 -82.7069      70 -84.7035
      71 -82.8109      72 -81.6582      73 -82.1295      74 -82.4636      75 -51.3546
      76 -50.8388      77 -50.8602      78 -50.5679      79 -50.5282      80 -51.2412
      81 -50.5873      82 -50.5451      83 -50.3593      84 -91.7254      85 -91.5646
      86 -81.7523      87 -81.8757      88 -65.2827      89 -80.0785      90 -80.4670
      91 -80.3504      92 -79.9989      93-101.2029      94-101.6627      95-101.7171
      96-101.6028      97-101.8156      98-102.6931      99-101.0772     100-102.4411
```

The point-charge model gives +0.195 eV for the images. Beyond 5.07 Å the 57 far atoms' potentials differ from the model's by +0.263 V, with a scatter of 0.241 V. So E_corr = 0.195 − (+1)(0.263) = −0.068 eV.

E_defect − E_perfect = −1203.8351 − (−1215.3589) = 11.524 eV.

With the second sampling of k the same atoms gave this.

```
   1 F= -.12037620E+04 E0= -.12037620E+04  d E =-.453951E-13  mag=     6.0000
```

There the difference is −1203.7620 − (−1215.2737) = 11.512 eV. The error bar is √(0.012² + 0.241² + 0.004²), which is rounded to 0.24 eV.

Against the pure elements, with E_F = 0, E_f = 11.524 + (−0.068) − (−3.278) + (−14.159) + (+1)(−0.234) = 0.34 ± 0.24 eV. It becomes 0.34 − (−4.61) + (−2.69) = 2.27 eV when fixed by the rival phases.

##### Charge 0

VASP printed this energy after each step of the relaxation, in eV, and then these last iterations.

```
   1 F= -.12004038E+04 E0= -.12003997E+04  d E =-.804553E-02  mag=     7.0000
   1 F= -.12023073E+04 E0= -.12023048E+04  d E =-.120231E+04  mag=     7.0000
   2 F= -.12032110E+04 E0= -.12032092E+04  d E =-.120321E+04  mag=     7.0000
   3 F= -.12033875E+04 E0= -.12033875E+04  d E =-.120339E+04  mag=     7.0000
   4 F= -.12036362E+04 E0= -.12036362E+04  d E =-.120364E+04  mag=     7.0000
   5 F= -.12036584E+04 E0= -.12036584E+04  d E =-.120366E+04  mag=     7.0000
   6 F= -.12037066E+04 E0= -.12037066E+04  d E =-.120371E+04  mag=     7.0000
   7 F= -.12037142E+04 E0= -.12037142E+04  d E =-.120371E+04  mag=     7.0000
   8 F= -.12037300E+04 E0= -.12037300E+04  d E =-.120373E+04  mag=     7.0000
   9 F= -.12037356E+04 E0= -.12037356E+04  d E =-.120374E+04  mag=     7.0000
  10 F= -.12037397E+04 E0= -.12037397E+04  d E =-.120374E+04  mag=     7.0000
  11 F= -.12037407E+04 E0= -.12037407E+04  d E =-.120374E+04  mag=     7.0000
  12 F= -.12037457E+04 E0= -.12037457E+04  d E =-.120375E+04  mag=     7.0000
  13 F= -.12037492E+04 E0= -.12037492E+04  d E =-.120375E+04  mag=     7.0000
  14 F= -.12037524E+04 E0= -.12037524E+04  d E =-.120375E+04  mag=     7.0000
  15 F= -.12037140E+04 E0= -.12037140E+04  d E =-.120371E+04  mag=     7.0000
  16 F= -.12037538E+04 E0= -.12037538E+04  d E =-.120375E+04  mag=     7.0000
  17 F= -.12037401E+04 E0= -.12037401E+04  d E =-.120374E+04  mag=     7.0000
  18 F= -.12037556E+04 E0= -.12037556E+04  d E =-.120376E+04  mag=     7.0000
  19 F= -.12037516E+04 E0= -.12037516E+04  d E =-.120375E+04  mag=     7.0000
  20 F= -.12037581E+04 E0= -.12037581E+04  d E =-.120376E+04  mag=     7.0000
  21 F= -.12037552E+04 E0= -.12037552E+04  d E =-.120376E+04  mag=     7.0000
   1 F= -.12037594E+04 E0= -.12037594E+04  d E =-.705024E-24  mag=     7.0000

       N       E                     dE             d eps       ncg     rms          rms(c)
DAV:   1    -0.120375937892E+04   -0.12038E+04   -0.16585E-04   800   0.326E-02    0.927E-03
DAV:   2    -0.120375938380E+04   -0.48756E-05   -0.38770E-05   800   0.209E-02    0.936E-03
DAV:   3    -0.120375938520E+04   -0.14002E-05   -0.15408E-05   800   0.113E-02
   1 F= -.12037594E+04 E0= -.12037594E+04  d E =-.705024E-24  mag=     7.0000

  free  energy   TOTEN  =     -1203.75938520 eV
  energy  without entropy=    -1203.75938520  energy(sigma->0) =    -1203.75938520
```

It has 3 holes more than the nominal charges would give. It started from PET-MAD's structure, with the bonds round one or two ions bent to hold the extra charge, slightly shaken. In 23 steps F fell by 3.36 eV, E0 ended at −1203.7594 eV, and the largest force ended at 0.111 eV/Å. The cell's moment is 7.00 μB, against 6.00 without the defect. The relaxation and the second sampling of k took 101 min of wall time on 16 CPU cores.

Its atoms are C 1 to 2, F 3 to 74, Na 75 to 83, Si 84 to 85, Mn 86 to 87, Se 88, Pt 89 to 92 and Pb 93 to 100. These are the relaxed atoms nearest to the defect, and any others that moved far, with the moments that VASP found in their spheres.

| Atom | From the defect (Å) | Offset x, y, z (Å) | Moved (Å) | Moment (μB) |
|---|---|---|---|---|
| Na79 (the defect's) | 0.00 | 0.00 0.00 0.00 | 0.43 | 0.00 |
| F14 | 2.19 | 0.46 −0.77 −1.99 | 0.92 | 0.00 |
| F72 | 2.27 | −1.82 −1.35 −0.08 | 0.07 | 0.13 |
| F12 | 2.37 | 1.48 1.74 −0.63 | 1.09 | 0.00 |
| F59 | 2.42 | 0.35 1.05 2.15 | 0.17 | 0.01 |
| F15 | 2.44 | 0.37 −1.97 1.40 | 0.62 | 0.12 |
| F74 | 2.73 | −1.10 1.63 −1.89 | 1.07 | 0.00 |
| F62 | 2.87 | −0.65 2.75 0.51 | 0.11 | 0.00 |
| Na78 | 3.49 | 0.25 −0.89 3.36 | 0.14 | 0.00 |
| Pb100 | 3.54 | 0.37 3.10 −1.68 | 0.39 | 0.00 |
| Mn87 | 3.59 | −0.05 2.81 2.22 | 0.07 | 2.92 |
| Pb98 | 3.62 | −1.57 −3.06 1.11 | 0.49 | 0.31 |
| F58 | 3.73 | −1.87 −1.28 2.97 | 0.25 | 0.02 |
| Pb99 | 3.76 | −0.59 −0.01 −3.72 | 0.54 | 0.00 |
| F32 | 3.83 | 2.97 −2.08 −1.23 | 0.53 | 0.00 |
| F52 | 3.97 | 0.96 1.88 −3.37 | 0.57 | 0.00 |
| F70 | 4.07 | 3.50 −0.14 −2.06 | 0.39 | 0.00 |
| F5 | 4.25 | 0.28 −4.24 −0.08 | 0.35 | 0.02 |
| C2 | 4.43 | 3.49 −1.46 −2.29 | 0.39 | 0.00 |
| F43 | 4.71 | 2.79 −1.72 −3.38 | 0.62 | 0.00 |
| F61 | 4.73 | 0.74 −3.71 −2.84 | 0.36 | 0.00 |
| F20 | 4.85 | −1.51 4.43 −1.27 | 0.62 | 0.00 |
| F57 | 5.01 | 2.49 3.63 −2.38 | 0.33 | 0.00 |
| F17 | 5.51 | −3.01 0.29 −4.60 | 0.39 | 0.00 |

VASP's levels round the last filled one were these, in eV.

```
 spin component 1
 k-point     1 :       0.2300    0.2700   -0.3750
  band No.  band energies     occupation
    382      -0.5142      1.00000
    383      -0.4629      1.00000
    384      -0.3785      1.00000
    385      -0.3365      1.00000
    386      -0.3150      1.00000
    387      -0.1822      1.00000
    388       1.1940      0.00000
    389       1.5844      0.00000
    390       1.6555      0.00000
    391       2.0269      0.00000
    392       2.2311      0.00000
    393       2.3674      0.00000
 spin component 2
 k-point     1 :       0.2300    0.2700   -0.3750
  band No.  band energies     occupation
    375      -0.5392      1.00000
    376      -0.5080      1.00000
    377      -0.4352      1.00000
    378      -0.3340      1.00000
    379      -0.3165      1.00000
    380      -0.1859      1.00000
    381       0.2791      0.00000
    382       1.2387      0.00000
    383       2.3584      0.00000
    384       2.4618      0.00000
    385       2.5823      0.00000
    386       2.6667      0.00000
```

The mean potential at the atoms differs from the perfect cell's so that +0.115 eV is added to each, and the perfect cell's highest filled level, −0.242 eV, is taken away. The shares are from VASP's projections on the atoms.

| Spin | Band | Level (eV) | Filling | Atoms spanned | Largest shares |
|---|---|---|---|---|---|
| up | 387 | 0.18 | 1.00 | 9.2 | Pt92 23%, F17 14%, Pb93 11% |
| up | 388 | 1.55 | 0.00 | 7.5 | Pb100 31%, Mn87 10%, F18 8% |
| up | 389 | 1.94 | 0.00 | 2.2 | Mn87 65%, F44 10%, F10 9% |
| up | 390 | 2.01 | 0.00 | 3 | Mn87 56%, F62 10%, F69 9% |
| down | 380 | 0.17 | 1.00 | 8.9 | Pt92 24%, F17 13%, Pb93 10% |
| down | 381 | 0.64 | 0.00 | 5 | Pb98 38%, F54 14%, F72 13% |
| down | 382 | 1.60 | 0.00 | 6.1 | Pb100 36%, F18 9%, F74 9% |

E_defect − E_perfect = −1203.7594 − (−1215.3589) = 11.599 eV.

With the second sampling of k the same atoms gave this.

```
   1 F= -.12036818E+04 E0= -.12036818E+04  d E =-.159170E-11  mag=     7.0000
```

There the difference is −1203.6818 − (−1215.2737) = 11.592 eV. The error bar is √(0.008² + 0.004²), which is rounded to 0.01 eV.

Against the pure elements, with E_F = 0, E_f = 11.599 − (−3.278) + (−14.159) = 0.72 ± 0.01 eV. It becomes 0.72 − (−4.61) + (−2.69) = 2.65 eV when fixed by the rival phases.

##### Charge −1

VASP printed this energy after each step of the relaxation, in eV, and then these last iterations.

```
   1 F= -.11959569E+04 E0= -.11959567E+04  d E =-.403088E-03  mag=     5.9662
   1 F= -.12001452E+04 E0= -.12001452E+04  d E =-.120015E+04  mag=     5.9999
   2 F= -.12015839E+04 E0= -.12015839E+04  d E =-.120158E+04  mag=     6.0000
   3 F= -.12019611E+04 E0= -.12019611E+04  d E =-.120196E+04  mag=     6.0000
   4 F= -.12021640E+04 E0= -.12021640E+04  d E =-.120216E+04  mag=     6.0000
   5 F= -.12024007E+04 E0= -.12024007E+04  d E =-.120240E+04  mag=     6.0000
   6 F= -.12026372E+04 E0= -.12026372E+04  d E =-.120264E+04  mag=     6.0000
   7 F= -.12025549E+04 E0= -.12025549E+04  d E =-.120255E+04  mag=     6.0000
   8 F= -.12027599E+04 E0= -.12027599E+04  d E =-.120276E+04  mag=     6.0000
   9 F= -.12028715E+04 E0= -.12028715E+04  d E =-.120287E+04  mag=     6.0000
  10 F= -.12029325E+04 E0= -.12029325E+04  d E =-.120293E+04  mag=     6.0000
  11 F= -.12029534E+04 E0= -.12029534E+04  d E =-.120295E+04  mag=     6.0000
  12 F= -.12029757E+04 E0= -.12029757E+04  d E =-.120298E+04  mag=     6.0000
  13 F= -.12029893E+04 E0= -.12029893E+04  d E =-.120299E+04  mag=     6.0000
  14 F= -.12030117E+04 E0= -.12030117E+04  d E =-.120301E+04  mag=     6.0000
  15 F= -.12030223E+04 E0= -.12030223E+04  d E =-.120302E+04  mag=     6.0000
  16 F= -.12030334E+04 E0= -.12030334E+04  d E =-.120303E+04  mag=     6.0000
  17 F= -.12030419E+04 E0= -.12030419E+04  d E =-.120304E+04  mag=     6.0000
  18 F= -.12030511E+04 E0= -.12030511E+04  d E =-.120305E+04  mag=     6.0000
  19 F= -.12030604E+04 E0= -.12030604E+04  d E =-.120306E+04  mag=     6.0000
  20 F= -.12030542E+04 E0= -.12030542E+04  d E =-.120305E+04  mag=     6.0000
  21 F= -.12030677E+04 E0= -.12030677E+04  d E =-.120307E+04  mag=     6.0000
  22 F= -.12030671E+04 E0= -.12030671E+04  d E =-.120307E+04  mag=     6.0000
  23 F= -.12030772E+04 E0= -.12030772E+04  d E =-.120308E+04  mag=     6.0000
  24 F= -.12030769E+04 E0= -.12030769E+04  d E =-.120308E+04  mag=     6.0000
  25 F= -.12030833E+04 E0= -.12030833E+04  d E =-.120308E+04  mag=     6.0000
  26 F= -.12030846E+04 E0= -.12030846E+04  d E =-.120308E+04  mag=     6.0000
  27 F= -.12030894E+04 E0= -.12030894E+04  d E =-.120309E+04  mag=     6.0000
  28 F= -.12030914E+04 E0= -.12030914E+04  d E =-.120309E+04  mag=     6.0000
  29 F= -.12030955E+04 E0= -.12030955E+04  d E =-.120310E+04  mag=     6.0000
  30 F= -.12030912E+04 E0= -.12030912E+04  d E =-.120309E+04  mag=     6.0000
  31 F= -.12030980E+04 E0= -.12030980E+04  d E =-.120310E+04  mag=     6.0000
  32 F= -.12030987E+04 E0= -.12030987E+04  d E =-.120310E+04  mag=     6.0000
  33 F= -.12031015E+04 E0= -.12031015E+04  d E =-.120310E+04  mag=     6.0000
  34 F= -.12030837E+04 E0= -.12030837E+04  d E =-.120308E+04  mag=     6.0000
  35 F= -.12031020E+04 E0= -.12031020E+04  d E =-.120310E+04  mag=     6.0000
  36 F= -.12030977E+04 E0= -.12030977E+04  d E =-.120310E+04  mag=     6.0000
  37 F= -.12031024E+04 E0= -.12031024E+04  d E =-.120310E+04  mag=     6.0000
  38 F= -.12030939E+04 E0= -.12030939E+04  d E =-.120309E+04  mag=     6.0000
   1 F= -.12030945E+04 E0= -.12030945E+04  d E =-.886170E-12  mag=     6.0000

       N       E                     dE             d eps       ncg     rms          rms(c)
DAV:   1    -0.120309447237E+04   -0.12031E+04   -0.20739E-05   800   0.965E-03    0.103E-02
DAV:   2    -0.120309447264E+04   -0.26857E-06   -0.40390E-06   800   0.643E-03    0.990E-03
DAV:   3    -0.120309447290E+04   -0.25322E-06   -0.16111E-06   800   0.311E-03
   1 F= -.12030945E+04 E0= -.12030945E+04  d E =-.886170E-12  mag=     6.0000

  free  energy   TOTEN  =     -1203.09447290 eV
  energy  without entropy=    -1203.09447290  energy(sigma->0) =    -1203.09447290
```

It has 2 holes more than the nominal charges would give. It started from the perfect crystal's positions, with the bonds round one or two ions bent to hold the extra charge, slightly shaken. In 40 steps F fell by 7.14 eV, E0 ended at −1203.0945 eV, and the largest force ended at 0.431 eV/Å. The cell's moment is 6.00 μB, against 6.00 without the defect. The relaxation and the second sampling of k took 169 min of wall time on 16 CPU cores.

Its atoms are C 1 to 2, F 3 to 74, Na 75 to 83, Si 84 to 85, Mn 86 to 87, Se 88, Pt 89 to 92 and Pb 93 to 100. These are the relaxed atoms nearest to the defect, and any others that moved far, with the moments that VASP found in their spheres.

| Atom | From the defect (Å) | Offset x, y, z (Å) | Moved (Å) | Moment (μB) |
|---|---|---|---|---|
| Na79 (the defect's) | 0.00 | 0.00 0.00 0.00 | 0.45 | 0.00 |
| F14 | 2.20 | 0.67 −0.95 −1.87 | 0.78 | 0.00 |
| F72 | 2.29 | −1.84 −1.34 −0.18 | 0.05 | 0.13 |
| F12 | 2.32 | 1.46 1.71 −0.55 | 1.04 | −0.12 |
| F59 | 2.40 | 0.32 1.05 2.14 | 0.15 | 0.01 |
| F15 | 2.43 | 0.31 −1.99 1.37 | 0.67 | 0.11 |
| F74 | 2.44 | −1.12 1.23 −1.78 | 0.63 | −0.11 |
| F62 | 2.92 | −0.77 2.75 0.59 | 0.18 | 0.00 |
| Na78 | 3.43 | 0.22 −0.87 3.31 | 0.12 | 0.00 |
| Pb100 | 3.46 | 0.24 3.03 −1.66 | 0.35 | −0.32 |
| Pb99 | 3.56 | −0.55 −0.25 −3.51 | 0.52 | −0.01 |
| Mn87 | 3.60 | −0.08 2.80 2.26 | 0.08 | 2.91 |
| Pb98 | 3.62 | −1.65 −3.05 1.05 | 0.47 | 0.32 |
| F58 | 3.64 | −1.89 −1.24 2.85 | 0.17 | 0.02 |
| F52 | 3.90 | 0.93 1.64 −3.41 | 0.34 | −0.07 |
| F32 | 3.95 | 3.11 −2.09 −1.26 | 0.53 | 0.00 |
| F70 | 4.16 | 3.57 −0.16 −2.14 | 0.39 | 0.00 |
| C2 | 4.53 | 3.59 −1.48 −2.34 | 0.43 | 0.00 |
| F43 | 4.80 | 2.86 −1.78 −3.41 | 0.69 | 0.00 |
| F20 | 5.06 | −1.73 4.61 −1.14 | 0.38 | −0.04 |
| F17 | 5.55 | −3.03 0.30 −4.64 | 0.41 | 0.00 |
| F45 | 5.79 | 4.85 −1.89 −2.55 | 0.34 | 0.00 |
| F27 | 5.95 | 0.05 4.61 −3.76 | 0.33 | −0.03 |

VASP's levels round the last filled one were these, in eV.

```
 spin component 1
 k-point     1 :       0.2300    0.2700   -0.3750
  band No.  band energies     occupation
    382      -0.4883      1.00000
    383      -0.4667      1.00000
    384      -0.3750      1.00000
    385      -0.3125      1.00000
    386      -0.2952      1.00000
    387      -0.2109      1.00000
    388       0.7523      0.00000
    389       1.6264      0.00000
    390       1.7680      0.00000
    391       1.9293      0.00000
    392       2.1292      0.00000
    393       2.4569      0.00000
 spin component 2
 k-point     1 :       0.2300    0.2700   -0.3750
  band No.  band energies     occupation
    376      -0.4911      1.00000
    377      -0.4757      1.00000
    378      -0.3733      1.00000
    379      -0.3167      1.00000
    380      -0.2221      1.00000
    381       0.1283      1.00000
    382       0.3433      0.00000
    383       2.4154      0.00000
    384       2.5652      0.00000
    385       2.6384      0.00000
    386       2.6785      0.00000
    387       2.7655      0.00000
```

The mean potential at the atoms differs from the perfect cell's so that +0.087 eV is added to each, and the perfect cell's highest filled level, −0.242 eV, is taken away. The shares are from VASP's projections on the atoms.

| Spin | Band | Level (eV) | Filling | Atoms spanned | Largest shares |
|---|---|---|---|---|---|
| up | 387 | 0.12 | 1.00 | 10.4 | Pt92 21%, F17 14%, Pb93 10% |
| up | 388 | 1.08 | 0.00 | 5.7 | Pb100 36%, F12 12%, F74 10% |
| up | 389 | 1.95 | 0.00 | 2.2 | Mn87 66%, F44 10%, F10 9% |
| up | 390 | 2.10 | 0.00 | 2.4 | Mn87 63%, F62 11%, F69 10% |
| down | 380 | 0.11 | 1.00 | 9.4 | Pt92 23%, F17 13%, Pb93 10% |
| down | 381 | 0.46 | 1.00 | 6.9 | Pb100 33%, F18 10%, F74 10% |
| down | 382 | 0.67 | 0.00 | 5.1 | Pb98 38%, F54 13%, F72 13% |

VASP's potentials at the atoms were these, in eV.

```
       1 -61.8725       2 -61.9441       3 -82.8214       4 -82.8724       5 -83.0555
       6 -82.9006       7 -84.8581       8 -82.5206       9 -84.7439      10 -82.7806
      11 -82.8597      12 -81.0654      13 -83.0804      14 -80.2558      15 -81.5976
      16 -81.4985      17 -80.6652      18 -81.8701      19 -82.7223      20 -82.9999
      21 -83.0588      22 -82.7549      23 -82.2134      24 -82.4836      25 -82.3250
      26 -82.5930      27 -82.5437      28 -82.2745      29 -82.2720      30 -82.2187
      31 -82.8186      32 -84.8636      33 -82.3471      34 -84.7203      35 -82.6092
      36 -82.6351      37 -82.2657      38 -83.0636      39 -83.1669      40 -82.5701
      41 -83.1187      42 -82.6463      43 -84.8131      44 -82.7798      45 -84.8460
      46 -82.3119      47 -82.9305      48 -82.8902      49 -82.6328      50 -84.0063
      51 -82.8564      52 -81.9923      53 -81.5658      54 -81.7764      55 -82.1210
      56 -83.0226      57 -83.0602      58 -82.6442      59 -82.5798      60 -81.9911
      61 -81.7895      62 -82.6973      63 -82.7687      64 -81.8434      65 -81.8398
      66 -82.1268      67 -82.2403      68 -84.8227      69 -82.6588      70 -84.8813
      71 -82.9787      72 -81.3156      73 -82.1091      74 -81.6575      75 -51.2440
      76 -50.9628      77 -50.9612      78 -50.5363      79 -50.2841      80 -51.2758
      81 -50.6611      82 -50.5262      83 -50.3094      84 -91.8641      85 -91.4701
      86 -81.5310      87 -81.8810      88 -65.4030      89 -80.1254      90 -80.2044
      91 -80.3547      92 -80.1653      93-101.2823      94-101.5588      95-101.7760
      96-101.5797      97-101.7485      98-101.6322      99-101.0752     100-101.3724
```

The point-charge model gives +0.195 eV for the images. Beyond 5.07 Å the 57 far atoms' potentials differ from the model's by +0.089 V, with a scatter of 0.208 V. So E_corr = 0.195 − (−1)(0.089) = +0.284 eV.

E_defect − E_perfect = −1203.0945 − (−1215.3589) = 12.264 eV.

With the second sampling of k the same atoms gave this.

```
   1 F= -.12030195E+04 E0= -.12030195E+04  d E =-.259361E-12  mag=     6.0000
```

There the difference is −1203.0195 − (−1215.2737) = 12.254 eV. The error bar is √(0.010² + 0.208² + 0.014²), which is rounded to 0.21 eV.

Against the pure elements, with E_F = 0, E_f = 12.264 + (0.284) − (−3.278) + (−14.159) + (−1)(−0.234) = 1.90 ± 0.21 eV. It becomes 1.90 − (−4.61) + (−2.69) = 3.83 eV when fixed by the rival phases.

##### Charge −2

VASP printed this energy after each step of the relaxation, in eV, and then these last iterations.

```
   1 F= -.11959026E+04 E0= -.11959018E+04  d E =-.160739E-02  mag=     7.2356
   1 F= -.11997910E+04 E0= -.11997910E+04  d E =-.119979E+04  mag=     7.0000
   2 F= -.12013425E+04 E0= -.12013422E+04  d E =-.120134E+04  mag=     7.0000
   3 F= -.12017492E+04 E0= -.12017491E+04  d E =-.120175E+04  mag=     7.0000
   4 F= -.12020681E+04 E0= -.12020681E+04  d E =-.120207E+04  mag=     7.0000
   5 F= -.12020719E+04 E0= -.12020719E+04  d E =-.120207E+04  mag=     7.0000
   6 F= -.12023595E+04 E0= -.12023595E+04  d E =-.120236E+04  mag=     7.0000
   7 F= -.12020292E+04 E0= -.12020292E+04  d E =-.120203E+04  mag=     7.0000
   8 F= -.12026914E+04 E0= -.12026914E+04  d E =-.120269E+04  mag=     7.0000
   9 F= -.12026893E+04 E0= -.12026893E+04  d E =-.120269E+04  mag=     7.0000
  10 F= -.12027822E+04 E0= -.12027822E+04  d E =-.120278E+04  mag=     7.0000
  11 F= -.12027892E+04 E0= -.12027892E+04  d E =-.120279E+04  mag=     7.0000
  12 F= -.12028389E+04 E0= -.12028389E+04  d E =-.120284E+04  mag=     7.0000
  13 F= -.12028501E+04 E0= -.12028501E+04  d E =-.120285E+04  mag=     7.0000
  14 F= -.12028747E+04 E0= -.12028747E+04  d E =-.120287E+04  mag=     7.0000
  15 F= -.12028779E+04 E0= -.12028779E+04  d E =-.120288E+04  mag=     7.0000
  16 F= -.12029047E+04 E0= -.12029047E+04  d E =-.120290E+04  mag=     7.0000
  17 F= -.12029126E+04 E0= -.12029126E+04  d E =-.120291E+04  mag=     7.0000
  18 F= -.12029268E+04 E0= -.12029268E+04  d E =-.120293E+04  mag=     7.0000
  19 F= -.12029375E+04 E0= -.12029375E+04  d E =-.120294E+04  mag=     7.0000
  20 F= -.12029462E+04 E0= -.12029462E+04  d E =-.120295E+04  mag=     7.0000
  21 F= -.12029523E+04 E0= -.12029523E+04  d E =-.120295E+04  mag=     7.0000
  22 F= -.12029686E+04 E0= -.12029686E+04  d E =-.120297E+04  mag=     7.0000
  23 F= -.12029686E+04 E0= -.12029686E+04  d E =-.120297E+04  mag=     7.0000
  24 F= -.12029809E+04 E0= -.12029809E+04  d E =-.120298E+04  mag=     7.0000
  25 F= -.12029843E+04 E0= -.12029843E+04  d E =-.120298E+04  mag=     7.0000
  26 F= -.12029904E+04 E0= -.12029904E+04  d E =-.120299E+04  mag=     7.0000
  27 F= -.12029806E+04 E0= -.12029806E+04  d E =-.120298E+04  mag=     7.0000
  28 F= -.12029972E+04 E0= -.12029972E+04  d E =-.120300E+04  mag=     7.0000
  29 F= -.12029957E+04 E0= -.12029957E+04  d E =-.120300E+04  mag=     7.0000
  30 F= -.12030008E+04 E0= -.12030008E+04  d E =-.120300E+04  mag=     7.0000
  31 F= -.12029943E+04 E0= -.12029943E+04  d E =-.120299E+04  mag=     7.0000
  32 F= -.12030061E+04 E0= -.12030061E+04  d E =-.120301E+04  mag=     7.0000
  33 F= -.12030038E+04 E0= -.12030038E+04  d E =-.120300E+04  mag=     7.0000
  34 F= -.12030107E+04 E0= -.12030107E+04  d E =-.120301E+04  mag=     7.0000
  35 F= -.12029698E+04 E0= -.12029698E+04  d E =-.120297E+04  mag=     7.0000
  36 F= -.12030145E+04 E0= -.12030145E+04  d E =-.120301E+04  mag=     7.0000
  37 F= -.12030188E+04 E0= -.12030188E+04  d E =-.120302E+04  mag=     7.0000
  38 F= -.12030268E+04 E0= -.12030268E+04  d E =-.120303E+04  mag=     7.0000
  39 F= -.12030430E+04 E0= -.12030430E+04  d E =-.120304E+04  mag=     7.0000
  40 F= -.12030574E+04 E0= -.12030574E+04  d E =-.120306E+04  mag=     7.0000
  41 F= -.12030698E+04 E0= -.12030698E+04  d E =-.120307E+04  mag=     7.0000
  42 F= -.12030909E+04 E0= -.12030909E+04  d E =-.120309E+04  mag=     7.0000
  43 F= -.12030010E+04 E0= -.12030010E+04  d E =-.120300E+04  mag=     7.0000
  44 F= -.12031095E+04 E0= -.12031095E+04  d E =-.120311E+04  mag=     7.0000
  45 F= -.12030871E+04 E0= -.12030871E+04  d E =-.120309E+04  mag=     7.0000
  46 F= -.12031291E+04 E0= -.12031291E+04  d E =-.120313E+04  mag=     7.0000
  47 F= -.12031370E+04 E0= -.12031370E+04  d E =-.120314E+04  mag=     7.0000
  48 F= -.12031432E+04 E0= -.12031432E+04  d E =-.120314E+04  mag=     7.0000
  49 F= -.12031463E+04 E0= -.12031463E+04  d E =-.120315E+04  mag=     7.0000
  50 F= -.12031508E+04 E0= -.12031508E+04  d E =-.120315E+04  mag=     7.0000
  51 F= -.12031110E+04 E0= -.12031110E+04  d E =-.120311E+04  mag=     7.0000
  52 F= -.12031536E+04 E0= -.12031536E+04  d E =-.120315E+04  mag=     7.0000
  53 F= -.12031421E+04 E0= -.12031421E+04  d E =-.120314E+04  mag=     7.0000
   1 F= -.12031427E+04 E0= -.12031427E+04  d E =-.558804E-38  mag=     7.0000
   1 F= -.12031426E+04 E0= -.12031426E+04  d E =-.242564E-38  mag=     6.9997
   1 F= -.12031441E+04 E0= -.12031441E+04  d E =-.120314E+04  mag=     7.0000
   2 F= -.12031569E+04 E0= -.12031569E+04  d E =-.120316E+04  mag=     7.0000
   3 F= -.12031590E+04 E0= -.12031590E+04  d E =-.120316E+04  mag=     7.0000
   4 F= -.12031599E+04 E0= -.12031599E+04  d E =-.120316E+04  mag=     7.0000
   5 F= -.12031603E+04 E0= -.12031603E+04  d E =-.120316E+04  mag=     7.0000
   6 F= -.12031599E+04 E0= -.12031599E+04  d E =-.120316E+04  mag=     7.0000
   7 F= -.12031619E+04 E0= -.12031619E+04  d E =-.120316E+04  mag=     7.0000
   8 F= -.12031610E+04 E0= -.12031610E+04  d E =-.120316E+04  mag=     7.0000
   9 F= -.12031626E+04 E0= -.12031626E+04  d E =-.120316E+04  mag=     7.0000
  10 F= -.12031626E+04 E0= -.12031626E+04  d E =-.120316E+04  mag=     7.0000
  11 F= -.12031635E+04 E0= -.12031635E+04  d E =-.120316E+04  mag=     7.0000
  12 F= -.12031625E+04 E0= -.12031625E+04  d E =-.120316E+04  mag=     7.0000
   1 F= -.12031640E+04 E0= -.12031640E+04  d E =-.456023E-30  mag=     7.0000

       N       E                     dE             d eps       ncg     rms          rms(c)
...
DAV:   5    -0.120317009683E+04    0.36739E-04   -0.44334E-02  1944   0.506E-01    0.410E-01
DAV:   6    -0.120316767155E+04    0.24253E-02   -0.61387E-03  1928   0.219E-01    0.234E-01
DAV:   7    -0.120316581201E+04    0.18595E-02   -0.20333E-03  1632   0.184E-01    0.137E-01
DAV:   8    -0.120316455987E+04    0.12521E-02   -0.19717E-03  1672   0.201E-01    0.616E-02
DAV:   9    -0.120316398778E+04    0.57209E-03   -0.13510E-03  1560   0.202E-01    0.495E-02
DAV:  10    -0.120316399612E+04   -0.83411E-05   -0.14633E-03  1584   0.122E-01
   1 F= -.12031640E+04 E0= -.12031640E+04  d E =-.456023E-30  mag=     7.0000

  free  energy   TOTEN  =     -1203.16399612 eV
  energy  without entropy=    -1203.16399612  energy(sigma->0) =    -1203.16399612
```

It has 1 hole more than the nominal charges would give. It started from the perfect crystal's positions, with the bonds round one or two ions bent to hold the extra charge, slightly shaken. In 69 steps F fell by 7.26 eV, E0 ended at −1203.1640 eV, and the largest force ended at 0.063 eV/Å. The cell's moment is 7.00 μB, against 6.00 without the defect. The last 14 of those steps, a run of their own, and the second sampling of k took 32 min of wall time on 16 CPU cores.

Its atoms are C 1 to 2, F 3 to 74, Na 75 to 83, Si 84 to 85, Mn 86 to 87, Se 88, Pt 89 to 92 and Pb 93 to 100. These are the relaxed atoms nearest to the defect, and any others that moved far, with the moments that VASP found in their spheres.

| Atom | From the defect (Å) | Offset x, y, z (Å) | Moved (Å) | Moment (μB) |
|---|---|---|---|---|
| Na79 (the defect's) | 0.00 | 0.00 0.00 0.00 | 0.77 | 0.00 |
| F14 | 2.21 | 0.82 −0.89 −1.84 | 1.10 | 0.00 |
| F15 | 2.24 | 0.04 −1.89 1.20 | 0.52 | 0.00 |
| F12 | 2.27 | 1.27 1.79 −0.58 | 1.17 | 0.10 |
| F59 | 2.34 | 0.04 1.05 2.10 | 0.09 | 0.01 |
| F74 | 2.40 | −1.32 1.09 −1.69 | 0.52 | 0.10 |
| F72 | 2.49 | −1.74 −1.49 −0.97 | 0.84 | 0.00 |
| F62 | 2.99 | −1.04 2.75 0.53 | 0.18 | 0.02 |
| Pb99 | 3.28 | −0.94 −0.77 −3.05 | 1.03 | 0.01 |
| Na78 | 3.34 | −0.19 −0.94 3.20 | 0.16 | 0.00 |
| Pb100 | 3.44 | −0.06 2.95 −1.76 | 0.39 | 0.32 |
| Mn87 | 3.59 | −0.40 2.80 2.22 | 0.11 | 2.93 |
| F58 | 3.69 | −2.33 −1.14 2.63 | 0.10 | 0.00 |
| Pb98 | 3.70 | −2.02 −3.00 0.77 | 0.59 | 0.00 |
| F52 | 3.85 | 0.59 1.61 −3.45 | 0.33 | 0.10 |
| F32 | 3.94 | 3.03 −2.19 −1.26 | 0.66 | 0.00 |
| F70 | 4.12 | 3.44 −0.30 −2.25 | 0.51 | 0.00 |
| F5 | 4.39 | −0.23 −4.38 −0.17 | 0.37 | 0.00 |
| F34 | 4.45 | −3.96 0.05 −2.03 | 0.32 | 0.00 |
| F65 | 4.50 | −3.98 0.46 2.05 | 0.33 | 0.00 |
| C2 | 4.50 | 3.46 −1.63 −2.38 | 0.62 | 0.00 |
| F43 | 4.79 | 2.70 −1.99 −3.42 | 0.91 | 0.00 |
| F9 | 5.07 | −3.74 −2.00 −2.77 | 0.44 | 0.00 |
| F20 | 5.21 | −2.07 4.61 −1.25 | 0.36 | 0.04 |

These pairs are much closer than any of their kind in the perfect crystal: Na–Na at 3.34 Å.

VASP's levels round the last filled one were these, in eV.

```
 spin component 1
 k-point     1 :       0.2300    0.2700   -0.3750
  band No.  band energies     occupation
    383      -0.4479      1.00000
    384      -0.4063      1.00000
    385      -0.3689      1.00000
    386      -0.3221      1.00000
    387      -0.2200      1.00000
    388       0.1413      1.00000
    389       1.6572      0.00000
    390       1.7932      0.00000
    391       1.9905      0.00000
    392       2.1551      0.00000
    393       2.3937      0.00000
    394       2.5725      0.00000
 spin component 2
 k-point     1 :       0.2300    0.2700   -0.3750
  band No.  band energies     occupation
    376      -0.5173      1.00000
    377      -0.4355      1.00000
    378      -0.3831      1.00000
    379      -0.3613      1.00000
    380      -0.3270      1.00000
    381      -0.2226      1.00000
    382       0.7743      0.00000
    383       2.3880      0.00000
    384       2.5634      0.00000
    385       2.6304      0.00000
    386       2.6878      0.00000
    387       2.8402      0.00000
```

The mean potential at the atoms differs from the perfect cell's so that +0.050 eV is added to each, and the perfect cell's highest filled level, −0.242 eV, is taken away. The shares are from VASP's projections on the atoms.

| Spin | Band | Level (eV) | Filling | Atoms spanned | Largest shares |
|---|---|---|---|---|---|
| up | 388 | 0.43 | 1.00 | 7.1 | Pb100 32%, F18 9%, F74 9% |
| up | 389 | 1.95 | 0.00 | 2.2 | Mn87 66%, F44 10%, F10 9% |
| up | 390 | 2.09 | 0.00 | 2.4 | Mn87 63%, F62 11%, F69 11% |
| down | 381 | 0.07 | 1.00 | 9.8 | Pt92 21%, F17 15%, Pb93 13% |
| down | 382 | 1.07 | 0.00 | 5.4 | Pb100 38%, F12 10%, F18 10% |

VASP's potentials at the atoms were these, in eV.

```
       1 -62.1044       2 -62.0032       3 -82.8212       4 -82.9844       5 -82.9944
       6 -82.9626       7 -85.0944       8 -82.4567       9 -84.9562      10 -82.7736
      11 -82.9226      12 -81.0773      13 -82.9448      14 -80.5063      15 -80.6900
      16 -81.3753      17 -80.5367      18 -81.8708      19 -82.7453      20 -82.9439
      21 -83.0361      22 -82.7505      23 -82.2006      24 -82.5611      25 -82.4518
      26 -82.6075      27 -82.5001      28 -82.3908      29 -82.3606      30 -82.2312
      31 -82.7940      32 -84.9199      33 -82.3265      34 -84.9298      35 -82.5017
      36 -82.6878      37 -82.3120      38 -83.1038      39 -83.1757      40 -82.1419
      41 -83.1801      42 -82.4247      43 -84.8524      44 -82.7387      45 -84.9092
      46 -82.2378      47 -82.4509      48 -82.9266      49 -82.6649      50 -84.0186
      51 -82.8811      52 -81.7119      53 -81.4799      54 -80.9666      55 -81.7780
      56 -83.0844      57 -83.0637      58 -82.2084      59 -82.5765      60 -81.7716
      61 -82.0983      62 -82.6037      63 -82.8530      64 -81.9698      65 -81.6700
      66 -82.2058      67 -82.1915      68 -85.0739      69 -82.5749      70 -84.8960
      71 -83.0736      72 -81.0986      73 -82.0583      74 -81.7049      75 -51.1749
      76 -51.0075      77 -51.0325      78 -50.5007      79 -50.3410      80 -51.2826
      81 -50.7156      82 -50.5994      83 -50.2397      84 -91.9413      85 -91.2070
      86 -81.4977      87 -81.8193      88 -65.4398      89 -80.1822      90 -80.0370
      91 -80.4385      92 -80.2307      93-101.1932      94-101.6460      95-101.7604
      96-101.2961      97-101.6451      98-100.9150      99-101.0425     100-101.3696
```

The point-charge model gives +0.781 eV for the images. Beyond 5.07 Å the 64 far atoms' potentials differ from the model's by −0.009 V, with a scatter of 0.263 V. So E_corr = 0.781 − (−2)(−0.009) = +0.763 eV.

E_defect − E_perfect = −1203.1640 − (−1215.3589) = 12.195 eV.

With the second sampling of k the same atoms gave this.

```
   1 F= -.12030824E+04 E0= -.12030824E+04  d E =-.676327E-13  mag=     7.0001
```

There the difference is −1203.0824 − (−1215.2737) = 12.191 eV. The error bar is √(0.004² + 0.527² + 0.001²), which is rounded to 0.53 eV.

Against the pure elements, with E_F = 0, E_f = 12.195 + (0.763) − (−3.278) + (−14.159) + (−2)(−0.234) = 2.54 ± 0.53 eV. It becomes 2.54 − (−4.61) + (−2.69) = 4.47 eV when fixed by the rival phases.

##### Charge −3

VASP printed this energy after each step of the relaxation, in eV, and then these last iterations.

```
   1 F= -.11949276E+04 E0= -.11949239E+04  d E =-.724985E-02  mag=     6.0000
   1 F= -.11980758E+04 E0= -.11980697E+04  d E =-.119808E+04  mag=     6.0000
   2 F= -.11996719E+04 E0= -.11996663E+04  d E =-.119967E+04  mag=     6.0000
   3 F= -.12004045E+04 E0= -.12004005E+04  d E =-.120040E+04  mag=     6.0000
   4 F= -.12012852E+04 E0= -.12012843E+04  d E =-.120129E+04  mag=     6.0000
   5 F= -.12012720E+04 E0= -.12012720E+04  d E =-.120127E+04  mag=     6.0000
   6 F= -.12012857E+04 E0= -.12012857E+04  d E =-.120129E+04  mag=     6.0000
   7 F= -.12019121E+04 E0= -.12019121E+04  d E =-.120191E+04  mag=     6.0000
   8 F= -.12017683E+04 E0= -.12017683E+04  d E =-.120177E+04  mag=     6.0000
   9 F= -.12021643E+04 E0= -.12021643E+04  d E =-.120216E+04  mag=     6.0000
  10 F= -.12022662E+04 E0= -.12022662E+04  d E =-.120227E+04  mag=     6.0000
  11 F= -.12022993E+04 E0= -.12022993E+04  d E =-.120230E+04  mag=     6.0000
  12 F= -.12023318E+04 E0= -.12023318E+04  d E =-.120233E+04  mag=     6.0000
  13 F= -.12023548E+04 E0= -.12023548E+04  d E =-.120235E+04  mag=     6.0000
  14 F= -.12023813E+04 E0= -.12023813E+04  d E =-.120238E+04  mag=     6.0000
  15 F= -.12024033E+04 E0= -.12024033E+04  d E =-.120240E+04  mag=     6.0000
  16 F= -.12024189E+04 E0= -.12024189E+04  d E =-.120242E+04  mag=     6.0000
  17 F= -.12024355E+04 E0= -.12024355E+04  d E =-.120244E+04  mag=     6.0000
  18 F= -.12024499E+04 E0= -.12024499E+04  d E =-.120245E+04  mag=     6.0000
  19 F= -.12024568E+04 E0= -.12024568E+04  d E =-.120246E+04  mag=     6.0000
  20 F= -.12024846E+04 E0= -.12024846E+04  d E =-.120248E+04  mag=     6.0000
  21 F= -.12025012E+04 E0= -.12025012E+04  d E =-.120250E+04  mag=     6.0000
  22 F= -.12025132E+04 E0= -.12025132E+04  d E =-.120251E+04  mag=     6.0000
  23 F= -.12025222E+04 E0= -.12025222E+04  d E =-.120252E+04  mag=     6.0000
  24 F= -.12025355E+04 E0= -.12025355E+04  d E =-.120254E+04  mag=     6.0000
  25 F= -.12025496E+04 E0= -.12025496E+04  d E =-.120255E+04  mag=     6.0000
  26 F= -.12025565E+04 E0= -.12025565E+04  d E =-.120256E+04  mag=     6.0000
  27 F= -.12025624E+04 E0= -.12025624E+04  d E =-.120256E+04  mag=     6.0000
  28 F= -.12025546E+04 E0= -.12025546E+04  d E =-.120255E+04  mag=     6.0000
   1 F= -.12025559E+04 E0= -.12025559E+04  d E =-.524241E-56  mag=     6.0000
   1 F= -.12025558E+04 E0= -.12025558E+04  d E =-.141440E-59  mag=     6.0000
   1 F= -.12025617E+04 E0= -.12025617E+04  d E =-.120256E+04  mag=     6.0000
   2 F= -.12025921E+04 E0= -.12025921E+04  d E =-.120259E+04  mag=     6.0000
   3 F= -.12025978E+04 E0= -.12025978E+04  d E =-.120260E+04  mag=     6.0000
   4 F= -.12026096E+04 E0= -.12026096E+04  d E =-.120261E+04  mag=     6.0000
   5 F= -.12026539E+04 E0= -.12026539E+04  d E =-.120265E+04  mag=     6.0000
   6 F= -.12025801E+04 E0= -.12025801E+04  d E =-.120258E+04  mag=     6.0000
   7 F= -.12026832E+04 E0= -.12026832E+04  d E =-.120268E+04  mag=     6.0000
   8 F= -.12027135E+04 E0= -.12027135E+04  d E =-.120271E+04  mag=     6.0000
   9 F= -.12027303E+04 E0= -.12027303E+04  d E =-.120273E+04  mag=     6.0000
  10 F= -.12027410E+04 E0= -.12027410E+04  d E =-.120274E+04  mag=     6.0000
  11 F= -.12027490E+04 E0= -.12027490E+04  d E =-.120275E+04  mag=     6.0000
  12 F= -.12027548E+04 E0= -.12027548E+04  d E =-.120275E+04  mag=     6.0000
  13 F= -.12027615E+04 E0= -.12027615E+04  d E =-.120276E+04  mag=     6.0000
  14 F= -.12027596E+04 E0= -.12027596E+04  d E =-.120276E+04  mag=     6.0000
  15 F= -.12027743E+04 E0= -.12027743E+04  d E =-.120277E+04  mag=     6.0000
  16 F= -.12027775E+04 E0= -.12027775E+04  d E =-.120278E+04  mag=     6.0000
  17 F= -.12027867E+04 E0= -.12027867E+04  d E =-.120279E+04  mag=     6.0000
  18 F= -.12027998E+04 E0= -.12027998E+04  d E =-.120280E+04  mag=     6.0000
  19 F= -.12028042E+04 E0= -.12028042E+04  d E =-.120280E+04  mag=     6.0000
  20 F= -.12028247E+04 E0= -.12028247E+04  d E =-.120282E+04  mag=     6.0000
  21 F= -.12028391E+04 E0= -.12028391E+04  d E =-.120284E+04  mag=     6.0000
  22 F= -.12028416E+04 E0= -.12028416E+04  d E =-.120284E+04  mag=     6.0000
  23 F= -.12028557E+04 E0= -.12028557E+04  d E =-.120286E+04  mag=     6.0000
  24 F= -.12028584E+04 E0= -.12028584E+04  d E =-.120286E+04  mag=     6.0000
  25 F= -.12028646E+04 E0= -.12028646E+04  d E =-.120286E+04  mag=     6.0000
  26 F= -.12028663E+04 E0= -.12028663E+04  d E =-.120287E+04  mag=     6.0000
  27 F= -.12028689E+04 E0= -.12028689E+04  d E =-.120287E+04  mag=     6.0000
   1 F= -.12028701E+04 E0= -.12028701E+04  d E =-.307126E-13  mag=     6.0000
   1 F= -.12028634E+04 E0= -.12028634E+04  d E =-.104730E-12  mag=     6.0000
   1 F= -.12028731E+04 E0= -.12028731E+04  d E =-.807508E-59  mag=     6.0000
   1 F= -.12028697E+04 E0= -.12028697E+04  d E =-.826619E-21  mag=     6.0000
   1 F= -.12028763E+04 E0= -.12028763E+04  d E =-.220599E-67  mag=     6.0000

       N       E                     dE             d eps       ncg     rms          rms(c)
...
DAV:   6    -0.120288003352E+04    0.18968E-02   -0.22394E-02  2328   0.333E-01    0.456E-01
DAV:   7    -0.120287816816E+04    0.18654E-02   -0.53527E-03  1736   0.231E-01    0.271E-01
DAV:   8    -0.120287729188E+04    0.87628E-03   -0.23019E-03  1832   0.172E-01    0.149E-01
DAV:   9    -0.120287637536E+04    0.91652E-03   -0.13228E-03  1568   0.217E-01    0.661E-02
DAV:  10    -0.120287625973E+04    0.11562E-03   -0.22348E-03  1752   0.151E-01    0.631E-02
DAV:  11    -0.120287627484E+04   -0.15105E-04   -0.30101E-04   896   0.469E-02
   1 F= -.12028763E+04 E0= -.12028763E+04  d E =-.220599E-67  mag=     6.0000

  free  energy   TOTEN  =     -1202.87627484 eV
  energy  without entropy=    -1202.87627484  energy(sigma->0) =    -1202.87627484
```

At this charge every ion could keep its nominal one. It started from the perfect crystal's positions, slightly shaken. In 63 steps F fell by 7.95 eV, E0 ended at −1202.8763 eV, and the largest force ended at 0.069 eV/Å. The cell's moment is 6.00 μB, against 6.00 without the defect. The last 33 of those steps, a run of their own, and the second sampling of k took 148 min of wall time on 16 CPU cores.

Its atoms are C 1 to 2, F 3 to 74, Na 75 to 83, Si 84 to 85, Mn 86 to 87, Se 88, Pt 89 to 92 and Pb 93 to 100. These are the relaxed atoms nearest to the defect, and any others that moved far, with the moments that VASP found in their spheres.

| Atom | From the defect (Å) | Offset x, y, z (Å) | Moved (Å) | Moment (μB) |
|---|---|---|---|---|
| Na79 (the defect's) | 0.00 | 0.00 0.00 0.00 | 1.26 | 0.00 |
| F14 | 2.20 | 0.51 −1.51 −1.52 | 1.06 | 0.00 |
| F12 | 2.22 | 1.08 1.82 −0.66 | 1.30 | 0.00 |
| F74 | 2.23 | −1.43 0.64 −1.59 | 0.66 | 0.00 |
| F15 | 2.23 | −0.52 −1.90 1.06 | 0.67 | 0.00 |
| F59 | 2.25 | −0.38 1.08 1.94 | 0.10 | 0.01 |
| F62 | 3.14 | −1.45 2.77 0.34 | 0.26 | 0.01 |
| Na78 | 3.20 | −0.79 −0.88 2.98 | 0.26 | 0.00 |
| F72 | 3.22 | −2.28 −1.87 −1.29 | 0.94 | 0.00 |
| F19 | 3.26 | 1.52 −0.63 2.81 | 0.28 | 0.00 |
| Na75 | 3.28 | 1.11 −3.08 0.16 | 0.34 | 0.00 |
| F29 | 3.35 | 3.09 0.33 1.26 | 0.29 | 0.00 |
| Pb99 | 3.36 | −1.02 −1.07 −3.02 | 1.48 | 0.00 |
| Pb100 | 3.44 | −0.48 2.78 −1.96 | 0.57 | 0.00 |
| F52 | 3.62 | 0.50 1.02 −3.44 | 0.71 | 0.00 |
| Na77 | 3.74 | 2.75 2.41 0.79 | 0.66 | 0.00 |
| F70 | 3.91 | 3.05 −0.35 −2.41 | 0.57 | 0.00 |
| F32 | 3.99 | 2.87 −2.32 −1.51 | 0.93 | 0.00 |
| Pb98 | 4.03 | −2.48 −3.13 0.57 | 0.41 | 0.00 |
| C2 | 4.41 | 3.13 −1.67 −2.63 | 0.72 | 0.00 |
| F5 | 4.53 | −0.70 −4.46 −0.43 | 0.47 | 0.00 |
| F43 | 4.71 | 2.28 −2.01 −3.59 | 0.92 | 0.00 |
| F64 | 4.71 | −3.95 2.41 −0.88 | 0.34 | 0.00 |
| F34 | 4.77 | −4.11 0.02 −2.42 | 0.59 | 0.00 |

These pairs are much closer than any of their kind in the perfect crystal: Na–Na at 3.20 Å and Na–Na at 3.28 Å.

VASP's levels round the last filled one were these, in eV.

```
 spin component 1
 k-point     1 :       0.2300    0.2700   -0.3750
  band No.  band energies     occupation
    383      -0.4316      1.00000
    384      -0.3523      1.00000
    385      -0.3058      1.00000
    386      -0.1824      1.00000
    387      -0.1534      1.00000
    388      -0.0092      1.00000
    389       1.7792      0.00000
    390       1.9488      0.00000
    391       1.9682      0.00000
    392       2.0774      0.00000
    393       2.4181      0.00000
    394       2.5926      0.00000
 spin component 2
 k-point     1 :       0.2300    0.2700   -0.3750
  band No.  band energies     occupation
    377      -0.4338      1.00000
    378      -0.3564      1.00000
    379      -0.3069      1.00000
    380      -0.1939      1.00000
    381      -0.1622      1.00000
    382      -0.0109      1.00000
    383       2.3799      0.00000
    384       2.5804      0.00000
    385       2.6131      0.00000
    386       2.7061      0.00000
    387       2.8918      0.00000
    388       2.9118      0.00000
```

The mean potential at the atoms differs from the perfect cell's so that +0.017 eV is added to each, and the perfect cell's highest filled level, −0.242 eV, is taken away. The shares are from VASP's projections on the atoms.

| Spin | Band | Level (eV) | Filling | Atoms spanned | Largest shares |
|---|---|---|---|---|---|
| up | 387 | 0.11 | 1.00 | 19 | Pb98 11%, Pt92 10%, Pt90 8% |
| up | 388 | 0.25 | 1.00 | 11.2 | Pb100 21%, Pt90 11%, F74 9% |
| up | 389 | 2.04 | 0.00 | 2.2 | Mn87 66%, F44 10%, F10 8% |
| down | 382 | 0.25 | 1.00 | 10.9 | Pb100 22%, Pt90 11%, F74 9% |
| down | 383 | 2.64 | 0.00 | 2.8 | Pt91 58%, F39 11%, F41 9% |

VASP's potentials at the atoms were these, in eV.

```
       1 -62.0310       2 -62.2315       3 -82.7754       4 -83.0018       5 -82.9892
       6 -83.0268       7 -85.0132       8 -82.4233       9 -84.8650      10 -82.7347
      11 -82.7731      12 -80.3951      13 -82.8267      14 -80.7669      15 -80.6098
      16 -81.5504      17 -80.4919      18 -81.0503      19 -82.7151      20 -82.5687
      21 -82.8990      22 -82.6783      23 -82.3029      24 -82.7461      25 -82.5760
      26 -82.6632      27 -82.0763      28 -82.6541      29 -82.5671      30 -82.2918
      31 -82.6882      32 -85.1051      33 -82.3967      34 -84.8554      35 -82.1877
      36 -82.7691      37 -82.2361      38 -83.1326      39 -83.2383      40 -82.1439
      41 -83.1545      42 -82.4319      43 -85.1050      44 -82.6724      45 -85.1673
      46 -82.2674      47 -82.5361      48 -82.9780      49 -82.6343      50 -84.0681
      51 -83.0353      52 -81.1373      53 -81.6378      54 -80.9495      55 -81.7935
      56 -83.0189      57 -82.8802      58 -82.2572      59 -82.5881      60 -81.8069
      61 -82.3207      62 -82.4674      63 -82.8462      64 -82.0743      65 -81.6850
      66 -82.1754      67 -82.3032      68 -84.9758      69 -82.4629      70 -85.1038
      71 -82.9805      72 -80.9710      73 -82.1442      74 -80.9313      75 -50.9389
      76 -50.9760      77 -51.0360      78 -50.5932      79 -50.2790      80 -51.3670
      81 -50.9381      82 -50.7030      83 -50.3229      84 -92.0237      85 -91.2530
      86 -81.5591      87 -81.7187      88 -65.5077      89 -80.1581      90 -79.9303
      91 -80.4677      92 -80.1815      93-101.1545      94-101.3960      95-101.9001
      96-101.3363      97-101.5604      98-100.7892      99-100.7845     100-100.5284
```

The point-charge model gives +1.756 eV for the images. Beyond 5.07 Å the 60 far atoms' potentials differ from the model's by −0.096 V, with a scatter of 0.289 V. So E_corr = 1.756 − (−3)(−0.096) = +1.469 eV.

E_defect − E_perfect = −1202.8763 − (−1215.3589) = 12.483 eV.

With the second sampling of k the same atoms gave this.

```
   1 F= -.12027886E+04 E0= -.12027886E+04  d E =-.949000E-13  mag=     5.9999
```

There the difference is −1202.7886 − (−1215.2737) = 12.485 eV. The error bar is √(0.002² + 0.868² + 0.002²), which is rounded to 0.87 eV.

Against the pure elements, with E_F = 0, E_f = 12.483 + (1.469) − (−3.278) + (−14.159) + (−3)(−0.234) = 3.77 ± 0.87 eV. It becomes 3.77 − (−4.61) + (−2.69) = 5.70 eV when fixed by the rival phases.

##### Its transition levels

Its lowest states cross where E_F = (0.72 − (0.34))/1 = 0.38 eV, from +1 to 0, E_F = (2.54 − (0.72))/2 = 0.91 eV, from 0 to −2 and E_F = (3.77 − (2.54))/1 = 1.23 eV, from −2 to −3.

#### The Mn vacancy, on site Mn1

##### Charge −1

VASP printed this energy after each step of the relaxation, in eV, and then these last iterations.

```
   1 F= -.11829040E+04 E0= -.11829040E+04  d E =-.824116E-12  mag=     6.0000
   1 F= -.11868084E+04 E0= -.11868084E+04  d E =-.118681E+04  mag=     6.0000
   2 F= -.11875534E+04 E0= -.11875534E+04  d E =-.118755E+04  mag=     6.0000
   3 F= -.11879681E+04 E0= -.11879681E+04  d E =-.118797E+04  mag=     6.0000
   4 F= -.11873451E+04 E0= -.11873451E+04  d E =-.118735E+04  mag=     6.0000
   5 F= -.11883090E+04 E0= -.11883090E+04  d E =-.118831E+04  mag=     6.0000
   6 F= -.11885381E+04 E0= -.11885381E+04  d E =-.118854E+04  mag=     6.0000
   7 F= -.11887402E+04 E0= -.11887402E+04  d E =-.118874E+04  mag=     6.0000
   8 F= -.11885780E+04 E0= -.11885780E+04  d E =-.118858E+04  mag=     6.0000
   9 F= -.11888631E+04 E0= -.11888631E+04  d E =-.118886E+04  mag=     6.0000
  10 F= -.11888683E+04 E0= -.11888683E+04  d E =-.118887E+04  mag=     6.0000
  11 F= -.11889143E+04 E0= -.11889143E+04  d E =-.118891E+04  mag=     6.0000
  12 F= -.11889230E+04 E0= -.11889230E+04  d E =-.118892E+04  mag=     6.0000
  13 F= -.11889502E+04 E0= -.11889502E+04  d E =-.118895E+04  mag=     6.0000
  14 F= -.11889630E+04 E0= -.11889630E+04  d E =-.118896E+04  mag=     6.0000
  15 F= -.11889811E+04 E0= -.11889811E+04  d E =-.118898E+04  mag=     6.0000
  16 F= -.11889952E+04 E0= -.11889952E+04  d E =-.118900E+04  mag=     6.0000
  17 F= -.11890014E+04 E0= -.11890014E+04  d E =-.118900E+04  mag=     6.0000
  18 F= -.11890063E+04 E0= -.11890063E+04  d E =-.118901E+04  mag=     6.0000
  19 F= -.11890194E+04 E0= -.11890194E+04  d E =-.118902E+04  mag=     6.0000
  20 F= -.11890324E+04 E0= -.11890324E+04  d E =-.118903E+04  mag=     6.0000
  21 F= -.11890408E+04 E0= -.11890408E+04  d E =-.118904E+04  mag=     6.0000
  22 F= -.11890462E+04 E0= -.11890462E+04  d E =-.118905E+04  mag=     6.0000
  23 F= -.11890666E+04 E0= -.11890666E+04  d E =-.118907E+04  mag=     6.0000
  24 F= -.11890702E+04 E0= -.11890702E+04  d E =-.118907E+04  mag=     6.0000
  25 F= -.11890794E+04 E0= -.11890794E+04  d E =-.118908E+04  mag=     6.0000
  26 F= -.11890780E+04 E0= -.11890780E+04  d E =-.118908E+04  mag=     6.0000
  27 F= -.11890866E+04 E0= -.11890866E+04  d E =-.118909E+04  mag=     6.0000
  28 F= -.11890812E+04 E0= -.11890812E+04  d E =-.118908E+04  mag=     6.0000
  29 F= -.11890967E+04 E0= -.11890967E+04  d E =-.118910E+04  mag=     6.0000
  30 F= -.11890994E+04 E0= -.11890994E+04  d E =-.118910E+04  mag=     6.0000
  31 F= -.11891058E+04 E0= -.11891058E+04  d E =-.118911E+04  mag=     6.0000
  32 F= -.11890244E+04 E0= -.11890244E+04  d E =-.118902E+04  mag=     6.0000
  33 F= -.11891129E+04 E0= -.11891129E+04  d E =-.118911E+04  mag=     6.0000
  34 F= -.11890966E+04 E0= -.11890966E+04  d E =-.118910E+04  mag=     6.0000
  35 F= -.11891240E+04 E0= -.11891240E+04  d E =-.118912E+04  mag=     6.0000
  36 F= -.11891351E+04 E0= -.11891351E+04  d E =-.118914E+04  mag=     6.0000
  37 F= -.11891432E+04 E0= -.11891432E+04  d E =-.118914E+04  mag=     6.0000
  38 F= -.11891468E+04 E0= -.11891468E+04  d E =-.118915E+04  mag=     6.0000
  39 F= -.11891539E+04 E0= -.11891539E+04  d E =-.118915E+04  mag=     6.0000
  40 F= -.11891416E+04 E0= -.11891416E+04  d E =-.118914E+04  mag=     6.0000
  41 F= -.11891562E+04 E0= -.11891562E+04  d E =-.118916E+04  mag=     6.0000
  42 F= -.11890191E+04 E0= -.11890191E+04  d E =-.118902E+04  mag=     6.0000
  43 F= -.11891607E+04 E0= -.11891607E+04  d E =-.118916E+04  mag=     6.0000
  44 F= -.11891145E+04 E0= -.11891145E+04  d E =-.118911E+04  mag=     6.0000
  45 F= -.11891626E+04 E0= -.11891626E+04  d E =-.118916E+04  mag=     6.0000
  46 F= -.11891612E+04 E0= -.11891612E+04  d E =-.118916E+04  mag=     6.0000
  47 F= -.11891699E+04 E0= -.11891699E+04  d E =-.118917E+04  mag=     6.0000
  48 F= -.11891716E+04 E0= -.11891716E+04  d E =-.118917E+04  mag=     6.0000
  49 F= -.11887839E+04 E0= -.11887839E+04  d E =-.118878E+04  mag=     6.0000
  50 F= -.11891425E+04 E0= -.11891425E+04  d E =-.118914E+04  mag=     6.0000
   1 F= -.11891745E+04 E0= -.11891745E+04  d E =-.949027E-20  mag=     6.0000

       N       E                     dE             d eps       ncg     rms          rms(c)
DAV:   1    -0.118917447307E+04   -0.11892E+04   -0.26239E-04   800   0.435E-02    0.159E-02
DAV:   2    -0.118917447758E+04   -0.45058E-05   -0.64560E-05   832   0.278E-02    0.157E-02
DAV:   3    -0.118917448079E+04   -0.32105E-05   -0.26732E-05   832   0.147E-02
   1 F= -.11891745E+04 E0= -.11891745E+04  d E =-.949027E-20  mag=     6.0000

  free  energy   TOTEN  =     -1189.17448079 eV
  energy  without entropy=    -1189.17448079  energy(sigma->0) =    -1189.17448079
```

It has 3 holes more than the nominal charges would give. It started from the perfect crystal's positions, with the bonds round one or two ions bent to hold the extra charge, slightly shaken. In 52 steps F fell by 6.27 eV, E0 ended at −1189.1745 eV, and the largest force ended at 0.071 eV/Å. The cell's moment is 6.00 μB, against 6.00 without the defect. The relaxation and the second sampling of k took 212 min of wall time on 16 CPU cores.

Its atoms are C 1 to 2, F 3 to 74, Na 75 to 82, Si 83 to 84, Mn 85, Se 86 to 87, Pt 88 to 91 and Pb 92 to 99. These are the relaxed atoms nearest to the defect, and any others that moved far, with the moments that VASP found in their spheres.

| Atom | From the defect (Å) | Offset x, y, z (Å) | Moved (Å) | Moment (μB) |
|---|---|---|---|---|
| F8 | 1.76 | −1.69 −0.19 0.44 | 0.32 | 0.52 |
| F23 | 1.92 | −0.58 −1.79 0.42 | 1.10 | 0.41 |
| F33 | 2.18 | 0.66 0.25 2.06 | 0.37 | 0.01 |
| F26 | 2.21 | −0.51 −0.35 −2.13 | 0.46 | 0.24 |
| F67 | 2.32 | −0.28 2.30 −0.20 | 0.57 | 0.15 |
| F46 | 2.44 | 2.05 0.58 −1.19 | 0.74 | 0.14 |
| Pb92 | 2.99 | −1.02 −0.93 2.65 | 0.78 | 0.00 |
| Na80 | 3.21 | 0.01 2.29 2.25 | 0.53 | 0.00 |
| Pb97 | 3.28 | 1.66 2.64 −1.02 | 0.34 | 0.33 |
| F49 | 3.61 | −2.00 1.46 2.63 | 0.11 | 0.01 |
| F47 | 3.63 | 2.08 2.57 1.49 | 0.18 | 0.04 |
| Na77 | 3.78 | −3.73 −0.34 −0.47 | 0.03 | 0.00 |
| Na82 | 3.80 | 0.45 −3.64 1.02 | 0.21 | 0.00 |
| Se87 | 3.83 | −0.39 −2.97 −2.39 | 0.16 | 0.00 |
| F48 | 3.91 | 1.18 −2.23 −2.99 | 0.32 | 0.00 |
| F17 | 4.08 | 0.63 −2.64 3.05 | 0.31 | 0.00 |
| F55 | 4.19 | 2.79 −2.83 1.33 | 0.60 | 0.00 |
| F3 | 4.71 | 0.41 0.31 4.68 | 0.31 | 0.01 |
| F40 | 4.92 | −0.85 4.83 −0.39 | 0.53 | 0.00 |
| F36 | 4.97 | −1.93 −4.04 −2.17 | 0.34 | 0.00 |
| F65 | 5.08 | 4.48 −2.37 −0.36 | 0.37 | 0.00 |
| F58 | 5.12 | 1.50 4.88 0.28 | 0.44 | 0.04 |
| F16 | 5.78 | 0.39 −1.17 −5.65 | 0.60 | 0.14 |
| F42 | 6.15 | 5.14 −2.79 1.91 | 0.61 | 0.00 |

VASP's levels round the last filled one were these, in eV.

```
 spin component 1
 k-point     1 :       0.2300    0.2700   -0.3750
  band No.  band energies     occupation
    375      -0.5356      1.00000
    376      -0.4971      1.00000
    377      -0.4582      1.00000
    378      -0.3413      1.00000
    379      -0.2158      1.00000
    380      -0.0844      1.00000
    381       1.7573      0.00000
    382       1.8567      0.00000
    383       2.3982      0.00000
    384       2.4519      0.00000
    385       2.5403      0.00000
    386       2.6413      0.00000
 spin component 2
 k-point     1 :       0.2300    0.2700   -0.3750
  band No.  band energies     occupation
    369      -0.5684      1.00000
    370      -0.5421      1.00000
    371      -0.5236      1.00000
    372      -0.4800      1.00000
    373      -0.4352      1.00000
    374      -0.2195      1.00000
    375       0.3486      0.00000
    376       0.6675      0.00000
    377       0.9735      0.00000
    378       2.3954      0.00000
    379       2.4613      0.00000
    380       2.5913      0.00000
```

The mean potential at the atoms differs from the perfect cell's so that +0.170 eV is added to each, and the perfect cell's highest filled level, −0.242 eV, is taken away. The shares are from VASP's projections on the atoms.

| Spin | Band | Level (eV) | Filling | Atoms spanned | Largest shares |
|---|---|---|---|---|---|
| up | 379 | 0.20 | 1.00 | 12 | Pb92 17%, F33 16%, Pt91 12% |
| up | 380 | 0.33 | 1.00 | 11.8 | Pb95 17%, Pb97 16%, F54 9% |
| up | 381 | 2.17 | 0.00 | 2.2 | Mn85 66%, F44 11%, F10 10% |
| down | 374 | 0.19 | 1.00 | 7.2 | Pb92 23%, F33 21%, Pt91 16% |
| down | 375 | 0.76 | 0.00 | 10.7 | Pb97 19%, Pb95 15%, F26 12% |
| down | 376 | 1.08 | 0.00 | 9.5 | Pb97 19%, Pb95 18%, F26 11% |
| down | 377 | 1.39 | 0.00 | 2.1 | F8 54%, F23 42% |

VASP's potentials at the atoms were these, in eV.

```
       1 -61.9829       2 -62.2080       3 -82.7721       4 -82.6262       5 -83.0843
       6 -82.4457       7 -84.9285       8 -82.0502       9 -84.8579      10 -82.6973
      11 -82.8019      12 -82.9077      13 -82.9870      14 -84.0530      15 -83.0131
      16 -81.9168      17 -81.5141      18 -81.3939      19 -82.4394      20 -83.1250
      21 -83.1413      22 -82.2954      23 -81.7812      24 -82.2158      25 -82.1347
      26 -81.6022      27 -82.8157      28 -82.0542      29 -81.9199      30 -82.4909
      31 -82.7559      32 -85.1471      33 -80.0768      34 -84.8205      35 -82.9932
      36 -82.6692      37 -82.0708      38 -83.2129      39 -83.0340      40 -82.3418
      41 -83.0568      42 -82.8588      43 -85.1283      44 -82.7712      45 -85.0916
      46 -81.5097      47 -83.1415      48 -82.7510      49 -82.7164      50 -83.7820
      51 -82.5079      52 -81.4950      53 -81.5484      54 -82.1511      55 -82.7459
      56 -83.1868      57 -83.1441      58 -82.8678      59 -82.4996      60 -82.6741
      61 -82.0285      62 -82.6561      63 -82.9548      64 -82.0831      65 -82.2691
      66 -82.4112      67 -81.6533      68 -84.9610      69 -82.5202      70 -85.0908
      71 -82.8733      72 -82.6493      73 -82.4722      74 -83.0938      75 -51.3980
      76 -50.8321      77 -50.5580      78 -50.8407      79 -51.1502      80 -50.3701
      81 -50.5434      82 -50.9952      83 -91.5418      84 -91.8006      85 -81.7762
      86 -65.4329      87 -65.3128      88 -80.2563      89 -80.4087      90 -80.2979
      91 -80.2240      92-100.6030      93-101.4402      94-101.7082      95-101.7791
      96-101.6222      97-101.6083      98-101.6459      99-101.5639
```

The point-charge model gives +0.195 eV for the images. Beyond 5.07 Å the 60 far atoms' potentials differ from the model's by +0.200 V, with a scatter of 0.114 V. So E_corr = 0.195 − (−1)(0.200) = +0.395 eV.

E_defect − E_perfect = −1189.1745 − (−1215.3589) = 26.184 eV.

With the second sampling of k the same atoms gave this.

```
   1 F= -.11890980E+04 E0= -.11890980E+04  d E =-.105894E-13  mag=     6.0000
```

There the difference is −1189.0980 − (−1215.2737) = 26.176 eV. The error bar is √(0.009² + 0.114² + 0.003²), which is rounded to 0.12 eV.

Against the pure elements, with E_F = 0, E_f = 26.184 + (0.395) + (−12.609) + (−1)(−0.234) = 14.20 ± 0.12 eV. It becomes 14.20 + (−7.56) = 6.64 eV when fixed by the rival phases.

##### Charge −2

VASP printed this energy after each step of the relaxation, in eV, and then these last iterations.

```
   1 F= -.11825319E+04 E0= -.11825275E+04  d E =-.881173E-02  mag=     5.4578
   1 F= -.11863070E+04 E0= -.11863070E+04  d E =-.118631E+04  mag=     5.0000
   2 F= -.11872591E+04 E0= -.11872557E+04  d E =-.118726E+04  mag=     5.0000
   3 F= -.11876668E+04 E0= -.11876667E+04  d E =-.118767E+04  mag=     5.0000
   4 F= -.11874042E+04 E0= -.11874041E+04  d E =-.118740E+04  mag=     5.0000
   5 F= -.11879772E+04 E0= -.11879766E+04  d E =-.118798E+04  mag=     5.0000
   6 F= -.11881209E+04 E0= -.11881209E+04  d E =-.118812E+04  mag=     5.0000
   7 F= -.11883377E+04 E0= -.11883377E+04  d E =-.118834E+04  mag=     5.0000
   8 F= -.11883568E+04 E0= -.11883568E+04  d E =-.118836E+04  mag=     5.0000
   9 F= -.11884705E+04 E0= -.11884705E+04  d E =-.118847E+04  mag=     5.0000
  10 F= -.11884913E+04 E0= -.11884913E+04  d E =-.118849E+04  mag=     5.0000
  11 F= -.11885577E+04 E0= -.11885577E+04  d E =-.118856E+04  mag=     5.0000
  12 F= -.11887362E+04 E0= -.11887359E+04  d E =-.118874E+04  mag=     5.0000
  13 F= -.11889129E+04 E0= -.11889129E+04  d E =-.118891E+04  mag=     5.0000
  14 F= -.11882794E+04 E0= -.11882794E+04  d E =-.118828E+04  mag=     5.0000
  15 F= -.11890552E+04 E0= -.11890552E+04  d E =-.118906E+04  mag=     5.0000
  16 F= -.11891847E+04 E0= -.11891847E+04  d E =-.118918E+04  mag=     5.0000
  17 F= -.11892513E+04 E0= -.11892513E+04  d E =-.118925E+04  mag=     5.0000
  18 F= -.11892953E+04 E0= -.11892953E+04  d E =-.118930E+04  mag=     5.0000
  19 F= -.11893426E+04 E0= -.11893426E+04  d E =-.118934E+04  mag=     5.0000
  20 F= -.11893862E+04 E0= -.11893862E+04  d E =-.118939E+04  mag=     5.0000
  21 F= -.11894358E+04 E0= -.11894358E+04  d E =-.118944E+04  mag=     5.0000
  22 F= -.11894745E+04 E0= -.11894745E+04  d E =-.118947E+04  mag=     5.0000
  23 F= -.11894995E+04 E0= -.11894995E+04  d E =-.118950E+04  mag=     5.0000
  24 F= -.11895139E+04 E0= -.11895139E+04  d E =-.118951E+04  mag=     5.0000
  25 F= -.11895234E+04 E0= -.11895234E+04  d E =-.118952E+04  mag=     5.0000
  26 F= -.11895332E+04 E0= -.11895332E+04  d E =-.118953E+04  mag=     5.0000
  27 F= -.11895411E+04 E0= -.11895411E+04  d E =-.118954E+04  mag=     5.0000
  28 F= -.11895511E+04 E0= -.11895511E+04  d E =-.118955E+04  mag=     5.0000
  29 F= -.11895719E+04 E0= -.11895719E+04  d E =-.118957E+04  mag=     5.0000
  30 F= -.11896033E+04 E0= -.11896033E+04  d E =-.118960E+04  mag=     5.0000
  31 F= -.11896268E+04 E0= -.11896268E+04  d E =-.118963E+04  mag=     5.0000
   1 F= -.11896277E+04 E0= -.11896277E+04  d E =-.681428E-20  mag=     5.0000
   1 F= -.11893667E+04 E0= -.11893663E+04  d E =-.687278E-03  mag=     3.0014
   1 F= -.11894237E+04 E0= -.11894237E+04  d E =-.118942E+04  mag=     3.0000
   2 F= -.11894838E+04 E0= -.11894838E+04  d E =-.118948E+04  mag=     3.0000
   3 F= -.11895259E+04 E0= -.11895259E+04  d E =-.118953E+04  mag=     3.0000
   4 F= -.11895565E+04 E0= -.11895565E+04  d E =-.118956E+04  mag=     3.0000
   5 F= -.11895914E+04 E0= -.11895914E+04  d E =-.118959E+04  mag=     3.0000
   6 F= -.11896199E+04 E0= -.11896199E+04  d E =-.118962E+04  mag=     3.0000
   7 F= -.11896491E+04 E0= -.11896491E+04  d E =-.118965E+04  mag=     3.0000
   8 F= -.11896810E+04 E0= -.11896810E+04  d E =-.118968E+04  mag=     3.0000
   9 F= -.11896964E+04 E0= -.11896964E+04  d E =-.118970E+04  mag=     3.0000
  10 F= -.11897533E+04 E0= -.11897533E+04  d E =-.118975E+04  mag=     3.0000
  11 F= -.11897855E+04 E0= -.11897855E+04  d E =-.118979E+04  mag=     3.0000
  12 F= -.11898222E+04 E0= -.11898222E+04  d E =-.118982E+04  mag=     3.0000
  13 F= -.11898530E+04 E0= -.11898530E+04  d E =-.118985E+04  mag=     3.0000
  14 F= -.11898400E+04 E0= -.11898400E+04  d E =-.118984E+04  mag=     3.0000
  15 F= -.11898854E+04 E0= -.11898854E+04  d E =-.118989E+04  mag=     3.0000
  16 F= -.11898973E+04 E0= -.11898973E+04  d E =-.118990E+04  mag=     3.0000
  17 F= -.11899123E+04 E0= -.11899123E+04  d E =-.118991E+04  mag=     3.0000
  18 F= -.11899207E+04 E0= -.11899207E+04  d E =-.118992E+04  mag=     3.0000
  19 F= -.11899303E+04 E0= -.11899303E+04  d E =-.118993E+04  mag=     3.0000
  20 F= -.11899406E+04 E0= -.11899406E+04  d E =-.118994E+04  mag=     3.0000
  21 F= -.11899546E+04 E0= -.11899546E+04  d E =-.118995E+04  mag=     3.0000
  22 F= -.11899803E+04 E0= -.11899803E+04  d E =-.118998E+04  mag=     3.0000
  23 F= -.11900002E+04 E0= -.11900002E+04  d E =-.119000E+04  mag=     3.0000
  24 F= -.11900448E+04 E0= -.11900448E+04  d E =-.119004E+04  mag=     3.0000
  25 F= -.11901444E+04 E0= -.11901444E+04  d E =-.119014E+04  mag=     3.0000
  26 F= -.11901924E+04 E0= -.11901924E+04  d E =-.119019E+04  mag=     3.0000
  27 F= -.11902456E+04 E0= -.11902456E+04  d E =-.119025E+04  mag=     3.0000
  28 F= -.11904482E+04 E0= -.11904482E+04  d E =-.119045E+04  mag=     3.0000
  29 F= -.11904372E+04 E0= -.11904372E+04  d E =-.119044E+04  mag=     3.0000
  30 F= -.11905745E+04 E0= -.11905745E+04  d E =-.119057E+04  mag=     3.0000
  31 F= -.11905262E+04 E0= -.11905262E+04  d E =-.119053E+04  mag=     3.0000
  32 F= -.11906231E+04 E0= -.11906231E+04  d E =-.119062E+04  mag=     3.0000
  33 F= -.11906535E+04 E0= -.11906535E+04  d E =-.119065E+04  mag=     3.0000
  34 F= -.11906691E+04 E0= -.11906691E+04  d E =-.119067E+04  mag=     3.0000
  35 F= -.11906835E+04 E0= -.11906835E+04  d E =-.119068E+04  mag=     3.0000
  36 F= -.11906964E+04 E0= -.11906964E+04  d E =-.119070E+04  mag=     3.0000
  37 F= -.11907108E+04 E0= -.11907108E+04  d E =-.119071E+04  mag=     3.0000
  38 F= -.11907217E+04 E0= -.11907217E+04  d E =-.119072E+04  mag=     3.0000
  39 F= -.11907391E+04 E0= -.11907391E+04  d E =-.119074E+04  mag=     3.0000
  40 F= -.11907687E+04 E0= -.11907687E+04  d E =-.119077E+04  mag=     3.0000
  41 F= -.11908082E+04 E0= -.11908082E+04  d E =-.119081E+04  mag=     3.0000
  42 F= -.11908447E+04 E0= -.11908447E+04  d E =-.119084E+04  mag=     3.0000
  43 F= -.11908926E+04 E0= -.11908926E+04  d E =-.119089E+04  mag=     3.0000
  44 F= -.11909378E+04 E0= -.11909378E+04  d E =-.119094E+04  mag=     3.0000
  45 F= -.11909581E+04 E0= -.11909581E+04  d E =-.119096E+04  mag=     3.0000
  46 F= -.11909547E+04 E0= -.11909547E+04  d E =-.119095E+04  mag=     3.0000
  47 F= -.11910164E+04 E0= -.11910164E+04  d E =-.119102E+04  mag=     3.0000
  48 F= -.11910534E+04 E0= -.11910534E+04  d E =-.119105E+04  mag=     3.0000
  49 F= -.11910801E+04 E0= -.11910801E+04  d E =-.119108E+04  mag=     3.0000
  50 F= -.11910995E+04 E0= -.11910995E+04  d E =-.119110E+04  mag=     3.0000
  51 F= -.11911263E+04 E0= -.11911263E+04  d E =-.119113E+04  mag=     3.0000
  52 F= -.11911472E+04 E0= -.11911472E+04  d E =-.119115E+04  mag=     3.0000
  53 F= -.11911664E+04 E0= -.11911664E+04  d E =-.119117E+04  mag=     3.0000
  54 F= -.11911880E+04 E0= -.11911880E+04  d E =-.119119E+04  mag=     3.0000
  55 F= -.11912081E+04 E0= -.11912081E+04  d E =-.119121E+04  mag=     3.0000
  56 F= -.11912287E+04 E0= -.11912287E+04  d E =-.119123E+04  mag=     3.0000
  57 F= -.11912462E+04 E0= -.11912462E+04  d E =-.119125E+04  mag=     3.0000
  58 F= -.11912632E+04 E0= -.11912632E+04  d E =-.119126E+04  mag=     3.0000
  59 F= -.11912777E+04 E0= -.11912777E+04  d E =-.119128E+04  mag=     3.0000
   1 F= -.11912778E+04 E0= -.11912778E+04  d E =-.279791E-53  mag=     3.0000

       N       E                     dE             d eps       ncg     rms          rms(c)
DAV:   1    -0.119127791409E+04   -0.11913E+04   -0.12561E-03  1432   0.190E-01    0.607E-02
DAV:   2    -0.119127790056E+04    0.13531E-04   -0.51803E-04  1016   0.628E-02    0.551E-02
DAV:   3    -0.119127786276E+04    0.37795E-04   -0.95130E-05   832   0.370E-02    0.396E-02
DAV:   4    -0.119127782382E+04    0.38949E-04   -0.28935E-04   872   0.655E-02
   1 F= -.11912778E+04 E0= -.11912778E+04  d E =-.279791E-53  mag=     3.0000

  free  energy   TOTEN  =     -1191.27782382 eV
  energy  without entropy=    -1191.27782382  energy(sigma->0) =    -1191.27782382
```

It has 2 holes more than the nominal charges would give. It started from the perfect crystal's positions, with the bonds round one or two ions bent to hold the extra charge, slightly shaken. In 94 steps F fell by 8.75 eV, E0 ended at −1191.2778 eV, and the largest force ended at 0.263 eV/Å. The relaxation hadn't ended, with about 0.09 eV still to gain, so the energy is an upper bound. The cell's moment is 3.00 μB, against 6.00 without the defect. The last 61 of those steps, a run of their own, and the second sampling of k took 163 min of wall time on 16 CPU cores.

Its atoms are C 1 to 2, F 3 to 74, Na 75 to 82, Si 83 to 84, Mn 85, Se 86 to 87, Pt 88 to 91 and Pb 92 to 99. These are the relaxed atoms nearest to the defect, and any others that moved far, with the moments that VASP found in their spheres.

| Atom | From the defect (Å) | Offset x, y, z (Å) | Moved (Å) | Moment (μB) |
|---|---|---|---|---|
| F26 | 1.92 | −0.35 −0.65 −1.77 | 0.57 | 0.00 |
| F67 | 2.01 | −0.52 1.93 −0.18 | 0.16 | 0.00 |
| F8 | 2.10 | −1.05 −1.53 0.98 | 1.38 | 0.00 |
| F33 | 2.30 | 0.72 0.09 2.19 | 0.55 | 0.00 |
| Na77 | 2.38 | −2.25 −0.56 −0.53 | 1.56 | 0.00 |
| F46 | 2.83 | 2.19 0.33 −1.76 | 1.35 | 0.00 |
| Na80 | 3.03 | −0.01 2.14 2.15 | 0.67 | 0.00 |
| Pb97 | 3.22 | 1.42 2.73 −0.94 | 0.37 | 0.00 |
| Pb92 | 3.36 | −0.97 −0.92 3.08 | 0.71 | 0.00 |
| Pb95 | 3.48 | 0.85 −0.09 −3.38 | 1.15 | 0.00 |
| Na82 | 3.53 | 0.13 −3.36 1.07 | 0.23 | 0.00 |
| F49 | 3.56 | −2.00 1.44 2.57 | 0.16 | 0.00 |
| F47 | 3.62 | 2.03 2.56 1.55 | 0.18 | 0.00 |
| F54 | 3.67 | 0.58 1.96 −3.04 | 0.37 | 0.00 |
| F48 | 3.95 | 1.42 −2.27 −2.90 | 0.39 | 0.00 |
| F28 | 4.10 | −3.21 −0.36 −2.53 | 0.32 | 0.00 |
| Na81 | 4.12 | 4.07 −0.14 −0.60 | 0.32 | 0.00 |
| F23 | 4.15 | 0.23 −4.00 −1.06 | 2.60 | 0.00 |
| F17 | 4.22 | 0.52 −2.72 3.18 | 0.39 | 0.00 |
| F29 | 4.25 | −3.49 −2.43 −0.02 | 0.31 | 0.00 |
| Se87 | 4.40 | −0.23 −3.38 −2.80 | 0.63 | 0.00 |
| F38 | 4.48 | −0.96 −0.55 −4.34 | 1.73 | 0.00 |
| F3 | 4.60 | 0.46 1.05 4.46 | 0.55 | 0.00 |
| F22 | 4.62 | −1.98 −4.09 0.85 | 0.37 | 0.00 |

VASP's levels round the last filled one were these, in eV.

```
 spin component 1
 k-point     1 :       0.2300    0.2700   -0.3750
  band No.  band energies     occupation
    374      -0.4373      1.00000
    375      -0.4011      1.00000
    376      -0.3330      1.00000
    377      -0.2678      1.00000
    378      -0.1358      1.00000
    379      -0.0940      1.00000
    380       1.7240      0.00000
    381       1.8224      0.00000
    382       1.8477      0.00000
    383       2.5429      0.00000
    384       2.7218      0.00000
    385       2.7365      0.00000
 spin component 2
 k-point     1 :       0.2300    0.2700   -0.3750
  band No.  band energies     occupation
    371      -0.4384      1.00000
    372      -0.4042      1.00000
    373      -0.3365      1.00000
    374      -0.2680      1.00000
    375      -0.1360      1.00000
    376      -0.0941      1.00000
    377       1.8215      0.00000
    378       2.5265      0.00000
    379       2.6976      0.00000
    380       2.7244      0.00000
    381       2.8112      0.00000
    382       2.8348      0.00000
```

The mean potential at the atoms differs from the perfect cell's so that +0.127 eV is added to each, and the perfect cell's highest filled level, −0.242 eV, is taken away. The shares are from VASP's projections on the atoms.

| Spin | Band | Level (eV) | Filling | Atoms spanned | Largest shares |
|---|---|---|---|---|---|
| up | 377 | 0.10 | 1.00 | 3.1 | Pt90 53%, F28 15%, F25 13% |
| up | 378 | 0.23 | 1.00 | 2.7 | Pt90 57%, F25 14%, F28 13% |
| up | 379 | 0.28 | 1.00 | 6.1 | Pb92 29%, F33 24%, F8 10% |
| up | 380 | 2.09 | 0.00 | 2.3 | Mn85 64%, F62 10%, F69 9% |
| down | 374 | 0.10 | 1.00 | 3 | Pt90 53%, F28 15%, F25 13% |
| down | 375 | 0.23 | 1.00 | 2.7 | Pt90 57%, F25 14%, F28 13% |
| down | 376 | 0.28 | 1.00 | 6 | Pb92 29%, F33 24%, F8 10% |
| down | 377 | 2.19 | 0.00 | 5.6 | Pb95 37%, F16 10%, Pt88 8% |

VASP's potentials at the atoms were these, in eV.

```
       1 -62.0723       2 -62.1307       3 -82.8991       4 -82.2833       5 -82.8190
       6 -82.1086       7 -84.9153       8 -80.5345       9 -84.9961      10 -82.6999
      11 -82.7786      12 -82.6683      13 -82.9555      14 -83.9632      15 -82.7618
      16 -82.1756      17 -81.7746      18 -81.2685      19 -82.1845      20 -82.9016
      21 -83.2981      22 -82.1190      23 -83.0225      24 -81.7217      25 -81.7639
      26 -81.6459      27 -82.6949      28 -81.7162      29 -81.6042      30 -82.1676
      31 -82.7422      32 -85.0562      33 -79.9908      34 -84.9285      35 -82.9464
      36 -83.6376      37 -82.6049      38 -82.0038      39 -82.8214      40 -82.7099
      41 -82.8266      42 -83.0709      43 -85.2004      44 -82.8593      45 -84.8879
      46 -82.2880      47 -82.9822      48 -82.9980      49 -82.6964      50 -83.1593
      51 -84.2971      52 -81.4561      53 -81.1968      54 -82.3789      55 -82.6713
      56 -82.2593      57 -82.8738      58 -82.6706      59 -82.5547      60 -82.5763
      61 -82.5092      62 -82.7903      63 -82.1380      64 -82.6794      65 -82.4084
      66 -82.2888      67 -80.7618      68 -85.0320      69 -82.7411      70 -84.9985
      71 -82.5510      72 -82.5497      73 -82.4316      74 -82.9628      75 -51.4012
      76 -50.8488      77 -50.6236      78 -50.6044      79 -51.1570      80 -50.4112
      81 -51.1684      82 -50.5900      83 -91.2755      84 -91.9007      85 -81.8110
      86 -65.2947      87 -65.7577      88 -80.3108      89 -80.2621      90 -79.9201
      91 -80.0843      92-100.5161      93-101.4120      94-101.5922      95-102.2299
      96-101.4715      97-101.4632      98-101.7355      99-101.5065
```

F51, 5.7 Å away, lies 1.5 V from the far atoms' median. So the alignment leaves out F51.

The point-charge model gives +0.781 eV for the images. Beyond 5.07 Å the 61 remaining far atoms' potentials differ from the model's by +0.059 V, with a scatter of 0.307 V. So E_corr = 0.781 − (−2)(0.059) = +0.899 eV.

E_defect − E_perfect = −1191.2778 − (−1215.3589) = 24.081 eV.

With the second sampling of k the same atoms gave this.

```
   1 F= -.11912128E+04 E0= -.11912128E+04  d E =-.917066E-15  mag=     2.9999
```

There the difference is −1191.2128 − (−1215.2737) = 24.061 eV. The error bar is √(0.020² + 0.614² + 0.087²), which is rounded to 0.62 eV.

Against the pure elements, with E_F = 0, E_f = 24.081 + (0.899) + (−12.609) + (−2)(−0.234) = 12.84 ± 0.62 eV. It becomes 12.84 + (−7.56) = 5.28 eV when fixed by the rival phases.

##### Charge −3

VASP printed this energy after each step of the relaxation, in eV, and then these last iterations.

```
   1 F= -.11816169E+04 E0= -.11816113E+04  d E =-.111725E-01  mag=     5.2376
   1 F= -.11853005E+04 E0= -.11852950E+04  d E =-.118530E+04  mag=     4.8475
   2 F= -.11861994E+04 E0= -.11861941E+04  d E =-.118620E+04  mag=     4.7275
   3 F= -.11868380E+04 E0= -.11868334E+04  d E =-.118684E+04  mag=     4.5068
   4 F= -.11870403E+04 E0= -.11870383E+04  d E =-.118704E+04  mag=     4.0882
   5 F= -.11873559E+04 E0= -.11873547E+04  d E =-.118736E+04  mag=     4.0000
   6 F= -.11878464E+04 E0= -.11878464E+04  d E =-.118785E+04  mag=     4.0000
   7 F= -.11883257E+04 E0= -.11883257E+04  d E =-.118833E+04  mag=     4.0000
   8 F= -.11881701E+04 E0= -.11881701E+04  d E =-.118817E+04  mag=     4.0000
   9 F= -.11885848E+04 E0= -.11885848E+04  d E =-.118858E+04  mag=     4.0000
  10 F= -.11888061E+04 E0= -.11888061E+04  d E =-.118881E+04  mag=     4.0000
  11 F= -.11888588E+04 E0= -.11888588E+04  d E =-.118886E+04  mag=     4.0000
  12 F= -.11890183E+04 E0= -.11890183E+04  d E =-.118902E+04  mag=     4.0000
  13 F= -.11890889E+04 E0= -.11890889E+04  d E =-.118909E+04  mag=     4.0000
  14 F= -.11891389E+04 E0= -.11891389E+04  d E =-.118914E+04  mag=     4.0000
  15 F= -.11891668E+04 E0= -.11891668E+04  d E =-.118917E+04  mag=     4.0000
  16 F= -.11891977E+04 E0= -.11891977E+04  d E =-.118920E+04  mag=     4.0000
  17 F= -.11892332E+04 E0= -.11892332E+04  d E =-.118923E+04  mag=     4.0000
  18 F= -.11892704E+04 E0= -.11892704E+04  d E =-.118927E+04  mag=     4.0000
  19 F= -.11893128E+04 E0= -.11893128E+04  d E =-.118931E+04  mag=     4.0000
  20 F= -.11893636E+04 E0= -.11893636E+04  d E =-.118936E+04  mag=     4.0000
  21 F= -.11893951E+04 E0= -.11893951E+04  d E =-.118940E+04  mag=     4.0000
  22 F= -.11894157E+04 E0= -.11894157E+04  d E =-.118942E+04  mag=     4.0000
  23 F= -.11893632E+04 E0= -.11893632E+04  d E =-.118936E+04  mag=     4.0000
  24 F= -.11894341E+04 E0= -.11894341E+04  d E =-.118943E+04  mag=     4.0000
  25 F= -.11894166E+04 E0= -.11894166E+04  d E =-.118942E+04  mag=     4.0000
  26 F= -.11894543E+04 E0= -.11894543E+04  d E =-.118945E+04  mag=     4.0000
  27 F= -.11894695E+04 E0= -.11894695E+04  d E =-.118947E+04  mag=     4.0000
  28 F= -.11894832E+04 E0= -.11894832E+04  d E =-.118948E+04  mag=     4.0000
  29 F= -.11894944E+04 E0= -.11894944E+04  d E =-.118949E+04  mag=     4.0000
  30 F= -.11895054E+04 E0= -.11895054E+04  d E =-.118951E+04  mag=     4.0000
  31 F= -.11893626E+04 E0= -.11893626E+04  d E =-.118936E+04  mag=     4.0000
  32 F= -.11895152E+04 E0= -.11895152E+04  d E =-.118952E+04  mag=     4.0000
  33 F= -.11894326E+04 E0= -.11894326E+04  d E =-.118943E+04  mag=     4.0000
  34 F= -.11895170E+04 E0= -.11895170E+04  d E =-.118952E+04  mag=     4.0000
  35 F= -.11895246E+04 E0= -.11895246E+04  d E =-.118952E+04  mag=     4.0000
  36 F= -.11895378E+04 E0= -.11895378E+04  d E =-.118954E+04  mag=     4.0000
  37 F= -.11895496E+04 E0= -.11895496E+04  d E =-.118955E+04  mag=     4.0000
  38 F= -.11895535E+04 E0= -.11895535E+04  d E =-.118955E+04  mag=     4.0000
  39 F= -.11895611E+04 E0= -.11895611E+04  d E =-.118956E+04  mag=     4.0000
  40 F= -.11895588E+04 E0= -.11895588E+04  d E =-.118956E+04  mag=     4.0000
  41 F= -.11895683E+04 E0= -.11895683E+04  d E =-.118957E+04  mag=     4.0000
  42 F= -.11895734E+04 E0= -.11895734E+04  d E =-.118957E+04  mag=     4.0000
  43 F= -.11895794E+04 E0= -.11895794E+04  d E =-.118958E+04  mag=     4.0000
   1 F= -.11895796E+04 E0= -.11895796E+04  d E =-.441940E-57  mag=     4.0000

       N       E                     dE             d eps       ncg     rms          rms(c)
DAV:   1    -0.118957963954E+04   -0.11896E+04   -0.73556E-06   784   0.467E-03    0.432E-03
DAV:   2    -0.118957964038E+04   -0.84206E-06   -0.18087E-06   784   0.401E-03    0.385E-03
DAV:   3    -0.118957964037E+04    0.14741E-07   -0.77903E-07   784   0.201E-03
   1 F= -.11895796E+04 E0= -.11895796E+04  d E =-.441940E-57  mag=     4.0000

  free  energy   TOTEN  =     -1189.57964037 eV
  energy  without entropy=    -1189.57964037  energy(sigma->0) =    -1189.57964037
```

It has 1 hole more than the nominal charges would give. It started from the perfect crystal's positions, with the bonds round one or two ions bent to hold the extra charge, slightly shaken. In 45 steps F fell by 7.96 eV, E0 ended at −1189.5796 eV, and the largest force ended at 0.160 eV/Å. The cell's moment is 4.00 μB, against 6.00 without the defect. The relaxation and the second sampling of k took 203 min of wall time on 16 CPU cores.

Its atoms are C 1 to 2, F 3 to 74, Na 75 to 82, Si 83 to 84, Mn 85, Se 86 to 87, Pt 88 to 91 and Pb 92 to 99. These are the relaxed atoms nearest to the defect, and any others that moved far, with the moments that VASP found in their spheres.

| Atom | From the defect (Å) | Offset x, y, z (Å) | Moved (Å) | Moment (μB) |
|---|---|---|---|---|
| F26 | 2.03 | −0.48 −0.60 −1.87 | 0.49 | 0.15 |
| F67 | 2.05 | −0.32 2.02 −0.15 | 0.24 | 0.00 |
| F8 | 2.12 | −1.82 −0.65 0.87 | 0.40 | 0.01 |
| F33 | 2.16 | 0.62 0.07 2.07 | 0.41 | 0.01 |
| F46 | 2.70 | 2.01 0.63 −1.69 | 1.18 | 0.05 |
| F23 | 2.73 | −0.05 −2.69 −0.47 | 1.24 | 0.00 |
| Na80 | 2.97 | −0.08 2.13 2.07 | 0.75 | 0.00 |
| Pb92 | 3.23 | −1.12 −0.94 2.88 | 0.58 | 0.01 |
| Pb97 | 3.36 | 1.60 2.80 −0.94 | 0.25 | 0.01 |
| Pb95 | 3.59 | 0.53 0.32 −3.54 | 0.68 | 0.30 |
| Na77 | 3.59 | −3.55 −0.42 −0.39 | 0.25 | 0.00 |
| F48 | 3.67 | 1.54 −2.31 −2.39 | 0.50 | 0.00 |
| Na79 | 3.71 | −1.87 2.89 −1.38 | 0.37 | 0.00 |
| Se87 | 3.71 | −0.12 −2.96 −2.24 | 0.22 | 0.00 |
| F54 | 3.90 | 0.56 2.50 −2.95 | 0.38 | 0.10 |
| F56 | 4.06 | −1.70 1.62 −3.32 | 0.55 | 0.01 |
| Na82 | 4.11 | 0.17 −3.90 1.30 | 0.39 | 0.00 |
| F17 | 4.18 | 0.63 −2.74 3.10 | 0.42 | 0.00 |
| F28 | 4.34 | −3.38 −0.54 −2.67 | 0.50 | 0.00 |
| F3 | 4.63 | 0.54 0.72 4.54 | 0.32 | 0.00 |
| F38 | 4.65 | −1.15 −1.09 −4.38 | 1.24 | 0.07 |
| F60 | 4.66 | −0.19 4.33 1.71 | 0.30 | 0.00 |
| F22 | 4.68 | −1.92 −4.19 0.79 | 0.37 | 0.00 |
| F40 | 4.70 | −0.55 4.62 −0.68 | 0.32 | 0.00 |

VASP's levels round the last filled one were these, in eV.

```
 spin component 1
 k-point     1 :       0.2300    0.2700   -0.3750
  band No.  band energies     occupation
    375      -0.4670      1.00000
    376      -0.4120      1.00000
    377      -0.3479      1.00000
    378      -0.2848      1.00000
    379       0.0983      1.00000
    380       0.4193      1.00000
    381       1.6198      0.00000
    382       1.7618      0.00000
    383       2.4076      0.00000
    384       2.5292      0.00000
    385       2.6129      0.00000
    386       2.6936      0.00000
 spin component 2
 k-point     1 :       0.2300    0.2700   -0.3750
  band No.  band energies     occupation
    371      -0.4817      1.00000
    372      -0.4614      1.00000
    373      -0.4069      1.00000
    374      -0.3352      1.00000
    375      -0.2514      1.00000
    376       0.1618      1.00000
    377       0.9807      0.00000
    378       2.3958      0.00000
    379       2.5157      0.00000
    380       2.6389      0.00000
    381       2.7007      0.00000
    382       2.7482      0.00000
```

The mean potential at the atoms differs from the perfect cell's so that +0.099 eV is added to each, and the perfect cell's highest filled level, −0.242 eV, is taken away. The shares are from VASP's projections on the atoms.

| Spin | Band | Level (eV) | Filling | Atoms spanned | Largest shares |
|---|---|---|---|---|---|
| up | 379 | 0.44 | 1.00 | 7 | Pb92 25%, F8 19%, F33 19% |
| up | 380 | 0.76 | 1.00 | 8 | Pb95 29%, F16 10%, F26 10% |
| up | 381 | 1.96 | 0.00 | 2.2 | Mn85 65%, F44 11%, F10 10% |
| down | 376 | 0.50 | 1.00 | 5.3 | Pb92 30%, F33 22%, F8 21% |
| down | 377 | 1.32 | 0.00 | 6 | Pb95 35%, F26 14%, F16 10% |

VASP's potentials at the atoms were these, in eV.

```
       1 -62.0356       2 -62.2210       3 -82.7484       4 -82.6220       5 -82.7477
       6 -82.3742       7 -84.9434       8 -79.8875       9 -84.9092      10 -82.7942
      11 -82.8892      12 -82.6942      13 -82.9962      14 -84.0737      15 -82.9493
      16 -81.4904      17 -81.5790      18 -81.5007      19 -82.1773      20 -82.9037
      21 -82.8012      22 -82.4692      23 -83.1072      24 -81.9714      25 -82.0373
      26 -81.2127      27 -82.9118      28 -81.9047      29 -81.7574      30 -82.3333
      31 -82.8826      32 -85.1167      33 -79.8760      34 -84.9065      35 -83.0243
      36 -82.1160      37 -82.3302      38 -81.3976      39 -82.9910      40 -82.6419
      41 -83.1279      42 -83.1215      43 -85.1851      44 -82.8850      45 -85.0618
      46 -81.3125      47 -82.8249      48 -83.0949      49 -82.8619      50 -82.0841
      51 -83.7563      52 -81.6406      53 -81.1276      54 -81.6972      55 -82.6605
      56 -82.9999      57 -83.1467      58 -82.6673      59 -82.6644      60 -82.5592
      61 -82.3151      62 -82.8924      63 -82.6503      64 -82.3959      65 -82.3893
      66 -82.6532      67 -80.5078      68 -84.9645      69 -82.6988      70 -85.1230
      71 -82.7770      72 -82.7050      73 -82.4930      74 -83.0736      75 -51.5091
      76 -50.8985      77 -50.5613      78 -50.6990      79 -51.2726      80 -50.3328
      81 -51.0151      82 -51.1851      83 -91.4553      84 -91.8978      85 -81.9081
      86 -65.4114      87 -65.2550      88 -80.1538      89 -80.3413      90 -80.2409
      91 -80.2877      92-100.3811      93-101.5512      94-101.3723      95-101.3229
      96-101.5575      97-100.8534      98-101.8883      99-101.5853
```

F50, 5.5 Å away, lies 1.8 V from the far atoms' median. So the alignment leaves out Pb94 and F50. F38, 4.7 Å away, lies 1.6 V from the far atoms' median. So the alignment leaves out F16 and F39.

The point-charge model gives +1.756 eV for the images. Beyond 5.07 Å the 55 remaining far atoms' potentials differ from the model's by +0.054 V, with a scatter of 0.186 V. So E_corr = 1.756 − (−3)(0.054) = +1.917 eV.

E_defect − E_perfect = −1189.5796 − (−1215.3589) = 25.779 eV.

With the second sampling of k the same atoms gave this.

```
   1 F= -.11895106E+04 E0= -.11895106E+04  d E =-.205524E-21  mag=     4.0000
```

There the difference is −1189.5106 − (−1215.2737) = 25.763 eV. The error bar is √(0.016² + 0.558² + 0.028²), which is rounded to 0.56 eV.

Against the pure elements, with E_F = 0, E_f = 25.779 + (1.917) + (−12.609) + (−3)(−0.234) = 15.79 ± 0.56 eV. It becomes 15.79 + (−7.56) = 8.23 eV when fixed by the rival phases.

##### Charge −4

VASP printed this energy after each step of the relaxation, in eV, and then these last iterations.

```
   1 F= -.11803441E+04 E0= -.11803436E+04  d E =-.107394E-02  mag=     5.0300
   1 F= -.11842779E+04 E0= -.11842748E+04  d E =-.118428E+04  mag=     4.7241
   2 F= -.11858038E+04 E0= -.11858003E+04  d E =-.118580E+04  mag=     4.6652
   3 F= -.11865675E+04 E0= -.11865637E+04  d E =-.118657E+04  mag=     4.6172
   4 F= -.11867860E+04 E0= -.11867822E+04  d E =-.118679E+04  mag=     4.6276
   5 F= -.11868357E+04 E0= -.11868320E+04  d E =-.118684E+04  mag=     4.6428
   6 F= -.11868193E+04 E0= -.11868153E+04  d E =-.118682E+04  mag=     4.5927
   7 F= -.11870270E+04 E0= -.11870231E+04  d E =-.118703E+04  mag=     4.6099
   8 F= -.11873950E+04 E0= -.11873910E+04  d E =-.118740E+04  mag=     4.5893
   9 F= -.11873742E+04 E0= -.11873702E+04  d E =-.118737E+04  mag=     4.5928
  10 F= -.11875747E+04 E0= -.11875704E+04  d E =-.118757E+04  mag=     4.5439
  11 F= -.11876087E+04 E0= -.11876038E+04  d E =-.118761E+04  mag=     4.4259
  12 F= -.11876452E+04 E0= -.11876400E+04  d E =-.118765E+04  mag=     4.3163
  13 F= -.11875622E+04 E0= -.11875567E+04  d E =-.118756E+04  mag=     4.1435
  14 F= -.11877965E+04 E0= -.11877911E+04  d E =-.118780E+04  mag=     4.2323
  15 F= -.11878629E+04 E0= -.11878572E+04  d E =-.118786E+04  mag=     3.9683
  16 F= -.11880364E+04 E0= -.11880315E+04  d E =-.118804E+04  mag=     3.5850
  17 F= -.11882185E+04 E0= -.11882185E+04  d E =-.118822E+04  mag=     3.0000
  18 F= -.11885378E+04 E0= -.11885378E+04  d E =-.118854E+04  mag=     3.0000
  19 F= -.11886324E+04 E0= -.11886324E+04  d E =-.118863E+04  mag=     3.0000
  20 F= -.11886927E+04 E0= -.11886927E+04  d E =-.118869E+04  mag=     3.0000
  21 F= -.11887160E+04 E0= -.11887160E+04  d E =-.118872E+04  mag=     3.0000
  22 F= -.11887582E+04 E0= -.11887582E+04  d E =-.118876E+04  mag=     3.0000
  23 F= -.11887967E+04 E0= -.11887967E+04  d E =-.118880E+04  mag=     3.0000
  24 F= -.11888244E+04 E0= -.11888244E+04  d E =-.118882E+04  mag=     3.0000
  25 F= -.11888594E+04 E0= -.11888594E+04  d E =-.118886E+04  mag=     3.0000
  26 F= -.11888756E+04 E0= -.11888756E+04  d E =-.118888E+04  mag=     3.0000
   1 F= -.11888763E+04 E0= -.11888763E+04  d E =-.124874E-22  mag=     3.0000
   1 F= -.11888763E+04 E0= -.11888763E+04  d E =-.145587E-11  mag=     3.0000
   1 F= -.11888601E+04 E0= -.11888601E+04  d E =-.118886E+04  mag=     3.0000
   2 F= -.11889492E+04 E0= -.11889492E+04  d E =-.118895E+04  mag=     3.0000
   3 F= -.11889838E+04 E0= -.11889838E+04  d E =-.118898E+04  mag=     3.0000
   4 F= -.11890378E+04 E0= -.11890378E+04  d E =-.118904E+04  mag=     3.0000
   5 F= -.11891295E+04 E0= -.11891295E+04  d E =-.118913E+04  mag=     3.0000
   6 F= -.11892113E+04 E0= -.11892113E+04  d E =-.118921E+04  mag=     3.0000
   7 F= -.11892718E+04 E0= -.11892718E+04  d E =-.118927E+04  mag=     3.0000
   8 F= -.11893172E+04 E0= -.11893172E+04  d E =-.118932E+04  mag=     3.0000
   9 F= -.11893355E+04 E0= -.11893355E+04  d E =-.118934E+04  mag=     3.0000
  10 F= -.11893643E+04 E0= -.11893643E+04  d E =-.118936E+04  mag=     3.0000
  11 F= -.11893729E+04 E0= -.11893729E+04  d E =-.118937E+04  mag=     3.0000
  12 F= -.11893948E+04 E0= -.11893948E+04  d E =-.118939E+04  mag=     3.0000
  13 F= -.11894011E+04 E0= -.11894011E+04  d E =-.118940E+04  mag=     3.0000
  14 F= -.11894077E+04 E0= -.11894077E+04  d E =-.118941E+04  mag=     3.0000
  15 F= -.11894103E+04 E0= -.11894103E+04  d E =-.118941E+04  mag=     3.0000
  16 F= -.11894138E+04 E0= -.11894138E+04  d E =-.118941E+04  mag=     3.0000
  17 F= -.11894175E+04 E0= -.11894175E+04  d E =-.118942E+04  mag=     3.0000
  18 F= -.11894199E+04 E0= -.11894199E+04  d E =-.118942E+04  mag=     3.0000
  19 F= -.11894214E+04 E0= -.11894214E+04  d E =-.118942E+04  mag=     3.0000
  20 F= -.11894223E+04 E0= -.11894223E+04  d E =-.118942E+04  mag=     3.0000
  21 F= -.11894243E+04 E0= -.11894243E+04  d E =-.118942E+04  mag=     3.0000
   1 F= -.11894252E+04 E0= -.11894252E+04  d E =-.362711E-53  mag=     3.0000

       N       E                     dE             d eps       ncg     rms          rms(c)
...
DAV:   7    -0.118942640469E+04    0.16804E-02   -0.46522E-03  1568   0.219E-01    0.166E-01
DAV:   8    -0.118942619221E+04    0.21248E-03   -0.36805E-03  1936   0.162E-01    0.120E-01
DAV:   9    -0.118942568396E+04    0.50825E-03   -0.14240E-03  1432   0.164E-01    0.669E-02
DAV:  10    -0.118942543500E+04    0.24895E-03   -0.19240E-03  1824   0.175E-01    0.873E-02
DAV:  11    -0.118942520152E+04    0.23349E-03   -0.74592E-04  1264   0.947E-02    0.433E-02
DAV:  12    -0.118942518108E+04    0.20431E-04   -0.38044E-04   912   0.558E-02
   1 F= -.11894252E+04 E0= -.11894252E+04  d E =-.362711E-53  mag=     3.0000

  free  energy   TOTEN  =     -1189.42518108 eV
  energy  without entropy=    -1189.42518108  energy(sigma->0) =    -1189.42518108
```

At this charge every ion could keep its nominal one. It started from the perfect crystal's positions, slightly shaken. In 51 steps F fell by 9.08 eV, E0 ended at −1189.4252 eV, and the largest force ended at 0.077 eV/Å. The cell's moment is 3.00 μB, against 6.00 without the defect. The last 23 of those steps, a run of their own, and the second sampling of k took 65 min of wall time on 16 CPU cores.

Its atoms are C 1 to 2, F 3 to 74, Na 75 to 82, Si 83 to 84, Mn 85, Se 86 to 87, Pt 88 to 91 and Pb 92 to 99. These are the relaxed atoms nearest to the defect, and any others that moved far, with the moments that VASP found in their spheres.

| Atom | From the defect (Å) | Offset x, y, z (Å) | Moved (Å) | Moment (μB) |
|---|---|---|---|---|
| F33 | 2.06 | 0.57 0.10 1.97 | 0.30 | 0.00 |
| F67 | 2.07 | −0.37 2.02 −0.24 | 0.26 | 0.00 |
| F8 | 2.10 | −1.96 −0.47 0.58 | 0.30 | 0.00 |
| F26 | 2.26 | −0.52 −1.12 −1.89 | 0.96 | 0.00 |
| F23 | 2.31 | 0.06 −2.29 0.24 | 0.75 | 0.00 |
| F46 | 2.54 | 1.91 0.53 −1.59 | 1.03 | 0.00 |
| Na80 | 2.93 | −0.15 2.13 2.01 | 0.81 | 0.00 |
| Pb92 | 2.96 | −1.16 −1.09 2.49 | 0.80 | 0.00 |
| Se87 | 3.21 | −0.07 −2.82 −1.54 | 0.87 | 0.00 |
| F48 | 3.27 | 1.61 −2.37 −1.57 | 1.24 | 0.00 |
| Pb97 | 3.31 | 1.58 2.72 −1.03 | 0.32 | 0.00 |
| F49 | 3.62 | −2.04 1.19 2.75 | 0.40 | 0.00 |
| F47 | 3.67 | 2.00 2.57 1.70 | 0.14 | 0.00 |
| Na81 | 3.72 | 3.68 −0.19 −0.52 | 0.20 | 0.00 |
| Pb95 | 3.80 | 0.51 0.31 −3.75 | 0.53 | 0.00 |
| F54 | 4.04 | 0.66 2.58 −3.04 | 0.44 | 0.00 |
| F56 | 4.13 | −1.68 1.81 −3.31 | 0.35 | 0.00 |
| F17 | 4.26 | 0.65 −2.85 3.11 | 0.50 | 0.00 |
| F28 | 4.33 | −3.31 −0.38 −2.77 | 0.32 | 0.00 |
| Na82 | 4.39 | 0.21 −4.17 1.34 | 0.63 | 0.00 |
| F50 | 4.64 | 0.32 −3.15 −3.39 | 1.01 | 0.00 |
| F3 | 4.69 | 0.63 0.41 4.63 | 0.41 | 0.00 |
| F6 | 4.73 | −3.39 −2.61 2.01 | 0.38 | 0.00 |
| F51 | 4.77 | 0.60 −4.65 −0.88 | 0.48 | 0.00 |

VASP's levels round the last filled one were these, in eV.

```
 spin component 1
 k-point     1 :       0.2300    0.2700   -0.3750
  band No.  band energies     occupation
    375      -0.4551      1.00000
    376      -0.4058      1.00000
    377      -0.3662      1.00000
    378      -0.2311      1.00000
    379       0.0608      1.00000
    380       0.2260      1.00000
    381       1.6950      0.00000
    382       1.8071      0.00000
    383       2.3954      0.00000
    384       2.5151      0.00000
    385       2.6644      0.00000
    386       2.7789      0.00000
 spin component 2
 k-point     1 :       0.2300    0.2700   -0.3750
  band No.  band energies     occupation
    372      -0.4601      1.00000
    373      -0.4083      1.00000
    374      -0.3694      1.00000
    375      -0.2326      1.00000
    376       0.0605      1.00000
    377       0.2259      1.00000
    378       2.3704      0.00000
    379       2.5035      0.00000
    380       2.6628      0.00000
    381       2.7590      0.00000
    382       2.7781      0.00000
    383       2.7919      0.00000
```

The mean potential at the atoms differs from the perfect cell's so that +0.073 eV is added to each, and the perfect cell's highest filled level, −0.242 eV, is taken away. The shares are from VASP's projections on the atoms.

| Spin | Band | Level (eV) | Filling | Atoms spanned | Largest shares |
|---|---|---|---|---|---|
| up | 379 | 0.38 | 1.00 | 10.3 | Pb97 21%, F54 13%, F67 11% |
| up | 380 | 0.54 | 1.00 | 6.2 | Pb92 27%, F33 21%, F8 18% |
| up | 381 | 2.01 | 0.00 | 2.3 | Mn85 65%, F10 9%, F44 9% |
| down | 376 | 0.38 | 1.00 | 10.3 | Pb97 21%, F54 13%, F67 11% |
| down | 377 | 0.54 | 1.00 | 6.2 | Pb92 27%, F33 21%, F8 18% |
| down | 378 | 2.69 | 0.00 | 2.8 | Pt90 58%, F39 10%, F41 8% |

VASP's potentials at the atoms were these, in eV.

```
       1 -62.2479       2 -62.3249       3 -82.5771       4 -82.6576       5 -82.6855
       6 -82.3142       7 -85.2005       8 -79.8789       9 -85.0713      10 -82.6864
      11 -82.9283      12 -82.7136      13 -83.0103      14 -84.1355      15 -83.0562
      16 -80.8698      17 -81.4019      18 -81.2860      19 -82.1716      20 -82.9451
      21 -82.6760      22 -82.5154      23 -82.6586      24 -82.1300      25 -82.2331
      26 -83.3346      27 -82.9498      28 -82.0820      29 -81.8794      30 -82.4391
      31 -82.7419      32 -85.2453      33 -79.9018      34 -85.0887      35 -83.0200
      36 -80.6769      37 -82.1283      38 -80.8022      39 -82.9987      40 -82.5704
      41 -83.1553      42 -83.0588      43 -85.2937      44 -82.8578      45 -85.1512
      46 -80.8101      47 -82.7204      48 -83.7285      49 -82.8970      50 -82.5654
      51 -82.2722      52 -81.6439      53 -81.2327      54 -80.8605      55 -82.7248
      56 -82.9686      57 -83.1980      58 -82.7212      59 -82.6233      60 -82.6359
      61 -82.1598      62 -82.8951      63 -82.6882      64 -82.2251      65 -82.4371
      66 -82.7336      67 -80.4339      68 -85.1638      69 -82.7361      70 -85.1727
      71 -82.6231      72 -82.8591      73 -82.5313      74 -83.1507      75 -51.5229
      76 -51.1104      77 -50.5358      78 -50.7140      79 -50.9367      80 -50.3393
      81 -50.9419      82 -51.2330      83 -91.4980      84 -91.9106      85 -81.8686
      86 -65.5044      87 -65.2993      88 -80.0850      89 -80.3742      90 -80.3232
      91 -80.2421      92-100.3581      93-101.0696      94-101.2083      95-100.9207
      96-101.7489      97-100.5501      98-101.8762      99-101.5089
```

F38, 4.9 Å away, lies 2.2 V from the far atoms' median. So the alignment leaves out F16, Pb94 and F39. F36, 5.3 Å away, lies 2.0 V from the far atoms' median. So the alignment leaves out F36, Pb93 and F45.

The point-charge model gives +3.122 eV for the images. Beyond 5.07 Å the 53 remaining far atoms' potentials differ from the model's by +0.021 V, with a scatter of 0.205 V. So E_corr = 3.122 − (−4)(0.021) = +3.206 eV.

E_defect − E_perfect = −1189.4252 − (−1215.3589) = 25.934 eV.

With the second sampling of k the same atoms gave this.

```
   1 F= -.11893454E+04 E0= -.11893454E+04  d E =-.899377E-52  mag=     2.9999
```

There the difference is −1189.3454 − (−1215.2737) = 25.928 eV. The error bar is √(0.005² + 0.821² + 0.001²), which is rounded to 0.82 eV.

Against the pure elements, with E_F = 0, E_f = 25.934 + (3.206) + (−12.609) + (−4)(−0.234) = 17.47 ± 0.82 eV. It becomes 17.47 + (−7.56) = 9.90 eV when fixed by the rival phases.

##### Its transition levels

Of these states, that at −2 is lowest for every Fermi level in the gap.

#### The Mn interstitial, from void 4

##### Charge +4

VASP printed this energy after each step of the relaxation, in eV, and then these last iterations.

```
   1 F= -.12307827E+04 E0= -.12307788E+04  d E =-.774282E-02  mag=     8.9997
   1 F= -.12341459E+04 E0= -.12341420E+04  d E =-.763581E-02  mag=     9.0000
   1 F= -.12348935E+04 E0= -.12348896E+04  d E =-.779442E-02  mag=     9.0025
   1 F= -.12349423E+04 E0= -.12349376E+04  d E =-.936966E-02  mag=     9.2775
   1 F= -.12351893E+04 E0= -.12351864E+04  d E =-.576771E-02  mag=     9.0000
   1 F= -.12352266E+04 E0= -.12352226E+04  d E =-.799187E-02  mag=     9.0018
   1 F= -.12352880E+04 E0= -.12352843E+04  d E =-.730276E-02  mag=     9.0027
   1 F= -.12353069E+04 E0= -.12353039E+04  d E =-.587493E-02  mag=     9.0000
   1 F= -.12353482E+04 E0= -.12353466E+04  d E =-.311617E-02  mag=     9.0002
   1 F= -.12353618E+04 E0= -.12353604E+04  d E =-.276487E-02  mag=     9.1273
   1 F= -.12353779E+04 E0= -.12353773E+04  d E =-.121294E-02  mag=     8.9956
   1 F= -.12353825E+04 E0= -.12353825E+04  d E =-.395141E-05  mag=     8.9995
   1 F= -.12353894E+04 E0= -.12353894E+04  d E =-.455555E-04  mag=     9.0000
   1 F= -.12353939E+04 E0= -.12353939E+04  d E =-.486321E-06  mag=     9.0006

       N       E                     dE             d eps       ncg     rms          rms(c)
...
DAV:   7    -0.123539891053E+04    0.76769E-02   -0.30747E-02  1904   0.482E-01    0.105E+00
DAV:   8    -0.123539590274E+04    0.30078E-02   -0.26291E-02  1888   0.495E-01    0.641E-01
DAV:   9    -0.123539565237E+04    0.25037E-03   -0.56108E-03  1912   0.216E-01    0.441E-01
DAV:  10    -0.123539503190E+04    0.62046E-03   -0.15465E-03  1720   0.130E-01    0.302E-01
DAV:  11    -0.123539409429E+04    0.93761E-03   -0.16658E-03  1656   0.194E-01    0.135E-01
DAV:  12    -0.123539390674E+04    0.18755E-03   -0.14129E-03  1712   0.109E-01
   1 F= -.12353939E+04 E0= -.12353939E+04  d E =-.486321E-06  mag=     9.0006

  free  energy   TOTEN  =     -1235.39390674 eV
  energy  without entropy=    -1235.39390626  energy(sigma->0) =    -1235.39390650
```

At this charge every ion could keep its nominal one. It started from PET-MAD's structure, slightly shaken. In 14 steps F fell by 4.61 eV, E0 ended at −1235.3939 eV, and the largest force ended at 0.134 eV/Å. The cell's moment is 9.00 μB, against 6.00 without the defect. The relaxation and the second sampling of k took 160 min of wall time on 16 CPU cores.

Its atoms are C 1 to 2, F 3 to 74, Na 75 to 82, Si 83 to 84, Mn 85 to 87, Se 88 to 89, Pt 90 to 93 and Pb 94 to 101. These are the relaxed atoms nearest to the defect, and any others that moved far, with the moments that VASP found in their spheres.

| Atom | From the defect (Å) | Offset x, y, z (Å) | Moved (Å) | Moment (μB) |
|---|---|---|---|---|
| Mn87 (the defect's) | 0.00 | 0.00 0.00 0.00 |  | 3.86 |
| F53 | 1.80 | −0.43 −0.77 1.56 | 1.23 | −0.02 |
| F10 | 1.93 | −0.13 0.99 −1.64 | 0.61 | −0.02 |
| F37 | 1.94 | 1.35 1.20 0.71 | 0.37 | 0.02 |
| F19 | 2.02 | 0.47 −1.86 −0.64 | 0.59 | 0.02 |
| F69 | 2.11 | −1.52 1.43 0.31 | 0.19 | 0.02 |
| F59 | 2.14 | −1.82 −0.64 −0.93 | 0.56 | 0.02 |
| F6 | 2.77 | 2.41 −1.26 0.56 | 0.40 | 0.00 |
| Mn86 | 2.80 | −2.12 1.14 −1.42 | 0.27 | 2.92 |
| F29 | 3.24 | 2.40 −1.18 −1.84 | 0.26 | 0.00 |
| Na78 | 3.25 | −1.64 −2.78 −0.38 | 0.26 | 0.00 |
| Si83 | 3.33 | 2.22 −2.38 −0.71 | 0.24 | 0.00 |
| Na77 | 3.69 | 2.64 0.95 −2.40 | 0.88 | 0.00 |
| F39 | 3.73 | −1.70 1.86 2.75 | 0.46 | 0.00 |
| Pb96 | 3.82 | 1.01 −2.43 2.77 | 0.67 | 0.00 |
| F16 | 3.85 | 2.20 −0.51 3.12 | 0.45 | 0.00 |
| F24 | 4.02 | 1.86 −3.53 0.51 | 0.44 | 0.00 |
| F44 | 4.04 | −3.80 1.00 −0.93 | 0.48 | 0.01 |
| Na76 | 4.31 | −1.78 3.68 1.36 | 0.32 | 0.00 |
| Pb98 | 4.31 | −3.91 0.31 1.79 | 0.45 | 0.00 |
| F41 | 5.19 | 1.76 3.18 −3.70 | 0.33 | 0.00 |
| F28 | 5.47 | 2.84 0.88 −4.59 | 0.63 | 0.00 |
| F35 | 5.98 | −1.12 −5.76 −1.17 | 0.33 | −0.06 |
| F25 | 6.13 | −2.86 4.23 3.40 | 0.33 | 0.00 |

These pairs are much closer than any of their kind in the perfect crystal: Mn–Mn at 2.80 Å.

VASP's levels round the last filled one were these, in eV.

```
 spin component 1
 k-point     1 :       0.2300    0.2700   -0.3750
  band No.  band energies     occupation
    387      -0.2538      1.00000
    388      -0.1894      1.00000
    389      -0.1434      1.00000
    390      -0.0886      1.00000
    391      -0.0510      1.00000
    392       0.0755      1.00000
    393       0.2024      0.00000
    394       0.3772      0.00000
    395       0.9848      0.00000
    396       1.3125      0.00000
    397       2.1674      0.00000
    398       2.3347      0.00000
 spin component 2
 k-point     1 :       0.2300    0.2700   -0.3750
  band No.  band energies     occupation
    378      -0.2268      1.00000
    379      -0.1940      1.00000
    380      -0.1522      1.00000
    381      -0.0971      1.00000
    382      -0.0651      1.00000
    383       0.0573      1.00000
    384       2.3457      0.00000
    385       2.4084      0.00000
    386       2.4446      0.00000
    387       2.5671      0.00000
    388       2.7434      0.00000
    389       2.8213      0.00000
```

The mean potential at the atoms differs from the perfect cell's so that −0.057 eV is added to each, and the perfect cell's highest filled level, −0.242 eV, is taken away. The shares are from VASP's projections on the atoms.

| Spin | Band | Level (eV) | Filling | Atoms spanned | Largest shares |
|---|---|---|---|---|---|
| up | 391 | 0.13 | 1.00 | 3.5 | Pt90 50%, F61 13%, F64 12% |
| up | 392 | 0.26 | 1.00 | 2.8 | Pt90 55%, F61 15%, F64 13% |
| up | 393 | 0.39 | 0.00 | 7.6 | Pb99 30%, Pt91 11%, F54 10% |
| up | 394 | 0.56 | 0.00 | 2.4 | Mn87 63%, F53 11%, F10 6% |
| up | 395 | 1.17 | 0.00 | 2.5 | Mn86 61%, F44 15%, F10 7% |
| up | 396 | 1.50 | 0.00 | 2.3 | Mn86 64%, F62 11%, F69 8% |
| down | 382 | 0.12 | 1.00 | 4.4 | Pt90 44%, F61 11%, F64 11% |
| down | 383 | 0.24 | 1.00 | 2.9 | Pt90 55%, F61 16%, F64 13% |
| down | 384 | 2.53 | 0.00 | 1.3 | Mn86 87%, F44 4%, F31 3% |

VASP's potentials at the atoms were these, in eV.

```
       1 -61.3935       2 -61.2383       3 -82.7051       4 -82.3320       5 -82.6690
       6 -82.5012       7 -84.4660       8 -82.2304       9 -84.2855      10 -83.8175
      11 -82.3876      12 -82.5714      13 -82.7873      14 -83.4837      15 -82.4591
      16 -80.9851      17 -80.9421      18 -80.9673      19 -83.2425      20 -82.4042
      21 -82.4453      22 -82.3099      23 -82.0154      24 -82.3795      25 -81.8514
      26 -82.1899      27 -82.4827      28 -81.8990      29 -81.9244      30 -82.0958
      31 -83.1453      32 -84.2217      33 -82.0126      34 -84.2900      35 -82.6713
      36 -82.1737      37 -83.6432      38 -82.7566      39 -82.3791      40 -82.3070
      41 -82.6329      42 -82.2771      43 -84.2017      44 -83.1901      45 -84.1866
      46 -82.4897      47 -82.9358      48 -82.5416      49 -82.3222      50 -83.6451
      51 -82.5201      52 -81.4015      53 -83.3025      54 -81.6401      55 -82.0003
      56 -82.4586      57 -82.5434      58 -82.4278      59 -83.5222      60 -81.8288
      61 -81.4843      62 -83.1252      63 -82.2315      64 -81.5740      65 -81.5469
      66 -82.4069      67 -82.3528      68 -84.3198      69 -83.4252      70 -84.1920
      71 -82.2431      72 -82.1461      73 -82.2756      74 -82.5875      75 -50.6224
      76 -50.5007      77 -50.5863      78 -50.6828      79 -50.7398      80 -50.1072
      81 -50.2314      82 -49.9427      83 -91.5558      84 -91.1446      85 -81.3130
      86 -82.2619      87 -81.1509      88 -64.8434      89 -64.9393      90 -79.7508
      91 -80.2281      92 -79.7528      93 -80.0345      94-101.0561      95-100.9510
      96-101.4323      97-101.0653      98-101.2493      99-101.4095     100-101.0911
     101-100.8860
```

The point-charge model gives +3.122 eV for the images. Beyond 5.07 Å the 60 far atoms' potentials differ from the model's by +0.061 V, with a scatter of 0.282 V. So E_corr = 3.122 − (+4)(0.061) = +2.876 eV.

E_defect − E_perfect = −1235.3939 − (−1215.3589) = −20.035 eV.

With the second sampling of k the same atoms gave this.

```
   1 F= -.12353173E+04 E0= -.12353173E+04  d E =-.318973E-07  mag=     8.9999
```

There the difference is −1235.3173 − (−1215.2737) = −20.044 eV. The error bar is √(0.009² + 1.128² + 0.016²), which is rounded to 1.13 eV.

Against the pure elements, with E_F = 0, E_f = −20.035 + (2.876) − (−12.609) + (+4)(−0.234) = −5.49 ± 1.13 eV. It becomes −5.49 − (−7.56) = 2.08 eV when fixed by the rival phases.

##### Charge +3

VASP printed this energy after each step of the relaxation, in eV, and then these last iterations.

```
   1 F= -.12314688E+04 E0= -.12314635E+04  d E =-.105955E-01  mag=    10.0000
   1 F= -.12338670E+04 E0= -.12338615E+04  d E =-.123387E+04  mag=    10.0000
   2 F= -.12349459E+04 E0= -.12349408E+04  d E =-.123495E+04  mag=    10.0000
   3 F= -.12350625E+04 E0= -.12350579E+04  d E =-.123506E+04  mag=    10.0000
   4 F= -.12352226E+04 E0= -.12352181E+04  d E =-.123522E+04  mag=    10.0000
   5 F= -.12349942E+04 E0= -.12349905E+04  d E =-.123499E+04  mag=    10.0000
   6 F= -.12344640E+04 E0= -.12344608E+04  d E =-.123446E+04  mag=    10.0000
   7 F= -.12351920E+04 E0= -.12351890E+04  d E =-.123519E+04  mag=    10.0000
   8 F= -.12352450E+04 E0= -.12352424E+04  d E =-.123524E+04  mag=    10.0000
   9 F= -.12353588E+04 E0= -.12353561E+04  d E =-.123536E+04  mag=    10.0000
  10 F= -.12348023E+04 E0= -.12348018E+04  d E =-.123480E+04  mag=    10.0001
  11 F= -.12353960E+04 E0= -.12353945E+04  d E =-.123540E+04  mag=    10.0000
  12 F= -.12349627E+04 E0= -.12349627E+04  d E =-.123496E+04  mag=    10.0000
  13 F= -.12353922E+04 E0= -.12353922E+04  d E =-.123539E+04  mag=    10.0001
  14 F= -.12354182E+04 E0= -.12354182E+04  d E =-.123542E+04  mag=    10.0000
  15 F= -.12354525E+04 E0= -.12354525E+04  d E =-.123545E+04  mag=    10.0000
  16 F= -.12354661E+04 E0= -.12354661E+04  d E =-.123547E+04  mag=    10.0000
  17 F= -.12354804E+04 E0= -.12354804E+04  d E =-.123548E+04  mag=    10.0000
  18 F= -.12354851E+04 E0= -.12354851E+04  d E =-.123549E+04  mag=    10.0000
  19 F= -.12354761E+04 E0= -.12354761E+04  d E =-.123548E+04  mag=    10.0000
  20 F= -.12354930E+04 E0= -.12354930E+04  d E =-.123549E+04  mag=    10.0000
  21 F= -.12354919E+04 E0= -.12354919E+04  d E =-.123549E+04  mag=    10.0000
  22 F= -.12354956E+04 E0= -.12354956E+04  d E =-.123550E+04  mag=    10.0000
  23 F= -.12353474E+04 E0= -.12353474E+04  d E =-.123535E+04  mag=    10.0000
  24 F= -.12354958E+04 E0= -.12354958E+04  d E =-.123550E+04  mag=    10.0000
  25 F= -.12354480E+04 E0= -.12354480E+04  d E =-.123545E+04  mag=    10.0000
  26 F= -.12354943E+04 E0= -.12354943E+04  d E =-.123549E+04  mag=    10.0000
  27 F= -.12354943E+04 E0= -.12354943E+04  d E =-.123549E+04  mag=    10.0000
   1 F= -.12354945E+04 E0= -.12354945E+04  d E =-.117564E-09  mag=    10.0000

       N       E                     dE             d eps       ncg     rms          rms(c)
DAV:   1    -0.123549452715E+04   -0.12355E+04   -0.15803E-05   808   0.832E-03    0.708E-03
DAV:   2    -0.123549452756E+04   -0.40894E-06   -0.30955E-06   808   0.539E-03    0.652E-03
DAV:   3    -0.123549452758E+04   -0.24927E-07   -0.13624E-06   808   0.290E-03
   1 F= -.12354945E+04 E0= -.12354945E+04  d E =-.117564E-09  mag=    10.0000

  free  energy   TOTEN  =     -1235.49452758 eV
  energy  without entropy=    -1235.49452758  energy(sigma->0) =    -1235.49452758
```

It started from PET-MAD's structure, with the bonds round one or two ions bent to hold the extra charge, slightly shaken. In 29 steps F fell by 4.03 eV, E0 ended at −1235.4945 eV, and the largest force ended at 0.239 eV/Å. The cell's moment is 10.00 μB, against 6.00 without the defect. The relaxation and the second sampling of k took 198 min of wall time on 16 CPU cores.

Its atoms are C 1 to 2, F 3 to 74, Na 75 to 82, Si 83 to 84, Mn 85 to 87, Se 88 to 89, Pt 90 to 93 and Pb 94 to 101. These are the relaxed atoms nearest to the defect, and any others that moved far, with the moments that VASP found in their spheres.

| Atom | From the defect (Å) | Offset x, y, z (Å) | Moved (Å) | Moment (μB) |
|---|---|---|---|---|
| Mn87 (the defect's) | 0.00 | 0.00 0.00 0.00 |  | 4.67 |
| F37 | 2.03 | 1.28 1.48 0.54 | 0.18 | 0.01 |
| F53 | 2.06 | −1.02 −1.06 1.44 | 0.77 | 0.03 |
| F19 | 2.19 | 0.23 −2.04 −0.77 | 0.54 | 0.01 |
| F59 | 2.26 | −1.85 −0.47 −1.21 | 0.25 | 0.01 |
| F69 | 2.27 | −1.67 1.51 0.27 | 0.12 | 0.01 |
| F6 | 2.28 | 1.97 −1.06 0.41 | 0.62 | 0.01 |
| F10 | 2.41 | −0.42 1.47 −1.86 | 0.22 | 0.01 |
| Mn86 | 2.97 | −2.23 1.30 −1.47 | 0.18 | 2.92 |
| F29 | 3.02 | 2.00 −1.07 −1.98 | 0.27 | 0.00 |
| Si83 | 3.11 | 1.94 −2.29 −0.83 | 0.26 | 0.00 |
| Na78 | 3.15 | −1.95 −2.45 −0.27 | 0.12 | 0.00 |
| F16 | 3.35 | 1.69 −0.27 2.88 | 0.11 | −0.01 |
| Pb96 | 3.54 | 0.57 −2.30 2.63 | 0.48 | 0.00 |
| Na77 | 3.55 | 2.36 1.10 −2.41 | 0.83 | 0.00 |
| F24 | 3.87 | 1.76 −3.42 0.45 | 0.34 | 0.00 |
| F39 | 3.88 | −1.91 2.01 2.70 | 0.47 | 0.00 |
| Pb98 | 4.40 | −4.03 0.43 1.72 | 0.34 | 0.00 |
| F22 | 4.43 | 3.59 −2.46 −0.80 | 0.36 | 0.00 |
| F41 | 5.23 | 1.52 3.32 −3.75 | 0.31 | 0.00 |
| F28 | 5.42 | 2.64 1.05 −4.61 | 0.62 | 0.00 |
| F25 | 6.01 | 1.03 −4.92 3.29 | 0.34 | 0.00 |
| F56 | 6.04 | −0.95 3.58 4.77 | 0.30 | 0.00 |
| Pb99 | 6.88 | −3.92 −5.14 −2.35 | 0.09 | −0.27 |
| F54 | 6.94 | 1.37 3.50 5.83 | 0.32 | −0.12 |

These pairs are much closer than any of their kind in the perfect crystal: Mn–Mn at 2.97 Å and Si–Mn at 3.11 Å.

VASP's levels round the last filled one were these, in eV.

```
 spin component 1
 k-point     1 :       0.2300    0.2700   -0.3750
  band No.  band energies     occupation
    388      -0.2434      1.00000
    389      -0.2173      1.00000
    390      -0.1527      1.00000
    391      -0.1300      1.00000
    392      -0.0897      1.00000
    393       0.0220      1.00000
    394       0.1935      0.00000
    395       1.7907      0.00000
    396       1.8597      0.00000
    397       2.0404      0.00000
    398       2.2576      0.00000
    399       2.7924      0.00000
 spin component 2
 k-point     1 :       0.2300    0.2700   -0.3750
  band No.  band energies     occupation
    378      -0.2595      1.00000
    379      -0.2333      1.00000
    380      -0.1603      1.00000
    381      -0.1395      1.00000
    382      -0.1047      1.00000
    383       0.0104      1.00000
    384       2.7435      0.00000
    385       2.8647      0.00000
    386       2.8953      0.00000
    387       2.9215      0.00000
    388       2.9416      0.00000
    389       2.9590      0.00000
```

The mean potential at the atoms differs from the perfect cell's so that −0.088 eV is added to each, and the perfect cell's highest filled level, −0.242 eV, is taken away. The shares are from VASP's projections on the atoms.

| Spin | Band | Level (eV) | Filling | Atoms spanned | Largest shares |
|---|---|---|---|---|---|
| up | 393 | 0.18 | 1.00 | 3.1 | Pt90 52%, F61 15%, F64 13% |
| up | 394 | 0.35 | 0.00 | 7.4 | Pb99 31%, F54 11%, Pt91 9% |
| up | 395 | 1.95 | 0.00 | 2.2 | Mn86 66%, F44 9%, F31 8% |
| up | 396 | 2.01 | 0.00 | 2.3 | Mn86 64%, F62 11%, F69 10% |
| down | 383 | 0.16 | 1.00 | 3.1 | Pt90 52%, F61 15%, F64 13% |
| down | 384 | 2.90 | 0.00 | 4.2 | Pt91 44%, Pt90 17%, F27 6% |

The defect, or an ion beside it, has taken one or more electrons from the host, each of which leaves a hole. The orbital that holds the hole, or part of it, spans 7.4 atoms and lies near the valence band's edge, so the hole has gone to the band. From this start the defect doesn't localise that carrier, so this isn't counted as a charge state of its own. The carrier is taken as free, which leaves out any weaker binding.

##### Charge +2

VASP printed this energy after each step of the relaxation, in eV, and then these last iterations.

```
   1 F= -.12311025E+04 E0= -.12311005E+04  d E =-.408346E-02  mag=    10.9973
   1 F= -.12335882E+04 E0= -.12335860E+04  d E =-.123359E+04  mag=    10.9983
   2 F= -.12346710E+04 E0= -.12346710E+04  d E =-.123467E+04  mag=    10.9701
   3 F= -.12348261E+04 E0= -.12348261E+04  d E =-.123483E+04  mag=    11.0124
   4 F= -.12350221E+04 E0= -.12350221E+04  d E =-.123502E+04  mag=    10.9985
   5 F= -.12351094E+04 E0= -.12351094E+04  d E =-.123511E+04  mag=    11.0030
   6 F= -.12352250E+04 E0= -.12352250E+04  d E =-.123523E+04  mag=    11.0020
   7 F= -.12353016E+04 E0= -.12353016E+04  d E =-.123530E+04  mag=    10.9997
   8 F= -.12353371E+04 E0= -.12353371E+04  d E =-.123534E+04  mag=    10.9996
   9 F= -.12353580E+04 E0= -.12353580E+04  d E =-.123536E+04  mag=    10.9989
  10 F= -.12353805E+04 E0= -.12353805E+04  d E =-.123538E+04  mag=    11.0005
  11 F= -.12353917E+04 E0= -.12353917E+04  d E =-.123539E+04  mag=    11.0000
  12 F= -.12354009E+04 E0= -.12354009E+04  d E =-.123540E+04  mag=    11.0001
  13 F= -.12354072E+04 E0= -.12354072E+04  d E =-.123541E+04  mag=    10.9994
  14 F= -.12354099E+04 E0= -.12354099E+04  d E =-.123541E+04  mag=    10.9998
  15 F= -.12354113E+04 E0= -.12354113E+04  d E =-.123541E+04  mag=    10.9996
  16 F= -.12354127E+04 E0= -.12354127E+04  d E =-.123541E+04  mag=    11.0003
  17 F= -.12354138E+04 E0= -.12354138E+04  d E =-.123541E+04  mag=    11.0000
  18 F= -.12354155E+04 E0= -.12354155E+04  d E =-.123542E+04  mag=    10.9999
  19 F= -.12354147E+04 E0= -.12354147E+04  d E =-.123541E+04  mag=    11.0002
  20 F= -.12354167E+04 E0= -.12354167E+04  d E =-.123542E+04  mag=    11.0001
   1 F= -.12354184E+04 E0= -.12354184E+04  d E =-.162504E-17  mag=    11.0000

       N       E                     dE             d eps       ncg     rms          rms(c)
...
DAV:   7    -0.123542288770E+04    0.54938E-02   -0.12632E-02  1776   0.340E-01    0.470E-01
DAV:   8    -0.123542102855E+04    0.18592E-02   -0.12243E-02  2224   0.341E-01    0.238E-01
DAV:   9    -0.123541936371E+04    0.16648E-02   -0.46249E-03  2200   0.322E-01    0.134E-01
DAV:  10    -0.123541881969E+04    0.54402E-03   -0.31177E-03  1912   0.231E-01    0.115E-01
DAV:  11    -0.123541844854E+04    0.37115E-03   -0.16365E-03  1592   0.141E-01    0.699E-02
DAV:  12    -0.123541835462E+04    0.93923E-04   -0.50597E-04  1064   0.761E-02
   1 F= -.12354184E+04 E0= -.12354184E+04  d E =-.162504E-17  mag=    11.0000

  free  energy   TOTEN  =     -1235.41835462 eV
  energy  without entropy=    -1235.41835462  energy(sigma->0) =    -1235.41835462
```

It has 2 electrons more than the nominal charges would give. It started from PET-MAD's structure, with the bonds round one or two ions bent to hold the extra charge, slightly shaken. In 22 steps F fell by 4.32 eV, E0 ended at −1235.4183 eV, and the largest force ended at 0.076 eV/Å. The cell's moment is 11.00 μB, against 6.00 without the defect. The relaxation and the second sampling of k took 74 min of wall time on 16 CPU cores.

Its atoms are C 1 to 2, F 3 to 74, Na 75 to 82, Si 83 to 84, Mn 85 to 87, Se 88 to 89, Pt 90 to 93 and Pb 94 to 101. These are the relaxed atoms nearest to the defect, and any others that moved far, with the moments that VASP found in their spheres.

| Atom | From the defect (Å) | Offset x, y, z (Å) | Moved (Å) | Moment (μB) |
|---|---|---|---|---|
| Mn87 (the defect's) | 0.00 | 0.00 0.00 0.00 |  | 3.84 |
| F10 | 1.82 | 0.36 0.91 −1.54 | 0.91 | 0.00 |
| F53 | 1.83 | −0.56 −0.85 1.52 | 1.20 | −0.01 |
| F37 | 1.96 | 1.29 1.13 0.94 | 0.47 | 0.01 |
| F59 | 2.03 | −1.65 −0.62 −1.00 | 0.31 | 0.01 |
| F19 | 2.10 | 0.50 −1.95 −0.58 | 0.55 | 0.02 |
| F69 | 2.11 | −1.48 1.49 0.24 | 0.33 | 0.03 |
| F6 | 2.87 | 2.46 −1.38 0.58 | 0.28 | 0.00 |
| Mn86 | 2.95 | −2.31 1.16 −1.43 | 0.41 | 3.78 |
| Na78 | 3.26 | −1.76 −2.73 −0.32 | 0.17 | 0.00 |
| F29 | 3.31 | 2.42 −1.30 −1.84 | 0.32 | 0.00 |
| Si83 | 3.38 | 2.18 −2.48 −0.70 | 0.23 | 0.00 |
| Na77 | 3.52 | 2.49 0.86 −2.33 | 0.83 | 0.00 |
| Pt93 | 3.70 | 1.87 3.05 0.92 | 0.12 | 0.00 |
| F39 | 3.75 | −1.75 1.78 2.80 | 0.44 | 0.00 |
| Pb96 | 3.81 | 0.87 −2.50 2.74 | 0.58 | 0.00 |
| F16 | 3.86 | 2.14 −0.67 3.14 | 0.50 | 0.00 |
| F24 | 4.12 | 1.86 −3.64 0.53 | 0.35 | 0.00 |
| F44 | 4.13 | −4.02 0.69 −0.64 | 0.42 | 0.08 |
| F31 | 4.20 | −2.43 2.97 −1.72 | 0.37 | 0.01 |
| Pb98 | 4.34 | −3.98 0.27 1.72 | 0.46 | 0.00 |
| F41 | 5.07 | 1.71 3.09 −3.64 | 0.36 | 0.00 |
| F28 | 5.36 | 2.75 0.79 −4.53 | 0.63 | 0.00 |
| F35 | 6.04 | −1.17 −5.84 −1.00 | 0.31 | 0.00 |

These pairs are much closer than any of their kind in the perfect crystal: Mn–Mn at 2.95 Å.

VASP's levels round the last filled one were these, in eV.

```
 spin component 1
 k-point     1 :       0.2300    0.2700   -0.3750
  band No.  band energies     occupation
    389      -0.1782      1.00000
    390      -0.1626      1.00000
    391      -0.0732      1.00000
    392      -0.0299      1.00000
    393      -0.0221      1.00000
    394       0.0720      1.00000
    395       1.1258      0.00000
    396       1.9961      0.00000
    397       2.2219      0.00000
    398       2.3449      0.00000
    399       2.6843      0.00000
    400       2.8467      0.00000
 spin component 2
 k-point     1 :       0.2300    0.2700   -0.3750
  band No.  band energies     occupation
    378      -0.1838      1.00000
    379      -0.1688      1.00000
    380      -0.0776      1.00000
    381      -0.0360      1.00000
    382      -0.0254      1.00000
    383       0.0692      1.00000
    384       2.5295      0.00000
    385       2.8358      0.00000
    386       2.9789      0.00000
    387       2.9983      0.00000
    388       3.1473      0.00000
    389       3.1829      0.00000
```

The mean potential at the atoms differs from the perfect cell's so that −0.157 eV is added to each, and the perfect cell's highest filled level, −0.242 eV, is taken away. The shares are from VASP's projections on the atoms.

| Spin | Band | Level (eV) | Filling | Atoms spanned | Largest shares |
|---|---|---|---|---|---|
| up | 394 | 0.16 | 1.00 | 2.8 | Pt90 56%, F64 14%, F61 14% |
| up | 395 | 1.21 | 0.00 | 2.1 | Mn87 67%, F10 9%, F53 8% |
| up | 396 | 2.08 | 0.00 | 2 | Mn86 70%, F62 8%, F31 8% |
| down | 383 | 0.15 | 1.00 | 2.8 | Pt90 56%, F61 14%, F64 14% |
| down | 384 | 2.61 | 0.00 | 2.6 | Pt93 60%, F66 14%, F37 7% |

VASP's potentials at the atoms were these, in eV.

```
       1 -61.5864       2 -61.4586       3 -82.6351       4 -82.3218       5 -82.4885
       6 -82.5209       7 -84.6311       8 -82.2106       9 -84.4548      10 -82.7164
      11 -82.4885      12 -82.2089      13 -82.5855      14 -83.3895      15 -82.2791
      16 -81.0211      17 -81.0265      18 -81.0450      19 -83.0884      20 -82.3778
      21 -82.4489      22 -82.4290      23 -81.9961      24 -82.3948      25 -81.9323
      26 -82.2617      27 -82.1438      28 -81.9902      29 -81.9117      30 -82.1701
      31 -82.3739      32 -84.4088      33 -82.1005      34 -84.4819      35 -82.1492
      36 -82.2515      37 -83.5428      38 -82.7614      39 -82.4023      40 -82.1812
      41 -82.6397      42 -82.3570      43 -84.4323      44 -81.4658      45 -84.3973
      46 -82.2601      47 -82.2163      48 -82.6290      49 -82.4616      50 -83.7080
      51 -82.6120      52 -81.2950      53 -82.8949      54 -81.0136      55 -81.9921
      56 -82.5884      57 -82.5053      58 -82.1394      59 -83.0407      60 -81.7917
      61 -81.5318      62 -82.2729      63 -82.3213      64 -81.5440      65 -81.4916
      66 -82.5396      67 -82.1717      68 -84.4934      69 -82.8276      70 -84.3758
      71 -82.2586      72 -82.0495      73 -82.2220      74 -82.6072      75 -50.5744
      76 -50.5393      77 -50.4715      78 -50.8144      79 -50.9058      80 -50.1754
      81 -50.1726      82 -50.0827      83 -91.5714      84 -91.1057      85 -81.2893
      86 -79.9665      87 -80.6971      88 -64.7366      89 -65.0426      90 -79.6703
      91 -79.7456      92 -79.8314      93 -80.1122      94-101.1471      95-101.0558
      96-101.5437      97-101.0171      98-101.0946      99-100.7488     100-101.1683
     101-100.8282
```

The point-charge model gives +0.781 eV for the images. Beyond 5.07 Å the 60 far atoms' potentials differ from the model's by −0.099 V, with a scatter of 0.158 V. So E_corr = 0.781 − (+2)(−0.099) = +0.979 eV.

E_defect − E_perfect = −1235.4183 − (−1215.3589) = −20.059 eV.

With the second sampling of k the same atoms gave this.

```
   1 F= -.12353403E+04 E0= -.12353403E+04  d E =-.115182E-15  mag=    10.9998
```

There the difference is −1235.3403 − (−1215.2737) = −20.067 eV. The error bar is √(0.007² + 0.317² + 0.002²), which is rounded to 0.32 eV.

Against the pure elements, with E_F = 0, E_f = −20.059 + (0.979) − (−12.609) + (+2)(−0.234) = −6.94 ± 0.32 eV. It becomes −6.94 − (−7.56) = 0.62 eV when fixed by the rival phases.

##### Charge +1

VASP printed this energy after each step of the relaxation, in eV, and then these last iterations.

```
   1 F= -.12302281E+04 E0= -.12302277E+04  d E =-.848381E-03  mag=    12.0007
   1 F= -.12330189E+04 E0= -.12330189E+04  d E =-.123302E+04  mag=    11.9995
   2 F= -.12340988E+04 E0= -.12340988E+04  d E =-.123410E+04  mag=    12.0011
   3 F= -.12343874E+04 E0= -.12343874E+04  d E =-.123439E+04  mag=    12.0005
   4 F= -.12344770E+04 E0= -.12344770E+04  d E =-.123448E+04  mag=    11.9996
   5 F= -.12345672E+04 E0= -.12345672E+04  d E =-.123457E+04  mag=    11.9997
   6 F= -.12346353E+04 E0= -.12346353E+04  d E =-.123464E+04  mag=    11.9996
   7 F= -.12346976E+04 E0= -.12346976E+04  d E =-.123470E+04  mag=    12.0008
   8 F= -.12347135E+04 E0= -.12347135E+04  d E =-.123471E+04  mag=    12.0004
   9 F= -.12347308E+04 E0= -.12347308E+04  d E =-.123473E+04  mag=    12.0004
  10 F= -.12347373E+04 E0= -.12347373E+04  d E =-.123474E+04  mag=    11.9999
  11 F= -.12347430E+04 E0= -.12347430E+04  d E =-.123474E+04  mag=    11.9997
  12 F= -.12347471E+04 E0= -.12347471E+04  d E =-.123475E+04  mag=    12.0002
  13 F= -.12347514E+04 E0= -.12347514E+04  d E =-.123475E+04  mag=    12.0006
  14 F= -.12347555E+04 E0= -.12347555E+04  d E =-.123476E+04  mag=    11.9997
  15 F= -.12347554E+04 E0= -.12347554E+04  d E =-.123476E+04  mag=    12.0001
  16 F= -.12347579E+04 E0= -.12347579E+04  d E =-.123476E+04  mag=    12.0001
  17 F= -.12347593E+04 E0= -.12347593E+04  d E =-.123476E+04  mag=    12.0000
  18 F= -.12347633E+04 E0= -.12347633E+04  d E =-.123476E+04  mag=    12.0001
  19 F= -.12347653E+04 E0= -.12347653E+04  d E =-.123477E+04  mag=    12.0001
  20 F= -.12347658E+04 E0= -.12347658E+04  d E =-.123477E+04  mag=    11.9996
  21 F= -.12347703E+04 E0= -.12347703E+04  d E =-.123477E+04  mag=    11.9999
  22 F= -.12347681E+04 E0= -.12347681E+04  d E =-.123477E+04  mag=    12.0001
  23 F= -.12347721E+04 E0= -.12347721E+04  d E =-.123477E+04  mag=    11.9998
  24 F= -.12347741E+04 E0= -.12347741E+04  d E =-.123477E+04  mag=    11.9996
   1 F= -.12347758E+04 E0= -.12347758E+04  d E =-.104555E-14  mag=    12.0000

       N       E                     dE             d eps       ncg     rms          rms(c)
...
DAV:   3    -0.123481191241E+04    0.17923E-01   -0.19787E-02  1880   0.407E-01    0.100E+00
DAV:   4    -0.123477903122E+04    0.32881E-01   -0.40352E-02  1856   0.837E-01    0.411E-01
DAV:   5    -0.123477687141E+04    0.21598E-02   -0.35487E-02  1928   0.473E-01    0.276E-01
DAV:   6    -0.123477653553E+04    0.33588E-03   -0.44813E-03  1960   0.174E-01    0.193E-01
DAV:   7    -0.123477583121E+04    0.70432E-03   -0.29421E-03  1616   0.155E-01    0.917E-02
DAV:   8    -0.123477579629E+04    0.34920E-04   -0.65450E-04  1200   0.807E-02
   1 F= -.12347758E+04 E0= -.12347758E+04  d E =-.104555E-14  mag=    12.0000

  free  energy   TOTEN  =     -1234.77579629 eV
  energy  without entropy=    -1234.77579629  energy(sigma->0) =    -1234.77579629
```

It has 3 electrons more than the nominal charges would give. It started from PET-MAD's structure, with the bonds round one or two ions bent to hold the extra charge, slightly shaken. In 26 steps F fell by 4.55 eV, E0 ended at −1234.7758 eV, and the largest force ended at 0.070 eV/Å. The cell's moment is 12.00 μB, against 6.00 without the defect. The relaxation and the second sampling of k took 74 min of wall time on 16 CPU cores.

Its atoms are C 1 to 2, F 3 to 74, Na 75 to 82, Si 83 to 84, Mn 85 to 87, Se 88 to 89, Pt 90 to 93 and Pb 94 to 101. These are the relaxed atoms nearest to the defect, and any others that moved far, with the moments that VASP found in their spheres.

| Atom | From the defect (Å) | Offset x, y, z (Å) | Moved (Å) | Moment (μB) |
|---|---|---|---|---|
| Mn87 (the defect's) | 0.00 | 0.00 0.00 0.00 |  | 4.67 |
| F53 | 2.08 | −0.88 −1.07 1.54 | 0.92 | 0.02 |
| F37 | 2.08 | 1.27 1.34 0.95 | 0.38 | 0.01 |
| F10 | 2.14 | −0.02 1.35 −1.65 | 0.49 | 0.05 |
| F59 | 2.20 | −1.79 −0.59 −1.13 | 0.17 | 0.02 |
| F19 | 2.23 | 0.28 −2.11 −0.66 | 0.56 | 0.01 |
| F69 | 2.25 | −1.67 1.46 0.34 | 0.18 | 0.01 |
| F6 | 2.46 | 2.07 −1.22 0.53 | 0.52 | 0.01 |
| Mn86 | 2.95 | −2.30 1.20 −1.41 | 0.26 | 3.80 |
| F29 | 3.05 | 2.10 −1.18 −1.87 | 0.28 | 0.00 |
| Na78 | 3.20 | −1.90 −2.56 −0.22 | 0.09 | 0.00 |
| Si83 | 3.20 | 1.97 −2.41 −0.74 | 0.26 | 0.00 |
| Na77 | 3.33 | 2.19 1.02 −2.30 | 0.73 | 0.00 |
| Pb96 | 3.67 | 0.62 −2.41 2.69 | 0.48 | 0.00 |
| F16 | 3.67 | 1.90 −0.53 3.10 | 0.38 | 0.00 |
| F39 | 3.87 | −1.85 1.87 2.84 | 0.42 | 0.00 |
| F24 | 4.02 | 1.77 −3.57 0.51 | 0.31 | 0.00 |
| F44 | 4.21 | −4.09 0.77 −0.62 | 0.34 | 0.07 |
| Pb98 | 4.32 | −3.97 0.33 1.69 | 0.33 | 0.00 |
| F41 | 5.06 | 1.59 3.17 −3.61 | 0.39 | 0.00 |
| F28 | 5.26 | 2.60 0.87 −4.49 | 0.62 | 0.00 |
| F50 | 6.16 | 1.39 −2.95 5.23 | 0.32 | 0.00 |

These pairs are much closer than any of their kind in the perfect crystal: Mn–Mn at 2.95 Å and Si–Mn at 3.20 Å.

VASP's levels round the last filled one were these, in eV.

```
 spin component 1
 k-point     1 :       0.2300    0.2700   -0.3750
  band No.  band energies     occupation
    390      -0.1421      1.00000
    391      -0.1175      1.00000
    392      -0.1017      1.00000
    393      -0.0229      1.00000
    394       0.0744      1.00000
    395       0.2814      1.00000
    396       2.1371      0.00000
    397       2.2941      0.00000
    398       2.4852      0.00000
    399       2.8211      0.00000
    400       2.8794      0.00000
    401       2.8887      0.00000
 spin component 2
 k-point     1 :       0.2300    0.2700   -0.3750
  band No.  band energies     occupation
    378      -0.2349      1.00000
    379      -0.2035      1.00000
    380      -0.1435      1.00000
    381      -0.1205      1.00000
    382      -0.0873      1.00000
    383      -0.0257      1.00000
    384       2.8047      0.00000
    385       2.8530      0.00000
    386       2.8748      0.00000
    387       2.9902      0.00000
    388       3.1118      0.00000
    389       3.1574      0.00000
```

The mean potential at the atoms differs from the perfect cell's so that −0.182 eV is added to each, and the perfect cell's highest filled level, −0.242 eV, is taken away. The shares are from VASP's projections on the atoms.

| Spin | Band | Level (eV) | Filling | Atoms spanned | Largest shares |
|---|---|---|---|---|---|
| up | 394 | 0.13 | 1.00 | 5.5 | Mn86 37%, F44 15%, Mn87 11% |
| up | 395 | 0.34 | 1.00 | 3.2 | Mn87 53%, F10 10%, Mn86 10% |
| up | 396 | 2.20 | 0.00 | 2.2 | Mn85 66%, F8 11%, F46 9% |
| down | 383 | 0.03 | 1.00 | 2.9 | Pt90 54%, F64 15%, F61 14% |
| down | 384 | 2.86 | 0.00 | 4.7 | Pt93 32%, Pt92 31%, F39 6% |

VASP's potentials at the atoms were these, in eV.

```
       1 -61.6835       2 -61.5720       3 -82.7061       4 -82.3488       5 -82.5914
       6 -82.6928       7 -84.6899       8 -82.3153       9 -84.5601      10 -81.3340
      11 -82.4886      12 -82.2876      13 -82.7300      14 -83.4264      15 -82.3751
      16 -81.0558      17 -81.0589      18 -80.9962      19 -82.6258      20 -82.4733
      21 -82.6173      22 -82.3577      23 -82.0410      24 -82.3443      25 -81.9189
      26 -82.2918      27 -82.2455      28 -82.0028      29 -81.9579      30 -82.1941
      31 -82.1556      32 -84.5050      33 -82.1844      34 -84.5677      35 -82.2758
      36 -82.2407      37 -82.9418      38 -82.7424      39 -82.5192      40 -82.2793
      41 -82.7427      42 -82.4295      43 -84.5457      44 -81.1532      45 -84.5137
      46 -82.3077      47 -82.3935      48 -82.4395      49 -82.5620      50 -83.6330
      51 -82.5675      52 -81.1823      53 -81.5830      54 -81.0718      55 -82.0801
      56 -82.6239      57 -82.5277      58 -82.1917      59 -82.1871      60 -81.8695
      61 -81.6207      62 -81.9863      63 -82.3197      64 -81.5881      65 -81.5357
      66 -82.3684      67 -82.2581      68 -84.5972      69 -82.1469      70 -84.4637
      71 -82.3045      72 -82.1102      73 -82.1273      74 -82.5998      75 -50.7221
      76 -50.5738      77 -50.6551      78 -50.5859      79 -51.0194      80 -50.3244
      81 -50.1919      82 -50.1701      83 -91.5372      84 -91.2022      85 -81.3589
      86 -79.4891      87 -77.2345      88 -64.8151      89 -64.9744      90 -79.7818
      91 -79.8292      92 -79.8745      93 -80.0011      94-101.3412      95-100.9120
      96-101.3424      97-101.0934      98-101.1210      99-100.8598     100-101.2631
     101-100.8410
```

The point-charge model gives +0.195 eV for the images. Beyond 5.07 Å the 60 far atoms' potentials differ from the model's by −0.116 V, with a scatter of 0.108 V. So E_corr = 0.195 − (+1)(−0.116) = +0.311 eV.

E_defect − E_perfect = −1234.7758 − (−1215.3589) = −19.417 eV.

With the second sampling of k the same atoms gave this.

```
   1 F= -.12346935E+04 E0= -.12346935E+04  d E =-.644975E-16  mag=    11.9998
```

There the difference is −1234.6935 − (−1215.2737) = −19.420 eV. The error bar is √(0.003² + 0.108² + 0.001²), which is rounded to 0.11 eV.

Against the pure elements, with E_F = 0, E_f = −19.417 + (0.311) − (−12.609) + (+1)(−0.234) = −6.73 ± 0.11 eV. It becomes −6.73 − (−7.56) = 0.83 eV when fixed by the rival phases.

##### Charge 0

VASP printed this energy after each step of the relaxation, in eV, and then these last iterations.

```
   1 F= -.12294566E+04 E0= -.12294521E+04  d E =-.903651E-02  mag=    13.0000
   1 F= -.12317687E+04 E0= -.12317653E+04  d E =-.123177E+04  mag=    13.0000
   2 F= -.12323083E+04 E0= -.12323076E+04  d E =-.123231E+04  mag=    13.0000
   3 F= -.12327265E+04 E0= -.12327265E+04  d E =-.123273E+04  mag=    13.0000
   4 F= -.12329910E+04 E0= -.12329910E+04  d E =-.123299E+04  mag=    13.0000
   5 F= -.12331020E+04 E0= -.12331020E+04  d E =-.123310E+04  mag=    13.0000
   6 F= -.12331842E+04 E0= -.12331842E+04  d E =-.123318E+04  mag=    13.0000
   7 F= -.12332379E+04 E0= -.12332379E+04  d E =-.123324E+04  mag=    13.0000
   8 F= -.12332682E+04 E0= -.12332682E+04  d E =-.123327E+04  mag=    13.0000
   9 F= -.12332869E+04 E0= -.12332869E+04  d E =-.123329E+04  mag=    13.0000
  10 F= -.12333174E+04 E0= -.12333174E+04  d E =-.123332E+04  mag=    13.0000
  11 F= -.12333254E+04 E0= -.12333254E+04  d E =-.123333E+04  mag=    13.0000
  12 F= -.12333321E+04 E0= -.12333321E+04  d E =-.123333E+04  mag=    13.0000
  13 F= -.12333520E+04 E0= -.12333520E+04  d E =-.123335E+04  mag=    13.0000
  14 F= -.12333611E+04 E0= -.12333611E+04  d E =-.123336E+04  mag=    13.0000
  15 F= -.12333736E+04 E0= -.12333736E+04  d E =-.123337E+04  mag=    13.0000
  16 F= -.12333841E+04 E0= -.12333841E+04  d E =-.123338E+04  mag=    13.0000
  17 F= -.12333964E+04 E0= -.12333964E+04  d E =-.123340E+04  mag=    13.0000
  18 F= -.12331928E+04 E0= -.12331928E+04  d E =-.123319E+04  mag=    13.0000
  19 F= -.12334073E+04 E0= -.12334073E+04  d E =-.123341E+04  mag=    13.0000
  20 F= -.12333783E+04 E0= -.12333783E+04  d E =-.123338E+04  mag=    13.0000
  21 F= -.12334205E+04 E0= -.12334205E+04  d E =-.123342E+04  mag=    13.0000
  22 F= -.12334127E+04 E0= -.12334127E+04  d E =-.123341E+04  mag=    13.0000
  23 F= -.12334361E+04 E0= -.12334361E+04  d E =-.123344E+04  mag=    13.0000
  24 F= -.12334426E+04 E0= -.12334426E+04  d E =-.123344E+04  mag=    13.0000
  25 F= -.12334449E+04 E0= -.12334449E+04  d E =-.123344E+04  mag=    13.0000
  26 F= -.12334506E+04 E0= -.12334506E+04  d E =-.123345E+04  mag=    13.0000
  27 F= -.12334147E+04 E0= -.12334147E+04  d E =-.123341E+04  mag=    13.0000
  28 F= -.12334519E+04 E0= -.12334519E+04  d E =-.123345E+04  mag=    13.0000
  29 F= -.12334492E+04 E0= -.12334492E+04  d E =-.123345E+04  mag=    13.0000
  30 F= -.12334543E+04 E0= -.12334543E+04  d E =-.123345E+04  mag=    13.0000
  31 F= -.12334492E+04 E0= -.12334492E+04  d E =-.123345E+04  mag=    13.0000
  32 F= -.12334548E+04 E0= -.12334548E+04  d E =-.123345E+04  mag=    13.0000
  33 F= -.12331465E+04 E0= -.12331465E+04  d E =-.123315E+04  mag=    13.0000
   1 F= -.12334554E+04 E0= -.12334554E+04  d E =-.251028E-69  mag=    13.0000

       N       E                     dE             d eps       ncg     rms          rms(c)
DAV:   1    -0.123345535069E+04   -0.12335E+04   -0.18675E-04   872   0.329E-02    0.356E-02
DAV:   2    -0.123345535003E+04    0.66450E-06   -0.38592E-05   888   0.192E-02    0.366E-02
DAV:   3    -0.123345535126E+04   -0.12284E-05   -0.13970E-05   888   0.102E-02
   1 F= -.12334554E+04 E0= -.12334554E+04  d E =-.251028E-69  mag=    13.0000

  free  energy   TOTEN  =     -1233.45535126 eV
  energy  without entropy=    -1233.45535126  energy(sigma->0) =    -1233.45535126
```

It has 4 electrons more than the nominal charges would give. It started from PET-MAD's structure, with the bonds round one or two ions bent to hold the extra charge, slightly shaken. In 35 steps F fell by 4.00 eV, E0 ended at −1233.4553 eV, and the largest force ended at 0.236 eV/Å. The cell's moment is 13.00 μB, against 6.00 without the defect. The relaxation and the second sampling of k took 256 min of wall time on 16 CPU cores.

Its atoms are C 1 to 2, F 3 to 74, Na 75 to 82, Si 83 to 84, Mn 85 to 87, Se 88 to 89, Pt 90 to 93 and Pb 94 to 101. These are the relaxed atoms nearest to the defect, and any others that moved far, with the moments that VASP found in their spheres.

| Atom | From the defect (Å) | Offset x, y, z (Å) | Moved (Å) | Moment (μB) |
|---|---|---|---|---|
| Mn87 (the defect's) | 0.00 | 0.00 0.00 0.00 |  | 4.67 |
| F37 | 2.08 | 1.12 1.41 1.03 | 0.51 | 0.01 |
| F53 | 2.08 | −0.95 −1.05 1.53 | 0.88 | 0.02 |
| F10 | 2.14 | −0.03 1.37 −1.64 | 0.51 | 0.05 |
| F59 | 2.19 | −1.80 −0.57 −1.13 | 0.16 | 0.02 |
| F69 | 2.28 | −1.69 1.49 0.36 | 0.16 | 0.01 |
| F19 | 2.31 | 0.19 −2.21 −0.65 | 0.57 | 0.01 |
| F6 | 2.32 | 1.89 −1.23 0.57 | 0.62 | 0.01 |
| F29 | 2.92 | 1.95 −1.19 −1.83 | 0.23 | 0.00 |
| Mn86 | 2.95 | −2.29 1.23 −1.40 | 0.23 | 3.80 |
| Si83 | 3.15 | 1.88 −2.43 −0.71 | 0.24 | 0.00 |
| Na78 | 3.23 | −1.98 −2.55 −0.22 | 0.14 | 0.00 |
| Na77 | 3.32 | 2.24 1.01 −2.24 | 0.73 | 0.00 |
| F8 | 3.57 | 3.47 0.73 −0.40 | 0.43 | 0.05 |
| Pb96 | 3.62 | 0.59 −2.32 2.71 | 0.45 | 0.00 |
| F39 | 3.91 | −1.91 1.85 2.87 | 0.37 | 0.00 |
| F44 | 4.22 | −4.09 0.82 −0.61 | 0.33 | 0.06 |
| Pb98 | 4.37 | −4.01 0.37 1.69 | 0.35 | 0.00 |
| F22 | 4.42 | 3.54 −2.57 −0.66 | 0.32 | 0.00 |
| F41 | 5.08 | 1.56 3.23 −3.60 | 0.36 | 0.00 |
| F28 | 5.15 | 2.43 0.86 −4.46 | 0.56 | 0.00 |
| F26 | 5.54 | 4.58 1.09 −2.92 | 0.34 | 0.00 |
| Mn85 | 5.61 | 5.35 1.20 −1.18 | 0.15 | 3.80 |

These pairs are much closer than any of their kind in the perfect crystal: Mn–Mn at 2.95 Å and Si–Mn at 3.15 Å.

VASP's levels round the last filled one were these, in eV.

```
 spin component 1
 k-point     1 :       0.2300    0.2700   -0.3750
  band No.  band energies     occupation
    391      -0.1122      1.00000
    392      -0.0767      1.00000
    393      -0.0211      1.00000
    394      -0.0063      1.00000
    395       0.1840      1.00000
    396       0.7063      1.00000
    397       2.4141      0.00000
    398       2.7678      0.00000
    399       2.8559      0.00000
    400       2.8843      0.00000
    401       2.9568      0.00000
    402       2.9991      0.00000
 spin component 2
 k-point     1 :       0.2300    0.2700   -0.3750
  band No.  band energies     occupation
    378      -0.2700      1.00000
    379      -0.2223      1.00000
    380      -0.1539      1.00000
    381      -0.1081      1.00000
    382      -0.0926      1.00000
    383      -0.0214      1.00000
    384       2.7526      0.00000
    385       2.8498      0.00000
    386       2.9366      0.00000
    387       2.9582      0.00000
    388       3.0598      0.00000
    389       3.0771      0.00000
```

The mean potential at the atoms differs from the perfect cell's so that −0.236 eV is added to each, and the perfect cell's highest filled level, −0.242 eV, is taken away. The shares are from VASP's projections on the atoms.

| Spin | Band | Level (eV) | Filling | Atoms spanned | Largest shares |
|---|---|---|---|---|---|
| up | 395 | 0.19 | 1.00 | 3.6 | Mn87 49%, Mn86 12%, F10 10% |
| up | 396 | 0.71 | 1.00 | 2.8 | Mn85 55%, F8 16%, F46 13% |
| up | 397 | 2.42 | 0.00 | 2.2 | Mn86 67%, F62 7%, F69 7% |
| down | 383 | −0.01 | 1.00 | 2.9 | Pt90 54%, F61 14%, F64 13% |
| down | 384 | 2.76 | 0.00 | 3.9 | Pt92 46%, Pt93 17%, F39 9% |

An extra carrier sits on Mn85, 5.6 Å away, so this state is a polaron at a distance from the defect, and a nearer ion might bind it more strongly.

E_defect − E_perfect = −1233.4553 − (−1215.3589) = −18.096 eV.

With the second sampling of k the same atoms gave this.

```
   1 F= -.12333745E+04 E0= -.12333745E+04  d E =-.308190E-23  mag=    13.0000
```

There the difference is −1233.3745 − (−1215.2737) = −18.101 eV. The error bar is √(0.004² + 0.006²), which is rounded to 0.01 eV.

Against the pure elements, with E_F = 0, E_f = −18.096 − (−12.609) = −5.49 ± 0.01 eV. It becomes −5.49 − (−7.56) = 2.08 eV when fixed by the rival phases.

##### Charge −1

VASP printed this energy after each step of the relaxation, in eV, and then these last iterations.

```
   1 F= -.12272087E+04 E0= -.12272081E+04  d E =-.111654E-02  mag=    14.0000
   1 F= -.12302126E+04 E0= -.12302126E+04  d E =-.123021E+04  mag=    14.0000
   2 F= -.12309023E+04 E0= -.12309023E+04  d E =-.123090E+04  mag=    14.0000
   3 F= -.12311396E+04 E0= -.12311396E+04  d E =-.123114E+04  mag=    14.0000
   4 F= -.12312872E+04 E0= -.12312872E+04  d E =-.123129E+04  mag=    14.0000
   5 F= -.12313391E+04 E0= -.12313391E+04  d E =-.123134E+04  mag=    14.0000
   6 F= -.12313770E+04 E0= -.12313770E+04  d E =-.123138E+04  mag=    14.0000
   7 F= -.12314133E+04 E0= -.12314133E+04  d E =-.123141E+04  mag=    14.0000
   8 F= -.12314305E+04 E0= -.12314305E+04  d E =-.123143E+04  mag=    14.0000
   9 F= -.12314413E+04 E0= -.12314413E+04  d E =-.123144E+04  mag=    14.0000
  10 F= -.12314481E+04 E0= -.12314481E+04  d E =-.123145E+04  mag=    14.0000
  11 F= -.12314541E+04 E0= -.12314541E+04  d E =-.123145E+04  mag=    14.0000
  12 F= -.12314497E+04 E0= -.12314497E+04  d E =-.123145E+04  mag=    14.0000
  13 F= -.12314615E+04 E0= -.12314615E+04  d E =-.123146E+04  mag=    14.0000
  14 F= -.12314384E+04 E0= -.12314384E+04  d E =-.123144E+04  mag=    14.0000
  15 F= -.12314727E+04 E0= -.12314727E+04  d E =-.123147E+04  mag=    14.0000
  16 F= -.12314661E+04 E0= -.12314661E+04  d E =-.123147E+04  mag=    14.0000
  17 F= -.12314829E+04 E0= -.12314829E+04  d E =-.123148E+04  mag=    14.0000
  18 F= -.12314775E+04 E0= -.12314775E+04  d E =-.123148E+04  mag=    14.0000
  19 F= -.12314897E+04 E0= -.12314897E+04  d E =-.123149E+04  mag=    14.0000
  20 F= -.12314776E+04 E0= -.12314776E+04  d E =-.123148E+04  mag=    14.0000
  21 F= -.12314937E+04 E0= -.12314937E+04  d E =-.123149E+04  mag=    14.0000
  22 F= -.12314938E+04 E0= -.12314938E+04  d E =-.123149E+04  mag=    14.0000
  23 F= -.12314951E+04 E0= -.12314951E+04  d E =-.123150E+04  mag=    14.0000
  24 F= -.12314979E+04 E0= -.12314979E+04  d E =-.123150E+04  mag=    14.0000
  25 F= -.12314865E+04 E0= -.12314865E+04  d E =-.123149E+04  mag=    14.0000
  26 F= -.12315004E+04 E0= -.12315004E+04  d E =-.123150E+04  mag=    14.0000
  27 F= -.12315002E+04 E0= -.12315002E+04  d E =-.123150E+04  mag=    14.0000
  28 F= -.12315029E+04 E0= -.12315029E+04  d E =-.123150E+04  mag=    14.0000
  29 F= -.12314951E+04 E0= -.12314951E+04  d E =-.123150E+04  mag=    14.0000
  30 F= -.12315035E+04 E0= -.12315035E+04  d E =-.123150E+04  mag=    14.0000
  31 F= -.12314648E+04 E0= -.12314648E+04  d E =-.123146E+04  mag=    14.0000
   1 F= -.12315041E+04 E0= -.12315041E+04  d E =-.906890E-24  mag=    14.0000
   1 F= -.12314770E+04 E0= -.12314770E+04  d E =-.311963E-25  mag=    14.0000
   1 F= -.12315063E+04 E0= -.12315063E+04  d E =-.245082E-22  mag=    14.0000

       N       E                     dE             d eps       ncg     rms          rms(c)
DAV:   1    -0.123150630828E+04   -0.12315E+04   -0.57110E-04   904   0.589E-02    0.472E-02
DAV:   2    -0.123150631814E+04   -0.98593E-05   -0.77159E-05   864   0.298E-02    0.445E-02
DAV:   3    -0.123150632152E+04   -0.33791E-05   -0.23920E-05   816   0.144E-02
   1 F= -.12315063E+04 E0= -.12315063E+04  d E =-.245082E-22  mag=    14.0000

  free  energy   TOTEN  =     -1231.50632152 eV
  energy  without entropy=    -1231.50632152  energy(sigma->0) =    -1231.50632152
```

It has 5 electrons more than the nominal charges would give. It started from PET-MAD's structure, with the bonds round one or two ions bent to hold the extra charge, slightly shaken. In 35 steps F fell by 4.30 eV, E0 ended at −1231.5063 eV, and the largest force ended at 0.058 eV/Å. The cell's moment is 14.00 μB, against 6.00 without the defect. The relaxation and the second sampling of k took 96 min of wall time on 16 CPU cores.

Its atoms are C 1 to 2, F 3 to 74, Na 75 to 82, Si 83 to 84, Mn 85 to 87, Se 88 to 89, Pt 90 to 93 and Pb 94 to 101. These are the relaxed atoms nearest to the defect, and any others that moved far, with the moments that VASP found in their spheres.

| Atom | From the defect (Å) | Offset x, y, z (Å) | Moved (Å) | Moment (μB) |
|---|---|---|---|---|
| Mn87 (the defect's) | 0.00 | 0.00 0.00 0.00 |  | 4.64 |
| F69 | 2.09 | −1.55 1.32 0.45 | 0.19 | 0.05 |
| F59 | 2.09 | −1.57 −0.79 −1.13 | 0.23 | 0.05 |
| F37 | 2.10 | 1.41 1.22 0.96 | 0.46 | 0.01 |
| F53 | 2.11 | −0.72 −1.14 1.63 | 0.82 | 0.02 |
| F10 | 2.12 | 0.19 1.32 −1.64 | 0.43 | 0.04 |
| F19 | 2.24 | 0.61 −2.11 −0.44 | 0.36 | 0.01 |
| Mn86 | 2.98 | −2.24 1.12 −1.61 | 0.53 | 4.64 |
| F6 | 3.09 | 2.58 −1.55 0.71 | 0.16 | 0.00 |
| Na78 | 3.20 | −1.62 −2.74 −0.30 | 0.16 | 0.00 |
| F29 | 3.20 | 2.42 −1.23 −1.69 | 0.25 | 0.00 |
| Na77 | 3.41 | 2.46 0.94 −2.17 | 0.65 | 0.00 |
| Si83 | 3.47 | 2.27 −2.54 −0.68 | 0.18 | 0.00 |
| Pb96 | 3.69 | 0.92 −2.42 2.63 | 0.43 | 0.00 |
| F39 | 3.73 | −1.58 1.71 2.91 | 0.31 | 0.00 |
| F8 | 3.86 | 3.78 0.66 −0.37 | 0.45 | 0.05 |
| F44 | 4.06 | −3.97 0.68 −0.58 | 0.48 | 0.03 |
| F31 | 4.17 | −2.29 3.14 −1.51 | 0.37 | 0.03 |
| F62 | 4.33 | −2.57 0.48 −3.46 | 0.58 | 0.03 |
| F4 | 4.46 | 1.87 −3.55 −1.94 | 0.34 | 0.00 |
| F18 | 4.98 | −0.95 2.81 −4.00 | 0.41 | 0.00 |
| F28 | 5.18 | 2.64 0.76 −4.39 | 0.45 | 0.00 |
| F26 | 5.73 | 4.83 0.96 −2.93 | 0.37 | 0.01 |
| F47 | 6.28 | −3.24 −5.36 0.50 | 0.34 | 0.00 |

These pairs are much closer than any of their kind in the perfect crystal: Mn–Mn at 2.98 Å.

VASP's levels round the last filled one were these, in eV.

```
 spin component 1
 k-point     1 :       0.2300    0.2700   -0.3750
  band No.  band energies     occupation
    392       0.3248      1.00000
    393       0.3608      1.00000
    394       0.6146      1.00000
    395       0.7170      1.00000
    396       1.0500      1.00000
    397       1.5281      1.00000
    398       2.7460      0.00000
    399       2.7981      0.00000
    400       2.8474      0.00000
    401       2.9463      0.00000
    402       2.9733      0.00000
    403       3.0768      0.00000
 spin component 2
 k-point     1 :       0.2300    0.2700   -0.3750
  band No.  band energies     occupation
    378      -0.2444      1.00000
    379      -0.2074      1.00000
    380      -0.1609      1.00000
    381      -0.0876      1.00000
    382      -0.0517      1.00000
    383       0.0199      1.00000
    384       2.7434      0.00000
    385       2.8162      0.00000
    386       2.9205      0.00000
    387       2.9544      0.00000
    388       3.0726      0.00000
    389       3.1509      0.00000
```

The mean potential at the atoms differs from the perfect cell's so that −0.298 eV is added to each, and the perfect cell's highest filled level, −0.242 eV, is taken away. The shares are from VASP's projections on the atoms.

| Spin | Band | Level (eV) | Filling | Atoms spanned | Largest shares |
|---|---|---|---|---|---|
| up | 392 | 0.27 | 1.00 | 3.5 | Mn86 44%, Mn87 28%, F69 8% |
| up | 393 | 0.30 | 1.00 | 4.1 | Mn86 42%, Mn87 24%, F62 6% |
| up | 394 | 0.56 | 1.00 | 2.8 | Mn87 58%, F59 9%, Mn86 9% |
| up | 395 | 0.66 | 1.00 | 3 | Mn85 54%, F8 15%, F46 12% |
| up | 396 | 0.99 | 1.00 | 1.9 | Mn86 71%, F44 11%, F10 4% |
| up | 397 | 1.47 | 1.00 | 1.9 | Mn86 70%, F62 7%, F59 7% |
| up | 398 | 2.69 | 0.00 | 3.2 | Pt93 53%, F66 9%, F37 8% |
| down | 383 | −0.04 | 1.00 | 12.8 | Pt91 18%, Pb101 14%, F27 8% |
| down | 384 | 2.69 | 0.00 | 2.7 | Pt93 58%, F66 11%, F37 8% |

VASP's potentials at the atoms were these, in eV.

```
       1 -61.8169       2 -61.8392       3 -82.6425       4 -82.2088       5 -82.6192
       6 -82.6400       7 -84.8240       8 -80.8955       9 -84.6866      10 -81.2727
      11 -82.6445      12 -82.2552      13 -82.8289      14 -83.3786      15 -82.3797
      16 -80.9824      17 -81.0644      18 -80.9582      19 -82.7539      20 -82.4886
      21 -82.4921      22 -82.4185      23 -81.4854      24 -82.2844      25 -81.9474
      26 -81.6414      27 -82.2597      28 -81.9672      29 -81.9897      30 -82.2585
      31 -81.2762      32 -84.7656      33 -81.4784      34 -84.6706      35 -82.3185
      36 -82.3418      37 -82.8571      38 -82.7828      39 -82.5910      40 -82.2918
      41 -82.6792      42 -82.4275      43 -84.7923      44 -81.0894      45 -84.7606
      46 -81.1003      47 -82.5364      48 -82.5006      49 -82.6189      50 -83.7160
      51 -82.6796      52 -81.1026      53 -81.6260      54 -81.0661      55 -82.2285
      56 -82.6484      57 -82.5007      58 -82.2383      59 -81.1470      60 -82.0076
      61 -81.7363      62 -81.0511      63 -82.3747      64 -81.6314      65 -81.6743
      66 -82.4566      67 -81.8797      68 -84.7141      69 -81.3214      70 -84.7055
      71 -82.4174      72 -82.0245      73 -81.9567      74 -82.6284      75 -50.6976
      76 -50.4888      77 -50.5420      78 -50.6272      79 -51.1214      80 -50.4186
      81 -50.0110      82 -50.3097      83 -91.5493      84 -91.3103      85 -79.0382
      86 -76.0410      87 -76.9397      88 -64.8342      89 -65.0939      90 -79.8026
      91 -79.8837      92 -79.8886      93 -80.0855      94-101.0263      95-100.8081
      96-101.4328      97-101.0912      98-101.1725      99-100.6650     100-101.3026
     101-100.7135
```

Mn85, 5.9 Å away, lies 2.3 V from the far atoms' median, and its moment has gone from 2.92 to 3.80 μB, so it holds a carrier. So the alignment leaves out F23, F26, F33, Mn85, F46 and F67.

The point-charge model gives +0.195 eV for the images. Beyond 5.07 Å the 54 remaining far atoms' potentials differ from the model's by −0.206 V, with a scatter of 0.169 V. So E_corr = 0.195 − (−1)(−0.206) = −0.011 eV.

E_defect − E_perfect = −1231.5063 − (−1215.3589) = −16.147 eV.

With the second sampling of k the same atoms gave this.

```
   1 F= -.12314320E+04 E0= -.12314320E+04  d E =-.138388E-11  mag=    14.0000
```

There the difference is −1231.4320 − (−1215.2737) = −16.158 eV. The error bar is √(0.011² + 0.169² + 0.002²), which is rounded to 0.17 eV.

Against the pure elements, with E_F = 0, E_f = −16.147 + (−0.011) − (−12.609) + (−1)(−0.234) = −3.32 ± 0.17 eV. It becomes −3.32 − (−7.56) = 4.25 eV when fixed by the rival phases.

##### Its transition levels

Its lowest states cross where E_F = (−6.73 − (−6.94))/1 = 0.21 eV, from +2 to +1, E_F = (−5.49 − (−6.73))/1 = 1.24 eV, from +1 to 0 and E_F = (−3.32 − (−5.49))/1 = 2.17 eV, from 0 to −1.

#### The Mn-on-Na antisite, on site Na4

##### Charge +3

VASP printed this energy after each step of the relaxation, in eV, and then these last iterations.

```
   1 F= -.12259470E+04 E0= -.12259418E+04  d E =-.104640E-01  mag=     9.0000
   1 F= -.12266176E+04 E0= -.12266129E+04  d E =-.122662E+04  mag=     9.0000
   2 F= -.12267988E+04 E0= -.12267959E+04  d E =-.122680E+04  mag=     9.0000
   3 F= -.12268791E+04 E0= -.12268759E+04  d E =-.122688E+04  mag=     9.0000
   4 F= -.12265994E+04 E0= -.12265964E+04  d E =-.122660E+04  mag=     9.0000
   5 F= -.12271255E+04 E0= -.12271228E+04  d E =-.122713E+04  mag=     9.0000
   6 F= -.12273687E+04 E0= -.12273677E+04  d E =-.122737E+04  mag=     9.0000
   7 F= -.12276363E+04 E0= -.12276344E+04  d E =-.122764E+04  mag=     9.0000
   8 F= -.12277121E+04 E0= -.12277096E+04  d E =-.122771E+04  mag=     9.0000
   9 F= -.12277185E+04 E0= -.12277161E+04  d E =-.122772E+04  mag=     9.0000
  10 F= -.12278770E+04 E0= -.12278754E+04  d E =-.122788E+04  mag=     9.0000
  11 F= -.12278758E+04 E0= -.12278744E+04  d E =-.122788E+04  mag=     9.0000
  12 F= -.12279389E+04 E0= -.12279374E+04  d E =-.122794E+04  mag=     9.0000
  13 F= -.12276608E+04 E0= -.12276583E+04  d E =-.122766E+04  mag=     9.0000
  14 F= -.12279565E+04 E0= -.12279542E+04  d E =-.122796E+04  mag=     9.0000
  15 F= -.12279495E+04 E0= -.12279474E+04  d E =-.122795E+04  mag=     9.0000
  16 F= -.12274536E+04 E0= -.12274518E+04  d E =-.122745E+04  mag=     9.0000
  17 F= -.12279311E+04 E0= -.12279295E+04  d E =-.122793E+04  mag=     9.0000
  18 F= -.12278874E+04 E0= -.12278863E+04  d E =-.122789E+04  mag=     9.0000
  19 F= -.12279428E+04 E0= -.12279413E+04  d E =-.122794E+04  mag=     9.0000
  20 F= -.12279591E+04 E0= -.12279578E+04  d E =-.122796E+04  mag=     9.0000
  21 F= -.12278504E+04 E0= -.12278494E+04  d E =-.122785E+04  mag=     9.0000
   1 F= -.12279641E+04 E0= -.12279630E+04  d E =-.235607E-02  mag=     9.0000
   1 F= -.12279040E+04 E0= -.12279031E+04  d E =-.163468E-02  mag=     9.0000
   1 F= -.12279692E+04 E0= -.12279675E+04  d E =-.352644E-02  mag=     9.0000
   1 F= -.12279689E+04 E0= -.12279677E+04  d E =-.238387E-02  mag=     9.0000
   1 F= -.12279638E+04 E0= -.12279624E+04  d E =-.122796E+04  mag=     9.0303
   2 F= -.12279924E+04 E0= -.12279909E+04  d E =-.122799E+04  mag=     8.9956
   3 F= -.12279949E+04 E0= -.12279935E+04  d E =-.122799E+04  mag=     8.9984
   4 F= -.12279983E+04 E0= -.12279968E+04  d E =-.122800E+04  mag=     9.0003
   5 F= -.12279981E+04 E0= -.12279966E+04  d E =-.122800E+04  mag=     9.0000
   6 F= -.12280008E+04 E0= -.12279990E+04  d E =-.122800E+04  mag=     8.9994
   7 F= -.12280013E+04 E0= -.12279999E+04  d E =-.122800E+04  mag=     9.0016
   8 F= -.12280028E+04 E0= -.12280012E+04  d E =-.122800E+04  mag=     8.9997
   9 F= -.12280037E+04 E0= -.12280019E+04  d E =-.122800E+04  mag=     9.0006
  10 F= -.12280042E+04 E0= -.12280025E+04  d E =-.122800E+04  mag=     8.9999
  11 F= -.12280054E+04 E0= -.12280036E+04  d E =-.122801E+04  mag=     8.9997
  12 F= -.12280058E+04 E0= -.12280038E+04  d E =-.122801E+04  mag=     9.0000
  13 F= -.12280070E+04 E0= -.12280048E+04  d E =-.122801E+04  mag=     9.0000
  14 F= -.12280084E+04 E0= -.12280062E+04  d E =-.122801E+04  mag=     8.9996
  15 F= -.12280080E+04 E0= -.12280060E+04  d E =-.122801E+04  mag=     8.9993
   1 F= -.12280090E+04 E0= -.12280070E+04  d E =-.392772E-02  mag=     9.0000

       N       E                     dE             d eps       ncg     rms          rms(c)
...
DAV:   5    -0.122802308111E+04    0.10753E-01   -0.20810E-02  1872   0.342E-01    0.751E-01
DAV:   6    -0.122800957823E+04    0.13503E-01   -0.21786E-02  1736   0.532E-01    0.350E-01
DAV:   7    -0.122800967519E+04   -0.96964E-04   -0.16613E-02  2136   0.279E-01    0.291E-01
DAV:   8    -0.122800930224E+04    0.37295E-03   -0.19706E-03  1560   0.128E-01    0.188E-01
DAV:   9    -0.122800907012E+04    0.23212E-03   -0.11875E-03  1472   0.861E-02    0.122E-01
DAV:  10    -0.122800895646E+04    0.11366E-03   -0.32003E-04   856   0.560E-02
   1 F= -.12280090E+04 E0= -.12280070E+04  d E =-.392772E-02  mag=     9.0000

  free  energy   TOTEN  =     -1228.00895646 eV
  energy  without entropy=    -1228.00502874  energy(sigma->0) =    -1228.00699260
```

It started from the perfect crystal's positions, slightly shaken. In 42 steps F fell by 2.06 eV, E0 ended at −1228.0070 eV, and the largest force ended at 0.059 eV/Å. The cell's moment is 9.00 μB, against 6.00 without the defect. The last 17 of those steps, a run of their own, and the second sampling of k took 70 min of wall time on 16 CPU cores.

Its atoms are C 1 to 2, F 3 to 74, Na 75 to 81, Si 82 to 83, Mn 84 to 86, Se 87 to 88, Pt 89 to 92 and Pb 93 to 100. These are the relaxed atoms nearest to the defect, and any others that moved far, with the moments that VASP found in their spheres.

| Atom | From the defect (Å) | Offset x, y, z (Å) | Moved (Å) | Moment (μB) |
|---|---|---|---|---|
| Mn84 (the defect's) | 0.00 | 0.00 0.00 0.00 | 0.08 | 3.83 |
| F53 | 1.81 | −0.27 0.84 1.58 | 0.62 | −0.01 |
| F15 | 1.84 | 0.27 −0.84 −1.62 | 0.60 | −0.01 |
| F59 | 1.97 | 0.07 1.74 −0.93 | 0.18 | 0.01 |
| F30 | 1.99 | 0.35 −1.64 1.06 | 0.33 | 0.01 |
| F19 | 2.06 | 2.03 0.25 0.19 | 0.17 | 0.02 |
| F58 | 2.09 | −2.02 −0.37 −0.41 | 0.21 | 0.02 |
| Se87 | 3.56 | −0.62 0.73 −3.43 | 0.17 | 0.00 |
| F47 | 3.65 | −1.77 −3.16 0.43 | 0.22 | −0.01 |
| F42 | 3.67 | −3.38 1.01 1.02 | 0.06 | 0.00 |
| Mn86 | 3.72 | −0.36 3.57 −0.98 | 0.09 | 2.93 |
| Pt90 | 3.73 | 0.03 −3.61 0.95 | 0.15 | −0.02 |
| Si82 | 3.74 | 3.73 −0.06 −0.23 | 0.08 | 0.00 |
| F44 | 3.75 | −2.03 3.14 −0.38 | 0.09 | 0.00 |
| Pb95 | 3.82 | 2.45 0.26 2.92 | 0.45 | 0.00 |
| F12 | 4.36 | 0.81 1.73 −3.92 | 0.31 | 0.00 |

VASP's levels round the last filled one were these, in eV.

```
 spin component 1
 k-point     1 :       0.2300    0.2700   -0.3750
  band No.  band energies     occupation
    384      -0.4046      1.00000
    385      -0.3723      1.00000
    386      -0.3450      1.00000
    387      -0.3038      1.00000
    388      -0.2571      0.99848
    389      -0.2360      0.92932
    390      -0.1945      0.07221
    391       1.1840      0.00000
    392       1.8571      0.00000
    393       2.0620      0.00000
    394       2.1211      0.00000
    395       2.2897      0.00000
 spin component 2
 k-point     1 :       0.2300    0.2700   -0.3750
  band No.  band energies     occupation
    375      -0.4557      1.00000
    376      -0.4276      1.00000
    377      -0.4049      1.00000
    378      -0.3951      1.00000
    379      -0.3773      1.00000
    380      -0.3330      1.00000
    381       2.5692      0.00000
    382       2.6625      0.00000
    383       2.6784      0.00000
    384       2.8058      0.00000
    385       2.8409      0.00000
    386       2.9427      0.00000
```

The mean potential at the atoms differs from the perfect cell's so that +0.025 eV is added to each, and the perfect cell's highest filled level, −0.242 eV, is taken away. The shares are from VASP's projections on the atoms.

| Spin | Band | Level (eV) | Filling | Atoms spanned | Largest shares |
|---|---|---|---|---|---|
| up | 389 | 0.03 | 0.93 | 9 | Pt89 21%, Pt91 21%, F61 6% |
| up | 390 | 0.07 | 0.07 | 13.3 | Pt92 20%, Pt89 10%, Pt91 9% |
| up | 391 | 1.45 | 0.00 | 3 | Mn84 55%, Mn86 15%, F53 8% |
| down | 380 | −0.07 | 1.00 | 12.6 | Pt90 21%, Pt91 13%, Pb98 6% |
| down | 381 | 2.84 | 0.00 | 2.8 | Pt90 57%, F73 14%, F30 7% |

The defect, or an ion beside it, has taken one or more electrons from the host, each of which leaves a hole. The orbital that holds the hole, or part of it, spans 13.3 atoms and lies near the valence band's edge, so the hole has gone to the band. From this start the defect doesn't localise that carrier, so this isn't counted as a charge state of its own. The carrier is taken as free, which leaves out any weaker binding.

##### Charge +2

VASP printed this energy after each step of the relaxation, in eV, and then these last iterations.

```
   1 F= -.12247818E+04 E0= -.12247766E+04  d E =-.103686E-01  mag=    10.0000
   1 F= -.12267036E+04 E0= -.12266977E+04  d E =-.122670E+04  mag=    10.2909
   2 F= -.12270256E+04 E0= -.12270198E+04  d E =-.122703E+04  mag=    10.2052
   3 F= -.12272885E+04 E0= -.12272837E+04  d E =-.122729E+04  mag=    10.0807
   4 F= -.12275212E+04 E0= -.12275179E+04  d E =-.122752E+04  mag=    10.0197
   5 F= -.12279757E+04 E0= -.12279757E+04  d E =-.122798E+04  mag=     9.9957
   6 F= -.12281598E+04 E0= -.12281598E+04  d E =-.122816E+04  mag=     9.9839
   1 F= -.12263968E+04 E0= -.12263922E+04  d E =-.927450E-02  mag=    10.0000
   1 F= -.12277574E+04 E0= -.12277552E+04  d E =-.441835E-02  mag=    10.0000
   1 F= -.12278896E+04 E0= -.12278896E+04  d E =-.100099E-19  mag=     9.9998
   1 F= -.12279693E+04 E0= -.12279693E+04  d E =-.288386E-22  mag=     9.9995
   1 F= -.12279877E+04 E0= -.12279877E+04  d E =-.640439E-29  mag=    10.0000
   1 F= -.12280523E+04 E0= -.12280523E+04  d E =-.362876E-12  mag=    10.0000
   1 F= -.12280680E+04 E0= -.12280680E+04  d E =-.629512E-13  mag=    10.0000
   1 F= -.12277565E+04 E0= -.12277565E+04  d E =-.240961E-11  mag=     9.9997
   1 F= -.12277564E+04 E0= -.12277564E+04  d E =-.127225E-12  mag=     9.9998
   1 F= -.12277534E+04 E0= -.12277534E+04  d E =-.122775E+04  mag=    10.0002
   2 F= -.12280271E+04 E0= -.12280271E+04  d E =-.122803E+04  mag=    10.0002
   3 F= -.12280309E+04 E0= -.12280309E+04  d E =-.122803E+04  mag=     9.9999
   4 F= -.12280972E+04 E0= -.12280972E+04  d E =-.122810E+04  mag=    10.0000
   5 F= -.12281026E+04 E0= -.12281026E+04  d E =-.122810E+04  mag=    10.0000
   6 F= -.12281237E+04 E0= -.12281237E+04  d E =-.122812E+04  mag=    10.0000
   7 F= -.12281311E+04 E0= -.12281311E+04  d E =-.122813E+04  mag=    10.0000
   8 F= -.12281375E+04 E0= -.12281375E+04  d E =-.122814E+04  mag=    10.0000
   9 F= -.12281422E+04 E0= -.12281422E+04  d E =-.122814E+04  mag=     9.9999
  10 F= -.12281471E+04 E0= -.12281471E+04  d E =-.122815E+04  mag=    10.0000
  11 F= -.12281526E+04 E0= -.12281526E+04  d E =-.122815E+04  mag=    10.0000
  12 F= -.12281535E+04 E0= -.12281535E+04  d E =-.122815E+04  mag=    10.0000
  13 F= -.12281557E+04 E0= -.12281557E+04  d E =-.122816E+04  mag=    10.0001
  14 F= -.12281575E+04 E0= -.12281575E+04  d E =-.122816E+04  mag=     9.9999
  15 F= -.12281584E+04 E0= -.12281584E+04  d E =-.122816E+04  mag=    10.0000
  16 F= -.12281575E+04 E0= -.12281575E+04  d E =-.122816E+04  mag=    10.0000
  17 F= -.12281592E+04 E0= -.12281592E+04  d E =-.122816E+04  mag=    10.0000
  18 F= -.12281599E+04 E0= -.12281599E+04  d E =-.122816E+04  mag=    10.0001
   1 F= -.12281616E+04 E0= -.12281616E+04  d E =-.725768E-46  mag=    10.0000

       N       E                     dE             d eps       ncg     rms          rms(c)
...
DAV:   3    -0.122820653772E+04    0.32228E-01   -0.27017E-02  1740   0.552E-01    0.111E+00
DAV:   4    -0.122816361962E+04    0.42918E-01   -0.71581E-02  1848   0.109E+00    0.411E-01
DAV:   5    -0.122816379020E+04   -0.17058E-03   -0.42645E-02  1936   0.460E-01    0.351E-01
DAV:   6    -0.122816275067E+04    0.10395E-02   -0.41954E-03  1972   0.173E-01    0.231E-01
DAV:   7    -0.122816176798E+04    0.98269E-03   -0.25417E-03  1568   0.144E-01    0.111E-01
DAV:   8    -0.122816158912E+04    0.17886E-03   -0.10034E-03  1400   0.100E-01
   1 F= -.12281616E+04 E0= -.12281616E+04  d E =-.725768E-46  mag=    10.0000

  free  energy   TOTEN  =     -1228.16158912 eV
  energy  without entropy=    -1228.16158912  energy(sigma->0) =    -1228.16158912
```

It has 1 electron more than the nominal charges would give. It started from the perfect crystal's positions, with the bonds round one or two ions bent to hold the extra charge, slightly shaken. In 35 steps F fell by 3.38 eV, E0 ended at −1228.1616 eV, and the largest force ended at 0.070 eV/Å. The cell's moment is 10.00 μB, against 6.00 without the defect. The last 20 of those steps, a run of their own, and the second sampling of k took 55 min of wall time on 16 CPU cores.

Its atoms are C 1 to 2, F 3 to 74, Na 75 to 81, Si 82 to 83, Mn 84 to 86, Se 87 to 88, Pt 89 to 92 and Pb 93 to 100. These are the relaxed atoms nearest to the defect, and any others that moved far, with the moments that VASP found in their spheres.

| Atom | From the defect (Å) | Offset x, y, z (Å) | Moved (Å) | Moment (μB) |
|---|---|---|---|---|
| Mn84 (the defect's) | 0.00 | 0.00 0.00 0.00 | 0.06 | 3.83 |
| F53 | 1.80 | −0.31 0.84 1.57 | 0.66 | −0.01 |
| F15 | 1.84 | 0.30 −0.84 −1.62 | 0.61 | −0.01 |
| F59 | 1.97 | 0.11 1.73 −0.93 | 0.19 | 0.01 |
| F30 | 1.99 | 0.36 −1.64 1.06 | 0.34 | 0.01 |
| F19 | 2.06 | 2.03 0.23 0.22 | 0.21 | 0.02 |
| F58 | 2.09 | −2.01 −0.34 −0.45 | 0.19 | 0.02 |
| Se87 | 3.56 | −0.57 0.73 −3.43 | 0.17 | 0.00 |
| F47 | 3.64 | −1.76 −3.15 0.44 | 0.21 | 0.00 |
| F42 | 3.65 | −3.36 1.02 1.00 | 0.06 | 0.00 |
| Mn86 | 3.71 | −0.35 3.56 −0.98 | 0.11 | 2.93 |
| Pt90 | 3.73 | 0.04 −3.60 0.96 | 0.14 | 0.00 |
| F44 | 3.73 | −2.01 3.12 −0.39 | 0.10 | 0.00 |
| Si82 | 3.73 | 3.72 −0.06 −0.24 | 0.10 | 0.00 |
| Pb95 | 3.89 | 2.53 0.16 2.95 | 0.54 | 0.00 |
| Pb97 | 4.17 | −2.21 2.79 2.18 | 0.31 | 0.00 |
| F16 | 5.41 | 3.72 2.01 3.37 | 0.41 | 0.00 |

VASP's levels round the last filled one were these, in eV.

```
 spin component 1
 k-point     1 :       0.2300    0.2700   -0.3750
  band No.  band energies     occupation
    385      -0.2149      1.00000
    386      -0.1627      1.00000
    387      -0.1525      1.00000
    388      -0.1022      1.00000
    389      -0.0757      1.00000
    390      -0.0314      1.00000
    391       1.1595      0.00000
    392       1.8256      0.00000
    393       2.0325      0.00000
    394       2.1481      0.00000
    395       2.3254      0.00000
    396       2.7102      0.00000
 spin component 2
 k-point     1 :       0.2300    0.2700   -0.3750
  band No.  band energies     occupation
    375      -0.2153      1.00000
    376      -0.1653      1.00000
    377      -0.1531      1.00000
    378      -0.1055      1.00000
    379      -0.0806      1.00000
    380      -0.0328      1.00000
    381       2.5407      0.00000
    382       2.7585      0.00000
    383       2.8701      0.00000
    384       2.8994      0.00000
    385       2.9907      0.00000
    386       3.0197      0.00000
```

The mean potential at the atoms differs from the perfect cell's so that −0.013 eV is added to each, and the perfect cell's highest filled level, −0.242 eV, is taken away. The shares are from VASP's projections on the atoms.

| Spin | Band | Level (eV) | Filling | Atoms spanned | Largest shares |
|---|---|---|---|---|---|
| up | 388 | 0.13 | 1.00 | 3.8 | Pt92 49%, F37 9%, F66 6% |
| up | 389 | 0.15 | 1.00 | 5.6 | Pt92 39%, Pt89 10%, F63 7% |
| up | 390 | 0.20 | 1.00 | 4.2 | Pt92 46%, F37 9%, Pt89 7% |
| up | 391 | 1.39 | 0.00 | 3 | Mn84 55%, Mn86 14%, F53 8% |
| up | 392 | 2.05 | 0.00 | 3.3 | Mn86 52%, Mn84 13%, F59 9% |
| down | 378 | 0.12 | 1.00 | 3.6 | Pt92 50%, F37 9%, F66 6% |
| down | 379 | 0.15 | 1.00 | 5.6 | Pt92 39%, Pt89 12%, F63 7% |
| down | 380 | 0.20 | 1.00 | 4.1 | Pt92 47%, F37 9%, Pt89 6% |
| down | 381 | 2.77 | 0.00 | 2.7 | Pt90 59%, F73 14%, F30 7% |

VASP's potentials at the atoms were these, in eV.

```
       1 -61.6823       2 -61.5118       3 -82.7248       4 -82.4779       5 -82.7134
       6 -82.6038       7 -84.7249       8 -82.2476       9 -84.5799      10 -82.3580
      11 -82.3281      12 -82.8188      13 -82.7238      14 -84.2218      15 -82.7313
      16 -81.2595      17 -81.0852      18 -81.1268      19 -83.0225      20 -82.6148
      21 -82.5401      22 -82.4146      23 -82.0412      24 -82.3241      25 -81.8963
      26 -82.1450      27 -82.4833      28 -81.7068      29 -81.8666      30 -83.3820
      31 -82.6504      32 -84.4280      33 -82.0326      34 -84.5535      35 -82.5496
      36 -82.1248      37 -81.8420      38 -82.6638      39 -82.5206      40 -82.5588
      41 -82.5957      42 -82.7114      43 -84.4678      44 -82.4529      45 -84.4363
      46 -82.2947      47 -82.6646      48 -82.4171      49 -82.4816      50 -83.6589
      51 -82.5918      52 -81.1048      53 -82.5200      54 -81.0851      55 -82.4666
      56 -82.5496      57 -82.7008      58 -83.0511      59 -83.2449      60 -82.2288
      61 -81.7390      62 -82.4562      63 -82.2330      64 -81.8370      65 -81.9480
      66 -82.0198      67 -82.2271      68 -84.5993      69 -82.2267      70 -84.4648
      71 -82.2954      72 -82.7046      73 -82.6323      74 -84.3616      75 -50.9392
      76 -50.4085      77 -50.3280      78 -50.8563      79 -50.3264      80 -50.5198
      81 -50.2476      82 -91.5986      83 -91.6463      84 -80.5730      85 -81.3144
      86 -81.6554      87 -65.6235      88 -64.9283      89 -79.8493      90 -80.2230
      91 -79.8215      92 -79.7116      93-101.2114      94-100.8963      95-101.8086
      96-100.9338      97-101.3269      98-100.8953      99-101.4185     100-101.1043
```

F74, 5.2 Å away, lies 1.6 V from the far atoms' median. So the alignment leaves out F74.

The point-charge model gives +0.781 eV for the images. Beyond 5.07 Å the 58 remaining far atoms' potentials differ from the model's by −0.002 V, with a scatter of 0.128 V. So E_corr = 0.781 − (+2)(−0.002) = +0.784 eV.

E_defect − E_perfect = −1228.1616 − (−1215.3589) = −12.803 eV.

With the second sampling of k the same atoms gave this.

```
   1 F= -.12280786E+04 E0= -.12280786E+04  d E =-.149607E-42  mag=    10.0001
```

There the difference is −1228.0786 − (−1215.2737) = −12.805 eV. The error bar is √(0.002² + 0.255² + 0.002²), which is rounded to 0.26 eV.

Against the pure elements, with E_F = 0, E_f = −12.803 + (0.784) + (−3.278) − (−12.609) + (+2)(−0.234) = −3.16 ± 0.26 eV. It becomes −3.16 + (−4.61) − (−7.56) = −0.21 eV when fixed by the rival phases.

##### Charge +1

VASP printed this energy after each step of the relaxation, in eV, and then these last iterations.

```
   1 F= -.12245427E+04 E0= -.12245427E+04  d E =-.464248E-11  mag=    11.0065
   1 F= -.12268100E+04 E0= -.12268100E+04  d E =-.122681E+04  mag=    10.9999
   2 F= -.12268891E+04 E0= -.12268891E+04  d E =-.122689E+04  mag=    11.0000
   3 F= -.12273183E+04 E0= -.12273183E+04  d E =-.122732E+04  mag=    11.0000
   4 F= -.12273579E+04 E0= -.12273579E+04  d E =-.122736E+04  mag=    11.0007
   5 F= -.12274164E+04 E0= -.12274164E+04  d E =-.122742E+04  mag=    11.0006
   6 F= -.12274187E+04 E0= -.12274187E+04  d E =-.122742E+04  mag=    10.9997
   7 F= -.12274295E+04 E0= -.12274295E+04  d E =-.122743E+04  mag=    11.0005
   8 F= -.12274311E+04 E0= -.12274311E+04  d E =-.122743E+04  mag=    10.9996
   9 F= -.12274338E+04 E0= -.12274338E+04  d E =-.122743E+04  mag=    11.0002
  10 F= -.12274348E+04 E0= -.12274348E+04  d E =-.122743E+04  mag=    10.9998
  11 F= -.12274368E+04 E0= -.12274368E+04  d E =-.122744E+04  mag=    11.0010
  12 F= -.12274368E+04 E0= -.12274368E+04  d E =-.122744E+04  mag=    11.0014
  13 F= -.12274385E+04 E0= -.12274385E+04  d E =-.122744E+04  mag=    11.0008
  14 F= -.12274380E+04 E0= -.12274380E+04  d E =-.122744E+04  mag=    10.9986
  15 F= -.12274402E+04 E0= -.12274402E+04  d E =-.122744E+04  mag=    10.9991
  16 F= -.12274382E+04 E0= -.12274382E+04  d E =-.122744E+04  mag=    10.9994
  17 F= -.12274411E+04 E0= -.12274411E+04  d E =-.122744E+04  mag=    11.0002
  18 F= -.12274411E+04 E0= -.12274411E+04  d E =-.122744E+04  mag=    10.9999
   1 F= -.12274418E+04 E0= -.12274418E+04  d E =-.989839E-28  mag=    11.0000

       N       E                     dE             d eps       ncg     rms          rms(c)
...
DAV:   3    -0.122746927632E+04    0.21544E-01   -0.16565E-02  1800   0.429E-01    0.904E-01
DAV:   4    -0.122744208392E+04    0.27192E-01   -0.43508E-02  1844   0.823E-01    0.311E-01
DAV:   5    -0.122744265615E+04   -0.57222E-03   -0.27650E-02  1912   0.363E-01    0.265E-01
DAV:   6    -0.122744229436E+04    0.36179E-03   -0.22054E-03  1784   0.124E-01    0.182E-01
DAV:   7    -0.122744188110E+04    0.41326E-03   -0.16829E-03  1536   0.107E-01    0.994E-02
DAV:   8    -0.122744181198E+04    0.69124E-04   -0.33401E-04   868   0.638E-02
   1 F= -.12274418E+04 E0= -.12274418E+04  d E =-.989839E-28  mag=    11.0000

  free  energy   TOTEN  =     -1227.44181198 eV
  energy  without entropy=    -1227.44181198  energy(sigma->0) =    -1227.44181198
```

It has 2 electrons more than the nominal charges would give. It started from the perfect crystal's positions, with the bonds round one or two ions bent to hold the extra charge, slightly shaken. In 20 steps F fell by 2.90 eV, E0 ended at −1227.4418 eV, and the largest force ended at 0.088 eV/Å. The cell's moment is 11.00 μB, against 6.00 without the defect. The relaxation and the second sampling of k took 61 min of wall time on 16 CPU cores.

Its atoms are C 1 to 2, F 3 to 74, Na 75 to 81, Si 82 to 83, Mn 84 to 86, Se 87 to 88, Pt 89 to 92 and Pb 93 to 100. These are the relaxed atoms nearest to the defect, and any others that moved far, with the moments that VASP found in their spheres.

| Atom | From the defect (Å) | Offset x, y, z (Å) | Moved (Å) | Moment (μB) |
|---|---|---|---|---|
| Mn84 (the defect's) | 0.00 | 0.00 0.00 0.00 | 0.06 | 4.63 |
| F59 | 2.05 | 0.05 1.82 −0.95 | 0.14 | 0.00 |
| F53 | 2.06 | 0.06 0.98 1.81 | 0.23 | 0.02 |
| F30 | 2.09 | 0.46 −1.71 1.11 | 0.21 | 0.01 |
| F15 | 2.12 | 0.25 −0.75 −1.97 | 0.26 | 0.01 |
| F19 | 2.14 | 2.12 0.26 0.05 | 0.07 | 0.02 |
| F58 | 2.16 | −2.06 −0.43 −0.51 | 0.11 | 0.02 |
| Se87 | 3.51 | −0.64 0.57 −3.40 | 0.06 | 0.00 |
| Pb95 | 3.56 | 2.25 0.34 2.74 | 0.16 | 0.00 |
| F42 | 3.57 | −3.30 0.98 0.95 | 0.03 | 0.00 |
| F47 | 3.63 | −1.71 −3.17 0.50 | 0.13 | 0.00 |
| Si83 | 3.76 | −3.75 −0.10 −0.29 | 0.04 | 0.00 |
| Mn86 | 3.77 | −0.35 3.61 −1.04 | 0.06 | 2.99 |
| Pt90 | 3.78 | 0.10 −3.65 0.99 | 0.07 | 0.01 |

VASP's levels round the last filled one were these, in eV.

```
 spin component 1
 k-point     1 :       0.2300    0.2700   -0.3750
  band No.  band energies     occupation
    386      -0.1939      1.00000
    387      -0.1778      1.00000
    388      -0.1509      1.00000
    389      -0.1346      1.00000
    390      -0.0999      1.00000
    391       0.2524      1.00000
    392       1.8442      0.00000
    393       2.0846      0.00000
    394       2.0964      0.00000
    395       2.2699      0.00000
    396       2.7837      0.00000
    397       2.8279      0.00000
 spin component 2
 k-point     1 :       0.2300    0.2700   -0.3750
  band No.  band energies     occupation
    375      -0.2335      1.00000
    376      -0.2017      1.00000
    377      -0.1838      1.00000
    378      -0.1522      1.00000
    379      -0.1384      1.00000
    380      -0.1015      1.00000
    381       2.7665      0.00000
    382       2.8024      0.00000
    383       2.8331      0.00000
    384       2.9053      0.00000
    385       3.0393      0.00000
    386       3.1840      0.00000
```

The mean potential at the atoms differs from the perfect cell's so that −0.048 eV is added to each, and the perfect cell's highest filled level, −0.242 eV, is taken away. The shares are from VASP's projections on the atoms.

| Spin | Band | Level (eV) | Filling | Atoms spanned | Largest shares |
|---|---|---|---|---|---|
| up | 391 | 0.45 | 1.00 | 2.3 | Mn84 65%, F53 10%, F15 6% |
| up | 392 | 2.04 | 0.00 | 2.4 | Mn86 62%, F31 10%, F59 10% |
| down | 380 | 0.09 | 1.00 | 5.9 | Pt92 37%, Pt89 13%, F37 7% |
| down | 381 | 2.96 | 0.00 | 4.8 | Pt89 33%, Pt90 29%, F3 6% |

VASP's potentials at the atoms were these, in eV.

```
       1 -61.6697       2 -61.6541       3 -82.7155       4 -82.4616       5 -82.7383
       6 -82.5669       7 -84.6558       8 -82.3502       9 -84.5530      10 -82.3756
      11 -82.4171      12 -82.6249      13 -82.7028      14 -83.9028      15 -82.2705
      16 -81.2701      17 -81.0904      18 -81.1069      19 -82.8110      20 -82.6792
      21 -82.6405      22 -82.3927      23 -82.0988      24 -82.1300      25 -81.7474
      26 -82.2322      27 -82.4681      28 -81.7188      29 -81.8183      30 -82.8889
      31 -82.4468      32 -84.6029      33 -82.1141      34 -84.5659      35 -82.5387
      36 -82.2300      37 -81.9252      38 -82.6975      39 -82.6375      40 -82.5302
      41 -82.6634      42 -82.6620      43 -84.6061      44 -82.4139      45 -84.5441
      46 -82.3555      47 -82.5909      48 -82.4664      49 -82.5747      50 -83.6174
      51 -82.6096      52 -81.1564      53 -81.4913      54 -81.0524      55 -82.5033
      56 -82.6366      57 -82.7648      58 -82.9104      59 -82.8037      60 -82.1987
      61 -81.7577      62 -82.3475      63 -82.3396      64 -81.7745      65 -81.9387
      66 -82.0595      67 -82.3102      68 -84.6071      69 -82.1455      70 -84.5712
      71 -82.3837      72 -82.4981      73 -82.3581      74 -83.5999      75 -50.9552
      76 -50.4314      77 -50.4157      78 -50.9522      79 -50.4153      80 -50.5076
      81 -50.3227      82 -91.5134      83 -91.6115      84 -77.3902      85 -81.3773
      86 -81.4505      87 -65.2975      88 -64.9872      89 -79.8829      90 -80.0759
      91 -79.8648      92 -79.8107      93-101.3049      94-100.9290      95-101.6412
      96-100.9538      97-101.3961      98-100.9210      99-101.4758     100-101.0877
```

The point-charge model gives +0.195 eV for the images. Beyond 5.07 Å the 59 far atoms' potentials differ from the model's by −0.029 V, with a scatter of 0.125 V. So E_corr = 0.195 − (+1)(−0.029) = +0.224 eV.

E_defect − E_perfect = −1227.4418 − (−1215.3589) = −12.083 eV.

With the second sampling of k the same atoms gave this.

```
   1 F= -.12273585E+04 E0= -.12273585E+04  d E =-.274117E-26  mag=    11.0000
```

There the difference is −1227.3585 − (−1215.2737) = −12.085 eV. The error bar is √(0.002² + 0.125² + 0.002²), which is rounded to 0.13 eV.

Against the pure elements, with E_F = 0, E_f = −12.083 + (0.224) + (−3.278) − (−12.609) + (+1)(−0.234) = −2.76 ± 0.13 eV. It becomes −2.76 + (−4.61) − (−7.56) = 0.19 eV when fixed by the rival phases.

##### Charge 0

VASP printed this energy after each step of the relaxation, in eV, and then these last iterations.

```
   1 F= -.12246032E+04 E0= -.12245979E+04  d E =-.107551E-01  mag=    12.0000
   1 F= -.12255216E+04 E0= -.12255166E+04  d E =-.122552E+04  mag=    12.0000
   2 F= -.12256712E+04 E0= -.12256664E+04  d E =-.122567E+04  mag=    12.0000
   3 F= -.12252918E+04 E0= -.12252868E+04  d E =-.122529E+04  mag=    12.0000
   4 F= -.12257030E+04 E0= -.12256982E+04  d E =-.122570E+04  mag=    12.0000
   5 F= -.12256911E+04 E0= -.12256862E+04  d E =-.122569E+04  mag=    12.0000
   6 F= -.12258527E+04 E0= -.12258479E+04  d E =-.122585E+04  mag=    12.0000
   7 F= -.12245008E+04 E0= -.12244969E+04  d E =-.122450E+04  mag=    12.0000
   8 F= -.12257733E+04 E0= -.12257693E+04  d E =-.122577E+04  mag=    12.0000
   9 F= -.12258876E+04 E0= -.12258833E+04  d E =-.122589E+04  mag=    12.0000
  10 F= -.12258954E+04 E0= -.12258916E+04  d E =-.122590E+04  mag=    12.0000
  11 F= -.12259410E+04 E0= -.12259381E+04  d E =-.122594E+04  mag=    12.0000
  12 F= -.12249889E+04 E0= -.12249889E+04  d E =-.122499E+04  mag=    12.0000
  13 F= -.12259585E+04 E0= -.12259585E+04  d E =-.122596E+04  mag=    12.0000
  14 F= -.12260010E+04 E0= -.12260010E+04  d E =-.122600E+04  mag=    12.0000
  15 F= -.12260679E+04 E0= -.12260679E+04  d E =-.122607E+04  mag=    12.0000
  16 F= -.12260957E+04 E0= -.12260957E+04  d E =-.122610E+04  mag=    12.0000
  17 F= -.12261152E+04 E0= -.12261152E+04  d E =-.122612E+04  mag=    12.0000
  18 F= -.12261230E+04 E0= -.12261230E+04  d E =-.122612E+04  mag=    12.0000
  19 F= -.12261337E+04 E0= -.12261337E+04  d E =-.122613E+04  mag=    12.0000
  20 F= -.12261174E+04 E0= -.12261174E+04  d E =-.122612E+04  mag=    12.0000
  21 F= -.12261410E+04 E0= -.12261410E+04  d E =-.122614E+04  mag=    12.0000
  22 F= -.12261383E+04 E0= -.12261383E+04  d E =-.122614E+04  mag=    12.0000
  23 F= -.12261451E+04 E0= -.12261451E+04  d E =-.122615E+04  mag=    12.0000
  24 F= -.12261369E+04 E0= -.12261369E+04  d E =-.122614E+04  mag=    12.0000
  25 F= -.12261495E+04 E0= -.12261495E+04  d E =-.122615E+04  mag=    12.0000
  26 F= -.12261444E+04 E0= -.12261444E+04  d E =-.122614E+04  mag=    12.0000
  27 F= -.12261507E+04 E0= -.12261507E+04  d E =-.122615E+04  mag=    12.0000
  28 F= -.12261201E+04 E0= -.12261201E+04  d E =-.122612E+04  mag=    12.0000
   1 F= -.12261513E+04 E0= -.12261513E+04  d E =-.371677E-12  mag=    12.0000

       N       E                     dE             d eps       ncg     rms          rms(c)
DAV:   1    -0.122615130249E+04   -0.12262E+04   -0.25723E-04   856   0.369E-02    0.216E-02
DAV:   2    -0.122615130885E+04   -0.63573E-05   -0.54791E-05   852   0.240E-02    0.224E-02
DAV:   3    -0.122615131116E+04   -0.23103E-05   -0.21902E-05   820   0.127E-02
   1 F= -.12261513E+04 E0= -.12261513E+04  d E =-.371677E-12  mag=    12.0000

  free  energy   TOTEN  =     -1226.15131116 eV
  energy  without entropy=    -1226.15131116  energy(sigma->0) =    -1226.15131116
```

It has 3 electrons more than the nominal charges would give. It started from PET-MAD's structure, with the bonds round one or two ions bent to hold the extra charge, slightly shaken. In 30 steps F fell by 1.55 eV, E0 ended at −1226.1513 eV, and the largest force ended at 0.145 eV/Å. The cell's moment is 12.00 μB, against 6.00 without the defect. The relaxation and the second sampling of k took 206 min of wall time on 16 CPU cores.

Its atoms are C 1 to 2, F 3 to 74, Na 75 to 81, Si 82 to 83, Mn 84 to 86, Se 87 to 88, Pt 89 to 92 and Pb 93 to 100. These are the relaxed atoms nearest to the defect, and any others that moved far, with the moments that VASP found in their spheres.

| Atom | From the defect (Å) | Offset x, y, z (Å) | Moved (Å) | Moment (μB) |
|---|---|---|---|---|
| Mn84 (the defect's) | 0.00 | 0.00 0.00 0.00 | 0.03 | 4.63 |
| F59 | 2.06 | 0.08 1.84 −0.93 | 0.14 | 0.00 |
| F53 | 2.06 | 0.03 1.00 1.81 | 0.24 | 0.02 |
| F30 | 2.09 | 0.45 −1.69 1.15 | 0.21 | 0.01 |
| F19 | 2.12 | 2.11 0.21 0.06 | 0.14 | 0.02 |
| F15 | 2.13 | 0.29 −0.72 −1.98 | 0.24 | 0.01 |
| F58 | 2.14 | −2.03 −0.42 −0.52 | 0.11 | 0.02 |
| Se87 | 3.50 | −0.61 0.58 −3.40 | 0.05 | 0.00 |
| F42 | 3.53 | −3.25 0.97 0.98 | 0.06 | 0.00 |
| Pb95 | 3.60 | 2.26 0.41 2.76 | 0.18 | 0.00 |
| F47 | 3.62 | −1.69 −3.15 0.54 | 0.12 | 0.00 |
| Si83 | 3.73 | −3.72 −0.08 −0.29 | 0.04 | 0.00 |
| F35 | 3.74 | 0.57 −3.59 −0.90 | 0.06 | 0.00 |
| Pt90 | 3.76 | 0.12 −3.62 1.01 | 0.06 | 0.01 |
| Mn85 | 6.92 | −3.72 −5.72 −1.14 | 0.06 | 3.81 |

VASP's levels round the last filled one were these, in eV.

```
 spin component 1
 k-point     1 :       0.2300    0.2700   -0.3750
  band No.  band energies     occupation
    387      -0.1976      1.00000
    388      -0.1626      1.00000
    389      -0.1041      1.00000
    390      -0.0556      1.00000
    391       0.1633      1.00000
    392       0.7054      1.00000
    393       1.7630      0.00000
    394       1.9908      0.00000
    395       2.7416      0.00000
    396       2.7635      0.00000
    397       2.7978      0.00000
    398       2.8853      0.00000
 spin component 2
 k-point     1 :       0.2300    0.2700   -0.3750
  band No.  band energies     occupation
    375      -0.2486      1.00000
    376      -0.2221      1.00000
    377      -0.2060      1.00000
    378      -0.1684      1.00000
    379      -0.1244      1.00000
    380      -0.0637      1.00000
    381       2.7236      0.00000
    382       2.7479      0.00000
    383       2.7909      0.00000
    384       2.9310      0.00000
    385       3.0268      0.00000
    386       3.1169      0.00000
```

The mean potential at the atoms differs from the perfect cell's so that −0.103 eV is added to each, and the perfect cell's highest filled level, −0.242 eV, is taken away. The shares are from VASP's projections on the atoms.

| Spin | Band | Level (eV) | Filling | Atoms spanned | Largest shares |
|---|---|---|---|---|---|
| up | 391 | 0.30 | 1.00 | 2.3 | Mn84 65%, F53 11%, F15 6% |
| up | 392 | 0.84 | 1.00 | 2.8 | Mn85 56%, F8 16%, F46 13% |
| up | 393 | 1.90 | 0.00 | 2.4 | Mn86 62%, F31 10%, F59 10% |
| down | 380 | 0.07 | 1.00 | 7.7 | Pt92 32%, F37 8%, Pb96 7% |
| down | 381 | 2.86 | 0.00 | 4.2 | Pt91 44%, Pt90 15%, F56 7% |

An extra carrier sits on Mn85, 6.9 Å away, so this state is a polaron at a distance from the defect, and a nearer ion might bind it more strongly.

E_defect − E_perfect = −1226.1513 − (−1215.3589) = −10.792 eV.

With the second sampling of k the same atoms gave this.

```
   1 F= -.12260687E+04 E0= -.12260687E+04  d E =-.218988E-12  mag=    12.0000
```

There the difference is −1226.0687 − (−1215.2737) = −10.795 eV. The error bar is √(0.003² + 0.005²), which is rounded to 0.01 eV.

Against the pure elements, with E_F = 0, E_f = −10.792 + (−3.278) − (−12.609) = −1.46 ± 0.01 eV. It becomes −1.46 + (−4.61) − (−7.56) = 1.49 eV when fixed by the rival phases.

##### Charge −1

VASP printed this energy after each step of the relaxation, in eV, and then these last iterations.

```
   1 F= -.12213488E+04 E0= -.12213488E+04  d E =-.998014E-12  mag=    13.0004
   1 F= -.12241104E+04 E0= -.12241104E+04  d E =-.122411E+04  mag=    12.9979
   2 F= -.12246463E+04 E0= -.12246463E+04  d E =-.122465E+04  mag=    13.0017
   3 F= -.12248991E+04 E0= -.12248991E+04  d E =-.122490E+04  mag=    12.9996
   4 F= -.12249678E+04 E0= -.12249678E+04  d E =-.122497E+04  mag=    12.9991
   5 F= -.12250053E+04 E0= -.12250053E+04  d E =-.122501E+04  mag=    12.9999
   6 F= -.12250132E+04 E0= -.12250132E+04  d E =-.122501E+04  mag=    13.0001
   7 F= -.12250223E+04 E0= -.12250223E+04  d E =-.122502E+04  mag=    13.0002
   8 F= -.12250260E+04 E0= -.12250260E+04  d E =-.122503E+04  mag=    12.9992
   9 F= -.12250273E+04 E0= -.12250273E+04  d E =-.122503E+04  mag=    12.9994
  10 F= -.12250245E+04 E0= -.12250245E+04  d E =-.122502E+04  mag=    13.0006
  11 F= -.12250288E+04 E0= -.12250288E+04  d E =-.122503E+04  mag=    13.0004
  12 F= -.12250311E+04 E0= -.12250311E+04  d E =-.122503E+04  mag=    13.0003
  13 F= -.12250329E+04 E0= -.12250329E+04  d E =-.122503E+04  mag=    13.0002
  14 F= -.12250315E+04 E0= -.12250315E+04  d E =-.122503E+04  mag=    13.0005
  15 F= -.12250330E+04 E0= -.12250330E+04  d E =-.122503E+04  mag=    13.0008
  16 F= -.12250330E+04 E0= -.12250330E+04  d E =-.122503E+04  mag=    12.9997
   1 F= -.12250342E+04 E0= -.12250342E+04  d E =-.221529E-19  mag=    13.0000

       N       E                     dE             d eps       ncg     rms          rms(c)
...
DAV:   5    -0.122503771724E+04   -0.49582E-02   -0.65689E-02  1752   0.567E-01    0.404E-01
DAV:   6    -0.122503664677E+04    0.10705E-02   -0.56446E-03  2120   0.174E-01    0.294E-01
DAV:   7    -0.122503550850E+04    0.11383E-02   -0.22823E-03  1632   0.140E-01    0.165E-01
DAV:   8    -0.122503490984E+04    0.59866E-03   -0.11247E-03  1496   0.121E-01    0.857E-02
DAV:   9    -0.122503433679E+04    0.57305E-03   -0.52579E-04  1112   0.159E-01    0.440E-02
DAV:  10    -0.122503417837E+04    0.15842E-03   -0.15769E-03  1568   0.141E-01
   1 F= -.12250342E+04 E0= -.12250342E+04  d E =-.221529E-19  mag=    13.0000

  free  energy   TOTEN  =     -1225.03417837 eV
  energy  without entropy=    -1225.03417837  energy(sigma->0) =    -1225.03417837
```

It has 4 electrons more than the nominal charges would give. It started from the perfect crystal's positions, with the bonds round one or two ions bent to hold the extra charge, slightly shaken. In 18 steps F fell by 3.69 eV, E0 ended at −1225.0342 eV, and the largest force ended at 0.060 eV/Å. The cell's moment is 13.00 μB, against 6.00 without the defect. The relaxation and the second sampling of k took 57 min of wall time on 16 CPU cores.

Its atoms are C 1 to 2, F 3 to 74, Na 75 to 81, Si 82 to 83, Mn 84 to 86, Se 87 to 88, Pt 89 to 92 and Pb 93 to 100. These are the relaxed atoms nearest to the defect, and any others that moved far, with the moments that VASP found in their spheres.

| Atom | From the defect (Å) | Offset x, y, z (Å) | Moved (Å) | Moment (μB) |
|---|---|---|---|---|
| Mn84 (the defect's) | 0.00 | 0.00 0.00 0.00 | 0.05 | 4.66 |
| F59 | 2.03 | 0.13 1.76 −0.99 | 0.12 | 0.03 |
| F53 | 2.08 | 0.04 0.99 1.83 | 0.23 | 0.02 |
| F30 | 2.10 | 0.48 −1.68 1.17 | 0.19 | 0.01 |
| F19 | 2.13 | 2.12 0.23 0.10 | 0.11 | 0.02 |
| F15 | 2.15 | 0.27 −0.77 −1.99 | 0.22 | 0.02 |
| F58 | 2.15 | −2.06 −0.43 −0.47 | 0.11 | 0.02 |
| Se87 | 3.48 | −0.61 0.57 −3.37 | 0.05 | 0.00 |
| Pb95 | 3.59 | 2.25 0.37 2.77 | 0.15 | 0.00 |
| F42 | 3.60 | −3.33 0.90 1.04 | 0.12 | 0.00 |
| F47 | 3.60 | −1.71 −3.12 0.56 | 0.10 | 0.00 |
| F44 | 3.73 | −2.12 3.05 −0.29 | 0.27 | 0.04 |
| F35 | 3.75 | 0.56 −3.61 −0.86 | 0.07 | 0.00 |
| Si83 | 3.76 | −3.75 −0.14 −0.26 | 0.05 | 0.00 |
| Mn85 | 6.92 | −3.71 −5.74 −1.10 | 0.06 | 3.81 |

VASP's levels round the last filled one were these, in eV.

```
 spin component 1
 k-point     1 :       0.2300    0.2700   -0.3750
  band No.  band energies     occupation
    388      -0.1539      1.00000
    389      -0.1210      1.00000
    390      -0.0951      1.00000
    391       0.2153      1.00000
    392       0.6387      1.00000
    393       0.6488      1.00000
    394       2.6029      0.00000
    395       2.7317      0.00000
    396       2.8071      0.00000
    397       2.8385      0.00000
    398       2.8543      0.00000
    399       2.9351      0.00000
 spin component 2
 k-point     1 :       0.2300    0.2700   -0.3750
  band No.  band energies     occupation
    375      -0.2786      1.00000
    376      -0.2418      1.00000
    377      -0.2136      1.00000
    378      -0.1918      1.00000
    379      -0.1450      1.00000
    380      -0.1056      1.00000
    381       2.7442      0.00000
    382       2.7915      0.00000
    383       2.8154      0.00000
    384       2.8700      0.00000
    385       2.9943      0.00000
    386       3.1376      0.00000
```

The mean potential at the atoms differs from the perfect cell's so that −0.160 eV is added to each, and the perfect cell's highest filled level, −0.242 eV, is taken away. The shares are from VASP's projections on the atoms.

| Spin | Band | Level (eV) | Filling | Atoms spanned | Largest shares |
|---|---|---|---|---|---|
| up | 391 | 0.30 | 1.00 | 3.4 | Mn84 52%, Mn86 14%, F53 8% |
| up | 392 | 0.72 | 1.00 | 4.5 | Mn86 40%, Mn84 18%, F10 10% |
| up | 393 | 0.73 | 1.00 | 3 | Mn85 54%, F8 15%, F46 13% |
| up | 394 | 2.69 | 0.00 | 3 | Mn86 56%, Pt91 8%, F69 6% |
| down | 380 | −0.02 | 1.00 | 8.1 | Pt92 32%, F37 7%, Pb96 6% |
| down | 381 | 2.83 | 0.00 | 4.5 | Pt90 39%, Pt89 23%, F27 7% |

An extra carrier sits on Mn85, 6.9 Å away, so this state is a polaron at a distance from the defect, and a nearer ion might bind it more strongly.

VASP's potentials at the atoms were these, in eV.

```
       1 -61.8957       2 -61.8777       3 -82.7080       4 -82.3823       5 -82.7798
       6 -82.6152       7 -84.8640       8 -81.0009       9 -84.7678      10 -81.0754
      11 -82.5460      12 -82.5783      13 -82.8136      14 -83.9477      15 -82.2826
      16 -81.2003      17 -81.2025      18 -81.0558      19 -82.8580      20 -82.7505
      21 -82.5830      22 -82.3799      23 -81.3954      24 -82.1614      25 -81.8873
      26 -81.6380      27 -82.5487      28 -81.7776      29 -81.8185      30 -82.9862
      31 -81.7490      32 -84.8087      33 -81.4835      34 -84.7532      35 -82.5932
      36 -82.2301      37 -81.8624      38 -82.6815      39 -82.6416      40 -82.5376
      41 -82.6791      42 -82.7644      43 -84.8277      44 -81.1765      45 -84.7717
      46 -81.0714      47 -82.7416      48 -82.4181      49 -82.6593      50 -83.6229
      51 -82.6464      52 -81.0526      53 -81.6201      54 -81.0359      55 -82.5943
      56 -82.7255      57 -82.7289      58 -82.9839      59 -82.0343      60 -82.2587
      61 -81.9177      62 -81.9384      63 -82.3776      64 -81.8627      65 -81.9920
      66 -82.1769      67 -81.8321      68 -84.8231      69 -81.7038      70 -84.7536
      71 -82.4225      72 -82.5325      73 -82.2989      74 -83.5678      75 -50.9944
      76 -50.5064      77 -50.0988      78 -51.0535      79 -50.5145      80 -50.2486
      81 -50.3958      82 -91.5283      83 -91.7076      84 -77.2237      85 -79.0294
      86 -79.1938      87 -65.3333      88 -65.0194      89 -79.9524      90 -80.1586
      91 -79.9275      92 -79.8834      93-101.0555      94-100.6937      95-101.7288
      96-100.9451      97-101.2353      98-100.7090      99-101.5184     100-101.0955
```

Mn85, 6.9 Å away, lies 2.4 V from the far atoms' median, and its moment has gone from 2.92 to 3.81 μB, so it holds a carrier. So the alignment leaves out F8, F23, F26, F33, Mn85, F46 and F67. Mn86, 3.8 Å away, lies 2.1 V from the far atoms' median, and its moment has gone from 2.92 to 3.82 μB, so it holds a carrier. So the alignment leaves out F31.

The point-charge model gives +0.195 eV for the images. Beyond 5.07 Å the 51 remaining far atoms' potentials differ from the model's by −0.135 V, with a scatter of 0.172 V. So E_corr = 0.195 − (−1)(−0.135) = +0.060 eV.

E_defect − E_perfect = −1225.0342 − (−1215.3589) = −9.675 eV.

With the second sampling of k the same atoms gave this.

```
   1 F= -.12249505E+04 E0= -.12249505E+04  d E =-.788014E-13  mag=    13.0002
```

There the difference is −1224.9505 − (−1215.2737) = −9.677 eV. The error bar is √(0.001² + 0.172² + 0.003²), which is rounded to 0.17 eV.

Against the pure elements, with E_F = 0, E_f = −9.675 + (0.060) + (−3.278) − (−12.609) + (−1)(−0.234) = −0.05 ± 0.17 eV. It becomes −0.05 + (−4.61) − (−7.56) = 2.90 eV when fixed by the rival phases.

##### Its transition levels

Its lowest states cross where E_F = (−2.76 − (−3.16))/1 = 0.39 eV, from +2 to +1, E_F = (−1.46 − (−2.76))/1 = 1.30 eV, from +1 to 0 and E_F = (−0.05 − (−1.46))/1 = 1.41 eV, from 0 to −1.

#### The Mn-on-Si antisite, on site Si1

##### Charge +2, started with one Pb oxidised by two

VASP printed this energy after each step of the relaxation, in eV, and then these last iterations.

```
   1 F= -.12108702E+04 E0= -.12108665E+04  d E =-.736372E-02  mag=     9.1267
   1 F= -.12129819E+04 E0= -.12129814E+04  d E =-.121298E+04  mag=     9.0043
   1 F= -.12136480E+04 E0= -.12136474E+04  d E =-.134607E-02  mag=     8.9999
   1 F= -.12139546E+04 E0= -.12139500E+04  d E =-.931795E-02  mag=     8.8955
   1 F= -.12142650E+04 E0= -.12142581E+04  d E =-.137893E-01  mag=     8.2227
   1 F= -.12144424E+04 E0= -.12144371E+04  d E =-.105740E-01  mag=     7.0000
   1 F= -.12144644E+04 E0= -.12144608E+04  d E =-.733880E-02  mag=     7.0000
   1 F= -.12144971E+04 E0= -.12144938E+04  d E =-.673554E-02  mag=     6.9917
   1 F= -.12146975E+04 E0= -.12146937E+04  d E =-.751614E-02  mag=     7.0000
   1 F= -.12146969E+04 E0= -.12146936E+04  d E =-.661629E-02  mag=     6.9944
   1 F= -.12147633E+04 E0= -.12147606E+04  d E =-.121476E+04  mag=     7.0004
   2 F= -.12147947E+04 E0= -.12147906E+04  d E =-.121479E+04  mag=     7.8214
   3 F= -.12149128E+04 E0= -.12149116E+04  d E =-.121491E+04  mag=     7.5972
   4 F= -.12149361E+04 E0= -.12149334E+04  d E =-.121494E+04  mag=     7.3238
   5 F= -.12149830E+04 E0= -.12149825E+04  d E =-.121498E+04  mag=     7.1933
   6 F= -.12149993E+04 E0= -.12149939E+04  d E =-.121500E+04  mag=     7.3345
   1 F= -.12149926E+04 E0= -.12149881E+04  d E =-.898912E-02  mag=     7.0000
   1 F= -.12150362E+04 E0= -.12150325E+04  d E =-.736676E-02  mag=     7.0000
   1 F= -.12150312E+04 E0= -.12150258E+04  d E =-.108719E-01  mag=     7.3434
   1 F= -.12150474E+04 E0= -.12150428E+04  d E =-.919539E-02  mag=     7.3771
   1 F= -.12150549E+04 E0= -.12150504E+04  d E =-.898507E-02  mag=     7.4321
   1 F= -.12150649E+04 E0= -.12150610E+04  d E =-.778227E-02  mag=     7.0011
   1 F= -.12150708E+04 E0= -.12150669E+04  d E =-.783909E-02  mag=     6.9991
   1 F= -.12150738E+04 E0= -.12150700E+04  d E =-.757629E-02  mag=     7.0056

       N       E                     dE             d eps       ncg     rms          rms(c)
...
DAV:  21    -0.121507293100E+04   -0.56810E-04   -0.57001E-03  1680   0.203E-01    0.497E-01
DAV:  22    -0.121507354992E+04   -0.61891E-03   -0.30373E-03  1664   0.147E-01    0.602E-01
DAV:  23    -0.121507351060E+04    0.39313E-04   -0.41537E-03  1224   0.158E-01    0.315E-01
DAV:  24    -0.121507407022E+04   -0.55962E-03   -0.26768E-03  1520   0.126E-01    0.684E-01
DAV:  25    -0.121507373831E+04    0.33191E-03   -0.69030E-04   984   0.597E-02    0.416E-01
DAV:  26    -0.121507381284E+04   -0.74532E-04   -0.47057E-04   872   0.636E-02
   1 F= -.12150738E+04 E0= -.12150700E+04  d E =-.757629E-02  mag=     7.0056

  free  energy   TOTEN  =     -1215.07381284 eV
  energy  without entropy=    -1215.06623655  energy(sigma->0) =    -1215.07002470
```

It started from the atoms of charge 0, with that cation's neighbours drawn in. In 24 steps F fell by 4.20 eV, E0 ended at −1215.0700 eV, and the largest force ended at 0.095 eV/Å. The cell's moment is 7.00 μB, against 6.00 without the defect. The last 15 of those steps, a run of their own, and the second sampling of k took 353 min of wall time on 16 CPU cores.

Its atoms are C 1 to 2, F 3 to 74, Na 75 to 82, Si 83, Mn 84 to 86, Se 87 to 88, Pt 89 to 92 and Pb 93 to 100. These are the relaxed atoms nearest to the defect, and any others that moved far, with the moments that VASP found in their spheres.

| Atom | From the defect (Å) | Offset x, y, z (Å) | Moved (Å) | Moment (μB) |
|---|---|---|---|---|
| Mn84 (the defect's) | 0.00 | 0.00 0.00 0.00 | 0.14 | 2.90 |
| F29 | 1.78 | 0.19 1.22 −1.28 | 0.35 | 0.02 |
| F6 | 1.81 | 0.60 1.13 1.28 | 0.26 | 0.00 |
| F19 | 1.82 | −1.69 0.56 0.38 | 0.18 | 0.00 |
| F24 | 1.82 | −0.23 −1.23 1.33 | 0.12 | 0.01 |
| F4 | 1.83 | −0.49 −1.25 −1.25 | 0.21 | −0.02 |
| F22 | 1.84 | 1.73 −0.57 −0.28 | 0.35 | −0.05 |
| Pb94 | 3.49 | 1.55 −2.63 −1.69 | 0.09 | −0.28 |
| Pb95 | 3.52 | −1.77 0.48 3.00 | 0.03 | 0.00 |
| F36 | 3.54 | 1.70 −0.75 −3.01 | 0.29 | −0.07 |
| Na77 | 3.58 | −0.39 3.35 −1.19 | 0.09 | 0.00 |
| F11 | 3.67 | 1.92 −3.02 0.78 | 0.19 | −0.08 |
| Na82 | 3.73 | 3.70 0.20 0.40 | 0.12 | 0.00 |
| F8 | 3.78 | 1.65 3.40 −0.13 | 0.10 | 0.00 |

VASP's levels round the last filled one were these, in eV.

```
 spin component 1
 k-point     1 :       0.2300    0.2700   -0.3750
  band No.  band energies     occupation
    385      -0.5510      1.00000
    386      -0.5328      1.00000
    387      -0.4686      1.00000
    388      -0.4441      1.00000
    389      -0.3802      0.97887
    390      -0.3663      0.85116
    391      -0.3380      0.16998
    392      -0.0280      0.00000
    393       1.7458      0.00000
    394       1.8613      0.00000
    395       1.9926      0.00000
    396       2.0560      0.00000
 spin component 2
 k-point     1 :       0.2300    0.2700   -0.3750
  band No.  band energies     occupation
    378      -0.5784      1.00000
    379      -0.5597      1.00000
    380      -0.5391      1.00000
    381      -0.5228      1.00000
    382      -0.5062      1.00000
    383      -0.4831      1.00000
    384       2.4081      0.00000
    385       2.4698      0.00000
    386       2.5643      0.00000
    387       2.6220      0.00000
    388       2.8115      0.00000
    389       2.8314      0.00000
```

The mean potential at the atoms differs from the perfect cell's so that +0.088 eV is added to each, and the perfect cell's highest filled level, −0.242 eV, is taken away. The shares are from VASP's projections on the atoms.

| Spin | Band | Level (eV) | Filling | Atoms spanned | Largest shares |
|---|---|---|---|---|---|
| up | 390 | −0.04 | 0.85 | 6.2 | Pt89 35%, Pt91 11%, F61 10% |
| up | 391 | −0.01 | 0.17 | 14.6 | Pt90 18%, Pt91 10%, Pb98 9% |
| up | 392 | 0.30 | 0.00 | 7.2 | Pb94 32%, F18 12%, Pt92 8% |
| up | 393 | 2.08 | 0.00 | 2.6 | Mn84 60%, F6 8%, F19 7% |
| down | 383 | −0.15 | 1.00 | 17.1 | Pt92 18%, Pt89 8%, Pt90 6% |
| down | 384 | 2.74 | 0.00 | 4.4 | Pt91 41%, Pt92 21%, F39 8% |

The orbital that holds the hole, or part of it, spans 14.6 atoms and lies near the valence band's edge, so the hole has gone to the band. From this start the defect doesn't localise that carrier, so this isn't counted as a charge state of its own. The carrier is taken as free, which leaves out any weaker binding.

##### Charge +1

VASP printed this energy after each step of the relaxation, in eV, and then these last iterations.

```
   1 F= -.12128141E+04 E0= -.12128107E+04  d E =-.678536E-02  mag=     9.9899
   1 F= -.12147973E+04 E0= -.12147921E+04  d E =-.121480E+04  mag=     7.9618
   2 F= -.12151783E+04 E0= -.12151737E+04  d E =-.121518E+04  mag=     8.0058
   3 F= -.12152388E+04 E0= -.12152348E+04  d E =-.121524E+04  mag=     8.2053
   4 F= -.12153096E+04 E0= -.12153043E+04  d E =-.121531E+04  mag=     8.0009
   5 F= -.12153267E+04 E0= -.12153216E+04  d E =-.121533E+04  mag=     8.1413
   6 F= -.12153521E+04 E0= -.12153471E+04  d E =-.121535E+04  mag=     7.9903
   7 F= -.12153447E+04 E0= -.12153398E+04  d E =-.121534E+04  mag=     8.0414
   8 F= -.12153481E+04 E0= -.12153432E+04  d E =-.121535E+04  mag=     8.1198
   9 F= -.12153523E+04 E0= -.12153480E+04  d E =-.121535E+04  mag=     7.9956
  10 F= -.12153636E+04 E0= -.12153593E+04  d E =-.121536E+04  mag=     8.0950
  11 F= -.12153441E+04 E0= -.12153408E+04  d E =-.121534E+04  mag=     8.1415
  12 F= -.12153562E+04 E0= -.12153531E+04  d E =-.121536E+04  mag=     8.0530
  13 F= -.12153540E+04 E0= -.12153525E+04  d E =-.121535E+04  mag=     7.8980
  14 F= -.12153550E+04 E0= -.12153525E+04  d E =-.121535E+04  mag=     7.8010
  15 F= -.12153800E+04 E0= -.12153797E+04  d E =-.121538E+04  mag=     7.7886
   1 F= -.12151756E+04 E0= -.12151715E+04  d E =-.805047E-02  mag=     8.0000
   1 F= -.12153504E+04 E0= -.12153482E+04  d E =-.432234E-02  mag=     8.0083
   1 F= -.12153585E+04 E0= -.12153570E+04  d E =-.298302E-02  mag=     7.9997
   1 F= -.12153654E+04 E0= -.12153649E+04  d E =-.889957E-03  mag=     7.9995
   1 F= -.12153681E+04 E0= -.12153677E+04  d E =-.848294E-03  mag=     8.0005

       N       E                     dE             d eps       ncg     rms          rms(c)
...
DAV:   6    -0.121537866283E+04    0.16999E-01   -0.22932E-02  1872   0.462E-01    0.632E-01
DAV:   7    -0.121536896780E+04    0.96950E-02   -0.44000E-02  2088   0.632E-01    0.423E-01
DAV:   8    -0.121536885522E+04    0.11257E-03   -0.11194E-02  1920   0.252E-01    0.227E-01
DAV:   9    -0.121536857903E+04    0.27619E-03   -0.14861E-03  1576   0.101E-01    0.222E-01
DAV:  10    -0.121536821328E+04    0.36576E-03   -0.48772E-04  1040   0.107E-01    0.155E-01
DAV:  11    -0.121536814823E+04    0.65050E-04   -0.10928E-03  1376   0.106E-01
   1 F= -.12153681E+04 E0= -.12153677E+04  d E =-.848294E-03  mag=     8.0005

  free  energy   TOTEN  =     -1215.36814823 eV
  energy  without entropy=    -1215.36729993  energy(sigma->0) =    -1215.36772408
```

It started from the perfect crystal's positions, with the bonds round one or two ions bent to hold the extra charge, slightly shaken. In 21 steps F fell by 2.55 eV, E0 ended at −1215.3677 eV, and the largest force ended at 0.177 eV/Å. The cell's moment is 8.00 μB, against 6.00 without the defect. The relaxation and the second sampling of k took 174 min of wall time on 16 CPU cores.

Its atoms are C 1 to 2, F 3 to 74, Na 75 to 82, Si 83, Mn 84 to 86, Se 87 to 88, Pt 89 to 92 and Pb 93 to 100. These are the relaxed atoms nearest to the defect, and any others that moved far, with the moments that VASP found in their spheres.

| Atom | From the defect (Å) | Offset x, y, z (Å) | Moved (Å) | Moment (μB) |
|---|---|---|---|---|
| Mn84 (the defect's) | 0.00 | 0.00 0.00 0.00 | 0.08 | 2.90 |
| F29 | 1.78 | 0.10 1.25 −1.27 | 0.25 | 0.02 |
| F6 | 1.82 | 0.56 1.15 1.29 | 0.16 | 0.00 |
| F4 | 1.82 | −0.49 −1.24 −1.23 | 0.16 | 0.00 |
| F19 | 1.82 | −1.70 0.49 0.43 | 0.15 | 0.00 |
| F22 | 1.82 | 1.74 −0.46 −0.30 | 0.20 | −0.01 |
| F24 | 1.83 | −0.15 −1.25 1.33 | 0.09 | 0.01 |
| Pb95 | 3.48 | −1.69 0.43 3.01 | 0.04 | 0.00 |
| Pb94 | 3.56 | 1.66 −2.64 −1.71 | 0.04 | −0.07 |
| F36 | 3.60 | 1.71 −0.66 −3.10 | 0.12 | −0.01 |
| Na77 | 3.63 | −0.29 3.42 −1.18 | 0.05 | 0.00 |
| F11 | 3.72 | 2.06 −2.98 0.87 | 0.07 | −0.03 |
| F8 | 3.75 | 1.74 3.32 −0.07 | 0.08 | 0.00 |
| Na82 | 3.77 | 3.75 0.09 0.37 | 0.07 | 0.00 |

VASP's levels round the last filled one were these, in eV.

```
 spin component 1
 k-point     1 :       0.2300    0.2700   -0.3750
  band No.  band energies     occupation
    386      -0.4429      1.00000
    387      -0.4226      1.00000
    388      -0.4067      1.00000
    389      -0.3644      1.00000
    390      -0.3275      0.99977
    391      -0.3102      0.98885
    392      -0.2457      0.01138
    393       1.8608      0.00000
    394       1.9229      0.00000
    395       2.0336      0.00000
    396       2.0803      0.00000
    397       2.1525      0.00000
 spin component 2
 k-point     1 :       0.2300    0.2700   -0.3750
  band No.  band energies     occupation
    378      -0.4776      1.00000
    379      -0.4606      1.00000
    380      -0.4419      1.00000
    381      -0.4025      1.00000
    382      -0.3747      1.00000
    383      -0.3642      1.00000
    384       2.5417      0.00000
    385       2.5574      0.00000
    386       2.6996      0.00000
    387       2.7095      0.00000
    388       2.8803      0.00000
    389       2.9030      0.00000
```

The mean potential at the atoms differs from the perfect cell's so that +0.048 eV is added to each, and the perfect cell's highest filled level, −0.242 eV, is taken away. The shares are from VASP's projections on the atoms.

| Spin | Band | Level (eV) | Filling | Atoms spanned | Largest shares |
|---|---|---|---|---|---|
| up | 391 | −0.02 | 0.99 | 4.9 | Pt91 41%, F25 12%, F28 11% |
| up | 392 | 0.04 | 0.01 | 17.7 | Pb100 11%, Pt90 10%, F18 9% |
| down | 383 | −0.07 | 1.00 | 10.6 | Pt91 22%, Pt89 13%, Pt92 11% |
| down | 384 | 2.83 | 0.00 | 3.7 | Pt91 49%, Pt92 13%, F39 8% |

The orbital that holds the hole, or part of it, spans 17.7 atoms and lies near the valence band's edge, so the hole has gone to the band. From this start the defect doesn't localise that carrier, so this isn't counted as a charge state of its own. The carrier is taken as free, which leaves out any weaker binding.

##### Charge 0

VASP printed this energy after each step of the relaxation, in eV, and then these last iterations.

```
   1 F= -.12153279E+04 E0= -.12153279E+04  d E =-.234212E-12  mag=     9.0000
   1 F= -.12155355E+04 E0= -.12155355E+04  d E =-.121554E+04  mag=     9.0000
   2 F= -.12156072E+04 E0= -.12156072E+04  d E =-.121561E+04  mag=     9.0000
   3 F= -.12156138E+04 E0= -.12156138E+04  d E =-.121561E+04  mag=     9.0000
   4 F= -.12156291E+04 E0= -.12156291E+04  d E =-.121563E+04  mag=     9.0000
   5 F= -.12156314E+04 E0= -.12156314E+04  d E =-.121563E+04  mag=     9.0000
   6 F= -.12156319E+04 E0= -.12156319E+04  d E =-.121563E+04  mag=     9.0000
   7 F= -.12156315E+04 E0= -.12156315E+04  d E =-.121563E+04  mag=     9.0000
   8 F= -.12156330E+04 E0= -.12156330E+04  d E =-.121563E+04  mag=     9.0000
   9 F= -.12156338E+04 E0= -.12156338E+04  d E =-.121563E+04  mag=     9.0000
  10 F= -.12156350E+04 E0= -.12156350E+04  d E =-.121564E+04  mag=     9.0000
  11 F= -.12156348E+04 E0= -.12156348E+04  d E =-.121563E+04  mag=     9.0000
  12 F= -.12156349E+04 E0= -.12156349E+04  d E =-.121563E+04  mag=     9.0000
   1 F= -.12156354E+04 E0= -.12156354E+04  d E =-.538650E-12  mag=     9.0000

       N       E                     dE             d eps       ncg     rms          rms(c)
...
DAV:   3    -0.121566462547E+04    0.24629E-01   -0.18379E-02  1776   0.485E-01    0.901E-01
DAV:   4    -0.121563490266E+04    0.29723E-01   -0.63990E-02  1816   0.100E+00    0.286E-01
DAV:   5    -0.121563679305E+04   -0.18904E-02   -0.31623E-02  2016   0.396E-01    0.304E-01
DAV:   6    -0.121563655435E+04    0.23870E-03   -0.16415E-03  1656   0.908E-02    0.268E-01
DAV:   7    -0.121563556462E+04    0.98974E-03   -0.20798E-03  1508   0.152E-01    0.158E-01
DAV:   8    -0.121563537535E+04    0.18927E-03   -0.12024E-03  1520   0.101E-01
   1 F= -.12156354E+04 E0= -.12156354E+04  d E =-.538650E-12  mag=     9.0000

  free  energy   TOTEN  =     -1215.63537535 eV
  energy  without entropy=    -1215.63537535  energy(sigma->0) =    -1215.63537535
```

At this charge every ion could keep its nominal one. It started from PET-MAD's structure, slightly shaken. In 14 steps F fell by 0.31 eV, E0 ended at −1215.6354 eV, and the largest force ended at 0.071 eV/Å. The cell's moment is 9.00 μB, against 6.00 without the defect. The relaxation and the second sampling of k took 29 min of wall time on 16 CPU cores.

Its atoms are C 1 to 2, F 3 to 74, Na 75 to 82, Si 83, Mn 84 to 86, Se 87 to 88, Pt 89 to 92 and Pb 93 to 100. These are the relaxed atoms nearest to the defect, and any others that moved far, with the moments that VASP found in their spheres.

| Atom | From the defect (Å) | Offset x, y, z (Å) | Moved (Å) | Moment (μB) |
|---|---|---|---|---|
| Mn84 (the defect's) | 0.00 | 0.00 0.00 0.00 | 0.07 | 2.90 |
| F29 | 1.78 | 0.03 1.26 −1.25 | 0.21 | 0.02 |
| F22 | 1.81 | 1.75 −0.38 −0.30 | 0.14 | 0.01 |
| F4 | 1.82 | −0.48 −1.24 −1.24 | 0.14 | 0.01 |
| F6 | 1.82 | 0.51 1.15 1.31 | 0.12 | 0.00 |
| F19 | 1.82 | −1.71 0.43 0.45 | 0.14 | 0.00 |
| F24 | 1.83 | −0.10 −1.27 1.32 | 0.07 | 0.01 |
| Pb95 | 3.46 | −1.68 0.39 3.00 | 0.01 | 0.00 |
| Pb94 | 3.58 | 1.70 −2.66 −1.70 | 0.02 | 0.00 |
| F36 | 3.60 | 1.73 −0.61 −3.10 | 0.05 | 0.00 |
| Na77 | 3.64 | −0.24 3.45 −1.16 | 0.10 | 0.00 |
| F8 | 3.71 | 1.81 3.24 −0.09 | 0.02 | 0.00 |
| F11 | 3.78 | 2.12 −2.98 0.94 | 0.02 | 0.00 |
| Na82 | 3.80 | 3.78 0.07 0.38 | 0.06 | 0.00 |

VASP's levels round the last filled one were these, in eV.

```
 spin component 1
 k-point     1 :       0.2300    0.2700   -0.3750
  band No.  band energies     occupation
    387      -0.3524      1.00000
    388      -0.3310      1.00000
    389      -0.2956      1.00000
    390      -0.2798      1.00000
    391      -0.2499      1.00000
    392      -0.2386      1.00000
    393       1.9097      0.00000
    394       1.9599      0.00000
    395       1.9966      0.00000
    396       2.0981      0.00000
    397       2.1544      0.00000
    398       2.2122      0.00000
 spin component 2
 k-point     1 :       0.2300    0.2700   -0.3750
  band No.  band energies     occupation
    378      -0.3542      1.00000
    379      -0.3346      1.00000
    380      -0.3033      1.00000
    381      -0.2933      1.00000
    382      -0.2542      1.00000
    383      -0.2396      1.00000
    384       2.6073      0.00000
    385       2.6753      0.00000
    386       2.8530      0.00000
    387       2.8617      0.00000
    388       3.0059      0.00000
    389       3.0209      0.00000
```

The mean potential at the atoms differs from the perfect cell's so that +0.010 eV is added to each, and the perfect cell's highest filled level, −0.242 eV, is taken away. The shares are from VASP's projections on the atoms.

| Spin | Band | Level (eV) | Filling | Atoms spanned | Largest shares |
|---|---|---|---|---|---|
| up | 392 | 0.01 | 1.00 | 6.2 | Pt91 33%, Pt90 17%, F25 10% |
| up | 393 | 2.16 | 0.00 | 4.4 | Mn84 42%, Mn85 18%, Mn86 6% |
| down | 383 | 0.01 | 1.00 | 6.9 | Pt91 31%, Pt90 18%, F25 9% |
| down | 384 | 2.86 | 0.00 | 2.8 | Pt89 58%, F3 9%, F20 8% |

E_defect − E_perfect = −1215.6354 − (−1215.3589) = −0.277 eV.

With the second sampling of k the same atoms gave this.

```
   1 F= -.12155539E+04 E0= -.12155539E+04  d E =-.698631E-15  mag=     8.9999
```

There the difference is −1215.5539 − (−1215.2737) = −0.280 eV. The error bar is √(0.004² + 0.001²), which is rounded to 0.01 eV.

Against the pure elements, with E_F = 0, E_f = −0.277 − (−12.609) + (−8.703) = 3.63 ± 0.01 eV. It becomes 3.63 − (−7.56) + (−11.27) = −0.07 eV when fixed by the rival phases.

##### Charge −1

VASP printed this energy after each step of the relaxation, in eV, and then these last iterations.

```
   1 F= -.12133451E+04 E0= -.12133422E+04  d E =-.583150E-02  mag=    10.0000
   1 F= -.12138781E+04 E0= -.12138754E+04  d E =-.121388E+04  mag=    10.0000
   2 F= -.12122992E+04 E0= -.12122961E+04  d E =-.121230E+04  mag=    10.0000
   3 F= -.12138975E+04 E0= -.12138951E+04  d E =-.121390E+04  mag=    10.0000
   4 F= -.12139872E+04 E0= -.12139848E+04  d E =-.121399E+04  mag=    10.0000
   5 F= -.12140967E+04 E0= -.12140944E+04  d E =-.121410E+04  mag=    10.0000
   6 F= -.12140934E+04 E0= -.12140913E+04  d E =-.121409E+04  mag=    10.0000
   7 F= -.12141571E+04 E0= -.12141552E+04  d E =-.121416E+04  mag=    10.0000
   8 F= -.12121660E+04 E0= -.12121659E+04  d E =-.121217E+04  mag=    10.0000
   9 F= -.12141189E+04 E0= -.12141179E+04  d E =-.121412E+04  mag=    10.0000
  10 F= -.12127654E+04 E0= -.12127653E+04  d E =-.121277E+04  mag=    10.0000
  11 F= -.12140452E+04 E0= -.12140452E+04  d E =-.121405E+04  mag=    10.0000
  12 F= -.12141740E+04 E0= -.12141739E+04  d E =-.121417E+04  mag=    10.0000
  13 F= -.12142497E+04 E0= -.12142497E+04  d E =-.121425E+04  mag=    10.0000
  14 F= -.12143054E+04 E0= -.12143054E+04  d E =-.121431E+04  mag=    10.0000
  15 F= -.12143576E+04 E0= -.12143576E+04  d E =-.121436E+04  mag=    10.0000
  16 F= -.12143952E+04 E0= -.12143952E+04  d E =-.121440E+04  mag=    10.0000
  17 F= -.12144142E+04 E0= -.12144142E+04  d E =-.121441E+04  mag=    10.0000
  18 F= -.12144259E+04 E0= -.12144259E+04  d E =-.121443E+04  mag=    10.0000
  19 F= -.12144399E+04 E0= -.12144399E+04  d E =-.121444E+04  mag=    10.0000
  20 F= -.12144509E+04 E0= -.12144509E+04  d E =-.121445E+04  mag=    10.0000
  21 F= -.12144606E+04 E0= -.12144606E+04  d E =-.121446E+04  mag=    10.0000
  22 F= -.12144693E+04 E0= -.12144693E+04  d E =-.121447E+04  mag=    10.0000
  23 F= -.12144745E+04 E0= -.12144745E+04  d E =-.121447E+04  mag=    10.0000
  24 F= -.12144789E+04 E0= -.12144789E+04  d E =-.121448E+04  mag=    10.0000
  25 F= -.12144845E+04 E0= -.12144845E+04  d E =-.121448E+04  mag=    10.0000
  26 F= -.12144591E+04 E0= -.12144591E+04  d E =-.121446E+04  mag=    10.0000
  27 F= -.12144875E+04 E0= -.12144875E+04  d E =-.121449E+04  mag=    10.0000
  28 F= -.12144857E+04 E0= -.12144857E+04  d E =-.121449E+04  mag=    10.0000
  29 F= -.12144911E+04 E0= -.12144911E+04  d E =-.121449E+04  mag=    10.0000
  30 F= -.12144898E+04 E0= -.12144898E+04  d E =-.121449E+04  mag=    10.0000
  31 F= -.12144911E+04 E0= -.12144911E+04  d E =-.121449E+04  mag=    10.0000
  32 F= -.12113943E+04 E0= -.12113943E+04  d E =-.121139E+04  mag=    10.0000
  33 F= -.12144806E+04 E0= -.12144806E+04  d E =-.121448E+04  mag=    10.0000
  34 F= -.12144917E+04 E0= -.12144917E+04  d E =-.121449E+04  mag=    10.0000
   1 F= -.12144923E+04 E0= -.12144923E+04  d E =-.666910E-16  mag=    10.0000

       N       E                     dE             d eps       ncg     rms          rms(c)
DAV:   1    -0.121449225816E+04   -0.12145E+04   -0.64098E-05   832   0.150E-02    0.148E-02
DAV:   2    -0.121449225678E+04    0.13822E-05   -0.10715E-05   832   0.926E-03    0.141E-02
DAV:   3    -0.121449225701E+04   -0.23245E-06   -0.39075E-06   832   0.466E-03
   1 F= -.12144923E+04 E0= -.12144923E+04  d E =-.666910E-16  mag=    10.0000

  free  energy   TOTEN  =     -1214.49225701 eV
  energy  without entropy=    -1214.49225701  energy(sigma->0) =    -1214.49225701
```

It has 1 electron more than the nominal charges would give. It started from the perfect crystal's positions, with the bonds round one or two ions bent to hold the extra charge, slightly shaken. In 36 steps F fell by 1.15 eV, E0 ended at −1214.4923 eV, and the largest force ended at 0.263 eV/Å. The cell's moment is 10.00 μB, against 6.00 without the defect. The relaxation and the second sampling of k took 170 min of wall time on 16 CPU cores.

Its atoms are C 1 to 2, F 3 to 74, Na 75 to 82, Si 83, Mn 84 to 86, Se 87 to 88, Pt 89 to 92 and Pb 93 to 100. These are the relaxed atoms nearest to the defect, and any others that moved far, with the moments that VASP found in their spheres.

| Atom | From the defect (Å) | Offset x, y, z (Å) | Moved (Å) | Moment (μB) |
|---|---|---|---|---|
| Mn84 (the defect's) | 0.00 | 0.00 0.00 0.00 | 0.15 | 3.80 |
| F29 | 1.81 | 0.12 1.34 −1.21 | 0.29 | 0.00 |
| F24 | 1.86 | −0.25 −1.34 1.27 | 0.24 | −0.01 |
| F22 | 1.93 | 1.86 −0.44 −0.28 | 0.28 | 0.02 |
| F19 | 1.94 | −1.74 0.62 0.60 | 0.30 | 0.01 |
| F4 | 2.01 | −0.37 −1.36 −1.44 | 0.48 | 0.04 |
| F6 | 2.06 | 0.64 1.04 1.66 | 0.31 | 0.03 |
| Pb95 | 3.35 | −1.53 0.42 2.95 | 0.21 | 0.00 |
| Pb94 | 3.45 | 1.65 −2.57 −1.59 | 0.07 | 0.00 |
| Na77 | 3.64 | −0.23 3.47 −1.09 | 0.09 | 0.00 |
| F36 | 3.68 | 1.87 −0.63 −3.11 | 0.22 | 0.00 |
| F8 | 3.76 | 1.81 3.29 0.03 | 0.06 | 0.00 |
| Na75 | 3.81 | −2.04 −2.52 −2.00 | 0.10 | 0.00 |
| Na82 | 3.82 | 3.79 0.10 0.46 | 0.05 | 0.00 |

VASP's levels round the last filled one were these, in eV.

```
 spin component 1
 k-point     1 :       0.2300    0.2700   -0.3750
  band No.  band energies     occupation
    388      -0.3517      1.00000
    389      -0.3348      1.00000
    390      -0.2934      1.00000
    391      -0.2600      1.00000
    392      -0.1037      1.00000
    393       0.5381      1.00000
    394       1.9145      0.00000
    395       1.9960      0.00000
    396       2.1047      0.00000
    397       2.1334      0.00000
    398       2.6213      0.00000
    399       2.7027      0.00000
 spin component 2
 k-point     1 :       0.2300    0.2700   -0.3750
  band No.  band energies     occupation
    378      -0.4006      1.00000
    379      -0.3548      1.00000
    380      -0.3361      1.00000
    381      -0.2959      1.00000
    382      -0.2552      1.00000
    383      -0.1672      1.00000
    384       2.6016      0.00000
    385       2.6832      0.00000
    386       2.7547      0.00000
    387       2.8760      0.00000
    388       2.9612      0.00000
    389       2.9762      0.00000
```

The mean potential at the atoms differs from the perfect cell's so that −0.021 eV is added to each, and the perfect cell's highest filled level, −0.242 eV, is taken away. The shares are from VASP's projections on the atoms.

| Spin | Band | Level (eV) | Filling | Atoms spanned | Largest shares |
|---|---|---|---|---|---|
| up | 392 | 0.12 | 1.00 | 9.8 | Pb94 21%, Pt92 15%, F18 11% |
| up | 393 | 0.76 | 1.00 | 2.8 | Mn84 56%, F4 12%, F6 11% |
| up | 394 | 2.13 | 0.00 | 2.2 | Mn85 66%, F8 11%, F46 10% |
| down | 383 | 0.05 | 1.00 | 9.2 | Pt92 21%, Pb94 19%, F18 11% |
| down | 384 | 2.82 | 0.00 | 3.6 | Pt89 49%, Pt90 14%, F3 8% |

VASP's potentials at the atoms were these, in eV.

```
       1 -61.9422       2 -61.8192       3 -82.8334       4 -81.2637       5 -83.0332
       6 -81.5732       7 -84.8438       8 -82.5848       9 -84.8271      10 -82.3846
      11 -82.5052      12 -82.7428      13 -82.7745      14 -83.8509      15 -82.7722
      16 -81.2304      17 -81.1759      18 -81.0226      19 -81.7181      20 -82.9073
      21 -82.8594      22 -81.3698      23 -82.3025      24 -81.5538      25 -81.8769
      26 -82.4282      27 -82.6618      28 -81.9741      29 -81.2968      30 -82.2814
      31 -82.4658      32 -84.7118      33 -82.2930      34 -84.8572      35 -82.7529
      36 -82.4050      37 -82.1478      38 -82.7271      39 -82.8594      40 -82.6406
      41 -82.6805      42 -82.7157      43 -84.8150      44 -82.4956      45 -84.6802
      46 -82.6275      47 -82.7434      48 -82.4203      49 -82.6623      50 -83.5999
      51 -82.3731      52 -81.2718      53 -81.0357      54 -81.1522      55 -82.6342
      56 -82.8088      57 -82.8616      58 -82.6217      59 -82.3047      60 -82.2751
      61 -82.0694      62 -82.4609      63 -82.5232      64 -82.0223      65 -82.0324
      66 -82.2268      67 -82.5626      68 -84.8738      69 -82.3597      70 -84.7461
      71 -82.5401      72 -82.5222      73 -82.1427      74 -82.9185      75 -50.8939
      76 -50.5345      77 -50.5811      78 -50.4511      79 -51.1331      80 -50.7276
      81 -50.7368      82 -50.2948      83 -91.6694      84 -79.0428      85 -81.5755
      86 -81.5226      87 -65.2559      88 -65.0035      89 -80.1348      90 -80.1101
      91 -80.0274      92 -79.9960      93-101.2477      94-100.7028      95-101.3174
      96-101.1694      97-101.4783      98-101.1547      99-101.5675     100-101.1956
```

The point-charge model gives +0.195 eV for the images. Beyond 5.07 Å the 60 far atoms' potentials differ from the model's by −0.002 V, with a scatter of 0.067 V. So E_corr = 0.195 − (−1)(−0.002) = +0.193 eV.

E_defect − E_perfect = −1214.4923 − (−1215.3589) = 0.867 eV.

With the second sampling of k the same atoms gave this.

```
   1 F= -.12144115E+04 E0= -.12144115E+04  d E =-.357918E-17  mag=    10.0000
```

There the difference is −1214.4115 − (−1215.2737) = 0.862 eV. The error bar is √(0.004² + 0.067² + 0.006²), which is rounded to 0.07 eV.

Against the pure elements, with E_F = 0, E_f = 0.867 + (0.193) − (−12.609) + (−8.703) + (−1)(−0.234) = 5.20 ± 0.07 eV. It becomes 5.20 − (−7.56) + (−11.27) = 1.50 eV when fixed by the rival phases.

##### Its transition levels

Its lowest states cross where E_F = (5.20 − (3.63))/1 = 1.57 eV, from 0 to −1.

#### The Mn-on-Pt antisite, on site Pt1

##### Charge +2, started with one Pb oxidised by two

VASP printed this energy after each step of the relaxation, in eV, and then these last iterations.

```
   1 F= -.11786679E+04 E0= -.11786662E+04  d E =-.342063E-02  mag=     9.0000
   1 F= -.11812066E+04 E0= -.11812023E+04  d E =-.118121E+04  mag=     9.0000
   2 F= -.11813019E+04 E0= -.11812979E+04  d E =-.118130E+04  mag=     9.0000
   3 F= -.11816026E+04 E0= -.11815981E+04  d E =-.118160E+04  mag=     9.0000
   4 F= -.11815994E+04 E0= -.11815955E+04  d E =-.118160E+04  mag=     9.0000
   5 F= -.11816984E+04 E0= -.11816939E+04  d E =-.118170E+04  mag=     9.0000
   6 F= -.11814473E+04 E0= -.11814430E+04  d E =-.118145E+04  mag=     9.0000
   7 F= -.11817301E+04 E0= -.11817258E+04  d E =-.118173E+04  mag=     9.0000
   8 F= -.11816640E+04 E0= -.11816610E+04  d E =-.118166E+04  mag=     9.0000
   9 F= -.11817573E+04 E0= -.11817545E+04  d E =-.118176E+04  mag=     9.0000
  10 F= -.11818071E+04 E0= -.11818071E+04  d E =-.118181E+04  mag=     9.0000
  11 F= -.11818795E+04 E0= -.11818795E+04  d E =-.118188E+04  mag=     9.0000
  12 F= -.11819269E+04 E0= -.11819269E+04  d E =-.118193E+04  mag=     9.0000
  13 F= -.11819721E+04 E0= -.11819721E+04  d E =-.118197E+04  mag=     9.0000
  14 F= -.11820238E+04 E0= -.11820238E+04  d E =-.118202E+04  mag=     9.0000
  15 F= -.11821080E+04 E0= -.11821080E+04  d E =-.118211E+04  mag=     9.0000
  16 F= -.11821704E+04 E0= -.11821704E+04  d E =-.118217E+04  mag=     9.0000
  17 F= -.11821697E+04 E0= -.11821697E+04  d E =-.118217E+04  mag=     9.0000
  18 F= -.11822260E+04 E0= -.11822260E+04  d E =-.118223E+04  mag=     9.0000
  19 F= -.11822470E+04 E0= -.11822470E+04  d E =-.118225E+04  mag=     9.0000
  20 F= -.11822647E+04 E0= -.11822647E+04  d E =-.118226E+04  mag=     9.0000
  21 F= -.11822663E+04 E0= -.11822663E+04  d E =-.118227E+04  mag=     9.0000
  22 F= -.11822866E+04 E0= -.11822866E+04  d E =-.118229E+04  mag=     9.0000
  23 F= -.11822968E+04 E0= -.11822968E+04  d E =-.118230E+04  mag=     9.0000
  24 F= -.11823020E+04 E0= -.11823020E+04  d E =-.118230E+04  mag=     9.0000
  25 F= -.11823075E+04 E0= -.11823075E+04  d E =-.118231E+04  mag=     9.0000
  26 F= -.11823112E+04 E0= -.11823112E+04  d E =-.118231E+04  mag=     9.0000
  27 F= -.11823149E+04 E0= -.11823149E+04  d E =-.118231E+04  mag=     9.0000
  28 F= -.11822177E+04 E0= -.11822177E+04  d E =-.118222E+04  mag=     9.0000
  29 F= -.11823174E+04 E0= -.11823174E+04  d E =-.118232E+04  mag=     9.0000
  30 F= -.11822608E+04 E0= -.11822608E+04  d E =-.118226E+04  mag=     9.0000
  31 F= -.11823175E+04 E0= -.11823175E+04  d E =-.118232E+04  mag=     9.0000
  32 F= -.11822756E+04 E0= -.11822756E+04  d E =-.118228E+04  mag=     9.0000
  33 F= -.11823187E+04 E0= -.11823187E+04  d E =-.118232E+04  mag=     9.0000
  34 F= -.11823069E+04 E0= -.11823069E+04  d E =-.118231E+04  mag=     9.0000
   1 F= -.11823077E+04 E0= -.11823077E+04  d E =-.548631E-11  mag=     9.0000

       N       E                     dE             d eps       ncg     rms          rms(c)
DAV:   1    -0.118230767596E+04   -0.11823E+04   -0.25410E-05   848   0.110E-02    0.174E-02
DAV:   2    -0.118230767529E+04    0.67016E-06   -0.54206E-06   824   0.663E-03    0.156E-02
DAV:   3    -0.118230767545E+04   -0.15653E-06   -0.20811E-06   824   0.353E-03
   1 F= -.11823077E+04 E0= -.11823077E+04  d E =-.548631E-11  mag=     9.0000

  free  energy   TOTEN  =     -1182.30767545 eV
  energy  without entropy=    -1182.30767545  energy(sigma->0) =    -1182.30767545
```

It has 2 holes more than the nominal charges would give. It started from the atoms of charge 0, with that cation's neighbours drawn in. In 36 steps F fell by 3.64 eV, E0 ended at −1182.3077 eV, and the largest force ended at 0.538 eV/Å. The cell's moment is 9.00 μB, against 6.00 without the defect. The relaxation and the second sampling of k took 164 min of wall time on 16 CPU cores.

Its atoms are C 1 to 2, F 3 to 74, Na 75 to 82, Si 83 to 84, Mn 85 to 87, Se 88 to 89, Pt 90 to 92 and Pb 93 to 100. These are the relaxed atoms nearest to the defect, and any others that moved far, with the moments that VASP found in their spheres.

| Atom | From the defect (Å) | Offset x, y, z (Å) | Moved (Å) | Moment (μB) |
|---|---|---|---|---|
| Mn86 (the defect's) | 0.00 | 0.00 0.00 0.00 | 0.36 | 2.92 |
| F64 | 1.79 | 0.18 −1.38 1.13 | 0.24 | 0.02 |
| F61 | 1.80 | −0.12 1.46 −1.05 | 0.51 | 0.02 |
| F21 | 1.81 | −1.71 −0.48 −0.34 | 0.36 | 0.00 |
| F3 | 1.82 | 0.51 −0.97 −1.45 | 0.44 | 0.00 |
| F5 | 1.84 | −0.41 1.05 1.46 | 0.41 | 0.00 |
| F20 | 1.89 | 1.84 0.40 0.20 | 0.74 | −0.01 |
| Na80 | 3.41 | 0.64 1.12 −3.15 | 0.19 | 0.00 |
| Na75 | 3.53 | 1.33 2.08 2.52 | 0.11 | 0.00 |
| F62 | 3.66 | 2.85 −1.22 1.95 | 0.15 | 0.00 |
| F49 | 3.69 | −1.47 0.43 −3.35 | 0.12 | 0.00 |
| Na81 | 3.69 | −0.41 −1.43 3.38 | 0.12 | 0.00 |
| F34 | 3.76 | −0.63 −3.68 −0.44 | 0.16 | 0.00 |
| Pb100 | 3.78 | 3.71 −0.74 −0.14 | 0.28 | 0.00 |
| F32 | 3.99 | 2.28 3.24 0.45 | 0.54 | 0.00 |
| F52 | 4.21 | 3.31 −1.93 −1.75 | 1.10 | 0.00 |
| F43 | 4.52 | 1.82 3.81 −1.61 | 0.32 | 0.00 |
| C2 | 4.81 | 2.72 3.92 −0.62 | 0.36 | 0.00 |
| F12 | 5.28 | 4.62 −2.50 0.58 | 0.83 | 0.00 |
| F70 | 5.95 | 2.86 5.21 −0.30 | 0.39 | 0.00 |
| F58 | 6.73 | −2.60 4.14 4.63 | 0.33 | 0.00 |

VASP's levels round the last filled one were these, in eV.

```
 spin component 1
 k-point     1 :       0.2300    0.2700   -0.3750
  band No.  band energies     occupation
    383      -0.4448      1.00000
    384      -0.4228      1.00000
    385      -0.3899      1.00000
    386      -0.3764      1.00000
    387      -0.3231      1.00000
    388      -0.3047      1.00000
    389       0.9233      0.00000
    390       1.5695      0.00000
    391       1.7299      0.00000
    392       1.7864      0.00000
    393       1.9813      0.00000
    394       2.2103      0.00000
 spin component 2
 k-point     1 :       0.2300    0.2700   -0.3750
  band No.  band energies     occupation
    374      -0.4498      1.00000
    375      -0.4255      1.00000
    376      -0.3907      1.00000
    377      -0.3793      1.00000
    378      -0.3270      1.00000
    379      -0.3087      1.00000
    380       1.0382      0.00000
    381       2.4513      0.00000
    382       2.6133      0.00000
    383       2.7573      0.00000
    384       2.7990      0.00000
    385       2.8258      0.00000
```

The mean potential at the atoms differs from the perfect cell's so that +0.123 eV is added to each, and the perfect cell's highest filled level, −0.242 eV, is taken away. The shares are from VASP's projections on the atoms.

| Spin | Band | Level (eV) | Filling | Atoms spanned | Largest shares |
|---|---|---|---|---|---|
| up | 388 | 0.06 | 1.00 | 4.8 | Pt90 42%, F73 10%, F30 9% |
| up | 389 | 1.29 | 0.00 | 7.7 | Pb100 30%, Mn87 10%, F52 9% |
| up | 390 | 1.94 | 0.00 | 3.7 | Mn87 48%, Mn86 16%, F69 8% |
| up | 391 | 2.10 | 0.00 | 5.2 | Mn86 39%, Mn87 15%, F20 6% |
| down | 379 | 0.06 | 1.00 | 4.3 | Pt90 45%, F73 10%, F30 9% |
| down | 380 | 1.40 | 0.00 | 5.5 | Pb100 38%, F52 12%, F18 10% |

VASP's potentials at the atoms were these, in eV.

```
       1 -61.7567       2 -61.6168       3 -82.4331       4 -82.4345       5 -82.4709
       6 -82.5702       7 -84.6960       8 -82.5134       9 -84.7148      10 -82.6842
      11 -82.7611      12 -82.4353      13 -82.7101      14 -84.6389      15 -82.9965
      16 -81.1834      17 -81.4420      18 -82.8282      19 -82.3769      20 -83.3481
      21 -82.7528      22 -82.5616      23 -82.1304      24 -82.0435      25 -81.8089
      26 -82.2952      27 -83.0219      28 -81.9371      29 -81.8033      30 -82.0347
      31 -82.6928      32 -84.6450      33 -82.1134      34 -84.6403      35 -82.8575
      36 -82.2500      37 -82.1494      38 -82.8699      39 -82.9329      40 -82.4010
      41 -82.7904      42 -82.5453      43 -84.5583      44 -82.7438      45 -84.4941
      46 -82.6040      47 -82.5997      48 -82.5323      49 -82.6460      50 -83.6155
      51 -82.3479      52 -82.7331      53 -81.4958      54 -81.1314      55 -82.6496
      56 -82.9623      57 -83.4851      58 -82.3935      59 -82.5205      60 -82.1376
      61 -81.8551      62 -83.1268      63 -82.4528      64 -81.8585      65 -81.8624
      66 -82.3924      67 -82.3985      68 -84.7090      69 -82.8527      70 -84.5091
      71 -82.5330      72 -84.4155      73 -82.0480      74 -83.4462      75 -51.1880
      76 -50.5428      77 -50.5167      78 -50.4618      79 -50.9692      80 -50.4963
      81 -50.5233      82 -50.3686      83 -91.4189      84 -91.5008      85 -81.4586
      86 -81.5391      87 -81.9130      88 -66.0012      89 -65.0054      90 -80.1258
      91 -80.1650      92 -80.0120      93-101.1777      94-101.4057      95-101.4334
      96-101.1233      97-101.6702      98-101.2585      99-101.8197     100-102.7371
```

F72, 5.1 Å away, lies 1.9 V from the far atoms' median. So the alignment leaves out Se88 and F72. F18, 4.5 Å away, lies 1.6 V from the far atoms' median. So the alignment leaves out Pb94.

The point-charge model gives +0.781 eV for the images. Beyond 5.07 Å the 59 remaining far atoms' potentials differ from the model's by +0.159 V, with a scatter of 0.194 V. So E_corr = 0.781 − (+2)(0.159) = +0.463 eV.

E_defect − E_perfect = −1182.3077 − (−1215.3589) = 33.051 eV.

With the second sampling of k the same atoms gave this.

```
   1 F= -.11822317E+04 E0= -.11822317E+04  d E =-.460841E-49  mag=     9.0000
```

There the difference is −1182.2317 − (−1215.2737) = 33.042 eV. The error bar is √(0.009² + 0.388² + 0.017²), which is rounded to 0.39 eV.

Against the pure elements, with E_F = 0, E_f = 33.051 + (0.463) − (−12.609) + (−51.349) + (+2)(−0.234) = −5.69 ± 0.39 eV. It becomes −5.69 − (−7.56) + (−1.68) = 0.19 eV when fixed by the rival phases.

##### Charge +1

VASP printed this energy after each step of the relaxation, in eV, and then these last iterations.

```
   1 F= -.11806730E+04 E0= -.11806694E+04  d E =-.731613E-02  mag=     9.9969
   1 F= -.11817050E+04 E0= -.11816978E+04  d E =-.118170E+04  mag=     8.3090
   2 F= -.11820906E+04 E0= -.11820837E+04  d E =-.118209E+04  mag=     9.9369
   3 F= -.11821281E+04 E0= -.11821232E+04  d E =-.118213E+04  mag=     9.7933
   4 F= -.11822011E+04 E0= -.11821958E+04  d E =-.118220E+04  mag=     8.7699
   5 F= -.11821960E+04 E0= -.11821906E+04  d E =-.118220E+04  mag=     8.7718
   6 F= -.11822287E+04 E0= -.11822239E+04  d E =-.118223E+04  mag=     8.7411
   7 F= -.11822283E+04 E0= -.11822247E+04  d E =-.118223E+04  mag=     8.5437
   8 F= -.11822421E+04 E0= -.11822402E+04  d E =-.118224E+04  mag=     8.3525
   9 F= -.11822370E+04 E0= -.11822353E+04  d E =-.118224E+04  mag=     8.1649
  10 F= -.11822481E+04 E0= -.11822470E+04  d E =-.118225E+04  mag=     8.1242
  11 F= -.11822510E+04 E0= -.11822497E+04  d E =-.118225E+04  mag=     7.9760
  12 F= -.11822555E+04 E0= -.11822547E+04  d E =-.118226E+04  mag=     7.9369
  13 F= -.11822576E+04 E0= -.11822569E+04  d E =-.118226E+04  mag=     8.0052
  14 F= -.11822586E+04 E0= -.11822574E+04  d E =-.118226E+04  mag=     8.0133
  15 F= -.11822573E+04 E0= -.11822564E+04  d E =-.118226E+04  mag=     7.9722
  16 F= -.11822599E+04 E0= -.11822587E+04  d E =-.118226E+04  mag=     7.9936
  17 F= -.11822596E+04 E0= -.11822584E+04  d E =-.118226E+04  mag=     8.0194
  18 F= -.11822607E+04 E0= -.11822596E+04  d E =-.118226E+04  mag=     8.0050
   1 F= -.11822608E+04 E0= -.11822598E+04  d E =-.198669E-02  mag=     8.0000

       N       E                     dE             d eps       ncg     rms          rms(c)
...
DAV:   6    -0.118226537959E+04    0.18479E-01   -0.11497E-01  1904   0.758E-01    0.885E-01
DAV:   7    -0.118226834758E+04   -0.29680E-02   -0.21116E-02  1792   0.341E-01    0.907E-01
DAV:   8    -0.118226418665E+04    0.41609E-02   -0.21208E-02  1720   0.381E-01    0.827E-01
DAV:   9    -0.118226137523E+04    0.28114E-02   -0.97366E-03  1936   0.309E-01    0.646E-01
DAV:  10    -0.118226084167E+04    0.53356E-03   -0.38226E-03  1816   0.149E-01    0.312E-01
DAV:  11    -0.118226081918E+04    0.22496E-04   -0.81260E-04  1136   0.794E-02
   1 F= -.11822608E+04 E0= -.11822598E+04  d E =-.198669E-02  mag=     8.0000

  free  energy   TOTEN  =     -1182.26081918 eV
  energy  without entropy=    -1182.25883248  energy(sigma->0) =    -1182.25982583
```

It started from the perfect crystal's positions, with the bonds round one or two ions bent to hold the extra charge, slightly shaken. In 20 steps F fell by 1.59 eV, E0 ended at −1182.2598 eV, and the largest force ended at 0.054 eV/Å. The cell's moment is 8.00 μB, against 6.00 without the defect. The relaxation and the second sampling of k took 95 min of wall time on 16 CPU cores.

Its atoms are C 1 to 2, F 3 to 74, Na 75 to 82, Si 83 to 84, Mn 85 to 87, Se 88 to 89, Pt 90 to 92 and Pb 93 to 100. These are the relaxed atoms nearest to the defect, and any others that moved far, with the moments that VASP found in their spheres.

| Atom | From the defect (Å) | Offset x, y, z (Å) | Moved (Å) | Moment (μB) |
|---|---|---|---|---|
| Mn86 (the defect's) | 0.00 | 0.00 0.00 0.00 | 0.05 | 2.92 |
| F64 | 1.80 | 0.27 −1.38 1.13 | 0.13 | 0.01 |
| F61 | 1.80 | −0.27 1.38 −1.13 | 0.20 | 0.02 |
| F20 | 1.82 | 1.63 0.67 0.42 | 0.15 | −0.01 |
| F5 | 1.83 | −0.63 0.96 1.42 | 0.11 | 0.00 |
| F3 | 1.84 | 0.80 −0.91 −1.39 | 0.16 | −0.01 |
| F21 | 1.85 | −1.59 −0.79 −0.50 | 0.15 | 0.00 |
| Na80 | 3.33 | 0.73 0.85 −3.13 | 0.11 | 0.00 |
| Na75 | 3.39 | 1.45 1.83 2.45 | 0.09 | 0.00 |
| F49 | 3.61 | −1.36 0.05 −3.34 | 0.02 | 0.00 |
| Pb100 | 3.64 | 3.50 −0.99 −0.12 | 0.06 | 0.00 |
| F54 | 3.64 | −3.38 0.77 1.13 | 0.09 | −0.10 |
| F14 | 3.76 | −0.37 3.72 0.39 | 0.02 | 0.00 |
| Na81 | 3.79 | −0.26 −1.73 3.36 | 0.11 | 0.00 |

VASP's levels round the last filled one were these, in eV.

```
 spin component 1
 k-point     1 :       0.2300    0.2700   -0.3750
  band No.  band energies     occupation
    383      -0.5656      1.00000
    384      -0.5284      1.00000
    385      -0.4965      1.00000
    386      -0.4709      1.00000
    387      -0.4421      1.00000
    388      -0.3901      0.96883
    389      -0.3374      0.03117
    390       1.7400      0.00000
    391       1.8527      0.00000
    392       1.9562      0.00000
    393       2.0370      0.00000
    394       2.1027      0.00000
 spin component 2
 k-point     1 :       0.2300    0.2700   -0.3750
  band No.  band energies     occupation
    375      -0.6048      1.00000
    376      -0.5592      1.00000
    377      -0.5416      1.00000
    378      -0.5259      1.00000
    379      -0.5067      1.00000
    380      -0.4681      1.00000
    381       2.5220      0.00000
    382       2.5621      0.00000
    383       2.6638      0.00000
    384       2.7973      0.00000
    385       2.8560      0.00000
    386       2.9448      0.00000
```

The mean potential at the atoms differs from the perfect cell's so that +0.085 eV is added to each, and the perfect cell's highest filled level, −0.242 eV, is taken away. The shares are from VASP's projections on the atoms.

| Spin | Band | Level (eV) | Filling | Atoms spanned | Largest shares |
|---|---|---|---|---|---|
| up | 388 | −0.06 | 0.97 | 4.6 | Pt91 43%, F25 11%, F28 11% |
| up | 389 | −0.01 | 0.03 | 15.4 | Pt90 11%, Pb98 11%, Pt92 10% |
| up | 390 | 2.07 | 0.00 | 3.2 | Mn86 53%, Mn85 13%, F3 7% |
| down | 380 | −0.14 | 1.00 | 14 | Pt90 18%, Pt92 10%, Pt91 9% |
| down | 381 | 2.85 | 0.00 | 4.1 | Pt91 44%, Pt92 18%, F39 8% |

The orbital that holds the hole, or part of it, spans 15.4 atoms and lies near the valence band's edge, so the hole has gone to the band. From this start the defect doesn't localise that carrier, so this isn't counted as a charge state of its own. The carrier is taken as free, which leaves out any weaker binding.

##### Charge 0

VASP printed this energy after each step of the relaxation, in eV, and then these last iterations.

```
   1 F= -.11824467E+04 E0= -.11824467E+04  d E =-.231937E-26  mag=     9.0000
   1 F= -.11825314E+04 E0= -.11825314E+04  d E =-.118253E+04  mag=     9.0000
   2 F= -.11825642E+04 E0= -.11825642E+04  d E =-.118256E+04  mag=     9.0000
   3 F= -.11825777E+04 E0= -.11825777E+04  d E =-.118258E+04  mag=     9.0000
   4 F= -.11825963E+04 E0= -.11825963E+04  d E =-.118260E+04  mag=     9.0000
   5 F= -.11826001E+04 E0= -.11826001E+04  d E =-.118260E+04  mag=     9.0000
   6 F= -.11826029E+04 E0= -.11826029E+04  d E =-.118260E+04  mag=     9.0000
   7 F= -.11826035E+04 E0= -.11826035E+04  d E =-.118260E+04  mag=     9.0000
   8 F= -.11826055E+04 E0= -.11826055E+04  d E =-.118261E+04  mag=     9.0000
   9 F= -.11826057E+04 E0= -.11826057E+04  d E =-.118261E+04  mag=     9.0000
  10 F= -.11826063E+04 E0= -.11826063E+04  d E =-.118261E+04  mag=     9.0000
  11 F= -.11826066E+04 E0= -.11826066E+04  d E =-.118261E+04  mag=     9.0000
  12 F= -.11826069E+04 E0= -.11826069E+04  d E =-.118261E+04  mag=     9.0000
  13 F= -.11826068E+04 E0= -.11826068E+04  d E =-.118261E+04  mag=     9.0000
   1 F= -.11826071E+04 E0= -.11826071E+04  d E =-.234213E-20  mag=     9.0000

       N       E                     dE             d eps       ncg     rms          rms(c)
...
DAV:   3    -0.118264393781E+04    0.29349E-01   -0.21519E-02  1824   0.579E-01    0.916E-01
DAV:   4    -0.118260790424E+04    0.36034E-01   -0.83566E-02  1872   0.123E+00    0.349E-01
DAV:   5    -0.118260987054E+04   -0.19663E-02   -0.41773E-02  1960   0.452E-01    0.382E-01
DAV:   6    -0.118260837106E+04    0.14995E-02   -0.38646E-03  1904   0.163E-01    0.250E-01
DAV:   7    -0.118260721832E+04    0.11527E-02   -0.45003E-03  1496   0.183E-01    0.103E-01
DAV:   8    -0.118260709626E+04    0.12206E-03   -0.45535E-04   992   0.753E-02
   1 F= -.11826071E+04 E0= -.11826071E+04  d E =-.234213E-20  mag=     9.0000

  free  energy   TOTEN  =     -1182.60709626 eV
  energy  without entropy=    -1182.60709626  energy(sigma->0) =    -1182.60709626
```

At this charge every ion could keep its nominal one. It started from PET-MAD's structure, slightly shaken. In 15 steps F fell by 0.16 eV, E0 ended at −1182.6071 eV, and the largest force ended at 0.078 eV/Å. The cell's moment is 9.00 μB, against 6.00 without the defect. The relaxation and the second sampling of k took 22 min of wall time on 16 CPU cores.

Its atoms are C 1 to 2, F 3 to 74, Na 75 to 82, Si 83 to 84, Mn 85 to 87, Se 88 to 89, Pt 90 to 92 and Pb 93 to 100. These are the relaxed atoms nearest to the defect, and any others that moved far, with the moments that VASP found in their spheres.

| Atom | From the defect (Å) | Offset x, y, z (Å) | Moved (Å) | Moment (μB) |
|---|---|---|---|---|
| Mn86 (the defect's) | 0.00 | 0.00 0.00 0.00 | 0.05 | 2.93 |
| F64 | 1.80 | 0.26 −1.37 1.15 | 0.10 | 0.01 |
| F61 | 1.81 | −0.24 1.38 −1.14 | 0.20 | 0.02 |
| F20 | 1.82 | 1.63 0.68 0.45 | 0.16 | −0.01 |
| F5 | 1.83 | −0.64 0.97 1.41 | 0.13 | 0.00 |
| F3 | 1.84 | 0.80 −0.92 −1.38 | 0.15 | −0.01 |
| F21 | 1.84 | −1.60 −0.77 −0.49 | 0.14 | 0.00 |
| Na80 | 3.36 | 0.73 0.87 −3.16 | 0.07 | 0.00 |
| Na75 | 3.40 | 1.42 1.83 2.49 | 0.06 | 0.00 |
| F49 | 3.60 | −1.36 0.09 −3.34 | 0.02 | 0.00 |
| Pb100 | 3.64 | 3.50 −0.96 −0.13 | 0.04 | 0.00 |
| F54 | 3.72 | −3.44 0.88 1.11 | 0.12 | 0.00 |
| Na81 | 3.79 | −0.26 −1.63 3.41 | 0.06 | 0.00 |
| Pb93 | 3.81 | −1.07 −2.34 −2.81 | 0.04 | 0.00 |

VASP's levels round the last filled one were these, in eV.

```
 spin component 1
 k-point     1 :       0.2300    0.2700   -0.3750
  band No.  band energies     occupation
    384      -0.4111      1.00000
    385      -0.3917      1.00000
    386      -0.3624      1.00000
    387      -0.3423      1.00000
    388      -0.3232      1.00000
    389      -0.2834      1.00000
    390       1.7504      0.00000
    391       1.9096      0.00000
    392       1.9205      0.00000
    393       2.0768      0.00000
    394       2.0974      0.00000
    395       2.1712      0.00000
 spin component 2
 k-point     1 :       0.2300    0.2700   -0.3750
  band No.  band energies     occupation
    375      -0.4131      1.00000
    376      -0.3958      1.00000
    377      -0.3685      1.00000
    378      -0.3468      1.00000
    379      -0.3263      1.00000
    380      -0.2850      1.00000
    381       2.6506      0.00000
    382       2.7705      0.00000
    383       2.8108      0.00000
    384       2.9701      0.00000
    385       2.9919      0.00000
    386       3.0351      0.00000
```

The mean potential at the atoms differs from the perfect cell's so that +0.047 eV is added to each, and the perfect cell's highest filled level, −0.242 eV, is taken away. The shares are from VASP's projections on the atoms.

| Spin | Band | Level (eV) | Filling | Atoms spanned | Largest shares |
|---|---|---|---|---|---|
| up | 389 | 0.01 | 1.00 | 6.3 | Pt91 30%, Pt90 22%, F25 8% |
| up | 390 | 2.04 | 0.00 | 2.6 | Mn86 60%, F3 8%, F20 8% |
| down | 380 | 0.00 | 1.00 | 6.2 | Pt91 30%, Pt90 22%, F25 8% |
| down | 381 | 2.94 | 0.00 | 3.6 | Pt91 50%, Pt92 12%, F39 8% |

E_defect − E_perfect = −1182.6071 − (−1215.3589) = 32.752 eV.

With the second sampling of k the same atoms gave this.

```
   1 F= -.11825230E+04 E0= -.11825230E+04  d E =-.115556E-12  mag=     9.0000
```

There the difference is −1182.5230 − (−1215.2737) = 32.751 eV. The error bar is √(0.001² + 0.001²), which is rounded to 0.01 eV.

Against the pure elements, with E_F = 0, E_f = 32.752 − (−12.609) + (−51.349) = −5.99 ± 0.01 eV. It becomes −5.99 − (−7.56) + (−1.68) = −0.11 eV when fixed by the rival phases.

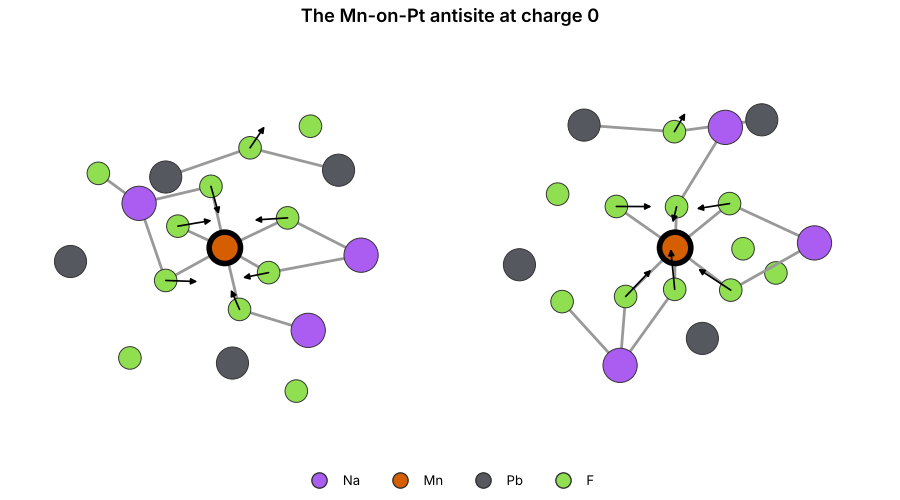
The relaxed atoms within 4.2 Å of the Mn-on-Pt antisite at charge 0, in two views. The defect's own atom has a thick black ring. An arrow starts at an atom's new place and shows the move that brought it there, 6 times enlarged, where that is over 0.1 Å.

##### Charge −1

VASP printed this energy after each step of the relaxation, in eV, and then these last iterations.

```
   1 F= -.11803110E+04 E0= -.11803110E+04  d E =-.743464E-20  mag=     9.9998
   1 F= -.11814767E+04 E0= -.11814767E+04  d E =-.118148E+04  mag=     9.9999
   2 F= -.11814210E+04 E0= -.11814210E+04  d E =-.118142E+04  mag=     9.9998
   3 F= -.11815828E+04 E0= -.11815828E+04  d E =-.118158E+04  mag=     9.9992
   4 F= -.11816155E+04 E0= -.11816155E+04  d E =-.118162E+04  mag=     9.9993
   5 F= -.11816257E+04 E0= -.11816257E+04  d E =-.118163E+04  mag=     9.9995
   6 F= -.11816322E+04 E0= -.11816322E+04  d E =-.118163E+04  mag=     9.9997
   7 F= -.11816361E+04 E0= -.11816361E+04  d E =-.118164E+04  mag=    10.0003
   8 F= -.11816377E+04 E0= -.11816377E+04  d E =-.118164E+04  mag=     9.9997
   9 F= -.11816401E+04 E0= -.11816401E+04  d E =-.118164E+04  mag=    10.0000
  10 F= -.11816415E+04 E0= -.11816415E+04  d E =-.118164E+04  mag=    10.0009
  11 F= -.11816419E+04 E0= -.11816419E+04  d E =-.118164E+04  mag=    10.0000
  12 F= -.11816418E+04 E0= -.11816418E+04  d E =-.118164E+04  mag=    10.0001
  13 F= -.11816431E+04 E0= -.11816431E+04  d E =-.118164E+04  mag=    10.0002
  14 F= -.11816430E+04 E0= -.11816430E+04  d E =-.118164E+04  mag=    10.0002
  15 F= -.11816472E+04 E0= -.11816472E+04  d E =-.118165E+04  mag=     9.9999
  16 F= -.11816442E+04 E0= -.11816442E+04  d E =-.118164E+04  mag=     9.9995
  17 F= -.11816481E+04 E0= -.11816481E+04  d E =-.118165E+04  mag=     9.9999
  18 F= -.11816479E+04 E0= -.11816479E+04  d E =-.118165E+04  mag=     9.9994
   1 F= -.11816497E+04 E0= -.11816497E+04  d E =-.230385E-65  mag=    10.0000

       N       E                     dE             d eps       ncg     rms          rms(c)
...
DAV:   8    -0.118165198495E+04    0.15381E-02   -0.77568E-03  1736   0.274E-01    0.202E-01
DAV:   9    -0.118165089562E+04    0.10893E-02   -0.17445E-03  1824   0.237E-01    0.115E-01
DAV:  10    -0.118165039502E+04    0.50060E-03   -0.13006E-03  1536   0.164E-01    0.743E-02
DAV:  11    -0.118165005348E+04    0.34153E-03   -0.41571E-04   952   0.117E-01    0.542E-02
DAV:  12    -0.118164970973E+04    0.34375E-03   -0.61304E-04  1232   0.175E-01    0.484E-02
DAV:  13    -0.118164974262E+04   -0.32888E-04   -0.11816E-03  1480   0.102E-01
   1 F= -.11816497E+04 E0= -.11816497E+04  d E =-.230385E-65  mag=    10.0000

  free  energy   TOTEN  =     -1181.64974262 eV
  energy  without entropy=    -1181.64974262  energy(sigma->0) =    -1181.64974262
```

It has 1 electron more than the nominal charges would give. It started from the perfect crystal's positions, with the bonds round one or two ions bent to hold the extra charge, slightly shaken. In 20 steps F fell by 1.34 eV, E0 ended at −1181.6497 eV, and the largest force ended at 0.049 eV/Å. The cell's moment is 10.00 μB, against 6.00 without the defect. The relaxation and the second sampling of k took 56 min of wall time on 16 CPU cores.

Its atoms are C 1 to 2, F 3 to 74, Na 75 to 82, Si 83 to 84, Mn 85 to 87, Se 88 to 89, Pt 90 to 92 and Pb 93 to 100. These are the relaxed atoms nearest to the defect, and any others that moved far, with the moments that VASP found in their spheres.

| Atom | From the defect (Å) | Offset x, y, z (Å) | Moved (Å) | Moment (μB) |
|---|---|---|---|---|
| Mn86 (the defect's) | 0.00 | 0.00 0.00 0.00 | 0.16 | 3.81 |
| F64 | 1.83 | 0.28 −1.37 1.18 | 0.21 | −0.01 |
| F61 | 1.83 | −0.26 1.38 −1.17 | 0.22 | −0.01 |
| F5 | 1.98 | −0.42 1.12 1.57 | 0.17 | 0.03 |
| F20 | 1.99 | 1.84 0.67 0.37 | 0.13 | 0.03 |
| F21 | 2.00 | −1.56 −1.04 −0.69 | 0.17 | 0.02 |
| F3 | 2.07 | 0.94 −1.01 −1.53 | 0.04 | 0.03 |
| Na80 | 3.29 | 0.90 0.79 −3.06 | 0.15 | 0.00 |
| F54 | 3.34 | −3.12 0.69 1.00 | 0.14 | 0.00 |
| Na75 | 3.38 | 1.58 1.74 2.44 | 0.14 | 0.00 |
| Pb100 | 3.59 | 3.46 −0.94 −0.13 | 0.24 | 0.00 |
| F49 | 3.62 | −1.21 0.01 −3.41 | 0.09 | 0.00 |
| Pb93 | 3.66 | −0.76 −2.34 −2.70 | 0.25 | 0.00 |
| F14 | 3.75 | −0.24 3.71 0.45 | 0.04 | 0.00 |

VASP's levels round the last filled one were these, in eV.

```
 spin component 1
 k-point     1 :       0.2300    0.2700   -0.3750
  band No.  band energies     occupation
    385      -0.4142      1.00000
    386      -0.3895      1.00000
    387      -0.3614      1.00000
    388      -0.3259      1.00000
    389      -0.3075      1.00000
    390       0.3073      1.00000
    391       1.8554      0.00000
    392       1.9865      0.00000
    393       2.0088      0.00000
    394       2.1127      0.00000
    395       2.6361      0.00000
    396       2.7011      0.00000
 spin component 2
 k-point     1 :       0.2300    0.2700   -0.3750
  band No.  band energies     occupation
    375      -0.4578      1.00000
    376      -0.4189      1.00000
    377      -0.3955      1.00000
    378      -0.3729      1.00000
    379      -0.3259      1.00000
    380      -0.2766      1.00000
    381       2.6170      0.00000
    382       2.7778      0.00000
    383       2.7910      0.00000
    384       2.9346      0.00000
    385       2.9693      0.00000
    386       3.0095      0.00000
```

The mean potential at the atoms differs from the perfect cell's so that +0.017 eV is added to each, and the perfect cell's highest filled level, −0.242 eV, is taken away. The shares are from VASP's projections on the atoms.

| Spin | Band | Level (eV) | Filling | Atoms spanned | Largest shares |
|---|---|---|---|---|---|
| up | 390 | 0.57 | 1.00 | 3.3 | Mn86 51%, F20 12%, F5 10% |
| up | 391 | 2.11 | 0.00 | 2.2 | Mn87 66%, F44 11%, F10 10% |
| down | 380 | −0.02 | 1.00 | 14.1 | Pt90 16%, Pb98 10%, F54 9% |
| down | 381 | 2.88 | 0.00 | 3.8 | Pt91 47%, Pt92 14%, F39 8% |

VASP's potentials at the atoms were these, in eV.

```
       1 -62.0499       2 -62.0611       3 -81.4554       4 -82.5115       5 -81.6158
       6 -82.3161       7 -84.9892       8 -82.4093       9 -84.9176      10 -82.6126
      11 -82.7354      12 -82.6976      13 -82.8165      14 -83.7972      15 -82.7063
      16 -81.1892      17 -81.3251      18 -81.1922      19 -82.5670      20 -81.4128
      21 -81.9757      22 -82.5122      23 -82.2898      24 -82.2153      25 -82.0246
      26 -82.4091      27 -82.6214      28 -81.9751      29 -81.9594      30 -82.3366
      31 -82.6058      32 -84.9988      33 -82.3513      34 -84.9377      35 -82.6083
      36 -82.5405      37 -82.1217      38 -83.0116      39 -82.8900      40 -82.4626
      41 -82.9379      42 -82.6646      43 -85.0034      44 -82.6079      45 -84.9221
      46 -82.4966      47 -82.6048      48 -82.7692      49 -82.7598      50 -83.8395
      51 -82.6890      52 -81.2493      53 -81.1774      54 -81.1024      55 -82.5347
      56 -82.7202      57 -82.6490      58 -82.4550      59 -82.4140      60 -82.2054
      61 -81.4375      62 -82.5194      63 -82.6550      64 -81.4017      65 -81.9758
      66 -82.3162      67 -82.4099      68 -84.9971      69 -82.3591      70 -84.9512
      71 -82.7101      72 -82.4079      73 -82.2642      74 -82.8886      75 -51.0162
      76 -50.7629      77 -50.7031      78 -50.5694      79 -51.1715      80 -50.6825
      81 -50.7184      82 -50.6291      83 -91.5589      84 -91.5830      85 -81.5301
      86 -79.2177      87 -81.6480      88 -65.1895      89 -65.2684      90 -80.0888
      91 -80.0749      92 -80.0995      93-101.3803      94-101.1923      95-101.5306
      96-101.0485      97-101.5373      98-100.9186      99-101.5633     100-101.0314
```

The point-charge model gives +0.195 eV for the images. Beyond 5.07 Å the 60 far atoms' potentials differ from the model's by +0.012 V, with a scatter of 0.097 V. So E_corr = 0.195 − (−1)(0.012) = +0.208 eV.

E_defect − E_perfect = −1181.6497 − (−1215.3589) = 33.709 eV.

With the second sampling of k the same atoms gave this.

```
   1 F= -.11815714E+04 E0= -.11815714E+04  d E =-.533174E-13  mag=     9.9998
```

There the difference is −1181.5714 − (−1215.2737) = 33.702 eV. The error bar is √(0.007² + 0.097² + 0.002²), which is rounded to 0.10 eV.

Against the pure elements, with E_F = 0, E_f = 33.709 + (0.208) − (−12.609) + (−51.349) + (−1)(−0.234) = −4.59 ± 0.10 eV. It becomes −4.59 − (−7.56) + (−1.68) = 1.29 eV when fixed by the rival phases.

##### Its transition levels

Its lowest states cross where E_F = (−4.59 − (−5.99))/1 = 1.40 eV, from 0 to −1.

#### The Mn-on-Pb antisite, on site Pb4

##### Charge +2

VASP printed this energy after each step of the relaxation, in eV, and then these last iterations.

```
   1 F= -.11715832E+04 E0= -.11715768E+04  d E =-.126479E-01  mag=     1.9154
   1 F= -.11724046E+04 E0= -.11723980E+04  d E =-.117240E+04  mag=     1.9300
   2 F= -.11720958E+04 E0= -.11720885E+04  d E =-.117210E+04  mag=     2.1627
   3 F= -.11726284E+04 E0= -.11726209E+04  d E =-.117263E+04  mag=     2.1691
   4 F= -.11727836E+04 E0= -.11727769E+04  d E =-.117278E+04  mag=     2.3507
   5 F= -.11730742E+04 E0= -.11730711E+04  d E =-.117307E+04  mag=     2.9401
   6 F= -.11730496E+04 E0= -.11730486E+04  d E =-.117305E+04  mag=     2.9999
   7 F= -.11732592E+04 E0= -.11732573E+04  d E =-.117326E+04  mag=     3.0000
   8 F= -.11735108E+04 E0= -.11735093E+04  d E =-.117351E+04  mag=     3.0000
   9 F= -.11736409E+04 E0= -.11736383E+04  d E =-.117364E+04  mag=     3.0000
  10 F= -.11737690E+04 E0= -.11737657E+04  d E =-.117377E+04  mag=     3.0000
  11 F= -.11738204E+04 E0= -.11738173E+04  d E =-.117382E+04  mag=     3.0000
  12 F= -.11738981E+04 E0= -.11738944E+04  d E =-.117390E+04  mag=     3.0000
  13 F= -.11738267E+04 E0= -.11738226E+04  d E =-.117383E+04  mag=     3.0000
  14 F= -.11739679E+04 E0= -.11739644E+04  d E =-.117397E+04  mag=     3.0000
  15 F= -.11739700E+04 E0= -.11739669E+04  d E =-.117397E+04  mag=     3.0000
  16 F= -.11740254E+04 E0= -.11740226E+04  d E =-.117403E+04  mag=     3.0000
  17 F= -.11740276E+04 E0= -.11740251E+04  d E =-.117403E+04  mag=     3.0000
  18 F= -.11740557E+04 E0= -.11740534E+04  d E =-.117406E+04  mag=     3.0000
  19 F= -.11735785E+04 E0= -.11735779E+04  d E =-.117358E+04  mag=     2.9991
  20 F= -.11740552E+04 E0= -.11740525E+04  d E =-.117406E+04  mag=     3.0000
  21 F= -.11739444E+04 E0= -.11739439E+04  d E =-.117394E+04  mag=     2.9995
  22 F= -.11740841E+04 E0= -.11740830E+04  d E =-.117408E+04  mag=     2.9998
  23 F= -.11740815E+04 E0= -.11740814E+04  d E =-.117408E+04  mag=     2.9998
  24 F= -.11741035E+04 E0= -.11741033E+04  d E =-.117410E+04  mag=     2.9991
  25 F= -.11741196E+04 E0= -.11741193E+04  d E =-.117412E+04  mag=     2.9993
  26 F= -.11741275E+04 E0= -.11741270E+04  d E =-.117413E+04  mag=     2.9995
  27 F= -.11741335E+04 E0= -.11741329E+04  d E =-.117413E+04  mag=     2.9998
  28 F= -.11741514E+04 E0= -.11741508E+04  d E =-.117415E+04  mag=     2.9999
  29 F= -.11741375E+04 E0= -.11741374E+04  d E =-.117414E+04  mag=     2.9999
  30 F= -.11741705E+04 E0= -.11741704E+04  d E =-.117417E+04  mag=     2.9997
  31 F= -.11741844E+04 E0= -.11741843E+04  d E =-.117418E+04  mag=     3.0000
  32 F= -.11742138E+04 E0= -.11742138E+04  d E =-.117421E+04  mag=     3.0000
  33 F= -.11742558E+04 E0= -.11742558E+04  d E =-.117426E+04  mag=     3.0000
  34 F= -.11743243E+04 E0= -.11743243E+04  d E =-.117432E+04  mag=     3.0000
  35 F= -.11743776E+04 E0= -.11743776E+04  d E =-.117438E+04  mag=     3.0000
  36 F= -.11743707E+04 E0= -.11743707E+04  d E =-.117437E+04  mag=     3.0000
  37 F= -.11744250E+04 E0= -.11744250E+04  d E =-.117443E+04  mag=     3.0000
  38 F= -.11744482E+04 E0= -.11744482E+04  d E =-.117445E+04  mag=     3.0000
  39 F= -.11744711E+04 E0= -.11744711E+04  d E =-.117447E+04  mag=     3.0000
  40 F= -.11744737E+04 E0= -.11744737E+04  d E =-.117447E+04  mag=     3.0000
  41 F= -.11744944E+04 E0= -.11744944E+04  d E =-.117449E+04  mag=     3.0000
  42 F= -.11745005E+04 E0= -.11745005E+04  d E =-.117450E+04  mag=     3.0000
  43 F= -.11745072E+04 E0= -.11745072E+04  d E =-.117451E+04  mag=     3.0000
  44 F= -.11745136E+04 E0= -.11745136E+04  d E =-.117451E+04  mag=     3.0000
  45 F= -.11745167E+04 E0= -.11745167E+04  d E =-.117452E+04  mag=     3.0000
   1 F= -.11745173E+04 E0= -.11745173E+04  d E =-.207757E-15  mag=     3.0000

       N       E                     dE             d eps       ncg     rms          rms(c)
DAV:   1    -0.117451729111E+04   -0.11745E+04   -0.17925E-05   816   0.981E-03    0.120E-02
DAV:   2    -0.117451729062E+04    0.49191E-06   -0.36172E-06   804   0.581E-03    0.109E-02
DAV:   3    -0.117451729081E+04   -0.18650E-06   -0.14777E-06   792   0.306E-03
   1 F= -.11745173E+04 E0= -.11745173E+04  d E =-.207757E-15  mag=     3.0000

  free  energy   TOTEN  =     -1174.51729081 eV
  energy  without entropy=    -1174.51729081  energy(sigma->0) =    -1174.51729081
```

It started from the perfect crystal's positions, slightly shaken. In 47 steps F fell by 2.93 eV, E0 ended at −1174.5173 eV, and the largest force ended at 0.120 eV/Å. The cell's moment is 3.00 μB, against 6.00 without the defect. The relaxation and the second sampling of k took 207 min of wall time on 16 CPU cores.

Its atoms are C 1 to 2, F 3 to 74, Na 75 to 82, Si 83 to 84, Mn 85 to 87, Se 88 to 89, Pt 90 to 93 and Pb 94 to 100. These are the relaxed atoms nearest to the defect, and any others that moved far, with the moments that VASP found in their spheres.

| Atom | From the defect (Å) | Offset x, y, z (Å) | Moved (Å) | Moment (μB) |
|---|---|---|---|---|
| Mn86 (the defect's) | 0.00 | 0.00 0.00 0.00 | 0.78 | −3.83 |
| F16 | 1.79 | −0.43 −1.43 −1.00 | 1.51 | 0.00 |
| F54 | 1.80 | 0.48 1.47 0.92 | 0.41 | 0.00 |
| F21 | 1.99 | 1.91 −0.49 −0.30 | 0.24 | −0.01 |
| F56 | 2.02 | −1.89 0.63 0.35 | 0.61 | −0.01 |
| F63 | 2.06 | 0.14 1.04 −1.78 | 0.30 | −0.01 |
| F26 | 2.07 | −0.43 −1.10 1.71 | 0.86 | −0.02 |
| F46 | 3.59 | 1.50 −0.44 3.24 | 0.37 | 0.01 |
| F67 | 3.61 | −0.74 0.78 3.45 | 0.48 | 0.01 |
| Pt90 | 3.68 | 3.66 0.41 −0.05 | 0.10 | 0.00 |
| Mn85 | 3.69 | −0.22 −0.98 3.55 | 0.51 | 2.91 |
| Pt92 | 3.70 | −3.70 −0.10 0.04 | 0.49 | 0.05 |
| F48 | 3.74 | 0.74 −3.62 0.59 | 0.84 | 0.00 |
| F39 | 3.74 | −3.21 −1.13 −1.55 | 0.52 | 0.05 |
| F28 | 3.96 | −3.40 −1.59 1.25 | 0.54 | 0.00 |
| F38 | 4.01 | −1.66 −3.64 −0.30 | 0.60 | 0.00 |
| Pb96 | 4.12 | −1.38 −2.71 −2.78 | 1.81 | 0.01 |
| F25 | 4.33 | −3.93 1.41 −1.15 | 0.47 | 0.01 |
| F64 | 4.44 | 4.17 −1.07 1.10 | 0.32 | 0.00 |
| Se89 | 4.49 | −0.82 −4.25 1.18 | 0.50 | 0.00 |
| F23 | 4.50 | 0.26 −2.69 3.59 | 0.53 | 0.02 |
| F41 | 4.61 | −4.21 0.91 1.63 | 0.57 | 0.00 |
| F8 | 4.67 | −1.92 −1.47 3.99 | 0.64 | 0.00 |
| Pb94 | 4.82 | 2.96 −2.03 −3.22 | 0.61 | 0.00 |

VASP's levels round the last filled one were these, in eV.

```
 spin component 1
 k-point     1 :       0.2300    0.2700   -0.3750
  band No.  band energies     occupation
    378      -0.6719      1.00000
    379      -0.6123      1.00000
    380      -0.5693      1.00000
    381      -0.5575      1.00000
    382      -0.4741      1.00000
    383      -0.4549      1.00000
    384       1.4579      0.00000
    385       1.6223      0.00000
    386       1.8362      0.00000
    387       1.8667      0.00000
    388       2.1680      0.00000
    389       2.2797      0.00000
 spin component 2
 k-point     1 :       0.2300    0.2700   -0.3750
  band No.  band energies     occupation
    375      -0.6967      1.00000
    376      -0.6614      1.00000
    377      -0.6077      1.00000
    378      -0.5649      1.00000
    379      -0.4534      1.00000
    380      -0.4287      1.00000
    381      -0.1246      0.00000
    382       1.2141      0.00000
    383       2.2480      0.00000
    384       2.3467      0.00000
    385       2.4929      0.00000
    386       2.5125      0.00000
```

The mean potential at the atoms differs from the perfect cell's so that +0.193 eV is added to each, and the perfect cell's highest filled level, −0.242 eV, is taken away. The shares are from VASP's projections on the atoms.

| Spin | Band | Level (eV) | Filling | Atoms spanned | Largest shares |
|---|---|---|---|---|---|
| up | 383 | −0.02 | 1.00 | 3.9 | Pt92 45%, F25 16%, F28 15% |
| up | 384 | 1.89 | 0.00 | 2.2 | Mn85 65%, F33 11%, F26 8% |
| up | 385 | 2.06 | 0.00 | 2.2 | Mn87 65%, F10 8%, F62 8% |
| down | 380 | 0.01 | 1.00 | 3.1 | Pt92 51%, F25 18%, F28 17% |
| down | 381 | 0.31 | 0.00 | 8.3 | Pb97 26%, F52 11%, Pt91 11% |
| down | 382 | 1.65 | 0.00 | 2.6 | Mn86 61%, F16 7%, F54 7% |

The defect, or an ion beside it, has taken one or more electrons from the host, each of which leaves a hole. The orbital that holds the hole, or part of it, spans 8.3 atoms and lies near the valence band's edge, so the hole has gone to the band. From this start the defect doesn't localise that carrier, so this isn't counted as a charge state of its own. The carrier is taken as free, which leaves out any weaker binding.

##### Charge +1

VASP printed this energy after each step of the relaxation, in eV, and then these last iterations.

```
   1 F= -.11711738E+04 E0= -.11711698E+04  d E =-.798336E-02  mag=    -0.0004
   1 F= -.11726417E+04 E0= -.11726348E+04  d E =-.117264E+04  mag=     0.5304
   2 F= -.11730736E+04 E0= -.11730660E+04  d E =-.117307E+04  mag=     1.3881
   3 F= -.11731220E+04 E0= -.11731208E+04  d E =-.117312E+04  mag=     1.7017
   4 F= -.11733560E+04 E0= -.11733554E+04  d E =-.117336E+04  mag=     2.0013
   5 F= -.11735780E+04 E0= -.11735778E+04  d E =-.117358E+04  mag=     1.8444
   6 F= -.11738001E+04 E0= -.11738001E+04  d E =-.117380E+04  mag=     2.0585
   7 F= -.11737540E+04 E0= -.11737540E+04  d E =-.117375E+04  mag=     2.0007
   8 F= -.11739857E+04 E0= -.11739857E+04  d E =-.117399E+04  mag=     1.9756
   9 F= -.11741943E+04 E0= -.11741943E+04  d E =-.117419E+04  mag=     1.9924
  10 F= -.11742671E+04 E0= -.11742671E+04  d E =-.117427E+04  mag=     2.0030
  11 F= -.11743512E+04 E0= -.11743512E+04  d E =-.117435E+04  mag=     1.9980
  12 F= -.11744025E+04 E0= -.11744025E+04  d E =-.117440E+04  mag=     2.0000
  13 F= -.11744268E+04 E0= -.11744268E+04  d E =-.117443E+04  mag=     2.0019
  14 F= -.11744589E+04 E0= -.11744589E+04  d E =-.117446E+04  mag=     2.0010
  15 F= -.11744701E+04 E0= -.11744701E+04  d E =-.117447E+04  mag=     2.0001
  16 F= -.11744885E+04 E0= -.11744885E+04  d E =-.117449E+04  mag=     2.0002
  17 F= -.11744969E+04 E0= -.11744969E+04  d E =-.117450E+04  mag=     2.0006
  18 F= -.11745034E+04 E0= -.11745034E+04  d E =-.117450E+04  mag=     2.0014
  19 F= -.11745054E+04 E0= -.11745054E+04  d E =-.117451E+04  mag=     1.9990
  20 F= -.11745104E+04 E0= -.11745104E+04  d E =-.117451E+04  mag=     2.0002
  21 F= -.11745111E+04 E0= -.11745111E+04  d E =-.117451E+04  mag=     2.0012
  22 F= -.11745152E+04 E0= -.11745152E+04  d E =-.117452E+04  mag=     2.0006
  23 F= -.11745180E+04 E0= -.11745180E+04  d E =-.117452E+04  mag=     1.9994
  24 F= -.11745232E+04 E0= -.11745232E+04  d E =-.117452E+04  mag=     2.0004
  25 F= -.11745251E+04 E0= -.11745251E+04  d E =-.117453E+04  mag=     2.0000
  26 F= -.11745272E+04 E0= -.11745272E+04  d E =-.117453E+04  mag=     2.0005
  27 F= -.11745284E+04 E0= -.11745284E+04  d E =-.117453E+04  mag=     2.0003
  28 F= -.11745321E+04 E0= -.11745321E+04  d E =-.117453E+04  mag=     1.9999
  29 F= -.11745340E+04 E0= -.11745340E+04  d E =-.117453E+04  mag=     2.0004
  30 F= -.11745341E+04 E0= -.11745341E+04  d E =-.117453E+04  mag=     2.0004
  31 F= -.11745538E+04 E0= -.11745538E+04  d E =-.117455E+04  mag=     2.0001
  32 F= -.11745839E+04 E0= -.11745839E+04  d E =-.117458E+04  mag=     2.0003
  33 F= -.11745753E+04 E0= -.11745753E+04  d E =-.117458E+04  mag=     2.0000
  34 F= -.11746115E+04 E0= -.11746115E+04  d E =-.117461E+04  mag=     2.0001
  35 F= -.11746244E+04 E0= -.11746244E+04  d E =-.117462E+04  mag=     2.0001
  36 F= -.11746562E+04 E0= -.11746562E+04  d E =-.117466E+04  mag=     2.0001
  37 F= -.11746851E+04 E0= -.11746851E+04  d E =-.117469E+04  mag=     2.0000
  38 F= -.11747309E+04 E0= -.11747309E+04  d E =-.117473E+04  mag=     2.0000
  39 F= -.11747568E+04 E0= -.11747568E+04  d E =-.117476E+04  mag=     1.9998
  40 F= -.11747777E+04 E0= -.11747777E+04  d E =-.117478E+04  mag=     1.9999
  41 F= -.11747924E+04 E0= -.11747924E+04  d E =-.117479E+04  mag=     2.0000
  42 F= -.11747972E+04 E0= -.11747972E+04  d E =-.117480E+04  mag=     2.0000
  43 F= -.11748031E+04 E0= -.11748031E+04  d E =-.117480E+04  mag=     2.0000
  44 F= -.11748066E+04 E0= -.11748066E+04  d E =-.117481E+04  mag=     2.0000
  45 F= -.11748100E+04 E0= -.11748100E+04  d E =-.117481E+04  mag=     1.9999
   1 F= -.11748112E+04 E0= -.11748112E+04  d E =-.180719E-23  mag=     2.0000

       N       E                     dE             d eps       ncg     rms          rms(c)
...
DAV:   6    -0.117481485768E+04    0.11556E-02   -0.10450E-02  2224   0.229E-01    0.460E-01
DAV:   7    -0.117481271382E+04    0.21439E-02   -0.51737E-03  1576   0.216E-01    0.269E-01
DAV:   8    -0.117481210993E+04    0.60389E-03   -0.32605E-03  2080   0.158E-01    0.151E-01
DAV:   9    -0.117481156323E+04    0.54670E-03   -0.51789E-04  1048   0.143E-01    0.833E-02
DAV:  10    -0.117481138115E+04    0.18208E-03   -0.23360E-03  1536   0.187E-01    0.812E-02
DAV:  11    -0.117481122493E+04    0.15622E-03   -0.56933E-04  1048   0.846E-02
   1 F= -.11748112E+04 E0= -.11748112E+04  d E =-.180719E-23  mag=     2.0000

  free  energy   TOTEN  =     -1174.81122493 eV
  energy  without entropy=    -1174.81122493  energy(sigma->0) =    -1174.81122493
```

It has 1 electron more than the nominal charges would give. It started from the perfect crystal's positions, with the bonds round one or two ions bent to hold the extra charge, slightly shaken. In 47 steps F fell by 3.64 eV, E0 ended at −1174.8112 eV, and the largest force ended at 0.144 eV/Å. The cell's moment is 2.00 μB, against 6.00 without the defect. The relaxation and the second sampling of k took 183 min of wall time on 16 CPU cores.

Its atoms are C 1 to 2, F 3 to 74, Na 75 to 82, Si 83 to 84, Mn 85 to 87, Se 88 to 89, Pt 90 to 93 and Pb 94 to 100. These are the relaxed atoms nearest to the defect, and any others that moved far, with the moments that VASP found in their spheres.

| Atom | From the defect (Å) | Offset x, y, z (Å) | Moved (Å) | Moment (μB) |
|---|---|---|---|---|
| Mn86 (the defect's) | 0.00 | 0.00 0.00 0.00 | 0.81 | −3.83 |
| F16 | 1.79 | −0.41 −1.43 −0.99 | 1.53 | 0.00 |
| F54 | 1.80 | 0.50 1.46 0.93 | 0.44 | 0.00 |
| F21 | 1.99 | 1.89 −0.54 −0.25 | 0.30 | −0.01 |
| F56 | 2.02 | −1.86 0.68 0.35 | 0.55 | −0.01 |
| F63 | 2.07 | 0.17 1.02 −1.80 | 0.33 | −0.01 |
| F26 | 2.10 | −0.47 −1.12 1.71 | 0.83 | −0.01 |
| F46 | 3.56 | 1.48 −0.48 3.21 | 0.36 | 0.01 |
| F67 | 3.60 | −0.76 0.75 3.44 | 0.48 | 0.01 |
| F39 | 3.62 | −3.11 −1.07 −1.52 | 0.40 | 0.00 |
| Pt90 | 3.67 | 3.65 0.36 −0.02 | 0.06 | 0.00 |
| Pt92 | 3.67 | −3.67 −0.05 0.06 | 0.43 | 0.00 |
| Mn85 | 3.69 | −0.24 −1.01 3.54 | 0.51 | 2.91 |
| F48 | 3.72 | 0.75 −3.59 0.63 | 0.76 | 0.00 |
| F28 | 3.94 | −3.39 −1.54 1.28 | 0.48 | 0.00 |
| F38 | 4.03 | −1.66 −3.65 −0.29 | 0.57 | 0.00 |
| Pb96 | 4.16 | −1.41 −2.79 −2.75 | 1.78 | 0.01 |
| F25 | 4.32 | −3.91 1.45 −1.15 | 0.42 | 0.00 |
| Se89 | 4.50 | −0.81 −4.26 1.19 | 0.47 | 0.00 |
| F23 | 4.50 | 0.24 −2.72 3.58 | 0.52 | 0.02 |
| F41 | 4.64 | −4.23 0.96 1.64 | 0.48 | 0.00 |
| F8 | 4.69 | −1.94 −1.50 3.99 | 0.62 | 0.00 |
| Pb94 | 4.80 | 2.92 −2.01 −3.23 | 0.58 | 0.00 |
| F69 | 4.94 | −2.61 −0.99 −4.08 | 0.35 | 0.00 |

VASP's levels round the last filled one were these, in eV.

```
 spin component 1
 k-point     1 :       0.2300    0.2700   -0.3750
  band No.  band energies     occupation
    378      -0.5926      1.00000
    379      -0.5361      1.00000
    380      -0.3802      1.00000
    381      -0.3540      1.00000
    382      -0.3338      1.00000
    383      -0.2364      1.00000
    384       1.4336      0.00000
    385       1.6820      0.00000
    386       1.7660      0.00000
    387       1.8732      0.00000
    388       2.2375      0.00000
    389       2.3182      0.00000
 spin component 2
 k-point     1 :       0.2300    0.2700   -0.3750
  band No.  band energies     occupation
    376      -0.5938      1.00000
    377      -0.5419      1.00000
    378      -0.3806      1.00000
    379      -0.3520      1.00000
    380      -0.3339      1.00000
    381      -0.2388      1.00000
    382       1.2301      0.00000
    383       2.2940      0.00000
    384       2.3980      0.00000
    385       2.5436      0.00000
    386       2.6444      0.00000
    387       2.7011      0.00000
```

The mean potential at the atoms differs from the perfect cell's so that +0.155 eV is added to each, and the perfect cell's highest filled level, −0.242 eV, is taken away. The shares are from VASP's projections on the atoms.

| Spin | Band | Level (eV) | Filling | Atoms spanned | Largest shares |
|---|---|---|---|---|---|
| up | 383 | 0.16 | 1.00 | 5.8 | Pt91 36%, Pt92 11%, F30 9% |
| up | 384 | 1.83 | 0.00 | 2.2 | Mn85 65%, F33 10%, F26 8% |
| up | 385 | 2.08 | 0.00 | 2.2 | Mn87 65%, F62 9%, F69 8% |
| down | 381 | 0.16 | 1.00 | 5.8 | Pt91 36%, Pt92 12%, F30 8% |
| down | 382 | 1.63 | 0.00 | 2.6 | Mn86 61%, F16 8%, F54 7% |

VASP's potentials at the atoms were these, in eV.

```
       1 -61.6421       2 -61.6401       3 -83.1960       4 -82.3599       5 -83.1425
       6 -82.5336       7 -84.4963       8 -82.7053       9 -84.6029      10 -82.6336
      11 -82.6084      12 -82.6489      13 -82.7176      14 -83.8358      15 -82.4410
      16 -82.7117      17 -81.8032      18 -81.3705      19 -82.3312      20 -83.2033
      21 -83.6357      22 -82.2494      23 -82.4250      24 -81.7167      25 -81.7212
      26 -82.9757      27 -82.6402      28 -81.7694      29 -81.7453      30 -81.9239
      31 -82.5514      32 -84.6204      33 -82.8362      34 -84.5522      35 -82.7172
      36 -82.1054      37 -82.8359      38 -82.9627      39 -82.8480      40 -82.6269
      41 -82.7766      42 -82.8989      43 -84.6393      44 -82.6957      45 -84.4096
      46 -82.7792      47 -82.8544      48 -82.4957      49 -82.8712      50 -83.3831
      51 -81.9844      52 -81.4094      53 -81.3873      54 -82.8162      55 -82.6372
      56 -83.6569      57 -83.1711      58 -82.7731      59 -82.4227      60 -82.3041
      61 -82.1964      62 -82.7804      63 -83.0104      64 -82.2306      65 -82.0617
      66 -82.5518      67 -82.6948      68 -84.6453      69 -82.8325      70 -84.5880
      71 -82.8915      72 -82.5784      73 -82.2771      74 -83.0926      75 -51.3206
      76 -50.4235      77 -50.6408      78 -50.2830      79 -51.2173      80 -50.9720
      81 -50.7794      82 -50.5347      83 -91.3269      84 -91.6717      85 -81.9264
      86 -80.5379      87 -81.7747      88 -65.2034      89 -64.9065      90 -80.4195
      91 -80.0481      92 -80.1476      93 -80.3372      94-101.8591      95-101.2708
      96-101.6161      97-101.2047      98-101.4154      99-101.6614     100-101.4686
```

The point-charge model gives +0.195 eV for the images. Beyond 5.07 Å the 57 far atoms' potentials differ from the model's by +0.149 V, with a scatter of 0.245 V. So E_corr = 0.195 − (+1)(0.149) = +0.046 eV.

E_defect − E_perfect = −1174.8112 − (−1215.3589) = 40.548 eV.

With the second sampling of k the same atoms gave this.

```
   1 F= -.11747333E+04 E0= -.11747333E+04  d E =-.991697E-40  mag=     2.0000
```

There the difference is −1174.7333 − (−1215.2737) = 40.540 eV. The error bar is √(0.007² + 0.245² + 0.008²), which is rounded to 0.25 eV.

Against the pure elements, with E_F = 0, E_f = 40.548 + (0.046) − (−12.609) + (−55.900) + (+1)(−0.234) = −2.93 ± 0.25 eV. It becomes −2.93 − (−7.56) + (−4.56) = 0.07 eV when fixed by the rival phases.

##### Charge 0

VASP printed this energy after each step of the relaxation, in eV, and then these last iterations.

```
   1 F= -.11727322E+04 E0= -.11727322E+04  d E =-.291498E-11  mag=     3.0000
   1 F= -.11735687E+04 E0= -.11735687E+04  d E =-.117357E+04  mag=     2.9998
   2 F= -.11738477E+04 E0= -.11738477E+04  d E =-.117385E+04  mag=     2.9999
   3 F= -.11740342E+04 E0= -.11740342E+04  d E =-.117403E+04  mag=     3.0000
   4 F= -.11740921E+04 E0= -.11740921E+04  d E =-.117409E+04  mag=     3.0000
   5 F= -.11741182E+04 E0= -.11741182E+04  d E =-.117412E+04  mag=     3.0000
   6 F= -.11741547E+04 E0= -.11741547E+04  d E =-.117415E+04  mag=     2.9999
   7 F= -.11742096E+04 E0= -.11742096E+04  d E =-.117421E+04  mag=     3.0000
   8 F= -.11742447E+04 E0= -.11742447E+04  d E =-.117424E+04  mag=     3.0000
   9 F= -.11742808E+04 E0= -.11742808E+04  d E =-.117428E+04  mag=     3.0000
  10 F= -.11743022E+04 E0= -.11743022E+04  d E =-.117430E+04  mag=     3.0000
  11 F= -.11743426E+04 E0= -.11743426E+04  d E =-.117434E+04  mag=     3.0000
  12 F= -.11743517E+04 E0= -.11743517E+04  d E =-.117435E+04  mag=     3.0000
  13 F= -.11743613E+04 E0= -.11743613E+04  d E =-.117436E+04  mag=     3.0000
  14 F= -.11743658E+04 E0= -.11743658E+04  d E =-.117437E+04  mag=     3.0000
  15 F= -.11743712E+04 E0= -.11743712E+04  d E =-.117437E+04  mag=     3.0000
  16 F= -.11743725E+04 E0= -.11743725E+04  d E =-.117437E+04  mag=     3.0000
  17 F= -.11743740E+04 E0= -.11743740E+04  d E =-.117437E+04  mag=     3.0000
  18 F= -.11743747E+04 E0= -.11743747E+04  d E =-.117437E+04  mag=     3.0000
   1 F= -.11743770E+04 E0= -.11743770E+04  d E =-.170123E-45  mag=     3.0000

       N       E                     dE             d eps       ncg     rms          rms(c)
...
DAV:   5    -0.117438172427E+04   -0.13481E-01   -0.14905E-01  1680   0.835E-01    0.626E-01
DAV:   6    -0.117437959941E+04    0.21249E-02   -0.14477E-02  2176   0.272E-01    0.445E-01
DAV:   7    -0.117437793193E+04    0.16675E-02   -0.58912E-03  1664   0.230E-01    0.246E-01
DAV:   8    -0.117437746015E+04    0.47178E-03   -0.29919E-03  1680   0.158E-01    0.116E-01
DAV:   9    -0.117437707176E+04    0.38839E-03   -0.70926E-04  1200   0.142E-01    0.560E-02
DAV:  10    -0.117437703570E+04    0.36059E-04   -0.17511E-03  1576   0.142E-01
   1 F= -.11743770E+04 E0= -.11743770E+04  d E =-.170123E-45  mag=     3.0000

  free  energy   TOTEN  =     -1174.37703570 eV
  energy  without entropy=    -1174.37703570  energy(sigma->0) =    -1174.37703570
```

It has 2 electrons more than the nominal charges would give. It started from PET-MAD's structure, with the bonds round one or two ions bent to hold the extra charge, slightly shaken. In 20 steps F fell by 1.64 eV, E0 ended at −1174.3770 eV, and the largest force ended at 0.104 eV/Å. The cell's moment is 3.00 μB, against 6.00 without the defect. The relaxation and the second sampling of k took 53 min of wall time on 16 CPU cores.

Its atoms are C 1 to 2, F 3 to 74, Na 75 to 82, Si 83 to 84, Mn 85 to 87, Se 88 to 89, Pt 90 to 93 and Pb 94 to 100. These are the relaxed atoms nearest to the defect, and any others that moved far, with the moments that VASP found in their spheres.

| Atom | From the defect (Å) | Offset x, y, z (Å) | Moved (Å) | Moment (μB) |
|---|---|---|---|---|
| Mn86 (the defect's) | 0.00 | 0.00 0.00 0.00 | 0.75 | −3.81 |
| F16 | 1.81 | −0.25 −1.42 −1.09 | 1.35 | 0.00 |
| F54 | 1.82 | 0.44 1.49 0.95 | 0.40 | 0.00 |
| F26 | 1.87 | −0.37 −1.05 1.50 | 1.08 | 0.01 |
| F63 | 2.02 | −0.01 1.10 −1.70 | 0.24 | 0.00 |
| F21 | 2.08 | 2.02 −0.31 −0.41 | 0.19 | −0.02 |
| F56 | 2.16 | −1.96 0.79 0.44 | 0.45 | −0.02 |
| F39 | 3.53 | −3.07 −1.03 −1.41 | 0.42 | 0.00 |
| F46 | 3.63 | 1.45 −0.36 3.31 | 0.33 | 0.01 |
| F67 | 3.71 | −0.87 0.82 3.51 | 0.44 | 0.00 |
| Pt92 | 3.71 | −3.70 −0.05 0.18 | 0.48 | −0.01 |
| Pt90 | 3.78 | 3.74 0.49 0.08 | 0.11 | −0.01 |
| F48 | 3.78 | 0.86 −3.59 0.82 | 0.71 | 0.00 |
| Mn85 | 3.81 | −0.33 −0.96 3.67 | 0.40 | 3.81 |
| F28 | 3.89 | −3.30 −1.50 1.42 | 0.56 | 0.00 |
| F38 | 3.91 | −1.49 −3.60 −0.23 | 0.57 | 0.00 |
| Pb96 | 4.11 | −1.41 −2.70 −2.76 | 1.82 | 0.00 |
| F25 | 4.44 | −4.08 1.41 −1.04 | 0.47 | 0.00 |
| Se89 | 4.47 | −0.74 −4.21 1.30 | 0.43 | 0.00 |
| F23 | 4.57 | 0.15 −2.70 3.68 | 0.44 | 0.00 |
| Pb94 | 4.68 | 2.98 −1.89 −3.07 | 0.56 | 0.00 |
| F41 | 4.72 | −4.28 0.93 1.78 | 0.56 | 0.00 |
| F8 | 5.01 | −2.04 −1.47 4.34 | 0.31 | 0.00 |
| F57 | 5.53 | −5.45 −0.88 −0.16 | 0.49 | 0.00 |

VASP's levels round the last filled one were these, in eV.

```
 spin component 1
 k-point     1 :       0.2300    0.2700   -0.3750
  band No.  band energies     occupation
    379      -0.5510      1.00000
    380      -0.4376      1.00000
    381      -0.4010      1.00000
    382      -0.3568      1.00000
    383      -0.3081      1.00000
    384      -0.2807      1.00000
    385       1.6372      0.00000
    386       1.8384      0.00000
    387       2.1870      0.00000
    388       2.3400      0.00000
    389       2.4474      0.00000
    390       2.4717      0.00000
 spin component 2
 k-point     1 :       0.2300    0.2700   -0.3750
  band No.  band energies     occupation
    376      -0.5544      1.00000
    377      -0.5499      1.00000
    378      -0.4352      1.00000
    379      -0.4013      1.00000
    380      -0.3446      1.00000
    381      -0.2933      1.00000
    382       1.5594      0.00000
    383       2.3546      0.00000
    384       2.4679      0.00000
    385       2.4966      0.00000
    386       2.5670      0.00000
    387       2.7093      0.00000
```

The mean potential at the atoms differs from the perfect cell's so that +0.099 eV is added to each, and the perfect cell's highest filled level, −0.242 eV, is taken away. The shares are from VASP's projections on the atoms.

| Spin | Band | Level (eV) | Filling | Atoms spanned | Largest shares |
|---|---|---|---|---|---|
| up | 384 | 0.06 | 1.00 | 9.5 | Mn85 20%, Pt92 16%, Pt91 15% |
| up | 385 | 1.98 | 0.00 | 2.2 | Mn87 65%, F62 10%, F69 8% |
| down | 381 | 0.05 | 1.00 | 6.6 | Pt92 28%, Pt91 22%, F25 9% |
| down | 382 | 1.90 | 0.00 | 2.8 | Mn86 57%, Pt93 11%, F16 6% |

E_defect − E_perfect = −1174.3770 − (−1215.3589) = 40.982 eV.

With the second sampling of k the same atoms gave this.

```
   1 F= -.11742949E+04 E0= -.11742949E+04  d E =-.102014E-12  mag=     2.9998
```

There the difference is −1174.2949 − (−1215.2737) = 40.979 eV. The error bar is √(0.003² + 0.005²), which is rounded to 0.01 eV.

Against the pure elements, with E_F = 0, E_f = 40.982 − (−12.609) + (−55.900) = −2.31 ± 0.01 eV. It becomes −2.31 − (−7.56) + (−4.56) = 0.69 eV when fixed by the rival phases.

##### Charge −1

VASP printed this energy after each step of the relaxation, in eV, and then these last iterations.

```
   1 F= -.11697225E+04 E0= -.11697169E+04  d E =-.111396E-01  mag=     2.0000
   1 F= -.11716508E+04 E0= -.11716452E+04  d E =-.117165E+04  mag=     2.0000
   2 F= -.11717853E+04 E0= -.11717797E+04  d E =-.117179E+04  mag=     2.0000
   3 F= -.11722215E+04 E0= -.11722159E+04  d E =-.117222E+04  mag=     2.0000
   4 F= -.11722641E+04 E0= -.11722585E+04  d E =-.117226E+04  mag=     2.0000
   5 F= -.11723650E+04 E0= -.11723594E+04  d E =-.117236E+04  mag=     2.0000
   6 F= -.11717160E+04 E0= -.11717107E+04  d E =-.117172E+04  mag=     2.0113
   7 F= -.11724326E+04 E0= -.11724273E+04  d E =-.117243E+04  mag=     2.0000
   8 F= -.11726077E+04 E0= -.11726036E+04  d E =-.117261E+04  mag=     2.0000
   9 F= -.11728979E+04 E0= -.11728979E+04  d E =-.117290E+04  mag=     2.0000
  10 F= -.11723373E+04 E0= -.11723373E+04  d E =-.117234E+04  mag=     2.0000
  11 F= -.11730093E+04 E0= -.11730093E+04  d E =-.117301E+04  mag=     2.0000
  12 F= -.11730098E+04 E0= -.11730098E+04  d E =-.117301E+04  mag=     2.0000
  13 F= -.11730555E+04 E0= -.11730555E+04  d E =-.117306E+04  mag=     2.0000
  14 F= -.11730683E+04 E0= -.11730683E+04  d E =-.117307E+04  mag=     2.0000
  15 F= -.11730807E+04 E0= -.11730807E+04  d E =-.117308E+04  mag=     2.0000
  16 F= -.11730860E+04 E0= -.11730860E+04  d E =-.117309E+04  mag=     2.0000
  17 F= -.11730916E+04 E0= -.11730916E+04  d E =-.117309E+04  mag=     2.0000
  18 F= -.11730961E+04 E0= -.11730961E+04  d E =-.117310E+04  mag=     2.0000
  19 F= -.11731019E+04 E0= -.11731019E+04  d E =-.117310E+04  mag=     2.0000
  20 F= -.11731043E+04 E0= -.11731043E+04  d E =-.117310E+04  mag=     2.0000
  21 F= -.11731057E+04 E0= -.11731057E+04  d E =-.117311E+04  mag=     2.0000
  22 F= -.11730877E+04 E0= -.11730877E+04  d E =-.117309E+04  mag=     2.0000
  23 F= -.11731053E+04 E0= -.11731053E+04  d E =-.117311E+04  mag=     2.0000
  24 F= -.11730907E+04 E0= -.11730907E+04  d E =-.117309E+04  mag=     2.0000
  25 F= -.11731086E+04 E0= -.11731086E+04  d E =-.117311E+04  mag=     2.0000
  26 F= -.11731049E+04 E0= -.11731049E+04  d E =-.117310E+04  mag=     2.0000
  27 F= -.11731095E+04 E0= -.11731095E+04  d E =-.117311E+04  mag=     2.0000
   1 F= -.11731099E+04 E0= -.11731099E+04  d E =-.764601E-11  mag=     2.0000

       N       E                     dE             d eps       ncg     rms          rms(c)
DAV:   1    -0.117310992133E+04   -0.11731E+04   -0.59508E-06   816   0.475E-03    0.103E-02
DAV:   2    -0.117310992144E+04   -0.11094E-06   -0.15774E-06   816   0.349E-03    0.975E-03
DAV:   3    -0.117310992153E+04   -0.81578E-07   -0.68687E-07   816   0.183E-03
   1 F= -.11731099E+04 E0= -.11731099E+04  d E =-.764601E-11  mag=     2.0000

  free  energy   TOTEN  =     -1173.10992153 eV
  energy  without entropy=    -1173.10992153  energy(sigma->0) =    -1173.10992153
```

It has 3 electrons more than the nominal charges would give. It started from the perfect crystal's positions, with the bonds round one or two ions bent to hold the extra charge, slightly shaken. In 29 steps F fell by 3.39 eV, E0 ended at −1173.1099 eV, and the largest force ended at 0.207 eV/Å. The cell's moment is 2.00 μB, against 6.00 without the defect. The relaxation and the second sampling of k took 179 min of wall time on 16 CPU cores.

Its atoms are C 1 to 2, F 3 to 74, Na 75 to 82, Si 83 to 84, Mn 85 to 87, Se 88 to 89, Pt 90 to 93 and Pb 94 to 100. These are the relaxed atoms nearest to the defect, and any others that moved far, with the moments that VASP found in their spheres.

| Atom | From the defect (Å) | Offset x, y, z (Å) | Moved (Å) | Moment (μB) |
|---|---|---|---|---|
| Mn86 (the defect's) | 0.00 | 0.00 0.00 0.00 | 0.35 | −4.64 |
| F54 | 2.04 | 0.56 1.67 1.02 | 0.24 | −0.02 |
| F16 | 2.07 | 0.01 −1.53 −1.39 | 0.79 | −0.01 |
| F26 | 2.08 | −0.53 −0.93 1.78 | 0.71 | 0.02 |
| F63 | 2.18 | −0.01 1.25 −1.78 | 0.11 | 0.00 |
| F21 | 2.20 | 2.16 −0.07 −0.41 | 0.04 | −0.01 |
| F56 | 2.31 | −1.90 1.16 0.64 | 0.40 | −0.01 |
| F39 | 3.29 | −2.96 −0.46 −1.34 | 0.24 | 0.00 |
| F38 | 3.32 | −1.56 −2.92 0.23 | 0.15 | 0.00 |
| F48 | 3.39 | 0.92 −3.09 1.05 | 0.49 | 0.00 |
| F46 | 3.69 | 1.55 −0.04 3.34 | 0.27 | 0.02 |
| Pt92 | 3.71 | −3.67 0.51 0.20 | 0.28 | 0.00 |
| Mn85 | 3.82 | −0.27 −0.64 3.76 | 0.32 | 3.80 |
| F67 | 3.85 | −0.80 1.13 3.59 | 0.39 | −0.01 |
| Pb96 | 4.17 | −0.85 −3.52 −2.08 | 0.45 | 0.00 |
| Pb94 | 4.49 | 2.98 −1.50 −3.00 | 0.44 | 0.00 |
| F41 | 4.85 | −4.25 1.52 1.78 | 0.32 | 0.00 |
| F50 | 5.02 | −0.35 −4.98 0.48 | 0.39 | 0.00 |

VASP's levels round the last filled one were these, in eV.

```
 spin component 1
 k-point     1 :       0.2300    0.2700   -0.3750
  band No.  band energies     occupation
    379      -0.4352      1.00000
    380      -0.4140      1.00000
    381      -0.4031      1.00000
    382      -0.3819      1.00000
    383      -0.3257      1.00000
    384       0.2123      1.00000
    385       1.7777      0.00000
    386       1.9498      0.00000
    387       2.4430      0.00000
    388       2.5496      0.00000
    389       2.5946      0.00000
    390       2.7224      0.00000
 spin component 2
 k-point     1 :       0.2300    0.2700   -0.3750
  band No.  band energies     occupation
    377      -0.4026      1.00000
    378      -0.3906      1.00000
    379      -0.3682      1.00000
    380      -0.2958      1.00000
    381      -0.0806      1.00000
    382       0.7048      1.00000
    383       2.5358      0.00000
    384       2.5822      0.00000
    385       2.7085      0.00000
    386       2.7672      0.00000
    387       2.8746      0.00000
    388       2.9111      0.00000
```

The mean potential at the atoms differs from the perfect cell's so that +0.065 eV is added to each, and the perfect cell's highest filled level, −0.242 eV, is taken away. The shares are from VASP's projections on the atoms.

| Spin | Band | Level (eV) | Filling | Atoms spanned | Largest shares |
|---|---|---|---|---|---|
| up | 384 | 0.52 | 1.00 | 2.9 | Mn85 55%, F33 13%, F26 12% |
| up | 385 | 2.09 | 0.00 | 2.2 | Mn87 66%, F44 11%, F10 10% |
| down | 381 | 0.23 | 1.00 | 3 | Mn86 56%, F56 6%, F21 6% |
| down | 382 | 1.01 | 1.00 | 2.2 | Mn86 65%, F54 10%, F16 7% |
| down | 383 | 2.84 | 0.00 | 3.7 | Pt90 50%, F3 8%, Pt91 8% |

VASP's potentials at the atoms were these, in eV.

```
       1 -61.9744       2 -62.0672       3 -83.0311       4 -82.5599       5 -83.0105
       6 -82.6940       7 -84.9092       8 -81.7293       9 -84.8518      10 -82.7097
      11 -82.7530      12 -82.7031      13 -82.8787      14 -83.9179      15 -82.7761
      16 -81.3523      17 -81.5637      18 -81.3358      19 -82.4492      20 -82.9512
      21 -82.7058      22 -82.4707      23 -81.8600      24 -82.1142      25 -81.9436
      26 -81.2737      27 -82.7451      28 -81.8521      29 -81.8745      30 -82.1936
      31 -82.6162      32 -85.0247      33 -81.3498      34 -84.8216      35 -82.6844
      36 -82.3105      37 -82.2055      38 -83.1333      39 -82.7541      40 -82.6220
      41 -82.9174      42 -82.8048      43 -85.0118      44 -82.7548      45 -84.9145
      46 -81.7052      47 -82.7331      48 -82.7377      49 -82.8976      50 -83.6476
      51 -82.4547      52 -81.4582      53 -81.4901      54 -81.0856      55 -82.7153
      56 -82.8774      57 -83.0508      58 -82.5922      59 -82.4186      60 -82.3498
      61 -82.1089      62 -82.6567      63 -82.5435      64 -82.0876      65 -82.1030
      66 -82.3670      67 -82.2744      68 -84.9535      69 -82.4517      70 -84.9522
      71 -82.6592      72 -82.6320      73 -82.3166      74 -83.0572      75 -51.3450
      76 -50.7236      77 -50.5712      78 -50.5816      79 -51.1577      80 -50.7468
      81 -50.6212      82 -50.6604      83 -91.5594      84 -91.7132      85 -79.4487
      86 -77.0056      87 -81.7210      88 -65.3103      89 -65.1716      90 -80.1683
      91 -80.1484      92 -80.0713      93 -80.1109      94-101.3618      95-101.3318
      96-101.6318      97-101.5646      98-100.9872      99-101.7580     100-101.4025
```

Mn85, 3.8 Å away, lies 2.1 V from the far atoms' median, and its moment has gone from 2.92 to 3.80 μB, so it holds a carrier. So the alignment leaves out F33.

The point-charge model gives +0.195 eV for the images. Beyond 5.07 Å the 55 remaining far atoms' potentials differ from the model's by +0.085 V, with a scatter of 0.098 V. So E_corr = 0.195 − (−1)(0.085) = +0.280 eV.

E_defect − E_perfect = −1173.1099 − (−1215.3589) = 42.249 eV.

With the second sampling of k the same atoms gave this.

```
   1 F= -.11730305E+04 E0= -.11730305E+04  d E =-.287303E-24  mag=     2.0000
```

There the difference is −1173.0305 − (−1215.2737) = 42.243 eV. The error bar is √(0.006² + 0.098² + 0.006²), which is rounded to 0.10 eV.

Against the pure elements, with E_F = 0, E_f = 42.249 + (0.280) − (−12.609) + (−55.900) + (−1)(−0.234) = −0.53 ± 0.10 eV. It becomes −0.53 − (−7.56) + (−4.56) = 2.47 eV when fixed by the rival phases.

##### Its transition levels

Its lowest states cross where E_F = (−2.31 − (−2.93))/1 = 0.62 eV, from +1 to 0 and E_F = (−0.53 − (−2.31))/1 = 1.78 eV, from 0 to −1.

#### The Mn-on-C antisite, on site C1

##### Charge +1

VASP printed this energy after each step of the relaxation, in eV, and then these last iterations.

```
   1 F= -.11983753E+04 E0= -.11983753E+04  d E =-.430457E-19  mag=     8.0000
   1 F= -.12167322E+04 E0= -.12167322E+04  d E =-.121673E+04  mag=     7.9814
   1 F= -.12178964E+04 E0= -.12178907E+04  d E =-.112845E-01  mag=     8.9131
   1 F= -.12188543E+04 E0= -.12188492E+04  d E =-.101749E-01  mag=     9.4519
   1 F= -.12188543E+04 E0= -.12188491E+04  d E =-.103046E-01  mag=     9.4561
   1 F= -.12189762E+04 E0= -.12189705E+04  d E =-.121898E+04  mag=     8.9418
   2 F= -.12195317E+04 E0= -.12195264E+04  d E =-.121953E+04  mag=     8.7314
   3 F= -.12197710E+04 E0= -.12197654E+04  d E =-.121977E+04  mag=     9.0616
   4 F= -.12200969E+04 E0= -.12200913E+04  d E =-.122010E+04  mag=     9.0429
   5 F= -.12201947E+04 E0= -.12201890E+04  d E =-.122019E+04  mag=     9.0057
   6 F= -.12203265E+04 E0= -.12203208E+04  d E =-.122033E+04  mag=     8.9518
   7 F= -.12203598E+04 E0= -.12203544E+04  d E =-.122036E+04  mag=     8.8077
   8 F= -.12203551E+04 E0= -.12203496E+04  d E =-.122036E+04  mag=     8.8084
   9 F= -.12204518E+04 E0= -.12204463E+04  d E =-.122045E+04  mag=     8.8484
  10 F= -.12202678E+04 E0= -.12202622E+04  d E =-.122027E+04  mag=     8.9171
  11 F= -.12205217E+04 E0= -.12205161E+04  d E =-.122052E+04  mag=     8.8980
  12 F= -.12205112E+04 E0= -.12205057E+04  d E =-.122051E+04  mag=     8.8320
  13 F= -.12205302E+04 E0= -.12205251E+04  d E =-.122053E+04  mag=     8.6646
  14 F= -.12205753E+04 E0= -.12205701E+04  d E =-.122058E+04  mag=     8.6839
  15 F= -.12206177E+04 E0= -.12206123E+04  d E =-.122062E+04  mag=     8.7539
  16 F= -.12206185E+04 E0= -.12206133E+04  d E =-.122062E+04  mag=     8.6823
  17 F= -.12206714E+04 E0= -.12206662E+04  d E =-.122067E+04  mag=     8.7181
  18 F= -.12206624E+04 E0= -.12206568E+04  d E =-.122066E+04  mag=     8.9088
  19 F= -.12207257E+04 E0= -.12207201E+04  d E =-.122073E+04  mag=     8.9171
  20 F= -.12202676E+04 E0= -.12202621E+04  d E =-.122027E+04  mag=     8.8268
  21 F= -.12207428E+04 E0= -.12207372E+04  d E =-.122074E+04  mag=     8.8673
  22 F= -.12202598E+04 E0= -.12202552E+04  d E =-.122026E+04  mag=     8.2333
  23 F= -.12207334E+04 E0= -.12207291E+04  d E =-.122073E+04  mag=     8.2769
  24 F= -.12205766E+04 E0= -.12205729E+04  d E =-.122058E+04  mag=     8.1326
  25 F= -.12206147E+04 E0= -.12206088E+04  d E =-.122061E+04  mag=     8.2914
  26 F= -.12207502E+04 E0= -.12207453E+04  d E =-.122075E+04  mag=     8.2565
  27 F= -.12207447E+04 E0= -.12207413E+04  d E =-.122074E+04  mag=     8.2045
  28 F= -.12203943E+04 E0= -.12203924E+04  d E =-.122039E+04  mag=     8.1199
  29 F= -.12207440E+04 E0= -.12207409E+04  d E =-.122074E+04  mag=     8.2174
  30 F= -.12207156E+04 E0= -.12207128E+04  d E =-.122072E+04  mag=     8.1603
  31 F= -.12204475E+04 E0= -.12204460E+04  d E =-.122045E+04  mag=     8.0073
  32 F= -.12207410E+04 E0= -.12207384E+04  d E =-.122074E+04  mag=     8.0000
  33 F= -.12207733E+04 E0= -.12207709E+04  d E =-.122077E+04  mag=     8.0000
  34 F= -.12206778E+04 E0= -.12206753E+04  d E =-.122068E+04  mag=     8.0000
  35 F= -.12208532E+04 E0= -.12208503E+04  d E =-.122085E+04  mag=     8.0000
  36 F= -.12209209E+04 E0= -.12209182E+04  d E =-.122092E+04  mag=     8.0000
  37 F= -.12210257E+04 E0= -.12210235E+04  d E =-.122103E+04  mag=     8.0000
  38 F= -.12209676E+04 E0= -.12209672E+04  d E =-.122097E+04  mag=     8.0000
  39 F= -.12211773E+04 E0= -.12211763E+04  d E =-.122118E+04  mag=     8.0000
  40 F= -.12210971E+04 E0= -.12210971E+04  d E =-.122110E+04  mag=     8.0000
  41 F= -.12213040E+04 E0= -.12213032E+04  d E =-.122130E+04  mag=     8.0000
  42 F= -.12212629E+04 E0= -.12212629E+04  d E =-.122126E+04  mag=     8.0000
  43 F= -.12213835E+04 E0= -.12213833E+04  d E =-.122138E+04  mag=     8.0000
  44 F= -.12213637E+04 E0= -.12213636E+04  d E =-.122136E+04  mag=     8.0000
  45 F= -.12214419E+04 E0= -.12214418E+04  d E =-.122144E+04  mag=     8.0000
  46 F= -.12214631E+04 E0= -.12214630E+04  d E =-.122146E+04  mag=     8.0000
  47 F= -.12214950E+04 E0= -.12214949E+04  d E =-.122150E+04  mag=     8.0000
  48 F= -.12215122E+04 E0= -.12215121E+04  d E =-.122151E+04  mag=     8.0000
  49 F= -.12215259E+04 E0= -.12215257E+04  d E =-.122153E+04  mag=     8.0000
  50 F= -.12213698E+04 E0= -.12213686E+04  d E =-.122137E+04  mag=     8.0000
  51 F= -.12215400E+04 E0= -.12215398E+04  d E =-.122154E+04  mag=     8.0000
  52 F= -.12214408E+04 E0= -.12214400E+04  d E =-.122144E+04  mag=     8.0000
  53 F= -.12215496E+04 E0= -.12215492E+04  d E =-.122155E+04  mag=     8.0000
  54 F= -.12215161E+04 E0= -.12215149E+04  d E =-.122152E+04  mag=     8.0000
  55 F= -.12215557E+04 E0= -.12215550E+04  d E =-.122156E+04  mag=     8.0000
  56 F= -.12215052E+04 E0= -.12215040E+04  d E =-.122151E+04  mag=     8.0000
  57 F= -.12215516E+04 E0= -.12215507E+04  d E =-.122155E+04  mag=     8.0000
  58 F= -.12215521E+04 E0= -.12215508E+04  d E =-.122155E+04  mag=     8.0000
  59 F= -.12208900E+04 E0= -.12208871E+04  d E =-.122089E+04  mag=     8.0000
   1 F= -.12215605E+04 E0= -.12215595E+04  d E =-.209155E-02  mag=     8.0000

       N       E                     dE             d eps       ncg     rms          rms(c)
DAV:   1    -0.122156050948E+04   -0.12216E+04   -0.82513E-04   915   0.108E-01    0.185E-01
DAV:   2    -0.122156050606E+04    0.34153E-05   -0.29332E-04   900   0.494E-02    0.162E-01
DAV:   3    -0.122156051273E+04   -0.66689E-05   -0.10184E-04   870   0.293E-02
   1 F= -.12215605E+04 E0= -.12215595E+04  d E =-.209155E-02  mag=     8.0000

  free  energy   TOTEN  =     -1221.56051273 eV
  energy  without entropy=    -1221.55842118  energy(sigma->0) =    -1221.55946696
```

It started from the perfect crystal's positions, with the bonds round one or two ions bent to hold the extra charge, slightly shaken. In 65 steps F fell by 23.19 eV, E0 ended at −1221.5595 eV, and the largest force ended at 0.280 eV/Å. The cell's moment is 8.00 μB, against 6.00 without the defect. The last 61 of those steps, a run of their own, and the second sampling of k took 111 min of wall time on 60 CPU cores.

Its atoms are C 1, F 2 to 73, Na 74 to 81, Si 82 to 83, Mn 84 to 86, Se 87 to 88, Pt 89 to 92 and Pb 93 to 100. These are the relaxed atoms nearest to the defect, and any others that moved far, with the moments that VASP found in their spheres.

| Atom | From the defect (Å) | Offset x, y, z (Å) | Moved (Å) | Moment (μB) |
|---|---|---|---|---|
| Mn84 (the defect's) | 0.00 | 0.00 0.00 0.00 | 1.11 | 2.92 |
| F67 | 1.77 | −1.34 0.18 1.14 | 0.43 | 0.02 |
| F6 | 1.77 | −1.05 −0.67 −1.26 | 1.38 | 0.01 |
| F8 | 1.82 | 1.46 −0.20 −1.07 | 1.17 | 0.01 |
| F33 | 1.82 | −0.27 1.70 −0.62 | 0.55 | 0.00 |
| F53 | 1.88 | 0.41 −1.67 0.77 | 0.85 | −0.01 |
| F71 | 1.95 | 1.20 0.61 1.40 | 0.41 | −0.01 |
| F55 | 3.30 | −1.82 −2.66 0.72 | 0.29 | −0.01 |
| F73 | 3.58 | 2.41 2.64 0.15 | 0.26 | −0.01 |
| F62 | 3.60 | 0.12 −2.92 −2.09 | 0.34 | −0.01 |
| Na78 | 3.61 | −2.19 −1.30 2.55 | 0.12 | 0.00 |
| F13 | 3.65 | 3.57 0.58 0.47 | 0.09 | 0.00 |
| Pb98 | 3.72 | 1.49 −1.58 3.02 | 0.08 | 0.00 |
| F39 | 3.73 | −0.57 −0.20 3.69 | 0.16 | 0.00 |
| F65 | 4.10 | 1.49 −0.94 −3.71 | 0.32 | 0.00 |
| Pb93 | 4.27 | −0.94 3.32 −2.51 | 0.51 | 0.00 |
| Na75 | 4.47 | −2.49 −2.27 −2.93 | 0.45 | 0.00 |
| F2 | 5.12 | 0.81 4.89 −1.27 | 0.30 | −0.02 |
| F48 | 5.39 | 2.56 −3.45 −3.26 | 0.31 | −0.02 |
| Na79 | 6.19 | 4.54 −2.40 −3.45 | 0.33 | 0.00 |

VASP's levels round the last filled one were these, in eV.

```
 spin component 1
 k-point     1 :       0.2300    0.2700   -0.3750
  band No.  band energies     occupation
    386      -0.3659      1.00000
    387      -0.3450      1.00000
    388      -0.3163      1.00000
    389      -0.2983      1.00000
    390      -0.2407      0.99985
    391      -0.2157      0.96706
    392      -0.1637      0.03309
    393       1.9687      0.00000
    394       2.0582      0.00000
    395       2.0645      0.00000
    396       2.1115      0.00000
    397       2.1922      0.00000
 spin component 2
 k-point     1 :       0.2300    0.2700   -0.3750
  band No.  band energies     occupation
    378      -0.3880      1.00000
    379      -0.3685      1.00000
    380      -0.3595      1.00000
    381      -0.3515      1.00000
    382      -0.3416      1.00000
    383      -0.3047      1.00000
    384       2.5901      0.00000
    385       2.6289      0.00000
    386       2.7061      0.00000
    387       2.7807      0.00000
    388       2.9015      0.00000
    389       3.0556      0.00000
```

The mean potential at the atoms differs from the perfect cell's so that −0.067 eV is added to each, and the perfect cell's highest filled level, −0.242 eV, is taken away. The shares are from VASP's projections on the atoms.

| Spin | Band | Level (eV) | Filling | Atoms spanned | Largest shares |
|---|---|---|---|---|---|
| up | 391 | −0.04 | 0.97 | 4.2 | Pt91 45%, F24 13%, F27 10% |
| up | 392 | 0.01 | 0.03 | 17.8 | Pt92 12%, Pb100 10%, F17 8% |
| down | 383 | −0.13 | 1.00 | 3.4 | Pt89 49%, F60 15%, F63 13% |
| down | 384 | 2.76 | 0.00 | 4.9 | Pt89 31%, Pt90 30%, F2 5% |

The orbital that holds the hole, or part of it, spans 17.8 atoms and lies near the valence band's edge, so the hole has gone to the band. From this start the defect doesn't localise that carrier, so this isn't counted as a charge state of its own. The carrier is taken as free, which leaves out any weaker binding.

##### Charge 0

VASP printed this energy after each step of the relaxation, in eV, and then these last iterations.

```
   1 F= -.12202687E+04 E0= -.12202687E+04  d E =-.138624E-45  mag=     9.0000
   1 F= -.12207397E+04 E0= -.12207397E+04  d E =-.122074E+04  mag=     9.0001
   2 F= -.12208516E+04 E0= -.12208516E+04  d E =-.122085E+04  mag=     9.0001
   3 F= -.12209234E+04 E0= -.12209234E+04  d E =-.122092E+04  mag=     9.0004
   4 F= -.12209710E+04 E0= -.12209710E+04  d E =-.122097E+04  mag=     9.0004
   5 F= -.12210058E+04 E0= -.12210058E+04  d E =-.122101E+04  mag=     8.9998
   6 F= -.12210265E+04 E0= -.12210265E+04  d E =-.122103E+04  mag=     9.0000
   7 F= -.12210395E+04 E0= -.12210395E+04  d E =-.122104E+04  mag=     9.0000
   8 F= -.12210598E+04 E0= -.12210598E+04  d E =-.122106E+04  mag=     8.9999
   9 F= -.12210919E+04 E0= -.12210919E+04  d E =-.122109E+04  mag=     8.9998
  10 F= -.12211697E+04 E0= -.12211697E+04  d E =-.122117E+04  mag=     9.0000
  11 F= -.12212778E+04 E0= -.12212778E+04  d E =-.122128E+04  mag=     9.0000
  12 F= -.12213450E+04 E0= -.12213450E+04  d E =-.122134E+04  mag=     8.9998
  13 F= -.12214769E+04 E0= -.12214769E+04  d E =-.122148E+04  mag=     8.9999
  14 F= -.12216261E+04 E0= -.12216261E+04  d E =-.122163E+04  mag=     9.0000
  15 F= -.12216886E+04 E0= -.12216886E+04  d E =-.122169E+04  mag=     9.0000
  16 F= -.12217367E+04 E0= -.12217367E+04  d E =-.122174E+04  mag=     9.0000
  17 F= -.12217302E+04 E0= -.12217302E+04  d E =-.122173E+04  mag=     9.0000
  18 F= -.12217251E+04 E0= -.12217251E+04  d E =-.122173E+04  mag=     9.0001
  19 F= -.12217565E+04 E0= -.12217565E+04  d E =-.122176E+04  mag=     9.0000
  20 F= -.12217714E+04 E0= -.12217714E+04  d E =-.122177E+04  mag=     9.0000
  21 F= -.12217746E+04 E0= -.12217746E+04  d E =-.122177E+04  mag=     9.0000
  22 F= -.12217780E+04 E0= -.12217780E+04  d E =-.122178E+04  mag=     9.0001
  23 F= -.12217783E+04 E0= -.12217783E+04  d E =-.122178E+04  mag=     8.9999
   1 F= -.12217807E+04 E0= -.12217807E+04  d E =-.442509E-22  mag=     9.0000
   1 F= -.12217736E+04 E0= -.12217736E+04  d E =-.717421E-23  mag=     9.0000
   1 F= -.12217828E+04 E0= -.12217828E+04  d E =-.219692E-28  mag=     9.0000

       N       E                     dE             d eps       ncg     rms          rms(c)
...
DAV:   7    -0.122178951879E+04    0.15496E-01   -0.55290E-02  1832   0.692E-01    0.408E-01
DAV:   8    -0.122178871056E+04    0.80824E-03   -0.14438E-02  2176   0.297E-01    0.295E-01
DAV:   9    -0.122178553722E+04    0.31733E-02   -0.52778E-03  2192   0.353E-01    0.204E-01
DAV:  10    -0.122178299492E+04    0.25423E-02   -0.76063E-03  2464   0.459E-01    0.157E-01
DAV:  11    -0.122178262689E+04    0.36802E-03   -0.50270E-03  2032   0.230E-01    0.104E-01
DAV:  12    -0.122178277927E+04   -0.15238E-03   -0.16002E-03  1672   0.937E-02
   1 F= -.12217828E+04 E0= -.12217828E+04  d E =-.219692E-28  mag=     9.0000

  free  energy   TOTEN  =     -1221.78277927 eV
  energy  without entropy=    -1221.78277927  energy(sigma->0) =    -1221.78277927
```

At this charge every ion could keep its nominal one. It started from PET-MAD's structure, slightly shaken. In 27 steps F fell by 1.51 eV, E0 ended at −1221.7828 eV, and the largest force ended at 0.091 eV/Å. The cell's moment is 9.00 μB, against 6.00 without the defect. The relaxation and the second sampling of k took 84 min of wall time on 16 CPU cores.

Its atoms are C 1, F 2 to 73, Na 74 to 81, Si 82 to 83, Mn 84 to 86, Se 87 to 88, Pt 89 to 92 and Pb 93 to 100. These are the relaxed atoms nearest to the defect, and any others that moved far, with the moments that VASP found in their spheres.

| Atom | From the defect (Å) | Offset x, y, z (Å) | Moved (Å) | Moment (μB) |
|---|---|---|---|---|
| Mn84 (the defect's) | 0.00 | 0.00 0.00 0.00 | 1.10 | 2.91 |
| F6 | 1.76 | −1.06 −0.62 −1.27 | 1.32 | 0.01 |
| F67 | 1.77 | −1.34 0.13 1.16 | 0.51 | 0.02 |
| F33 | 1.81 | −0.28 1.70 −0.55 | 0.46 | 0.00 |
| F8 | 1.82 | 1.45 −0.15 −1.08 | 1.10 | 0.01 |
| F53 | 1.89 | 0.45 −1.70 0.70 | 0.83 | 0.00 |
| F71 | 1.95 | 1.22 0.57 1.41 | 0.40 | 0.00 |
| F55 | 3.29 | −1.81 −2.66 0.68 | 0.30 | 0.00 |
| F62 | 3.53 | 0.30 −2.85 −2.06 | 0.21 | 0.00 |
| F73 | 3.56 | 2.46 2.58 0.13 | 0.22 | 0.00 |
| Na78 | 3.63 | −2.19 −1.35 2.56 | 0.09 | 0.00 |
| F13 | 3.67 | 3.61 0.52 0.47 | 0.12 | 0.00 |
| Pb98 | 3.69 | 1.53 −1.57 2.97 | 0.08 | 0.00 |
| F39 | 3.70 | −0.55 −0.23 3.65 | 0.19 | 0.00 |
| F65 | 4.18 | 1.55 −0.89 −3.77 | 0.31 | 0.00 |
| Pb93 | 4.35 | −0.97 3.40 −2.55 | 0.44 | 0.00 |
| Na75 | 4.61 | −2.58 −2.31 −3.04 | 0.30 | 0.00 |

VASP's levels round the last filled one were these, in eV.

```
 spin component 1
 k-point     1 :       0.2300    0.2700   -0.3750
  band No.  band energies     occupation
    387      -0.2739      1.00000
    388      -0.2303      1.00000
    389      -0.1692      1.00000
    390      -0.1157      1.00000
    391      -0.0883      1.00000
    392      -0.0780      1.00000
    393       2.0275      0.00000
    394       2.0371      0.00000
    395       2.0984      0.00000
    396       2.1328      0.00000
    397       2.1723      0.00000
    398       2.5824      0.00000
 spin component 2
 k-point     1 :       0.2300    0.2700   -0.3750
  band No.  band energies     occupation
    378      -0.2764      1.00000
    379      -0.2322      1.00000
    380      -0.1765      1.00000
    381      -0.1209      1.00000
    382      -0.0912      1.00000
    383      -0.0801      1.00000
    384       2.6379      0.00000
    385       2.7799      0.00000
    386       2.8048      0.00000
    387       2.9873      0.00000
    388       3.0222      0.00000
    389       3.0592      0.00000
```

The mean potential at the atoms differs from the perfect cell's so that −0.108 eV is added to each, and the perfect cell's highest filled level, −0.242 eV, is taken away. The shares are from VASP's projections on the atoms.

| Spin | Band | Level (eV) | Filling | Atoms spanned | Largest shares |
|---|---|---|---|---|---|
| up | 392 | 0.06 | 1.00 | 3.9 | Pt92 47%, F36 12%, Pt91 8% |
| up | 393 | 2.16 | 0.00 | 2.4 | Mn85 63%, F7 11%, F45 9% |
| down | 383 | 0.05 | 1.00 | 3.5 | Pt92 50%, F36 13%, F65 8% |
| down | 384 | 2.77 | 0.00 | 3.4 | Pt89 51%, Pt90 11%, F2 8% |

E_defect − E_perfect = −1221.7828 − (−1215.3589) = −6.424 eV.

With the second sampling of k the same atoms gave this.

```
   1 F= -.12217011E+04 E0= -.12217011E+04  d E =-.627644E-43  mag=     9.0000
```

There the difference is −1221.7011 − (−1215.2737) = −6.427 eV. The error bar is √(0.003² + 0.005²), which is rounded to 0.01 eV.

Against the pure elements, with E_F = 0, E_f = −6.424 − (−12.609) + (−9.865) = −3.68 ± 0.01 eV. It becomes −3.68 − (−7.56) + (−3.22) = 0.66 eV when fixed by the rival phases.

##### Charge −1

VASP printed this energy after each step of the relaxation, in eV, and then these last iterations.

```
   1 F= -.12080480E+04 E0= -.12080434E+04  d E =-.928287E-02  mag=    10.0000
   1 F= -.12161757E+04 E0= -.12161701E+04  d E =-.121618E+04  mag=    10.0000
   2 F= -.12179041E+04 E0= -.12179003E+04  d E =-.121790E+04  mag=    10.0000
   3 F= -.12184838E+04 E0= -.12184838E+04  d E =-.121848E+04  mag=    10.0000
   4 F= -.12193759E+04 E0= -.12193759E+04  d E =-.121938E+04  mag=    10.0000
   5 F= -.12197029E+04 E0= -.12197029E+04  d E =-.121970E+04  mag=    10.0000
   6 F= -.12199408E+04 E0= -.12199408E+04  d E =-.121994E+04  mag=    10.0000
   7 F= -.12200438E+04 E0= -.12200438E+04  d E =-.122004E+04  mag=    10.0000
   8 F= -.12201201E+04 E0= -.12201201E+04  d E =-.122012E+04  mag=    10.0000
   9 F= -.12201780E+04 E0= -.12201780E+04  d E =-.122018E+04  mag=    10.0000
  10 F= -.12202100E+04 E0= -.12202100E+04  d E =-.122021E+04  mag=    10.0000
  11 F= -.12201931E+04 E0= -.12201931E+04  d E =-.122019E+04  mag=    10.0000
  12 F= -.12202546E+04 E0= -.12202546E+04  d E =-.122025E+04  mag=    10.0000
  13 F= -.12202726E+04 E0= -.12202726E+04  d E =-.122027E+04  mag=    10.0000
  14 F= -.12202883E+04 E0= -.12202883E+04  d E =-.122029E+04  mag=    10.0000
  15 F= -.12203001E+04 E0= -.12203001E+04  d E =-.122030E+04  mag=    10.0000
  16 F= -.12202790E+04 E0= -.12202790E+04  d E =-.122028E+04  mag=    10.0000
  17 F= -.12203106E+04 E0= -.12203106E+04  d E =-.122031E+04  mag=    10.0000
  18 F= -.12203170E+04 E0= -.12203170E+04  d E =-.122032E+04  mag=    10.0000
  19 F= -.12203278E+04 E0= -.12203278E+04  d E =-.122033E+04  mag=    10.0000
  20 F= -.12203348E+04 E0= -.12203348E+04  d E =-.122033E+04  mag=    10.0000
  21 F= -.12202977E+04 E0= -.12202977E+04  d E =-.122030E+04  mag=    10.0000
  22 F= -.12203391E+04 E0= -.12203391E+04  d E =-.122034E+04  mag=    10.0000
  23 F= -.12203168E+04 E0= -.12203168E+04  d E =-.122032E+04  mag=    10.0000
  24 F= -.12203433E+04 E0= -.12203433E+04  d E =-.122034E+04  mag=    10.0000
  25 F= -.12203459E+04 E0= -.12203459E+04  d E =-.122035E+04  mag=    10.0000
  26 F= -.12203500E+04 E0= -.12203500E+04  d E =-.122035E+04  mag=    10.0000
  27 F= -.12203459E+04 E0= -.12203459E+04  d E =-.122035E+04  mag=    10.0000
  28 F= -.12203519E+04 E0= -.12203519E+04  d E =-.122035E+04  mag=    10.0000
   1 F= -.12203528E+04 E0= -.12203528E+04  d E =-.216976E-15  mag=    10.0000

       N       E                     dE             d eps       ncg     rms          rms(c)
DAV:   1    -0.122035281589E+04   -0.12204E+04   -0.15623E-04   832   0.309E-02    0.107E-02
DAV:   2    -0.122035282213E+04   -0.62435E-05   -0.36464E-05   832   0.206E-02    0.980E-03
DAV:   3    -0.122035282314E+04   -0.10056E-05   -0.14926E-05   832   0.109E-02
   1 F= -.12203528E+04 E0= -.12203528E+04  d E =-.216976E-15  mag=    10.0000

  free  energy   TOTEN  =     -1220.35282314 eV
  energy  without entropy=    -1220.35282314  energy(sigma->0) =    -1220.35282314
```

It has 1 electron more than the nominal charges would give. It started from the perfect crystal's positions, with the bonds round one or two ions bent to hold the extra charge, slightly shaken. In 30 steps F fell by 12.30 eV, E0 ended at −1220.3528 eV, and the largest force ended at 0.127 eV/Å. The cell's moment is 10.00 μB, against 6.00 without the defect. The relaxation and the second sampling of k took 192 min of wall time on 16 CPU cores.

Its atoms are C 1, F 2 to 73, Na 74 to 81, Si 82 to 83, Mn 84 to 86, Se 87 to 88, Pt 89 to 92 and Pb 93 to 100. These are the relaxed atoms nearest to the defect, and any others that moved far, with the moments that VASP found in their spheres.

| Atom | From the defect (Å) | Offset x, y, z (Å) | Moved (Å) | Moment (μB) |
|---|---|---|---|---|
| Mn84 (the defect's) | 0.00 | 0.00 0.00 0.00 | 0.15 | 3.77 |
| F67 | 1.80 | −0.25 −0.54 1.70 | 0.56 | 0.03 |
| F6 | 1.84 | −0.83 0.04 −1.64 | 0.83 | 0.01 |
| F8 | 1.84 | 1.49 −0.99 −0.45 | 0.63 | 0.03 |
| F33 | 1.84 | −0.35 1.80 0.19 | 0.69 | 0.02 |
| F16 | 2.95 | 1.50 1.28 −2.19 | 0.25 | 0.00 |
| F71 | 3.17 | 2.33 −0.31 2.13 | 0.18 | 0.00 |
| F49 | 3.26 | −3.12 −0.14 0.94 | 0.23 | 0.00 |
| F55 | 3.36 | −1.21 −3.03 0.82 | 0.24 | 0.00 |
| F73 | 3.39 | 2.88 1.66 0.65 | 0.10 | 0.00 |
| Pb93 | 3.46 | −0.56 2.70 −2.09 | 0.31 | 0.00 |
| F47 | 3.62 | −2.42 1.92 1.88 | 0.18 | 0.00 |
| Pb99 | 3.73 | 3.39 0.18 −1.54 | 0.47 | 0.00 |
| F53 | 3.83 | 1.22 −3.22 1.66 | 0.15 | 0.00 |

VASP's levels round the last filled one were these, in eV.

```
 spin component 1
 k-point     1 :       0.2300    0.2700   -0.3750
  band No.  band energies     occupation
    388      -0.3582      1.00000
    389      -0.3246      1.00000
    390      -0.2816      1.00000
    391      -0.2434      1.00000
    392      -0.2202      1.00000
    393      -0.1668      1.00000
    394       2.0005      0.00000
    395       2.1580      0.00000
    396       2.1615      0.00000
    397       2.1814      0.00000
    398       2.2545      0.00000
    399       2.6691      0.00000
 spin component 2
 k-point     1 :       0.2300    0.2700   -0.3750
  band No.  band energies     occupation
    378      -0.3627      1.00000
    379      -0.3362      1.00000
    380      -0.2856      1.00000
    381      -0.2534      1.00000
    382      -0.2348      1.00000
    383      -0.1737      1.00000
    384       2.6474      0.00000
    385       2.6937      0.00000
    386       2.8415      0.00000
    387       2.9146      0.00000
    388       2.9784      0.00000
    389       2.9950      0.00000
```

The mean potential at the atoms differs from the perfect cell's so that −0.149 eV is added to each, and the perfect cell's highest filled level, −0.242 eV, is taken away. The shares are from VASP's projections on the atoms.

| Spin | Band | Level (eV) | Filling | Atoms spanned | Largest shares |
|---|---|---|---|---|---|
| up | 393 | −0.07 | 1.00 | 5 | Pt92 42%, F36 9%, F48 7% |
| up | 394 | 2.09 | 0.00 | 2.2 | Mn86 66%, F43 11%, F9 10% |
| down | 383 | −0.08 | 1.00 | 4.9 | Pt92 42%, F36 8%, F48 7% |
| down | 384 | 2.74 | 0.00 | 2.7 | Pt91 58%, F38 9%, F55 9% |

VASP's potentials at the atoms were these, in eV.

```
       1 -61.8401       2 -82.7641       3 -82.5173       4 -82.8097       5 -82.4441
       6 -81.8506       7 -82.1959       8 -81.7517       9 -82.4486      10 -82.5653
      11 -82.5302      12 -82.7204      13 -83.7591      14 -82.6942      15 -81.3864
      16 -81.1591      17 -81.0719      18 -82.2899      19 -82.6748      20 -82.6950
      21 -82.3339      22 -82.1733      23 -82.0765      24 -82.0517      25 -82.2551
      26 -82.5829      27 -82.0499      28 -81.8680      29 -82.2357      30 -82.4807
      31 -84.7698      32 -82.0801      33 -81.7887      34 -82.6223      35 -82.3614
      36 -81.9028      37 -82.8004      38 -82.8391      39 -82.4028      40 -82.8785
      41 -82.5040      42 -84.7771      43 -82.4292      44 -84.7113      45 -82.3459
      46 -82.5895      47 -82.6453      48 -82.4534      49 -83.7022      50 -82.6301
      51 -80.8002      52 -81.0304      53 -81.1685      54 -82.2974      55 -82.8111
      56 -82.8408      57 -82.3912      58 -82.2754      59 -82.1564      60 -82.1197
      61 -82.3737      62 -82.4282      63 -81.9431      64 -81.8293      65 -82.2810
      66 -82.3756      67 -81.5131      68 -82.1707      69 -84.7543      70 -82.4104
      71 -82.5067      72 -82.2464      73 -82.8137      74 -51.1067      75 -50.6742
      76 -50.6200      77 -50.4268      78 -50.8306      79 -50.6188      80 -50.6672
      81 -50.6160      82 -91.4516      83 -91.4426      84 -79.5835      85 -81.3720
      86 -81.4978      87 -65.1293      88 -65.1204      89 -80.0369      90 -80.0524
      91 -80.1050      92 -79.8980      93-101.1570      94-101.0672      95-101.4975
      96-101.1793      97-101.3711      98-101.0683      99-101.3340     100-101.1917
```

The point-charge model gives +0.195 eV for the images. Beyond 5.07 Å the 60 far atoms' potentials differ from the model's by −0.109 V, with a scatter of 0.105 V. So E_corr = 0.195 − (−1)(−0.109) = +0.086 eV.

E_defect − E_perfect = −1220.3528 − (−1215.3589) = −4.994 eV.

With the second sampling of k the same atoms gave this.

```
   1 F= -.12202681E+04 E0= -.12202681E+04  d E =-.648722E-38  mag=    10.0000
```

There the difference is −1220.2681 − (−1215.2737) = −4.994 eV. The error bar is √(0.000² + 0.105² + 0.003²), which is rounded to 0.11 eV.

Against the pure elements, with E_F = 0, E_f = −4.994 + (0.086) − (−12.609) + (−9.865) + (−1)(−0.234) = −1.93 ± 0.11 eV. It becomes −1.93 − (−7.56) + (−3.22) = 2.41 eV when fixed by the rival phases.

##### Its transition levels

Its lowest states cross where E_F = (−1.93 − (−3.68))/1 = 1.75 eV, from 0 to −1.

#### The Mn-on-Se antisite, on site Se1

##### Charge +1

VASP printed this energy after each step of the relaxation, in eV, and then these last iterations.

```
   1 F= -.12153623E+04 E0= -.12153571E+04  d E =-.104225E-01  mag=     9.3151
   1 F= -.12168594E+04 E0= -.12168538E+04  d E =-.121686E+04  mag=     9.0696
   2 F= -.12162710E+04 E0= -.12162654E+04  d E =-.121627E+04  mag=     8.9944
   3 F= -.12169282E+04 E0= -.12169225E+04  d E =-.121693E+04  mag=     9.0109
   4 F= -.12169466E+04 E0= -.12169410E+04  d E =-.121695E+04  mag=     8.9507
   5 F= -.12169450E+04 E0= -.12169394E+04  d E =-.121694E+04  mag=     8.9133
   6 F= -.12169901E+04 E0= -.12169845E+04  d E =-.121699E+04  mag=     8.9011
   7 F= -.12170397E+04 E0= -.12170342E+04  d E =-.121704E+04  mag=     8.8533
   8 F= -.12166292E+04 E0= -.12166276E+04  d E =-.121663E+04  mag=     8.1059
   9 F= -.12171052E+04 E0= -.12171023E+04  d E =-.121711E+04  mag=     8.0000
  10 F= -.12168087E+04 E0= -.12168087E+04  d E =-.121681E+04  mag=     8.0000
  11 F= -.12171235E+04 E0= -.12171224E+04  d E =-.121712E+04  mag=     8.0000
  12 F= -.12171687E+04 E0= -.12171687E+04  d E =-.121717E+04  mag=     8.0000
  13 F= -.12172517E+04 E0= -.12172517E+04  d E =-.121725E+04  mag=     8.0000
  14 F= -.12173438E+04 E0= -.12173438E+04  d E =-.121734E+04  mag=     8.0000
  15 F= -.12173925E+04 E0= -.12173925E+04  d E =-.121739E+04  mag=     8.0000
  16 F= -.12174181E+04 E0= -.12174181E+04  d E =-.121742E+04  mag=     8.0000
  17 F= -.12174285E+04 E0= -.12174285E+04  d E =-.121743E+04  mag=     8.0000
  18 F= -.12174565E+04 E0= -.12174565E+04  d E =-.121746E+04  mag=     8.0000
  19 F= -.12174856E+04 E0= -.12174856E+04  d E =-.121749E+04  mag=     8.0000
  20 F= -.12174975E+04 E0= -.12174975E+04  d E =-.121750E+04  mag=     8.0000
  21 F= -.12175136E+04 E0= -.12175136E+04  d E =-.121751E+04  mag=     8.0000
  22 F= -.12175228E+04 E0= -.12175228E+04  d E =-.121752E+04  mag=     8.0000
  23 F= -.12175333E+04 E0= -.12175333E+04  d E =-.121753E+04  mag=     8.0000
  24 F= -.12175367E+04 E0= -.12175367E+04  d E =-.121754E+04  mag=     8.0000
  25 F= -.12175290E+04 E0= -.12175290E+04  d E =-.121753E+04  mag=     8.0000
  26 F= -.12175445E+04 E0= -.12175445E+04  d E =-.121754E+04  mag=     8.0000
  27 F= -.12175475E+04 E0= -.12175475E+04  d E =-.121755E+04  mag=     8.0000
  28 F= -.12175521E+04 E0= -.12175521E+04  d E =-.121755E+04  mag=     8.0000
  29 F= -.12175505E+04 E0= -.12175505E+04  d E =-.121755E+04  mag=     8.0000
  30 F= -.12175601E+04 E0= -.12175601E+04  d E =-.121756E+04  mag=     8.0000
  31 F= -.12175304E+04 E0= -.12175304E+04  d E =-.121753E+04  mag=     8.0000
  32 F= -.12175634E+04 E0= -.12175634E+04  d E =-.121756E+04  mag=     8.0000
  33 F= -.12175630E+04 E0= -.12175630E+04  d E =-.121756E+04  mag=     8.0000
  34 F= -.12175676E+04 E0= -.12175676E+04  d E =-.121757E+04  mag=     8.0000
  35 F= -.12175620E+04 E0= -.12175620E+04  d E =-.121756E+04  mag=     8.0000
  36 F= -.12175700E+04 E0= -.12175700E+04  d E =-.121757E+04  mag=     8.0000
  37 F= -.12171483E+04 E0= -.12171483E+04  d E =-.121715E+04  mag=     8.0000
  38 F= -.12175629E+04 E0= -.12175629E+04  d E =-.121756E+04  mag=     8.0000
  39 F= -.12175597E+04 E0= -.12175597E+04  d E =-.121756E+04  mag=     8.0000
  40 F= -.12175696E+04 E0= -.12175696E+04  d E =-.121757E+04  mag=     8.0000
  41 F= -.12173453E+04 E0= -.12173453E+04  d E =-.121735E+04  mag=     8.0000
   1 F= -.12175701E+04 E0= -.12175701E+04  d E =-.166341E-16  mag=     8.0000

       N       E                     dE             d eps       ncg     rms          rms(c)
DAV:   1    -0.121757006297E+04   -0.12176E+04   -0.26598E-04   864   0.390E-02    0.290E-02
DAV:   2    -0.121757007265E+04   -0.96869E-05   -0.55703E-05   852   0.243E-02    0.266E-02
DAV:   3    -0.121757007263E+04    0.23720E-07   -0.20010E-05   820   0.129E-02
   1 F= -.12175701E+04 E0= -.12175701E+04  d E =-.166341E-16  mag=     8.0000

  free  energy   TOTEN  =     -1217.57007263 eV
  energy  without entropy=    -1217.57007263  energy(sigma->0) =    -1217.57007263
```

It started from the perfect crystal's positions, with the bonds round one or two ions bent to hold the extra charge, slightly shaken. In 43 steps F fell by 2.21 eV, E0 ended at −1217.5701 eV, and the largest force ended at 0.151 eV/Å. The cell's moment is 8.00 μB, against 6.00 without the defect. The relaxation and the second sampling of k took 150 min of wall time on 16 CPU cores.

Its atoms are C 1 to 2, F 3 to 74, Na 75 to 82, Si 83 to 84, Mn 85 to 87, Se 88, Pt 89 to 92 and Pb 93 to 100. These are the relaxed atoms nearest to the defect, and any others that moved far, with the moments that VASP found in their spheres.

| Atom | From the defect (Å) | Offset x, y, z (Å) | Moved (Å) | Moment (μB) |
|---|---|---|---|---|
| Mn86 (the defect's) | 0.00 | 0.00 0.00 0.00 | 0.39 | 2.92 |
| F14 | 1.77 | 0.33 −0.97 −1.45 | 0.43 | −0.01 |
| F72 | 1.80 | −1.43 −1.02 0.39 | 0.71 | 0.01 |
| F74 | 1.82 | −1.10 1.07 −0.97 | 0.75 | −0.04 |
| F12 | 1.82 | 1.31 1.20 −0.41 | 0.51 | −0.01 |
| F15 | 1.82 | 1.00 −1.13 1.03 | 0.56 | 0.01 |
| F59 | 1.97 | −0.13 0.99 1.70 | 0.86 | −0.01 |
| F62 | 3.37 | −0.83 3.21 0.60 | 0.63 | −0.01 |
| Na78 | 3.40 | 0.32 −0.74 3.30 | 0.13 | 0.00 |
| Pb100 | 3.55 | 0.14 3.11 −1.72 | 0.11 | −0.23 |
| Mn87 | 3.60 | −0.15 2.83 2.22 | 0.16 | 2.92 |
| F52 | 3.62 | 0.57 1.48 −3.25 | 0.33 | −0.13 |
| F32 | 3.65 | 3.07 −1.70 −0.98 | 0.08 | 0.00 |
| F58 | 3.78 | −1.86 −1.17 3.08 | 0.30 | 0.00 |
| F9 | 3.91 | −2.78 −1.67 −2.18 | 0.37 | 0.00 |
| F69 | 4.63 | 0.43 2.48 3.89 | 0.59 | 0.01 |
| F31 | 5.29 | −0.29 4.59 2.61 | 0.43 | −0.01 |

These pairs are much closer than any of their kind in the perfect crystal: Mn–Mn at 3.60 Å.

VASP's levels round the last filled one were these, in eV.

```
 spin component 1
 k-point     1 :       0.2300    0.2700   -0.3750
  band No.  band energies     occupation
    385      -0.3922      1.00000
    386      -0.3726      1.00000
    387      -0.3568      1.00000
    388      -0.3387      1.00000
    389      -0.3128      1.00000
    390      -0.2537      1.00000
    391       0.0139      0.00000
    392       1.1207      0.00000
    393       1.7442      0.00000
    394       1.8429      0.00000
    395       1.9469      0.00000
    396       2.0169      0.00000
 spin component 2
 k-point     1 :       0.2300    0.2700   -0.3750
  band No.  band energies     occupation
    377      -0.3909      1.00000
    378      -0.3861      1.00000
    379      -0.3694      1.00000
    380      -0.3475      1.00000
    381      -0.3284      1.00000
    382      -0.2742      1.00000
    383       2.4736      0.00000
    384       2.5946      0.00000
    385       2.6565      0.00000
    386       2.6866      0.00000
    387       2.7232      0.00000
    388       2.8010      0.00000
```

The mean potential at the atoms differs from the perfect cell's so that +0.060 eV is added to each, and the perfect cell's highest filled level, −0.242 eV, is taken away. The shares are from VASP's projections on the atoms.

| Spin | Band | Level (eV) | Filling | Atoms spanned | Largest shares |
|---|---|---|---|---|---|
| up | 390 | 0.05 | 1.00 | 6.1 | Pt89 31%, Pt92 21%, F61 9% |
| up | 391 | 0.32 | 0.00 | 9.2 | Pb100 26%, F18 12%, F52 12% |
| up | 392 | 1.42 | 0.00 | 3.9 | Mn87 42%, Mn86 25%, F31 9% |
| up | 393 | 2.05 | 0.00 | 4.3 | Mn86 36%, Mn87 29%, F59 8% |
| down | 382 | 0.03 | 1.00 | 6.6 | Pt92 30%, Pt89 21%, F61 6% |
| down | 383 | 2.78 | 0.00 | 2.9 | Pt91 56%, F39 9%, F56 8% |

The orbital that holds the hole, or part of it, spans 9.2 atoms and lies near the valence band's edge, so the hole has gone to the band. From this start the defect doesn't localise that carrier, so this isn't counted as a charge state of its own. The carrier is taken as free, which leaves out any weaker binding.

##### Charge 0

VASP printed this energy after each step of the relaxation, in eV, and then these last iterations.

```
   1 F= -.12168511E+04 E0= -.12168511E+04  d E =-.114683E-22  mag=     8.9999
   1 F= -.12172299E+04 E0= -.12172299E+04  d E =-.121723E+04  mag=     9.0000
   2 F= -.12173388E+04 E0= -.12173388E+04  d E =-.121734E+04  mag=     9.0000
   3 F= -.12173923E+04 E0= -.12173923E+04  d E =-.121739E+04  mag=     9.0000
   4 F= -.12174323E+04 E0= -.12174323E+04  d E =-.121743E+04  mag=     9.0000
   5 F= -.12174534E+04 E0= -.12174534E+04  d E =-.121745E+04  mag=     9.0000
   6 F= -.12174662E+04 E0= -.12174662E+04  d E =-.121747E+04  mag=     9.0000
   7 F= -.12174962E+04 E0= -.12174962E+04  d E =-.121750E+04  mag=     9.0000
   8 F= -.12175794E+04 E0= -.12175794E+04  d E =-.121758E+04  mag=     9.0000
   9 F= -.12175353E+04 E0= -.12175353E+04  d E =-.121754E+04  mag=     9.0000
  10 F= -.12176179E+04 E0= -.12176179E+04  d E =-.121762E+04  mag=     9.0000
  11 F= -.12176476E+04 E0= -.12176476E+04  d E =-.121765E+04  mag=     9.0000
  12 F= -.12176864E+04 E0= -.12176864E+04  d E =-.121769E+04  mag=     9.0000
  13 F= -.12177253E+04 E0= -.12177253E+04  d E =-.121773E+04  mag=     9.0000
  14 F= -.12177451E+04 E0= -.12177451E+04  d E =-.121775E+04  mag=     9.0000
  15 F= -.12177763E+04 E0= -.12177763E+04  d E =-.121778E+04  mag=     9.0000
  16 F= -.12177862E+04 E0= -.12177862E+04  d E =-.121779E+04  mag=     9.0000
  17 F= -.12177948E+04 E0= -.12177948E+04  d E =-.121779E+04  mag=     9.0000
  18 F= -.12178013E+04 E0= -.12178013E+04  d E =-.121780E+04  mag=     9.0000
  19 F= -.12178044E+04 E0= -.12178044E+04  d E =-.121780E+04  mag=     9.0000
  20 F= -.12178061E+04 E0= -.12178061E+04  d E =-.121781E+04  mag=     9.0000
   1 F= -.12178074E+04 E0= -.12178074E+04  d E =-.140926E-19  mag=     9.0000

       N       E                     dE             d eps       ncg     rms          rms(c)
...
DAV:   5    -0.121781178691E+04   -0.27382E-02   -0.86566E-02  1856   0.679E-01    0.534E-01
DAV:   6    -0.121781000514E+04    0.17818E-02   -0.10425E-02  1988   0.246E-01    0.343E-01
DAV:   7    -0.121780862070E+04    0.13844E-02   -0.30577E-03  1664   0.178E-01    0.205E-01
DAV:   8    -0.121780821072E+04    0.40998E-03   -0.77059E-04  1320   0.113E-01    0.141E-01
DAV:   9    -0.121780753190E+04    0.67881E-03   -0.86548E-04  1472   0.188E-01    0.785E-02
DAV:  10    -0.121780735558E+04    0.17632E-03   -0.11962E-03  1616   0.132E-01
   1 F= -.12178074E+04 E0= -.12178074E+04  d E =-.140926E-19  mag=     9.0000

  free  energy   TOTEN  =     -1217.80735558 eV
  energy  without entropy=    -1217.80735558  energy(sigma->0) =    -1217.80735558
```

At this charge every ion could keep its nominal one. It started from PET-MAD's structure, slightly shaken. In 22 steps F fell by 0.96 eV, E0 ended at −1217.8074 eV, and the largest force ended at 0.067 eV/Å. The cell's moment is 9.00 μB, against 6.00 without the defect. The relaxation and the second sampling of k took 75 min of wall time on 16 CPU cores.

Its atoms are C 1 to 2, F 3 to 74, Na 75 to 82, Si 83 to 84, Mn 85 to 87, Se 88, Pt 89 to 92 and Pb 93 to 100. These are the relaxed atoms nearest to the defect, and any others that moved far, with the moments that VASP found in their spheres.

| Atom | From the defect (Å) | Offset x, y, z (Å) | Moved (Å) | Moment (μB) |
|---|---|---|---|---|
| Mn86 (the defect's) | 0.00 | 0.00 0.00 0.00 | 0.36 | 2.92 |
| F14 | 1.78 | 0.36 −1.04 −1.40 | 0.22 | −0.01 |
| F12 | 1.78 | 1.42 1.04 −0.32 | 0.33 | 0.02 |
| F74 | 1.81 | −1.00 1.07 −1.07 | 0.61 | 0.01 |
| F72 | 1.82 | −1.53 −0.94 0.31 | 0.60 | 0.01 |
| F15 | 1.83 | 0.85 −1.17 1.13 | 0.36 | 0.01 |
| F59 | 1.99 | −0.20 1.09 1.65 | 0.91 | −0.01 |
| Na78 | 3.37 | 0.24 −0.53 3.32 | 0.12 | 0.00 |
| F62 | 3.50 | −0.96 3.31 0.60 | 0.63 | 0.02 |
| F32 | 3.59 | 3.12 −1.51 −0.94 | 0.07 | 0.00 |
| Mn87 | 3.66 | −0.20 2.93 2.18 | 0.19 | 2.92 |
| F52 | 3.68 | 0.79 1.47 −3.28 | 0.10 | 0.00 |
| F58 | 3.69 | −1.90 −1.09 2.97 | 0.21 | 0.00 |
| F5 | 3.75 | 0.02 −3.74 −0.24 | 0.19 | 0.00 |
| F10 | 3.87 | 1.47 3.24 1.52 | 0.31 | 0.01 |
| F9 | 3.89 | −2.78 −1.55 −2.23 | 0.36 | 0.00 |
| F69 | 4.62 | 0.46 2.58 3.81 | 0.66 | 0.02 |
| F31 | 5.37 | −0.33 4.69 2.59 | 0.44 | −0.01 |

VASP's levels round the last filled one were these, in eV.

```
 spin component 1
 k-point     1 :       0.2300    0.2700   -0.3750
  band No.  band energies     occupation
    386      -0.3598      1.00000
    387      -0.3274      1.00000
    388      -0.3182      1.00000
    389      -0.3002      1.00000
    390      -0.2581      1.00000
    391      -0.2450      1.00000
    392       1.1819      0.00000
    393       1.8352      0.00000
    394       1.9856      0.00000
    395       1.9956      0.00000
    396       2.1234      0.00000
    397       2.2229      0.00000
 spin component 2
 k-point     1 :       0.2300    0.2700   -0.3750
  band No.  band energies     occupation
    377      -0.3616      1.00000
    378      -0.3361      1.00000
    379      -0.3230      1.00000
    380      -0.3032      1.00000
    381      -0.2673      1.00000
    382      -0.2456      1.00000
    383       2.5800      0.00000
    384       2.6438      0.00000
    385       2.7542      0.00000
    386       2.8007      0.00000
    387       2.8289      0.00000
    388       2.8592      0.00000
```

The mean potential at the atoms differs from the perfect cell's so that +0.022 eV is added to each, and the perfect cell's highest filled level, −0.242 eV, is taken away. The shares are from VASP's projections on the atoms.

| Spin | Band | Level (eV) | Filling | Atoms spanned | Largest shares |
|---|---|---|---|---|---|
| up | 391 | 0.02 | 1.00 | 6.6 | Pt92 31%, Pt89 20%, F37 6% |
| up | 392 | 1.45 | 0.00 | 3.7 | Mn87 44%, Mn86 24%, F31 9% |
| up | 393 | 2.10 | 0.00 | 4.3 | Mn86 37%, Mn87 28%, F59 7% |
| down | 382 | 0.02 | 1.00 | 7.1 | Pt92 30%, Pt89 19%, F37 6% |
| down | 383 | 2.84 | 0.00 | 3.1 | Pt91 55%, F39 9%, F41 8% |

E_defect − E_perfect = −1217.8074 − (−1215.3589) = −2.448 eV.

With the second sampling of k the same atoms gave this.

```
   1 F= -.12177280E+04 E0= -.12177280E+04  d E =-.444833E-13  mag=     9.0002
```

There the difference is −1217.7280 − (−1215.2737) = −2.454 eV. The error bar is √(0.006² + 0.003²), which is rounded to 0.01 eV.

Against the pure elements, with E_F = 0, E_f = −2.448 − (−12.609) + (−14.159) = −4.00 ± 0.01 eV. It becomes −4.00 − (−7.56) + (−2.69) = 0.88 eV when fixed by the rival phases.

##### Charge −1

VASP printed this energy after each step of the relaxation, in eV, and then these last iterations.

```
   1 F= -.12154098E+04 E0= -.12154098E+04  d E =-.476061E-61  mag=    10.0004
   1 F= -.12167511E+04 E0= -.12167511E+04  d E =-.121675E+04  mag=     9.9926
   2 F= -.12169325E+04 E0= -.12169325E+04  d E =-.121693E+04  mag=     9.9929
   3 F= -.12171264E+04 E0= -.12171264E+04  d E =-.121713E+04  mag=     9.9862
   4 F= -.12171466E+04 E0= -.12171466E+04  d E =-.121715E+04  mag=    10.0003
   5 F= -.12171917E+04 E0= -.12171917E+04  d E =-.121719E+04  mag=     9.9998
   6 F= -.12172003E+04 E0= -.12172003E+04  d E =-.121720E+04  mag=    10.0001
   7 F= -.12172122E+04 E0= -.12172122E+04  d E =-.121721E+04  mag=     9.9999
   8 F= -.12172231E+04 E0= -.12172231E+04  d E =-.121722E+04  mag=    10.0006
   9 F= -.12172299E+04 E0= -.12172299E+04  d E =-.121723E+04  mag=    10.0003
  10 F= -.12172343E+04 E0= -.12172343E+04  d E =-.121723E+04  mag=     9.9998
  11 F= -.12172373E+04 E0= -.12172373E+04  d E =-.121724E+04  mag=     9.9996
  12 F= -.12172395E+04 E0= -.12172395E+04  d E =-.121724E+04  mag=    10.0003
  13 F= -.12172410E+04 E0= -.12172410E+04  d E =-.121724E+04  mag=    10.0000
  14 F= -.12172438E+04 E0= -.12172438E+04  d E =-.121724E+04  mag=    10.0001
  15 F= -.12172465E+04 E0= -.12172465E+04  d E =-.121725E+04  mag=     9.9993
  16 F= -.12172469E+04 E0= -.12172469E+04  d E =-.121725E+04  mag=     9.9994
  17 F= -.12172483E+04 E0= -.12172483E+04  d E =-.121725E+04  mag=    10.0001
  18 F= -.12172456E+04 E0= -.12172456E+04  d E =-.121725E+04  mag=     9.9999
  19 F= -.12172497E+04 E0= -.12172497E+04  d E =-.121725E+04  mag=     9.9999
  20 F= -.12172495E+04 E0= -.12172495E+04  d E =-.121725E+04  mag=    10.0002
   1 F= -.12172511E+04 E0= -.12172511E+04  d E =-.753933E-23  mag=    10.0000

       N       E                     dE             d eps       ncg     rms          rms(c)
...
DAV:   4    -0.121725097321E+04    0.34528E-01   -0.56585E-02  1848   0.106E+00    0.341E-01
DAV:   5    -0.121725257181E+04   -0.15986E-02   -0.41619E-02  2056   0.467E-01    0.320E-01
DAV:   6    -0.121725247470E+04    0.97112E-04   -0.21350E-03  1760   0.109E-01    0.294E-01
DAV:   7    -0.121725162576E+04    0.84894E-03   -0.18001E-03  1528   0.128E-01    0.210E-01
DAV:   8    -0.121725118721E+04    0.43855E-03   -0.34441E-03  1824   0.173E-01    0.118E-01
DAV:   9    -0.121725105404E+04    0.13317E-03   -0.49004E-04  1004   0.807E-02
   1 F= -.12172511E+04 E0= -.12172511E+04  d E =-.753933E-23  mag=    10.0000

  free  energy   TOTEN  =     -1217.25105404 eV
  energy  without entropy=    -1217.25105404  energy(sigma->0) =    -1217.25105404
```

It has 1 electron more than the nominal charges would give. It started from the perfect crystal's positions, with the bonds round one or two ions bent to hold the extra charge, slightly shaken. In 22 steps F fell by 1.84 eV, E0 ended at −1217.2511 eV, and the largest force ended at 0.056 eV/Å. The cell's moment is 10.00 μB, against 6.00 without the defect. The relaxation and the second sampling of k took 68 min of wall time on 16 CPU cores.

Its atoms are C 1 to 2, F 3 to 74, Na 75 to 82, Si 83 to 84, Mn 85 to 87, Se 88, Pt 89 to 92 and Pb 93 to 100. These are the relaxed atoms nearest to the defect, and any others that moved far, with the moments that VASP found in their spheres.

| Atom | From the defect (Å) | Offset x, y, z (Å) | Moved (Å) | Moment (μB) |
|---|---|---|---|---|
| Mn86 (the defect's) | 0.00 | 0.00 0.00 0.00 | 0.22 | 3.79 |
| F12 | 1.84 | 1.34 1.25 −0.13 | 0.28 | 0.00 |
| F72 | 1.85 | −1.54 −1.00 0.24 | 0.19 | 0.00 |
| F15 | 1.89 | 0.80 −1.11 1.30 | 0.10 | 0.00 |
| F74 | 1.90 | −0.94 1.00 −1.31 | 0.13 | −0.01 |
| F14 | 2.00 | 0.61 −1.08 −1.56 | 0.55 | 0.07 |
| F59 | 2.85 | 0.40 1.36 2.48 | 0.24 | 0.02 |
| F62 | 3.22 | −0.58 3.05 0.87 | 0.24 | 0.01 |
| Pb99 | 3.49 | −0.29 −0.19 −3.47 | 0.20 | 0.00 |
| Na78 | 3.59 | 0.47 −0.54 3.52 | 0.08 | 0.00 |
| Pb100 | 3.62 | 0.33 3.31 −1.42 | 0.21 | 0.00 |
| F52 | 3.64 | 1.17 1.59 −3.06 | 0.17 | 0.00 |
| F58 | 3.67 | −1.67 −0.94 3.13 | 0.14 | 0.00 |
| F32 | 3.70 | 3.26 −1.51 −0.88 | 0.22 | 0.00 |
| F43 | 4.37 | 2.94 −1.16 −3.02 | 0.32 | 0.00 |

VASP's levels round the last filled one were these, in eV.

```
 spin component 1
 k-point     1 :       0.2300    0.2700   -0.3750
  band No.  band energies     occupation
    387      -0.3432      1.00000
    388      -0.3236      1.00000
    389      -0.2520      1.00000
    390      -0.2281      1.00000
    391      -0.1853      1.00000
    392      -0.0416      1.00000
    393       1.8705      0.00000
    394       1.9258      0.00000
    395       2.0426      0.00000
    396       2.0575      0.00000
    397       2.5085      0.00000
    398       2.5816      0.00000
 spin component 2
 k-point     1 :       0.2300    0.2700   -0.3750
  band No.  band energies     occupation
    377      -0.3870      1.00000
    378      -0.3508      1.00000
    379      -0.2975      1.00000
    380      -0.2675      1.00000
    381      -0.2387      1.00000
    382      -0.1748      1.00000
    383       2.5521      0.00000
    384       2.6994      0.00000
    385       2.7672      0.00000
    386       2.8600      0.00000
    387       2.9144      0.00000
    388       2.9855      0.00000
```

The mean potential at the atoms differs from the perfect cell's so that −0.006 eV is added to each, and the perfect cell's highest filled level, −0.242 eV, is taken away. The shares are from VASP's projections on the atoms.

| Spin | Band | Level (eV) | Filling | Atoms spanned | Largest shares |
|---|---|---|---|---|---|
| up | 392 | 0.19 | 1.00 | 5.3 | Mn86 34%, F14 24%, Pt89 7% |
| up | 393 | 2.11 | 0.00 | 2.2 | Mn87 66%, F44 11%, F10 10% |
| down | 382 | 0.06 | 1.00 | 4.4 | Pt89 43%, F61 13%, F64 10% |
| down | 383 | 2.79 | 0.00 | 2.9 | Pt91 56%, F39 10%, F41 8% |

VASP's potentials at the atoms were these, in eV.

```
       1 -61.9215       2 -61.9010       3 -82.7114       4 -82.6855       5 -82.8121
       6 -82.7329       7 -84.8626       8 -82.5162       9 -84.8021      10 -82.5934
      11 -82.6987      12 -81.4930      13 -82.8164      14 -80.9881      15 -81.8238
      16 -81.2962      17 -80.8685      18 -81.0994      19 -82.6306      20 -82.6856
      21 -82.9023      22 -82.5727      23 -82.3061      24 -82.3259      25 -82.0987
      26 -82.5383      27 -82.3426      28 -82.1015      29 -82.0839      30 -82.2676
      31 -82.5596      32 -84.8372      33 -82.3971      34 -84.7900      35 -82.5207
      36 -82.5685      37 -82.1574      38 -82.9983      39 -82.9545      40 -82.5251
      41 -82.9905      42 -82.5410      43 -84.7829      44 -82.6268      45 -84.7902
      46 -82.4797      47 -82.6446      48 -82.7672      49 -82.6760      50 -83.8772
      51 -82.7401      52 -81.4157      53 -81.3214      54 -81.2013      55 -82.0927
      56 -82.9095      57 -82.8829      58 -82.3402      59 -82.3309      60 -82.0364
      61 -81.7658      62 -82.4409      63 -82.6777      64 -81.7923      65 -81.7780
      66 -82.1670      67 -82.4744      68 -84.8710      69 -82.3730      70 -84.8210
      71 -82.7627      72 -81.9054      73 -82.1686      74 -81.9500      75 -51.1682
      76 -50.7722      77 -50.8177      78 -50.4946      79 -51.2870      80 -50.5531
      81 -50.5582      82 -50.3985      83 -91.6983      84 -91.4048      85 -81.5937
      86 -79.5290      87 -81.6112      88 -65.2873      89 -79.9663      90 -80.0220
      91 -80.1817      92 -80.0774      93-101.3234      94-101.1914      95-101.6423
      96-101.3058      97-101.5380      98-101.1193      99-101.2276     100-101.0070
```

The point-charge model gives +0.195 eV for the images. Beyond 5.07 Å the 58 far atoms' potentials differ from the model's by +0.011 V, with a scatter of 0.100 V. So E_corr = 0.195 − (−1)(0.011) = +0.206 eV.

E_defect − E_perfect = −1217.2511 − (−1215.3589) = −1.892 eV.

With the second sampling of k the same atoms gave this.

```
   1 F= -.12171662E+04 E0= -.12171662E+04  d E =-.617519E-18  mag=     9.9999
```

There the difference is −1217.1662 − (−1215.2737) = −1.893 eV. The error bar is √(0.000² + 0.100² + 0.004²), which is rounded to 0.10 eV.

Against the pure elements, with E_F = 0, E_f = −1.892 + (0.206) − (−12.609) + (−14.159) + (−1)(−0.234) = −3.00 ± 0.10 eV. It becomes −3.00 − (−7.56) + (−2.69) = 1.87 eV when fixed by the rival phases.

##### Its transition levels

Its lowest states cross where E_F = (−3.00 − (−4.00))/1 = 1.00 eV, from 0 to −1.

#### The Si vacancy, on site Si1

##### Charge −1

VASP printed this energy after each step of the relaxation, in eV, and then these last iterations.

```
   1 F= -.11827079E+04 E0= -.11827079E+04  d E =-.608263E-14  mag=     9.0000
   1 F= -.11868701E+04 E0= -.11868701E+04  d E =-.118687E+04  mag=     9.0000
   2 F= -.11877036E+04 E0= -.11877036E+04  d E =-.118770E+04  mag=     9.0000
   3 F= -.11878650E+04 E0= -.11878650E+04  d E =-.118786E+04  mag=     9.0000
   4 F= -.11880728E+04 E0= -.11880728E+04  d E =-.118807E+04  mag=     9.0000
   5 F= -.11883831E+04 E0= -.11883831E+04  d E =-.118838E+04  mag=     9.0000
   6 F= -.11885366E+04 E0= -.11885366E+04  d E =-.118854E+04  mag=     9.0000
   7 F= -.11886563E+04 E0= -.11886563E+04  d E =-.118866E+04  mag=     9.0000
   8 F= -.11887157E+04 E0= -.11887157E+04  d E =-.118872E+04  mag=     9.0000
   9 F= -.11887505E+04 E0= -.11887505E+04  d E =-.118875E+04  mag=     9.0000
  10 F= -.11887814E+04 E0= -.11887814E+04  d E =-.118878E+04  mag=     9.0000
  11 F= -.11888099E+04 E0= -.11888099E+04  d E =-.118881E+04  mag=     9.0000
  12 F= -.11888307E+04 E0= -.11888307E+04  d E =-.118883E+04  mag=     9.0000
  13 F= -.11888430E+04 E0= -.11888430E+04  d E =-.118884E+04  mag=     9.0000
  14 F= -.11888163E+04 E0= -.11888163E+04  d E =-.118882E+04  mag=     9.0000
  15 F= -.11888625E+04 E0= -.11888625E+04  d E =-.118886E+04  mag=     9.0000
  16 F= -.11888702E+04 E0= -.11888702E+04  d E =-.118887E+04  mag=     9.0000
  17 F= -.11888876E+04 E0= -.11888876E+04  d E =-.118889E+04  mag=     9.0000
  18 F= -.11888977E+04 E0= -.11888977E+04  d E =-.118890E+04  mag=     9.0000
  19 F= -.11889080E+04 E0= -.11889080E+04  d E =-.118891E+04  mag=     9.0000
  20 F= -.11889153E+04 E0= -.11889153E+04  d E =-.118892E+04  mag=     9.0000
  21 F= -.11889240E+04 E0= -.11889240E+04  d E =-.118892E+04  mag=     9.0000
  22 F= -.11889321E+04 E0= -.11889321E+04  d E =-.118893E+04  mag=     9.0000
  23 F= -.11889372E+04 E0= -.11889372E+04  d E =-.118894E+04  mag=     9.0000
  24 F= -.11889434E+04 E0= -.11889434E+04  d E =-.118894E+04  mag=     9.0000
  25 F= -.11889087E+04 E0= -.11889087E+04  d E =-.118891E+04  mag=     9.0000
  26 F= -.11889494E+04 E0= -.11889494E+04  d E =-.118895E+04  mag=     9.0000
  27 F= -.11889346E+04 E0= -.11889346E+04  d E =-.118893E+04  mag=     9.0000
  28 F= -.11889558E+04 E0= -.11889558E+04  d E =-.118896E+04  mag=     9.0000
  29 F= -.11889603E+04 E0= -.11889603E+04  d E =-.118896E+04  mag=     9.0000
  30 F= -.11889642E+04 E0= -.11889642E+04  d E =-.118896E+04  mag=     9.0000
  31 F= -.11889730E+04 E0= -.11889730E+04  d E =-.118897E+04  mag=     9.0000
  32 F= -.11889764E+04 E0= -.11889764E+04  d E =-.118898E+04  mag=     9.0000
  33 F= -.11889786E+04 E0= -.11889786E+04  d E =-.118898E+04  mag=     9.0000
  34 F= -.11889809E+04 E0= -.11889809E+04  d E =-.118898E+04  mag=     9.0000
  35 F= -.11889642E+04 E0= -.11889642E+04  d E =-.118896E+04  mag=     9.0000
  36 F= -.11889824E+04 E0= -.11889824E+04  d E =-.118898E+04  mag=     9.0000
  37 F= -.11889832E+04 E0= -.11889832E+04  d E =-.118898E+04  mag=     9.0000
  38 F= -.11889854E+04 E0= -.11889854E+04  d E =-.118899E+04  mag=     9.0000
  39 F= -.11889810E+04 E0= -.11889810E+04  d E =-.118898E+04  mag=     9.0000
  40 F= -.11889862E+04 E0= -.11889862E+04  d E =-.118899E+04  mag=     9.0000
  41 F= -.11889799E+04 E0= -.11889799E+04  d E =-.118898E+04  mag=     9.0000
   1 F= -.11889806E+04 E0= -.11889806E+04  d E =-.205154E-44  mag=     9.0000

       N       E                     dE             d eps       ncg     rms          rms(c)
DAV:   1    -0.118898055947E+04   -0.11890E+04   -0.15189E-05   800   0.807E-03    0.551E-03
DAV:   2    -0.118898055908E+04    0.38680E-06   -0.22317E-06   800   0.457E-03    0.521E-03
DAV:   3    -0.118898055930E+04   -0.21594E-06   -0.82739E-07   800   0.243E-03
   1 F= -.11889806E+04 E0= -.11889806E+04  d E =-.205154E-44  mag=     9.0000

  free  energy   TOTEN  =     -1188.98055930 eV
  energy  without entropy=    -1188.98055930  energy(sigma->0) =    -1188.98055930
```

It has 3 holes more than the nominal charges would give. It started from the perfect crystal's positions, with the bonds round one or two ions bent to hold the extra charge, slightly shaken. In 43 steps F fell by 6.27 eV, E0 ended at −1188.9806 eV, and the largest force ended at 0.303 eV/Å. The cell's moment is 9.00 μB, against 6.00 without the defect. The relaxation and the second sampling of k took 137 min of wall time on 16 CPU cores.

Its atoms are C 1 to 2, F 3 to 74, Na 75 to 82, Si 83, Mn 84 to 85, Se 86 to 87, Pt 88 to 91 and Pb 92 to 99. These are the relaxed atoms nearest to the defect, and any others that moved far, with the moments that VASP found in their spheres.

| Atom | From the defect (Å) | Offset x, y, z (Å) | Moved (Å) | Moment (μB) |
|---|---|---|---|---|
| F19 | 1.71 | −1.69 0.13 0.20 | 0.35 | 0.47 |
| F24 | 1.82 | −0.66 −1.24 1.17 | 0.60 | 0.46 |
| F6 | 1.91 | 0.41 1.37 1.26 | 0.28 | 0.00 |
| F4 | 2.28 | −0.19 −1.19 −1.93 | 0.85 | 0.30 |
| F22 | 2.53 | 2.30 −0.60 −0.86 | 0.95 | 0.18 |
| F29 | 2.53 | 0.19 0.75 −2.41 | 1.43 | 0.67 |
| Na77 | 2.59 | −0.34 2.42 −0.85 | 1.04 | 0.00 |
| Pb94 | 3.03 | −1.44 0.65 2.58 | 0.52 | −0.01 |
| Pb93 | 3.42 | 1.64 −2.40 −1.80 | 0.21 | 0.32 |
| F11 | 3.55 | 1.96 −2.87 0.77 | 0.23 | 0.04 |
| Na75 | 3.66 | −2.04 −2.32 −1.97 | 0.18 | 0.00 |
| F8 | 3.74 | 1.75 3.30 −0.14 | 0.06 | 0.00 |
| Na76 | 3.75 | 0.15 −3.16 2.01 | 0.15 | 0.00 |
| Na82 | 3.80 | 3.77 0.15 0.43 | 0.10 | 0.00 |
| F7 | 4.00 | 1.64 −0.72 3.57 | 0.55 | 0.00 |
| F36 | 4.31 | 2.31 −0.93 −3.52 | 0.85 | 0.02 |
| F28 | 4.61 | 0.06 3.40 −3.11 | 0.43 | 0.01 |
| F32 | 4.62 | −1.23 −0.82 −4.37 | 0.48 | 0.00 |
| Se87 | 4.78 | 3.44 0.60 −3.26 | 0.33 | 0.00 |
| F25 | 5.06 | −0.58 −2.89 4.11 | 0.34 | 0.00 |
| F51 | 5.19 | 4.63 −0.45 −2.29 | 0.73 | 0.00 |
| C1 | 5.24 | 2.43 −0.44 4.62 | 0.34 | 0.00 |
| F50 | 5.26 | −0.44 −0.04 5.24 | 0.67 | 0.00 |
| F71 | 5.35 | 4.31 −3.14 −0.46 | 0.30 | 0.02 |

VASP's levels round the last filled one were these, in eV.

```
 spin component 1
 k-point     1 :       0.2300    0.2700   -0.3750
  band No.  band energies     occupation
    381      -0.4736      1.00000
    382      -0.4497      1.00000
    383      -0.4000      1.00000
    384      -0.3664      1.00000
    385      -0.3467      1.00000
    386       0.0447      1.00000
    387       1.7376      0.00000
    388       1.7568      0.00000
    389       1.7685      0.00000
    390       1.9658      0.00000
    391       2.5287      0.00000
    392       2.5489      0.00000
 spin component 2
 k-point     1 :       0.2300    0.2700   -0.3750
  band No.  band energies     occupation
    372      -0.5016      1.00000
    373      -0.4728      1.00000
    374      -0.4414      1.00000
    375      -0.3880      1.00000
    376      -0.3631      1.00000
    377      -0.3381      1.00000
    378       0.4916      0.00000
    379       0.5414      0.00000
    380       0.9930      0.00000
    381       2.5125      0.00000
    382       2.5723      0.00000
    383       2.6406      0.00000
```

The mean potential at the atoms differs from the perfect cell's so that +0.153 eV is added to each, and the perfect cell's highest filled level, −0.242 eV, is taken away. The shares are from VASP's projections on the atoms.

| Spin | Band | Level (eV) | Filling | Atoms spanned | Largest shares |
|---|---|---|---|---|---|
| up | 386 | 0.44 | 1.00 | 6.4 | Pb93 34%, F22 13%, F18 10% |
| up | 387 | 2.13 | 0.00 | 2.3 | Mn85 64%, F69 10%, F62 10% |
| down | 377 | 0.06 | 1.00 | 3.6 | Pt90 49%, F28 15%, F25 12% |
| down | 378 | 0.89 | 0.00 | 2.2 | F19 48%, F24 47% |
| down | 379 | 0.94 | 0.00 | 6.1 | F29 29%, Pb93 22%, F22 11% |
| down | 380 | 1.39 | 0.00 | 4.2 | F29 40%, F4 21%, Pb93 16% |

VASP's potentials at the atoms were these, in eV.

```
       1 -62.1007       2 -61.8695       3 -82.9168       4 -81.9251       5 -83.0318
       6 -81.2162       7 -85.0459       8 -82.7047       9 -85.0122      10 -82.5214
      11 -82.9460      12 -82.8895      13 -82.8789      14 -84.0572      15 -83.0089
      16 -81.5835      17 -81.3370      18 -81.8179      19 -82.3992      20 -82.8747
      21 -82.8317      22 -81.4848      23 -82.4420      24 -82.1439      25 -81.9813
      26 -82.5107      27 -82.8222      28 -81.7583      29 -82.1937      30 -82.2343
      31 -82.6726      32 -84.7543      33 -82.4595      34 -84.9881      35 -82.9413
      36 -82.5098      37 -82.1025      38 -82.4547      39 -82.8822      40 -82.7848
      41 -82.8475      42 -82.8371      43 -84.8736      44 -82.7591      45 -84.7315
      46 -82.7224      47 -82.8302      48 -82.6432      49 -82.9315      50 -83.6202
      51 -82.5680      52 -81.5249      53 -81.1598      54 -81.2539      55 -82.7914
      56 -82.9146      57 -83.0326      58 -82.8185      59 -82.5496      60 -82.4696
      61 -82.2442      62 -82.6977      63 -82.6632      64 -82.1741      65 -82.2308
      66 -82.3623      67 -82.7239      68 -84.9770      69 -82.5946      70 -84.8325
      71 -82.5106      72 -82.7711      73 -82.3232      74 -83.2091      75 -51.1383
      76 -51.0645      77 -51.0971      78 -50.6475      79 -50.9985      80 -50.9415
      81 -50.9328      82 -50.4529      83 -91.8311      84 -81.7166      85 -81.7816
      86 -65.4682      87 -65.0622      88 -80.2161      89 -80.2310      90 -80.1277
      91 -80.1754      92-101.3612      93-101.4810      94-101.3939      95-101.1740
      96-101.6222      97-101.3331      98-101.7565      99-101.4556
```

The point-charge model gives +0.195 eV for the images. Beyond 5.07 Å the 62 far atoms' potentials differ from the model's by +0.128 V, with a scatter of 0.127 V. So E_corr = 0.195 − (−1)(0.128) = +0.323 eV.

E_defect − E_perfect = −1188.9806 − (−1215.3589) = 26.378 eV.

With the second sampling of k the same atoms gave this.

```
   1 F= -.11888919E+04 E0= -.11888919E+04  d E =-.210355E-12  mag=     9.0000
```

There the difference is −1188.8919 − (−1215.2737) = 26.382 eV. The error bar is √(0.004² + 0.127² + 0.012²), which is rounded to 0.13 eV.

Against the pure elements, with E_F = 0, E_f = 26.378 + (0.323) + (−8.703) + (−1)(−0.234) = 18.23 ± 0.13 eV. It becomes 18.23 + (−11.27) = 6.97 eV when fixed by the rival phases.

##### Charge −2

VASP printed this energy after each step of the relaxation, in eV, and then these last iterations.

```
   1 F= -.11820898E+04 E0= -.11820897E+04  d E =-.216796E-03  mag=     6.0000
   1 F= -.11859950E+04 E0= -.11859950E+04  d E =-.118599E+04  mag=     6.0000
   2 F= -.11872221E+04 E0= -.11872221E+04  d E =-.118722E+04  mag=     6.0000
   3 F= -.11881518E+04 E0= -.11881518E+04  d E =-.118815E+04  mag=     6.0000
   4 F= -.11884638E+04 E0= -.11884638E+04  d E =-.118846E+04  mag=     6.0000
   5 F= -.11886220E+04 E0= -.11886220E+04  d E =-.118862E+04  mag=     6.0000
   6 F= -.11884600E+04 E0= -.11884600E+04  d E =-.118846E+04  mag=     6.0000
   7 F= -.11889697E+04 E0= -.11889697E+04  d E =-.118897E+04  mag=     6.0000
   8 F= -.11892079E+04 E0= -.11892079E+04  d E =-.118921E+04  mag=     6.0000
   9 F= -.11892628E+04 E0= -.11892628E+04  d E =-.118926E+04  mag=     6.0000
  10 F= -.11893834E+04 E0= -.11893834E+04  d E =-.118938E+04  mag=     6.0000
  11 F= -.11894323E+04 E0= -.11894323E+04  d E =-.118943E+04  mag=     6.0000
  12 F= -.11895318E+04 E0= -.11895318E+04  d E =-.118953E+04  mag=     6.0000
  13 F= -.11895822E+04 E0= -.11895822E+04  d E =-.118958E+04  mag=     6.0000
  14 F= -.11896138E+04 E0= -.11896138E+04  d E =-.118961E+04  mag=     6.0000
  15 F= -.11896442E+04 E0= -.11896442E+04  d E =-.118964E+04  mag=     6.0000
  16 F= -.11896684E+04 E0= -.11896684E+04  d E =-.118967E+04  mag=     6.0000
  17 F= -.11896899E+04 E0= -.11896899E+04  d E =-.118969E+04  mag=     6.0000
  18 F= -.11897038E+04 E0= -.11897038E+04  d E =-.118970E+04  mag=     6.0000
  19 F= -.11897139E+04 E0= -.11897139E+04  d E =-.118971E+04  mag=     6.0000
  20 F= -.11897285E+04 E0= -.11897285E+04  d E =-.118973E+04  mag=     6.0000
  21 F= -.11897354E+04 E0= -.11897354E+04  d E =-.118974E+04  mag=     6.0000
  22 F= -.11897470E+04 E0= -.11897470E+04  d E =-.118975E+04  mag=     6.0000
  23 F= -.11897594E+04 E0= -.11897594E+04  d E =-.118976E+04  mag=     6.0000
  24 F= -.11897653E+04 E0= -.11897653E+04  d E =-.118977E+04  mag=     6.0000
  25 F= -.11897662E+04 E0= -.11897662E+04  d E =-.118977E+04  mag=     6.0000
  26 F= -.11897758E+04 E0= -.11897758E+04  d E =-.118978E+04  mag=     6.0000
  27 F= -.11897741E+04 E0= -.11897741E+04  d E =-.118977E+04  mag=     6.0000
  28 F= -.11897816E+04 E0= -.11897816E+04  d E =-.118978E+04  mag=     6.0000
  29 F= -.11897801E+04 E0= -.11897801E+04  d E =-.118978E+04  mag=     6.0000
  30 F= -.11897906E+04 E0= -.11897906E+04  d E =-.118979E+04  mag=     6.0000
  31 F= -.11897900E+04 E0= -.11897900E+04  d E =-.118979E+04  mag=     6.0000
  32 F= -.11897957E+04 E0= -.11897957E+04  d E =-.118980E+04  mag=     6.0000
  33 F= -.11897924E+04 E0= -.11897924E+04  d E =-.118979E+04  mag=     6.0000
  34 F= -.11897994E+04 E0= -.11897994E+04  d E =-.118980E+04  mag=     6.0000
  35 F= -.11897703E+04 E0= -.11897703E+04  d E =-.118977E+04  mag=     6.0000
  36 F= -.11898008E+04 E0= -.11898008E+04  d E =-.118980E+04  mag=     6.0000
  37 F= -.11897988E+04 E0= -.11897988E+04  d E =-.118980E+04  mag=     6.0000
  38 F= -.11897995E+04 E0= -.11897995E+04  d E =-.118980E+04  mag=     6.0000
  39 F= -.11898051E+04 E0= -.11898051E+04  d E =-.118981E+04  mag=     6.0000
  40 F= -.11897294E+04 E0= -.11897294E+04  d E =-.118973E+04  mag=     6.0000
  41 F= -.11898050E+04 E0= -.11898050E+04  d E =-.118981E+04  mag=     6.0000
   1 F= -.11898061E+04 E0= -.11898061E+04  d E =-.101780E-11  mag=     6.0000

       N       E                     dE             d eps       ncg     rms          rms(c)
DAV:   1    -0.118980605149E+04   -0.11898E+04   -0.50299E-05   800   0.127E-02    0.144E-02
DAV:   2    -0.118980605181E+04   -0.32211E-06   -0.11031E-05   800   0.982E-03    0.139E-02
DAV:   3    -0.118980605232E+04   -0.50820E-06   -0.50943E-06   800   0.484E-03
   1 F= -.11898061E+04 E0= -.11898061E+04  d E =-.101780E-11  mag=     6.0000

  free  energy   TOTEN  =     -1189.80605232 eV
  energy  without entropy=    -1189.80605232  energy(sigma->0) =    -1189.80605232
```

It has 2 holes more than the nominal charges would give. It started from the perfect crystal's positions, with the bonds round one or two ions bent to hold the extra charge, slightly shaken. In 43 steps F fell by 7.72 eV, E0 ended at −1189.8060 eV, and the largest force ended at 0.136 eV/Å. The cell's moment is 6.00 μB, against 6.00 without the defect. The relaxation and the second sampling of k took 202 min of wall time on 16 CPU cores.

Its atoms are C 1 to 2, F 3 to 74, Na 75 to 82, Si 83, Mn 84 to 85, Se 86 to 87, Pt 88 to 91 and Pb 92 to 99. These are the relaxed atoms nearest to the defect, and any others that moved far, with the moments that VASP found in their spheres.

| Atom | From the defect (Å) | Offset x, y, z (Å) | Moved (Å) | Moment (μB) |
|---|---|---|---|---|
| F6 | 2.02 | 0.79 1.07 1.52 | 0.42 | 0.06 |
| F19 | 2.09 | −1.69 1.21 0.25 | 0.87 | 0.09 |
| F22 | 2.17 | 1.97 −0.12 −0.90 | 0.77 | −0.32 |
| F4 | 2.22 | −0.41 −1.32 −1.73 | 0.61 | −0.01 |
| F24 | 2.45 | −0.87 −1.17 1.97 | 1.10 | 0.15 |
| F29 | 2.65 | 1.14 1.31 −2.01 | 1.46 | −0.56 |
| Pb94 | 2.80 | −1.31 0.87 2.31 | 0.89 | 0.30 |
| Na77 | 2.85 | −0.43 2.64 −0.98 | 0.79 | 0.00 |
| Pb93 | 3.24 | 1.52 −2.30 −1.70 | 0.36 | −0.02 |
| F11 | 3.57 | 2.01 −2.79 0.99 | 0.23 | 0.00 |
| Na76 | 3.67 | 0.02 −3.15 1.89 | 0.28 | 0.00 |
| Na78 | 3.72 | −3.71 0.08 0.29 | 0.17 | 0.00 |
| F8 | 3.75 | 1.74 3.32 −0.07 | 0.11 | 0.00 |
| Na82 | 3.78 | 3.77 0.06 0.26 | 0.09 | 0.00 |
| F7 | 4.09 | 1.61 −0.87 3.66 | 0.59 | 0.00 |
| F30 | 4.18 | −3.51 −1.72 1.48 | 0.32 | 0.00 |
| F36 | 4.28 | 2.21 −0.80 −3.57 | 0.74 | 0.00 |
| F32 | 4.49 | −1.03 −0.88 −4.28 | 0.33 | 0.00 |
| F59 | 4.55 | −4.06 1.94 −0.72 | 0.39 | 0.01 |
| F28 | 4.62 | 0.05 3.38 −3.15 | 0.42 | −0.01 |
| Se87 | 4.76 | 3.36 0.62 −3.31 | 0.31 | 0.00 |
| F51 | 4.97 | 4.45 −0.48 −2.17 | 0.51 | 0.00 |
| F25 | 5.04 | −0.51 −2.95 4.05 | 0.39 | 0.00 |
| C1 | 5.26 | 2.43 −0.49 4.64 | 0.36 | 0.00 |

VASP's levels round the last filled one were these, in eV.

```
 spin component 1
 k-point     1 :       0.2300    0.2700   -0.3750
  band No.  band energies     occupation
    380      -0.4753      1.00000
    381      -0.3747      1.00000
    382      -0.2590      1.00000
    383      -0.2184      1.00000
    384       0.0095      1.00000
    385       0.0766      1.00000
    386       1.3895      0.00000
    387       1.6508      0.00000
    388       1.8469      0.00000
    389       1.8768      0.00000
    390       1.9886      0.00000
    391       2.3465      0.00000
 spin component 2
 k-point     1 :       0.2300    0.2700   -0.3750
  band No.  band energies     occupation
    374      -0.4925      1.00000
    375      -0.4714      1.00000
    376      -0.3680      1.00000
    377      -0.2596      1.00000
    378      -0.2149      1.00000
    379       0.0439      1.00000
    380       0.8138      0.00000
    381       2.3273      0.00000
    382       2.4761      0.00000
    383       2.6466      0.00000
    384       2.6965      0.00000
    385       2.7726      0.00000
```

The mean potential at the atoms differs from the perfect cell's so that +0.138 eV is added to each, and the perfect cell's highest filled level, −0.242 eV, is taken away. The shares are from VASP's projections on the atoms.

| Spin | Band | Level (eV) | Filling | Atoms spanned | Largest shares |
|---|---|---|---|---|---|
| up | 382 | 0.12 | 1.00 | 2.7 | Pt90 56%, F28 17%, F25 15% |
| up | 383 | 0.16 | 1.00 | 2.8 | Pt90 56%, F28 13%, F25 12% |
| up | 384 | 0.39 | 1.00 | 9.3 | Pb94 26%, F24 10%, F16 10% |
| up | 385 | 0.46 | 1.00 | 10.6 | Pb93 22%, F4 14%, Pb94 7% |
| up | 386 | 1.77 | 0.00 | 2.2 | F29 59%, F22 33%, Pb93 3% |
| up | 387 | 2.03 | 0.00 | 2.2 | Mn84 66%, F8 11%, F46 10% |
| down | 377 | 0.12 | 1.00 | 2.7 | Pt90 56%, F28 17%, F25 15% |
| down | 378 | 0.17 | 1.00 | 2.7 | Pt90 57%, F28 14%, F25 12% |
| down | 379 | 0.42 | 1.00 | 6.4 | Pb93 30%, F4 20%, F22 9% |
| down | 380 | 1.19 | 0.00 | 4.9 | Pb94 37%, F24 15%, F16 12% |

VASP's potentials at the atoms were these, in eV.

```
       1 -62.1547       2 -61.9429       3 -83.1859       4 -80.1127       5 -83.3186
       6 -81.5530       7 -84.9934       8 -82.7674       9 -85.0656      10 -82.3147
      11 -82.6676      12 -83.0688      13 -82.9954      14 -84.2063      15 -83.1081
      16 -82.1477      17 -81.6504      18 -81.0664      19 -81.4178      20 -83.0996
      21 -83.0017      22 -81.3138      23 -82.4785      24 -81.3600      25 -81.8254
      26 -82.6330      27 -82.9300      28 -81.7189      29 -81.4678      30 -82.2555
      31 -82.6543      32 -84.8070      33 -82.6635      34 -85.0911      35 -83.0857
      36 -82.6279      37 -82.1456      38 -82.6318      39 -82.7169      40 -82.9695
      41 -82.3260      42 -83.0145      43 -84.9904      44 -82.5949      45 -84.7570
      46 -82.8705      47 -83.0380      48 -82.0938      49 -82.8308      50 -83.4958
      51 -82.2533      52 -81.5001      53 -81.4983      54 -81.4266      55 -82.8735
      56 -82.9326      57 -83.1409      58 -82.8374      59 -82.5081      60 -82.6632
      61 -82.4717      62 -82.6758      63 -82.5801      64 -82.3931      65 -82.4200
      66 -82.4514      67 -82.7916      68 -85.0657      69 -82.6231      70 -84.9110
      71 -82.3678      72 -82.9271      73 -82.3056      74 -83.2338      75 -50.9460
      76 -50.8237      77 -50.6869      78 -50.7702      79 -51.0769      80 -51.0709
      81 -51.1018      82 -50.7230      83 -92.0066      84 -81.8139      85 -81.6626
      86 -65.6024      87 -64.9494      88 -80.4425      89 -80.3448      90 -79.9677
      91 -80.0974      92-101.4986      93-100.4682      94-101.4300      95-101.2225
      96-101.7949      97-101.4498      98-101.9069      99-101.3915
```

The point-charge model gives +0.781 eV for the images. Beyond 5.07 Å the 62 far atoms' potentials differ from the model's by +0.122 V, with a scatter of 0.198 V. So E_corr = 0.781 − (−2)(0.122) = +1.024 eV.

E_defect − E_perfect = −1189.8060 − (−1215.3589) = 25.553 eV.

With the second sampling of k the same atoms gave this.

```
   1 F= -.11897176E+04 E0= -.11897176E+04  d E =-.106002E-23  mag=     6.0000
```

There the difference is −1189.7176 − (−1215.2737) = 25.556 eV. The error bar is √(0.003² + 0.396² + 0.003²), which is rounded to 0.40 eV.

Against the pure elements, with E_F = 0, E_f = 25.553 + (1.024) + (−8.703) + (−2)(−0.234) = 18.34 ± 0.40 eV. It becomes 18.34 + (−11.27) = 7.07 eV when fixed by the rival phases.

##### Charge −3

VASP printed this energy after each step of the relaxation, in eV, and then these last iterations.

```
   1 F= -.11810741E+04 E0= -.11810707E+04  d E =-.680186E-02  mag=     5.0000
   1 F= -.11845287E+04 E0= -.11845241E+04  d E =-.118453E+04  mag=     5.0000
   2 F= -.11859008E+04 E0= -.11858959E+04  d E =-.118590E+04  mag=     5.0000
   3 F= -.11866030E+04 E0= -.11866000E+04  d E =-.118660E+04  mag=     5.0000
   4 F= -.11873643E+04 E0= -.11873625E+04  d E =-.118736E+04  mag=     5.0000
   5 F= -.11876362E+04 E0= -.11876362E+04  d E =-.118764E+04  mag=     5.0000
   6 F= -.11877937E+04 E0= -.11877937E+04  d E =-.118779E+04  mag=     5.0000
   7 F= -.11885156E+04 E0= -.11885156E+04  d E =-.118852E+04  mag=     5.0000
   8 F= -.11887121E+04 E0= -.11887121E+04  d E =-.118871E+04  mag=     5.0000
   9 F= -.11887172E+04 E0= -.11887172E+04  d E =-.118872E+04  mag=     5.0000
  10 F= -.11889874E+04 E0= -.11889874E+04  d E =-.118899E+04  mag=     5.0000
  11 F= -.11890833E+04 E0= -.11890833E+04  d E =-.118908E+04  mag=     5.0000
   1 F= -.11890840E+04 E0= -.11890840E+04  d E =-.208080E-26  mag=     5.0000
   1 F= -.11890840E+04 E0= -.11890840E+04  d E =-.239666E-32  mag=     5.0000
   1 F= -.11890605E+04 E0= -.11890605E+04  d E =-.118906E+04  mag=     5.0000
   2 F= -.11891669E+04 E0= -.11891669E+04  d E =-.118917E+04  mag=     5.0000
   3 F= -.11892638E+04 E0= -.11892638E+04  d E =-.118926E+04  mag=     5.0000
   4 F= -.11893324E+04 E0= -.11893324E+04  d E =-.118933E+04  mag=     5.0000
   5 F= -.11893968E+04 E0= -.11893968E+04  d E =-.118940E+04  mag=     5.0000
   6 F= -.11894671E+04 E0= -.11894671E+04  d E =-.118947E+04  mag=     5.0000
   7 F= -.11894832E+04 E0= -.11894832E+04  d E =-.118948E+04  mag=     5.0000
   8 F= -.11895115E+04 E0= -.11895115E+04  d E =-.118951E+04  mag=     5.0000
   9 F= -.11895318E+04 E0= -.11895318E+04  d E =-.118953E+04  mag=     5.0000
  10 F= -.11895477E+04 E0= -.11895477E+04  d E =-.118955E+04  mag=     5.0000
  11 F= -.11895658E+04 E0= -.11895658E+04  d E =-.118957E+04  mag=     5.0000
  12 F= -.11895752E+04 E0= -.11895752E+04  d E =-.118958E+04  mag=     5.0000
  13 F= -.11892406E+04 E0= -.11892406E+04  d E =-.118924E+04  mag=     5.0000
  14 F= -.11895809E+04 E0= -.11895809E+04  d E =-.118958E+04  mag=     5.0000
  15 F= -.11894230E+04 E0= -.11894230E+04  d E =-.118942E+04  mag=     5.0000
  16 F= -.11895841E+04 E0= -.11895841E+04  d E =-.118958E+04  mag=     5.0000
  17 F= -.11895276E+04 E0= -.11895276E+04  d E =-.118953E+04  mag=     5.0000
  18 F= -.11895898E+04 E0= -.11895898E+04  d E =-.118959E+04  mag=     5.0000
  19 F= -.11896003E+04 E0= -.11896003E+04  d E =-.118960E+04  mag=     5.0000
  20 F= -.11896152E+04 E0= -.11896152E+04  d E =-.118962E+04  mag=     5.0000
  21 F= -.11896333E+04 E0= -.11896333E+04  d E =-.118963E+04  mag=     5.0000
  22 F= -.11896424E+04 E0= -.11896424E+04  d E =-.118964E+04  mag=     5.0000
  23 F= -.11896480E+04 E0= -.11896480E+04  d E =-.118965E+04  mag=     5.0000
  24 F= -.11896547E+04 E0= -.11896547E+04  d E =-.118965E+04  mag=     5.0000
  25 F= -.11896612E+04 E0= -.11896612E+04  d E =-.118966E+04  mag=     5.0000
  26 F= -.11896661E+04 E0= -.11896661E+04  d E =-.118967E+04  mag=     5.0000
  27 F= -.11895099E+04 E0= -.11895099E+04  d E =-.118951E+04  mag=     5.0000
  28 F= -.11896670E+04 E0= -.11896670E+04  d E =-.118967E+04  mag=     5.0000
  29 F= -.11895744E+04 E0= -.11895744E+04  d E =-.118957E+04  mag=     5.0000
  30 F= -.11896669E+04 E0= -.11896669E+04  d E =-.118967E+04  mag=     5.0000
  31 F= -.11896119E+04 E0= -.11896119E+04  d E =-.118961E+04  mag=     5.0000
  32 F= -.11896658E+04 E0= -.11896658E+04  d E =-.118967E+04  mag=     5.0000
   1 F= -.11896664E+04 E0= -.11896664E+04  d E =-.699516E-52  mag=     5.0000

       N       E                     dE             d eps       ncg     rms          rms(c)
DAV:   1    -0.118966641539E+04   -0.11897E+04   -0.27599E-05   848   0.116E-02    0.189E-02
DAV:   2    -0.118966641558E+04   -0.18781E-06   -0.81649E-06   848   0.849E-03    0.179E-02
DAV:   3    -0.118966641614E+04   -0.55729E-06   -0.34891E-06   848   0.429E-03
   1 F= -.11896664E+04 E0= -.11896664E+04  d E =-.699516E-52  mag=     5.0000

  free  energy   TOTEN  =     -1189.66641614 eV
  energy  without entropy=    -1189.66641614  energy(sigma->0) =    -1189.66641614
```

It has 1 hole more than the nominal charges would give. It started from the perfect crystal's positions, with the bonds round one or two ions bent to hold the extra charge, slightly shaken. In 47 steps F fell by 8.59 eV, E0 ended at −1189.6664 eV, and the largest force ended at 0.096 eV/Å. The cell's moment is 5.00 μB, against 6.00 without the defect. The last 34 of those steps, a run of their own, and the second sampling of k took 117 min of wall time on 16 CPU cores.

Its atoms are C 1 to 2, F 3 to 74, Na 75 to 82, Si 83, Mn 84 to 85, Se 86 to 87, Pt 88 to 91 and Pb 92 to 99. These are the relaxed atoms nearest to the defect, and any others that moved far, with the moments that VASP found in their spheres.

| Atom | From the defect (Å) | Offset x, y, z (Å) | Moved (Å) | Moment (μB) |
|---|---|---|---|---|
| F19 | 1.88 | −1.50 1.06 0.40 | 0.71 | 0.00 |
| F24 | 2.00 | −0.17 −1.63 1.14 | 0.44 | 0.00 |
| F22 | 2.19 | 1.95 −0.03 −0.99 | 0.87 | −0.31 |
| F4 | 2.24 | −0.49 −1.21 −1.83 | 0.69 | −0.01 |
| F6 | 2.28 | 1.31 0.77 1.70 | 1.02 | 0.00 |
| Pb94 | 2.41 | −0.85 0.11 2.26 | 1.17 | 0.00 |
| F29 | 2.69 | 1.05 1.39 −2.05 | 1.44 | −0.57 |
| Na77 | 2.85 | −0.57 2.61 −0.99 | 0.87 | 0.00 |
| Pb93 | 3.07 | 1.37 −2.23 −1.60 | 0.48 | −0.02 |
| Na82 | 3.47 | 3.41 0.21 0.59 | 0.40 | 0.00 |
| Na78 | 3.62 | −3.60 0.17 0.32 | 0.31 | 0.00 |
| F8 | 3.75 | 1.79 3.29 −0.02 | 0.12 | 0.00 |
| F11 | 3.76 | 2.04 −3.02 0.91 | 0.08 | 0.00 |
| Na75 | 3.82 | −2.14 −2.44 −2.03 | 0.14 | 0.00 |
| F16 | 4.24 | −0.12 2.46 3.45 | 0.31 | 0.00 |
| F36 | 4.27 | 2.22 −0.80 −3.55 | 0.76 | 0.00 |
| F7 | 4.34 | 1.61 −1.20 3.85 | 0.91 | 0.00 |
| F32 | 4.44 | −1.00 −0.76 −4.26 | 0.32 | 0.00 |
| F17 | 4.94 | 4.06 1.38 2.45 | 0.31 | 0.00 |
| F53 | 4.95 | −4.35 1.14 2.05 | 0.64 | 0.00 |
| F51 | 4.95 | 4.43 −0.50 −2.14 | 0.50 | 0.00 |
| F34 | 5.25 | 2.30 0.70 4.67 | 0.55 | 0.00 |
| C1 | 5.35 | 2.43 −0.63 4.72 | 0.49 | 0.00 |
| F50 | 5.38 | −0.39 −0.04 5.36 | 0.67 | 0.00 |

VASP's levels round the last filled one were these, in eV.

```
 spin component 1
 k-point     1 :       0.2300    0.2700   -0.3750
  band No.  band energies     occupation
    380      -0.3851      1.00000
    381      -0.3451      1.00000
    382      -0.3351      1.00000
    383      -0.3017      1.00000
    384      -0.2423      1.00000
    385       0.0050      1.00000
    386       1.2771      0.00000
    387       1.7015      0.00000
    388       1.7845      0.00000
    389       1.9207      0.00000
    390       1.9297      0.00000
    391       2.2654      0.00000
 spin component 2
 k-point     1 :       0.2300    0.2700   -0.3750
  band No.  band energies     occupation
    375      -0.3896      1.00000
    376      -0.3508      1.00000
    377      -0.3373      1.00000
    378      -0.3064      1.00000
    379      -0.2463      1.00000
    380      -0.0055      1.00000
    381       2.2389      0.00000
    382       2.4383      0.00000
    383       2.5041      0.00000
    384       2.6675      0.00000
    385       2.6995      0.00000
    386       2.8800      0.00000
```

The mean potential at the atoms differs from the perfect cell's so that +0.114 eV is added to each, and the perfect cell's highest filled level, −0.242 eV, is taken away. The shares are from VASP's projections on the atoms.

| Spin | Band | Level (eV) | Filling | Atoms spanned | Largest shares |
|---|---|---|---|---|---|
| up | 384 | 0.11 | 1.00 | 14.7 | Pb94 16%, F24 13%, F19 7% |
| up | 385 | 0.36 | 1.00 | 8.5 | Pb93 25%, F4 15%, Pt91 9% |
| up | 386 | 1.63 | 0.00 | 2.2 | F29 59%, F22 32%, Pb93 3% |
| up | 387 | 2.06 | 0.00 | 2.2 | Mn84 66%, F8 11%, F46 9% |
| down | 379 | 0.11 | 1.00 | 14.9 | Pb94 15%, F24 13%, F19 7% |
| down | 380 | 0.35 | 1.00 | 7.7 | Pb93 27%, F4 17%, Pt91 9% |
| down | 381 | 2.60 | 0.00 | 2.9 | Pt88 56%, F3 11%, F5 9% |

VASP's potentials at the atoms were these, in eV.

```
       1 -62.3999       2 -61.9551       3 -83.3072       4 -80.2183       5 -83.4074
       6 -81.5375       7 -85.2799       8 -82.7531       9 -85.2760      10 -82.4234
      11 -82.6709      12 -83.0894      13 -82.8579      14 -84.2381      15 -83.0265
      16 -81.1823      17 -81.5556      18 -81.0428      19 -80.7502      20 -83.2428
      21 -83.1009      22 -81.4427      23 -82.4344      24 -80.3250      25 -81.9816
      26 -82.5042      27 -82.9849      28 -81.8510      29 -81.5693      30 -82.5633
      31 -82.6565      32 -84.7770      33 -82.5267      34 -85.2923      35 -83.1942
      36 -82.7266      37 -82.2100      38 -82.4729      39 -82.7752      40 -83.0106
      41 -82.3156      42 -83.0986      43 -84.9914      44 -82.7175      45 -84.7715
      46 -82.8830      47 -83.0018      48 -81.9668      49 -82.7882      50 -83.4967
      51 -82.2485      52 -81.4884      53 -80.5343      54 -81.2244      55 -82.6139
      56 -82.8513      57 -83.1084      58 -82.5733      59 -82.5969      60 -82.6592
      61 -82.6249      62 -82.8338      63 -82.6215      64 -82.5694      65 -82.4435
      66 -82.4191      67 -82.7968      68 -85.2948      69 -82.5902      70 -84.9363
      71 -82.3614      72 -82.8973      73 -82.5581      74 -83.3220      75 -50.8979
      76 -50.6372      77 -50.8584      78 -50.4405      79 -51.0654      80 -51.1538
      81 -51.1996      82 -50.7451      83 -91.9737      84 -81.7572      85 -81.7452
      86 -65.6239      87 -64.9512      88 -80.5821      89 -80.4384      90 -80.0390
      91 -80.0727      92-101.3451      93-100.5273      94-100.7153      95-101.2527
      96-101.3008      97-101.5080      98-101.7661      99-101.5096
```

The point-charge model gives +1.756 eV for the images. Beyond 5.07 Å the 61 far atoms' potentials differ from the model's by +0.076 V, with a scatter of 0.232 V. So E_corr = 1.756 − (−3)(0.076) = +1.983 eV.

E_defect − E_perfect = −1189.6664 − (−1215.3589) = 25.692 eV.

With the second sampling of k the same atoms gave this.

```
   1 F= -.11895783E+04 E0= -.11895783E+04  d E =-.498624E-43  mag=     5.0000
```

There the difference is −1189.5783 − (−1215.2737) = 25.695 eV. The error bar is √(0.003² + 0.695² + 0.007²), which is rounded to 0.70 eV.

Against the pure elements, with E_F = 0, E_f = 25.692 + (1.983) + (−8.703) + (−3)(−0.234) = 19.68 ± 0.70 eV. It becomes 19.68 + (−11.27) = 8.41 eV when fixed by the rival phases.

##### Charge −4

VASP printed this energy after each step of the relaxation, in eV, and then these last iterations.

```
   1 F= -.11797190E+04 E0= -.11797176E+04  d E =-.290882E-02  mag=     6.0000
   1 F= -.11830608E+04 E0= -.11830568E+04  d E =-.118306E+04  mag=     6.0000
   1 F= -.11830681E+04 E0= -.11830629E+04  d E =-.103719E-01  mag=     6.0000
   1 F= -.11830712E+04 E0= -.11830666E+04  d E =-.922498E-02  mag=     6.0000
   1 F= -.11853332E+04 E0= -.11853310E+04  d E =-.118533E+04  mag=     6.0000
   2 F= -.11861123E+04 E0= -.11861122E+04  d E =-.118611E+04  mag=     6.0000
   3 F= -.11866290E+04 E0= -.11866290E+04  d E =-.118663E+04  mag=     6.0000
   4 F= -.11869065E+04 E0= -.11869065E+04  d E =-.118691E+04  mag=     6.0000
   5 F= -.11873600E+04 E0= -.11873600E+04  d E =-.118736E+04  mag=     6.0000
   6 F= -.11876372E+04 E0= -.11876372E+04  d E =-.118764E+04  mag=     6.0000
   7 F= -.11878320E+04 E0= -.11878320E+04  d E =-.118783E+04  mag=     6.0000
   8 F= -.11878899E+04 E0= -.11878899E+04  d E =-.118789E+04  mag=     6.0000
   9 F= -.11880907E+04 E0= -.11880907E+04  d E =-.118809E+04  mag=     6.0000
  10 F= -.11882352E+04 E0= -.11882352E+04  d E =-.118824E+04  mag=     6.0000
  11 F= -.11883428E+04 E0= -.11883428E+04  d E =-.118834E+04  mag=     6.0000
  12 F= -.11884148E+04 E0= -.11884148E+04  d E =-.118841E+04  mag=     6.0000
  13 F= -.11884397E+04 E0= -.11884397E+04  d E =-.118844E+04  mag=     6.0000
  14 F= -.11885050E+04 E0= -.11885050E+04  d E =-.118850E+04  mag=     6.0000
  15 F= -.11885451E+04 E0= -.11885451E+04  d E =-.118855E+04  mag=     6.0000
  16 F= -.11885859E+04 E0= -.11885859E+04  d E =-.118859E+04  mag=     6.0000
  17 F= -.11886244E+04 E0= -.11886244E+04  d E =-.118862E+04  mag=     6.0000
  18 F= -.11886658E+04 E0= -.11886658E+04  d E =-.118867E+04  mag=     6.0000
  19 F= -.11886728E+04 E0= -.11886728E+04  d E =-.118867E+04  mag=     6.0000
  20 F= -.11886973E+04 E0= -.11886973E+04  d E =-.118870E+04  mag=     6.0000
  21 F= -.11887468E+04 E0= -.11887468E+04  d E =-.118875E+04  mag=     6.0000
  22 F= -.11887634E+04 E0= -.11887634E+04  d E =-.118876E+04  mag=     6.0000
  23 F= -.11887817E+04 E0= -.11887817E+04  d E =-.118878E+04  mag=     6.0000
  24 F= -.11887968E+04 E0= -.11887968E+04  d E =-.118880E+04  mag=     6.0000
  25 F= -.11888104E+04 E0= -.11888104E+04  d E =-.118881E+04  mag=     6.0000
  26 F= -.11888254E+04 E0= -.11888254E+04  d E =-.118883E+04  mag=     6.0000
  27 F= -.11888353E+04 E0= -.11888353E+04  d E =-.118884E+04  mag=     6.0000
  28 F= -.11885947E+04 E0= -.11885947E+04  d E =-.118859E+04  mag=     6.0000
  29 F= -.11888338E+04 E0= -.11888338E+04  d E =-.118883E+04  mag=     6.0000
  30 F= -.11888260E+04 E0= -.11888260E+04  d E =-.118883E+04  mag=     6.0000
  31 F= -.11888400E+04 E0= -.11888400E+04  d E =-.118884E+04  mag=     6.0000
  32 F= -.11887668E+04 E0= -.11887668E+04  d E =-.118877E+04  mag=     6.0000
  33 F= -.11888424E+04 E0= -.11888424E+04  d E =-.118884E+04  mag=     6.0000
  34 F= -.11888385E+04 E0= -.11888385E+04  d E =-.118884E+04  mag=     6.0000
  35 F= -.11888447E+04 E0= -.11888447E+04  d E =-.118884E+04  mag=     6.0000
  36 F= -.11886860E+04 E0= -.11886860E+04  d E =-.118869E+04  mag=     6.0000
  37 F= -.11888423E+04 E0= -.11888423E+04  d E =-.118884E+04  mag=     6.0000
  38 F= -.11888364E+04 E0= -.11888364E+04  d E =-.118884E+04  mag=     6.0000
   1 F= -.11888369E+04 E0= -.11888369E+04  d E =-.187561E-22  mag=     6.0000

       N       E                     dE             d eps       ncg     rms          rms(c)
DAV:   1    -0.118883693029E+04   -0.11888E+04   -0.13757E-05   900   0.707E-03    0.985E-03
DAV:   2    -0.118883692899E+04    0.12938E-05   -0.24686E-06   900   0.468E-03    0.954E-03
DAV:   3    -0.118883692906E+04   -0.64698E-07   -0.91329E-07   900   0.220E-03
   1 F= -.11888369E+04 E0= -.11888369E+04  d E =-.187561E-22  mag=     6.0000

  free  energy   TOTEN  =     -1188.83692906 eV
  energy  without entropy=    -1188.83692906  energy(sigma->0) =    -1188.83692906
```

At this charge every ion could keep its nominal one. It started from the perfect crystal's positions, slightly shaken. In 43 steps F fell by 9.12 eV, E0 ended at −1188.8369 eV, and the largest force ended at 0.247 eV/Å. The cell's moment is 6.00 μB, against 6.00 without the defect. The last 40 of those steps, a run of their own, and the second sampling of k took 70 min of wall time on 60 CPU cores.

Its atoms are C 1 to 2, F 3 to 74, Na 75 to 82, Si 83, Mn 84 to 85, Se 86 to 87, Pt 88 to 91 and Pb 92 to 99. These are the relaxed atoms nearest to the defect, and any others that moved far, with the moments that VASP found in their spheres.

| Atom | From the defect (Å) | Offset x, y, z (Å) | Moved (Å) | Moment (μB) |
|---|---|---|---|---|
| F19 | 1.94 | −1.54 1.09 0.46 | 0.72 | 0.00 |
| F24 | 2.00 | −0.36 −1.62 1.11 | 0.52 | 0.00 |
| F4 | 2.08 | −0.34 −1.00 −1.80 | 0.67 | −0.27 |
| F6 | 2.35 | 1.34 0.61 1.82 | 1.16 | 0.00 |
| Pb94 | 2.48 | −0.88 0.14 2.31 | 1.09 | 0.00 |
| F29 | 2.58 | −0.14 0.89 −2.41 | 1.37 | −0.62 |
| F22 | 2.65 | 2.39 −0.26 −1.11 | 1.15 | −0.01 |
| Na77 | 2.78 | −0.54 2.58 −0.88 | 0.92 | 0.00 |
| Pb93 | 3.18 | 1.54 −2.25 −1.63 | 0.38 | −0.01 |
| F8 | 3.34 | 1.52 2.98 0.13 | 0.49 | 0.05 |
| F11 | 3.43 | 2.04 −2.58 0.98 | 0.38 | 0.00 |
| Na82 | 3.47 | 3.40 0.20 0.67 | 0.47 | 0.00 |
| Na75 | 3.67 | −2.04 −2.30 −2.01 | 0.17 | 0.00 |
| Na78 | 3.69 | −3.66 0.22 0.34 | 0.27 | 0.00 |
| F16 | 4.12 | −0.21 2.50 3.26 | 0.34 | 0.00 |
| F37 | 4.38 | −0.89 4.21 0.84 | 0.54 | 0.00 |
| F7 | 4.41 | 1.70 −1.27 3.87 | 1.00 | 0.00 |
| F36 | 4.44 | 2.41 −0.90 −3.61 | 0.96 | 0.00 |
| F32 | 4.55 | −0.97 −0.90 −4.35 | 0.41 | 0.00 |
| F28 | 4.64 | 0.10 3.35 −3.21 | 0.37 | −0.01 |
| Se87 | 4.83 | 3.50 0.55 −3.29 | 0.41 | 0.00 |
| F53 | 4.95 | −4.31 1.24 2.10 | 0.59 | 0.00 |
| F66 | 4.96 | 4.29 −1.49 2.00 | 0.41 | 0.00 |
| Mn84 | 4.98 | 3.35 3.61 −0.71 | 0.16 | 3.81 |
| F17 | 5.00 | 4.11 1.36 2.49 | 0.35 | 0.00 |

VASP's levels round the last filled one were these, in eV.

```
 spin component 1
 k-point     1 :       0.2300    0.2700   -0.3750
  band No.  band energies     occupation
    381      -0.4374      1.00000
    382      -0.3778      1.00000
    383      -0.3111      1.00000
    384      -0.1350      1.00000
    385       0.0027      1.00000
    386       0.2129      1.00000
    387       1.2643      0.00000
    388       1.7412      0.00000
    389       1.9042      0.00000
    390       2.2721      0.00000
    391       2.4388      0.00000
    392       2.5134      0.00000
 spin component 2
 k-point     1 :       0.2300    0.2700   -0.3750
  band No.  band energies     occupation
    375      -0.4665      1.00000
    376      -0.4427      1.00000
    377      -0.3867      1.00000
    378      -0.3283      1.00000
    379      -0.1403      1.00000
    380      -0.0207      1.00000
    381       2.2786      0.00000
    382       2.4319      0.00000
    383       2.5138      0.00000
    384       2.5296      0.00000
    385       2.6424      0.00000
    386       2.8062      0.00000
```

The mean potential at the atoms differs from the perfect cell's so that +0.057 eV is added to each, and the perfect cell's highest filled level, −0.242 eV, is taken away. The shares are from VASP's projections on the atoms.

| Spin | Band | Level (eV) | Filling | Atoms spanned | Largest shares |
|---|---|---|---|---|---|
| up | 384 | 0.16 | 1.00 | 11.9 | Pb94 17%, F24 14%, F16 12% |
| up | 385 | 0.30 | 1.00 | 8.7 | Pb93 24%, F22 20%, F18 9% |
| up | 386 | 0.51 | 1.00 | 2.9 | Mn84 55%, F8 15%, F46 12% |
| up | 387 | 1.56 | 0.00 | 2.1 | F29 63%, F4 27% |
| up | 388 | 2.04 | 0.00 | 2.2 | Mn85 65%, F69 10%, F62 9% |
| down | 379 | 0.16 | 1.00 | 10.9 | Pb94 18%, F24 16%, F16 12% |
| down | 380 | 0.28 | 1.00 | 7.9 | Pb93 25%, F22 21%, F18 10% |
| down | 381 | 2.58 | 0.00 | 3.3 | Pt88 52%, F3 10%, Pt89 10% |

But the nominal charges don't describe this state. The highest filled orbital is led by Mn84, where an electron's potential energy has changed by +2.3 eV, so that ion has been reduced.

VASP's potentials at the atoms were these, in eV.

```
       1 -62.4268       2 -62.0906       3 -83.2287       4 -81.4682       5 -83.3155
       6 -81.3501       7 -85.2860       8 -81.2786       9 -85.3155      10 -82.5077
      11 -82.8707      12 -82.9788      13 -82.8570      14 -84.2725      15 -83.0422
      16 -81.0548      17 -81.4846      18 -80.9745      19 -80.8064      20 -83.2645
      21 -82.9977      22 -80.4182      23 -81.4451      24 -80.2585      25 -82.1283
      26 -81.7873      27 -83.0424      28 -81.8941      29 -81.6203      30 -82.5857
      31 -82.6763      32 -84.9402      33 -81.8200      34 -85.2718      35 -83.1115
      36 -82.7457      37 -82.0677      38 -82.2871      39 -82.9403      40 -82.9596
      41 -82.6039      42 -83.1514      43 -85.0683      44 -82.7856      45 -84.8996
      46 -81.5194      47 -83.0013      48 -82.0991      49 -82.8111      50 -83.4494
      51 -82.5781      52 -81.5251      53 -80.6271      54 -81.2049      55 -82.5946
      56 -83.0126      57 -83.1834      58 -82.5591      59 -82.6497      60 -82.7208
      61 -82.7127      62 -82.8878      63 -82.6589      64 -82.5388      65 -82.4731
      66 -82.5710      67 -82.1944      68 -85.3180      69 -82.6452      70 -85.0347
      71 -82.5049      72 -82.9303      73 -82.6199      74 -83.3206      75 -51.3257
      76 -50.8678      77 -50.7000      78 -50.5327      79 -51.0827      80 -51.1795
      81 -51.0010      82 -50.4119      83 -91.9958      84 -79.3152      85 -81.7974
      86 -65.6211      87 -65.0100      88 -80.5607      89 -80.4667      90 -80.1952
      91 -80.1442      92-101.0398      93-100.7274      94-100.7083      95-101.2598
      96-101.4165      97-101.2260      98-101.8054      99-101.5539
```

Mn84, 5.0 Å away, lies 2.4 V from the far atoms' median, and its moment has gone from 2.92 to 3.81 μB, so it holds a carrier. So the alignment leaves out F33, F46 and F67.

The point-charge model gives +3.122 eV for the images. Beyond 5.07 Å the 58 remaining far atoms' potentials differ from the model's by +0.034 V, with a scatter of 0.219 V. So E_corr = 3.122 − (−4)(0.034) = +3.257 eV.

E_defect − E_perfect = −1188.8369 − (−1215.3589) = 26.522 eV.

With the second sampling of k the same atoms gave this.

```
   1 F= -.11887500E+04 E0= -.11887500E+04  d E =-.337923E-38  mag=     6.0000
```

There the difference is −1188.7501 − (−1215.2737) = 26.524 eV. The error bar is √(0.002² + 0.876² + 0.014²), which is rounded to 0.88 eV.

Against the pure elements, with E_F = 0, E_f = 26.522 + (3.257) + (−8.703) + (−4)(−0.234) = 22.01 ± 0.88 eV. It becomes 22.01 + (−11.27) = 10.74 eV when fixed by the rival phases.

##### Its transition levels

Its lowest states cross where E_F = (18.34 − (18.23))/1 = 0.11 eV, from −1 to −2 and E_F = (19.68 − (18.34))/1 = 1.33 eV, from −2 to −3.

#### The Si interstitial, from void 8

##### Charge +4

VASP printed this energy after each step of the relaxation, in eV, and then these last iterations.

```
   1 F= -.12308901E+04 E0= -.12308899E+04  d E =-.428067E-03  mag=     5.9998
   1 F= -.12326427E+04 E0= -.12326427E+04  d E =-.123264E+04  mag=     6.0002
   2 F= -.12331260E+04 E0= -.12331260E+04  d E =-.123313E+04  mag=     5.9999
   3 F= -.12335316E+04 E0= -.12335316E+04  d E =-.123353E+04  mag=     5.9995
   4 F= -.12337579E+04 E0= -.12337579E+04  d E =-.123376E+04  mag=     6.0005
   5 F= -.12338488E+04 E0= -.12338488E+04  d E =-.123385E+04  mag=     6.0001
   6 F= -.12338918E+04 E0= -.12338918E+04  d E =-.123389E+04  mag=     6.0000
   7 F= -.12339403E+04 E0= -.12339403E+04  d E =-.123394E+04  mag=     6.0001
   8 F= -.12339696E+04 E0= -.12339696E+04  d E =-.123397E+04  mag=     5.9998
   9 F= -.12339908E+04 E0= -.12339908E+04  d E =-.123399E+04  mag=     6.0000
  10 F= -.12340066E+04 E0= -.12340066E+04  d E =-.123401E+04  mag=     5.9996
  11 F= -.12340275E+04 E0= -.12340275E+04  d E =-.123403E+04  mag=     6.0000
  12 F= -.12340353E+04 E0= -.12340353E+04  d E =-.123404E+04  mag=     6.0000
  13 F= -.12340507E+04 E0= -.12340507E+04  d E =-.123405E+04  mag=     5.9997
  14 F= -.12340648E+04 E0= -.12340648E+04  d E =-.123406E+04  mag=     5.9999
  15 F= -.12340705E+04 E0= -.12340705E+04  d E =-.123407E+04  mag=     5.9998
  16 F= -.12340824E+04 E0= -.12340824E+04  d E =-.123408E+04  mag=     5.9999
  17 F= -.12340877E+04 E0= -.12340877E+04  d E =-.123409E+04  mag=     6.0002
  18 F= -.12340939E+04 E0= -.12340939E+04  d E =-.123409E+04  mag=     6.0001
  19 F= -.12340998E+04 E0= -.12340998E+04  d E =-.123410E+04  mag=     6.0000
  20 F= -.12341045E+04 E0= -.12341045E+04  d E =-.123410E+04  mag=     5.9999
  21 F= -.12341087E+04 E0= -.12341087E+04  d E =-.123411E+04  mag=     6.0000
  22 F= -.12341106E+04 E0= -.12341106E+04  d E =-.123411E+04  mag=     6.0000
  23 F= -.12341117E+04 E0= -.12341117E+04  d E =-.123411E+04  mag=     5.9999
  24 F= -.12341112E+04 E0= -.12341112E+04  d E =-.123411E+04  mag=     5.9999
  25 F= -.12341135E+04 E0= -.12341135E+04  d E =-.123411E+04  mag=     5.9999
   1 F= -.12341148E+04 E0= -.12341148E+04  d E =-.549508E-20  mag=     6.0000

       N       E                     dE             d eps       ncg     rms          rms(c)
...
DAV:   6    -0.123411863099E+04    0.13317E-02   -0.10042E-02  2216   0.219E-01    0.444E-01
DAV:   7    -0.123411620665E+04    0.24243E-02   -0.79009E-03  1632   0.260E-01    0.224E-01
DAV:   8    -0.123411586885E+04    0.33779E-03   -0.23085E-03  1848   0.141E-01    0.140E-01
DAV:   9    -0.123411522962E+04    0.63924E-03   -0.93754E-04  1344   0.175E-01    0.789E-02
DAV:  10    -0.123411489890E+04    0.33072E-03   -0.17874E-03  1768   0.191E-01    0.736E-02
DAV:  11    -0.123411481137E+04    0.87532E-04   -0.95872E-04  1344   0.103E-01
   1 F= -.12341148E+04 E0= -.12341148E+04  d E =-.549508E-20  mag=     6.0000

  free  energy   TOTEN  =     -1234.11481137 eV
  energy  without entropy=    -1234.11481137  energy(sigma->0) =    -1234.11481137
```

At this charge every ion could keep its nominal one. It started from PET-MAD's structure, slightly shaken. In 27 steps F fell by 3.22 eV, E0 ended at −1234.1148 eV, and the largest force ended at 0.134 eV/Å. The cell's moment is 6.00 μB, against 6.00 without the defect. The relaxation and the second sampling of k took 71 min of wall time on 16 CPU cores.

Its atoms are C 1 to 2, F 3 to 74, Na 75 to 82, Si 83 to 85, Mn 86 to 87, Se 88 to 89, Pt 90 to 93 and Pb 94 to 101. These are the relaxed atoms nearest to the defect, and any others that moved far, with the moments that VASP found in their spheres.

| Atom | From the defect (Å) | Offset x, y, z (Å) | Moved (Å) | Moment (μB) |
|---|---|---|---|---|
| Si85 (the defect's) | 0.00 | 0.00 0.00 0.00 |  | 0.00 |
| F53 | 1.60 | −0.76 −1.40 −0.15 | 0.82 | 0.00 |
| F16 | 1.61 | 1.10 −0.50 1.06 | 1.21 | 0.00 |
| F39 | 1.68 | −0.90 0.84 1.14 | 0.54 | 0.00 |
| F37 | 1.69 | 1.25 0.44 −1.04 | 0.72 | 0.00 |
| F69 | 1.70 | −1.01 0.76 −1.14 | 0.17 | 0.00 |
| F63 | 2.83 | 1.46 2.24 0.92 | 0.38 | 0.00 |
| F59 | 3.26 | −0.94 −1.26 −2.85 | 0.19 | 0.02 |
| Pt93 | 3.31 | 2.15 2.34 −0.90 | 0.25 | 0.00 |
| F19 | 3.38 | 0.92 −2.89 −1.47 | 0.30 | 0.00 |
| F11 | 3.43 | 0.43 3.08 −1.44 | 0.18 | 0.00 |
| Mn87 | 3.46 | −1.52 0.40 −3.09 | 0.18 | 2.91 |
| F6 | 3.58 | 2.95 −1.85 −0.82 | 0.33 | 0.00 |
| F38 | 3.64 | 0.45 −1.73 3.17 | 0.23 | 0.00 |
| Na76 | 3.67 | −1.73 3.05 −1.07 | 1.00 | 0.00 |
| Pb98 | 3.78 | −3.74 −0.49 0.18 | 0.55 | 0.00 |
| Pt92 | 3.84 | −2.02 1.86 2.68 | 0.34 | 0.00 |
| Pb97 | 3.85 | 1.61 1.10 3.32 | 0.51 | 0.00 |
| Pb96 | 3.91 | 0.93 −3.66 1.02 | 0.87 | 0.00 |
| F28 | 4.15 | −1.58 0.38 3.82 | 0.52 | 0.00 |
| F56 | 4.16 | −0.35 2.70 3.15 | 0.37 | 0.00 |
| F49 | 4.23 | 3.87 1.67 −0.31 | 0.39 | 0.00 |
| F25 | 4.41 | −2.39 3.40 1.48 | 0.30 | 0.00 |
| Na77 | 4.62 | 2.63 0.04 −3.80 | 0.55 | 0.00 |

VASP's levels round the last filled one were these, in eV.

```
 spin component 1
 k-point     1 :       0.2300    0.2700   -0.3750
  band No.  band energies     occupation
    381      -0.4001      1.00000
    382      -0.2876      1.00000
    383      -0.1257      1.00000
    384      -0.0634      1.00000
    385       0.0359      1.00000
    386       0.1357      1.00000
    387       1.2277      0.00000
    388       1.4458      0.00000
    389       2.0053      0.00000
    390       2.0520      0.00000
    391       2.2468      0.00000
    392       2.4961      0.00000
 spin component 2
 k-point     1 :       0.2300    0.2700   -0.3750
  band No.  band energies     occupation
    375      -0.4020      1.00000
    376      -0.2927      1.00000
    377      -0.1284      1.00000
    378      -0.0727      1.00000
    379       0.0347      1.00000
    380       0.1335      1.00000
    381       1.4130      0.00000
    382       2.0065      0.00000
    383       2.6304      0.00000
    384       2.7779      0.00000
    385       2.7916      0.00000
    386       2.8581      0.00000
```

The mean potential at the atoms differs from the perfect cell's so that −0.072 eV is added to each, and the perfect cell's highest filled level, −0.242 eV, is taken away. The shares are from VASP's projections on the atoms.

| Spin | Band | Level (eV) | Filling | Atoms spanned | Largest shares |
|---|---|---|---|---|---|
| up | 384 | 0.11 | 1.00 | 8.7 | Pt91 24%, Pt90 14%, Pb99 12% |
| up | 385 | 0.21 | 1.00 | 2.8 | Pt90 57%, F61 13%, F64 11% |
| up | 386 | 0.31 | 1.00 | 2.6 | Pt90 58%, F61 14%, F64 12% |
| up | 387 | 1.40 | 0.00 | 2.8 | Mn87 57%, F62 14%, Pt92 9% |
| up | 388 | 1.62 | 0.00 | 3.1 | Pt92 54%, F41 14%, Mn87 9% |
| down | 379 | 0.21 | 1.00 | 2.7 | Pt90 57%, F61 13%, F64 11% |
| down | 380 | 0.30 | 1.00 | 2.6 | Pt90 58%, F61 14%, F64 12% |
| down | 381 | 1.58 | 0.00 | 2.3 | Pt92 63%, F41 17%, F39 4% |

VASP's potentials at the atoms were these, in eV.

```
       1 -61.1420       2 -61.4409       3 -82.5805       4 -82.1519       5 -82.2689
       6 -82.0371       7 -84.1712       8 -82.1135       9 -84.0329      10 -82.3746
      11 -82.6129      12 -81.8842      13 -82.7746      14 -83.1458      15 -81.8413
      16 -83.6925      17 -81.1980      18 -80.9206      19 -82.2647      20 -82.2212
      21 -82.4302      22 -81.9853      23 -81.7647      24 -82.5087      25 -82.7677
      26 -82.3611      27 -82.3511      28 -82.3810      29 -81.6590      30 -82.8555
      31 -82.6043      32 -84.3796      33 -82.1940      34 -84.0689      35 -82.2429
      36 -82.0305      37 -85.0809      38 -82.6014      39 -85.2104      40 -82.1391
      41 -83.5277      42 -82.5783      43 -84.3891      44 -82.3404      45 -84.4355
      46 -82.0543      47 -82.2475      48 -82.3799      49 -82.3849      50 -83.5139
      51 -81.9929      52 -81.3402      53 -84.2820      54 -81.2085      55 -81.7186
      56 -82.8053      57 -82.6870      58 -81.9116      59 -82.3968      60 -81.5939
      61 -81.5022      62 -83.0714      63 -82.4610      64 -81.6315      65 -81.2782
      66 -82.8340      67 -81.8632      68 -84.1060      69 -84.8388      70 -84.3571
      71 -82.3512      72 -81.7698      73 -82.6324      74 -82.4100      75 -50.6859
      76 -50.7306      77 -50.6115      78 -50.4565      79 -50.5963      80 -49.9808
      81 -50.2805      82 -49.7511      83 -91.2150      84 -90.9141      85 -93.7557
      86 -81.1700      87 -81.7564      88 -64.4340      89 -64.7345      90 -79.5399
      91 -79.9879      92 -80.5649      93 -80.3310      94-101.1155      95-100.9498
      96-101.9904      97-101.0864      98-101.2242      99-100.4790     100-101.0907
     101-100.8774
```

The point-charge model gives +3.122 eV for the images. Beyond 5.07 Å the 59 far atoms' potentials differ from the model's by −0.063 V, with a scatter of 0.295 V. So E_corr = 3.122 − (+4)(−0.063) = +3.374 eV.

E_defect − E_perfect = −1234.1148 − (−1215.3589) = −18.756 eV.

With the second sampling of k the same atoms gave this.

```
   1 F= -.12340397E+04 E0= -.12340397E+04  d E =-.109349E-18  mag=     6.0000
```

There the difference is −1234.0397 − (−1215.2737) = −18.766 eV. The error bar is √(0.010² + 1.182² + 0.003²), which is rounded to 1.18 eV.

Against the pure elements, with E_F = 0, E_f = −18.756 + (3.374) − (−8.703) + (+4)(−0.234) = −7.61 ± 1.18 eV. It becomes −7.61 − (−11.27) = 3.65 eV when fixed by the rival phases.

##### Charge +3

VASP printed this energy after each step of the relaxation, in eV, and then these last iterations.

```
   1 F= -.12295722E+04 E0= -.12295722E+04  d E =-.803616E-13  mag=     7.0003
   1 F= -.12319740E+04 E0= -.12319740E+04  d E =-.123197E+04  mag=     7.0019
   2 F= -.12322686E+04 E0= -.12322686E+04  d E =-.123227E+04  mag=     7.0001
   3 F= -.12330279E+04 E0= -.12330279E+04  d E =-.123303E+04  mag=     6.9995
   4 F= -.12331523E+04 E0= -.12331523E+04  d E =-.123315E+04  mag=     7.0002
   5 F= -.12333072E+04 E0= -.12333072E+04  d E =-.123331E+04  mag=     6.9998
   6 F= -.12333492E+04 E0= -.12333492E+04  d E =-.123335E+04  mag=     6.9986
   7 F= -.12333872E+04 E0= -.12333872E+04  d E =-.123339E+04  mag=     7.0007
   8 F= -.12334182E+04 E0= -.12334182E+04  d E =-.123342E+04  mag=     7.0005
   9 F= -.12334449E+04 E0= -.12334449E+04  d E =-.123344E+04  mag=     6.9995
  10 F= -.12334617E+04 E0= -.12334617E+04  d E =-.123346E+04  mag=     6.9994
  11 F= -.12334818E+04 E0= -.12334818E+04  d E =-.123348E+04  mag=     7.0000
  12 F= -.12334932E+04 E0= -.12334932E+04  d E =-.123349E+04  mag=     7.0003
  13 F= -.12335002E+04 E0= -.12335002E+04  d E =-.123350E+04  mag=     7.0003
  14 F= -.12335044E+04 E0= -.12335044E+04  d E =-.123350E+04  mag=     6.9986
  15 F= -.12335051E+04 E0= -.12335051E+04  d E =-.123351E+04  mag=     7.0002
  16 F= -.12335079E+04 E0= -.12335079E+04  d E =-.123351E+04  mag=     6.9995
  17 F= -.12335091E+04 E0= -.12335091E+04  d E =-.123351E+04  mag=     7.0001
  18 F= -.12335117E+04 E0= -.12335117E+04  d E =-.123351E+04  mag=     7.0002
  19 F= -.12335133E+04 E0= -.12335133E+04  d E =-.123351E+04  mag=     6.9998
   1 F= -.12335140E+04 E0= -.12335140E+04  d E =-.191107E-13  mag=     7.0000
   1 F= -.12335106E+04 E0= -.12335106E+04  d E =-.784965E-21  mag=     7.0000
   1 F= -.12335186E+04 E0= -.12335186E+04  d E =-.917816E-20  mag=     7.0000

       N       E                     dE             d eps       ncg     rms          rms(c)
...
DAV:   6    -0.123353072240E+04    0.61480E-02   -0.34758E-02  2296   0.433E-01    0.601E-01
DAV:   7    -0.123352576741E+04    0.49550E-02   -0.12411E-02  1768   0.333E-01    0.348E-01
DAV:   8    -0.123352372155E+04    0.20459E-02   -0.34211E-03  2248   0.208E-01    0.229E-01
DAV:   9    -0.123351981388E+04    0.39077E-02   -0.34436E-03  2072   0.427E-01    0.114E-01
DAV:  10    -0.123351862686E+04    0.11870E-02   -0.52520E-03  2224   0.297E-01    0.107E-01
DAV:  11    -0.123351857303E+04    0.53824E-04   -0.17469E-03  1608   0.106E-01
   1 F= -.12335186E+04 E0= -.12335186E+04  d E =-.917816E-20  mag=     7.0000

  free  energy   TOTEN  =     -1233.51857303 eV
  energy  without entropy=    -1233.51857303  energy(sigma->0) =    -1233.51857303
```

It has 1 electron more than the nominal charges would give. It started from PET-MAD's structure, with the bonds round one or two ions bent to hold the extra charge, slightly shaken. In 23 steps F fell by 3.95 eV, E0 ended at −1233.5186 eV, and the largest force ended at 0.072 eV/Å. The cell's moment is 7.00 μB, against 6.00 without the defect. The relaxation and the second sampling of k took 64 min of wall time on 16 CPU cores.

Its atoms are C 1 to 2, F 3 to 74, Na 75 to 82, Si 83 to 85, Mn 86 to 87, Se 88 to 89, Pt 90 to 93 and Pb 94 to 101. These are the relaxed atoms nearest to the defect, and any others that moved far, with the moments that VASP found in their spheres.

| Atom | From the defect (Å) | Offset x, y, z (Å) | Moved (Å) | Moment (μB) |
|---|---|---|---|---|
| Si85 (the defect's) | 0.00 | 0.00 0.00 0.00 |  | 0.00 |
| F39 | 1.60 | −0.54 1.04 1.10 | 1.11 | 0.01 |
| F53 | 1.62 | −0.99 −1.28 −0.01 | 0.75 | 0.00 |
| F16 | 1.62 | 1.14 −0.73 0.89 | 0.93 | 0.00 |
| F37 | 1.69 | 1.24 0.71 −0.90 | 0.47 | 0.00 |
| F69 | 1.72 | −1.06 0.76 −1.13 | 0.33 | 0.00 |
| F19 | 2.94 | 0.73 −2.45 −1.46 | 0.35 | 0.00 |
| F63 | 3.33 | 1.55 2.69 1.20 | 0.10 | 0.00 |
| F59 | 3.36 | −1.27 −1.10 −2.91 | 0.14 | 0.02 |
| Pt93 | 3.42 | 2.06 2.64 −0.67 | 0.09 | 0.00 |
| Mn87 | 3.51 | −1.75 0.61 −2.98 | 0.15 | 2.91 |
| Na76 | 3.51 | −1.70 3.03 −0.48 | 0.38 | 0.00 |
| F38 | 3.53 | 0.15 −1.55 3.17 | 0.18 | 0.00 |
| F6 | 3.55 | 2.92 −1.86 −0.78 | 0.22 | 0.00 |
| Pb96 | 3.67 | 0.70 −3.46 1.03 | 0.86 | 0.00 |
| Pb97 | 3.77 | 1.18 1.34 3.32 | 0.42 | 0.00 |
| Pb98 | 3.98 | −3.95 −0.28 0.34 | 0.51 | 0.00 |
| F28 | 4.24 | −1.84 0.50 3.79 | 0.62 | 0.01 |
| Pt92 | 4.26 | −2.45 2.06 2.82 | 0.29 | 0.68 |
| F56 | 4.33 | −0.71 2.91 3.13 | 0.46 | 0.01 |
| Na77 | 4.56 | 2.38 0.43 −3.86 | 0.66 | 0.00 |
| Pb94 | 4.60 | 4.57 −0.39 0.36 | 0.46 | 0.00 |
| F25 | 4.91 | −2.86 3.64 1.63 | 0.38 | 0.01 |
| F66 | 5.22 | 2.74 4.41 −0.55 | 0.31 | 0.00 |
| F26 | 5.56 | 0.24 0.71 5.51 | 0.37 | 0.00 |

VASP's levels round the last filled one were these, in eV.

```
 spin component 1
 k-point     1 :       0.2300    0.2700   -0.3750
  band No.  band energies     occupation
    382      -0.1158      1.00000
    383      -0.1023      1.00000
    384       0.0350      1.00000
    385       0.0982      1.00000
    386       0.1480      1.00000
    387       0.1675      1.00000
    388       1.3921      0.00000
    389       1.9710      0.00000
    390       2.0786      0.00000
    391       2.2265      0.00000
    392       2.4522      0.00000
    393       2.6924      0.00000
 spin component 2
 k-point     1 :       0.2300    0.2700   -0.3750
  band No.  band energies     occupation
    375      -0.1194      1.00000
    376      -0.0267      1.00000
    377       0.0380      1.00000
    378       0.0784      1.00000
    379       0.1553      1.00000
    380       0.3013      1.00000
    381       1.9318      0.00000
    382       2.0099      0.00000
    383       2.6915      0.00000
    384       2.8867      0.00000
    385       2.9138      0.00000
    386       2.9368      0.00000
```

The mean potential at the atoms differs from the perfect cell's so that −0.105 eV is added to each, and the perfect cell's highest filled level, −0.242 eV, is taken away. The shares are from VASP's projections on the atoms.

| Spin | Band | Level (eV) | Filling | Atoms spanned | Largest shares |
|---|---|---|---|---|---|
| up | 384 | 0.17 | 1.00 | 2.7 | Pt90 57%, F61 13%, F64 13% |
| up | 385 | 0.23 | 1.00 | 2.6 | Pt92 60%, F28 11%, F56 6% |
| up | 386 | 0.28 | 1.00 | 5.8 | Pt90 28%, Pt92 26%, F41 9% |
| up | 387 | 0.30 | 1.00 | 5.8 | Pt90 31%, Pt92 24%, F41 7% |
| up | 388 | 1.53 | 0.00 | 2.2 | Mn87 66%, F62 15%, F69 4% |
| down | 376 | 0.11 | 1.00 | 3.1 | Pt92 54%, Pt90 11%, F56 9% |
| down | 377 | 0.17 | 1.00 | 3 | Pt90 54%, F61 12%, F64 12% |
| down | 378 | 0.21 | 1.00 | 2 | Pt92 68%, F28 15%, F25 7% |
| down | 379 | 0.29 | 1.00 | 2.7 | Pt90 57%, F61 14%, F64 12% |
| down | 380 | 0.44 | 1.00 | 2.2 | Pt92 66%, F28 12%, F56 7% |
| down | 381 | 2.07 | 0.00 | 3.9 | Pt92 38%, Pt93 32%, F66 9% |

VASP's potentials at the atoms were these, in eV.

```
       1 -61.3705       2 -61.5822       3 -82.6056       4 -81.8284       5 -82.3455
       6 -82.0322       7 -84.3979       8 -82.1424       9 -84.2535      10 -82.3743
      11 -82.5807      12 -82.0009      13 -82.8416      14 -83.2521      15 -81.9812
      16 -83.6872      17 -81.2649      18 -80.8714      19 -82.2822      20 -82.2657
      21 -82.2354      22 -81.9853      23 -81.8098      24 -82.4694      25 -82.4941
      26 -82.3364      27 -82.3775      28 -81.6781      29 -81.5781      30 -82.9599
      31 -82.4449      32 -84.4976      33 -82.2272      34 -84.2882      35 -82.3259
      36 -82.0196      37 -85.1064      38 -82.5428      39 -84.3068      40 -82.1310
      41 -81.7583      42 -82.5575      43 -84.5393      44 -82.3109      45 -84.5729
      46 -82.0886      47 -82.4252      48 -82.3066      49 -82.4268      50 -83.4887
      51 -82.0799      52 -81.4124      53 -84.2106      54 -81.2712      55 -81.8781
      56 -82.2265      57 -82.5152      58 -82.0096      59 -82.3691      60 -81.7242
      61 -81.5006      62 -82.9965      63 -82.1696      64 -81.5630      65 -81.4272
      66 -83.0126      67 -81.9417      68 -84.3100      69 -84.7590      70 -84.5011
      71 -82.2584      72 -81.8968      73 -82.7289      74 -82.4522      75 -50.6786
      76 -50.9378      77 -50.4411      78 -50.6157      79 -50.4564      80 -50.0777
      81 -50.3322      82 -50.0120      83 -91.1875      84 -91.0441      85 -93.4770
      86 -81.2086      87 -81.7162      88 -64.5488      89 -64.7244      90 -79.5485
      91 -80.0973      92 -78.5919      93 -80.2956      94-101.1532      95-100.6438
      96-101.9038      97-101.0168      98-101.3392      99-100.5785     100-101.1528
     101-100.8341
```

The point-charge model gives +1.756 eV for the images. Beyond 5.07 Å the 61 far atoms' potentials differ from the model's by −0.096 V, with a scatter of 0.316 V. So E_corr = 1.756 − (+3)(−0.096) = +2.044 eV.

E_defect − E_perfect = −1233.5186 − (−1215.3589) = −18.160 eV.

With the second sampling of k the same atoms gave this.

```
   1 F= -.12334413E+04 E0= -.12334413E+04  d E =-.733991E-16  mag=     7.0000
```

There the difference is −1233.4413 − (−1215.2737) = −18.168 eV. The error bar is √(0.008² + 0.948² + 0.003²), which is rounded to 0.95 eV.

Against the pure elements, with E_F = 0, E_f = −18.160 + (2.044) − (−8.703) + (+3)(−0.234) = −8.11 ± 0.95 eV. It becomes −8.11 − (−11.27) = 3.15 eV when fixed by the rival phases.

##### Charge +2

VASP printed this energy after each step of the relaxation, in eV, and then these last iterations.

```
   1 F= -.12284506E+04 E0= -.12284506E+04  d E =-.894390E-06  mag=     8.0002
   1 F= -.12312560E+04 E0= -.12312560E+04  d E =-.123126E+04  mag=     6.0004
   2 F= -.12318619E+04 E0= -.12318619E+04  d E =-.123186E+04  mag=     5.9993
   3 F= -.12324247E+04 E0= -.12324247E+04  d E =-.123242E+04  mag=     5.9997
   4 F= -.12324931E+04 E0= -.12324931E+04  d E =-.123249E+04  mag=     5.9997
   5 F= -.12325919E+04 E0= -.12325919E+04  d E =-.123259E+04  mag=     6.0001
   6 F= -.12326213E+04 E0= -.12326213E+04  d E =-.123262E+04  mag=     5.9997
   7 F= -.12326580E+04 E0= -.12326580E+04  d E =-.123266E+04  mag=     6.0008
   8 F= -.12326878E+04 E0= -.12326878E+04  d E =-.123269E+04  mag=     6.0006
   9 F= -.12327128E+04 E0= -.12327128E+04  d E =-.123271E+04  mag=     5.9998
  10 F= -.12327337E+04 E0= -.12327337E+04  d E =-.123273E+04  mag=     5.9995
  11 F= -.12327493E+04 E0= -.12327493E+04  d E =-.123275E+04  mag=     5.9998
  12 F= -.12327632E+04 E0= -.12327632E+04  d E =-.123276E+04  mag=     5.9997
  13 F= -.12327679E+04 E0= -.12327679E+04  d E =-.123277E+04  mag=     5.9997
  14 F= -.12327742E+04 E0= -.12327742E+04  d E =-.123277E+04  mag=     6.0000
  15 F= -.12327776E+04 E0= -.12327776E+04  d E =-.123278E+04  mag=     5.9998
  16 F= -.12327787E+04 E0= -.12327787E+04  d E =-.123278E+04  mag=     5.9999
  17 F= -.12327809E+04 E0= -.12327809E+04  d E =-.123278E+04  mag=     6.0002
  18 F= -.12327835E+04 E0= -.12327835E+04  d E =-.123278E+04  mag=     5.9999
   1 F= -.12327855E+04 E0= -.12327855E+04  d E =-.569651E-13  mag=     6.0000

       N       E                     dE             d eps       ncg     rms          rms(c)
...
DAV:   7    -0.123278764822E+04    0.28612E-02   -0.79376E-03  1656   0.272E-01    0.265E-01
DAV:   8    -0.123278697408E+04    0.67414E-03   -0.50272E-03  2184   0.217E-01    0.165E-01
DAV:   9    -0.123278617342E+04    0.80066E-03   -0.19473E-03  1696   0.213E-01    0.973E-02
DAV:  10    -0.123278574708E+04    0.42635E-03   -0.18798E-03  1904   0.212E-01    0.763E-02
DAV:  11    -0.123278551567E+04    0.23140E-03   -0.77067E-04  1240   0.106E-01    0.502E-02
DAV:  12    -0.123278553246E+04   -0.16784E-04   -0.54196E-04  1000   0.720E-02
   1 F= -.12327855E+04 E0= -.12327855E+04  d E =-.569651E-13  mag=     6.0000

  free  energy   TOTEN  =     -1232.78553246 eV
  energy  without entropy=    -1232.78553246  energy(sigma->0) =    -1232.78553246
```

It has 2 electrons more than the nominal charges would give. It started from PET-MAD's structure, with the bonds round one or two ions bent to hold the extra charge, slightly shaken. In 20 steps F fell by 4.33 eV, E0 ended at −1232.7855 eV, and the largest force ended at 0.092 eV/Å. The cell's moment is 6.00 μB, against 6.00 without the defect. The relaxation and the second sampling of k took 71 min of wall time on 16 CPU cores.

Its atoms are C 1 to 2, F 3 to 74, Na 75 to 82, Si 83 to 85, Mn 86 to 87, Se 88 to 89, Pt 90 to 93 and Pb 94 to 101. These are the relaxed atoms nearest to the defect, and any others that moved far, with the moments that VASP found in their spheres.

| Atom | From the defect (Å) | Offset x, y, z (Å) | Moved (Å) | Moment (μB) |
|---|---|---|---|---|
| Si85 (the defect's) | 0.00 | 0.00 0.00 0.00 |  | 0.00 |
| F39 | 1.60 | −0.46 0.88 1.25 | 1.13 | −0.01 |
| F53 | 1.63 | −0.97 −1.31 −0.05 | 0.70 | 0.00 |
| F16 | 1.63 | 1.19 −0.80 0.77 | 0.90 | 0.00 |
| F69 | 1.66 | −1.04 0.83 −1.00 | 0.39 | 0.01 |
| F37 | 1.72 | 1.26 0.76 −0.88 | 0.49 | 0.00 |
| F19 | 2.96 | 0.77 −2.41 −1.54 | 0.36 | 0.00 |
| F63 | 3.32 | 1.50 2.74 1.13 | 0.10 | 0.00 |
| F59 | 3.42 | −1.26 −1.06 −3.00 | 0.14 | 0.00 |
| F38 | 3.43 | 0.14 −1.50 3.08 | 0.16 | 0.00 |
| Pt93 | 3.46 | 2.04 2.70 −0.74 | 0.11 | 0.00 |
| Na76 | 3.58 | −1.73 3.05 −0.72 | 0.52 | 0.00 |
| F6 | 3.60 | 2.97 −1.83 −0.89 | 0.25 | 0.00 |
| F11 | 3.66 | 0.32 3.43 −1.24 | 0.15 | 0.00 |
| Pb96 | 3.67 | 0.71 −3.47 0.93 | 0.92 | 0.00 |
| Mn87 | 3.68 | −1.79 0.67 −3.14 | 0.20 | 3.80 |
| Pb97 | 3.76 | 1.25 1.35 3.28 | 0.46 | 0.00 |
| Pb98 | 3.90 | −3.89 −0.20 0.13 | 0.45 | 0.00 |
| F28 | 4.30 | −1.96 0.53 3.79 | 0.48 | −0.01 |
| F56 | 4.31 | −0.66 2.87 3.14 | 0.34 | −0.01 |
| Na77 | 4.50 | 2.23 0.48 −3.88 | 0.52 | 0.00 |
| Pb94 | 4.59 | 4.57 −0.34 0.26 | 0.46 | 0.00 |
| F26 | 5.48 | 0.23 0.75 5.42 | 0.38 | 0.00 |
| F62 | 5.56 | −2.51 0.36 −4.95 | 0.33 | 0.07 |
| F54 | 5.70 | 1.42 3.21 4.49 | 0.68 | 0.00 |

VASP's levels round the last filled one were these, in eV.

```
 spin component 1
 k-point     1 :       0.2300    0.2700   -0.3750
  band No.  band energies     occupation
    382      -0.0302      1.00000
    383       0.0344      1.00000
    384       0.1014      1.00000
    385       0.1342      1.00000
    386       0.3619      1.00000
    387       0.4178      1.00000
    388       1.9788      0.00000
    389       2.0465      0.00000
    390       2.1340      0.00000
    391       2.3553      0.00000
    392       2.7047      0.00000
    393       2.8111      0.00000
 spin component 2
 k-point     1 :       0.2300    0.2700   -0.3750
  band No.  band energies     occupation
    376      -0.0660      1.00000
    377      -0.0454      1.00000
    378      -0.0105      1.00000
    379       0.0959      1.00000
    380       0.1641      1.00000
    381       0.2349      1.00000
    382       2.0064      0.00000
    383       2.7015      0.00000
    384       2.8884      0.00000
    385       2.9619      0.00000
    386       3.1126      0.00000
    387       3.2850      0.00000
```

The mean potential at the atoms differs from the perfect cell's so that −0.165 eV is added to each, and the perfect cell's highest filled level, −0.242 eV, is taken away. The shares are from VASP's projections on the atoms.

| Spin | Band | Level (eV) | Filling | Atoms spanned | Largest shares |
|---|---|---|---|---|---|
| up | 383 | 0.11 | 1.00 | 3 | Pt92 56%, F57 8%, F56 7% |
| up | 384 | 0.18 | 1.00 | 3.2 | Pt90 52%, F64 14%, F61 11% |
| up | 385 | 0.21 | 1.00 | 1.9 | Pt92 70%, F28 16%, F25 7% |
| up | 386 | 0.44 | 1.00 | 2.9 | Pt92 57%, F28 11%, Mn87 7% |
| up | 387 | 0.49 | 1.00 | 6 | Mn87 33%, F62 18%, Pt92 13% |
| up | 388 | 2.06 | 0.00 | 3.9 | Pt93 43%, Pt92 24%, F66 11% |
| down | 379 | 0.17 | 1.00 | 2.8 | Pt90 56%, F64 14%, F61 12% |
| down | 380 | 0.24 | 1.00 | 2.4 | Pt92 63%, F28 13%, F57 6% |
| down | 381 | 0.31 | 1.00 | 3.7 | Pt92 48%, F41 18%, Pb95 8% |
| down | 382 | 2.08 | 0.00 | 2.3 | Pt93 64%, F66 17%, F37 6% |

VASP's potentials at the atoms were these, in eV.

```
       1 -61.5189       2 -61.6340       3 -82.6912       4 -81.8872       5 -82.4335
       6 -82.0896       7 -84.5297       8 -82.2336       9 -84.4024      10 -81.5681
      11 -82.6289      12 -82.1185      13 -82.8994      14 -83.2079      15 -81.9351
      16 -83.5523      17 -81.3447      18 -80.8378      19 -82.2527      20 -82.2916
      21 -82.4014      22 -82.0296      23 -81.9102      24 -82.5178      25 -82.4755
      26 -82.4540      27 -82.2008      28 -81.5892      29 -81.6527      30 -83.0589
      31 -81.8745      32 -84.5461      33 -82.3572      34 -84.4345      35 -82.3540
      36 -82.0806      37 -84.9264      38 -82.4873      39 -84.1347      40 -82.2628
      41 -81.6902      42 -82.6024      43 -84.5921      44 -81.4705      45 -84.6362
      46 -82.1316      47 -82.4751      48 -82.2732      49 -82.5320      50 -83.5064
      51 -82.1225      52 -81.2753      53 -84.0131      54 -81.3507      55 -81.9541
      56 -82.2343      57 -82.3665      58 -82.0976      59 -81.4559      60 -81.8358
      61 -81.6012      62 -80.9997      63 -82.2305      64 -81.5441      65 -81.4964
      66 -83.0343      67 -82.0712      68 -84.4449      69 -84.0126      70 -84.5167
      71 -82.3100      72 -81.7888      73 -82.7419      74 -82.4780      75 -50.6710
      76 -50.8204      77 -50.3847      78 -50.5152      79 -50.5643      80 -50.2095
      81 -50.2926      82 -50.1550      83 -91.2218      84 -91.1463      85 -93.2269
      86 -81.3111      87 -79.1713      88 -64.5872      89 -64.7363      90 -79.6350
      91 -80.1045      92 -78.5251      93 -80.3471      94-101.2887      95-100.5174
      96-101.9627      97-101.0801      98-101.2644      99-100.6666     100-101.2092
     101-100.5243
```

Mn87, 3.7 Å away, lies 2.3 V from the far atoms' median, and its moment has gone from 2.92 to 3.80 μB, so it holds a carrier. So the alignment leaves out F62.

The point-charge model gives +0.781 eV for the images. Beyond 5.07 Å the 57 remaining far atoms' potentials differ from the model's by −0.138 V, with a scatter of 0.305 V. So E_corr = 0.781 − (+2)(−0.138) = +1.056 eV.

E_defect − E_perfect = −1232.7855 − (−1215.3589) = −17.427 eV.

With the second sampling of k the same atoms gave this.

```
   1 F= -.12327058E+04 E0= -.12327058E+04  d E =-.666200E-47  mag=     6.0000
```

There the difference is −1232.7058 − (−1215.2737) = −17.432 eV. The error bar is √(0.005² + 0.609² + 0.007²), which is rounded to 0.61 eV.

Against the pure elements, with E_F = 0, E_f = −17.427 + (1.056) − (−8.703) + (+2)(−0.234) = −8.14 ± 0.61 eV. It becomes −8.14 − (−11.27) = 3.13 eV when fixed by the rival phases.

##### Its transition levels

Of these states, that at +2 is lowest for every Fermi level in the gap.

#### The Si-on-Na antisite, on site Na4

##### Charge +3

VASP printed this energy after each step of the relaxation, in eV, and then these last iterations.

```
   1 F= -.12171395E+04 E0= -.12171339E+04  d E =-.111835E-01  mag=     4.0033
   1 F= -.12186433E+04 E0= -.12186411E+04  d E =-.121864E+04  mag=     5.8038
   2 F= -.12200599E+04 E0= -.12200553E+04  d E =-.122006E+04  mag=     6.9417
   1 F= -.12215141E+04 E0= -.12215140E+04  d E =-.186470E-04  mag=     6.0000
   1 F= -.12216391E+04 E0= -.12216391E+04  d E =-.471650E-30  mag=     6.0001
   1 F= -.12224522E+04 E0= -.12224522E+04  d E =-.845037E-23  mag=     5.9941
   1 F= -.12244620E+04 E0= -.12244620E+04  d E =-.720487E-19  mag=     5.9999
   1 F= -.12253192E+04 E0= -.12253192E+04  d E =-.357722E-67  mag=     5.9996
   1 F= -.12257539E+04 E0= -.12257539E+04  d E =-.969984E-17  mag=     6.0004
   1 F= -.12258851E+04 E0= -.12258851E+04  d E =-.128566E-32  mag=     6.0040
   1 F= -.12257753E+04 E0= -.12257753E+04  d E =-.298241E-38  mag=     6.0000
   1 F= -.12263264E+04 E0= -.12263264E+04  d E =-.338149E-21  mag=     6.0000
   1 F= -.12264588E+04 E0= -.12264588E+04  d E =-.673540E-19  mag=     6.0000
   1 F= -.12265924E+04 E0= -.12265924E+04  d E =-.265488E-17  mag=     6.0000
   1 F= -.12266634E+04 E0= -.12266634E+04  d E =-.233076E-23  mag=     6.0000
   1 F= -.12267337E+04 E0= -.12267337E+04  d E =-.810731E-11  mag=     6.0000
   1 F= -.12267733E+04 E0= -.12267733E+04  d E =-.133905E-18  mag=     6.0000
   1 F= -.12268087E+04 E0= -.12268087E+04  d E =-.104289E-13  mag=     6.0000
   1 F= -.12268313E+04 E0= -.12268313E+04  d E =-.218943E-14  mag=     6.0000
   1 F= -.12268511E+04 E0= -.12268511E+04  d E =-.321092E-15  mag=     6.0000
   1 F= -.12268660E+04 E0= -.12268660E+04  d E =-.109389E-17  mag=     6.0000
   1 F= -.12268739E+04 E0= -.12268739E+04  d E =-.191861E-23  mag=     6.0000
   1 F= -.12268818E+04 E0= -.12268818E+04  d E =-.994235E-12  mag=     6.0000
   1 F= -.12268870E+04 E0= -.12268870E+04  d E =-.595706E-14  mag=     6.0000
   1 F= -.12268909E+04 E0= -.12268909E+04  d E =-.146075E-20  mag=     6.0000
   1 F= -.12268947E+04 E0= -.12268947E+04  d E =-.504844E-12  mag=     6.0000

       N       E                     dE             d eps       ncg     rms          rms(c)
...
DAV:   6    -0.122690047078E+04    0.48262E-02   -0.21030E-02  2048   0.358E-01    0.499E-01
DAV:   7    -0.122689718117E+04    0.32896E-02   -0.15184E-02  1704   0.391E-01    0.223E-01
DAV:   8    -0.122689644073E+04    0.74044E-03   -0.37131E-03  1752   0.196E-01    0.168E-01
DAV:   9    -0.122689513884E+04    0.13019E-02   -0.19440E-03  1856   0.273E-01    0.742E-02
DAV:  10    -0.122689479788E+04    0.34096E-03   -0.22177E-03  1800   0.180E-01    0.722E-02
DAV:  11    -0.122689466240E+04    0.13549E-03   -0.59285E-04  1024   0.848E-02
   1 F= -.12268947E+04 E0= -.12268947E+04  d E =-.504844E-12  mag=     6.0000

  free  energy   TOTEN  =     -1226.89466240 eV
  energy  without entropy=    -1226.89466240  energy(sigma->0) =    -1226.89466240
```

At this charge every ion could keep its nominal one. It started from the perfect crystal's positions, slightly shaken. In 26 steps F fell by 9.76 eV, E0 ended at −1226.8947 eV, and the largest force ended at 0.204 eV/Å. The cell's moment is 6.00 μB, against 6.00 without the defect. The relaxation and the second sampling of k took 181 min of wall time on 16 CPU cores.

Its atoms are C 1 to 2, F 3 to 74, Na 75 to 81, Si 82 to 84, Mn 85 to 86, Se 87 to 88, Pt 89 to 92 and Pb 93 to 100. These are the relaxed atoms nearest to the defect, and any others that moved far, with the moments that VASP found in their spheres.

| Atom | From the defect (Å) | Offset x, y, z (Å) | Moved (Å) | Moment (μB) |
|---|---|---|---|---|
| Si82 (the defect's) | 0.00 | 0.00 0.00 0.00 | 0.04 | 0.00 |
| F53 | 1.64 | −0.40 0.74 1.41 | 0.84 | 0.00 |
| F15 | 1.67 | 0.40 −0.75 −1.44 | 0.82 | 0.00 |
| F19 | 1.70 | 1.65 0.26 0.31 | 0.60 | 0.00 |
| F58 | 1.70 | −1.63 −0.33 −0.37 | 0.57 | 0.00 |
| F59 | 1.76 | −0.04 1.55 −0.84 | 0.46 | 0.00 |
| F30 | 1.78 | 0.19 −1.52 0.91 | 0.56 | 0.00 |
| Se87 | 3.59 | −0.45 0.79 −3.48 | 0.26 | 0.00 |
| F42 | 3.60 | −3.32 1.05 0.93 | 0.05 | 0.00 |
| Mn86 | 3.62 | −0.38 3.48 −0.93 | 0.24 | 2.91 |
| Pt90 | 3.65 | −0.02 −3.55 0.84 | 0.24 | 0.00 |
| F47 | 3.68 | −1.84 −3.18 0.31 | 0.33 | 0.00 |
| F69 | 3.74 | 0.10 3.66 0.78 | 0.24 | 0.01 |
| F44 | 3.77 | −2.06 3.13 −0.37 | 0.18 | 0.01 |
| F29 | 3.81 | 3.37 1.10 −1.40 | 0.47 | 0.00 |
| F72 | 3.82 | −1.88 −0.37 −3.31 | 0.35 | 0.00 |
| Pb95 | 3.91 | 2.53 0.15 2.97 | 0.59 | 0.00 |
| F6 | 4.20 | 3.97 1.06 0.88 | 0.31 | 0.00 |
| F62 | 4.22 | −0.94 3.15 −2.64 | 0.33 | 0.01 |
| Pb97 | 4.26 | −2.28 2.85 2.18 | 0.42 | 0.00 |
| F10 | 4.31 | 1.29 3.82 −1.54 | 0.32 | 0.02 |
| F14 | 4.48 | 0.25 −0.45 −4.45 | 0.31 | 0.00 |
| F12 | 4.55 | 0.90 1.84 −4.07 | 0.43 | 0.00 |
| F16 | 5.43 | 3.80 1.95 3.34 | 0.50 | 0.00 |

VASP's levels round the last filled one were these, in eV.

```
 spin component 1
 k-point     1 :       0.2300    0.2700   -0.3750
  band No.  band energies     occupation
    378      -0.1672      1.00000
    379      -0.1561      1.00000
    380      -0.0975      1.00000
    381      -0.0507      1.00000
    382      -0.0136      1.00000
    383       0.0244      1.00000
    384       1.3521      0.00000
    385       2.0079      0.00000
    386       2.1972      0.00000
    387       2.3735      0.00000
    388       2.3918      0.00000
    389       2.7905      0.00000
 spin component 2
 k-point     1 :       0.2300    0.2700   -0.3750
  band No.  band energies     occupation
    372      -0.1677      1.00000
    373      -0.1573      1.00000
    374      -0.0982      1.00000
    375      -0.0540      1.00000
    376      -0.0175      1.00000
    377       0.0237      1.00000
    378       2.3675      0.00000
    379       2.7681      0.00000
    380       2.8275      0.00000
    381       2.8486      0.00000
    382       2.9315      0.00000
    383       2.9387      0.00000
```

The mean potential at the atoms differs from the perfect cell's so that +0.022 eV is added to each, and the perfect cell's highest filled level, −0.242 eV, is taken away. The shares are from VASP's projections on the atoms.

| Spin | Band | Level (eV) | Filling | Atoms spanned | Largest shares |
|---|---|---|---|---|---|
| up | 379 | 0.11 | 1.00 | 6.1 | Pt89 34%, Pt91 17%, F61 8% |
| up | 380 | 0.17 | 1.00 | 2.9 | Pt91 55%, F28 15%, F25 11% |
| up | 381 | 0.21 | 1.00 | 3.8 | Pt92 50%, F37 7%, F11 7% |
| up | 382 | 0.25 | 1.00 | 4.8 | Pt92 43%, Pt89 8%, F63 7% |
| up | 383 | 0.29 | 1.00 | 3.6 | Pt92 51%, F37 11%, F66 7% |
| up | 384 | 1.62 | 0.00 | 2.1 | Mn86 68%, F31 15%, F59 5% |
| down | 373 | 0.11 | 1.00 | 6.2 | Pt89 32%, Pt91 18%, F61 7% |
| down | 374 | 0.17 | 1.00 | 2.9 | Pt91 55%, F28 15%, F25 11% |
| down | 375 | 0.21 | 1.00 | 3.8 | Pt92 50%, F11 7%, F37 7% |
| down | 376 | 0.25 | 1.00 | 4.6 | Pt92 44%, Pt89 8%, F63 7% |
| down | 377 | 0.29 | 1.00 | 3.5 | Pt92 51%, F37 11%, F66 7% |
| down | 378 | 2.63 | 0.00 | 2.3 | Pt90 63%, F73 16%, F30 7% |

VASP's potentials at the atoms were these, in eV.

```
       1 -61.5564       2 -61.3771       3 -82.7382       4 -82.7823       5 -82.6598
       6 -82.8125       7 -84.5879       8 -82.1246       9 -84.4725      10 -82.3867
      11 -82.2871      12 -82.7638      13 -82.5986      14 -84.1742      15 -82.8163
      16 -81.1844      17 -81.1232      18 -81.2813      19 -83.1099      20 -82.5244
      21 -82.4374      22 -83.0867      23 -81.9798      24 -82.8203      25 -81.8714
      26 -82.0365      27 -82.4159      28 -81.6226      29 -82.3840      30 -83.8524
      31 -82.8577      32 -84.2969      33 -81.9177      34 -84.4250      35 -82.4877
      36 -81.9937      37 -81.7451      38 -82.5494      39 -82.4782      40 -82.8211
      41 -82.6711      42 -82.8766      43 -84.3229      44 -82.5120      45 -84.3344
      46 -82.1802      47 -82.6417      48 -82.4247      49 -82.4681      50 -83.6071
      51 -82.6345      52 -81.1106      53 -82.5687      54 -81.0525      55 -82.9545
      56 -82.4707      57 -82.6929      58 -83.1469      59 -83.7888      60 -82.5761
      61 -81.7561      62 -82.5085      63 -82.1317      64 -81.9836      65 -82.3792
      66 -81.9648      67 -82.1367      68 -84.4954      69 -82.3402      70 -84.3448
      71 -82.2851      72 -82.6484      73 -82.8026      74 -84.3541      75 -50.9812
      76 -50.4555      77 -50.3323      78 -50.8509      79 -50.2586      80 -50.7229
      81 -50.2828      82 -92.4540      83 -91.9944      84 -91.9635      85 -81.2356
      86 -81.7977      87 -65.5677      88 -64.8863      89 -79.8257      90 -80.2671
      91 -79.7703      92 -79.6416      93-101.1683      94-100.9972      95-101.6893
      96-100.8249      97-101.2951      98-100.8180      99-101.4563     100-101.2054
```

F74, 5.2 Å away, lies 1.6 V from the far atoms' median. So the alignment leaves out F74.

The point-charge model gives +1.756 eV for the images. Beyond 5.07 Å the 58 remaining far atoms' potentials differ from the model's by +0.065 V, with a scatter of 0.221 V. So E_corr = 1.756 − (+3)(0.065) = +1.560 eV.

E_defect − E_perfect = −1226.8947 − (−1215.3589) = −11.536 eV.

With the second sampling of k the same atoms gave this.

```
   1 F= -.12268157E+04 E0= -.12268157E+04  d E =-.100288E-11  mag=     5.9999
```

There the difference is −1226.8157 − (−1215.2737) = −11.542 eV. The error bar is √(0.006² + 0.664² + 0.013²), which is rounded to 0.67 eV.

Against the pure elements, with E_F = 0, E_f = −11.536 + (1.560) + (−3.278) − (−8.703) + (+3)(−0.234) = −5.25 ± 0.67 eV. It becomes −5.25 + (−4.61) − (−11.27) = 1.40 eV when fixed by the rival phases.

##### Charge +2

VASP printed this energy after each step of the relaxation, in eV, and then these last iterations.

```
   1 F= -.12161520E+04 E0= -.12161467E+04  d E =-.106419E-01  mag=     4.9972
   1 F= -.12179363E+04 E0= -.12179308E+04  d E =-.121794E+04  mag=     7.0005
   2 F= -.12197321E+04 E0= -.12197321E+04  d E =-.121973E+04  mag=     7.0053
   3 F= -.12211149E+04 E0= -.12211149E+04  d E =-.122111E+04  mag=     7.0151
   4 F= -.12225624E+04 E0= -.12225624E+04  d E =-.122256E+04  mag=     6.7223
   1 F= -.12227181E+04 E0= -.12227178E+04  d E =-.615166E-03  mag=     7.0000
   1 F= -.12225937E+04 E0= -.12225930E+04  d E =-.137112E-02  mag=     7.0000
   1 F= -.12241346E+04 E0= -.12241346E+04  d E =-.101676E-13  mag=     7.0000
   1 F= -.12250152E+04 E0= -.12250152E+04  d E =-.624292E-11  mag=     7.0001
   1 F= -.12254420E+04 E0= -.12254420E+04  d E =-.170880E-20  mag=     7.0000
   1 F= -.12255176E+04 E0= -.12255176E+04  d E =-.786723E-27  mag=     7.0000
   1 F= -.12259641E+04 E0= -.12259641E+04  d E =-.190927E-19  mag=     7.0000
   1 F= -.12259664E+04 E0= -.12259664E+04  d E =-.265120E-15  mag=     7.0000
   1 F= -.12260817E+04 E0= -.12260817E+04  d E =-.273655E-23  mag=     7.0000
   1 F= -.12260525E+04 E0= -.12260525E+04  d E =-.712584E-15  mag=     7.0000
   1 F= -.12262044E+04 E0= -.12262044E+04  d E =-.105532E-20  mag=     7.0000
   1 F= -.12262163E+04 E0= -.12262163E+04  d E =-.278677E-21  mag=     7.0000
   1 F= -.12262743E+04 E0= -.12262743E+04  d E =-.357682E-21  mag=     7.0000
   1 F= -.12262902E+04 E0= -.12262902E+04  d E =-.218465E-24  mag=     7.0000
   1 F= -.12263170E+04 E0= -.12263170E+04  d E =-.624720E-27  mag=     7.0000
   1 F= -.12263299E+04 E0= -.12263299E+04  d E =-.578091E-28  mag=     7.0000
   1 F= -.12263457E+04 E0= -.12263457E+04  d E =-.762678E-29  mag=     7.0000
   1 F= -.12263582E+04 E0= -.12263582E+04  d E =-.426939E-27  mag=     7.0000
   1 F= -.12263615E+04 E0= -.12263615E+04  d E =-.639107E-28  mag=     7.0000

       N       E                     dE             d eps       ncg     rms          rms(c)
...
DAV:  11    -0.122636784664E+04    0.23264E-02   -0.89142E-03  2016   0.267E-01    0.280E-01
DAV:  12    -0.122636397146E+04    0.38752E-02   -0.95874E-03  1776   0.346E-01    0.171E-01
DAV:  13    -0.122636156061E+04    0.24108E-02   -0.58363E-03  2336   0.456E-01    0.189E-01
DAV:  14    -0.122636140578E+04    0.15483E-03   -0.98344E-03  1880   0.392E-01    0.112E-01
DAV:  15    -0.122636148481E+04   -0.79021E-04   -0.23925E-03  1672   0.140E-01    0.932E-02
DAV:  16    -0.122636145450E+04    0.30311E-04   -0.53369E-04  1032   0.785E-02
   1 F= -.12263615E+04 E0= -.12263615E+04  d E =-.639107E-28  mag=     7.0000

  free  energy   TOTEN  =     -1226.36145450 eV
  energy  without entropy=    -1226.36145450  energy(sigma->0) =    -1226.36145450
```

It has 1 electron more than the nominal charges would give. It started from the perfect crystal's positions, with the bonds round one or two ions bent to hold the extra charge, slightly shaken. In 24 steps F fell by 10.21 eV, E0 ended at −1226.3615 eV, and the largest force ended at 0.183 eV/Å. The cell's moment is 7.00 μB, against 6.00 without the defect. The relaxation and the second sampling of k took 196 min of wall time on 16 CPU cores.

Its atoms are C 1 to 2, F 3 to 74, Na 75 to 81, Si 82 to 84, Mn 85 to 86, Se 87 to 88, Pt 89 to 92 and Pb 93 to 100. These are the relaxed atoms nearest to the defect, and any others that moved far, with the moments that VASP found in their spheres.

| Atom | From the defect (Å) | Offset x, y, z (Å) | Moved (Å) | Moment (μB) |
|---|---|---|---|---|
| Si82 (the defect's) | 0.00 | 0.00 0.00 0.00 | 0.13 | 0.00 |
| F53 | 1.66 | −0.38 0.77 1.42 | 0.90 | 0.00 |
| F59 | 1.66 | −0.10 1.41 −0.87 | 0.71 | 0.02 |
| F15 | 1.68 | 0.38 −0.89 −1.37 | 0.95 | 0.00 |
| F19 | 1.72 | 1.67 0.27 0.28 | 0.65 | 0.00 |
| F58 | 1.74 | −1.67 −0.39 −0.29 | 0.53 | 0.00 |
| F30 | 1.79 | 0.19 −1.47 0.99 | 0.55 | 0.00 |
| F42 | 3.53 | −3.22 1.08 0.96 | 0.08 | 0.00 |
| Pt90 | 3.59 | −0.02 −3.49 0.84 | 0.28 | 0.00 |
| F47 | 3.64 | −1.83 −3.13 0.29 | 0.40 | 0.00 |
| Se87 | 3.64 | −0.32 0.91 −3.51 | 0.30 | 0.00 |
| Si84 | 3.70 | −3.69 0.03 −0.25 | 0.10 | 0.00 |
| F72 | 3.71 | −1.79 −0.20 −3.24 | 0.44 | 0.00 |
| F4 | 3.74 | 3.28 −0.92 −1.53 | 0.20 | 0.00 |
| F65 | 3.84 | −3.38 1.15 −1.39 | 0.33 | 0.00 |
| F29 | 3.84 | 3.31 1.40 −1.34 | 0.61 | 0.00 |
| Pb95 | 3.94 | 2.59 0.23 2.97 | 0.60 | 0.00 |
| F6 | 4.19 | 3.90 1.22 0.92 | 0.46 | 0.00 |
| F62 | 4.32 | −0.79 3.18 −2.81 | 0.36 | 0.00 |
| F27 | 4.41 | −0.64 −3.44 2.69 | 0.34 | 0.00 |
| F14 | 4.46 | 0.30 −0.42 −4.43 | 0.30 | 0.00 |
| F12 | 4.71 | 1.06 1.86 −4.19 | 0.46 | 0.00 |
| F22 | 5.41 | 5.37 0.08 −0.66 | 0.37 | 0.00 |
| F16 | 5.51 | 3.87 2.02 3.36 | 0.53 | 0.00 |

VASP's levels round the last filled one were these, in eV.

```
 spin component 1
 k-point     1 :       0.2300    0.2700   -0.3750
  band No.  band energies     occupation
    379      -0.1567      1.00000
    380      -0.1323      1.00000
    381      -0.1101      1.00000
    382      -0.0725      1.00000
    383      -0.0338      1.00000
    384       0.0152      1.00000
    385       2.1366      0.00000
    386       2.3122      0.00000
    387       2.3578      0.00000
    388       2.5281      0.00000
    389       2.7290      0.00000
    390       2.8859      0.00000
 spin component 2
 k-point     1 :       0.2300    0.2700   -0.3750
  band No.  band energies     occupation
    372      -0.1874      1.00000
    373      -0.1416      1.00000
    374      -0.1315      1.00000
    375      -0.0824      1.00000
    376      -0.0417      1.00000
    377      -0.0140      1.00000
    378       2.3671      0.00000
    379       2.7164      0.00000
    380       2.8707      0.00000
    381       2.9616      0.00000
    382       3.1294      0.00000
    383       3.2054      0.00000
```

The mean potential at the atoms differs from the perfect cell's so that −0.038 eV is added to each, and the perfect cell's highest filled level, −0.242 eV, is taken away. The shares are from VASP's projections on the atoms.

| Spin | Band | Level (eV) | Filling | Atoms spanned | Largest shares |
|---|---|---|---|---|---|
| up | 382 | 0.13 | 1.00 | 5 | Pt92 42%, F37 10%, F66 6% |
| up | 383 | 0.17 | 1.00 | 3.8 | Pt92 49%, F37 10%, F66 7% |
| up | 384 | 0.22 | 1.00 | 7.7 | Pt92 30%, Mn86 11%, F31 7% |
| up | 385 | 2.34 | 0.00 | 2.2 | Mn85 66%, F8 11%, F46 10% |
| down | 375 | 0.12 | 1.00 | 3.5 | Pt92 51%, F37 11%, F66 7% |
| down | 376 | 0.16 | 1.00 | 4.5 | Pt92 45%, F63 8%, F37 7% |
| down | 377 | 0.19 | 1.00 | 4.6 | Pt92 44%, F11 7%, Pt89 6% |
| down | 378 | 2.57 | 0.00 | 2.3 | Pt90 63%, F73 16%, F30 8% |

VASP's potentials at the atoms were these, in eV.

```
       1 -61.6714       2 -61.4728       3 -82.7727       4 -82.6447       5 -82.7446
       6 -82.8829       7 -84.6861       8 -82.2195       9 -84.5779      10 -81.8246
      11 -82.2717      12 -82.8325      13 -82.7388      14 -84.0581      15 -82.7778
      16 -81.2021      17 -81.1422      18 -81.1152      19 -83.1286      20 -82.5666
      21 -82.5392      22 -82.8752      23 -82.0562      24 -82.7207      25 -81.9387
      26 -82.1270      27 -82.4940      28 -81.7111      29 -82.3067      30 -83.9693
      31 -81.1211      32 -84.3792      33 -82.0265      34 -84.5259      35 -82.5094
      36 -82.0352      37 -81.7896      38 -82.6131      39 -82.4390      40 -82.8761
      41 -82.3899      42 -82.9038      43 -84.4059      44 -81.8873      45 -84.4333
      46 -82.2468      47 -82.7391      48 -82.2877      49 -82.5249      50 -83.6303
      51 -82.6568      52 -80.9604      53 -82.5899      54 -81.1015      55 -82.8362
      56 -82.4638      57 -82.6057      58 -83.3126      59 -82.9948      60 -82.5668
      61 -81.6988      62 -82.1608      63 -82.1666      64 -81.8115      65 -82.3187
      66 -82.0222      67 -82.2044      68 -84.6165      69 -81.6371      70 -84.4154
      71 -82.2917      72 -82.5930      73 -82.7321      74 -84.4420      75 -50.7809
      76 -50.3934      77 -50.2918      78 -50.8969      79 -50.3420      80 -50.5875
      81 -50.4023      82 -92.3402      83 -91.9420      84 -91.9838      85 -81.3165
      86 -79.4624      87 -65.5799      88 -64.8835      89 -79.8514      90 -80.3243
      91 -79.7557      92 -79.6820      93-101.2922      94-100.7209      95-101.7635
      96-100.9464      97-101.2612      98-100.9241      99-101.4384     100-101.0459
```

Mn86, 3.8 Å away, lies 2.1 V from the far atoms' median, and its moment has gone from 2.92 to 3.82 μB, so it holds a carrier. So the alignment leaves out F31. F74, 5.2 Å away, lies 1.7 V from the far atoms' median. So the alignment leaves out F74.

The point-charge model gives +0.781 eV for the images. Beyond 5.07 Å the 58 remaining far atoms' potentials differ from the model's by −0.013 V, with a scatter of 0.188 V. So E_corr = 0.781 − (+2)(−0.013) = +0.807 eV.

E_defect − E_perfect = −1226.3615 − (−1215.3589) = −11.003 eV.

With the second sampling of k the same atoms gave this.

```
   1 F= -.12262847E+04 E0= -.12262847E+04  d E =-.892289E-15  mag=     7.0000
```

There the difference is −1226.2847 − (−1215.2737) = −11.011 eV. The error bar is √(0.008² + 0.376² + 0.032²), which is rounded to 0.38 eV.

Against the pure elements, with E_F = 0, E_f = −11.003 + (0.807) + (−3.278) − (−8.703) + (+2)(−0.234) = −5.24 ± 0.38 eV. It becomes −5.24 + (−4.61) − (−11.27) = 1.41 eV when fixed by the rival phases.

##### Charge +1

VASP printed this energy after each step of the relaxation, in eV, and then these last iterations.

```
   1 F= -.12159111E+04 E0= -.12159111E+04  d E =-.132481E-14  mag=     5.9979
   1 F= -.12179665E+04 E0= -.12179665E+04  d E =-.121797E+04  mag=     5.9998
   2 F= -.12187434E+04 E0= -.12187434E+04  d E =-.121874E+04  mag=     5.9986
   3 F= -.12191756E+04 E0= -.12191756E+04  d E =-.121918E+04  mag=     5.9985
   4 F= -.12197129E+04 E0= -.12197129E+04  d E =-.121971E+04  mag=     5.9999
   5 F= -.12203680E+04 E0= -.12203680E+04  d E =-.122037E+04  mag=     5.9998
   6 F= -.12207226E+04 E0= -.12207226E+04  d E =-.122072E+04  mag=     5.9996
   7 F= -.12210605E+04 E0= -.12210605E+04  d E =-.122106E+04  mag=     6.0010
   8 F= -.12213541E+04 E0= -.12213527E+04  d E =-.122135E+04  mag=     6.0640
   9 F= -.12222667E+04 E0= -.12222667E+04  d E =-.122227E+04  mag=     6.1619
  10 F= -.12229499E+04 E0= -.12229499E+04  d E =-.122295E+04  mag=     6.2080
  11 F= -.12233257E+04 E0= -.12233257E+04  d E =-.122333E+04  mag=     5.8516
  12 F= -.12232281E+04 E0= -.12232281E+04  d E =-.122323E+04  mag=     6.0097
  13 F= -.12239069E+04 E0= -.12239069E+04  d E =-.122391E+04  mag=     6.0009
  14 F= -.12235695E+04 E0= -.12235695E+04  d E =-.122357E+04  mag=     5.9998
  15 F= -.12241399E+04 E0= -.12241399E+04  d E =-.122414E+04  mag=     5.9996
  16 F= -.12242117E+04 E0= -.12242117E+04  d E =-.122421E+04  mag=     6.0000
  17 F= -.12243011E+04 E0= -.12243011E+04  d E =-.122430E+04  mag=     6.0002
  18 F= -.12243638E+04 E0= -.12243638E+04  d E =-.122436E+04  mag=     5.9995
  19 F= -.12244056E+04 E0= -.12244056E+04  d E =-.122441E+04  mag=     5.9998
  20 F= -.12244664E+04 E0= -.12244664E+04  d E =-.122447E+04  mag=     5.9998
  21 F= -.12245003E+04 E0= -.12245003E+04  d E =-.122450E+04  mag=     6.0006
  22 F= -.12245364E+04 E0= -.12245364E+04  d E =-.122454E+04  mag=     5.9997
  23 F= -.12245523E+04 E0= -.12245523E+04  d E =-.122455E+04  mag=     6.0002
  24 F= -.12245648E+04 E0= -.12245648E+04  d E =-.122456E+04  mag=     6.0001
  25 F= -.12245746E+04 E0= -.12245746E+04  d E =-.122457E+04  mag=     5.9998
  26 F= -.12245827E+04 E0= -.12245827E+04  d E =-.122458E+04  mag=     5.9997
  27 F= -.12245829E+04 E0= -.12245829E+04  d E =-.122458E+04  mag=     5.9999
  28 F= -.12245883E+04 E0= -.12245883E+04  d E =-.122459E+04  mag=     6.0001
  29 F= -.12245928E+04 E0= -.12245928E+04  d E =-.122459E+04  mag=     5.9997
  30 F= -.12245959E+04 E0= -.12245959E+04  d E =-.122460E+04  mag=     6.0002
  31 F= -.12245979E+04 E0= -.12245979E+04  d E =-.122460E+04  mag=     6.0000
  32 F= -.12246005E+04 E0= -.12246005E+04  d E =-.122460E+04  mag=     6.0003
  33 F= -.12246028E+04 E0= -.12246028E+04  d E =-.122460E+04  mag=     5.9999
  34 F= -.12246050E+04 E0= -.12246050E+04  d E =-.122460E+04  mag=     5.9996
  35 F= -.12246058E+04 E0= -.12246058E+04  d E =-.122461E+04  mag=     5.9997
   1 F= -.12246076E+04 E0= -.12246076E+04  d E =-.214753E-26  mag=     6.0000
   1 F= -.12246056E+04 E0= -.12246056E+04  d E =-.133472E-20  mag=     6.0000
   1 F= -.12246109E+04 E0= -.12246109E+04  d E =-.882753E-23  mag=     6.0000

       N       E                     dE             d eps       ncg     rms          rms(c)
...
DAV:  10    -0.122461252895E+04    0.90454E-03   -0.59882E-03  1776   0.309E-01    0.165E-01
DAV:  11    -0.122461163141E+04    0.89754E-03   -0.19565E-03  1680   0.179E-01    0.841E-02
DAV:  12    -0.122461141185E+04    0.21957E-03   -0.41193E-03  1608   0.195E-01    0.146E-01
DAV:  13    -0.122461104680E+04    0.36505E-03   -0.76598E-04  1256   0.137E-01    0.975E-02
DAV:  14    -0.122461092779E+04    0.11901E-03   -0.29357E-03  1744   0.201E-01    0.506E-02
DAV:  15    -0.122461094122E+04   -0.13428E-04   -0.68704E-04  1156   0.650E-02
   1 F= -.12246109E+04 E0= -.12246109E+04  d E =-.882753E-23  mag=     6.0000

  free  energy   TOTEN  =     -1224.61094122 eV
  energy  without entropy=    -1224.61094122  energy(sigma->0) =    -1224.61094122
```

It has 2 electrons more than the nominal charges would give. It started from the perfect crystal's positions, with the bonds round one or two ions bent to hold the extra charge, slightly shaken. In 39 steps F fell by 8.70 eV, E0 ended at −1224.6109 eV, and the largest force ended at 0.070 eV/Å. The cell's moment is 6.00 μB, against 6.00 without the defect. The relaxation and the second sampling of k took 125 min of wall time on 16 CPU cores.

Its atoms are C 1 to 2, F 3 to 74, Na 75 to 81, Si 82 to 84, Mn 85 to 86, Se 87 to 88, Pt 89 to 92 and Pb 93 to 100. These are the relaxed atoms nearest to the defect, and any others that moved far, with the moments that VASP found in their spheres.

| Atom | From the defect (Å) | Offset x, y, z (Å) | Moved (Å) | Moment (μB) |
|---|---|---|---|---|
| Si82 (the defect's) | 0.00 | 0.00 0.00 0.00 | 0.06 | 0.00 |
| F30 | 1.66 | 0.20 −1.33 0.97 | 0.60 | −0.05 |
| F53 | 1.66 | −0.34 0.90 1.36 | 0.83 | 0.00 |
| F59 | 1.67 | −0.10 1.39 −0.93 | 0.65 | 0.02 |
| F15 | 1.69 | 0.34 −0.88 −1.40 | 0.88 | 0.00 |
| F19 | 1.77 | 1.73 0.32 0.19 | 0.51 | 0.00 |
| F58 | 1.79 | −1.72 −0.40 −0.29 | 0.49 | 0.00 |
| F42 | 3.55 | −3.26 0.87 1.11 | 0.27 | 0.00 |
| Se87 | 3.60 | −0.41 0.82 −3.49 | 0.25 | 0.00 |
| F4 | 3.68 | 3.20 −0.97 −1.53 | 0.24 | 0.00 |
| Si83 | 3.68 | 3.66 0.12 −0.38 | 0.22 | 0.00 |
| Si84 | 3.70 | −3.69 −0.09 −0.20 | 0.16 | 0.00 |
| F72 | 3.75 | −1.90 −0.26 −3.23 | 0.40 | 0.00 |
| F47 | 3.76 | −1.91 −3.23 0.27 | 0.48 | −0.01 |
| Pt90 | 3.77 | −0.09 −3.67 0.86 | 0.36 | −0.72 |
| F65 | 3.82 | −3.43 1.11 −1.26 | 0.35 | 0.00 |
| Pb95 | 3.84 | 2.48 0.19 2.93 | 0.50 | 0.00 |
| F29 | 3.88 | 3.36 1.37 −1.38 | 0.53 | 0.00 |
| F35 | 3.91 | 0.41 −3.74 −1.06 | 0.38 | −0.01 |
| Pb97 | 4.15 | −2.23 2.92 1.93 | 0.41 | 0.00 |
| F6 | 4.17 | 3.89 1.17 0.92 | 0.43 | 0.00 |
| F62 | 4.31 | −0.76 3.17 −2.82 | 0.33 | 0.00 |
| F27 | 4.56 | −0.79 −3.57 2.72 | 0.43 | −0.01 |
| F12 | 4.59 | 1.03 1.72 −4.12 | 0.38 | 0.00 |

VASP's levels round the last filled one were these, in eV.

```
 spin component 1
 k-point     1 :       0.2300    0.2700   -0.3750
  band No.  band energies     occupation
    379      -0.1662      1.00000
    380      -0.1090      1.00000
    381       0.0019      1.00000
    382       0.3382      1.00000
    383       0.4132      1.00000
    384       0.5160      1.00000
    385       2.0520      0.00000
    386       2.2128      0.00000
    387       2.6806      0.00000
    388       2.8089      0.00000
    389       2.9347      0.00000
    390       3.0068      0.00000
 spin component 2
 k-point     1 :       0.2300    0.2700   -0.3750
  band No.  band energies     occupation
    373      -0.1686      1.00000
    374      -0.1013      1.00000
    375       0.1503      1.00000
    376       0.2259      1.00000
    377       0.2838      1.00000
    378       1.1512      1.00000
    379       2.7887      0.00000
    380       2.9173      0.00000
    381       3.0125      0.00000
    382       3.0956      0.00000
    383       3.1609      0.00000
    384       3.2165      0.00000
```

The mean potential at the atoms differs from the perfect cell's so that −0.076 eV is added to each, and the perfect cell's highest filled level, −0.242 eV, is taken away. The shares are from VASP's projections on the atoms.

| Spin | Band | Level (eV) | Filling | Atoms spanned | Largest shares |
|---|---|---|---|---|---|
| up | 381 | 0.17 | 1.00 | 4.2 | Mn86 44%, F31 19%, Pt92 5% |
| up | 382 | 0.50 | 1.00 | 2 | Pt90 69%, F27 8%, F35 7% |
| up | 383 | 0.58 | 1.00 | 2.1 | Pt90 68%, F47 7%, F73 7% |
| up | 384 | 0.68 | 1.00 | 2.2 | Pt90 66%, F35 8%, F13 7% |
| up | 385 | 2.22 | 0.00 | 2.2 | Mn85 66%, F8 11%, F46 10% |
| down | 375 | 0.32 | 1.00 | 2.1 | Pt90 67%, F27 9%, F35 7% |
| down | 376 | 0.39 | 1.00 | 2.3 | Pt90 65%, F47 8%, F13 7% |
| down | 377 | 0.45 | 1.00 | 2.6 | Pt90 60%, F35 8%, F47 8% |
| down | 378 | 1.32 | 1.00 | 2.1 | Pt90 65%, F73 20%, F30 6% |
| down | 379 | 2.95 | 0.00 | 2.5 | Pt89 61%, F20 9%, F3 9% |

VASP's potentials at the atoms were these, in eV.

```
       1 -61.8269       2 -61.5220       3 -82.7608       4 -82.6368       5 -82.7584
       6 -82.9043       7 -84.8179       8 -82.3692       9 -84.7303      10 -81.8372
      11 -82.3302      12 -82.7776      13 -82.1601      14 -84.0867      15 -82.7501
      16 -81.3087      17 -81.1700      18 -81.0886      19 -83.3316      20 -82.6688
      21 -82.6258      22 -82.7918      23 -82.1710      24 -82.6966      25 -82.0659
      26 -82.2732      27 -82.0078      28 -81.9151      29 -82.3363      30 -82.7751
      31 -81.1713      32 -84.4341      33 -82.1097      34 -84.6856      35 -81.9751
      36 -82.2080      37 -82.0193      38 -82.7512      39 -82.3474      40 -82.8772
      41 -82.4832      42 -82.9427      43 -84.4620      44 -81.7392      45 -84.4794
      46 -82.3648      47 -82.1778      48 -82.4532      49 -82.5620      50 -83.7946
      51 -82.7627      52 -80.9973      53 -82.4155      54 -81.1184      55 -82.8418
      56 -82.5808      57 -82.5870      58 -83.2949      59 -83.0348      60 -82.4437
      61 -81.7352      62 -82.0252      63 -82.3416      64 -81.7127      65 -82.2376
      66 -82.1798      67 -82.2603      68 -84.7675      69 -81.4144      70 -84.4365
      71 -82.4097      72 -82.5810      73 -80.9853      74 -84.4000      75 -50.7105
      76 -50.3299      77 -50.5008      78 -51.1102      79 -50.2942      80 -50.1614
      81 -50.5638      82 -92.1881      83 -91.9818      84 -91.9834      85 -81.4227
      86 -79.3345      87 -65.5716      88 -65.0424      89 -79.8828      90 -78.1846
      91 -79.8394      92 -79.8365      93-101.3718      94-100.7930      95-101.9399
      96-101.0875      97-100.8159      98-100.8766      99-101.4765     100-100.9438
```

Mn86, 3.8 Å away, lies 2.2 V from the far atoms' median, and its moment has gone from 2.92 to 3.82 μB, so it holds a carrier. So the alignment leaves out F31. Pt90, 3.8 Å away, lies 1.8 V from the far atoms' median, and its moment has gone from 0.00 to −0.72 μB, so it holds a carrier. So the alignment leaves out F73. F74, 5.2 Å away, lies 1.6 V from the far atoms' median. So the alignment leaves out F74.

The point-charge model gives +0.195 eV for the images. Beyond 5.07 Å the 57 remaining far atoms' potentials differ from the model's by −0.022 V, with a scatter of 0.169 V. So E_corr = 0.195 − (+1)(−0.022) = +0.217 eV.

E_defect − E_perfect = −1224.6109 − (−1215.3589) = −9.252 eV.

With the second sampling of k the same atoms gave this.

```
   1 F= -.12245333E+04 E0= -.12245333E+04  d E =-.476506E-34  mag=     5.9999
```

There the difference is −1224.5333 − (−1215.2737) = −9.260 eV. The error bar is √(0.008² + 0.169² + 0.002²), which is rounded to 0.17 eV.

Against the pure elements, with E_F = 0, E_f = −9.252 + (0.217) + (−3.278) − (−8.703) + (+1)(−0.234) = −3.84 ± 0.17 eV. It becomes −3.84 + (−4.61) − (−11.27) = 2.81 eV when fixed by the rival phases.

##### Charge 0

VASP printed this energy after each step of the relaxation, in eV, and then these last iterations.

```
   1 F= -.12208723E+04 E0= -.12208719E+04  d E =-.812197E-03  mag=     9.0001
   1 F= -.12223960E+04 E0= -.12223960E+04  d E =-.122240E+04  mag=     9.0002
   2 F= -.12226676E+04 E0= -.12226676E+04  d E =-.122267E+04  mag=     9.0003
   3 F= -.12228912E+04 E0= -.12228912E+04  d E =-.122289E+04  mag=     8.9994
   4 F= -.12229639E+04 E0= -.12229639E+04  d E =-.122296E+04  mag=     9.0003
   5 F= -.12230620E+04 E0= -.12230620E+04  d E =-.122306E+04  mag=     9.0001
   6 F= -.12228684E+04 E0= -.12228684E+04  d E =-.122287E+04  mag=     9.0005
   7 F= -.12231563E+04 E0= -.12231563E+04  d E =-.122316E+04  mag=     9.0004
   8 F= -.12231793E+04 E0= -.12231793E+04  d E =-.122318E+04  mag=     9.0000
   9 F= -.12232021E+04 E0= -.12232021E+04  d E =-.122320E+04  mag=     8.9999
  10 F= -.12232232E+04 E0= -.12232232E+04  d E =-.122322E+04  mag=     9.0000
  11 F= -.12232386E+04 E0= -.12232386E+04  d E =-.122324E+04  mag=     9.0004
  12 F= -.12232487E+04 E0= -.12232487E+04  d E =-.122325E+04  mag=     9.0001
  13 F= -.12232551E+04 E0= -.12232551E+04  d E =-.122326E+04  mag=     8.9996
  14 F= -.12232582E+04 E0= -.12232582E+04  d E =-.122326E+04  mag=     8.9999
  15 F= -.12232619E+04 E0= -.12232619E+04  d E =-.122326E+04  mag=     9.0003
  16 F= -.12232631E+04 E0= -.12232631E+04  d E =-.122326E+04  mag=     9.0003
  17 F= -.12232623E+04 E0= -.12232623E+04  d E =-.122326E+04  mag=     9.0004
  18 F= -.12232636E+04 E0= -.12232636E+04  d E =-.122326E+04  mag=     9.0001
   1 F= -.12232647E+04 E0= -.12232647E+04  d E =-.137617E-13  mag=     9.0000

       N       E                     dE             d eps       ncg     rms          rms(c)
...
DAV:   5    -0.122326890312E+04   -0.12567E-01   -0.13455E-01  1736   0.760E-01    0.576E-01
DAV:   6    -0.122326749664E+04    0.14065E-02   -0.10750E-02  2112   0.225E-01    0.441E-01
DAV:   7    -0.122326550956E+04    0.19871E-02   -0.82538E-03  1584   0.278E-01    0.207E-01
DAV:   8    -0.122326523359E+04    0.27596E-03   -0.23404E-03  1600   0.146E-01    0.125E-01
DAV:   9    -0.122326479345E+04    0.44014E-03   -0.74815E-04  1128   0.166E-01    0.547E-02
DAV:  10    -0.122326471801E+04    0.75436E-04   -0.14144E-03  1616   0.125E-01
   1 F= -.12232647E+04 E0= -.12232647E+04  d E =-.137617E-13  mag=     9.0000

  free  energy   TOTEN  =     -1223.26471801 eV
  energy  without entropy=    -1223.26471801  energy(sigma->0) =    -1223.26471801
```

It has 3 electrons more than the nominal charges would give. It started from PET-MAD's structure, with the bonds round one or two ions bent to hold the extra charge, slightly shaken. In 20 steps F fell by 2.39 eV, E0 ended at −1223.2647 eV, and the largest force ended at 0.047 eV/Å. The cell's moment is 9.00 μB, against 6.00 without the defect. The relaxation and the second sampling of k took 76 min of wall time on 16 CPU cores.

Its atoms are C 1 to 2, F 3 to 74, Na 75 to 81, Si 82 to 84, Mn 85 to 86, Se 87 to 88, Pt 89 to 92 and Pb 93 to 100. These are the relaxed atoms nearest to the defect, and any others that moved far, with the moments that VASP found in their spheres.

| Atom | From the defect (Å) | Offset x, y, z (Å) | Moved (Å) | Moment (μB) |
|---|---|---|---|---|
| Si82 (the defect's) | 0.00 | 0.00 0.00 0.00 | 0.20 | 0.00 |
| F58 | 1.66 | −1.61 −0.36 −0.19 | 0.75 | 0.00 |
| F59 | 1.66 | −0.05 1.43 −0.85 | 0.67 | 0.01 |
| F15 | 1.67 | 0.38 −0.88 −1.36 | 0.97 | 0.00 |
| F53 | 1.67 | −0.25 0.78 1.46 | 0.78 | 0.00 |
| F19 | 1.76 | 1.72 0.26 0.25 | 0.47 | 0.00 |
| F30 | 1.80 | 0.28 −1.47 1.01 | 0.35 | 0.00 |
| Pt90 | 3.57 | −0.09 −3.46 0.87 | 0.22 | 0.00 |
| F72 | 3.60 | −1.89 0.07 −3.06 | 0.72 | 0.00 |
| Si83 | 3.60 | 3.59 0.09 −0.32 | 0.14 | 0.00 |
| F4 | 3.61 | 3.13 −0.97 −1.50 | 0.15 | 0.00 |
| F47 | 3.61 | −1.91 −3.04 0.37 | 0.29 | 0.00 |
| Se87 | 3.69 | −0.37 0.98 −3.54 | 0.41 | 0.01 |
| F35 | 3.72 | 0.38 −3.56 −1.02 | 0.25 | 0.00 |
| F29 | 3.77 | 3.27 1.36 −1.29 | 0.51 | 0.00 |
| Mn86 | 3.80 | −0.38 3.63 −1.07 | 0.15 | 4.66 |
| Pb95 | 3.88 | 2.43 0.32 3.01 | 0.58 | 0.00 |
| F69 | 3.93 | −0.10 3.81 0.94 | 0.38 | 0.03 |
| F44 | 3.93 | −2.28 3.18 −0.38 | 0.31 | 0.02 |
| F6 | 4.12 | 3.84 1.11 1.01 | 0.37 | 0.00 |
| F62 | 4.14 | −1.01 2.74 −2.93 | 0.84 | 0.01 |
| F12 | 4.91 | 0.93 1.99 −4.39 | 0.69 | 0.00 |
| F16 | 5.40 | 3.64 2.13 3.37 | 0.44 | 0.00 |
| F46 | 5.64 | −1.96 −4.94 −1.90 | 0.30 | 0.04 |
| F52 | 5.96 | −4.59 2.42 2.93 | 0.44 | 0.00 |

VASP's levels round the last filled one were these, in eV.

```
 spin component 1
 k-point     1 :       0.2300    0.2700   -0.3750
  band No.  band energies     occupation
    381       0.0507      1.00000
    382       0.2252      1.00000
    383       0.2489      1.00000
    384       0.5635      1.00000
    385       1.0484      1.00000
    386       1.4596      1.00000
    387       2.4569      0.00000
    388       2.7036      0.00000
    389       2.8205      0.00000
    390       2.9299      0.00000
    391       2.9767      0.00000
    392       3.0829      0.00000
 spin component 2
 k-point     1 :       0.2300    0.2700   -0.3750
  band No.  band energies     occupation
    372      -0.2229      1.00000
    373      -0.1906      1.00000
    374      -0.1631      1.00000
    375      -0.1173      1.00000
    376      -0.0711      1.00000
    377      -0.0186      1.00000
    378       2.4583      0.00000
    379       2.7095      0.00000
    380       2.9162      0.00000
    381       2.9332      0.00000
    382       3.0741      0.00000
    383       3.1699      0.00000
```

The mean potential at the atoms differs from the perfect cell's so that −0.149 eV is added to each, and the perfect cell's highest filled level, −0.242 eV, is taken away. The shares are from VASP's projections on the atoms.

| Spin | Band | Level (eV) | Filling | Atoms spanned | Largest shares |
|---|---|---|---|---|---|
| up | 381 | 0.14 | 1.00 | 1.7 | Mn86 76%, F69 7%, F31 5% |
| up | 382 | 0.32 | 1.00 | 2.4 | Mn86 64%, Pb94 6%, F10 6% |
| up | 383 | 0.34 | 1.00 | 2.2 | Mn86 66%, F10 7%, F69 5% |
| up | 384 | 0.66 | 1.00 | 2.9 | Mn85 55%, F8 16%, F46 13% |
| up | 385 | 1.14 | 1.00 | 1.7 | Mn86 74%, F31 11%, F69 7% |
| up | 386 | 1.55 | 1.00 | 1.9 | Mn86 72%, F44 9%, F10 8% |
| up | 387 | 2.55 | 0.00 | 2.3 | Pt90 63%, F73 17%, F30 8% |
| down | 377 | 0.07 | 1.00 | 8.6 | Pt92 27%, Pb94 15%, F11 7% |
| down | 378 | 2.55 | 0.00 | 2.3 | Pt90 63%, F73 17%, F30 8% |

E_defect − E_perfect = −1223.2647 − (−1215.3589) = −7.906 eV.

With the second sampling of k the same atoms gave this.

```
   1 F= -.12231896E+04 E0= -.12231896E+04  d E =-.275146E-14  mag=     9.0000
```

There the difference is −1223.1896 − (−1215.2737) = −7.916 eV. The error bar is √(0.010² + 0.002²), which is rounded to 0.01 eV.

Against the pure elements, with E_F = 0, E_f = −7.906 + (−3.278) − (−8.703) = −2.48 ± 0.01 eV. It becomes −2.48 + (−4.61) − (−11.27) = 4.17 eV when fixed by the rival phases.

##### Its transition levels

Its lowest states cross where E_F = (−5.24 − (−5.25))/1 = 0.01 eV, from +3 to +2 and E_F = (−2.48 − (−5.24))/2 = 1.38 eV, from +2 to 0.

#### The Si-on-Mn antisite, on site Mn1

##### Charge +2, started with one Pb oxidised by two

VASP printed this energy after each step of the relaxation, in eV, and then these last iterations.

```
   1 F= -.12083232E+04 E0= -.12083199E+04  d E =-.658898E-02  mag=     2.8785
   1 F= -.12127018E+04 E0= -.12126995E+04  d E =-.121270E+04  mag=     2.9741
   2 F= -.12135651E+04 E0= -.12135638E+04  d E =-.121357E+04  mag=     3.0312
   3 F= -.12131595E+04 E0= -.12131595E+04  d E =-.121316E+04  mag=     3.2933
   4 F= -.12139856E+04 E0= -.12139808E+04  d E =-.121399E+04  mag=     3.0653
   1 F= -.12141116E+04 E0= -.12141080E+04  d E =-.732971E-02  mag=     3.0000
   1 F= -.12141644E+04 E0= -.12141615E+04  d E =-.573361E-02  mag=     3.0000
   1 F= -.12142246E+04 E0= -.12142204E+04  d E =-.843137E-02  mag=     3.0001
   1 F= -.12142554E+04 E0= -.12142510E+04  d E =-.869369E-02  mag=     3.0000
   1 F= -.12142664E+04 E0= -.12142607E+04  d E =-.112405E-01  mag=     2.7772

       N       E                     dE             d eps       ncg     rms          rms(c)
DAV:   1    -0.121427104638E+04   -0.12143E+04   -0.14577E-02  1304   0.187E-01    0.305E+00
DAV:   2    -0.121426305486E+04    0.79915E-02   -0.33228E-03  1056   0.139E-01    0.159E+00
DAV:   3    -0.121426598149E+04   -0.29266E-02   -0.86237E-04   912   0.807E-02    0.110E+00
DAV:   4    -0.121426635942E+04   -0.37793E-03   -0.39521E-04   880   0.541E-02
   1 F= -.12142664E+04 E0= -.12142607E+04  d E =-.112405E-01  mag=     2.7772

  free  energy   TOTEN  =     -1214.26635942 eV
  energy  without entropy=    -1214.25511888  energy(sigma->0) =    -1214.26073915
```

It has 2 holes more than the nominal charges would give. It started from the atoms of charge 0, with that cation's neighbours drawn in. In 10 steps F fell by 5.94 eV, E0 ended at −1214.2607 eV, and the largest force ended at 0.267 eV/Å. The cell's moment is 2.67 μB, against 6.00 without the defect. The relaxation and the second sampling of k took 302 min of wall time on 16 CPU cores.

Its atoms are C 1 to 2, F 3 to 74, Na 75 to 82, Si 83 to 85, Mn 86, Se 87 to 88, Pt 89 to 92 and Pb 93 to 100. These are the relaxed atoms nearest to the defect, and any others that moved far, with the moments that VASP found in their spheres.

| Atom | From the defect (Å) | Offset x, y, z (Å) | Moved (Å) | Moment (μB) |
|---|---|---|---|---|
| Si84 (the defect's) | 0.00 | 0.00 0.00 0.00 | 0.07 | 0.00 |
| F23 | 1.65 | 0.55 −1.56 0.06 | 0.27 | 0.00 |
| F33 | 1.68 | 0.41 0.28 1.61 | 0.15 | 0.00 |
| F26 | 1.68 | −0.47 −0.19 −1.61 | 0.22 | 0.00 |
| F8 | 1.69 | −1.57 −0.40 0.51 | 0.19 | 0.00 |
| F67 | 1.74 | −0.39 1.69 −0.14 | 0.11 | −0.01 |
| F46 | 1.77 | 1.61 0.52 −0.54 | 0.14 | −0.02 |
| Pb98 | 3.40 | 1.56 2.86 −0.96 | 0.12 | −0.15 |
| F47 | 3.48 | 1.93 2.55 1.37 | 0.28 | −0.03 |
| F54 | 3.49 | 0.66 2.13 −2.69 | 0.22 | −0.05 |
| F49 | 3.58 | −1.95 1.55 2.58 | 0.09 | −0.01 |
| Na80 | 3.61 | 0.16 2.25 2.82 | 0.12 | 0.00 |
| Pb93 | 3.62 | −1.68 −0.91 3.07 | 0.07 | 0.00 |
| F48 | 3.65 | 1.14 −2.09 −2.77 | 0.10 | 0.00 |
| F65 | 5.08 | 4.27 −2.71 −0.50 | 0.31 | 0.00 |
| F72 | 5.42 | 1.71 4.66 −2.17 | 0.42 | −0.04 |

VASP's levels round the last filled one were these, in eV.

```
 spin component 1
 k-point     1 :       0.2300    0.2700   -0.3750
  band No.  band energies     occupation
    374      -0.4195      1.00000
    375      -0.3937      1.00000
    376      -0.3688      1.00000
    377      -0.3448      1.00000
    378      -0.2961      1.00000
    379      -0.2445      0.83386
    380      -0.0491      0.00000
    381       2.0423      0.00000
    382       2.1328      0.00000
    383       2.2931      0.00000
    384       2.5727      0.00000
    385       2.6881      0.00000
 spin component 2
 k-point     1 :       0.2300    0.2700   -0.3750
  band No.  band energies     occupation
    371      -0.3965      1.00000
    372      -0.3726      1.00000
    373      -0.3451      1.00000
    374      -0.3116      1.00000
    375      -0.2864      0.99996
    376      -0.2472      0.87706
    377      -0.2229      0.28913
    378       2.2683      0.00000
    379       2.5588      0.00000
    380       2.6927      0.00000
    381       2.7347      0.00000
    382       2.9367      0.00000
```

The mean potential at the atoms differs from the perfect cell's so that +0.075 eV is added to each, and the perfect cell's highest filled level, −0.242 eV, is taken away. The shares are from VASP's projections on the atoms.

| Spin | Band | Level (eV) | Filling | Atoms spanned | Largest shares |
|---|---|---|---|---|---|
| up | 379 | 0.07 | 0.83 | 4.9 | Pt92 42%, Pt89 10%, F37 7% |
| up | 380 | 0.27 | 0.00 | 6.4 | Pb98 35%, F54 10%, F72 8% |
| down | 376 | 0.07 | 0.88 | 3.5 | Pt91 50%, F25 13%, F28 12% |
| down | 377 | 0.09 | 0.29 | 10.5 | Pb98 26%, F54 7%, Pt90 6% |

Some of these orbitals are only partly filled, so a further distortion or another spin state could lower the energy.

VASP's potentials at the atoms were these, in eV.

```
       1 -61.6095       2 -61.6278       3 -83.0673       4 -82.3102       5 -83.3123
       6 -82.5137       7 -84.5438       8 -82.4930       9 -84.5187      10 -82.3216
      11 -82.5309      12 -83.5662      13 -83.0370      14 -83.9712      15 -83.0088
      16 -81.4500      17 -81.1333      18 -81.0736      19 -82.2963      20 -82.8165
      21 -82.8571      22 -82.1937      23 -82.2182      24 -81.9310      25 -81.9641
      26 -82.2541      27 -82.8250      28 -81.9981      29 -81.6824      30 -82.2251
      31 -82.3962      32 -84.5853      33 -82.2255      34 -84.4974      35 -83.2724
      36 -82.3682      37 -82.2150      38 -82.8134      39 -82.8084      40 -83.1472
      41 -82.7805      42 -82.7209      43 -84.5792      44 -82.3384      45 -84.5026
      46 -83.0446      47 -83.9207      48 -82.4017      49 -82.6853      50 -83.6156
      51 -82.6462      52 -81.1678      53 -81.1739      54 -82.2994      55 -82.4809
      56 -82.7127      57 -82.7961      58 -82.8557      59 -82.2680      60 -82.2396
      61 -81.9102      62 -82.3437      63 -82.4620      64 -81.9286      65 -82.0179
      66 -82.1611      67 -82.8975      68 -84.5855      69 -82.2041      70 -84.5417
      71 -82.5537      72 -82.6910      73 -82.1395      74 -82.8530      75 -50.9777
      76 -50.4875      77 -50.5039      78 -50.3010      79 -51.0673      80 -50.7335
      81 -50.5646      82 -50.3278      83 -91.3020      84 -91.6612      85 -91.7183
      86 -81.4520      87 -65.4986      88 -65.0200      89 -80.2390      90 -80.6243
      91 -80.1584      92 -80.1483      93-101.4192      94-100.9444      95-101.4343
      96-101.3263      97-101.4064      98-102.5549      99-101.4549     100-101.1499
```

The point-charge model gives +0.781 eV for the images. Beyond 5.07 Å the 60 far atoms' potentials differ from the model's by +0.144 V, with a scatter of 0.218 V. So E_corr = 0.781 − (+2)(0.144) = +0.493 eV.

E_defect − E_perfect = −1214.2607 − (−1215.3589) = 1.098 eV.

With the second sampling of k the same atoms gave this.

```
   1 F= -.12141953E+04 E0= -.12141932E+04  d E =-.407308E-02  mag=     3.0000
```

There the difference is −1214.1932 − (−1215.2737) = 1.080 eV. The error bar is √(0.018² + 0.437² + 0.102²), which is rounded to 0.45 eV.

Against the pure elements, with E_F = 0, E_f = 1.098 + (0.493) + (−12.609) − (−8.703) + (+2)(−0.234) = −2.78 ± 0.45 eV. It becomes −2.78 + (−7.56) − (−11.27) = 0.92 eV when fixed by the rival phases.

##### Charge +1

VASP printed this energy after each step of the relaxation, in eV, and then these last iterations.

```
   1 F= -.12132477E+04 E0= -.12132431E+04  d E =-.915482E-02  mag=     3.4951
   1 F= -.12142583E+04 E0= -.12142580E+04  d E =-.121426E+04  mag=     2.8331
   1 F= -.12145559E+04 E0= -.12145516E+04  d E =-.858311E-02  mag=     3.9981
   1 F= -.12145322E+04 E0= -.12145281E+04  d E =-.819383E-02  mag=     3.9986
   1 F= -.12146627E+04 E0= -.12146584E+04  d E =-.865068E-02  mag=     4.0016
   1 F= -.12146597E+04 E0= -.12146552E+04  d E =-.894857E-02  mag=     4.0000
   1 F= -.12146864E+04 E0= -.12146819E+04  d E =-.882696E-02  mag=     3.9997
   1 F= -.12146832E+04 E0= -.12146787E+04  d E =-.896251E-02  mag=     4.0000
   1 F= -.12146897E+04 E0= -.12146852E+04  d E =-.896266E-02  mag=     4.0000
   1 F= -.12146911E+04 E0= -.12146865E+04  d E =-.908105E-02  mag=     4.0000
   1 F= -.12146939E+04 E0= -.12146894E+04  d E =-.906067E-02  mag=     4.0000
   1 F= -.12146930E+04 E0= -.12146884E+04  d E =-.902762E-02  mag=     4.0000
   1 F= -.12146933E+04 E0= -.12146889E+04  d E =-.889762E-02  mag=     4.0000
   1 F= -.12146660E+04 E0= -.12146625E+04  d E =-.711397E-02  mag=     4.0000
   1 F= -.12146938E+04 E0= -.12146897E+04  d E =-.813762E-02  mag=     3.9962

       N       E                     dE             d eps       ncg     rms          rms(c)
...
DAV:  17    -0.121469893985E+04    0.98723E-02   -0.33651E-02  2016   0.780E-01    0.107E+00
DAV:  18    -0.121469503046E+04    0.39094E-02   -0.25761E-02  2272   0.698E-01    0.757E-01
DAV:  19    -0.121469470175E+04    0.32871E-03   -0.11519E-02  1912   0.362E-01    0.707E-01
DAV:  20    -0.121469377136E+04    0.93040E-03   -0.27233E-03  1768   0.234E-01    0.459E-01
DAV:  21    -0.121469362196E+04    0.14939E-03   -0.23444E-03  1776   0.205E-01    0.323E-01
DAV:  22    -0.121469378178E+04   -0.15982E-03   -0.12188E-03  1536   0.123E-01
   1 F= -.12146938E+04 E0= -.12146897E+04  d E =-.813762E-02  mag=     3.9962

  free  energy   TOTEN  =     -1214.69378178 eV
  energy  without entropy=    -1214.68564416  energy(sigma->0) =    -1214.68971297
```

It started from the perfect crystal's positions, with the bonds round one or two ions bent to hold the extra charge, slightly shaken. In 15 steps F fell by 1.45 eV, E0 ended at −1214.6897 eV, and the largest force ended at 0.130 eV/Å. The cell's moment is 4.00 μB, against 6.00 without the defect. The relaxation and the second sampling of k took 144 min of wall time on 16 CPU cores.

Its atoms are C 1 to 2, F 3 to 74, Na 75 to 82, Si 83 to 85, Mn 86, Se 87 to 88, Pt 89 to 92 and Pb 93 to 100. These are the relaxed atoms nearest to the defect, and any others that moved far, with the moments that VASP found in their spheres.

| Atom | From the defect (Å) | Offset x, y, z (Å) | Moved (Å) | Moment (μB) |
|---|---|---|---|---|
| Si84 (the defect's) | 0.00 | 0.00 0.00 0.00 | 0.05 | 0.00 |
| F23 | 1.67 | 0.39 −1.62 0.09 | 0.18 | 0.00 |
| F26 | 1.69 | −0.50 −0.20 −1.61 | 0.11 | 0.00 |
| F33 | 1.69 | 0.42 0.24 1.62 | 0.16 | 0.00 |
| F8 | 1.71 | −1.59 −0.34 0.53 | 0.14 | 0.00 |
| F46 | 1.72 | 1.59 0.38 −0.51 | 0.16 | 0.00 |
| F67 | 1.72 | −0.39 1.67 −0.13 | 0.09 | 0.00 |
| Na80 | 3.55 | 0.21 2.28 2.71 | 0.04 | 0.00 |
| Pb98 | 3.55 | 1.70 2.96 −0.97 | 0.02 | 0.00 |
| Pb93 | 3.58 | −1.56 −0.94 3.08 | 0.06 | 0.01 |
| F49 | 3.59 | −1.89 1.55 2.63 | 0.08 | 0.02 |
| F48 | 3.64 | 1.25 −2.12 −2.69 | 0.04 | 0.00 |
| F54 | 3.66 | 0.83 2.14 −2.85 | 0.01 | 0.01 |
| Na77 | 3.71 | −3.67 −0.34 −0.47 | 0.03 | 0.00 |

VASP's levels round the last filled one were these, in eV.

```
 spin component 1
 k-point     1 :       0.2300    0.2700   -0.3750
  band No.  band energies     occupation
    375      -0.5344      1.00000
    376      -0.5147      1.00000
    377      -0.5001      1.00000
    378      -0.4783      1.00000
    379      -0.4648      1.00000
    380      -0.4363      1.00000
    381       1.9645      0.00000
    382       2.1143      0.00000
    383       2.5165      0.00000
    384       2.5529      0.00000
    385       2.6720      0.00000
    386       2.6974      0.00000
 spin component 2
 k-point     1 :       0.2300    0.2700   -0.3750
  band No.  band energies     occupation
    371      -0.5048      1.00000
    372      -0.4642      1.00000
    373      -0.4581      1.00000
    374      -0.4107      1.00000
    375      -0.3804      0.99868
    376      -0.3495      0.79393
    377      -0.3263      0.20739
    378       2.5549      0.00000
    379       2.5639      0.00000
    380       2.7122      0.00000
    381       2.7243      0.00000
    382       2.8707      0.00000
```

The mean potential at the atoms differs from the perfect cell's so that +0.029 eV is added to each, and the perfect cell's highest filled level, −0.242 eV, is taken away. The shares are from VASP's projections on the atoms.

| Spin | Band | Level (eV) | Filling | Atoms spanned | Largest shares |
|---|---|---|---|---|---|
| up | 380 | −0.16 | 1.00 | 17.2 | Pt92 13%, Pt91 12%, Pb96 8% |
| up | 381 | 2.24 | 0.00 | 2.2 | Mn86 65%, F44 11%, F10 10% |
| down | 376 | −0.08 | 0.79 | 11.6 | Pt89 22%, Pt91 11%, Pt92 11% |
| down | 377 | −0.05 | 0.21 | 18 | Pt90 13%, Pt92 11%, Pt91 8% |

The orbital that holds the hole, or part of it, spans 11.6 atoms and lies near the valence band's edge, so the hole has gone to the band. From this start the defect doesn't localise that carrier, so this isn't counted as a charge state of its own. The carrier is taken as free, which leaves out any weaker binding.

##### Charge 0

VASP printed this energy after each step of the relaxation, in eV, and then these last iterations.

```
   1 F= -.12148865E+04 E0= -.12148865E+04  d E =-.321490E-54  mag=     3.0000
   1 F= -.12149356E+04 E0= -.12149356E+04  d E =-.121494E+04  mag=     3.0000
   2 F= -.12149648E+04 E0= -.12149648E+04  d E =-.121496E+04  mag=     3.0000
   3 F= -.12149679E+04 E0= -.12149679E+04  d E =-.121497E+04  mag=     3.0000
   4 F= -.12149782E+04 E0= -.12149782E+04  d E =-.121498E+04  mag=     3.0000
   5 F= -.12149797E+04 E0= -.12149797E+04  d E =-.121498E+04  mag=     3.0000
   6 F= -.12149809E+04 E0= -.12149809E+04  d E =-.121498E+04  mag=     3.0000
   7 F= -.12149797E+04 E0= -.12149797E+04  d E =-.121498E+04  mag=     3.0000
   8 F= -.12149815E+04 E0= -.12149815E+04  d E =-.121498E+04  mag=     3.0000
   9 F= -.12149802E+04 E0= -.12149802E+04  d E =-.121498E+04  mag=     3.0000
  10 F= -.12149824E+04 E0= -.12149824E+04  d E =-.121498E+04  mag=     3.0000
   1 F= -.12149826E+04 E0= -.12149826E+04  d E =-.341458E-43  mag=     3.0000
   1 F= -.12149819E+04 E0= -.12149819E+04  d E =-.585616E-44  mag=     3.0000

       N       E                     dE             d eps       ncg     rms          rms(c)
...
DAV:   5    -0.121498758174E+04   -0.14499E-01   -0.16314E-01  1736   0.870E-01    0.647E-01
DAV:   6    -0.121498398852E+04    0.35932E-02   -0.22401E-02  1856   0.392E-01    0.371E-01
DAV:   7    -0.121498305080E+04    0.93772E-03   -0.74007E-03  1808   0.240E-01    0.223E-01
DAV:   8    -0.121498239815E+04    0.65264E-03   -0.29894E-03  1600   0.219E-01    0.119E-01
DAV:   9    -0.121498196604E+04    0.43211E-03   -0.14973E-03  1624   0.164E-01    0.524E-02
DAV:  10    -0.121498193595E+04    0.30096E-04   -0.61984E-04  1024   0.764E-02
   1 F= -.12149819E+04 E0= -.12149819E+04  d E =-.585616E-44  mag=     3.0000

  free  energy   TOTEN  =     -1214.98193595 eV
  energy  without entropy=    -1214.98193595  energy(sigma->0) =    -1214.98193595
```

At this charge every ion could keep its nominal one. It started from PET-MAD's structure, slightly shaken. In 13 steps F fell by 0.10 eV, E0 ended at −1214.9819 eV, and the largest force ended at 0.103 eV/Å. The cell's moment is 3.00 μB, against 6.00 without the defect. The relaxation and the second sampling of k took 42 min of wall time on 16 CPU cores.

Its atoms are C 1 to 2, F 3 to 74, Na 75 to 82, Si 83 to 85, Mn 86, Se 87 to 88, Pt 89 to 92 and Pb 93 to 100. These are the relaxed atoms nearest to the defect, and any others that moved far, with the moments that VASP found in their spheres.

| Atom | From the defect (Å) | Offset x, y, z (Å) | Moved (Å) | Moment (μB) |
|---|---|---|---|---|
| Si84 (the defect's) | 0.00 | 0.00 0.00 0.00 | 0.05 | 0.00 |
| F23 | 1.67 | 0.40 −1.62 0.10 | 0.17 | 0.00 |
| F33 | 1.69 | 0.42 0.26 1.62 | 0.17 | 0.00 |
| F26 | 1.69 | −0.49 −0.21 −1.61 | 0.11 | 0.00 |
| F8 | 1.71 | −1.59 −0.36 0.52 | 0.14 | 0.00 |
| F46 | 1.72 | 1.60 0.39 −0.50 | 0.14 | 0.00 |
| F67 | 1.72 | −0.39 1.67 −0.14 | 0.11 | 0.00 |
| Pb98 | 3.55 | 1.71 2.96 −0.95 | 0.01 | 0.00 |
| F49 | 3.57 | −1.86 1.55 2.62 | 0.07 | 0.00 |
| Na80 | 3.58 | 0.24 2.28 2.75 | 0.01 | 0.00 |
| Pb93 | 3.61 | −1.59 −0.90 3.11 | 0.06 | 0.00 |
| F48 | 3.65 | 1.26 −2.13 −2.68 | 0.03 | 0.00 |
| F54 | 3.67 | 0.84 2.15 −2.85 | 0.02 | 0.00 |
| Na77 | 3.72 | −3.68 −0.33 −0.45 | 0.02 | 0.00 |

VASP's levels round the last filled one were these, in eV.

```
 spin component 1
 k-point     1 :       0.2300    0.2700   -0.3750
  band No.  band energies     occupation
    375      -0.3385      1.00000
    376      -0.3296      1.00000
    377      -0.2940      1.00000
    378      -0.2847      1.00000
    379      -0.2547      1.00000
    380      -0.2440      1.00000
    381       1.9717      0.00000
    382       2.1205      0.00000
    383       2.6597      0.00000
    384       2.6817      0.00000
    385       2.8712      0.00000
    386       2.8838      0.00000
 spin component 2
 k-point     1 :       0.2300    0.2700   -0.3750
  band No.  band energies     occupation
    372      -0.3397      1.00000
    373      -0.3306      1.00000
    374      -0.2979      1.00000
    375      -0.2874      1.00000
    376      -0.2578      1.00000
    377      -0.2429      1.00000
    378       2.6592      0.00000
    379       2.6609      0.00000
    380       2.8636      0.00000
    381       2.8792      0.00000
    382       3.0234      0.00000
    383       3.0416      0.00000
```

The mean potential at the atoms differs from the perfect cell's so that −0.009 eV is added to each, and the perfect cell's highest filled level, −0.242 eV, is taken away. The shares are from VASP's projections on the atoms.

| Spin | Band | Level (eV) | Filling | Atoms spanned | Largest shares |
|---|---|---|---|---|---|
| up | 380 | −0.01 | 1.00 | 11.4 | Pt92 22%, Pt89 13%, Pt90 10% |
| up | 381 | 2.21 | 0.00 | 2.2 | Mn86 66%, F44 11%, F10 10% |
| down | 377 | −0.01 | 1.00 | 11.8 | Pt92 21%, Pt89 12%, Pt90 11% |
| down | 378 | 2.89 | 0.00 | 3.2 | Pt89 53%, F3 9%, F20 7% |

E_defect − E_perfect = −1214.9819 − (−1215.3589) = 0.377 eV.

With the second sampling of k the same atoms gave this.

```
   1 F= -.12149007E+04 E0= -.12149007E+04  d E =-.461667E-50  mag=     3.0001
```

There the difference is −1214.9007 − (−1215.2737) = 0.373 eV. The error bar is √(0.004² + 0.002²), which is rounded to 0.01 eV.

Against the pure elements, with E_F = 0, E_f = 0.377 + (−12.609) − (−8.703) = −3.53 ± 0.01 eV. It becomes −3.53 + (−7.56) − (−11.27) = 0.17 eV when fixed by the rival phases.

##### Charge −1

VASP printed this energy after each step of the relaxation, in eV, and then these last iterations.

```
   1 F= -.12093631E+04 E0= -.12093599E+04  d E =-.647002E-02  mag=     3.7202
   1 F= -.12132543E+04 E0= -.12132543E+04  d E =-.121325E+04  mag=     4.0000
   2 F= -.12134675E+04 E0= -.12134675E+04  d E =-.121347E+04  mag=     4.0000
   3 F= -.12137106E+04 E0= -.12137106E+04  d E =-.121371E+04  mag=     4.0000
   4 F= -.12137526E+04 E0= -.12137526E+04  d E =-.121375E+04  mag=     4.0000
   5 F= -.12137836E+04 E0= -.12137836E+04  d E =-.121378E+04  mag=     4.0000
   6 F= -.12137942E+04 E0= -.12137942E+04  d E =-.121379E+04  mag=     4.0000
   7 F= -.12138038E+04 E0= -.12138038E+04  d E =-.121380E+04  mag=     4.0000
   8 F= -.12138084E+04 E0= -.12138084E+04  d E =-.121381E+04  mag=     4.0000
   9 F= -.12138127E+04 E0= -.12138127E+04  d E =-.121381E+04  mag=     4.0000
  10 F= -.12138145E+04 E0= -.12138145E+04  d E =-.121381E+04  mag=     4.0000
  11 F= -.12138157E+04 E0= -.12138157E+04  d E =-.121382E+04  mag=     4.0000
  12 F= -.12138196E+04 E0= -.12138196E+04  d E =-.121382E+04  mag=     4.0000
  13 F= -.12138171E+04 E0= -.12138171E+04  d E =-.121382E+04  mag=     4.0000
  14 F= -.12138190E+04 E0= -.12138190E+04  d E =-.121382E+04  mag=     4.0000
  15 F= -.12123519E+04 E0= -.12123519E+04  d E =-.121235E+04  mag=     4.0000
  16 F= -.12137789E+04 E0= -.12137789E+04  d E =-.121378E+04  mag=     4.0000
  17 F= -.12138154E+04 E0= -.12138154E+04  d E =-.121382E+04  mag=     4.0000
   1 F= -.12138164E+04 E0= -.12138164E+04  d E =-.136053E-58  mag=     4.0000

       N       E                     dE             d eps       ncg     rms          rms(c)
DAV:   1    -0.121381637235E+04   -0.12138E+04   -0.41965E-05   840   0.121E-02    0.166E-02
DAV:   2    -0.121381636950E+04    0.28486E-05   -0.71760E-06   832   0.877E-03    0.162E-02
DAV:   3    -0.121381636947E+04    0.32858E-07   -0.28666E-06   816   0.401E-03
   1 F= -.12138164E+04 E0= -.12138164E+04  d E =-.136053E-58  mag=     4.0000

  free  energy   TOTEN  =     -1213.81636947 eV
  energy  without entropy=    -1213.81636947  energy(sigma->0) =    -1213.81636947
```

It has 1 electron more than the nominal charges would give. It started from the perfect crystal's positions, with the bonds round one or two ions bent to hold the extra charge, slightly shaken. In 19 steps F fell by 4.45 eV, E0 ended at −1213.8164 eV, and the largest force ended at 0.243 eV/Å. The cell's moment is 4.00 μB, against 6.00 without the defect. The relaxation and the second sampling of k took 110 min of wall time on 16 CPU cores.

Its atoms are C 1 to 2, F 3 to 74, Na 75 to 82, Si 83 to 85, Mn 86, Se 87 to 88, Pt 89 to 92 and Pb 93 to 100. These are the relaxed atoms nearest to the defect, and any others that moved far, with the moments that VASP found in their spheres.

| Atom | From the defect (Å) | Offset x, y, z (Å) | Moved (Å) | Moment (μB) |
|---|---|---|---|---|
| Si84 (the defect's) | 0.00 | 0.00 0.00 0.00 | 0.03 | 0.00 |
| F23 | 1.67 | 0.40 −1.62 0.12 | 0.18 | 0.00 |
| F33 | 1.69 | 0.40 0.27 1.62 | 0.15 | 0.00 |
| F26 | 1.69 | −0.50 −0.24 −1.60 | 0.14 | 0.00 |
| F8 | 1.71 | −1.59 −0.36 0.53 | 0.13 | 0.00 |
| F46 | 1.71 | 1.59 0.39 −0.51 | 0.15 | 0.00 |
| F67 | 1.72 | −0.41 1.66 −0.16 | 0.11 | 0.00 |
| Pb98 | 3.55 | 1.69 2.97 −0.98 | 0.02 | 0.00 |
| F49 | 3.57 | −1.87 1.56 2.62 | 0.08 | 0.00 |
| Na80 | 3.57 | 0.22 2.28 2.75 | 0.04 | 0.00 |
| Pb93 | 3.61 | −1.63 −0.90 3.10 | 0.06 | 0.00 |
| F48 | 3.65 | 1.23 −2.11 −2.71 | 0.05 | 0.00 |
| F54 | 3.66 | 0.84 2.12 −2.87 | 0.05 | 0.00 |
| Na77 | 3.70 | −3.66 −0.31 −0.48 | 0.06 | 0.00 |
| Mn86 | 7.59 | 7.59 −0.01 −0.08 | 0.06 | 3.81 |

VASP's levels round the last filled one were these, in eV.

```
 spin component 1
 k-point     1 :       0.2300    0.2700   -0.3750
  band No.  band energies     occupation
    376      -0.3519      1.00000
    377      -0.3099      1.00000
    378      -0.3024      1.00000
    379      -0.2486      1.00000
    380      -0.1720      1.00000
    381       0.5612      1.00000
    382       2.6082      0.00000
    383       2.6812      0.00000
    384       2.8101      0.00000
    385       2.8491      0.00000
    386       2.9139      0.00000
    387       2.9809      0.00000
 spin component 2
 k-point     1 :       0.2300    0.2700   -0.3750
  band No.  band energies     occupation
    372      -0.3645      1.00000
    373      -0.3541      1.00000
    374      -0.3169      1.00000
    375      -0.3037      1.00000
    376      -0.2575      1.00000
    377      -0.1833      1.00000
    378       2.6096      0.00000
    379       2.7155      0.00000
    380       2.8435      0.00000
    381       2.8717      0.00000
    382       2.9809      0.00000
    383       3.0294      0.00000
```

The mean potential at the atoms differs from the perfect cell's so that −0.064 eV is added to each, and the perfect cell's highest filled level, −0.242 eV, is taken away. The shares are from VASP's projections on the atoms.

| Spin | Band | Level (eV) | Filling | Atoms spanned | Largest shares |
|---|---|---|---|---|---|
| up | 381 | 0.74 | 1.00 | 2.9 | Mn86 55%, F44 15%, F10 13% |
| up | 382 | 2.79 | 0.00 | 2.8 | Pt89 57%, F3 9%, F20 8% |
| down | 377 | 0.00 | 1.00 | 13.6 | Pt90 14%, Pb94 12%, F18 10% |
| down | 378 | 2.79 | 0.00 | 2.7 | Pt89 58%, F3 9%, F20 9% |

The extra carrier sits on Mn86, 7.6 Å away, so this state is a polaron at a distance from the defect, and a nearer ion might bind it more strongly.

VASP's potentials at the atoms were these, in eV.

```
       1 -61.9539       2 -61.8793       3 -82.8809       4 -82.3948       5 -82.9097
       6 -82.6669       7 -84.9035       8 -82.4032       9 -84.8204      10 -81.0881
      11 -82.6107      12 -82.6978      13 -82.7569      14 -83.7046      15 -82.5955
      16 -81.2931      17 -81.2040      18 -81.0385      19 -82.4960      20 -82.8334
      21 -82.9206      22 -82.3910      23 -82.1210      24 -82.1808      25 -81.9753
      26 -82.3790      27 -82.5426      28 -81.9633      29 -81.9366      30 -82.2504
      31 -81.9283      32 -84.8208      33 -82.2324      34 -84.8431      35 -82.5700
      36 -82.4533      37 -82.2448      38 -82.8703      39 -82.7428      40 -82.6184
      41 -82.8096      42 -82.5903      43 -84.8299      44 -81.0593      45 -84.7582
      46 -82.5204      47 -82.6826      48 -82.4690      49 -82.7784      50 -83.7422
      51 -82.6803      52 -81.0835      53 -81.2221      54 -81.2216      55 -82.4584
      56 -82.8137      57 -82.7039      58 -82.4279      59 -81.4708      60 -82.1389
      61 -81.9538      62 -81.7209      63 -82.5686      64 -81.9024      65 -81.8507
      66 -82.2245      67 -82.4877      68 -84.8900      69 -81.5451      70 -84.7422
      71 -82.6105      72 -82.3428      73 -82.0169      74 -82.8852      75 -51.0734
      76 -50.5734      77 -50.4163      78 -50.4289      79 -51.2130      80 -50.6814
      81 -50.5097      82 -50.5022      83 -91.5248      84 -91.5743      85 -91.5400
      86 -79.1104      87 -65.1588      88 -65.1236      89 -80.0962      90 -80.0076
      91 -80.0192      92 -80.0648      93-101.5104      94-100.7403      95-101.5841
      96-101.2600      97-101.1375      98-101.1802      99-101.4828     100-101.0344
```

Mn86, 7.6 Å away, lies 2.5 V from the far atoms' median, and its moment has gone from 2.92 to 3.81 μB, so it holds a carrier. So the alignment leaves out F10, F31, F44, F59, F62, F69 and Mn86.

The point-charge model gives +0.195 eV for the images. Beyond 5.07 Å the 53 remaining far atoms' potentials differ from the model's by −0.053 V, with a scatter of 0.108 V. So E_corr = 0.195 − (−1)(−0.053) = +0.143 eV.

E_defect − E_perfect = −1213.8164 − (−1215.3589) = 1.542 eV.

With the second sampling of k the same atoms gave this.

```
   1 F= -.12137355E+04 E0= -.12137355E+04  d E =-.563195E-17  mag=     4.0000
```

There the difference is −1213.7355 − (−1215.2737) = 1.538 eV. The error bar is √(0.004² + 0.108² + 0.009²), which is rounded to 0.11 eV.

Against the pure elements, with E_F = 0, E_f = 1.542 + (0.143) + (−12.609) − (−8.703) + (−1)(−0.234) = −1.99 ± 0.11 eV. It becomes −1.99 + (−7.56) − (−11.27) = 1.72 eV when fixed by the rival phases.

##### Its transition levels

Its lowest states cross where E_F = (−1.99 − (−3.53))/1 = 1.54 eV, from 0 to −1.

#### The Si-on-Pt antisite, on site Pt2

##### Charge +2, started with one Pb oxidised by two

VASP printed this energy after each step of the relaxation, in eV, and then these last iterations.

```
   1 F= -.11777623E+04 E0= -.11777589E+04  d E =-.686020E-02  mag=     6.0000
   1 F= -.11800683E+04 E0= -.11800645E+04  d E =-.118007E+04  mag=     6.0000
   2 F= -.11806556E+04 E0= -.11806526E+04  d E =-.118066E+04  mag=     6.0000
   3 F= -.11809084E+04 E0= -.11809072E+04  d E =-.118091E+04  mag=     6.0000
   4 F= -.11810240E+04 E0= -.11810224E+04  d E =-.118102E+04  mag=     6.0000
   5 F= -.11809647E+04 E0= -.11809631E+04  d E =-.118096E+04  mag=     6.0000
   6 F= -.11810942E+04 E0= -.11810930E+04  d E =-.118109E+04  mag=     6.0000
   7 F= -.11810766E+04 E0= -.11810760E+04  d E =-.118108E+04  mag=     6.0000
   8 F= -.11811232E+04 E0= -.11811227E+04  d E =-.118112E+04  mag=     6.0000
   9 F= -.11798002E+04 E0= -.11798001E+04  d E =-.117980E+04  mag=     5.9957
  10 F= -.11810686E+04 E0= -.11810685E+04  d E =-.118107E+04  mag=     6.0000
  11 F= -.11811310E+04 E0= -.11811309E+04  d E =-.118113E+04  mag=     6.0000
  12 F= -.11811250E+04 E0= -.11811246E+04  d E =-.118112E+04  mag=     5.9799
  13 F= -.11811580E+04 E0= -.11811577E+04  d E =-.118116E+04  mag=     5.9871
  14 F= -.11811726E+04 E0= -.11811725E+04  d E =-.118117E+04  mag=     5.9949
  15 F= -.11812026E+04 E0= -.11812025E+04  d E =-.118120E+04  mag=     5.9987
  16 F= -.11812627E+04 E0= -.11812627E+04  d E =-.118126E+04  mag=     6.0000
  17 F= -.11812861E+04 E0= -.11812861E+04  d E =-.118129E+04  mag=     6.0000
  18 F= -.11812972E+04 E0= -.11812972E+04  d E =-.118130E+04  mag=     6.0000
  19 F= -.11812988E+04 E0= -.11812988E+04  d E =-.118130E+04  mag=     6.0000
  20 F= -.11813080E+04 E0= -.11813080E+04  d E =-.118131E+04  mag=     6.0000
  21 F= -.11813022E+04 E0= -.11813022E+04  d E =-.118130E+04  mag=     6.0000
  22 F= -.11813159E+04 E0= -.11813159E+04  d E =-.118132E+04  mag=     6.0000
  23 F= -.11804839E+04 E0= -.11804839E+04  d E =-.118048E+04  mag=     6.0000
  24 F= -.11813143E+04 E0= -.11813143E+04  d E =-.118131E+04  mag=     6.0000
  25 F= -.11812993E+04 E0= -.11812993E+04  d E =-.118130E+04  mag=     6.0000
  26 F= -.11813095E+04 E0= -.11813094E+04  d E =-.118131E+04  mag=     6.0000
  27 F= -.11813272E+04 E0= -.11813272E+04  d E =-.118133E+04  mag=     6.0000
  28 F= -.11813081E+04 E0= -.11813080E+04  d E =-.118131E+04  mag=     6.0000
  29 F= -.11813317E+04 E0= -.11813317E+04  d E =-.118133E+04  mag=     6.0000
  30 F= -.11811217E+04 E0= -.11811216E+04  d E =-.118112E+04  mag=     6.0000
  31 F= -.11813318E+04 E0= -.11813318E+04  d E =-.118133E+04  mag=     6.0000
  32 F= -.11812992E+04 E0= -.11812991E+04  d E =-.118130E+04  mag=     6.0000
  33 F= -.11813317E+04 E0= -.11813317E+04  d E =-.118133E+04  mag=     6.0000
  34 F= -.11813367E+04 E0= -.11813367E+04  d E =-.118134E+04  mag=     6.0000
  35 F= -.11813284E+04 E0= -.11813284E+04  d E =-.118133E+04  mag=     6.0000
  36 F= -.11813340E+04 E0= -.11813340E+04  d E =-.118133E+04  mag=     6.0000
   1 F= -.11813356E+04 E0= -.11813356E+04  d E =-.152414E-05  mag=     6.0000

       N       E                     dE             d eps       ncg     rms          rms(c)
DAV:   1    -0.118133566891E+04   -0.11813E+04   -0.86946E-04   816   0.427E-02    0.196E-01
DAV:   2    -0.118133564010E+04    0.28808E-04   -0.72691E-05   804   0.234E-02    0.177E-01
DAV:   3    -0.118133563657E+04    0.35313E-05   -0.25239E-05   792   0.131E-02
   1 F= -.11813356E+04 E0= -.11813356E+04  d E =-.152414E-05  mag=     6.0000

  free  energy   TOTEN  =     -1181.33563657 eV
  energy  without entropy=    -1181.33563505  energy(sigma->0) =    -1181.33563581
```

It started from the atoms of charge 0, with that cation's neighbours drawn in. In 38 steps F fell by 3.57 eV, E0 ended at −1181.3356 eV, and the largest force ended at 0.137 eV/Å. The cell's moment is 6.00 μB, against 6.00 without the defect. The relaxation and the second sampling of k took 188 min of wall time on 16 CPU cores.

Its atoms are C 1 to 2, F 3 to 74, Na 75 to 82, Si 83 to 85, Mn 86 to 87, Se 88 to 89, Pt 90 to 92 and Pb 93 to 100. These are the relaxed atoms nearest to the defect, and any others that moved far, with the moments that VASP found in their spheres.

| Atom | From the defect (Å) | Offset x, y, z (Å) | Moved (Å) | Moment (μB) |
|---|---|---|---|---|
| Si84 (the defect's) | 0.00 | 0.00 0.00 0.00 | 0.05 | 0.00 |
| F30 | 1.68 | 0.34 1.63 0.25 | 0.27 | 0.00 |
| F73 | 1.69 | −0.26 −1.65 −0.25 | 0.29 | 0.00 |
| F47 | 1.70 | −1.62 0.37 −0.35 | 0.24 | 0.00 |
| F13 | 1.71 | 1.62 −0.39 0.38 | 0.31 | 0.00 |
| F35 | 1.72 | 0.35 0.17 −1.68 | 0.25 | 0.00 |
| F27 | 1.74 | −0.46 −0.18 1.67 | 0.28 | 0.03 |
| Na81 | 3.42 | −0.10 −2.39 −2.45 | 0.13 | 0.00 |
| Na78 | 3.64 | −0.14 3.50 −0.97 | 0.07 | 0.00 |
| F44 | 3.66 | 2.05 −2.51 −1.70 | 0.21 | 0.00 |
| Na80 | 3.68 | −3.63 0.25 0.57 | 0.11 | 0.00 |
| Pb97 | 3.72 | 2.16 −2.90 0.84 | 0.24 | 0.01 |
| Pb98 | 3.81 | −2.18 0.95 −2.98 | 0.10 | −0.02 |
| Na76 | 3.83 | 3.78 0.29 0.59 | 0.16 | 0.00 |
| F52 | 3.88 | −0.30 −3.22 2.14 | 0.34 | 0.18 |
| F3 | 4.57 | −3.35 −1.75 2.57 | 0.35 | 0.04 |

VASP's levels round the last filled one were these, in eV.

```
 spin component 1
 k-point     1 :       0.2300    0.2700   -0.3750
  band No.  band energies     occupation
    377      -0.6479      1.00000
    378      -0.6204      1.00000
    379      -0.6033      1.00000
    380      -0.5883      1.00000
    381      -0.5426      1.00000
    382      -0.5041      0.99999
    383      -0.3847      0.00001
    384       1.7352      0.00000
    385       1.8759      0.00000
    386       1.9251      0.00000
    387       2.0294      0.00000
    388       2.3535      0.00000
 spin component 2
 k-point     1 :       0.2300    0.2700   -0.3750
  band No.  band energies     occupation
    371      -0.7264      1.00000
    372      -0.6805      1.00000
    373      -0.6560      1.00000
    374      -0.6325      1.00000
    375      -0.6006      1.00000
    376      -0.5667      1.00000
    377      -0.1778      0.00000
    378       2.3088      0.00000
    379       2.3947      0.00000
    380       2.5235      0.00000
    381       2.7088      0.00000
    382       2.8476      0.00000
```

The mean potential at the atoms differs from the perfect cell's so that +0.108 eV is added to each, and the perfect cell's highest filled level, −0.242 eV, is taken away. The shares are from VASP's projections on the atoms.

| Spin | Band | Level (eV) | Filling | Atoms spanned | Largest shares |
|---|---|---|---|---|---|
| up | 382 | −0.15 | 1.00 | 6.8 | Pt90 26%, Pt91 23%, F61 9% |
| up | 383 | −0.04 | 0.00 | 14 | Pt92 14%, Pb96 13%, Pt91 9% |
| up | 384 | 2.08 | 0.00 | 2.2 | Mn87 65%, F69 9%, F62 8% |
| down | 376 | −0.22 | 1.00 | 3.7 | Pt90 47%, F64 15%, F61 15% |
| down | 377 | 0.17 | 0.00 | 6.9 | Pb100 30%, F52 16%, F18 14% |

The orbital that holds the hole, or part of it, spans 14 atoms and lies near the valence band's edge, so the hole has gone to the band. From this start the defect doesn't localise that carrier, so this isn't counted as a charge state of its own. The carrier is taken as free, which leaves out any weaker binding.

##### Charge +1

VASP printed this energy after each step of the relaxation, in eV, and then these last iterations.

```
   1 F= -.11774476E+04 E0= -.11774435E+04  d E =-.822305E-02  mag=     5.0002
   1 F= -.11813351E+04 E0= -.11813325E+04  d E =-.118134E+04  mag=     6.9991
   1 F= -.11803140E+04 E0= -.11803133E+04  d E =-.141894E-02  mag=     7.0009
   1 F= -.11817085E+04 E0= -.11817076E+04  d E =-.188176E-02  mag=     7.0000
   1 F= -.11817078E+04 E0= -.11817075E+04  d E =-.618499E-03  mag=     7.0000
   1 F= -.11817565E+04 E0= -.11817560E+04  d E =-.964185E-03  mag=     7.0000
   1 F= -.11817561E+04 E0= -.11817558E+04  d E =-.705980E-03  mag=     7.0000
   1 F= -.11817742E+04 E0= -.11817739E+04  d E =-.598557E-03  mag=     7.0000
   1 F= -.11817642E+04 E0= -.11817641E+04  d E =-.394194E-03  mag=     6.9994
   1 F= -.11817841E+04 E0= -.11817839E+04  d E =-.356642E-03  mag=     7.0000
   1 F= -.11817824E+04 E0= -.11817822E+04  d E =-.421564E-03  mag=     7.0000
   1 F= -.11817870E+04 E0= -.11817868E+04  d E =-.320922E-03  mag=     7.0000
   1 F= -.11817852E+04 E0= -.11817851E+04  d E =-.237400E-03  mag=     7.0000

       N       E                     dE             d eps       ncg     rms          rms(c)
...
DAV:   8    -0.118178776771E+04    0.25014E-02   -0.94481E-03  1936   0.289E-01    0.501E-01
DAV:   9    -0.118178624278E+04    0.15249E-02   -0.47280E-03  1832   0.245E-01    0.300E-01
DAV:  10    -0.118178576752E+04    0.47525E-03   -0.17790E-03  1640   0.158E-01    0.165E-01
DAV:  11    -0.118178547718E+04    0.29034E-03   -0.60020E-04  1088   0.105E-01    0.101E-01
DAV:  12    -0.118178525113E+04    0.22605E-03   -0.75573E-04  1200   0.123E-01    0.620E-02
DAV:  13    -0.118178520402E+04    0.47117E-04   -0.35169E-04   856   0.589E-02
   1 F= -.11817852E+04 E0= -.11817851E+04  d E =-.237400E-03  mag=     7.0000

  free  energy   TOTEN  =     -1181.78520402 eV
  energy  without entropy=    -1181.78496662  energy(sigma->0) =    -1181.78508532
```

It started from the perfect crystal's positions, with the bonds round one or two ions bent to hold the extra charge, slightly shaken. In 13 steps F fell by 4.34 eV, E0 ended at −1181.7851 eV, and the largest force ended at 0.171 eV/Å. The cell's moment is 7.00 μB, against 6.00 without the defect. The relaxation and the second sampling of k took 150 min of wall time on 16 CPU cores.

Its atoms are C 1 to 2, F 3 to 74, Na 75 to 82, Si 83 to 85, Mn 86 to 87, Se 88 to 89, Pt 90 to 92 and Pb 93 to 100. These are the relaxed atoms nearest to the defect, and any others that moved far, with the moments that VASP found in their spheres.

| Atom | From the defect (Å) | Offset x, y, z (Å) | Moved (Å) | Moment (μB) |
|---|---|---|---|---|
| Si84 (the defect's) | 0.00 | 0.00 0.00 0.00 | 0.06 | 0.00 |
| F30 | 1.68 | 0.35 1.63 0.19 | 0.31 | 0.00 |
| F73 | 1.69 | −0.27 −1.65 −0.24 | 0.26 | 0.00 |
| F27 | 1.70 | −0.47 −0.13 1.63 | 0.32 | 0.00 |
| F47 | 1.71 | −1.62 0.37 −0.39 | 0.24 | 0.00 |
| F13 | 1.71 | 1.62 −0.39 0.38 | 0.31 | 0.00 |
| F35 | 1.73 | 0.36 0.13 −1.69 | 0.20 | 0.00 |
| Na81 | 3.42 | −0.05 −2.37 −2.47 | 0.07 | 0.00 |
| F44 | 3.57 | 2.03 −2.49 −1.57 | 0.09 | 0.00 |
| Na80 | 3.65 | −3.59 0.22 0.64 | 0.09 | 0.00 |
| Na78 | 3.65 | −0.15 3.53 −0.93 | 0.06 | 0.00 |
| Pb97 | 3.69 | 2.06 −2.91 0.96 | 0.14 | 0.00 |
| Pb98 | 3.79 | −2.17 0.92 −2.97 | 0.07 | 0.02 |
| Na76 | 3.80 | 3.75 0.26 0.56 | 0.20 | 0.00 |

VASP's levels round the last filled one were these, in eV.

```
 spin component 1
 k-point     1 :       0.2300    0.2700   -0.3750
  band No.  band energies     occupation
    378      -0.6662      1.00000
    379      -0.6522      1.00000
    380      -0.6321      1.00000
    381      -0.6149      1.00000
    382      -0.6014      1.00000
    383      -0.5639      1.00000
    384       1.8502      0.00000
    385       1.9233      0.00000
    386       1.9990      0.00000
    387       2.0715      0.00000
    388       2.4120      0.00000
    389       2.4420      0.00000
 spin component 2
 k-point     1 :       0.2300    0.2700   -0.3750
  band No.  band energies     occupation
    371      -0.6205      1.00000
    372      -0.6137      1.00000
    373      -0.5960      1.00000
    374      -0.5679      1.00000
    375      -0.5166      1.00000
    376      -0.4784      0.99727
    377      -0.3998      0.00273
    378       2.4434      0.00000
    379       2.4564      0.00000
    380       2.5902      0.00000
    381       2.7622      0.00000
    382       2.8753      0.00000
```

The mean potential at the atoms differs from the perfect cell's so that +0.076 eV is added to each, and the perfect cell's highest filled level, −0.242 eV, is taken away. The shares are from VASP's projections on the atoms.

| Spin | Band | Level (eV) | Filling | Atoms spanned | Largest shares |
|---|---|---|---|---|---|
| up | 383 | −0.25 | 1.00 | 14.4 | Pt90 14%, Pt92 11%, F18 11% |
| up | 384 | 2.17 | 0.00 | 2.3 | Mn86 65%, F8 9%, F46 9% |
| down | 376 | −0.16 | 1.00 | 6.3 | Pt90 31%, Pt91 20%, F61 9% |
| down | 377 | −0.08 | 0.00 | 14.6 | Pt92 15%, Pb96 11%, Pt91 10% |

The orbital that holds the hole, or part of it, spans 14.6 atoms and lies near the valence band's edge, so the hole has gone to the band. From this start the defect doesn't localise that carrier, so this isn't counted as a charge state of its own. The carrier is taken as free, which leaves out any weaker binding.

##### Charge 0

VASP printed this energy after each step of the relaxation, in eV, and then these last iterations.

```
   1 F= -.11820357E+04 E0= -.11820357E+04  d E =-.123098E-11  mag=     5.9999
   1 F= -.11820947E+04 E0= -.11820947E+04  d E =-.118209E+04  mag=     6.0000
   2 F= -.11821526E+04 E0= -.11821526E+04  d E =-.118215E+04  mag=     6.0000
   3 F= -.11821434E+04 E0= -.11821434E+04  d E =-.118214E+04  mag=     6.0000
   4 F= -.11821695E+04 E0= -.11821695E+04  d E =-.118217E+04  mag=     6.0000
   5 F= -.11821664E+04 E0= -.11821664E+04  d E =-.118217E+04  mag=     6.0000
   6 F= -.11821739E+04 E0= -.11821739E+04  d E =-.118217E+04  mag=     6.0000
   7 F= -.11821730E+04 E0= -.11821730E+04  d E =-.118217E+04  mag=     6.0000
   8 F= -.11821755E+04 E0= -.11821755E+04  d E =-.118218E+04  mag=     6.0000
   9 F= -.11821749E+04 E0= -.11821749E+04  d E =-.118217E+04  mag=     6.0000
  10 F= -.11821764E+04 E0= -.11821764E+04  d E =-.118218E+04  mag=     6.0000
  11 F= -.11821758E+04 E0= -.11821758E+04  d E =-.118218E+04  mag=     6.0000
   1 F= -.11821786E+04 E0= -.11821786E+04  d E =-.426290E-39  mag=     6.0000
   1 F= -.11820846E+04 E0= -.11820846E+04  d E =-.789921E-61  mag=     6.0003
   1 F= -.11821768E+04 E0= -.11821768E+04  d E =-.540948E-44  mag=     5.9998

       N       E                     dE             d eps       ncg     rms          rms(c)
...
DAV:  11    -0.118219321808E+04    0.17356E-01   -0.11522E-01  1952   0.115E+00    0.536E-01
DAV:  12    -0.118218823475E+04    0.49833E-02   -0.36091E-02  2176   0.594E-01    0.455E-01
DAV:  13    -0.118218153613E+04    0.66986E-02   -0.79758E-03  1976   0.544E-01    0.333E-01
DAV:  14    -0.118217638179E+04    0.51543E-02   -0.18565E-02  2272   0.797E-01    0.185E-01
DAV:  15    -0.118217692345E+04   -0.54166E-03   -0.12781E-02  1768   0.273E-01    0.180E-01
DAV:  16    -0.118217678675E+04    0.13670E-03   -0.12339E-03  1528   0.963E-02
   1 F= -.11821768E+04 E0= -.11821768E+04  d E =-.540948E-44  mag=     5.9998

  free  energy   TOTEN  =     -1182.17678675 eV
  energy  without entropy=    -1182.17678675  energy(sigma->0) =    -1182.17678675
```

At this charge every ion could keep its nominal one. It started from PET-MAD's structure, slightly shaken. In 15 steps F fell by 0.14 eV, E0 ended at −1182.1768 eV, and the largest force ended at 0.128 eV/Å. The cell's moment is 6.00 μB, against 6.00 without the defect. The relaxation and the second sampling of k took 56 min of wall time on 16 CPU cores.

Its atoms are C 1 to 2, F 3 to 74, Na 75 to 82, Si 83 to 85, Mn 86 to 87, Se 88 to 89, Pt 90 to 92 and Pb 93 to 100. These are the relaxed atoms nearest to the defect, and any others that moved far, with the moments that VASP found in their spheres.

| Atom | From the defect (Å) | Offset x, y, z (Å) | Moved (Å) | Moment (μB) |
|---|---|---|---|---|
| Si84 (the defect's) | 0.00 | 0.00 0.00 0.00 | 0.05 | 0.00 |
| F30 | 1.69 | 0.35 1.64 0.18 | 0.29 | 0.00 |
| F73 | 1.70 | −0.27 −1.66 −0.22 | 0.26 | 0.00 |
| F47 | 1.70 | −1.62 0.36 −0.36 | 0.25 | 0.00 |
| F27 | 1.70 | −0.43 −0.14 1.64 | 0.31 | 0.00 |
| F13 | 1.71 | 1.63 −0.39 0.37 | 0.30 | 0.00 |
| F35 | 1.73 | 0.35 0.12 −1.69 | 0.20 | 0.00 |
| Na81 | 3.43 | −0.06 −2.36 −2.49 | 0.06 | 0.00 |
| F44 | 3.58 | 2.02 −2.49 −1.58 | 0.10 | 0.00 |
| Na78 | 3.66 | −0.16 3.53 −0.93 | 0.06 | 0.00 |
| Pb97 | 3.68 | 2.05 −2.90 0.97 | 0.13 | 0.00 |
| Na80 | 3.69 | −3.63 0.22 0.62 | 0.06 | 0.00 |
| Pb98 | 3.82 | −2.18 0.91 −2.99 | 0.06 | 0.00 |
| F46 | 3.83 | −2.21 −1.66 −2.66 | 0.03 | 0.00 |

VASP's levels round the last filled one were these, in eV.

```
 spin component 1
 k-point     1 :       0.2300    0.2700   -0.3750
  band No.  band energies     occupation
    378      -0.4438      1.00000
    379      -0.4080      1.00000
    380      -0.3925      1.00000
    381      -0.3605      1.00000
    382      -0.3363      1.00000
    383      -0.2937      1.00000
    384       1.8661      0.00000
    385       1.8924      0.00000
    386       2.0158      0.00000
    387       2.0344      0.00000
    388       2.6058      0.00000
    389       2.6281      0.00000
 spin component 2
 k-point     1 :       0.2300    0.2700   -0.3750
  band No.  band energies     occupation
    372      -0.4441      1.00000
    373      -0.4107      1.00000
    374      -0.3978      1.00000
    375      -0.3617      1.00000
    376      -0.3393      1.00000
    377      -0.2952      1.00000
    378       2.5868      0.00000
    379       2.6070      0.00000
    380       2.8133      0.00000
    381       2.9842      0.00000
    382       3.0044      0.00000
    383       3.0278      0.00000
```

The mean potential at the atoms differs from the perfect cell's so that +0.038 eV is added to each, and the perfect cell's highest filled level, −0.242 eV, is taken away. The shares are from VASP's projections on the atoms.

| Spin | Band | Level (eV) | Filling | Atoms spanned | Largest shares |
|---|---|---|---|---|---|
| up | 383 | −0.01 | 1.00 | 6.2 | Pt90 28%, Pt92 25%, F61 8% |
| up | 384 | 2.15 | 0.00 | 2.3 | Mn86 65%, F8 11%, F46 10% |
| down | 377 | −0.01 | 1.00 | 6.2 | Pt90 28%, Pt92 25%, F61 8% |
| down | 378 | 2.87 | 0.00 | 2.9 | Pt91 57%, F39 9%, F56 8% |

E_defect − E_perfect = −1182.1768 − (−1215.3589) = 33.182 eV.

With the second sampling of k the same atoms gave this.

```
   1 F= -.11820934E+04 E0= -.11820934E+04  d E =-.259135E-14  mag=     5.9999
```

There the difference is −1182.0934 − (−1215.2737) = 33.180 eV. The error bar is √(0.002² + 0.005²), which is rounded to 0.01 eV.

Against the pure elements, with E_F = 0, E_f = 33.182 − (−8.703) + (−51.349) = −9.46 ± 0.01 eV. It becomes −9.46 − (−11.27) + (−1.68) = 0.12 eV when fixed by the rival phases.

##### Charge −1

VASP printed this energy after each step of the relaxation, in eV, and then these last iterations.

```
   1 F= -.11736352E+04 E0= -.11736306E+04  d E =-.909900E-02  mag=     7.0000
   1 F= -.11780595E+04 E0= -.11780540E+04  d E =-.117806E+04  mag=     7.0000
   2 F= -.11805109E+04 E0= -.11805054E+04  d E =-.118051E+04  mag=     7.0000
   3 F= -.11806029E+04 E0= -.11805974E+04  d E =-.118060E+04  mag=     7.0000
   4 F= -.11806752E+04 E0= -.11806696E+04  d E =-.118068E+04  mag=     7.0000
   5 F= -.11806493E+04 E0= -.11806438E+04  d E =-.118065E+04  mag=     7.0000
   6 F= -.11807365E+04 E0= -.11807309E+04  d E =-.118074E+04  mag=     7.0000
   7 F= -.11806410E+04 E0= -.11806355E+04  d E =-.118064E+04  mag=     7.0000
   8 F= -.11798120E+04 E0= -.11798065E+04  d E =-.117981E+04  mag=     7.0000
   9 F= -.11806259E+04 E0= -.11806204E+04  d E =-.118063E+04  mag=     7.0000
  10 F= -.11806766E+04 E0= -.11806710E+04  d E =-.118068E+04  mag=     7.0000
  11 F= -.11805336E+04 E0= -.11805282E+04  d E =-.118053E+04  mag=     7.0000
  12 F= -.11807227E+04 E0= -.11807172E+04  d E =-.118072E+04  mag=     7.0000
  13 F= -.11807247E+04 E0= -.11807191E+04  d E =-.118072E+04  mag=     7.0000
   1 F= -.11807259E+04 E0= -.11807205E+04  d E =-.108842E-01  mag=     7.0000

       N       E                     dE             d eps       ncg     rms          rms(c)
DAV:   1    -0.118072672643E+04   -0.11807E+04   -0.87914E-04   848   0.623E-02    0.442E+00
DAV:   2    -0.118072535746E+04    0.13690E-02   -0.70466E-04   888   0.797E-02    0.202E+00
DAV:   3    -0.118072591131E+04   -0.55385E-03   -0.17822E-04   840   0.385E-02
   1 F= -.11807259E+04 E0= -.11807205E+04  d E =-.108842E-01  mag=     7.0000

  free  energy   TOTEN  =     -1180.72591131 eV
  energy  without entropy=    -1180.71502711  energy(sigma->0) =    -1180.72046921
```

It has 1 electron more than the nominal charges would give. It started from the perfect crystal's positions, with the bonds round one or two ions bent to hold the extra charge, slightly shaken. In 15 steps F fell by 7.09 eV, E0 ended at −1180.7205 eV, and the largest force ended at 0.723 eV/Å. The cell's moment is 7.00 μB, against 6.00 without the defect. The relaxation and the second sampling of k took 163 min of wall time on 16 CPU cores.

Its atoms are C 1 to 2, F 3 to 74, Na 75 to 82, Si 83 to 85, Mn 86 to 87, Se 88 to 89, Pt 90 to 92 and Pb 93 to 100. These are the relaxed atoms nearest to the defect, and any others that moved far, with the moments that VASP found in their spheres.

| Atom | From the defect (Å) | Offset x, y, z (Å) | Moved (Å) | Moment (μB) |
|---|---|---|---|---|
| Si84 (the defect's) | 0.00 | 0.00 0.00 0.00 | 0.02 | 0.00 |
| F27 | 1.69 | −0.36 −0.19 1.64 | 0.35 | 0.00 |
| F30 | 1.70 | 0.42 1.63 0.20 | 0.27 | 0.00 |
| F47 | 1.70 | −1.61 0.40 −0.35 | 0.26 | 0.00 |
| F73 | 1.70 | −0.30 −1.65 −0.27 | 0.26 | 0.00 |
| F13 | 1.72 | 1.64 −0.44 0.30 | 0.29 | 0.00 |
| F35 | 1.73 | 0.34 0.15 −1.69 | 0.23 | 0.00 |
| Na81 | 3.48 | −0.03 −2.37 −2.55 | 0.02 | 0.00 |
| F44 | 3.57 | 1.95 −2.59 −1.51 | 0.13 | 0.01 |
| Na78 | 3.62 | −0.17 3.49 −0.98 | 0.10 | 0.00 |
| Na80 | 3.67 | −3.62 0.19 0.60 | 0.08 | 0.00 |
| Pb97 | 3.70 | 2.07 −2.93 0.89 | 0.14 | 0.00 |
| F46 | 3.80 | −2.10 −1.59 −2.74 | 0.12 | 0.00 |
| Pb98 | 3.81 | −2.20 0.84 −3.00 | 0.11 | 0.00 |
| Mn86 | 4.86 | −3.86 −2.09 −2.08 | 0.03 | 3.39 |

VASP's levels round the last filled one were these, in eV.

```
 spin component 1
 k-point     1 :       0.2300    0.2700   -0.3750
  band No.  band energies     occupation
    379      -0.4318      1.00000
    380      -0.4093      1.00000
    381      -0.3894      1.00000
    382      -0.3660      1.00000
    383      -0.3243      1.00000
    384       1.0138      0.60586
    385       1.0214      0.39414
    386       2.2608      0.00000
    387       2.3517      0.00000
    388       2.6091      0.00000
    389       2.6293      0.00000
    390       2.8072      0.00000
 spin component 2
 k-point     1 :       0.2300    0.2700   -0.3750
  band No.  band energies     occupation
    372      -0.4764      1.00000
    373      -0.4356      1.00000
    374      -0.4126      1.00000
    375      -0.3953      1.00000
    376      -0.3731      1.00000
    377      -0.3262      1.00000
    378       2.5927      0.00000
    379       2.5962      0.00000
    380       2.7988      0.00000
    381       2.9691      0.00000
    382       2.9791      0.00000
    383       3.0052      0.00000
```

The mean potential at the atoms differs from the perfect cell's so that −0.022 eV is added to each, and the perfect cell's highest filled level, −0.242 eV, is taken away. The shares are from VASP's projections on the atoms.

| Spin | Band | Level (eV) | Filling | Atoms spanned | Largest shares |
|---|---|---|---|---|---|
| up | 384 | 1.23 | 0.61 | 3.5 | Mn87 50%, F44 11%, Mn86 11% |
| up | 385 | 1.24 | 0.39 | 3.5 | Mn86 50%, Mn87 11%, F8 11% |
| down | 377 | −0.11 | 1.00 | 6.6 | Pt92 35%, Pt90 12%, F37 7% |
| down | 378 | 2.81 | 0.00 | 4.6 | Pt91 42%, Pt90 16%, F39 7% |

Some of these orbitals are only partly filled, so a further distortion or another spin state could lower the energy.

VASP's potentials at the atoms were these, in eV.

```
       1 -61.9694       2 -61.9257       3 -82.9514       4 -82.5220       5 -82.9448
       6 -82.6409       7 -84.9100       8 -81.9966       9 -84.8579      10 -81.8215
      11 -82.5805      12 -82.5405      13 -82.3485      14 -83.7385      15 -82.6662
      16 -81.2926      17 -81.3298      18 -81.1518      19 -82.5447      20 -82.8928
      21 -82.8893      22 -82.4942      23 -81.9432      24 -82.1750      25 -82.0173
      26 -82.0998      27 -82.4251      28 -81.9391      29 -81.9522      30 -82.1340
      31 -82.2369      32 -84.8411      33 -82.0496      34 -84.8442      35 -82.2376
      36 -82.5057      37 -82.1717      38 -82.9729      39 -82.8334      40 -82.5803
      41 -82.8975      42 -82.7125      43 -84.8875      44 -81.9089      45 -84.8054
      46 -81.8737      47 -82.4335      48 -82.6247      49 -82.8139      50 -83.7986
      51 -82.7014      52 -81.2788      53 -81.2557      54 -81.2721      55 -82.5503
      56 -82.9205      57 -82.8468      58 -82.5011      59 -81.8733      60 -82.2324
      61 -81.9963      62 -82.0488      63 -82.5688      64 -81.9931      65 -81.9283
      66 -82.3183      67 -82.3227      68 -84.9061      69 -82.0017      70 -84.8153
      71 -82.6501      72 -82.3788      73 -81.7904      74 -82.8633      75 -51.1519
      76 -50.6378      77 -50.5033      78 -50.6065      79 -51.2262      80 -50.7491
      81 -50.4902      82 -50.5458      83 -91.5786      84 -91.5373      85 -91.5973
      86 -80.3359      87 -80.4297      88 -65.1390      89 -65.2196      90 -80.1356
      91 -80.1101      92 -80.0720      93-101.3989      94-101.0801      95-101.6433
      96-101.2273      97-101.4818      98-101.0367      99-101.5750     100-101.2693
```

The point-charge model gives +0.195 eV for the images. Beyond 5.07 Å the 57 far atoms' potentials differ from the model's by −0.048 V, with a scatter of 0.167 V. So E_corr = 0.195 − (−1)(−0.048) = +0.147 eV.

E_defect − E_perfect = −1180.7205 − (−1215.3589) = 34.638 eV.

With the second sampling of k the same atoms gave this.

```
   1 F= -.11806430E+04 E0= -.11806376E+04  d E =-.107932E-01  mag=     7.0000
```

There the difference is −1180.6376 − (−1215.2737) = 34.636 eV. The error bar is √(0.002² + 0.167² + 0.017²), which is rounded to 0.17 eV.

Against the pure elements, with E_F = 0, E_f = 34.638 + (0.147) − (−8.703) + (−51.349) + (−1)(−0.234) = −7.63 ± 0.17 eV. It becomes −7.63 − (−11.27) + (−1.68) = 1.96 eV when fixed by the rival phases.

##### Its transition levels

Its lowest states cross where E_F = (−7.63 − (−9.46))/1 = 1.84 eV, from 0 to −1.

#### The Si-on-Pb antisite, on site Pb2

##### Charge +2

VASP printed this energy after each step of the relaxation, in eV, and then these last iterations.

```
   1 F= -.11634358E+04 E0= -.11634321E+04  d E =-.732816E-02  mag=     3.9992
   1 F= -.11647353E+04 E0= -.11647307E+04  d E =-.116474E+04  mag=     4.0001
   2 F= -.11653349E+04 E0= -.11653316E+04  d E =-.116533E+04  mag=     6.0023
   3 F= -.11667948E+04 E0= -.11667911E+04  d E =-.116679E+04  mag=     6.0011
   4 F= -.11671336E+04 E0= -.11671302E+04  d E =-.116713E+04  mag=     6.0017
   5 F= -.11681935E+04 E0= -.11681930E+04  d E =-.116819E+04  mag=     6.0019
   6 F= -.11694204E+04 E0= -.11694204E+04  d E =-.116942E+04  mag=     6.0346
   7 F= -.11693945E+04 E0= -.11693945E+04  d E =-.116939E+04  mag=     5.9898
   8 F= -.11701604E+04 E0= -.11701604E+04  d E =-.117016E+04  mag=     6.0354
   9 F= -.11709867E+04 E0= -.11709867E+04  d E =-.117099E+04  mag=     6.0146
  10 F= -.11713460E+04 E0= -.11713460E+04  d E =-.117135E+04  mag=     5.9809
  11 F= -.11711531E+04 E0= -.11711531E+04  d E =-.117115E+04  mag=     5.9991
  12 F= -.11718659E+04 E0= -.11718659E+04  d E =-.117187E+04  mag=     6.0009
  13 F= -.11720313E+04 E0= -.11720313E+04  d E =-.117203E+04  mag=     5.9996
  14 F= -.11722775E+04 E0= -.11722775E+04  d E =-.117228E+04  mag=     6.0000
  15 F= -.11723384E+04 E0= -.11723384E+04  d E =-.117234E+04  mag=     6.0002
  16 F= -.11723879E+04 E0= -.11723879E+04  d E =-.117239E+04  mag=     5.9992
  17 F= -.11724173E+04 E0= -.11724173E+04  d E =-.117242E+04  mag=     6.0003
  18 F= -.11724386E+04 E0= -.11724386E+04  d E =-.117244E+04  mag=     5.9998
  19 F= -.11724505E+04 E0= -.11724505E+04  d E =-.117245E+04  mag=     5.9999
  20 F= -.11724596E+04 E0= -.11724596E+04  d E =-.117246E+04  mag=     6.0000
  21 F= -.11724664E+04 E0= -.11724664E+04  d E =-.117247E+04  mag=     5.9999
  22 F= -.11724694E+04 E0= -.11724694E+04  d E =-.117247E+04  mag=     6.0002
  23 F= -.11724725E+04 E0= -.11724725E+04  d E =-.117247E+04  mag=     5.9998
  24 F= -.11724755E+04 E0= -.11724755E+04  d E =-.117248E+04  mag=     5.9999
  25 F= -.11724777E+04 E0= -.11724777E+04  d E =-.117248E+04  mag=     5.9998
  26 F= -.11724803E+04 E0= -.11724803E+04  d E =-.117248E+04  mag=     5.9999
  27 F= -.11724773E+04 E0= -.11724773E+04  d E =-.117248E+04  mag=     5.9997
  28 F= -.11724864E+04 E0= -.11724864E+04  d E =-.117249E+04  mag=     6.0000
  29 F= -.11724888E+04 E0= -.11724888E+04  d E =-.117249E+04  mag=     6.0002
  30 F= -.11724851E+04 E0= -.11724851E+04  d E =-.117249E+04  mag=     6.0000
  31 F= -.11724939E+04 E0= -.11724939E+04  d E =-.117249E+04  mag=     6.0000
  32 F= -.11724955E+04 E0= -.11724955E+04  d E =-.117250E+04  mag=     6.0000
  33 F= -.11725020E+04 E0= -.11725020E+04  d E =-.117250E+04  mag=     5.9999
  34 F= -.11725256E+04 E0= -.11725256E+04  d E =-.117253E+04  mag=     6.0002
  35 F= -.11725851E+04 E0= -.11725851E+04  d E =-.117259E+04  mag=     6.0001
  36 F= -.11722476E+04 E0= -.11722476E+04  d E =-.117225E+04  mag=     6.0000
  37 F= -.11726412E+04 E0= -.11726412E+04  d E =-.117264E+04  mag=     6.0000
  38 F= -.11727012E+04 E0= -.11727012E+04  d E =-.117270E+04  mag=     6.0000
  39 F= -.11727490E+04 E0= -.11727490E+04  d E =-.117275E+04  mag=     6.0000
  40 F= -.11727933E+04 E0= -.11727933E+04  d E =-.117279E+04  mag=     6.0000
  41 F= -.11728173E+04 E0= -.11728173E+04  d E =-.117282E+04  mag=     6.0000
  42 F= -.11728396E+04 E0= -.11728396E+04  d E =-.117284E+04  mag=     6.0000
  43 F= -.11728540E+04 E0= -.11728540E+04  d E =-.117285E+04  mag=     6.0000
  44 F= -.11728624E+04 E0= -.11728624E+04  d E =-.117286E+04  mag=     6.0000
  45 F= -.11728671E+04 E0= -.11728671E+04  d E =-.117287E+04  mag=     6.0000
  46 F= -.11728719E+04 E0= -.11728719E+04  d E =-.117287E+04  mag=     6.0000
  47 F= -.11728745E+04 E0= -.11728745E+04  d E =-.117287E+04  mag=     6.0000
   1 F= -.11728771E+04 E0= -.11728771E+04  d E =-.658508E-12  mag=     6.0000
   1 F= -.11728747E+04 E0= -.11728747E+04  d E =-.222832E-17  mag=     6.0000
   1 F= -.11728843E+04 E0= -.11728843E+04  d E =-.294800E-61  mag=     6.0000

       N       E                     dE             d eps       ncg     rms          rms(c)
...
DAV:   6    -0.117290438427E+04    0.12952E-01   -0.70727E-02  2208   0.624E-01    0.982E-01
DAV:   7    -0.117289366187E+04    0.10722E-01   -0.24999E-02  1728   0.424E-01    0.579E-01
DAV:   8    -0.117288974235E+04    0.39195E-02   -0.97522E-03  2184   0.317E-01    0.311E-01
DAV:   9    -0.117288476906E+04    0.49733E-02   -0.79416E-03  2040   0.522E-01    0.156E-01
DAV:  10    -0.117288431084E+04    0.45822E-03   -0.79228E-03  1992   0.267E-01    0.132E-01
DAV:  11    -0.117288425092E+04    0.59925E-04   -0.99831E-04  1456   0.885E-02
   1 F= -.11728843E+04 E0= -.11728843E+04  d E =-.294800E-61  mag=     6.0000

  free  energy   TOTEN  =     -1172.88425092 eV
  energy  without entropy=    -1172.88425092  energy(sigma->0) =    -1172.88425092
```

At this charge every ion could keep its nominal one. It started from the perfect crystal's positions, slightly shaken. In 51 steps F fell by 9.45 eV, E0 ended at −1172.8843 eV, and the largest force ended at 0.123 eV/Å. The cell's moment is 6.00 μB, against 6.00 without the defect. The relaxation and the second sampling of k took 123 min of wall time on 16 CPU cores.

Its atoms are C 1 to 2, F 3 to 74, Na 75 to 82, Si 83 to 85, Mn 86 to 87, Se 88 to 89, Pt 90 to 93 and Pb 94 to 100. These are the relaxed atoms nearest to the defect, and any others that moved far, with the moments that VASP found in their spheres.

| Atom | From the defect (Å) | Offset x, y, z (Å) | Moved (Å) | Moment (μB) |
|---|---|---|---|---|
| Si84 (the defect's) | 0.00 | 0.00 0.00 0.00 | 0.87 | 0.00 |
| F36 | 1.60 | −0.13 1.59 −0.20 | 1.42 | 0.00 |
| F18 | 1.64 | −0.67 −0.38 −1.45 | 0.35 | 0.00 |
| F41 | 1.75 | 1.58 −0.10 −0.74 | 0.46 | 0.00 |
| F11 | 1.76 | 0.70 0.26 1.59 | 1.52 | 0.00 |
| F31 | 1.76 | −1.55 −0.24 0.79 | 0.80 | 0.00 |
| F10 | 1.77 | 0.18 −1.72 0.40 | 0.48 | −0.01 |
| Mn87 | 2.94 | −1.54 −2.17 1.24 | 0.24 | 2.90 |
| F62 | 3.31 | −2.19 −2.45 −0.41 | 0.14 | 0.02 |
| F4 | 3.47 | −2.37 2.13 1.38 | 0.42 | 0.00 |
| F69 | 3.47 | −1.00 −1.69 2.87 | 0.51 | 0.03 |
| F71 | 3.48 | 3.16 −0.55 1.35 | 0.74 | 0.00 |
| Pt92 | 3.51 | 2.29 −0.94 −2.50 | 0.24 | 0.00 |
| F22 | 3.55 | −0.12 2.75 2.23 | 0.40 | 0.00 |
| Pt93 | 3.66 | 2.10 −0.39 2.97 | 0.65 | 0.00 |
| F50 | 3.71 | 1.74 2.62 −1.96 | 0.46 | 0.00 |
| Na77 | 3.91 | 2.64 −2.78 0.77 | 0.53 | 0.00 |
| F37 | 3.92 | 1.66 −2.26 2.73 | 0.66 | 0.00 |
| Pb100 | 4.05 | −1.77 −2.16 −2.94 | 0.46 | 0.00 |
| F25 | 4.12 | 1.84 0.56 −3.65 | 0.48 | 0.00 |
| F45 | 4.14 | −1.02 2.57 −3.09 | 0.31 | 0.00 |
| Na79 | 4.34 | 4.26 0.81 −0.04 | 0.40 | 0.00 |
| F44 | 4.41 | −3.18 −2.41 1.87 | 0.35 | 0.00 |
| F56 | 4.46 | 3.93 0.00 −2.10 | 0.32 | 0.00 |

These pairs are much closer than any of their kind in the perfect crystal: Si–Mn at 2.94 Å.

VASP's levels round the last filled one were these, in eV.

```
 spin component 1
 k-point     1 :       0.2300    0.2700   -0.3750
  band No.  band energies     occupation
    375      -0.4337      1.00000
    376      -0.3590      1.00000
    377      -0.3164      1.00000
    378      -0.2814      1.00000
    379      -0.2061      1.00000
    380      -0.1832      1.00000
    381       0.7878      0.00000
    382       1.4706      0.00000
    383       1.8112      0.00000
    384       1.8158      0.00000
    385       1.9318      0.00000
    386       2.0427      0.00000
 spin component 2
 k-point     1 :       0.2300    0.2700   -0.3750
  band No.  band energies     occupation
    369      -0.4342      1.00000
    370      -0.3594      1.00000
    371      -0.3170      1.00000
    372      -0.2834      1.00000
    373      -0.2114      1.00000
    374      -0.1850      1.00000
    375       1.8043      0.00000
    376       2.0348      0.00000
    377       2.2909      0.00000
    378       2.4446      0.00000
    379       2.5211      0.00000
    380       2.6261      0.00000
```

The mean potential at the atoms differs from the perfect cell's so that +0.184 eV is added to each, and the perfect cell's highest filled level, −0.242 eV, is taken away. The shares are from VASP's projections on the atoms.

| Spin | Band | Level (eV) | Filling | Atoms spanned | Largest shares |
|---|---|---|---|---|---|
| up | 377 | 0.11 | 1.00 | 3.3 | Pt90 51%, F61 12%, F64 11% |
| up | 378 | 0.14 | 1.00 | 3.3 | Pt91 52%, F30 10%, F73 8% |
| up | 379 | 0.22 | 1.00 | 4 | Pt91 47%, F47 9%, F13 7% |
| up | 380 | 0.24 | 1.00 | 3.1 | Pt91 54%, F30 9%, F47 8% |
| up | 381 | 1.21 | 0.00 | 2.1 | Mn87 67%, F59 11%, F44 11% |
| up | 382 | 1.90 | 0.00 | 2.3 | Mn87 63%, F69 12%, F62 11% |
| down | 371 | 0.11 | 1.00 | 3.2 | Pt90 52%, F61 13%, F64 12% |
| down | 372 | 0.14 | 1.00 | 3.2 | Pt91 53%, F30 10%, F73 8% |
| down | 373 | 0.21 | 1.00 | 3.9 | Pt91 48%, F47 9%, F13 7% |
| down | 374 | 0.24 | 1.00 | 3.1 | Pt91 54%, F30 9%, F47 8% |
| down | 375 | 2.23 | 0.00 | 2.4 | Pt92 62%, F39 15%, F41 7% |

VASP's potentials at the atoms were these, in eV.

```
       1 -61.9181       2 -61.7291       3 -82.9999       4 -81.7542       5 -82.8588
       6 -82.4451       7 -84.8742       8 -82.5986       9 -84.8120      10 -84.3920
      11 -84.2394      12 -82.4832      13 -82.4188      14 -83.7180      15 -82.8082
      16 -81.2426      17 -81.2056      18 -83.1139      19 -82.2715      20 -82.5598
      21 -82.7867      22 -81.7918      23 -82.5539      24 -82.0426      25 -81.8845
      26 -82.4638      27 -82.4118      28 -82.1786      29 -81.7416      30 -82.0127
      31 -84.2992      32 -84.7219      33 -82.2002      34 -84.8625      35 -82.4040
      36 -82.8962      37 -81.9586      38 -83.0530      39 -83.5441      40 -82.4894
      41 -84.6216      42 -82.5767      43 -84.6387      44 -83.3105      45 -84.6790
      46 -82.5210      47 -82.3338      48 -84.4764      49 -83.1972      50 -84.4216
      51 -83.2345      52 -81.6410      53 -81.1425      54 -81.3543      55 -82.3778
      56 -83.1119      57 -82.9934      58 -82.3689      59 -83.1759      60 -82.1043
      61 -81.9741      62 -82.7867      63 -82.2638      64 -81.9894      65 -81.8434
      66 -82.0868      67 -82.5930      68 -84.8831      69 -82.6216      70 -84.6467
      71 -82.4410      72 -82.4471      73 -82.2996      74 -82.8336      75 -50.9192
      76 -50.7900      77 -50.4396      78 -50.4015      79 -50.9079      80 -50.7683
      81 -50.6289      82 -50.3536      83 -91.1504      84 -93.0424      85 -91.4345
      86 -81.6499      87 -82.2641      88 -65.0919      89 -65.9374      90 -80.0256
      91 -79.8508      92 -80.5167      93 -80.2446      94-101.5062      95-101.4265
      96-101.7313      97-101.4567      98-101.0464      99-101.5129     100-101.4913
```

F48, 5.7 Å away, lies 1.8 V from the far atoms' median. So the alignment leaves out F48.

The point-charge model gives +0.781 eV for the images. Beyond 5.07 Å the 57 remaining far atoms' potentials differ from the model's by +0.196 V, with a scatter of 0.196 V. So E_corr = 0.781 − (+2)(0.196) = +0.389 eV.

E_defect − E_perfect = −1172.8843 − (−1215.3589) = 42.475 eV.

With the second sampling of k the same atoms gave this.

```
   1 F= -.11728050E+04 E0= -.11728050E+04  d E =-.266156E-16  mag=     6.0000
```

There the difference is −1172.8050 − (−1215.2737) = 42.469 eV. The error bar is √(0.006² + 0.393² + 0.010²), which is rounded to 0.40 eV.

Against the pure elements, with E_F = 0, E_f = 42.475 + (0.389) − (−8.703) + (−55.900) + (+2)(−0.234) = −4.80 ± 0.40 eV. It becomes −4.80 − (−11.27) + (−4.56) = 1.90 eV when fixed by the rival phases.

##### Charge +1

VASP printed this energy after each step of the relaxation, in eV, and then these last iterations.

```
   1 F= -.11630462E+04 E0= -.11630430E+04  d E =-.647382E-02  mag=     4.9998
   1 F= -.11650430E+04 E0= -.11650382E+04  d E =-.116504E+04  mag=     5.0030
   2 F= -.11653764E+04 E0= -.11653764E+04  d E =-.116538E+04  mag=     4.9990
   3 F= -.11670040E+04 E0= -.11670040E+04  d E =-.116700E+04  mag=     5.0026
   4 F= -.11677120E+04 E0= -.11677120E+04  d E =-.116771E+04  mag=     4.9997
   5 F= -.11680935E+04 E0= -.11680935E+04  d E =-.116809E+04  mag=     4.9985
   6 F= -.11682870E+04 E0= -.11682870E+04  d E =-.116829E+04  mag=     5.0008
   7 F= -.11686622E+04 E0= -.11686622E+04  d E =-.116866E+04  mag=     5.0018
   8 F= -.11688651E+04 E0= -.11688651E+04  d E =-.116887E+04  mag=     4.9993
   9 F= -.11691162E+04 E0= -.11691119E+04  d E =-.116912E+04  mag=     5.4849
  10 F= -.11688800E+04 E0= -.11688744E+04  d E =-.116888E+04  mag=     5.9479
  11 F= -.11694784E+04 E0= -.11694729E+04  d E =-.116948E+04  mag=     5.9063
  12 F= -.11696764E+04 E0= -.11696708E+04  d E =-.116968E+04  mag=     5.9369
  13 F= -.11695933E+04 E0= -.11695877E+04  d E =-.116959E+04  mag=     6.1244
  14 F= -.11699428E+04 E0= -.11699372E+04  d E =-.116994E+04  mag=     6.0054
  15 F= -.11704274E+04 E0= -.11704221E+04  d E =-.117043E+04  mag=     6.2648
  16 F= -.11711426E+04 E0= -.11711426E+04  d E =-.117114E+04  mag=     6.7511
  17 F= -.11715592E+04 E0= -.11715592E+04  d E =-.117156E+04  mag=     7.3271
  18 F= -.11706960E+04 E0= -.11706960E+04  d E =-.117070E+04  mag=     7.0000
  19 F= -.11720009E+04 E0= -.11720009E+04  d E =-.117200E+04  mag=     6.9997
  20 F= -.11722382E+04 E0= -.11722382E+04  d E =-.117224E+04  mag=     6.9998
  21 F= -.11724556E+04 E0= -.11724556E+04  d E =-.117246E+04  mag=     7.0003
  22 F= -.11725649E+04 E0= -.11725649E+04  d E =-.117256E+04  mag=     7.0003
  23 F= -.11726458E+04 E0= -.11726458E+04  d E =-.117265E+04  mag=     7.0004
  24 F= -.11726636E+04 E0= -.11726636E+04  d E =-.117266E+04  mag=     6.9998
  25 F= -.11726809E+04 E0= -.11726809E+04  d E =-.117268E+04  mag=     6.9997
  26 F= -.11726891E+04 E0= -.11726891E+04  d E =-.117269E+04  mag=     6.9995
  27 F= -.11726972E+04 E0= -.11726972E+04  d E =-.117270E+04  mag=     7.0008
  28 F= -.11727043E+04 E0= -.11727043E+04  d E =-.117270E+04  mag=     6.9997
  29 F= -.11727079E+04 E0= -.11727079E+04  d E =-.117271E+04  mag=     7.0002
  30 F= -.11727116E+04 E0= -.11727116E+04  d E =-.117271E+04  mag=     7.0000
  31 F= -.11727132E+04 E0= -.11727132E+04  d E =-.117271E+04  mag=     6.9999
  32 F= -.11727126E+04 E0= -.11727126E+04  d E =-.117271E+04  mag=     7.0001
   1 F= -.11727146E+04 E0= -.11727146E+04  d E =-.304138E-38  mag=     7.0000

       N       E                     dE             d eps       ncg     rms          rms(c)
...
DAV:   4    -0.117270941294E+04    0.76945E-01   -0.22517E-01  1656   0.152E+00    0.353E-01
DAV:   5    -0.117271633844E+04   -0.69255E-02   -0.75166E-02  1688   0.603E-01    0.395E-01
DAV:   6    -0.117271548926E+04    0.84918E-03   -0.78966E-03  2096   0.216E-01    0.271E-01
DAV:   7    -0.117271505165E+04    0.43761E-03   -0.13461E-03  1480   0.111E-01    0.183E-01
DAV:   8    -0.117271469699E+04    0.35465E-03   -0.15524E-03  1512   0.161E-01    0.663E-02
DAV:   9    -0.117271456590E+04    0.13110E-03   -0.49440E-04   936   0.100E-01
   1 F= -.11727146E+04 E0= -.11727146E+04  d E =-.304138E-38  mag=     7.0000

  free  energy   TOTEN  =     -1172.71456590 eV
  energy  without entropy=    -1172.71456590  energy(sigma->0) =    -1172.71456590
```

It has 1 electron more than the nominal charges would give. It started from the perfect crystal's positions, with the bonds round one or two ions bent to hold the extra charge, slightly shaken. In 34 steps F fell by 9.67 eV, E0 ended at −1172.7146 eV, and the largest force ended at 0.077 eV/Å. The cell's moment is 7.00 μB, against 6.00 without the defect. The relaxation and the second sampling of k took 126 min of wall time on 16 CPU cores.

Its atoms are C 1 to 2, F 3 to 74, Na 75 to 82, Si 83 to 85, Mn 86 to 87, Se 88 to 89, Pt 90 to 93 and Pb 94 to 100. These are the relaxed atoms nearest to the defect, and any others that moved far, with the moments that VASP found in their spheres.

| Atom | From the defect (Å) | Offset x, y, z (Å) | Moved (Å) | Moment (μB) |
|---|---|---|---|---|
| Si84 (the defect's) | 0.00 | 0.00 0.00 0.00 | 1.01 | 0.00 |
| F36 | 1.58 | 0.22 1.52 0.37 | 1.66 | 0.00 |
| F18 | 1.59 | −0.69 −0.15 −1.43 | 0.27 | 0.00 |
| F10 | 1.63 | 0.50 −1.41 0.64 | 0.74 | 0.01 |
| F31 | 1.69 | −1.42 −0.19 0.88 | 0.97 | 0.01 |
| F41 | 1.78 | 1.60 0.06 −0.79 | 0.34 | 0.00 |
| F11 | 2.95 | 0.51 0.33 2.89 | 0.43 | 0.00 |
| Mn87 | 3.13 | −1.56 −2.26 1.50 | 0.17 | 3.79 |
| F62 | 3.16 | −2.00 −2.43 −0.27 | 0.29 | 0.00 |
| F71 | 3.41 | 2.89 −0.26 1.80 | 0.26 | 0.00 |
| F4 | 3.45 | −2.21 2.17 1.52 | 0.26 | 0.00 |
| Pt92 | 3.48 | 2.40 −0.96 −2.33 | 0.18 | 0.00 |
| F57 | 3.58 | 0.79 −1.95 −2.90 | 0.20 | 0.00 |
| F50 | 3.66 | 1.86 2.66 −1.69 | 0.38 | 0.00 |
| F51 | 3.93 | 2.74 2.76 0.54 | 0.34 | 0.00 |
| F45 | 3.93 | −0.94 2.57 −2.83 | 0.36 | 0.00 |
| Pb100 | 3.96 | −1.71 −2.22 −2.79 | 0.54 | 0.00 |
| F59 | 4.28 | −0.80 −3.92 1.51 | 0.41 | 0.04 |
| F37 | 4.29 | 1.72 −2.14 3.30 | 0.33 | 0.00 |
| Na79 | 4.30 | 4.23 0.74 0.30 | 0.35 | 0.00 |
| F38 | 5.22 | 0.86 4.82 −1.82 | 0.36 | 0.00 |
| F63 | 5.57 | 1.34 −0.32 5.40 | 0.45 | 0.00 |
| F54 | 6.56 | 6.49 0.06 −0.99 | 0.38 | 0.00 |

These pairs are much closer than any of their kind in the perfect crystal: Si–Mn at 3.13 Å.

VASP's levels round the last filled one were these, in eV.

```
 spin component 1
 k-point     1 :       0.2300    0.2700   -0.3750
  band No.  band energies     occupation
    376      -0.3402      1.00000
    377      -0.3214      1.00000
    378      -0.2946      1.00000
    379      -0.2652      1.00000
    380      -0.2317      1.00000
    381      -0.1360      1.00000
    382       1.8016      0.00000
    383       1.9257      0.00000
    384       1.9558      0.00000
    385       2.0954      0.00000
    386       2.6283      0.00000
    387       2.8201      0.00000
 spin component 2
 k-point     1 :       0.2300    0.2700   -0.3750
  band No.  band energies     occupation
    369      -0.3466      1.00000
    370      -0.3271      1.00000
    371      -0.2989      1.00000
    372      -0.2672      1.00000
    373      -0.2371      1.00000
    374      -0.1371      1.00000
    375       2.0739      0.00000
    376       2.6064      0.00000
    377       2.8162      0.00000
    378       2.8981      0.00000
    379       2.9300      0.00000
    380       2.9676      0.00000
```

The mean potential at the atoms differs from the perfect cell's so that +0.119 eV is added to each, and the perfect cell's highest filled level, −0.242 eV, is taken away. The shares are from VASP's projections on the atoms.

| Spin | Band | Level (eV) | Filling | Atoms spanned | Largest shares |
|---|---|---|---|---|---|
| up | 380 | 0.13 | 1.00 | 3.6 | Pt91 50%, F73 10%, F30 9% |
| up | 381 | 0.23 | 1.00 | 3 | Pt93 55%, F37 13%, F11 11% |
| up | 382 | 2.16 | 0.00 | 2.2 | Mn86 66%, F23 8%, F67 8% |
| down | 373 | 0.12 | 1.00 | 3.5 | Pt91 50%, F73 9%, F30 9% |
| down | 374 | 0.22 | 1.00 | 2.9 | Pt93 55%, F37 13%, F11 11% |
| down | 375 | 2.44 | 0.00 | 2.3 | Pt92 64%, F39 14%, F41 8% |

VASP's potentials at the atoms were these, in eV.

```
       1 -61.9292       2 -61.8552       3 -83.0887       4 -81.8372       5 -82.9475
       6 -82.4476       7 -84.8677       8 -82.5881       9 -84.8255      10 -84.4080
      11 -82.1308      12 -82.5961      13 -82.5265      14 -83.7418      15 -82.8123
      16 -81.2416      17 -81.1333      18 -83.9457      19 -82.3638      20 -82.5730
      21 -82.8184      22 -81.8263      23 -82.6273      24 -81.9873      25 -81.9845
      26 -82.4762      27 -82.4423      28 -82.0501      29 -81.6876      30 -82.1041
      31 -83.9872      32 -84.8519      33 -82.3472      34 -84.8672      35 -82.5514
      36 -83.6936      37 -81.9055      38 -83.1440      39 -83.2945      40 -82.5945
      41 -84.5758      42 -82.5596      43 -84.7774      44 -81.8049      45 -84.8127
      46 -82.5618      47 -82.4523      48 -84.6140      49 -82.5953      50 -84.4900
      51 -83.2642      52 -81.4888      53 -81.2119      54 -81.2858      55 -82.4594
      56 -83.0448      57 -82.8829      58 -82.4556      59 -81.5577      60 -82.1501
      61 -82.0136      62 -82.2820      63 -82.5648      64 -81.9943      65 -81.8597
      66 -82.1337      67 -82.6513      68 -84.8840      69 -82.0918      70 -84.7110
      71 -82.3459      72 -82.4138      73 -82.2528      74 -82.8855      75 -51.0678
      76 -50.6535      77 -50.4740      78 -50.3331      79 -51.1147      80 -50.6504
      81 -50.5004      82 -50.3811      83 -91.1593      84 -93.0801      85 -91.5009
      86 -81.6864      87 -79.8405      88 -65.1521      89 -66.0454      90 -80.0805
      91 -79.9276      92 -80.4266      93 -79.8356      94-101.4430      95-101.5138
      96-101.4363      97-101.3169      98-101.1404      99-101.4474     100-101.5158
```

F48, 5.7 Å away, lies 2.0 V from the far atoms' median. So the alignment leaves out F48.

The point-charge model gives +0.195 eV for the images. Beyond 5.07 Å the 59 remaining far atoms' potentials differ from the model's by +0.126 V, with a scatter of 0.135 V. So E_corr = 0.195 − (+1)(0.126) = +0.069 eV.

E_defect − E_perfect = −1172.7146 − (−1215.3589) = 42.644 eV.

With the second sampling of k the same atoms gave this.

```
   1 F= -.11726340E+04 E0= -.11726340E+04  d E =-.105852E-46  mag=     6.9999
```

There the difference is −1172.6340 − (−1215.2737) = 42.640 eV. The error bar is √(0.005² + 0.135² + 0.002²), which is rounded to 0.14 eV.

Against the pure elements, with E_F = 0, E_f = 42.644 + (0.069) − (−8.703) + (−55.900) + (+1)(−0.234) = −4.72 ± 0.14 eV. It becomes −4.72 − (−11.27) + (−4.56) = 1.99 eV when fixed by the rival phases.

##### Charge 0

VASP printed this energy after each step of the relaxation, in eV, and then these last iterations.

```
   1 F= -.11702575E+04 E0= -.11702574E+04  d E =-.122745E-03  mag=     8.0000
   1 F= -.11712310E+04 E0= -.11712310E+04  d E =-.117123E+04  mag=     8.0000
   2 F= -.11714526E+04 E0= -.11714526E+04  d E =-.117145E+04  mag=     8.0000
   3 F= -.11715997E+04 E0= -.11715997E+04  d E =-.117160E+04  mag=     8.0000
   4 F= -.11716582E+04 E0= -.11716582E+04  d E =-.117166E+04  mag=     8.0000
   5 F= -.11716944E+04 E0= -.11716944E+04  d E =-.117169E+04  mag=     8.0000
   6 F= -.11717455E+04 E0= -.11717455E+04  d E =-.117175E+04  mag=     8.0000
   7 F= -.11717557E+04 E0= -.11717557E+04  d E =-.117176E+04  mag=     8.0000
   8 F= -.11717795E+04 E0= -.11717795E+04  d E =-.117178E+04  mag=     8.0000
   9 F= -.11717948E+04 E0= -.11717948E+04  d E =-.117179E+04  mag=     8.0000
  10 F= -.11718083E+04 E0= -.11718083E+04  d E =-.117181E+04  mag=     8.0000
  11 F= -.11718213E+04 E0= -.11718213E+04  d E =-.117182E+04  mag=     8.0000
  12 F= -.11718238E+04 E0= -.11718238E+04  d E =-.117182E+04  mag=     8.0000
  13 F= -.11718329E+04 E0= -.11718329E+04  d E =-.117183E+04  mag=     8.0000
  14 F= -.11718376E+04 E0= -.11718376E+04  d E =-.117184E+04  mag=     8.0000
  15 F= -.11718422E+04 E0= -.11718422E+04  d E =-.117184E+04  mag=     8.0000
  16 F= -.11718358E+04 E0= -.11718358E+04  d E =-.117184E+04  mag=     8.0000
  17 F= -.11718496E+04 E0= -.11718496E+04  d E =-.117185E+04  mag=     8.0000
  18 F= -.11718431E+04 E0= -.11718431E+04  d E =-.117184E+04  mag=     8.0000
  19 F= -.11718530E+04 E0= -.11718530E+04  d E =-.117185E+04  mag=     8.0000
  20 F= -.11718112E+04 E0= -.11718112E+04  d E =-.117181E+04  mag=     8.0000
  21 F= -.11718584E+04 E0= -.11718584E+04  d E =-.117186E+04  mag=     8.0000
  22 F= -.11718583E+04 E0= -.11718583E+04  d E =-.117186E+04  mag=     8.0000
  23 F= -.11718608E+04 E0= -.11718608E+04  d E =-.117186E+04  mag=     8.0000
  24 F= -.11716267E+04 E0= -.11716267E+04  d E =-.117163E+04  mag=     8.0000
  25 F= -.11718616E+04 E0= -.11718616E+04  d E =-.117186E+04  mag=     8.0000
  26 F= -.11718640E+04 E0= -.11718640E+04  d E =-.117186E+04  mag=     8.0000
  27 F= -.11712806E+04 E0= -.11712806E+04  d E =-.117128E+04  mag=     8.0000
  28 F= -.11718303E+04 E0= -.11718303E+04  d E =-.117183E+04  mag=     8.0000
   1 F= -.11718666E+04 E0= -.11718666E+04  d E =-.298086E-17  mag=     8.0000
   1 F= -.11718723E+04 E0= -.11718723E+04  d E =-.483738E-21  mag=     8.0000
   1 F= -.11718751E+04 E0= -.11718751E+04  d E =-.407194E-24  mag=     8.0000
   1 F= -.11718798E+04 E0= -.11718798E+04  d E =-.132042E-24  mag=     8.0000

       N       E                     dE             d eps       ncg     rms          rms(c)
DAV:   1    -0.117187976102E+04   -0.11719E+04   -0.68513E-05   832   0.198E-02    0.112E-02
DAV:   2    -0.117187976052E+04    0.49578E-06   -0.15986E-05   808   0.123E-02    0.975E-03
DAV:   3    -0.117187976212E+04   -0.15999E-05   -0.59100E-06   808   0.682E-03
   1 F= -.11718798E+04 E0= -.11718798E+04  d E =-.132042E-24  mag=     8.0000

  free  energy   TOTEN  =     -1171.87976212 eV
  energy  without entropy=    -1171.87976212  energy(sigma->0) =    -1171.87976212
```

It has 2 electrons more than the nominal charges would give. It started from PET-MAD's structure, with the bonds round one or two ions bent to hold the extra charge, slightly shaken. In 33 steps F fell by 1.62 eV, E0 ended at −1171.8798 eV, and the largest force ended at 0.079 eV/Å. The cell's moment is 8.00 μB, against 6.00 without the defect. The relaxation and the second sampling of k took 141 min of wall time on 16 CPU cores.

Its atoms are C 1 to 2, F 3 to 74, Na 75 to 82, Si 83 to 85, Mn 86 to 87, Se 88 to 89, Pt 90 to 93 and Pb 94 to 100. These are the relaxed atoms nearest to the defect, and any others that moved far, with the moments that VASP found in their spheres.

| Atom | From the defect (Å) | Offset x, y, z (Å) | Moved (Å) | Moment (μB) |
|---|---|---|---|---|
| Si84 (the defect's) | 0.00 | 0.00 0.00 0.00 | 1.02 | 0.00 |
| F36 | 1.57 | 0.24 1.49 0.42 | 1.78 | 0.00 |
| F18 | 1.59 | −0.72 −0.11 −1.41 | 0.23 | 0.00 |
| F10 | 1.62 | 0.50 −1.42 0.61 | 0.73 | 0.01 |
| F31 | 1.70 | −1.42 −0.20 0.90 | 0.95 | 0.01 |
| F41 | 1.78 | 1.57 0.08 −0.82 | 0.33 | 0.00 |
| F11 | 2.93 | 0.47 0.34 2.88 | 0.41 | 0.00 |
| Mn87 | 3.10 | −1.58 −2.22 1.49 | 0.16 | 3.79 |
| F62 | 3.14 | −2.01 −2.39 −0.28 | 0.30 | 0.00 |
| F71 | 3.37 | 2.85 −0.25 1.78 | 0.28 | 0.00 |
| F4 | 3.46 | −2.24 2.20 1.46 | 0.24 | 0.00 |
| Pt92 | 3.48 | 2.35 −0.96 −2.38 | 0.20 | 0.00 |
| F57 | 3.60 | 0.73 −1.89 −2.98 | 0.22 | 0.00 |
| F28 | 3.74 | 2.61 −2.43 −1.14 | 0.21 | 0.00 |
| F50 | 3.78 | 1.89 2.69 −1.87 | 0.30 | 0.00 |
| Na77 | 3.78 | 2.53 −2.59 1.11 | 0.34 | 0.00 |
| F51 | 3.82 | 2.75 2.61 0.46 | 0.44 | 0.00 |
| F45 | 3.97 | −0.97 2.59 −2.85 | 0.36 | 0.00 |
| Pb100 | 3.98 | −1.76 −2.21 −2.81 | 0.55 | 0.00 |
| Se89 | 4.19 | 1.70 3.80 −0.49 | 0.37 | 0.01 |
| F37 | 4.23 | 1.67 −2.12 3.26 | 0.34 | 0.00 |
| Na79 | 4.34 | 4.27 0.70 0.30 | 0.47 | 0.00 |
| F38 | 5.34 | 0.88 4.97 −1.74 | 0.51 | 0.00 |
| F23 | 5.48 | 2.01 4.96 1.16 | 0.69 | 0.03 |

These pairs are much closer than any of their kind in the perfect crystal: Si–Mn at 3.10 Å.

VASP's levels round the last filled one were these, in eV.

```
 spin component 1
 k-point     1 :       0.2300    0.2700   -0.3750
  band No.  band energies     occupation
    377      -0.3630      1.00000
    378      -0.3208      1.00000
    379      -0.2949      1.00000
    380      -0.2812      1.00000
    381      -0.1939      1.00000
    382       0.0447      1.00000
    383       1.8767      0.00000
    384       2.0179      0.00000
    385       2.4393      0.00000
    386       2.6654      0.00000
    387       2.7677      0.00000
    388       2.8682      0.00000
 spin component 2
 k-point     1 :       0.2300    0.2700   -0.3750
  band No.  band energies     occupation
    369      -0.4130      1.00000
    370      -0.3653      1.00000
    371      -0.3250      1.00000
    372      -0.3019      1.00000
    373      -0.2864      1.00000
    374      -0.1952      1.00000
    375       1.9953      0.00000
    376       2.6358      0.00000
    377       2.7654      0.00000
    378       2.8648      0.00000
    379       2.8877      0.00000
    380       2.9525      0.00000
```

The mean potential at the atoms differs from the perfect cell's so that +0.058 eV is added to each, and the perfect cell's highest filled level, −0.242 eV, is taken away. The shares are from VASP's projections on the atoms.

| Spin | Band | Level (eV) | Filling | Atoms spanned | Largest shares |
|---|---|---|---|---|---|
| up | 381 | 0.11 | 1.00 | 3.1 | Pt93 53%, F37 13%, F11 10% |
| up | 382 | 0.34 | 1.00 | 3.1 | Mn86 53%, F67 18%, F23 8% |
| up | 383 | 2.18 | 0.00 | 2.7 | Mn87 59%, Pt92 10%, F59 7% |
| down | 374 | 0.10 | 1.00 | 3.1 | Pt93 54%, F37 13%, F11 10% |
| down | 375 | 2.29 | 0.00 | 2.3 | Pt92 64%, F39 14%, F41 8% |

E_defect − E_perfect = −1171.8798 − (−1215.3589) = 43.479 eV.

With the second sampling of k the same atoms gave this.

```
   1 F= -.11718044E+04 E0= -.11718044E+04  d E =-.252933E-16  mag=     8.0000
```

There the difference is −1171.8044 − (−1215.2737) = 43.469 eV. The error bar is √(0.010² + 0.003²), which is rounded to 0.01 eV.

Against the pure elements, with E_F = 0, E_f = 43.479 − (−8.703) + (−55.900) = −3.72 ± 0.01 eV. It becomes −3.72 − (−11.27) + (−4.56) = 2.99 eV when fixed by the rival phases.

##### Its transition levels

Its lowest states cross where E_F = (−4.72 − (−4.80))/1 = 0.08 eV, from +2 to +1 and E_F = (−3.72 − (−4.72))/1 = 1.00 eV, from +1 to 0.

#### The Si-on-C antisite, on site C1

##### Charge +1

VASP printed this energy after each step of the relaxation, in eV, and then these last iterations.

```
   1 F= -.12123140E+04 E0= -.12123093E+04  d E =-.928250E-02  mag=     6.9984
   1 F= -.12202270E+04 E0= -.12202217E+04  d E =-.122023E+04  mag=     4.5373
   2 F= -.12209830E+04 E0= -.12209830E+04  d E =-.122098E+04  mag=     7.0615
   1 F= -.12207556E+04 E0= -.12207513E+04  d E =-.849826E-02  mag=     7.0000
   1 F= -.12210286E+04 E0= -.12210232E+04  d E =-.108063E-01  mag=     6.5731
   1 F= -.12209301E+04 E0= -.12209258E+04  d E =-.868375E-02  mag=     7.0073
   1 F= -.12211343E+04 E0= -.12211298E+04  d E =-.888360E-02  mag=     6.9977
   1 F= -.12211225E+04 E0= -.12211184E+04  d E =-.819493E-02  mag=     7.0000
   1 F= -.12211507E+04 E0= -.12211466E+04  d E =-.812531E-02  mag=     6.9999
   1 F= -.12211530E+04 E0= -.12211491E+04  d E =-.791182E-02  mag=     7.0001
   1 F= -.12211581E+04 E0= -.12211541E+04  d E =-.798615E-02  mag=     7.0000
   1 F= -.12211589E+04 E0= -.12211551E+04  d E =-.768111E-02  mag=     7.0000
   1 F= -.12211614E+04 E0= -.12211576E+04  d E =-.753577E-02  mag=     7.0000
   1 F= -.12211639E+04 E0= -.12211608E+04  d E =-.619368E-02  mag=     7.0000
   1 F= -.12211651E+04 E0= -.12211637E+04  d E =-.278296E-02  mag=     5.0000
   1 F= -.12211660E+04 E0= -.12211655E+04  d E =-.935541E-03  mag=     5.0014
   1 F= -.12211713E+04 E0= -.12211712E+04  d E =-.225698E-03  mag=     4.9862
   1 F= -.12211724E+04 E0= -.12211720E+04  d E =-.799023E-03  mag=     5.0000
   1 F= -.12211813E+04 E0= -.12211813E+04  d E =-.123817E-03  mag=     5.0107
   1 F= -.12211734E+04 E0= -.12211733E+04  d E =-.683722E-06  mag=     5.0015
   1 F= -.12211846E+04 E0= -.12211846E+04  d E =-.353436E-05  mag=     5.0000
   1 F= -.12211814E+04 E0= -.12211814E+04  d E =-.917442E-05  mag=     5.0000
   1 F= -.12211878E+04 E0= -.12211878E+04  d E =-.165311E-05  mag=     4.9998
   1 F= -.12211418E+04 E0= -.12211418E+04  d E =-.830726E-16  mag=     5.0057
   1 F= -.12211862E+04 E0= -.12211862E+04  d E =-.443672E-08  mag=     5.0003

       N       E                     dE             d eps       ncg     rms          rms(c)
...
DAV:  12    -0.122119022453E+04    0.16395E-02   -0.78903E-02  1808   0.857E-01    0.564E-01
DAV:  13    -0.122118888233E+04    0.13422E-02   -0.13514E-02  2208   0.334E-01    0.487E-01
DAV:  14    -0.122118647071E+04    0.24116E-02   -0.75200E-03  1792   0.371E-01    0.316E-01
DAV:  15    -0.122118594729E+04    0.52341E-03   -0.56010E-03  2200   0.320E-01    0.191E-01
DAV:  16    -0.122118623855E+04   -0.29126E-03   -0.36868E-03  1672   0.159E-01    0.215E-01
DAV:  17    -0.122118623447E+04    0.40802E-05   -0.29703E-04   880   0.755E-02
   1 F= -.12211862E+04 E0= -.12211862E+04  d E =-.443672E-08  mag=     5.0003

  free  energy   TOTEN  =     -1221.18623447 eV
  energy  without entropy=    -1221.18623447  energy(sigma->0) =    -1221.18623447
```

It started from the perfect crystal's positions, with the bonds round one or two ions bent to hold the extra charge, slightly shaken. In 25 steps F fell by 8.87 eV, E0 ended at −1221.1862 eV, and the largest force ended at 0.121 eV/Å. The cell's moment is 5.00 μB, against 6.00 without the defect. The relaxation and the second sampling of k took 237 min of wall time on 16 CPU cores.

Its atoms are C 1, F 2 to 73, Na 74 to 81, Si 82 to 84, Mn 85 to 86, Se 87 to 88, Pt 89 to 92 and Pb 93 to 100. These are the relaxed atoms nearest to the defect, and any others that moved far, with the moments that VASP found in their spheres.

| Atom | From the defect (Å) | Offset x, y, z (Å) | Moved (Å) | Moment (μB) |
|---|---|---|---|---|
| Si82 (the defect's) | 0.00 | 0.00 0.00 0.00 | 0.13 | 0.00 |
| F67 | 1.57 | −0.49 −0.61 1.36 | 0.28 | 0.00 |
| F33 | 1.57 | 0.08 1.56 0.13 | 0.18 | 0.00 |
| F8 | 1.57 | 1.38 −0.61 −0.43 | 0.39 | 0.00 |
| F6 | 1.58 | −1.05 −0.33 −1.13 | 0.30 | 0.00 |
| F71 | 2.93 | 2.10 −0.03 2.05 | 0.18 | 0.00 |
| F16 | 3.09 | 1.33 1.40 −2.41 | 0.15 | 0.00 |
| F49 | 3.34 | −3.24 −0.12 0.82 | 0.07 | 0.00 |
| F55 | 3.50 | −1.19 −3.17 0.88 | 0.07 | 0.00 |
| F73 | 3.50 | 2.86 1.94 0.54 | 0.10 | −0.01 |
| F47 | 3.52 | −2.41 1.93 1.70 | 0.04 | 0.00 |
| F53 | 3.59 | 1.30 −3.00 1.48 | 0.05 | 0.00 |
| F62 | 3.78 | 0.87 −3.33 −1.58 | 0.08 | 0.00 |
| Na78 | 3.88 | −1.48 −2.01 2.97 | 0.05 | 0.00 |

VASP's levels round the last filled one were these, in eV.

```
 spin component 1
 k-point     1 :       0.2300    0.2700   -0.3750
  band No.  band energies     occupation
    380      -0.3398      1.00000
    381      -0.3130      1.00000
    382      -0.2960      1.00000
    383      -0.2707      1.00000
    384      -0.2240      1.00000
    385      -0.2131      1.00000
    386      -0.0594      0.00000
    387       1.9693      0.00000
    388       2.0850      0.00000
    389       2.1030      0.00000
    390       2.2377      0.00000
    391       2.6756      0.00000
 spin component 2
 k-point     1 :       0.2300    0.2700   -0.3750
  band No.  band energies     occupation
    375      -0.3484      1.00000
    376      -0.3394      1.00000
    377      -0.3150      1.00000
    378      -0.2922      1.00000
    379      -0.2448      1.00000
    380      -0.2324      1.00000
    381       2.6362      0.00000
    382       2.6585      0.00000
    383       2.7702      0.00000
    384       2.8662      0.00000
    385       2.9833      0.00000
    386       3.0532      0.00000
```

The mean potential at the atoms differs from the perfect cell's so that −0.075 eV is added to each, and the perfect cell's highest filled level, −0.242 eV, is taken away. The shares are from VASP's projections on the atoms.

| Spin | Band | Level (eV) | Filling | Atoms spanned | Largest shares |
|---|---|---|---|---|---|
| up | 385 | −0.05 | 1.00 | 8.3 | Pt91 27%, Pt92 15%, Pt89 9% |
| up | 386 | 0.11 | 0.00 | 12.4 | Pb100 19%, F51 11%, F17 10% |
| down | 380 | −0.06 | 1.00 | 4.7 | Pt91 41%, F27 12%, F24 11% |
| down | 381 | 2.80 | 0.00 | 4.3 | Pt89 43%, Pt90 19%, F2 7% |

The orbital that holds the hole, or part of it, spans 12.4 atoms and lies near the valence band's edge, so the hole has gone to the band. From this start the defect doesn't localise that carrier, so this isn't counted as a charge state of its own. The carrier is taken as free, which leaves out any weaker binding.

##### Charge 0

VASP printed this energy after each step of the relaxation, in eV, and then these last iterations.

```
   1 F= -.12212919E+04 E0= -.12212919E+04  d E =-.734693E-15  mag=     5.9999
   1 F= -.12213429E+04 E0= -.12213429E+04  d E =-.122134E+04  mag=     6.0000
   2 F= -.12213538E+04 E0= -.12213538E+04  d E =-.122135E+04  mag=     6.0000
   3 F= -.12213598E+04 E0= -.12213598E+04  d E =-.122136E+04  mag=     6.0000
   4 F= -.12213643E+04 E0= -.12213643E+04  d E =-.122136E+04  mag=     6.0000
   5 F= -.12213662E+04 E0= -.12213662E+04  d E =-.122137E+04  mag=     6.0000
   6 F= -.12213666E+04 E0= -.12213666E+04  d E =-.122137E+04  mag=     6.0000
   7 F= -.12213677E+04 E0= -.12213677E+04  d E =-.122137E+04  mag=     6.0000
   1 F= -.12213680E+04 E0= -.12213680E+04  d E =-.115778E-29  mag=     6.0000

       N       E                     dE             d eps       ncg     rms          rms(c)
...
DAV:   3    -0.122138328523E+04    0.14061E-01   -0.10480E-02  1760   0.348E-01    0.663E-01
DAV:   4    -0.122136790315E+04    0.15382E-01   -0.38221E-02  1800   0.698E-01    0.203E-01
DAV:   5    -0.122136892274E+04   -0.10196E-02   -0.16552E-02  1920   0.278E-01    0.215E-01
DAV:   6    -0.122136841562E+04    0.50712E-03   -0.15283E-03  1576   0.106E-01    0.133E-01
DAV:   7    -0.122136807167E+04    0.34395E-03   -0.17675E-03  1544   0.123E-01    0.655E-02
DAV:   8    -0.122136798359E+04    0.88080E-04   -0.24364E-04   920   0.567E-02
   1 F= -.12213680E+04 E0= -.12213680E+04  d E =-.115778E-29  mag=     6.0000

  free  energy   TOTEN  =     -1221.36798359 eV
  energy  without entropy=    -1221.36798359  energy(sigma->0) =    -1221.36798359
```

At this charge every ion could keep its nominal one. It started from PET-MAD's structure, slightly shaken. In 9 steps F fell by 0.08 eV, E0 ended at −1221.3680 eV, and the largest force ended at 0.047 eV/Å. The cell's moment is 6.00 μB, against 6.00 without the defect. The relaxation and the second sampling of k took 29 min of wall time on 16 CPU cores.

Its atoms are C 1, F 2 to 73, Na 74 to 81, Si 82 to 84, Mn 85 to 86, Se 87 to 88, Pt 89 to 92 and Pb 93 to 100. These are the relaxed atoms nearest to the defect, and any others that moved far, with the moments that VASP found in their spheres.

| Atom | From the defect (Å) | Offset x, y, z (Å) | Moved (Å) | Moment (μB) |
|---|---|---|---|---|
| Si82 (the defect's) | 0.00 | 0.00 0.00 0.00 | 0.09 | 0.00 |
| F67 | 1.57 | −0.51 −0.60 1.36 | 0.24 | 0.00 |
| F8 | 1.57 | 1.36 −0.65 −0.44 | 0.34 | 0.00 |
| F33 | 1.57 | 0.12 1.56 0.13 | 0.23 | 0.00 |
| F6 | 1.57 | −1.06 −0.29 −1.12 | 0.23 | 0.00 |
| F71 | 2.96 | 2.15 −0.16 2.02 | 0.09 | 0.00 |
| F16 | 3.11 | 1.40 1.38 −2.41 | 0.10 | 0.00 |
| F49 | 3.38 | −3.27 −0.19 0.82 | 0.02 | 0.00 |
| F47 | 3.42 | −2.36 1.84 1.66 | 0.03 | 0.00 |
| F73 | 3.45 | 2.89 1.80 0.54 | 0.02 | 0.00 |
| F55 | 3.48 | −1.16 −3.17 0.88 | 0.03 | 0.00 |
| F53 | 3.67 | 1.34 −3.08 1.47 | 0.02 | 0.00 |
| F62 | 3.81 | 0.94 −3.35 −1.56 | 0.02 | 0.00 |
| Pb93 | 3.85 | −0.55 2.98 −2.37 | 0.01 | 0.00 |

VASP's levels round the last filled one were these, in eV.

```
 spin component 1
 k-point     1 :       0.2300    0.2700   -0.3750
  band No.  band energies     occupation
    381      -0.2584      1.00000
    382      -0.2480      1.00000
    383      -0.2126      1.00000
    384      -0.2028      1.00000
    385      -0.1719      1.00000
    386      -0.1624      1.00000
    387       2.0507      0.00000
    388       2.0565      0.00000
    389       2.2076      0.00000
    390       2.2151      0.00000
    391       2.7561      0.00000
    392       2.7730      0.00000
 spin component 2
 k-point     1 :       0.2300    0.2700   -0.3750
  band No.  band energies     occupation
    375      -0.2609      1.00000
    376      -0.2508      1.00000
    377      -0.2207      1.00000
    378      -0.2067      1.00000
    379      -0.1766      1.00000
    380      -0.1609      1.00000
    381       2.7393      0.00000
    382       2.7472      0.00000
    383       2.9441      0.00000
    384       2.9478      0.00000
    385       3.1081      0.00000
    386       3.1245      0.00000
```

The mean potential at the atoms differs from the perfect cell's so that −0.112 eV is added to each, and the perfect cell's highest filled level, −0.242 eV, is taken away. The shares are from VASP's projections on the atoms.

| Spin | Band | Level (eV) | Filling | Atoms spanned | Largest shares |
|---|---|---|---|---|---|
| up | 386 | −0.03 | 1.00 | 10.4 | Pt92 23%, Pt89 16%, Pt90 8% |
| up | 387 | 2.18 | 0.00 | 3.9 | Mn85 44%, Mn86 22%, F7 7% |
| down | 380 | −0.03 | 1.00 | 12 | Pt92 21%, Pt89 13%, Pt90 11% |
| down | 381 | 2.87 | 0.00 | 3.1 | Pt91 54%, F38 9%, F55 8% |

E_defect − E_perfect = −1221.3680 − (−1215.3589) = −6.009 eV.

With the second sampling of k the same atoms gave this.

```
   1 F= -.12212827E+04 E0= -.12212827E+04  d E =-.128860E-25  mag=     6.0000
```

There the difference is −1221.2828 − (−1215.2737) = −6.009 eV. The error bar is √(0.000² + 0.001²), which is rounded to 0.01 eV.

Against the pure elements, with E_F = 0, E_f = −6.009 − (−8.703) + (−9.865) = −7.17 ± 0.01 eV. It becomes −7.17 − (−11.27) + (−3.22) = 0.87 eV when fixed by the rival phases.

##### Charge −1

VASP printed this energy after each step of the relaxation, in eV, and then these last iterations.

```
   1 F= -.12173985E+04 E0= -.12173936E+04  d E =-.980141E-02  mag=     7.0000
   1 F= -.12196064E+04 E0= -.12196008E+04  d E =-.121961E+04  mag=     7.0000
   2 F= -.12196345E+04 E0= -.12196289E+04  d E =-.121963E+04  mag=     7.0000
   3 F= -.12197692E+04 E0= -.12197636E+04  d E =-.121977E+04  mag=     7.0000
   4 F= -.12197475E+04 E0= -.12197418E+04  d E =-.121975E+04  mag=     7.0000
   5 F= -.12197854E+04 E0= -.12197798E+04  d E =-.121979E+04  mag=     7.0000
   6 F= -.12197470E+04 E0= -.12197414E+04  d E =-.121975E+04  mag=     7.0000
   7 F= -.12197884E+04 E0= -.12197829E+04  d E =-.121979E+04  mag=     7.0000
   8 F= -.12197771E+04 E0= -.12197716E+04  d E =-.121978E+04  mag=     7.0000
   9 F= -.12196561E+04 E0= -.12196507E+04  d E =-.121966E+04  mag=     7.0000
  10 F= -.12192642E+04 E0= -.12192588E+04  d E =-.121926E+04  mag=     7.0000
  11 F= -.12196498E+04 E0= -.12196443E+04  d E =-.121965E+04  mag=     7.0000
  12 F= -.12196872E+04 E0= -.12196819E+04  d E =-.121969E+04  mag=     7.0000
   1 F= -.12196898E+04 E0= -.12196849E+04  d E =-.983622E-02  mag=     7.0000
   1 F= -.12197959E+04 E0= -.12197906E+04  d E =-.105513E-01  mag=     7.0000

       N       E                     dE             d eps       ncg     rms          rms(c)
DAV:   1    -0.121979658601E+04   -0.12198E+04   -0.10555E-02   960   0.101E-01    0.441E+00
DAV:   2    -0.121979530713E+04    0.12789E-02   -0.17595E-03   896   0.922E-02    0.200E+00
DAV:   3    -0.121979585477E+04   -0.54764E-03   -0.44529E-03   848   0.467E-02
   1 F= -.12197959E+04 E0= -.12197906E+04  d E =-.105513E-01  mag=     7.0000

  free  energy   TOTEN  =     -1219.79585477 eV
  energy  without entropy=    -1219.78530346  energy(sigma->0) =    -1219.79057912
```

It has 1 electron more than the nominal charges would give. It started from the perfect crystal's positions, with the bonds round one or two ions bent to hold the extra charge, slightly shaken. In 15 steps F fell by 2.40 eV, E0 ended at −1219.7906 eV, and the largest force ended at 0.127 eV/Å. The cell's moment is 7.00 μB, against 6.00 without the defect. The relaxation and the second sampling of k took 177 min of wall time on 16 CPU cores.

Its atoms are C 1, F 2 to 73, Na 74 to 81, Si 82 to 84, Mn 85 to 86, Se 87 to 88, Pt 89 to 92 and Pb 93 to 100. These are the relaxed atoms nearest to the defect, and any others that moved far, with the moments that VASP found in their spheres.

| Atom | From the defect (Å) | Offset x, y, z (Å) | Moved (Å) | Moment (μB) |
|---|---|---|---|---|
| Si82 (the defect's) | 0.00 | 0.00 0.00 0.00 | 0.08 | 0.00 |
| F67 | 1.57 | −0.52 −0.61 1.35 | 0.24 | 0.00 |
| F8 | 1.57 | 1.32 −0.71 −0.47 | 0.30 | 0.00 |
| F33 | 1.57 | 0.19 1.55 0.15 | 0.25 | 0.00 |
| F6 | 1.58 | −1.09 −0.23 −1.12 | 0.18 | 0.00 |
| F71 | 2.97 | 2.19 −0.21 1.99 | 0.06 | 0.00 |
| F16 | 3.13 | 1.43 1.35 −2.44 | 0.08 | 0.00 |
| F49 | 3.37 | −3.26 −0.22 0.81 | 0.02 | 0.00 |
| F47 | 3.37 | −2.34 1.80 1.63 | 0.05 | 0.00 |
| F73 | 3.44 | 2.92 1.76 0.52 | 0.02 | 0.00 |
| F55 | 3.52 | −1.14 −3.21 0.88 | 0.03 | 0.00 |
| F53 | 3.69 | 1.35 −3.12 1.44 | 0.02 | 0.00 |
| F62 | 3.82 | 0.94 −3.36 −1.56 | 0.03 | 0.00 |
| F15 | 3.88 | −2.73 2.43 −1.31 | 0.02 | 0.00 |
| Mn85 | 6.84 | 1.09 3.86 −5.53 | 0.01 | 3.34 |

VASP's levels round the last filled one were these, in eV.

```
 spin component 1
 k-point     1 :       0.2300    0.2700   -0.3750
  band No.  band energies     occupation
    382      -0.2674      1.00000
    383      -0.2326      1.00000
    384      -0.2195      1.00000
    385      -0.1919      1.00000
    386      -0.1702      1.00000
    387       1.1693      0.64296
    388       1.1797      0.35704
    389       2.3659      0.00000
    390       2.5328      0.00000
    391       2.7457      0.00000
    392       2.7778      0.00000
    393       2.9170      0.00000
 spin component 2
 k-point     1 :       0.2300    0.2700   -0.3750
  band No.  band energies     occupation
    375      -0.2833      1.00000
    376      -0.2709      1.00000
    377      -0.2386      1.00000
    378      -0.2307      1.00000
    379      -0.1983      1.00000
    380      -0.1713      1.00000
    381       2.7297      0.00000
    382       2.7444      0.00000
    383       2.9133      0.00000
    384       2.9264      0.00000
    385       3.0940      0.00000
    386       3.1134      0.00000
```

The mean potential at the atoms differs from the perfect cell's so that −0.172 eV is added to each, and the perfect cell's highest filled level, −0.242 eV, is taken away. The shares are from VASP's projections on the atoms.

| Spin | Band | Level (eV) | Filling | Atoms spanned | Largest shares |
|---|---|---|---|---|---|
| up | 387 | 1.24 | 0.64 | 2.6 | Mn86 59%, F43 13%, F9 12% |
| up | 388 | 1.25 | 0.36 | 2.6 | Mn85 60%, F7 13%, F45 11% |
| down | 380 | −0.10 | 1.00 | 11.8 | Pt90 24%, Pt92 8%, Pt91 6% |
| down | 381 | 2.80 | 0.00 | 3.1 | Pt89 54%, F2 9%, F19 8% |

The extra carrier sits on Mn85, 6.8 Å away, so this state is a polaron at a distance from the defect, and a nearer ion might bind it more strongly.

Some of these orbitals are only partly filled, so a further distortion or another spin state could lower the energy.

VASP's potentials at the atoms were these, in eV.

```
       1 -61.8208       2 -82.7567       3 -82.4022       4 -82.7933       5 -82.5297
       6 -83.9821       7 -81.8490       8 -83.9078       9 -81.6186      10 -82.5868
      11 -82.5881      12 -82.6825      13 -83.6719      14 -82.5878      15 -81.1375
      16 -81.1762      17 -81.0354      18 -82.3764      19 -82.7521      20 -82.7347
      21 -82.3410      22 -81.9070      23 -82.0707      24 -81.8962      25 -82.0346
      26 -82.4663      27 -81.8392      28 -81.8069      29 -82.1623      30 -82.0756
      31 -84.7561      32 -81.8628      33 -83.8462      34 -82.5205      35 -82.3547
      36 -82.0578      37 -82.8015      38 -82.7418      39 -82.4264      40 -82.7718
      41 -82.5425      42 -84.7793      43 -81.6212      44 -84.6957      45 -81.8401
      46 -82.6002      47 -82.4977      48 -82.7178      49 -83.6689      50 -82.5578
      51 -81.0008      52 -81.0872      53 -81.0868      54 -82.4024      55 -82.7832
      56 -82.6857      57 -82.3584      58 -81.7287      59 -82.0941      60 -81.8897
      61 -81.8795      62 -82.4864      63 -81.8367      64 -81.8144      65 -82.1623
      66 -82.2105      67 -84.0091      68 -81.6962      69 -84.6924      70 -82.5150
      71 -82.3109      72 -82.0134      73 -82.8235      74 -51.0375      75 -50.5416
      76 -50.3606      77 -50.3619      78 -50.9804      79 -50.5715      80 -50.3688
      81 -50.4128      82 -92.6251      83 -91.4390      84 -91.4532      85 -80.4173
      86 -80.0487      87 -65.0988      88 -65.0672      89 -79.9835      90 -79.9520
      91 -79.9711      92 -79.9681      93-101.2992      94-100.8727      95-101.4731
      96-101.1017      97-101.2088      98-100.9557      99-101.4706     100-101.0406
```

The point-charge model gives +0.195 eV for the images. Beyond 5.07 Å the 60 far atoms' potentials differ from the model's by −0.271 V, with a scatter of 0.299 V. So E_corr = 0.195 − (−1)(−0.271) = −0.076 eV.

E_defect − E_perfect = −1219.7906 − (−1215.3589) = −4.432 eV.

With the second sampling of k the same atoms gave this.

```
   1 F= -.12197106E+04 E0= -.12197055E+04  d E =-.102032E-01  mag=     7.0000
```

There the difference is −1219.7055 − (−1215.2737) = −4.432 eV. The error bar is √(0.000² + 0.299² + 0.026²), which is rounded to 0.30 eV.

Against the pure elements, with E_F = 0, E_f = −4.432 + (−0.076) − (−8.703) + (−9.865) + (−1)(−0.234) = −5.44 ± 0.30 eV. It becomes −5.44 − (−11.27) + (−3.22) = 2.61 eV when fixed by the rival phases.

##### Its transition levels

Its lowest states cross where E_F = (−5.44 − (−7.17))/1 = 1.74 eV, from 0 to −1.

#### The Si-on-Se antisite, on site Se1

##### Charge +1

VASP printed this energy after each step of the relaxation, in eV, and then these last iterations.

```
   1 F= -.12120121E+04 E0= -.12120076E+04  d E =-.906680E-02  mag=     5.0032
   1 F= -.12149349E+04 E0= -.12149300E+04  d E =-.121493E+04  mag=     4.9967
   1 F= -.12168376E+04 E0= -.12168319E+04  d E =-.112936E-01  mag=     6.0573
   1 F= -.12168551E+04 E0= -.12168504E+04  d E =-.937965E-02  mag=     5.8969
   1 F= -.12169884E+04 E0= -.12169832E+04  d E =-.103767E-01  mag=     5.9056
   1 F= -.12170040E+04 E0= -.12169983E+04  d E =-.112862E-01  mag=     5.8628
   1 F= -.12170536E+04 E0= -.12170490E+04  d E =-.913915E-02  mag=     5.7706
   1 F= -.12170606E+04 E0= -.12170559E+04  d E =-.940885E-02  mag=     5.0018

       N       E                     dE             d eps       ncg     rms          rms(c)
...
DAV:  17    -0.121706139232E+04    0.12857E-02   -0.37819E-03  1840   0.228E-01    0.542E-01
DAV:  18    -0.121706102865E+04    0.36366E-03   -0.56943E-03  1872   0.270E-01    0.441E-01
DAV:  19    -0.121706124108E+04   -0.21242E-03   -0.21503E-03  1696   0.166E-01    0.100E+00
DAV:  20    -0.121706023895E+04    0.10021E-02   -0.89051E-04  1168   0.113E-01    0.329E-01
DAV:  21    -0.121706048524E+04   -0.24629E-03   -0.78497E-04  1168   0.103E-01    0.132E-01
DAV:  22    -0.121706056294E+04   -0.77703E-04   -0.34247E-04   856   0.754E-02
   1 F= -.12170606E+04 E0= -.12170559E+04  d E =-.940885E-02  mag=     5.0018

  free  energy   TOTEN  =     -1217.06056294 eV
  energy  without entropy=    -1217.05115409  energy(sigma->0) =    -1217.05585852
```

It started from the perfect crystal's positions, with the bonds round one or two ions bent to hold the extra charge, slightly shaken. In 8 steps F fell by 5.05 eV, E0 ended at −1217.0559 eV, and the largest force ended at 0.737 eV/Å. The cell's moment is 5.00 μB, against 6.00 without the defect. The relaxation and the second sampling of k took 281 min of wall time on 16 CPU cores.

Its atoms are C 1 to 2, F 3 to 74, Na 75 to 82, Si 83 to 85, Mn 86 to 87, Se 88, Pt 89 to 92 and Pb 93 to 100. These are the relaxed atoms nearest to the defect, and any others that moved far, with the moments that VASP found in their spheres.

| Atom | From the defect (Å) | Offset x, y, z (Å) | Moved (Å) | Moment (μB) |
|---|---|---|---|---|
| Si84 (the defect's) | 0.00 | 0.00 0.00 0.00 | 0.48 | 0.00 |
| F14 | 1.61 | 0.47 −1.02 −1.15 | 0.34 | 0.00 |
| F12 | 1.62 | 1.10 1.18 0.15 | 0.27 | 0.00 |
| F72 | 1.66 | −1.48 −0.51 0.54 | 0.53 | 0.00 |
| F15 | 1.68 | 0.66 −0.86 1.29 | 0.23 | 0.00 |
| F74 | 1.69 | −0.86 0.99 −1.07 | 0.24 | 0.00 |
| F59 | 3.21 | 0.41 1.63 2.73 | 0.12 | 0.02 |
| F62 | 3.40 | −0.59 3.21 0.97 | 0.11 | 0.00 |
| F32 | 3.45 | 3.19 −1.15 −0.61 | 0.05 | 0.00 |
| F5 | 3.58 | 0.17 −3.57 0.20 | 0.03 | 0.00 |
| Pb99 | 3.58 | −0.39 0.01 −3.56 | 0.06 | 0.00 |
| F52 | 3.61 | 0.97 1.86 −2.94 | 0.09 | −0.04 |
| F9 | 3.65 | −2.79 −1.25 −2.00 | 0.17 | 0.00 |
| Na78 | 3.68 | 0.35 −0.30 3.65 | 0.09 | 0.00 |

VASP's levels round the last filled one were these, in eV.

```
 spin component 1
 k-point     1 :       0.2300    0.2700   -0.3750
  band No.  band energies     occupation
    379      -0.5250      1.00000
    380      -0.4830      1.00000
    381      -0.4525      1.00000
    382      -0.4206      1.00000
    383      -0.3883      0.99971
    384      -0.3482      0.72774
    385      -0.3311      0.27256
    386       1.9325      0.00000
    387       2.0439      0.00000
    388       2.1088      0.00000
    389       2.2564      0.00000
    390       2.5787      0.00000
 spin component 2
 k-point     1 :       0.2300    0.2700   -0.3750
  band No.  band energies     occupation
    374      -0.5601      1.00000
    375      -0.5357      1.00000
    376      -0.5193      1.00000
    377      -0.5062      1.00000
    378      -0.4841      1.00000
    379      -0.4543      1.00000
    380       2.5209      0.00000
    381       2.5326      0.00000
    382       2.6688      0.00000
    383       2.6892      0.00000
    384       2.8322      0.00000
    385       2.8736      0.00000
```

The mean potential at the atoms differs from the perfect cell's so that +0.056 eV is added to each, and the perfect cell's highest filled level, −0.242 eV, is taken away. The shares are from VASP's projections on the atoms.

| Spin | Band | Level (eV) | Filling | Atoms spanned | Largest shares |
|---|---|---|---|---|---|
| up | 384 | −0.05 | 0.73 | 9.7 | Pt89 25%, Pt92 15%, F61 7% |
| up | 385 | −0.03 | 0.27 | 18 | Pt90 15%, Pt91 10%, Pt92 8% |
| down | 379 | −0.16 | 1.00 | 18.2 | Pt92 16%, Pt91 8%, Pb96 7% |
| down | 380 | 2.82 | 0.00 | 3.6 | Pt89 49%, Pt90 12%, F3 8% |

The orbital that holds the hole, or part of it, spans 9.7 atoms and lies near the valence band's edge, so the hole has gone to the band. From this start the defect doesn't localise that carrier, so this isn't counted as a charge state of its own. The carrier is taken as free, which leaves out any weaker binding.

##### Charge 0

VASP printed this energy after each step of the relaxation, in eV, and then these last iterations.

```
   1 F= -.12172915E+04 E0= -.12172915E+04  d E =-.254832E-17  mag=     6.0000
   1 F= -.12173731E+04 E0= -.12173731E+04  d E =-.121737E+04  mag=     6.0000
   2 F= -.12173996E+04 E0= -.12173996E+04  d E =-.121740E+04  mag=     6.0000
   3 F= -.12174052E+04 E0= -.12174052E+04  d E =-.121741E+04  mag=     6.0000
   4 F= -.12174165E+04 E0= -.12174165E+04  d E =-.121742E+04  mag=     6.0000
   5 F= -.12174198E+04 E0= -.12174198E+04  d E =-.121742E+04  mag=     6.0000
   6 F= -.12174224E+04 E0= -.12174224E+04  d E =-.121742E+04  mag=     6.0000
   7 F= -.12174237E+04 E0= -.12174237E+04  d E =-.121742E+04  mag=     6.0000
   8 F= -.12174228E+04 E0= -.12174228E+04  d E =-.121742E+04  mag=     6.0000
   9 F= -.12174238E+04 E0= -.12174238E+04  d E =-.121742E+04  mag=     6.0000
  10 F= -.12174236E+04 E0= -.12174236E+04  d E =-.121742E+04  mag=     6.0000
  11 F= -.12174261E+04 E0= -.12174261E+04  d E =-.121743E+04  mag=     6.0000
  12 F= -.12174261E+04 E0= -.12174261E+04  d E =-.121743E+04  mag=     6.0000
  13 F= -.12174269E+04 E0= -.12174269E+04  d E =-.121743E+04  mag=     6.0000
   1 F= -.12174263E+04 E0= -.12174263E+04  d E =-.658952E-68  mag=     6.0000

       N       E                     dE             d eps       ncg     rms          rms(c)
...
DAV:   5    -0.121743469139E+04   -0.19255E-01   -0.25189E-01  1752   0.116E+00    0.828E-01
DAV:   6    -0.121742908781E+04    0.56036E-02   -0.34690E-02  2048   0.460E-01    0.492E-01
DAV:   7    -0.121742779991E+04    0.12879E-02   -0.52383E-03  1888   0.185E-01    0.337E-01
DAV:   8    -0.121742682027E+04    0.97964E-03   -0.14289E-03  1440   0.164E-01    0.178E-01
DAV:   9    -0.121742632498E+04    0.49528E-03   -0.29689E-03  1840   0.215E-01    0.739E-02
DAV:  10    -0.121742627215E+04    0.52833E-04   -0.15381E-03  1540   0.124E-01
   1 F= -.12174263E+04 E0= -.12174263E+04  d E =-.658952E-68  mag=     6.0000

  free  energy   TOTEN  =     -1217.42627215 eV
  energy  without entropy=    -1217.42627215  energy(sigma->0) =    -1217.42627215
```

At this charge every ion could keep its nominal one. It started from PET-MAD's structure, slightly shaken. In 15 steps F fell by 0.13 eV, E0 ended at −1217.4263 eV, and the largest force ended at 0.193 eV/Å. The cell's moment is 6.00 μB, against 6.00 without the defect. The relaxation and the second sampling of k took 22 min of wall time on 16 CPU cores.

Its atoms are C 1 to 2, F 3 to 74, Na 75 to 82, Si 83 to 85, Mn 86 to 87, Se 88, Pt 89 to 92 and Pb 93 to 100. These are the relaxed atoms nearest to the defect, and any others that moved far, with the moments that VASP found in their spheres.

| Atom | From the defect (Å) | Offset x, y, z (Å) | Moved (Å) | Moment (μB) |
|---|---|---|---|---|
| Si84 (the defect's) | 0.00 | 0.00 0.00 0.00 | 0.47 | 0.00 |
| F12 | 1.61 | 1.08 1.18 0.16 | 0.30 | 0.00 |
| F14 | 1.61 | 0.44 −1.05 −1.14 | 0.31 | 0.00 |
| F72 | 1.62 | −1.44 −0.39 0.64 | 0.73 | 0.00 |
| F15 | 1.70 | 0.73 −0.89 1.25 | 0.27 | 0.00 |
| F74 | 1.70 | −0.85 0.95 −1.14 | 0.27 | 0.00 |
| F59 | 3.16 | 0.35 1.61 2.69 | 0.14 | 0.02 |
| F62 | 3.42 | −0.62 3.22 0.97 | 0.15 | 0.01 |
| F32 | 3.47 | 3.17 −1.26 −0.68 | 0.13 | 0.00 |
| F9 | 3.54 | −2.72 −1.21 −1.91 | 0.32 | 0.00 |
| Pb99 | 3.59 | −0.44 −0.02 −3.56 | 0.03 | 0.00 |
| F52 | 3.60 | 0.97 1.79 −2.97 | 0.10 | 0.00 |
| F5 | 3.61 | 0.14 −3.61 0.19 | 0.04 | 0.00 |
| Na78 | 3.66 | 0.32 −0.32 3.63 | 0.08 | 0.00 |

VASP's levels round the last filled one were these, in eV.

```
 spin component 1
 k-point     1 :       0.2300    0.2700   -0.3750
  band No.  band energies     occupation
    380      -0.3455      1.00000
    381      -0.3387      1.00000
    382      -0.3111      1.00000
    383      -0.2922      1.00000
    384      -0.2587      1.00000
    385      -0.2094      1.00000
    386       1.8820      0.00000
    387       2.0130      0.00000
    388       2.0656      0.00000
    389       2.2123      0.00000
    390       2.6633      0.00000
    391       2.6849      0.00000
 spin component 2
 k-point     1 :       0.2300    0.2700   -0.3750
  band No.  band energies     occupation
    374      -0.3478      1.00000
    375      -0.3421      1.00000
    376      -0.3145      1.00000
    377      -0.2959      1.00000
    378      -0.2598      1.00000
    379      -0.2111      1.00000
    380       2.6427      0.00000
    381       2.6608      0.00000
    382       2.8354      0.00000
    383       2.8563      0.00000
    384       3.0148      0.00000
    385       3.0283      0.00000
```

The mean potential at the atoms differs from the perfect cell's so that +0.019 eV is added to each, and the perfect cell's highest filled level, −0.242 eV, is taken away. The shares are from VASP's projections on the atoms.

| Spin | Band | Level (eV) | Filling | Atoms spanned | Largest shares |
|---|---|---|---|---|---|
| up | 385 | 0.05 | 1.00 | 4.1 | Pt89 45%, F61 13%, F64 11% |
| up | 386 | 2.14 | 0.00 | 2.2 | Mn86 66%, F8 11%, F46 10% |
| down | 379 | 0.05 | 1.00 | 4.1 | Pt89 45%, F61 13%, F64 11% |
| down | 380 | 2.90 | 0.00 | 2.9 | Pt91 56%, F39 9%, F56 8% |

E_defect − E_perfect = −1217.4263 − (−1215.3589) = −2.067 eV.

With the second sampling of k the same atoms gave this.

```
   1 F= -.12173420E+04 E0= -.12173420E+04  d E =-.143274E-35  mag=     5.9998
```

There the difference is −1217.3419 − (−1215.2737) = −2.068 eV. The error bar is √(0.001² + 0.003²), which is rounded to 0.01 eV.

Against the pure elements, with E_F = 0, E_f = −2.067 − (−8.703) + (−14.159) = −7.52 ± 0.01 eV. It becomes −7.52 − (−11.27) + (−2.69) = 1.06 eV when fixed by the rival phases.

##### Charge −1

VASP printed this energy after each step of the relaxation, in eV, and then these last iterations.

```
   1 F= -.12101190E+04 E0= -.12101189E+04  d E =-.110574E-03  mag=     7.0000
   1 F= -.12119176E+04 E0= -.12119147E+04  d E =-.121192E+04  mag=     7.0000
   2 F= -.12146450E+04 E0= -.12146450E+04  d E =-.121464E+04  mag=     7.0000
   1 F= -.12149667E+04 E0= -.12149614E+04  d E =-.106964E-01  mag=     7.0000
   1 F= -.12155635E+04 E0= -.12155581E+04  d E =-.108815E-01  mag=     7.0000
   1 F= -.12155157E+04 E0= -.12155123E+04  d E =-.693124E-02  mag=     7.0000
   1 F= -.12159692E+04 E0= -.12159663E+04  d E =-.592533E-02  mag=     7.0000
   1 F= -.12160105E+04 E0= -.12160105E+04  d E =-.358052E-32  mag=     6.9976
   1 F= -.12162096E+04 E0= -.12162096E+04  d E =-.388361E-65  mag=     7.0000
   1 F= -.12162352E+04 E0= -.12162352E+04  d E =-.141238E-46  mag=     7.0000
   1 F= -.12162922E+04 E0= -.12162922E+04  d E =-.390999E-64  mag=     7.0000
   1 F= -.12163073E+04 E0= -.12163073E+04  d E =-.281012E-34  mag=     7.0000
   1 F= -.12163288E+04 E0= -.12163288E+04  d E =-.849530E-17  mag=     7.0000
   1 F= -.12163323E+04 E0= -.12163323E+04  d E =-.357644E-13  mag=     7.0000
   1 F= -.12163393E+04 E0= -.12163393E+04  d E =-.519045E-15  mag=     7.0000
   1 F= -.12163425E+04 E0= -.12163425E+04  d E =-.202247E-12  mag=     7.0000
   1 F= -.12163481E+04 E0= -.12163481E+04  d E =-.341881E-86  mag=     7.0000

       N       E                     dE             d eps       ncg     rms          rms(c)
...
DAV:   7    -0.121635096306E+04    0.35568E-02   -0.11827E-02  1752   0.327E-01    0.238E-01
DAV:   8    -0.121635031266E+04    0.65040E-03   -0.39710E-03  1824   0.161E-01    0.152E-01
DAV:   9    -0.121634882762E+04    0.14850E-02   -0.20855E-03  1872   0.266E-01    0.885E-02
DAV:  10    -0.121634835628E+04    0.47134E-03   -0.32117E-03  1952   0.221E-01    0.110E-01
DAV:  11    -0.121634805000E+04    0.30628E-03   -0.18670E-03  1600   0.153E-01    0.540E-02
DAV:  12    -0.121634814013E+04   -0.90131E-04   -0.18907E-03  1472   0.112E-01
   1 F= -.12163481E+04 E0= -.12163481E+04  d E =-.341881E-86  mag=     7.0000

  free  energy   TOTEN  =     -1216.34814013 eV
  energy  without entropy=    -1216.34814013  energy(sigma->0) =    -1216.34814013
```

It has 1 electron more than the nominal charges would give. It started from the perfect crystal's positions, with the bonds round one or two ions bent to hold the extra charge, slightly shaken. In 17 steps F fell by 6.23 eV, E0 ended at −1216.3481 eV, and the largest force ended at 0.101 eV/Å. The cell's moment is 7.00 μB, against 6.00 without the defect. The relaxation and the second sampling of k took 253 min of wall time on 16 CPU cores.

Its atoms are C 1 to 2, F 3 to 74, Na 75 to 82, Si 83 to 85, Mn 86 to 87, Se 88, Pt 89 to 92 and Pb 93 to 100. These are the relaxed atoms nearest to the defect, and any others that moved far, with the moments that VASP found in their spheres.

| Atom | From the defect (Å) | Offset x, y, z (Å) | Moved (Å) | Moment (μB) |
|---|---|---|---|---|
| Si84 (the defect's) | 0.00 | 0.00 0.00 0.00 | 0.46 | 0.00 |
| F12 | 1.61 | 1.07 1.19 0.15 | 0.29 | 0.00 |
| F14 | 1.61 | 0.45 −1.06 −1.13 | 0.31 | 0.00 |
| F72 | 1.61 | −1.44 −0.32 0.65 | 0.80 | 0.00 |
| F15 | 1.69 | 0.74 −0.89 1.24 | 0.29 | 0.00 |
| F74 | 1.71 | −0.83 0.93 −1.17 | 0.28 | 0.00 |
| F59 | 3.18 | 0.39 1.60 2.72 | 0.11 | 0.02 |
| F62 | 3.38 | −0.60 3.18 0.98 | 0.11 | 0.01 |
| F32 | 3.47 | 3.18 −1.22 −0.65 | 0.09 | 0.00 |
| F5 | 3.55 | 0.17 −3.54 0.15 | 0.08 | 0.00 |
| F9 | 3.57 | −2.74 −1.22 −1.94 | 0.29 | 0.00 |
| F52 | 3.59 | 0.97 1.77 −2.97 | 0.11 | 0.00 |
| Pb99 | 3.59 | −0.42 −0.09 −3.57 | 0.05 | 0.00 |
| Na78 | 3.67 | 0.28 −0.35 3.64 | 0.07 | 0.00 |
| F46 | 5.87 | −1.50 −5.35 1.88 | 0.33 | 0.04 |
| Mn86 | 7.35 | −3.39 −6.00 2.57 | 0.04 | 3.81 |

VASP's levels round the last filled one were these, in eV.

```
 spin component 1
 k-point     1 :       0.2300    0.2700   -0.3750
  band No.  band energies     occupation
    381      -0.3522      1.00000
    382      -0.3300      1.00000
    383      -0.3026      1.00000
    384      -0.2646      1.00000
    385      -0.2131      1.00000
    386       0.4951      1.00000
    387       1.9310      0.00000
    388       2.1225      0.00000
    389       2.6187      0.00000
    390       2.6547      0.00000
    391       2.7699      0.00000
    392       2.8209      0.00000
 spin component 2
 k-point     1 :       0.2300    0.2700   -0.3750
  band No.  band energies     occupation
    374      -0.3776      1.00000
    375      -0.3519      1.00000
    376      -0.3347      1.00000
    377      -0.3095      1.00000
    378      -0.2719      1.00000
    379      -0.2151      1.00000
    380       2.6015      0.00000
    381       2.6774      0.00000
    382       2.7964      0.00000
    383       2.8520      0.00000
    384       2.9586      0.00000
    385       2.9983      0.00000
```

The mean potential at the atoms differs from the perfect cell's so that −0.037 eV is added to each, and the perfect cell's highest filled level, −0.242 eV, is taken away. The shares are from VASP's projections on the atoms.

| Spin | Band | Level (eV) | Filling | Atoms spanned | Largest shares |
|---|---|---|---|---|---|
| up | 386 | 0.70 | 1.00 | 2.9 | Mn86 55%, F8 16%, F46 12% |
| up | 387 | 2.14 | 0.00 | 2.2 | Mn87 66%, F44 11%, F10 10% |
| down | 379 | −0.01 | 1.00 | 8.7 | Pt92 27%, Pt89 15%, F37 6% |
| down | 380 | 2.81 | 0.00 | 2.8 | Pt91 57%, F39 9%, F56 8% |

The extra carrier sits on Mn86, 7.4 Å away, so this state is a polaron at a distance from the defect, and a nearer ion might bind it more strongly.

VASP's potentials at the atoms were these, in eV.

```
       1 -61.9441       2 -62.0423       3 -82.7122       4 -82.6320       5 -82.7975
       6 -82.6134       7 -84.8613       8 -81.0566       9 -84.8690      10 -82.5574
      11 -82.6627      12 -82.9814      13 -82.8081      14 -83.1757      15 -82.7019
      16 -81.0701      17 -81.1763      18 -81.2283      19 -82.5266      20 -82.8547
      21 -82.7339      22 -82.4889      23 -81.4505      24 -82.1696      25 -81.9996
      26 -81.7515      27 -82.5768      28 -81.9569      29 -81.9034      30 -82.2578
      31 -82.5342      32 -84.9734      33 -81.6113      34 -84.7968      35 -82.6605
      36 -82.3796      37 -82.0026      38 -82.8655      39 -82.8862      40 -82.4736
      41 -82.9338      42 -82.7250      43 -84.9657      44 -82.5992      45 -84.9543
      46 -81.2299      47 -82.7219      48 -82.6822      49 -82.7178      50 -83.7136
      51 -82.6073      52 -81.2927      53 -81.2616      54 -81.0943      55 -82.4550
      56 -82.8337      57 -82.8757      58 -82.3381      59 -82.2310      60 -82.2250
      61 -81.8871      62 -82.4210      63 -82.5280      64 -81.8994      65 -81.8612
      66 -82.2359      67 -81.9700      68 -84.8911      69 -82.3273      70 -84.9238
      71 -82.6345      72 -82.9006      73 -82.1929      74 -82.6151      75 -51.2691
      76 -50.6916      77 -50.4721      78 -50.5895      79 -51.1100      80 -50.5264
      81 -50.3939      82 -50.4242      83 -91.5746      84 -91.9939      85 -91.5130
      86 -79.1450      87 -81.5614      88 -65.1596      89 -80.0025      90 -80.0949
      91 -80.1108      92 -80.0094      93-101.1164      94-101.1736      95-101.5004
      96-101.0714      97-101.5214      98-100.9461      99-101.5731     100-101.2763
```

Mn86, 7.4 Å away, lies 2.4 V from the far atoms' median, and its moment has gone from 2.92 to 3.81 μB, so it holds a carrier. So the alignment leaves out F8, F23, F26, F33, Mn86, F46 and F67. F8, 7.2 Å away, lies 1.5 V from the far atoms' median. So the alignment leaves out Na77 and Pb93.

The point-charge model gives +0.195 eV for the images. Beyond 5.07 Å the 50 remaining far atoms' potentials differ from the model's by −0.029 V, with a scatter of 0.094 V. So E_corr = 0.195 − (−1)(−0.029) = +0.166 eV.

E_defect − E_perfect = −1216.3481 − (−1215.3589) = −0.989 eV.

With the second sampling of k the same atoms gave this.

```
   1 F= -.12162643E+04 E0= -.12162643E+04  d E =-.128415E-23  mag=     7.0000
```

There the difference is −1216.2643 − (−1215.2737) = −0.991 eV. The error bar is √(0.001² + 0.094² + 0.016²), which is rounded to 0.10 eV.

Against the pure elements, with E_F = 0, E_f = −0.989 + (0.166) − (−8.703) + (−14.159) + (−1)(−0.234) = −6.05 ± 0.10 eV. It becomes −6.05 − (−11.27) + (−2.69) = 2.53 eV when fixed by the rival phases.

##### Its transition levels

Its lowest states cross where E_F = (−6.05 − (−7.52))/1 = 1.48 eV, from 0 to −1.

#### The Pt vacancy, on site Pt2

##### Charge −1

VASP printed this energy after each step of the relaxation, in eV, and then these last iterations.

```
   1 F= -.11499712E+04 E0= -.11499712E+04  d E =-.905269E-12  mag=     7.0000
   1 F= -.11538256E+04 E0= -.11538256E+04  d E =-.115383E+04  mag=     7.0000
   2 F= -.11540057E+04 E0= -.11540035E+04  d E =-.115401E+04  mag=     7.1715
   3 F= -.11546512E+04 E0= -.11546471E+04  d E =-.115465E+04  mag=     7.4239
   4 F= -.11549472E+04 E0= -.11549417E+04  d E =-.115495E+04  mag=     7.8224
   5 F= -.11554814E+04 E0= -.11554757E+04  d E =-.115548E+04  mag=     8.0214
   6 F= -.11551717E+04 E0= -.11551672E+04  d E =-.115517E+04  mag=     6.7547
   7 F= -.11559162E+04 E0= -.11559130E+04  d E =-.115592E+04  mag=     6.7203
   8 F= -.11562003E+04 E0= -.11561957E+04  d E =-.115620E+04  mag=     6.4801
   9 F= -.11560833E+04 E0= -.11560795E+04  d E =-.115608E+04  mag=     6.6284
  10 F= -.11562906E+04 E0= -.11562851E+04  d E =-.115629E+04  mag=     6.1706
  11 F= -.11560653E+04 E0= -.11560652E+04  d E =-.115607E+04  mag=     5.0020
  12 F= -.11565723E+04 E0= -.11565723E+04  d E =-.115657E+04  mag=     5.0000
  13 F= -.11567773E+04 E0= -.11567773E+04  d E =-.115678E+04  mag=     5.0000
  14 F= -.11568281E+04 E0= -.11568281E+04  d E =-.115683E+04  mag=     5.0000
  15 F= -.11569404E+04 E0= -.11569404E+04  d E =-.115694E+04  mag=     5.0000
  16 F= -.11568633E+04 E0= -.11568633E+04  d E =-.115686E+04  mag=     5.0000
  17 F= -.11570988E+04 E0= -.11570988E+04  d E =-.115710E+04  mag=     5.0000
  18 F= -.11571913E+04 E0= -.11571913E+04  d E =-.115719E+04  mag=     5.0000
  19 F= -.11572472E+04 E0= -.11572472E+04  d E =-.115725E+04  mag=     5.0000
  20 F= -.11572927E+04 E0= -.11572927E+04  d E =-.115729E+04  mag=     5.0000
  21 F= -.11573624E+04 E0= -.11573624E+04  d E =-.115736E+04  mag=     5.0000
  22 F= -.11573982E+04 E0= -.11573982E+04  d E =-.115740E+04  mag=     5.0000
  23 F= -.11574273E+04 E0= -.11574273E+04  d E =-.115743E+04  mag=     5.0000
  24 F= -.11574344E+04 E0= -.11574344E+04  d E =-.115743E+04  mag=     5.0000
  25 F= -.11574618E+04 E0= -.11574618E+04  d E =-.115746E+04  mag=     5.0000
  26 F= -.11574721E+04 E0= -.11574721E+04  d E =-.115747E+04  mag=     5.0000
  27 F= -.11574895E+04 E0= -.11574895E+04  d E =-.115749E+04  mag=     5.0000
  28 F= -.11574965E+04 E0= -.11574965E+04  d E =-.115750E+04  mag=     5.0000
  29 F= -.11575075E+04 E0= -.11575075E+04  d E =-.115751E+04  mag=     5.0000
   1 F= -.11575078E+04 E0= -.11575078E+04  d E =-.286569E-45  mag=     5.0000

       N       E                     dE             d eps       ncg     rms          rms(c)
DAV:   1    -0.115750778222E+04   -0.11575E+04   -0.85712E-06   816   0.647E-03    0.726E-03
DAV:   2    -0.115750778221E+04    0.18044E-08   -0.20944E-06   816   0.439E-03    0.665E-03
DAV:   3    -0.115750778236E+04   -0.14965E-06   -0.90804E-07   816   0.230E-03
   1 F= -.11575078E+04 E0= -.11575078E+04  d E =-.286569E-45  mag=     5.0000

  free  energy   TOTEN  =     -1157.50778236 eV
  energy  without entropy=    -1157.50778236  energy(sigma->0) =    -1157.50778236
```

It has 3 holes more than the nominal charges would give. It started from the perfect crystal's positions, with the bonds round one or two ions bent to hold the extra charge, slightly shaken. In 31 steps F fell by 7.54 eV, E0 ended at −1157.5078 eV, and the largest force ended at 0.138 eV/Å. The cell's moment is 5.00 μB, against 6.00 without the defect. The relaxation and the second sampling of k took 202 min of wall time on 16 CPU cores.

Its atoms are C 1 to 2, F 3 to 74, Na 75 to 82, Si 83 to 84, Mn 85 to 86, Se 87 to 88, Pt 89 to 91 and Pb 92 to 99. These are the relaxed atoms nearest to the defect, and any others that moved far, with the moments that VASP found in their spheres.

| Atom | From the defect (Å) | Offset x, y, z (Å) | Moved (Å) | Moment (μB) |
|---|---|---|---|---|
| F13 | 2.18 | 2.00 −0.66 0.54 | 0.22 | −0.18 |
| F73 | 2.24 | −0.13 −2.23 −0.17 | 0.40 | −0.10 |
| F30 | 2.34 | 0.60 2.22 0.44 | 0.41 | −0.01 |
| F47 | 2.40 | −1.98 0.75 −1.13 | 0.74 | 0.00 |
| F27 | 2.54 | −1.52 0.15 2.03 | 0.99 | −0.01 |
| F35 | 2.69 | −0.05 0.00 −2.69 | 0.92 | 0.00 |
| Na80 | 3.26 | −3.18 0.27 0.64 | 0.50 | 0.00 |
| Pb96 | 3.31 | 1.69 −2.72 0.83 | 0.51 | −0.30 |
| Na81 | 3.35 | 0.03 −2.34 −2.39 | 0.18 | 0.00 |
| Na78 | 3.71 | −0.24 3.56 −1.02 | 0.05 | 0.00 |
| F44 | 3.72 | 2.15 −2.60 −1.57 | 0.15 | −0.02 |
| Pb97 | 3.78 | −2.03 0.57 −3.13 | 0.38 | 0.00 |
| F57 | 3.80 | 1.56 −1.39 3.17 | 0.14 | −0.02 |
| Pb99 | 3.86 | −0.96 −1.30 3.51 | 0.40 | −0.01 |
| Pb94 | 4.37 | 1.61 3.79 1.47 | 0.44 | −0.01 |
| F3 | 4.86 | −3.57 −1.93 2.67 | 0.48 | 0.00 |
| F53 | 4.99 | −0.40 4.89 0.88 | 0.37 | −0.10 |
| F64 | 5.12 | 0.06 −2.11 −4.66 | 0.50 | 0.00 |
| F5 | 5.12 | −0.77 0.59 −5.03 | 0.73 | 0.00 |
| F72 | 5.18 | −2.11 2.47 −4.04 | 0.65 | 0.00 |
| F20 | 5.42 | −2.88 0.00 4.59 | 0.35 | 0.00 |
| F54 | 5.69 | −3.22 0.02 −4.69 | 0.32 | 0.00 |

VASP's levels round the last filled one were these, in eV.

```
 spin component 1
 k-point     1 :       0.2300    0.2700   -0.3750
  band No.  band energies     occupation
    376      -0.6293      1.00000
    377      -0.6043      1.00000
    378      -0.5944      1.00000
    379      -0.5109      1.00000
    380      -0.4930      1.00000
    381      -0.3752      1.00000
    382       0.5892      0.00000
    383       1.2936      0.00000
    384       1.4285      0.00000
    385       1.6522      0.00000
    386       1.7015      0.00000
    387       1.9865      0.00000
 spin component 2
 k-point     1 :       0.2300    0.2700   -0.3750
  band No.  band energies     occupation
    371      -0.6100      1.00000
    372      -0.6013      1.00000
    373      -0.5205      1.00000
    374      -0.4986      1.00000
    375      -0.4429      1.00000
    376      -0.1373      1.00000
    377       1.3120      0.00000
    378       2.4197      0.00000
    379       2.5309      0.00000
    380       2.5398      0.00000
    381       2.6018      0.00000
    382       2.6544      0.00000
```

The mean potential at the atoms differs from the perfect cell's so that +0.243 eV is added to each, and the perfect cell's highest filled level, −0.242 eV, is taken away. The shares are from VASP's projections on the atoms.

| Spin | Band | Level (eV) | Filling | Atoms spanned | Largest shares |
|---|---|---|---|---|---|
| up | 381 | 0.11 | 1.00 | 6.4 | F27 28%, Pb99 25%, F18 8% |
| up | 382 | 1.07 | 0.00 | 5 | Pb96 37%, F13 18%, F73 11% |
| up | 383 | 1.78 | 0.00 | 6.6 | Mn85 26%, Pb97 25%, F47 8% |
| up | 384 | 1.91 | 0.00 | 3.9 | Mn85 47%, Pb97 11%, F46 8% |
| down | 376 | 0.35 | 1.00 | 8.7 | Pb96 26%, F13 10%, F53 9% |
| down | 377 | 1.80 | 0.00 | 5 | Pb97 39%, F47 13%, F54 11% |

VASP's potentials at the atoms were these, in eV.

```
       1 -62.2258       2 -61.9732       3 -83.0180       4 -82.8232       5 -83.3907
       6 -82.7911       7 -85.1274       8 -83.1183       9 -85.1338      10 -82.8364
      11 -82.8742      12 -84.2390      13 -81.2501      14 -84.4684      15 -83.2444
      16 -81.3729      17 -81.3984      18 -81.4616      19 -82.7496      20 -83.0315
      21 -83.2950      22 -82.7824      23 -82.7957      24 -82.3724      25 -82.0933
      26 -82.7735      27 -80.2944      28 -82.1799      29 -82.2344      30 -80.3368
      31 -82.7931      32 -84.9161      33 -82.6340      34 -85.1122      35 -82.1867
      36 -82.8024      37 -82.4741      38 -83.3032      39 -82.9616      40 -82.6622
      41 -83.1224      42 -82.8674      43 -84.8930      44 -82.9753      45 -84.9109
      46 -83.5703      47 -82.4590      48 -82.9584      49 -82.8153      50 -84.0360
      51 -82.8503      52 -81.8106      53 -81.2014      54 -82.7761      55 -82.7403
      56 -82.9352      57 -82.9794      58 -82.4017      59 -82.6549      60 -82.2183
      61 -82.0920      62 -82.4102      63 -82.9084      64 -82.1114      65 -82.0258
      66 -82.5748      67 -83.0556      68 -85.1824      69 -82.2317      70 -84.8046
      71 -82.9123      72 -82.7414      73 -80.7971      74 -83.2453      75 -51.2460
      76 -50.5808      77 -51.0491      78 -50.5403      79 -51.4032      80 -50.3044
      81 -50.5269      82 -50.8461      83 -91.8192      84 -91.6680      85 -82.0616
      86 -81.7648      87 -65.9860      88 -65.4867      89 -80.3374      90 -80.2580
      91 -80.3321      92-101.6984      93-101.4514      94-101.3435      95-101.7423
      96-101.4109      97-102.7307      98-101.9245      99-100.9228
```

The point-charge model gives +0.195 eV for the images. Beyond 5.07 Å the 58 far atoms' potentials differ from the model's by +0.317 V, with a scatter of 0.283 V. So E_corr = 0.195 − (−1)(0.317) = +0.512 eV.

E_defect − E_perfect = −1157.5078 − (−1215.3589) = 57.851 eV.

With the second sampling of k the same atoms gave this.

```
   1 F= -.11574265E+04 E0= -.11574265E+04  d E =-.364967E-17  mag=     5.0000
```

There the difference is −1157.4265 − (−1215.2737) = 57.847 eV. The error bar is √(0.004² + 0.283² + 0.027²), which is rounded to 0.29 eV.

Against the pure elements, with E_F = 0, E_f = 57.851 + (0.512) + (−51.349) + (−1)(−0.234) = 7.25 ± 0.29 eV. It becomes 7.25 + (−1.68) = 5.56 eV when fixed by the rival phases.

##### Charge −2

VASP printed this energy after each step of the relaxation, in eV, and then these last iterations.

```
   1 F= -.11499047E+04 E0= -.11498999E+04  d E =-.969115E-02  mag=     6.8578
   1 F= -.11537220E+04 E0= -.11537164E+04  d E =-.115372E+04  mag=     6.8496
   2 F= -.11546547E+04 E0= -.11546535E+04  d E =-.115465E+04  mag=     5.9997
   3 F= -.11552779E+04 E0= -.11552779E+04  d E =-.115528E+04  mag=     6.0000
   4 F= -.11549115E+04 E0= -.11549115E+04  d E =-.115491E+04  mag=     6.0000
   5 F= -.11557088E+04 E0= -.11557088E+04  d E =-.115571E+04  mag=     6.0000
   6 F= -.11561330E+04 E0= -.11561330E+04  d E =-.115613E+04  mag=     6.0000
   7 F= -.11564417E+04 E0= -.11564414E+04  d E =-.115644E+04  mag=     6.0000
   8 F= -.11562847E+04 E0= -.11562847E+04  d E =-.115628E+04  mag=     6.0000
   9 F= -.11566478E+04 E0= -.11566478E+04  d E =-.115665E+04  mag=     6.0000
  10 F= -.11564675E+04 E0= -.11564675E+04  d E =-.115647E+04  mag=     6.0000
  11 F= -.11567556E+04 E0= -.11567556E+04  d E =-.115676E+04  mag=     6.0000
  12 F= -.11567541E+04 E0= -.11567541E+04  d E =-.115675E+04  mag=     6.0000
  13 F= -.11568309E+04 E0= -.11568309E+04  d E =-.115683E+04  mag=     6.0000
  14 F= -.11567352E+04 E0= -.11567352E+04  d E =-.115674E+04  mag=     6.0000
  15 F= -.11568948E+04 E0= -.11568948E+04  d E =-.115689E+04  mag=     6.0000
  16 F= -.11569164E+04 E0= -.11569164E+04  d E =-.115692E+04  mag=     6.0000
  17 F= -.11569395E+04 E0= -.11569395E+04  d E =-.115694E+04  mag=     6.0000
  18 F= -.11569540E+04 E0= -.11569540E+04  d E =-.115695E+04  mag=     6.0000
  19 F= -.11569578E+04 E0= -.11569578E+04  d E =-.115696E+04  mag=     6.0000
  20 F= -.11569749E+04 E0= -.11569749E+04  d E =-.115697E+04  mag=     6.0000
  21 F= -.11569762E+04 E0= -.11569762E+04  d E =-.115698E+04  mag=     6.0000
  22 F= -.11569857E+04 E0= -.11569857E+04  d E =-.115699E+04  mag=     6.0000
  23 F= -.11569876E+04 E0= -.11569876E+04  d E =-.115699E+04  mag=     6.0000
  24 F= -.11569886E+04 E0= -.11569886E+04  d E =-.115699E+04  mag=     6.0000
  25 F= -.11569971E+04 E0= -.11569971E+04  d E =-.115700E+04  mag=     6.0000
  26 F= -.11569640E+04 E0= -.11569640E+04  d E =-.115696E+04  mag=     6.0000
  27 F= -.11570108E+04 E0= -.11570108E+04  d E =-.115701E+04  mag=     6.0000
  28 F= -.11570090E+04 E0= -.11570090E+04  d E =-.115701E+04  mag=     6.0000
  29 F= -.11570300E+04 E0= -.11570300E+04  d E =-.115703E+04  mag=     6.0000
  30 F= -.11570533E+04 E0= -.11570533E+04  d E =-.115705E+04  mag=     6.0000
  31 F= -.11571278E+04 E0= -.11571278E+04  d E =-.115713E+04  mag=     6.0000
  32 F= -.11571472E+04 E0= -.11571472E+04  d E =-.115715E+04  mag=     6.0000
  33 F= -.11571857E+04 E0= -.11571857E+04  d E =-.115719E+04  mag=     6.0000
  34 F= -.11572312E+04 E0= -.11572312E+04  d E =-.115723E+04  mag=     6.0000
  35 F= -.11572728E+04 E0= -.11572728E+04  d E =-.115727E+04  mag=     6.0000
  36 F= -.11573175E+04 E0= -.11573175E+04  d E =-.115732E+04  mag=     6.0000
  37 F= -.11573465E+04 E0= -.11573465E+04  d E =-.115735E+04  mag=     6.0000
  38 F= -.11573675E+04 E0= -.11573675E+04  d E =-.115737E+04  mag=     6.0000
   1 F= -.11573680E+04 E0= -.11573680E+04  d E =-.199091E-14  mag=     6.0000
   1 F= -.11573732E+04 E0= -.11573732E+04  d E =-.131626E-16  mag=     4.0192
   1 F= -.11573775E+04 E0= -.11573775E+04  d E =-.115738E+04  mag=     4.0000
   2 F= -.11573898E+04 E0= -.11573898E+04  d E =-.115739E+04  mag=     4.0000
   3 F= -.11573964E+04 E0= -.11573964E+04  d E =-.115740E+04  mag=     4.0000
   4 F= -.11574069E+04 E0= -.11574069E+04  d E =-.115741E+04  mag=     4.0000
   5 F= -.11574140E+04 E0= -.11574140E+04  d E =-.115741E+04  mag=     4.0000
   6 F= -.11574187E+04 E0= -.11574187E+04  d E =-.115742E+04  mag=     4.0000
   7 F= -.11574226E+04 E0= -.11574226E+04  d E =-.115742E+04  mag=     4.0000
   8 F= -.11574279E+04 E0= -.11574279E+04  d E =-.115743E+04  mag=     4.0000
   9 F= -.11574283E+04 E0= -.11574283E+04  d E =-.115743E+04  mag=     4.0000
  10 F= -.11574397E+04 E0= -.11574397E+04  d E =-.115744E+04  mag=     4.0000
  11 F= -.11574264E+04 E0= -.11574264E+04  d E =-.115743E+04  mag=     4.0000
  12 F= -.11574644E+04 E0= -.11574644E+04  d E =-.115746E+04  mag=     4.0000
  13 F= -.11574686E+04 E0= -.11574686E+04  d E =-.115747E+04  mag=     4.0000
  14 F= -.11574752E+04 E0= -.11574752E+04  d E =-.115748E+04  mag=     4.0000
  15 F= -.11574808E+04 E0= -.11574808E+04  d E =-.115748E+04  mag=     4.0000
  16 F= -.11574834E+04 E0= -.11574834E+04  d E =-.115748E+04  mag=     4.0000
  17 F= -.11574851E+04 E0= -.11574851E+04  d E =-.115749E+04  mag=     4.0000
  18 F= -.11574887E+04 E0= -.11574887E+04  d E =-.115749E+04  mag=     4.0000
  19 F= -.11574906E+04 E0= -.11574906E+04  d E =-.115749E+04  mag=     4.0000
   1 F= -.11574922E+04 E0= -.11574922E+04  d E =-.141201E-19  mag=     4.0000
   1 F= -.11568281E+04 E0= -.11568204E+04  d E =-.154676E-01  mag=     6.0330
   1 F= -.11571702E+04 E0= -.11571617E+04  d E =-.170270E-01  mag=     6.0353
   1 F= -.11573154E+04 E0= -.11573126E+04  d E =-.570104E-02  mag=     4.2912
   1 F= -.11574813E+04 E0= -.11574813E+04  d E =-.352028E-04  mag=     3.9988
   1 F= -.11574452E+04 E0= -.11574452E+04  d E =-.685390E-46  mag=     3.9992
   1 F= -.11574921E+04 E0= -.11574921E+04  d E =-.470980E-21  mag=     4.0000

       N       E                     dE             d eps       ncg     rms          rms(c)
...
DAV:   9    -0.115749560379E+04    0.14168E-01   -0.26440E-02  2344   0.905E-01    0.206E-01
DAV:  10    -0.115749450664E+04    0.10972E-02   -0.16067E-02  1952   0.335E-01    0.208E-01
DAV:  11    -0.115749394176E+04    0.56488E-03   -0.27363E-03  2008   0.148E-01    0.146E-01
DAV:  12    -0.115749274378E+04    0.11980E-02   -0.12986E-03  1464   0.198E-01    0.107E-01
DAV:  13    -0.115749204247E+04    0.70131E-03   -0.37439E-03  2144   0.277E-01    0.732E-02
DAV:  14    -0.115749207878E+04   -0.36315E-04   -0.18881E-03  1576   0.121E-01
   1 F= -.11574921E+04 E0= -.11574921E+04  d E =-.470980E-21  mag=     4.0000

  free  energy   TOTEN  =     -1157.49207878 eV
  energy  without entropy=    -1157.49207878  energy(sigma->0) =    -1157.49207878
```

It has 2 holes more than the nominal charges would give. It started from the perfect crystal's positions, with the bonds round one or two ions bent to hold the extra charge, slightly shaken. In 67 steps F fell by 7.59 eV, E0 ended at −1157.4921 eV, and the largest force ended at 0.063 eV/Å. The cell's moment is 4.00 μB, against 6.00 without the defect. The last 27 of those steps, a run of their own, and the second sampling of k took 151 min of wall time on 16 CPU cores.

Its atoms are C 1 to 2, F 3 to 74, Na 75 to 82, Si 83 to 84, Mn 85 to 86, Se 87 to 88, Pt 89 to 91 and Pb 92 to 99. These are the relaxed atoms nearest to the defect, and any others that moved far, with the moments that VASP found in their spheres.

| Atom | From the defect (Å) | Offset x, y, z (Å) | Moved (Å) | Moment (μB) |
|---|---|---|---|---|
| F13 | 1.76 | 1.63 −0.47 0.46 | 0.21 | −0.17 |
| F47 | 1.95 | −1.43 0.99 −0.90 | 0.73 | −0.18 |
| F27 | 2.33 | −1.17 −0.35 1.98 | 0.68 | −0.01 |
| F73 | 2.45 | −0.52 −2.36 −0.37 | 0.50 | −0.14 |
| F35 | 2.80 | 0.14 −0.15 −2.79 | 0.94 | −0.10 |
| Na80 | 2.86 | −2.78 0.21 0.63 | 0.90 | 0.00 |
| Pb96 | 2.94 | 1.25 −2.54 0.78 | 0.98 | −0.30 |
| Na78 | 3.15 | −0.64 3.05 −0.45 | 0.89 | 0.00 |
| Na81 | 3.47 | −0.10 −2.36 −2.54 | 0.09 | 0.00 |
| F44 | 3.49 | 1.96 −2.47 −1.50 | 0.10 | −0.02 |
| Na76 | 3.58 | 3.52 0.54 0.38 | 0.54 | 0.00 |
| Pb97 | 3.62 | −1.82 0.75 −3.04 | 0.42 | −0.30 |
| F30 | 3.63 | 1.05 3.39 0.77 | 1.71 | −0.01 |
| F46 | 3.84 | −2.24 −1.65 −2.64 | 0.07 | −0.02 |
| F25 | 4.32 | 3.43 0.64 2.56 | 0.52 | 0.00 |
| F24 | 4.36 | 3.49 2.59 −0.37 | 0.37 | 0.00 |
| F61 | 4.78 | −4.08 0.67 2.40 | 0.59 | 0.00 |
| F3 | 4.90 | −3.51 −2.05 2.74 | 0.62 | 0.00 |
| F4 | 5.04 | 3.34 2.61 −2.72 | 0.33 | 0.00 |
| F53 | 5.10 | 3.01 −4.02 0.86 | 1.18 | −0.14 |
| F64 | 5.21 | −0.13 −2.11 −4.76 | 0.66 | 0.00 |
| F5 | 5.22 | −0.59 0.70 −5.14 | 0.77 | −0.02 |
| F39 | 5.35 | 4.27 −1.94 2.57 | 0.53 | 0.00 |
| F19 | 5.39 | 2.51 4.56 −1.40 | 0.94 | 0.00 |

VASP's levels round the last filled one were these, in eV.

```
 spin component 1
 k-point     1 :       0.2300    0.2700   -0.3750
  band No.  band energies     occupation
    376      -0.6285      1.00000
    377      -0.5899      1.00000
    378      -0.5541      1.00000
    379      -0.5446      1.00000
    380      -0.5208      1.00000
    381      -0.3891      1.00000
    382       0.5368      0.00000
    383       1.0287      0.00000
    384       1.4642      0.00000
    385       1.6691      0.00000
    386       1.6748      0.00000
    387       1.8506      0.00000
 spin component 2
 k-point     1 :       0.2300    0.2700   -0.3750
  band No.  band energies     occupation
    372      -0.5772      1.00000
    373      -0.5546      1.00000
    374      -0.5304      1.00000
    375      -0.4360      1.00000
    376      -0.1797      1.00000
    377       0.2584      1.00000
    378       2.3674      0.00000
    379       2.4649      0.00000
    380       2.5676      0.00000
    381       2.6217      0.00000
    382       2.6489      0.00000
    383       2.6855      0.00000
```

The mean potential at the atoms differs from the perfect cell's so that +0.190 eV is added to each, and the perfect cell's highest filled level, −0.242 eV, is taken away. The shares are from VASP's projections on the atoms.

| Spin | Band | Level (eV) | Filling | Atoms spanned | Largest shares |
|---|---|---|---|---|---|
| up | 381 | 0.04 | 1.00 | 9.6 | Pb99 22%, F27 17%, F18 9% |
| up | 382 | 0.97 | 0.00 | 5 | Pb97 36%, F47 17%, F54 14% |
| up | 383 | 1.46 | 0.00 | 5.3 | Pb96 35%, F13 16%, F73 13% |
| up | 384 | 1.90 | 0.00 | 2.3 | Mn86 64%, F44 9%, F10 8% |
| down | 376 | 0.25 | 1.00 | 6.8 | Pb97 31%, F47 13%, F54 12% |
| down | 377 | 0.69 | 1.00 | 5.6 | Pb96 35%, F13 14%, F53 13% |
| down | 378 | 2.80 | 0.00 | 4.6 | Pt90 40%, Pt91 20%, F39 6% |

VASP's potentials at the atoms were these, in eV.

```
       1 -62.2084       2 -61.9346       3 -82.9574       4 -82.6077       5 -82.8917
       6 -82.6851       7 -85.0570       8 -82.8199       9 -85.1355      10 -82.9892
      11 -82.7162      12 -82.9994      13 -81.1552      14 -84.0475      15 -82.8231
      16 -81.4433      17 -81.5845      18 -81.4630      19 -82.4967      20 -83.1134
      21 -83.3930      22 -82.8024      23 -82.5159      24 -82.1190      25 -82.0538
      26 -82.7421      27 -80.5277      28 -82.1544      29 -82.1196      30 -80.6470
      31 -82.8912      32 -84.9217      33 -82.7052      34 -85.0868      35 -81.4946
      36 -82.8668      37 -82.8504      38 -83.1154      39 -82.8437      40 -82.5216
      41 -83.1177      42 -82.8047      43 -84.9452      44 -83.1712      45 -84.7286
      46 -83.0128      47 -81.7061      48 -82.7486      49 -82.6429      50 -83.8370
      51 -82.6271      52 -82.1216      53 -81.6336      54 -81.9880      55 -82.9266
      56 -83.1165      57 -83.0980      58 -82.6102      59 -82.7140      60 -82.2046
      61 -82.2935      62 -82.7677      63 -82.8267      64 -82.2770      65 -82.0961
      66 -82.7248      67 -82.6894      68 -85.1554      69 -82.7507      70 -84.7714
      71 -82.9747      72 -82.7528      73 -81.0427      74 -83.2279      75 -51.2349
      76 -50.5698      77 -51.0931      78 -50.9913      79 -51.3535      80 -50.4906
      81 -50.3062      82 -50.8671      83 -91.6845      84 -91.7083      85 -81.8660
      86 -81.9982      87 -65.4951      88 -65.3662      89 -80.3516      90 -80.2567
      91 -80.3847      92-101.7506      93-101.5049      94-101.3554      95-101.6476
      96-101.3483      97-101.7620      98-102.0253      99-100.9709
```

F30, 3.6 Å away, lies 1.6 V from the far atoms' median. So the alignment leaves out Pb94.

The point-charge model gives +0.781 eV for the images. Beyond 5.07 Å the 61 remaining far atoms' potentials differ from the model's by +0.180 V, with a scatter of 0.181 V. So E_corr = 0.781 − (−2)(0.180) = +1.140 eV.

E_defect − E_perfect = −1157.4921 − (−1215.3589) = 57.867 eV.

With the second sampling of k the same atoms gave this.

```
   1 F= -.11574011E+04 E0= -.11574011E+04  d E =-.319469E-55  mag=     3.9999
```

There the difference is −1157.4011 − (−1215.2737) = 57.873 eV. The error bar is √(0.006² + 0.362² + 0.001²), which is rounded to 0.36 eV.

Against the pure elements, with E_F = 0, E_f = 57.867 + (1.140) + (−51.349) + (−2)(−0.234) = 8.13 ± 0.36 eV. It becomes 8.13 + (−1.68) = 6.44 eV when fixed by the rival phases.

##### Charge −3

VASP printed this energy after each step of the relaxation, in eV, and then these last iterations.

```
   1 F= -.11492185E+04 E0= -.11492170E+04  d E =-.298532E-02  mag=     5.0000
   1 F= -.11531093E+04 E0= -.11531081E+04  d E =-.115311E+04  mag=     5.0000
   2 F= -.11544153E+04 E0= -.11544153E+04  d E =-.115442E+04  mag=     5.0000
   3 F= -.11549961E+04 E0= -.11549961E+04  d E =-.115500E+04  mag=     5.0000
   4 F= -.11551161E+04 E0= -.11551161E+04  d E =-.115512E+04  mag=     5.0000
   5 F= -.11552655E+04 E0= -.11552613E+04  d E =-.115527E+04  mag=     5.0000
   6 F= -.11556871E+04 E0= -.11556869E+04  d E =-.115569E+04  mag=     5.0000
   7 F= -.11560009E+04 E0= -.11560009E+04  d E =-.115600E+04  mag=     5.0000
   8 F= -.11552311E+04 E0= -.11552311E+04  d E =-.115523E+04  mag=     5.0000
   9 F= -.11563267E+04 E0= -.11563267E+04  d E =-.115633E+04  mag=     5.0000
  10 F= -.11561297E+04 E0= -.11561297E+04  d E =-.115613E+04  mag=     5.0000
  11 F= -.11564780E+04 E0= -.11564780E+04  d E =-.115648E+04  mag=     5.0000
  12 F= -.11565686E+04 E0= -.11565686E+04  d E =-.115657E+04  mag=     5.0000
  13 F= -.11566132E+04 E0= -.11566132E+04  d E =-.115661E+04  mag=     5.0000
  14 F= -.11566482E+04 E0= -.11566482E+04  d E =-.115665E+04  mag=     5.0000
  15 F= -.11566679E+04 E0= -.11566679E+04  d E =-.115667E+04  mag=     5.0000
  16 F= -.11566926E+04 E0= -.11566926E+04  d E =-.115669E+04  mag=     5.0000
  17 F= -.11567052E+04 E0= -.11567052E+04  d E =-.115671E+04  mag=     5.0000
  18 F= -.11567155E+04 E0= -.11567155E+04  d E =-.115672E+04  mag=     5.0000
  19 F= -.11567231E+04 E0= -.11567231E+04  d E =-.115672E+04  mag=     5.0000
  20 F= -.11567283E+04 E0= -.11567283E+04  d E =-.115673E+04  mag=     5.0000
  21 F= -.11567333E+04 E0= -.11567333E+04  d E =-.115673E+04  mag=     5.0000
  22 F= -.11567410E+04 E0= -.11567410E+04  d E =-.115674E+04  mag=     5.0000
  23 F= -.11567454E+04 E0= -.11567454E+04  d E =-.115675E+04  mag=     5.0000
  24 F= -.11567538E+04 E0= -.11567538E+04  d E =-.115675E+04  mag=     5.0000
  25 F= -.11567639E+04 E0= -.11567639E+04  d E =-.115676E+04  mag=     5.0000
  26 F= -.11568199E+04 E0= -.11568199E+04  d E =-.115682E+04  mag=     5.0000
  27 F= -.11566720E+04 E0= -.11566720E+04  d E =-.115667E+04  mag=     5.0000
  28 F= -.11568767E+04 E0= -.11568767E+04  d E =-.115688E+04  mag=     5.0000
  29 F= -.11569849E+04 E0= -.11569849E+04  d E =-.115698E+04  mag=     5.0000
  30 F= -.11570306E+04 E0= -.11570306E+04  d E =-.115703E+04  mag=     5.0000
  31 F= -.11570558E+04 E0= -.11570558E+04  d E =-.115706E+04  mag=     5.0000
  32 F= -.11570771E+04 E0= -.11570771E+04  d E =-.115708E+04  mag=     5.0000
  33 F= -.11570974E+04 E0= -.11570974E+04  d E =-.115710E+04  mag=     5.0000
  34 F= -.11571134E+04 E0= -.11571134E+04  d E =-.115711E+04  mag=     5.0000
  35 F= -.11571241E+04 E0= -.11571241E+04  d E =-.115712E+04  mag=     5.0000
   1 F= -.11571249E+04 E0= -.11571249E+04  d E =-.127070E-23  mag=     5.0000
   1 F= -.11571249E+04 E0= -.11571249E+04  d E =-.132476E-35  mag=     5.0053
   1 F= -.11571360E+04 E0= -.11571360E+04  d E =-.115714E+04  mag=     4.9998
   2 F= -.11571826E+04 E0= -.11571826E+04  d E =-.115718E+04  mag=     5.0005
   3 F= -.11571960E+04 E0= -.11571960E+04  d E =-.115720E+04  mag=     5.0002
   4 F= -.11572178E+04 E0= -.11572178E+04  d E =-.115722E+04  mag=     4.9997
   5 F= -.11572495E+04 E0= -.11572495E+04  d E =-.115725E+04  mag=     5.0002
   6 F= -.11572716E+04 E0= -.11572716E+04  d E =-.115727E+04  mag=     5.0000
   7 F= -.11572865E+04 E0= -.11572865E+04  d E =-.115729E+04  mag=     5.0000
   8 F= -.11573151E+04 E0= -.11573151E+04  d E =-.115732E+04  mag=     5.0001
   9 F= -.11573317E+04 E0= -.11573317E+04  d E =-.115733E+04  mag=     5.0004
  10 F= -.11573439E+04 E0= -.11573439E+04  d E =-.115734E+04  mag=     4.9998
  11 F= -.11573668E+04 E0= -.11573668E+04  d E =-.115737E+04  mag=     4.9997
  12 F= -.11573546E+04 E0= -.11573546E+04  d E =-.115735E+04  mag=     5.0000
  13 F= -.11573985E+04 E0= -.11573985E+04  d E =-.115740E+04  mag=     4.9998
  14 F= -.11574135E+04 E0= -.11574135E+04  d E =-.115741E+04  mag=     5.0002
  15 F= -.11574356E+04 E0= -.11574356E+04  d E =-.115744E+04  mag=     5.0001
  16 F= -.11574591E+04 E0= -.11574591E+04  d E =-.115746E+04  mag=     4.9999
  17 F= -.11574960E+04 E0= -.11574960E+04  d E =-.115750E+04  mag=     5.0000
  18 F= -.11575088E+04 E0= -.11575088E+04  d E =-.115751E+04  mag=     5.0001
  19 F= -.11575421E+04 E0= -.11575421E+04  d E =-.115754E+04  mag=     5.0002
  20 F= -.11575781E+04 E0= -.11575781E+04  d E =-.115758E+04  mag=     4.9999
  21 F= -.11575934E+04 E0= -.11575934E+04  d E =-.115759E+04  mag=     5.0000
  22 F= -.11576075E+04 E0= -.11576075E+04  d E =-.115761E+04  mag=     4.9999
  23 F= -.11576174E+04 E0= -.11576174E+04  d E =-.115762E+04  mag=     5.0001
  24 F= -.11576219E+04 E0= -.11576219E+04  d E =-.115762E+04  mag=     5.0001
  25 F= -.11576254E+04 E0= -.11576254E+04  d E =-.115763E+04  mag=     4.9999
  26 F= -.11576313E+04 E0= -.11576313E+04  d E =-.115763E+04  mag=     4.9999
  27 F= -.11576297E+04 E0= -.11576297E+04  d E =-.115763E+04  mag=     5.0002
  28 F= -.11576387E+04 E0= -.11576387E+04  d E =-.115764E+04  mag=     5.0000
  29 F= -.11576380E+04 E0= -.11576380E+04  d E =-.115764E+04  mag=     5.0001
  30 F= -.11576456E+04 E0= -.11576456E+04  d E =-.115765E+04  mag=     4.9999
  31 F= -.11576398E+04 E0= -.11576398E+04  d E =-.115764E+04  mag=     5.0000
  32 F= -.11576474E+04 E0= -.11576474E+04  d E =-.115765E+04  mag=     5.0000
  33 F= -.11576454E+04 E0= -.11576454E+04  d E =-.115765E+04  mag=     5.0000
  34 F= -.11576513E+04 E0= -.11576513E+04  d E =-.115765E+04  mag=     5.0000
  35 F= -.11576510E+04 E0= -.11576510E+04  d E =-.115765E+04  mag=     5.0000
  36 F= -.11576537E+04 E0= -.11576537E+04  d E =-.115765E+04  mag=     5.0000
  37 F= -.11576532E+04 E0= -.11576532E+04  d E =-.115765E+04  mag=     5.0000
  38 F= -.11576562E+04 E0= -.11576562E+04  d E =-.115766E+04  mag=     5.0000
  39 F= -.11576539E+04 E0= -.11576539E+04  d E =-.115765E+04  mag=     4.9999
  40 F= -.11576598E+04 E0= -.11576598E+04  d E =-.115766E+04  mag=     5.0000
  41 F= -.11576595E+04 E0= -.11576595E+04  d E =-.115766E+04  mag=     5.0000
  42 F= -.11576624E+04 E0= -.11576624E+04  d E =-.115766E+04  mag=     5.0000
  43 F= -.11576619E+04 E0= -.11576619E+04  d E =-.115766E+04  mag=     5.0000
  44 F= -.11576668E+04 E0= -.11576668E+04  d E =-.115767E+04  mag=     5.0000
  45 F= -.11576669E+04 E0= -.11576669E+04  d E =-.115767E+04  mag=     5.0000
  46 F= -.11576726E+04 E0= -.11576726E+04  d E =-.115767E+04  mag=     5.0000
  47 F= -.11576730E+04 E0= -.11576730E+04  d E =-.115767E+04  mag=     5.0000
  48 F= -.11576777E+04 E0= -.11576777E+04  d E =-.115768E+04  mag=     5.0000
  49 F= -.11576792E+04 E0= -.11576792E+04  d E =-.115768E+04  mag=     5.0000
   1 F= -.11576810E+04 E0= -.11576810E+04  d E =-.196446E-27  mag=     5.0000

       N       E                     dE             d eps       ncg     rms          rms(c)
...
DAV:   6    -0.115768557386E+04    0.21349E-02   -0.10630E-02  2184   0.250E-01    0.385E-01
DAV:   7    -0.115768334090E+04    0.22330E-02   -0.48776E-03  1600   0.223E-01    0.197E-01
DAV:   8    -0.115768242424E+04    0.91666E-03   -0.23175E-03  2016   0.176E-01    0.110E-01
DAV:   9    -0.115768116371E+04    0.12605E-02   -0.15053E-03  1552   0.282E-01    0.657E-02
DAV:  10    -0.115768099471E+04    0.16900E-03   -0.20494E-03  1712   0.149E-01    0.634E-02
DAV:  11    -0.115768101057E+04   -0.15861E-04   -0.32123E-04   896   0.582E-02
   1 F= -.11576810E+04 E0= -.11576810E+04  d E =-.196446E-27  mag=     5.0000

  free  energy   TOTEN  =     -1157.68101057 eV
  energy  without entropy=    -1157.68101057  energy(sigma->0) =    -1157.68101057
```

It has 1 hole more than the nominal charges would give. It started from the perfect crystal's positions, with the bonds round one or two ions bent to hold the extra charge, slightly shaken. In 88 steps F fell by 8.46 eV, E0 ended at −1157.6810 eV, and the largest force ended at 0.126 eV/Å. The cell's moment is 5.00 μB, against 6.00 without the defect. The last 51 of those steps, a run of their own, and the second sampling of k took 126 min of wall time on 16 CPU cores.

Its atoms are C 1 to 2, F 3 to 74, Na 75 to 82, Si 83 to 84, Mn 85 to 86, Se 87 to 88, Pt 89 to 91 and Pb 92 to 99. These are the relaxed atoms nearest to the defect, and any others that moved far, with the moments that VASP found in their spheres.

| Atom | From the defect (Å) | Offset x, y, z (Å) | Moved (Å) | Moment (μB) |
|---|---|---|---|---|
| F13 | 1.82 | 1.01 −1.31 0.76 | 1.17 | 0.00 |
| F30 | 2.22 | 1.13 1.87 0.39 | 0.67 | 0.00 |
| F27 | 2.24 | −1.48 0.29 1.65 | 1.02 | −0.01 |
| Na81 | 2.34 | −0.28 −2.02 −1.15 | 1.49 | 0.00 |
| F47 | 2.40 | −1.78 1.23 −1.04 | 0.90 | −0.18 |
| F35 | 2.44 | 0.09 −0.09 −2.43 | 0.65 | −0.09 |
| Na76 | 2.65 | 2.63 0.26 0.14 | 1.38 | 0.00 |
| Na78 | 3.19 | −0.32 3.06 −0.83 | 0.58 | 0.00 |
| Pb99 | 3.26 | −0.77 −1.33 2.87 | 0.88 | 0.00 |
| F73 | 3.27 | −1.54 −2.74 0.92 | 1.87 | 0.00 |
| Na80 | 3.37 | −3.28 0.63 0.45 | 0.58 | 0.00 |
| F44 | 3.50 | 1.91 −2.47 −1.58 | 0.17 | 0.00 |
| F46 | 3.69 | −2.17 −1.58 −2.53 | 0.17 | −0.02 |
| Pb97 | 3.72 | −1.80 0.76 −3.16 | 0.42 | −0.30 |
| F45 | 3.85 | −0.26 2.47 2.94 | 0.33 | 0.00 |
| F33 | 3.91 | −3.58 −1.51 −0.42 | 0.41 | 0.01 |
| F25 | 3.99 | 3.13 0.68 2.38 | 0.33 | 0.00 |
| F42 | 4.21 | 0.40 −4.18 −0.21 | 0.59 | 0.00 |
| F69 | 4.27 | 3.90 −1.71 −0.32 | 0.32 | 0.01 |
| F43 | 4.34 | −2.23 3.01 2.20 | 0.43 | 0.00 |
| Pb94 | 4.38 | 2.09 3.58 1.43 | 0.44 | 0.00 |
| F53 | 4.53 | 0.09 4.42 0.96 | 0.36 | 0.00 |
| F52 | 4.58 | 0.43 −3.83 2.46 | 0.73 | 0.00 |
| C2 | 4.67 | −1.43 3.02 3.26 | 0.38 | 0.00 |

VASP's levels round the last filled one were these, in eV.

```
 spin component 1
 k-point     1 :       0.2300    0.2700   -0.3750
  band No.  band energies     occupation
    377      -0.5826      1.00000
    378      -0.4715      1.00000
    379      -0.3091      1.00000
    380      -0.2437      1.00000
    381      -0.2116      1.00000
    382      -0.1548      1.00000
    383       0.6937      0.00000
    384       1.6224      0.00000
    385       1.7403      0.00000
    386       1.8184      0.00000
    387       2.0495      0.00000
    388       2.3939      0.00000
 spin component 2
 k-point     1 :       0.2300    0.2700   -0.3750
  band No.  band energies     occupation
    372      -0.4810      1.00000
    373      -0.3290      1.00000
    374      -0.2959      1.00000
    375      -0.2250      1.00000
    376      -0.1625      1.00000
    377       0.0110      1.00000
    378       2.3816      0.00000
    379       2.6264      0.00000
    380       2.6441      0.00000
    381       2.6631      0.00000
    382       2.7088      0.00000
    383       2.7409      0.00000
```

The mean potential at the atoms differs from the perfect cell's so that +0.157 eV is added to each, and the perfect cell's highest filled level, −0.242 eV, is taken away. The shares are from VASP's projections on the atoms.

| Spin | Band | Level (eV) | Filling | Atoms spanned | Largest shares |
|---|---|---|---|---|---|
| up | 380 | 0.16 | 1.00 | 3.7 | Pt89 46%, F64 19%, F61 10% |
| up | 381 | 0.19 | 1.00 | 11.2 | Pt89 18%, Pb99 15%, F27 12% |
| up | 382 | 0.24 | 1.00 | 4.5 | Pt89 42%, F64 15%, F61 12% |
| up | 383 | 1.09 | 0.00 | 5.3 | Pb97 35%, F47 18%, F54 14% |
| up | 384 | 2.02 | 0.00 | 2.2 | Mn85 66%, F8 11%, F46 10% |
| down | 374 | 0.10 | 1.00 | 10 | Pt89 23%, Pt91 16%, F64 9% |
| down | 375 | 0.17 | 1.00 | 11.7 | Pt89 17%, Pb99 15%, F27 12% |
| down | 376 | 0.24 | 1.00 | 4.2 | Pt89 44%, F64 16%, F61 12% |
| down | 377 | 0.41 | 1.00 | 8 | Pb97 28%, F47 12%, F54 10% |
| down | 378 | 2.78 | 0.00 | 2.7 | Pt90 59%, F39 12%, F41 10% |

VASP's potentials at the atoms were these, in eV.

```
       1 -62.2031       2 -62.2698       3 -82.8823       4 -82.9496       5 -83.1610
       6 -82.8467       7 -85.1199       8 -82.9110       9 -85.0643      10 -82.7622
      11 -82.2552      12 -83.1049      13 -81.1330      14 -83.9222      15 -82.7523
      16 -81.2963      17 -81.1769      18 -81.0373      19 -82.8161      20 -82.7399
      21 -83.1524      22 -82.9360      23 -82.6939      24 -82.6505      25 -82.4375
      26 -82.8285      27 -80.4040      28 -82.4768      29 -82.5015      30 -80.8577
      31 -82.8114      32 -85.2200      33 -82.7033      34 -85.0414      35 -81.3568
      36 -82.8527      37 -82.4843      38 -83.3660      39 -83.1074      40 -82.4104
      41 -83.1924      42 -82.8112      43 -85.1502      44 -82.4751      45 -85.1355
      46 -83.1014      47 -81.7048      48 -83.1006      49 -82.4099      50 -84.1748
      51 -82.9934      52 -81.2059      53 -81.3844      54 -81.9244      55 -82.5650
      56 -82.9115      57 -82.9652      58 -82.2053      59 -82.3772      60 -82.2192
      61 -81.7998      62 -82.1914      63 -82.8080      64 -81.5526      65 -81.6395
      66 -82.3694      67 -82.9054      68 -85.1575      69 -82.3670      70 -85.1275
      71 -82.9660      72 -82.4448      73 -81.1079      74 -83.1712      75 -51.3257
      76 -51.0457      77 -51.1700      78 -50.8300      79 -51.5689      80 -50.3655
      81 -50.9402      82 -50.7288      83 -92.0278      84 -91.5351      85 -81.9532
      86 -81.6416      87 -65.4709      88 -65.6216      89 -80.0827      90 -80.4156
      91 -80.1449      92-101.4870      93-101.5350      94-101.5357      95-101.6460
      96-101.3964      97-101.7178      98-101.3303      99-100.8523
```

The point-charge model gives +1.756 eV for the images. Beyond 5.07 Å the 57 far atoms' potentials differ from the model's by +0.065 V, with a scatter of 0.229 V. So E_corr = 1.756 − (−3)(0.065) = +1.951 eV.

E_defect − E_perfect = −1157.6810 − (−1215.3589) = 57.678 eV.

With the second sampling of k the same atoms gave this.

```
   1 F= -.11575967E+04 E0= -.11575967E+04  d E =-.178085E-24  mag=     4.9999
```

There the difference is −1157.5967 − (−1215.2737) = 57.677 eV. The error bar is √(0.001² + 0.687² + 0.008²), which is rounded to 0.69 eV.

Against the pure elements, with E_F = 0, E_f = 57.678 + (1.951) + (−51.349) + (−3)(−0.234) = 8.98 ± 0.69 eV. It becomes 8.98 + (−1.68) = 7.30 eV when fixed by the rival phases.

##### Charge −4

VASP printed this energy after each step of the relaxation, in eV, and then these last iterations.

```
   1 F= -.11480091E+04 E0= -.11480042E+04  d E =-.972244E-02  mag=     6.0000
   1 F= -.11519559E+04 E0= -.11519504E+04  d E =-.115196E+04  mag=     6.0000
   2 F= -.11537907E+04 E0= -.11537870E+04  d E =-.115379E+04  mag=     6.0000
   3 F= -.11538787E+04 E0= -.11538787E+04  d E =-.115388E+04  mag=     6.0000
   4 F= -.11533938E+04 E0= -.11533938E+04  d E =-.115339E+04  mag=     6.0000
   5 F= -.11547921E+04 E0= -.11547921E+04  d E =-.115479E+04  mag=     6.0000
   6 F= -.11553029E+04 E0= -.11553029E+04  d E =-.115530E+04  mag=     6.0000
   7 F= -.11557039E+04 E0= -.11557039E+04  d E =-.115570E+04  mag=     6.0000
   8 F= -.11558060E+04 E0= -.11558060E+04  d E =-.115581E+04  mag=     6.0000
   9 F= -.11559553E+04 E0= -.11559553E+04  d E =-.115596E+04  mag=     6.0000
  10 F= -.11559969E+04 E0= -.11559969E+04  d E =-.115600E+04  mag=     6.0000
  11 F= -.11560554E+04 E0= -.11560554E+04  d E =-.115606E+04  mag=     6.0000
  12 F= -.11560851E+04 E0= -.11560851E+04  d E =-.115609E+04  mag=     6.0000
  13 F= -.11561293E+04 E0= -.11561293E+04  d E =-.115613E+04  mag=     6.0000
  14 F= -.11561441E+04 E0= -.11561441E+04  d E =-.115614E+04  mag=     6.0000
  15 F= -.11561677E+04 E0= -.11561677E+04  d E =-.115617E+04  mag=     6.0000
  16 F= -.11561871E+04 E0= -.11561871E+04  d E =-.115619E+04  mag=     6.0000
  17 F= -.11562123E+04 E0= -.11562123E+04  d E =-.115621E+04  mag=     6.0000
  18 F= -.11562297E+04 E0= -.11562297E+04  d E =-.115623E+04  mag=     6.0000
   1 F= -.11562304E+04 E0= -.11562304E+04  d E =-.507364E-34  mag=     6.0000
   1 F= -.11562303E+04 E0= -.11562303E+04  d E =-.484968E-50  mag=     6.0001
   1 F= -.11562433E+04 E0= -.11562433E+04  d E =-.115624E+04  mag=     6.0000
   2 F= -.11562692E+04 E0= -.11562692E+04  d E =-.115627E+04  mag=     6.0000
   3 F= -.11562996E+04 E0= -.11562996E+04  d E =-.115630E+04  mag=     6.0000
   4 F= -.11563080E+04 E0= -.11563080E+04  d E =-.115631E+04  mag=     6.0000
   5 F= -.11563609E+04 E0= -.11563609E+04  d E =-.115636E+04  mag=     6.0000
   6 F= -.11563935E+04 E0= -.11563935E+04  d E =-.115639E+04  mag=     6.0000
   7 F= -.11564010E+04 E0= -.11564010E+04  d E =-.115640E+04  mag=     6.0000
   8 F= -.11564288E+04 E0= -.11564288E+04  d E =-.115643E+04  mag=     6.0000
   9 F= -.11564435E+04 E0= -.11564435E+04  d E =-.115644E+04  mag=     6.0000
  10 F= -.11564660E+04 E0= -.11564660E+04  d E =-.115647E+04  mag=     6.0000
  11 F= -.11564788E+04 E0= -.11564788E+04  d E =-.115648E+04  mag=     6.0000
  12 F= -.11564930E+04 E0= -.11564930E+04  d E =-.115649E+04  mag=     6.0000
  13 F= -.11565031E+04 E0= -.11565031E+04  d E =-.115650E+04  mag=     6.0000
  14 F= -.11565143E+04 E0= -.11565143E+04  d E =-.115651E+04  mag=     6.0000
  15 F= -.11565238E+04 E0= -.11565238E+04  d E =-.115652E+04  mag=     6.0000
  16 F= -.11565447E+04 E0= -.11565447E+04  d E =-.115654E+04  mag=     6.0000
  17 F= -.11565314E+04 E0= -.11565314E+04  d E =-.115653E+04  mag=     6.0000
  18 F= -.11566007E+04 E0= -.11566007E+04  d E =-.115660E+04  mag=     6.0000
  19 F= -.11566768E+04 E0= -.11566768E+04  d E =-.115668E+04  mag=     6.0000
  20 F= -.11563946E+04 E0= -.11563946E+04  d E =-.115639E+04  mag=     6.0000
  21 F= -.11567391E+04 E0= -.11567391E+04  d E =-.115674E+04  mag=     6.0000
  22 F= -.11568136E+04 E0= -.11568136E+04  d E =-.115681E+04  mag=     6.0000
  23 F= -.11568342E+04 E0= -.11568342E+04  d E =-.115683E+04  mag=     6.0000
  24 F= -.11568842E+04 E0= -.11568842E+04  d E =-.115688E+04  mag=     6.0000
  25 F= -.11569007E+04 E0= -.11569007E+04  d E =-.115690E+04  mag=     6.0000
  26 F= -.11569161E+04 E0= -.11569161E+04  d E =-.115692E+04  mag=     6.0000
  27 F= -.11569285E+04 E0= -.11569285E+04  d E =-.115693E+04  mag=     6.0000
  28 F= -.11569409E+04 E0= -.11569409E+04  d E =-.115694E+04  mag=     6.0000
  29 F= -.11569577E+04 E0= -.11569577E+04  d E =-.115696E+04  mag=     6.0000
  30 F= -.11569824E+04 E0= -.11569824E+04  d E =-.115698E+04  mag=     6.0000
  31 F= -.11570149E+04 E0= -.11570149E+04  d E =-.115701E+04  mag=     6.0000
  32 F= -.11570483E+04 E0= -.11570483E+04  d E =-.115705E+04  mag=     6.0000
  33 F= -.11570785E+04 E0= -.11570785E+04  d E =-.115708E+04  mag=     6.0000
  34 F= -.11571053E+04 E0= -.11571053E+04  d E =-.115711E+04  mag=     6.0000
  35 F= -.11571365E+04 E0= -.11571365E+04  d E =-.115714E+04  mag=     6.0000
  36 F= -.11571649E+04 E0= -.11571649E+04  d E =-.115716E+04  mag=     6.0000
  37 F= -.11571872E+04 E0= -.11571872E+04  d E =-.115719E+04  mag=     6.0000
  38 F= -.11572088E+04 E0= -.11572088E+04  d E =-.115721E+04  mag=     6.0000
  39 F= -.11572377E+04 E0= -.11572377E+04  d E =-.115724E+04  mag=     6.0000
  40 F= -.11572387E+04 E0= -.11572387E+04  d E =-.115724E+04  mag=     6.0000
  41 F= -.11572495E+04 E0= -.11572495E+04  d E =-.115725E+04  mag=     6.0000
  42 F= -.11572660E+04 E0= -.11572660E+04  d E =-.115727E+04  mag=     6.0000
  43 F= -.11572734E+04 E0= -.11572734E+04  d E =-.115727E+04  mag=     6.0000
  44 F= -.11572777E+04 E0= -.11572777E+04  d E =-.115728E+04  mag=     6.0000
  45 F= -.11572798E+04 E0= -.11572798E+04  d E =-.115728E+04  mag=     6.0000
  46 F= -.11572799E+04 E0= -.11572799E+04  d E =-.115728E+04  mag=     6.0000
  47 F= -.11572833E+04 E0= -.11572833E+04  d E =-.115728E+04  mag=     6.0000
  48 F= -.11572823E+04 E0= -.11572823E+04  d E =-.115728E+04  mag=     6.0000
  49 F= -.11572871E+04 E0= -.11572871E+04  d E =-.115729E+04  mag=     6.0000
  50 F= -.11572882E+04 E0= -.11572882E+04  d E =-.115729E+04  mag=     6.0000
  51 F= -.11572900E+04 E0= -.11572900E+04  d E =-.115729E+04  mag=     6.0000
  52 F= -.11572927E+04 E0= -.11572927E+04  d E =-.115729E+04  mag=     6.0000
   1 F= -.11572948E+04 E0= -.11572948E+04  d E =-.302605E-51  mag=     6.0000
   1 F= -.11572991E+04 E0= -.11572991E+04  d E =-.613278E-43  mag=     6.0000
   1 F= -.11573033E+04 E0= -.11573033E+04  d E =-.123237E-50  mag=     6.0000

       N       E                     dE             d eps       ncg     rms          rms(c)
...
DAV:  10    -0.115730636428E+04    0.56569E-02   -0.25995E-02  2592   0.854E-01    0.254E-01
DAV:  11    -0.115730472045E+04    0.16438E-02   -0.11677E-02  1920   0.363E-01    0.172E-01
DAV:  12    -0.115730473511E+04   -0.14653E-04   -0.69191E-03  2024   0.209E-01    0.207E-01
DAV:  13    -0.115730338298E+04    0.13521E-02   -0.32585E-03  2064   0.319E-01    0.106E-01
DAV:  14    -0.115730328794E+04    0.95045E-04   -0.34054E-03  1832   0.242E-01    0.882E-02
DAV:  15    -0.115730326419E+04    0.23745E-04   -0.10591E-03  1424   0.949E-02
   1 F= -.11573033E+04 E0= -.11573033E+04  d E =-.123237E-50  mag=     6.0000

  free  energy   TOTEN  =     -1157.30326419 eV
  energy  without entropy=    -1157.30326419  energy(sigma->0) =    -1157.30326419
```

At this charge every ion could keep its nominal one. It started from the perfect crystal's positions, slightly shaken. In 76 steps F fell by 9.29 eV, E0 ended at −1157.3033 eV, and the largest force ended at 0.068 eV/Å. The cell's moment is 6.00 μB, against 6.00 without the defect. The last 56 of those steps, a run of their own, and the second sampling of k took 137 min of wall time on 16 CPU cores.

Its atoms are C 1 to 2, F 3 to 74, Na 75 to 82, Si 83 to 84, Mn 85 to 86, Se 87 to 88, Pt 89 to 91 and Pb 92 to 99. These are the relaxed atoms nearest to the defect, and any others that moved far, with the moments that VASP found in their spheres.

| Atom | From the defect (Å) | Offset x, y, z (Å) | Moved (Å) | Moment (μB) |
|---|---|---|---|---|
| F13 | 1.83 | 1.11 −1.30 0.66 | 1.06 | 0.00 |
| F47 | 2.15 | −1.52 1.29 −0.79 | 0.85 | 0.00 |
| Na81 | 2.27 | −0.27 −1.94 −1.15 | 1.53 | 0.00 |
| F30 | 2.33 | 1.23 1.93 0.42 | 0.79 | 0.00 |
| F27 | 2.42 | −1.43 0.23 1.94 | 0.92 | 0.00 |
| F35 | 2.43 | 0.12 −0.14 −2.42 | 0.62 | 0.00 |
| Na76 | 2.70 | 2.68 0.29 0.13 | 1.32 | 0.00 |
| Na80 | 3.16 | −3.06 0.61 0.54 | 0.73 | 0.00 |
| Na78 | 3.23 | −0.25 3.10 −0.85 | 0.52 | 0.00 |
| F73 | 3.25 | −1.47 −2.75 0.93 | 1.85 | 0.00 |
| Pb99 | 3.56 | −0.85 −1.44 3.14 | 0.58 | 0.00 |
| F44 | 3.57 | 1.91 −2.56 −1.58 | 0.16 | 0.01 |
| Pb97 | 3.64 | −1.84 0.88 −3.02 | 0.36 | 0.00 |
| F46 | 3.71 | −2.24 −1.58 −2.50 | 0.23 | 0.01 |
| F45 | 3.85 | −0.18 2.50 2.93 | 0.37 | 0.00 |
| F33 | 3.93 | −3.63 −1.44 −0.41 | 0.48 | 0.01 |
| F25 | 4.03 | 3.17 0.68 2.39 | 0.34 | 0.00 |
| F43 | 4.29 | −2.17 2.99 2.18 | 0.49 | 0.00 |
| F42 | 4.39 | 0.47 −4.37 −0.15 | 0.39 | 0.00 |
| Pb94 | 4.49 | 2.15 3.65 1.46 | 0.37 | 0.00 |
| F53 | 4.58 | 0.16 4.48 0.95 | 0.35 | 0.00 |
| F52 | 4.58 | 0.47 −3.82 2.48 | 0.77 | 0.00 |
| C2 | 4.64 | −1.36 3.02 3.25 | 0.41 | 0.00 |
| F58 | 4.75 | −2.41 3.68 −1.78 | 0.55 | 0.00 |

VASP's levels round the last filled one were these, in eV.

```
 spin component 1
 k-point     1 :       0.2300    0.2700   -0.3750
  band No.  band energies     occupation
    378      -0.4927      1.00000
    379      -0.3508      1.00000
    380      -0.2374      1.00000
    381      -0.1708      1.00000
    382      -0.1505      1.00000
    383       0.1761      1.00000
    384       1.7012      0.00000
    385       1.7164      0.00000
    386       1.7933      0.00000
    387       1.9302      0.00000
    388       2.3220      0.00000
    389       2.5487      0.00000
 spin component 2
 k-point     1 :       0.2300    0.2700   -0.3750
  band No.  band energies     occupation
    372      -0.5041      1.00000
    373      -0.3556      1.00000
    374      -0.2421      1.00000
    375      -0.1718      1.00000
    376      -0.1509      1.00000
    377       0.1645      1.00000
    378       2.3117      0.00000
    379       2.5391      0.00000
    380       2.5860      0.00000
    381       2.7056      0.00000
    382       2.7791      0.00000
    383       2.8159      0.00000
```

The mean potential at the atoms differs from the perfect cell's so that +0.130 eV is added to each, and the perfect cell's highest filled level, −0.242 eV, is taken away. The shares are from VASP's projections on the atoms.

| Spin | Band | Level (eV) | Filling | Atoms spanned | Largest shares |
|---|---|---|---|---|---|
| up | 380 | 0.13 | 1.00 | 15.5 | Pt89 16%, Pb99 13%, F27 9% |
| up | 381 | 0.20 | 1.00 | 3.7 | Pt89 47%, F64 19%, F61 9% |
| up | 382 | 0.22 | 1.00 | 3.4 | Pt89 49%, F64 18%, F61 13% |
| up | 383 | 0.55 | 1.00 | 6.3 | F47 26%, Pb97 25%, F54 12% |
| up | 384 | 2.07 | 0.00 | 2.4 | Mn85 63%, F33 10%, F26 9% |
| up | 385 | 2.09 | 0.00 | 2.3 | Mn86 64%, F59 10%, F44 9% |
| down | 374 | 0.13 | 1.00 | 15.5 | Pt89 15%, Pb99 13%, F27 9% |
| down | 375 | 0.20 | 1.00 | 3.8 | Pt89 47%, F64 19%, F61 9% |
| down | 376 | 0.22 | 1.00 | 3.3 | Pt89 50%, F64 19%, F61 13% |
| down | 377 | 0.54 | 1.00 | 6.4 | F47 26%, Pb97 25%, F54 13% |
| down | 378 | 2.68 | 0.00 | 2.8 | Pt90 58%, F39 11%, F41 9% |

VASP's potentials at the atoms were these, in eV.

```
       1 -62.3086       2 -62.3650       3 -82.8443       4 -83.1235       5 -82.5751
       6 -82.9703       7 -85.2365       8 -82.7932       9 -85.1540      10 -82.8994
      11 -82.4334      12 -82.5465      13 -80.9250      14 -83.7898      15 -82.6996
      16 -81.1434      17 -81.2456      18 -81.2954      19 -82.9731      20 -82.8414
      21 -83.1235      22 -83.1449      23 -82.6501      24 -82.7946      25 -82.5115
      26 -82.7849      27 -80.4109      28 -82.5528      29 -82.6574      30 -80.7724
      31 -82.8956      32 -85.2937      33 -82.7144      34 -85.1366      35 -80.3658
      36 -82.9368      37 -82.5289      38 -83.4746      39 -83.1535      40 -82.4032
      41 -83.2787      42 -82.8853      43 -85.2377      44 -82.5898      45 -85.2205
      46 -82.8034      47 -80.0600      48 -83.2071      49 -82.4358      50 -84.2769
      51 -83.0901      52 -81.2314      53 -81.3972      54 -80.8491      55 -82.6124
      56 -83.0811      57 -83.0914      58 -82.2118      59 -82.5060      60 -82.1146
      61 -81.7838      62 -82.3573      63 -82.8889      64 -81.5068      65 -81.6897
      66 -82.4900      67 -82.7546      68 -85.2322      69 -82.5113      70 -85.2159
      71 -83.1262      72 -82.4037      73 -81.0639      74 -83.1217      75 -51.2096
      76 -51.0447      77 -51.2835      78 -50.7084      79 -51.5931      80 -50.2242
      81 -50.7683      82 -50.8444      83 -92.1886      84 -91.5867      85 -81.8737
      86 -81.7596      87 -65.2737      88 -65.7281      89 -79.9869      90 -80.5035
      91 -80.2581      92-101.4651      93-101.6641      94-101.5650      95-101.3951
      96-101.3271      97-100.6611      98-101.3518      99-100.8984
```

The point-charge model gives +3.122 eV for the images. Beyond 5.07 Å the 57 far atoms' potentials differ from the model's by +0.016 V, with a scatter of 0.258 V. So E_corr = 3.122 − (−4)(0.016) = +3.188 eV.

E_defect − E_perfect = −1157.3033 − (−1215.3589) = 58.056 eV.

With the second sampling of k the same atoms gave this.

```
   1 F= -.11572215E+04 E0= -.11572215E+04  d E =-.403007E-19  mag=     5.9999
```

There the difference is −1157.2215 − (−1215.2737) = 58.052 eV. The error bar is √(0.003² + 1.032² + 0.003²), which is rounded to 1.03 eV.

Against the pure elements, with E_F = 0, E_f = 58.056 + (3.188) + (−51.349) + (−4)(−0.234) = 10.83 ± 1.03 eV. It becomes 10.83 + (−1.68) = 9.15 eV when fixed by the rival phases.

##### Its transition levels

Its lowest states cross where E_F = (8.98 − (7.25))/2 = 0.87 eV, from −1 to −3 and E_F = (10.83 − (8.98))/1 = 1.85 eV, from −3 to −4.

#### The Pt interstitial, from void 1

##### Charge +4

VASP printed this energy after each step of the relaxation, in eV, and then these last iterations.

```
   1 F= -.12673668E+04 E0= -.12673609E+04  d E =-.116853E-01  mag=     4.0000
   1 F= -.12677571E+04 E0= -.12677532E+04  d E =-.126776E+04  mag=     4.0000
   2 F= -.12678785E+04 E0= -.12678749E+04  d E =-.126788E+04  mag=     4.0000
   3 F= -.12673742E+04 E0= -.12673714E+04  d E =-.126737E+04  mag=     4.0000
   4 F= -.12679816E+04 E0= -.12679786E+04  d E =-.126798E+04  mag=     4.0000
   5 F= -.12681055E+04 E0= -.12681030E+04  d E =-.126811E+04  mag=     4.0000
   6 F= -.12681814E+04 E0= -.12681787E+04  d E =-.126818E+04  mag=     4.0000
   7 F= -.12662071E+04 E0= -.12662021E+04  d E =-.126621E+04  mag=     4.0000
   8 F= -.12680937E+04 E0= -.12680897E+04  d E =-.126809E+04  mag=     4.0000
   9 F= -.12682144E+04 E0= -.12682111E+04  d E =-.126821E+04  mag=     4.0000
  10 F= -.12682006E+04 E0= -.12681972E+04  d E =-.126820E+04  mag=     4.0000
  11 F= -.12675234E+04 E0= -.12675191E+04  d E =-.126752E+04  mag=     4.0000
  12 F= -.12681608E+04 E0= -.12681565E+04  d E =-.126816E+04  mag=     4.0000
  13 F= -.12682332E+04 E0= -.12682296E+04  d E =-.126823E+04  mag=     4.0000
   1 F= -.12682514E+04 E0= -.12682475E+04  d E =-.790962E-02  mag=     4.0000
   1 F= -.12682509E+04 E0= -.12682470E+04  d E =-.769437E-02  mag=     3.9989
   1 F= -.12682739E+04 E0= -.12682710E+04  d E =-.126827E+04  mag=     3.9996
   2 F= -.12684061E+04 E0= -.12684028E+04  d E =-.126841E+04  mag=     4.0002
   3 F= -.12684254E+04 E0= -.12684222E+04  d E =-.126843E+04  mag=     4.0003
   4 F= -.12684629E+04 E0= -.12684596E+04  d E =-.126846E+04  mag=     4.0002
   5 F= -.12684851E+04 E0= -.12684823E+04  d E =-.126849E+04  mag=     4.0003
   6 F= -.12685024E+04 E0= -.12685002E+04  d E =-.126850E+04  mag=     4.0001
   7 F= -.12685171E+04 E0= -.12685158E+04  d E =-.126852E+04  mag=     4.0000
   8 F= -.12685262E+04 E0= -.12685255E+04  d E =-.126853E+04  mag=     4.0001
   9 F= -.12685342E+04 E0= -.12685338E+04  d E =-.126853E+04  mag=     4.0001
  10 F= -.12685386E+04 E0= -.12685384E+04  d E =-.126854E+04  mag=     4.0002
  11 F= -.12685419E+04 E0= -.12685418E+04  d E =-.126854E+04  mag=     4.0001
  12 F= -.12685428E+04 E0= -.12685427E+04  d E =-.126854E+04  mag=     4.0001
  13 F= -.12685457E+04 E0= -.12685456E+04  d E =-.126855E+04  mag=     4.0000
  14 F= -.12685473E+04 E0= -.12685473E+04  d E =-.126855E+04  mag=     4.0000
  15 F= -.12685490E+04 E0= -.12685489E+04  d E =-.126855E+04  mag=     4.0000
  16 F= -.12685495E+04 E0= -.12685495E+04  d E =-.126855E+04  mag=     3.9998
  17 F= -.12685517E+04 E0= -.12685517E+04  d E =-.126855E+04  mag=     4.0000
  18 F= -.12685561E+04 E0= -.12685561E+04  d E =-.126856E+04  mag=     3.9999
  19 F= -.12685585E+04 E0= -.12685585E+04  d E =-.126856E+04  mag=     4.0001
  20 F= -.12685616E+04 E0= -.12685616E+04  d E =-.126856E+04  mag=     4.0000
  21 F= -.12685623E+04 E0= -.12685623E+04  d E =-.126856E+04  mag=     4.0000
   1 F= -.12685642E+04 E0= -.12685642E+04  d E =-.168896E-05  mag=     4.0000

       N       E                     dE             d eps       ncg     rms          rms(c)
...
DAV:   6    -0.126856631915E+04    0.12766E-02   -0.76403E-03  2088   0.224E-01    0.323E-01
DAV:   7    -0.126856523720E+04    0.10819E-02   -0.44685E-03  1680   0.212E-01    0.169E-01
DAV:   8    -0.126856491435E+04    0.32285E-03   -0.10969E-03  1472   0.108E-01    0.123E-01
DAV:   9    -0.126856455794E+04    0.35641E-03   -0.36667E-04  1008   0.121E-01    0.826E-02
DAV:  10    -0.126856423095E+04    0.32699E-03   -0.87307E-04  1264   0.157E-01    0.466E-02
DAV:  11    -0.126856420127E+04    0.29686E-04   -0.49577E-04   952   0.688E-02
   1 F= -.12685642E+04 E0= -.12685642E+04  d E =-.168896E-05  mag=     4.0000

  free  energy   TOTEN  =     -1268.56420127 eV
  energy  without entropy=    -1268.56419958  energy(sigma->0) =    -1268.56420042
```

It started from PET-MAD's structure, slightly shaken. In 38 steps F fell by 1.20 eV, E0 ended at −1268.5642 eV, and the largest force ended at 0.061 eV/Å. The cell's moment is 4.00 μB, against 6.00 without the defect. The last 23 of those steps, a run of their own, and the second sampling of k took 82 min of wall time on 16 CPU cores.

Its atoms are C 1 to 2, F 3 to 74, Na 75 to 82, Si 83 to 84, Mn 85 to 86, Se 87 to 88, Pt 89 to 93 and Pb 94 to 101. These are the relaxed atoms nearest to the defect, and any others that moved far, with the moments that VASP found in their spheres.

| Atom | From the defect (Å) | Offset x, y, z (Å) | Moved (Å) | Moment (μB) |
|---|---|---|---|---|
| Pt93 (the defect's) | 0.00 | 0.00 0.00 0.00 |  | −0.75 |
| F16 | 1.95 | 1.27 −0.80 1.24 | 0.69 | −0.01 |
| F53 | 1.96 | −1.39 −1.22 0.63 | 0.45 | −0.01 |
| F37 | 2.00 | 1.50 1.03 −0.84 | 0.13 | 0.00 |
| F69 | 2.01 | −1.36 1.08 −1.01 | 0.22 | −0.02 |
| F19 | 2.27 | 0.54 −1.91 −1.11 | 0.62 | −0.12 |
| F39 | 2.73 | −1.71 1.55 1.45 | 0.40 | −0.02 |
| F63 | 3.21 | 1.17 2.70 1.29 | 0.29 | −0.01 |
| F59 | 3.22 | −1.58 −0.80 −2.69 | 0.13 | 0.01 |
| F6 | 3.38 | 2.92 −1.59 −0.64 | 0.35 | 0.00 |
| Pb96 | 3.54 | 0.32 −3.19 1.49 | 0.94 | 0.00 |
| Pt92 | 3.55 | 1.89 2.96 −0.50 | 0.03 | 0.00 |
| Mn86 | 3.56 | −1.98 0.94 −2.81 | 0.20 | 2.92 |
| Na78 | 3.56 | −1.61 −2.69 −1.70 | 0.21 | 0.00 |
| Pb98 | 4.01 | −3.98 0.07 0.47 | 0.39 | 0.00 |
| F24 | 4.18 | 1.92 −3.70 −0.35 | 0.45 | 0.00 |
| Na77 | 4.21 | 2.23 0.65 −3.51 | 0.56 | 0.00 |
| Pb94 | 4.39 | 4.35 −0.02 0.60 | 0.37 | 0.00 |
| F28 | 4.57 | −1.84 0.75 4.12 | 0.63 | 0.00 |
| F4 | 4.69 | 1.24 −3.69 −2.62 | 0.64 | −0.01 |
| F56 | 4.77 | −0.74 3.15 3.51 | 0.32 | 0.00 |
| F54 | 5.92 | 1.48 3.27 4.70 | 0.39 | −0.08 |
| F41 | 6.06 | 1.73 2.92 −5.01 | 0.42 | 0.00 |

These pairs are much closer than any of their kind in the perfect crystal: Mn–Pt at 3.56 Å.

VASP's levels round the last filled one were these, in eV.

```
 spin component 1
 k-point     1 :       0.2300    0.2700   -0.3750
  band No.  band energies     occupation
    383      -0.3786      1.00000
    384      -0.3470      1.00000
    385      -0.2545      1.00000
    386      -0.1102      1.00000
    387      -0.0446      1.00000
    388       0.0746      0.99999
    389       0.1934      0.00001
    390       0.7403      0.00000
    391       1.6475      0.00000
    392       2.1286      0.00000
    393       2.1323      0.00000
    394       2.3049      0.00000
 spin component 2
 k-point     1 :       0.2300    0.2700   -0.3750
  band No.  band energies     occupation
    379      -0.3669      1.00000
    380      -0.3282      1.00000
    381      -0.2270      1.00000
    382      -0.1381      1.00000
    383      -0.0868      1.00000
    384       0.0275      1.00000
    385       1.9230      0.00000
    386       2.6800      0.00000
    387       2.6932      0.00000
    388       2.7731      0.00000
    389       2.7842      0.00000
    390       2.9178      0.00000
```

The mean potential at the atoms differs from the perfect cell's so that −0.102 eV is added to each, and the perfect cell's highest filled level, −0.242 eV, is taken away. The shares are from VASP's projections on the atoms.

| Spin | Band | Level (eV) | Filling | Atoms spanned | Largest shares |
|---|---|---|---|---|---|
| up | 388 | 0.21 | 1.00 | 3.1 | Pt89 52%, F61 15%, F64 13% |
| up | 389 | 0.33 | 0.00 | 8.6 | Pb99 28%, Pt89 9%, Pt90 8% |
| up | 390 | 0.88 | 0.00 | 1.7 | Pt93 76%, F19 11% |
| up | 391 | 1.79 | 0.00 | 2.8 | Mn86 57%, F62 12%, Pt93 9% |
| down | 384 | 0.17 | 1.00 | 3.1 | Pt89 53%, F61 15%, F64 13% |
| down | 385 | 2.06 | 0.00 | 2.9 | Pt93 56%, F53 9%, F16 9% |

The defect, or an ion beside it, has taken one or more electrons from the host, each of which leaves a hole. The orbital that holds the hole, or part of it, spans 8.6 atoms and lies near the valence band's edge, so the hole has gone to the band. From this start the defect doesn't localise that carrier, so this isn't counted as a charge state of its own. The carrier is taken as free, which leaves out any weaker binding.

##### Charge +2

VASP printed this energy after each step of the relaxation, in eV, and then these last iterations.

```
   1 F= -.12663553E+04 E0= -.12663553E+04  d E =-.182741E-05  mag=     6.0000
   1 F= -.12672969E+04 E0= -.12672969E+04  d E =-.126730E+04  mag=     6.0000
   2 F= -.12676974E+04 E0= -.12676974E+04  d E =-.126770E+04  mag=     6.0000
   3 F= -.12677954E+04 E0= -.12677954E+04  d E =-.126780E+04  mag=     6.0000
   4 F= -.12680745E+04 E0= -.12680745E+04  d E =-.126807E+04  mag=     6.0000
   5 F= -.12680739E+04 E0= -.12680739E+04  d E =-.126807E+04  mag=     6.0000
   6 F= -.12681014E+04 E0= -.12681014E+04  d E =-.126810E+04  mag=     6.0000
   7 F= -.12681035E+04 E0= -.12681035E+04  d E =-.126810E+04  mag=     6.0000
   8 F= -.12681105E+04 E0= -.12681105E+04  d E =-.126811E+04  mag=     6.0000
   9 F= -.12681076E+04 E0= -.12681076E+04  d E =-.126811E+04  mag=     6.0000
  10 F= -.12681156E+04 E0= -.12681156E+04  d E =-.126812E+04  mag=     6.0000
  11 F= -.12679957E+04 E0= -.12679957E+04  d E =-.126800E+04  mag=     6.0000
  12 F= -.12681139E+04 E0= -.12681139E+04  d E =-.126811E+04  mag=     6.0000
  13 F= -.12681162E+04 E0= -.12681162E+04  d E =-.126812E+04  mag=     6.0000
  14 F= -.12681131E+04 E0= -.12681131E+04  d E =-.126811E+04  mag=     6.0000
  15 F= -.12681174E+04 E0= -.12681174E+04  d E =-.126812E+04  mag=     6.0000
  16 F= -.12681151E+04 E0= -.12681151E+04  d E =-.126812E+04  mag=     6.0000
  17 F= -.12681182E+04 E0= -.12681182E+04  d E =-.126812E+04  mag=     6.0000
   1 F= -.12681205E+04 E0= -.12681205E+04  d E =-.161407E-27  mag=     6.0000

       N       E                     dE             d eps       ncg     rms          rms(c)
DAV:   1    -0.126812046971E+04   -0.12681E+04   -0.32463E-05   808   0.105E-02    0.588E-03
DAV:   2    -0.126812046926E+04    0.45465E-06   -0.39590E-06   808   0.614E-03    0.537E-03
DAV:   3    -0.126812046923E+04    0.29162E-07   -0.14066E-06   808   0.292E-03
   1 F= -.12681205E+04 E0= -.12681205E+04  d E =-.161407E-27  mag=     6.0000

  free  energy   TOTEN  =     -1268.12046923 eV
  energy  without entropy=    -1268.12046923  energy(sigma->0) =    -1268.12046923
```

It has 2 electrons more than the nominal charges would give. It started from PET-MAD's structure, with the bonds round one or two ions bent to hold the extra charge, slightly shaken. In 19 steps F fell by 1.77 eV, E0 ended at −1268.1205 eV, and the largest force ended at 0.101 eV/Å. The cell's moment is 6.00 μB, against 6.00 without the defect. The relaxation and the second sampling of k took 68 min of wall time on 16 CPU cores.

Its atoms are C 1 to 2, F 3 to 74, Na 75 to 82, Si 83 to 84, Mn 85 to 86, Se 87 to 88, Pt 89 to 93 and Pb 94 to 101. These are the relaxed atoms nearest to the defect, and any others that moved far, with the moments that VASP found in their spheres.

| Atom | From the defect (Å) | Offset x, y, z (Å) | Moved (Å) | Moment (μB) |
|---|---|---|---|---|
| Pt93 (the defect's) | 0.00 | 0.00 0.00 0.00 |  | −0.03 |
| F16 | 1.97 | 1.35 −0.82 1.18 | 0.56 | 0.00 |
| F53 | 1.98 | −1.36 −1.34 0.53 | 0.47 | 0.00 |
| F37 | 2.01 | 1.47 1.08 −0.84 | 0.02 | 0.00 |
| F69 | 2.01 | −1.42 1.03 −0.98 | 0.19 | −0.02 |
| F39 | 2.83 | −1.84 1.45 1.58 | 0.17 | 0.00 |
| F19 | 2.93 | 0.48 −2.50 −1.44 | 0.16 | 0.00 |
| F59 | 3.23 | −1.55 −0.89 −2.69 | 0.05 | 0.02 |
| F6 | 3.25 | 2.66 −1.69 −0.79 | 0.16 | 0.00 |
| Pb96 | 3.38 | 0.45 −3.16 1.11 | 0.79 | 0.00 |
| F63 | 3.46 | 1.30 2.94 1.29 | 0.07 | 0.00 |
| Mn86 | 3.53 | −2.01 0.83 −2.78 | 0.07 | 2.96 |
| F38 | 3.59 | −0.21 −1.33 3.32 | 0.08 | 0.00 |
| Pt92 | 3.59 | 1.88 3.00 −0.57 | 0.08 | 0.00 |
| Pb98 | 4.01 | −3.98 0.00 0.47 | 0.32 | 0.00 |
| Pb94 | 4.23 | 4.22 −0.06 0.36 | 0.31 | 0.00 |

These pairs are much closer than any of their kind in the perfect crystal: Mn–Pt at 3.53 Å.

VASP's levels round the last filled one were these, in eV.

```
 spin component 1
 k-point     1 :       0.2300    0.2700   -0.3750
  band No.  band energies     occupation
    385      -0.0416      1.00000
    386       0.0573      1.00000
    387       0.1260      1.00000
    388       0.2585      1.00000
    389       0.2663      1.00000
    390       0.5334      1.00000
    391       1.6871      0.00000
    392       2.1635      0.00000
    393       2.1737      0.00000
    394       2.3742      0.00000
    395       2.5948      0.00000
    396       2.8448      0.00000
 spin component 2
 k-point     1 :       0.2300    0.2700   -0.3750
  band No.  band energies     occupation
    379      -0.0439      1.00000
    380       0.0554      1.00000
    381       0.1030      1.00000
    382       0.2282      1.00000
    383       0.2557      1.00000
    384       0.5222      1.00000
    385       2.5621      0.00000
    386       2.8333      0.00000
    387       2.8616      0.00000
    388       2.9192      0.00000
    389       2.9830      0.00000
    390       3.0364      0.00000
```

The mean potential at the atoms differs from the perfect cell's so that −0.140 eV is added to each, and the perfect cell's highest filled level, −0.242 eV, is taken away. The shares are from VASP's projections on the atoms.

| Spin | Band | Level (eV) | Filling | Atoms spanned | Largest shares |
|---|---|---|---|---|---|
| up | 386 | 0.16 | 1.00 | 2.9 | Pt89 55%, F61 15%, F64 13% |
| up | 387 | 0.23 | 1.00 | 2.1 | Pt93 68%, F53 8%, F16 6% |
| up | 388 | 0.36 | 1.00 | 1.6 | Pt93 77%, F16 9%, Mn86 3% |
| up | 389 | 0.37 | 1.00 | 1.5 | Pt93 81%, F53 8% |
| up | 390 | 0.63 | 1.00 | 1.3 | Pt93 87% |
| up | 391 | 1.79 | 0.00 | 2.6 | Mn86 60%, F62 12%, F69 7% |
| down | 380 | 0.16 | 1.00 | 2.9 | Pt89 55%, F61 15%, F64 13% |
| down | 381 | 0.20 | 1.00 | 2.1 | Pt93 67%, F53 8%, F16 7% |
| down | 382 | 0.33 | 1.00 | 1.5 | Pt93 82%, F16 11%, F69 3% |
| down | 383 | 0.36 | 1.00 | 1.6 | Pt93 79%, F53 10%, F37 3% |
| down | 384 | 0.62 | 1.00 | 1.3 | Pt93 87% |
| down | 385 | 2.66 | 0.00 | 3.6 | Pt92 48%, Pt93 17%, F66 11% |

VASP's potentials at the atoms were these, in eV.

```
       1 -61.4657       2 -61.5594       3 -82.6764       4 -82.1274       5 -82.4903
       6 -82.0597       7 -84.4709       8 -82.2534       9 -84.3467      10 -82.3347
      11 -82.4404      12 -82.1254      13 -82.7160      14 -83.3367      15 -82.0966
      16 -82.5048      17 -81.2631      18 -80.8437      19 -82.2627      20 -82.4789
      21 -82.4520      22 -82.1461      23 -81.9200      24 -82.2605      25 -82.3833
      26 -82.2913      27 -82.3528      28 -81.9620      29 -81.6064      30 -82.7333
      31 -82.3195      32 -84.4991      33 -82.2619      34 -84.3687      35 -82.3089
      36 -82.0789      37 -84.1146      38 -82.5441      39 -82.6262      40 -82.1410
      41 -82.5926      42 -82.4115      43 -84.5186      44 -82.3202      45 -84.5216
      46 -82.1722      47 -82.4273      48 -82.2845      49 -82.3941      50 -83.4699
      51 -82.0251      52 -81.2803      53 -82.5024      54 -81.0412      55 -82.0269
      56 -82.6663      57 -82.6714      58 -82.0712      59 -82.2312      60 -81.8180
      61 -81.5159      62 -82.6082      63 -82.2927      64 -81.5651      65 -81.5007
      66 -82.4706      67 -82.1100      68 -84.4104      69 -83.8386      70 -84.4284
      71 -82.2847      72 -82.0212      73 -82.4406      74 -82.5201      75 -50.6941
      76 -50.6465      77 -50.5624      78 -50.4970      79 -50.6603      80 -50.2028
      81 -50.3028      82 -50.0651      83 -91.2340      84 -91.1205      85 -81.2899
      86 -81.4622      87 -64.6712      88 -64.7376      89 -79.6818      90 -79.9955
      91 -79.8974      92 -80.0137      93 -77.5743      94-101.2635      95-100.6932
      96-101.7496      97-100.9772      98-101.2789      99-100.6422     100-101.2287
     101-100.8640
```

The point-charge model gives +0.781 eV for the images. Beyond 5.07 Å the 60 far atoms' potentials differ from the model's by −0.112 V, with a scatter of 0.197 V. So E_corr = 0.781 − (+2)(−0.112) = +1.005 eV.

E_defect − E_perfect = −1268.1205 − (−1215.3589) = −52.762 eV.

With the second sampling of k the same atoms gave this.

```
   1 F= -.12680359E+04 E0= -.12680359E+04  d E =-.432211E-13  mag=     6.0000
```

There the difference is −1268.0359 − (−1215.2737) = −52.762 eV. The error bar is √(0.001² + 0.394² + 0.006²), which is rounded to 0.40 eV.

Against the pure elements, with E_F = 0, E_f = −52.762 + (1.005) − (−51.349) + (+2)(−0.234) = −0.88 ± 0.40 eV. It becomes −0.88 − (−1.68) = 0.81 eV when fixed by the rival phases.

#### The Pt-on-Na antisite, on site Na4

##### Charge +3

VASP printed this energy after each step of the relaxation, in eV, and then these last iterations.

```
   1 F= -.12572128E+04 E0= -.12572072E+04  d E =-.112456E-01  mag=     2.3345
   1 F= -.12581040E+04 E0= -.12581010E+04  d E =-.125810E+04  mag=     3.7861
   2 F= -.12586966E+04 E0= -.12586943E+04  d E =-.125870E+04  mag=     4.0513
   3 F= -.12588823E+04 E0= -.12588773E+04  d E =-.125888E+04  mag=     4.6418
   4 F= -.12590616E+04 E0= -.12590573E+04  d E =-.125906E+04  mag=     4.4419
   5 F= -.12587412E+04 E0= -.12587362E+04  d E =-.125874E+04  mag=     4.5616
   6 F= -.12592830E+04 E0= -.12592780E+04  d E =-.125928E+04  mag=     4.5686
   7 F= -.12594394E+04 E0= -.12594334E+04  d E =-.125944E+04  mag=     4.8765
   8 F= -.12596130E+04 E0= -.12596074E+04  d E =-.125961E+04  mag=     5.1977
   9 F= -.12597646E+04 E0= -.12597603E+04  d E =-.125976E+04  mag=     5.5487
  10 F= -.12593089E+04 E0= -.12593089E+04  d E =-.125931E+04  mag=     6.0000
  11 F= -.12600000E+04 E0= -.12600000E+04  d E =-.126000E+04  mag=     6.0000
  12 F= -.12598515E+04 E0= -.12598515E+04  d E =-.125985E+04  mag=     6.0000
  13 F= -.12601961E+04 E0= -.12601961E+04  d E =-.126020E+04  mag=     6.0000
  14 F= -.12601379E+04 E0= -.12601379E+04  d E =-.126014E+04  mag=     6.0000
  15 F= -.12602391E+04 E0= -.12602391E+04  d E =-.126024E+04  mag=     6.0000
  16 F= -.12602758E+04 E0= -.12602758E+04  d E =-.126028E+04  mag=     6.0000
  17 F= -.12602858E+04 E0= -.12602858E+04  d E =-.126029E+04  mag=     6.0000
  18 F= -.12603030E+04 E0= -.12603030E+04  d E =-.126030E+04  mag=     6.0000
  19 F= -.12603122E+04 E0= -.12603122E+04  d E =-.126031E+04  mag=     6.0000
  20 F= -.12603235E+04 E0= -.12603235E+04  d E =-.126032E+04  mag=     6.0000
  21 F= -.12603292E+04 E0= -.12603292E+04  d E =-.126033E+04  mag=     6.0000
  22 F= -.12603304E+04 E0= -.12603304E+04  d E =-.126033E+04  mag=     6.0000
  23 F= -.12603374E+04 E0= -.12603374E+04  d E =-.126034E+04  mag=     6.0000
  24 F= -.12603363E+04 E0= -.12603363E+04  d E =-.126034E+04  mag=     6.0000
  25 F= -.12603396E+04 E0= -.12603396E+04  d E =-.126034E+04  mag=     6.0000
  26 F= -.12603014E+04 E0= -.12603014E+04  d E =-.126030E+04  mag=     6.0000
  27 F= -.12603424E+04 E0= -.12603424E+04  d E =-.126034E+04  mag=     6.0000
  28 F= -.12603331E+04 E0= -.12603331E+04  d E =-.126033E+04  mag=     6.0000
  29 F= -.12603446E+04 E0= -.12603446E+04  d E =-.126034E+04  mag=     6.0000
  30 F= -.12603403E+04 E0= -.12603403E+04  d E =-.126034E+04  mag=     6.0000
  31 F= -.12603478E+04 E0= -.12603478E+04  d E =-.126035E+04  mag=     6.0000
  32 F= -.12603479E+04 E0= -.12603479E+04  d E =-.126035E+04  mag=     6.0000
  33 F= -.12603487E+04 E0= -.12603487E+04  d E =-.126035E+04  mag=     6.0000
  34 F= -.12603507E+04 E0= -.12603507E+04  d E =-.126035E+04  mag=     6.0000
  35 F= -.12601852E+04 E0= -.12601852E+04  d E =-.126019E+04  mag=     6.0000
  36 F= -.12603507E+04 E0= -.12603507E+04  d E =-.126035E+04  mag=     6.0000
  37 F= -.12601621E+04 E0= -.12601621E+04  d E =-.126016E+04  mag=     6.0000
  38 F= -.12603464E+04 E0= -.12603464E+04  d E =-.126035E+04  mag=     6.0000
   1 F= -.12603477E+04 E0= -.12603477E+04  d E =-.445226E-21  mag=     6.0000

       N       E                     dE             d eps       ncg     rms          rms(c)
DAV:   1    -0.126034766705E+04   -0.12603E+04   -0.88074E-05   824   0.207E-02    0.245E-02
DAV:   2    -0.126034766807E+04   -0.10160E-05   -0.18533E-05   800   0.127E-02    0.223E-02
DAV:   3    -0.126034766843E+04   -0.36041E-06   -0.78533E-06   800   0.634E-03
   1 F= -.12603477E+04 E0= -.12603477E+04  d E =-.445226E-21  mag=     6.0000

  free  energy   TOTEN  =     -1260.34766843 eV
  energy  without entropy=    -1260.34766843  energy(sigma->0) =    -1260.34766843
```

At this charge every ion could keep its nominal one. It started from the perfect crystal's positions, slightly shaken. In 40 steps F fell by 3.13 eV, E0 ended at −1260.3477 eV, and the largest force ended at 0.250 eV/Å. The cell's moment is 6.00 μB, against 6.00 without the defect. The relaxation and the second sampling of k took 185 min of wall time on 16 CPU cores.

Its atoms are C 1 to 2, F 3 to 74, Na 75 to 81, Si 82 to 83, Mn 84 to 85, Se 86 to 87, Pt 88 to 92 and Pb 93 to 100. These are the relaxed atoms nearest to the defect, and any others that moved far, with the moments that VASP found in their spheres.

| Atom | From the defect (Å) | Offset x, y, z (Å) | Moved (Å) | Moment (μB) |
|---|---|---|---|---|
| Pt88 (the defect's) | 0.00 | 0.00 0.00 0.00 | 0.04 | 0.00 |
| F19 | 1.93 | 1.84 0.40 0.43 | 0.50 | 0.00 |
| F53 | 1.94 | −0.42 0.86 1.68 | 0.65 | 0.00 |
| F59 | 1.95 | 0.01 1.68 −1.00 | 0.26 | −0.01 |
| F15 | 1.97 | 0.44 −0.85 −1.72 | 0.56 | 0.00 |
| F30 | 1.98 | 0.24 −1.63 1.10 | 0.40 | 0.00 |
| F58 | 1.98 | −1.86 −0.43 −0.53 | 0.28 | 0.00 |
| F42 | 3.51 | −3.23 1.04 0.89 | 0.10 | 0.00 |
| Se86 | 3.62 | −0.58 0.75 −3.49 | 0.19 | 0.00 |
| F47 | 3.68 | −1.83 −3.18 0.32 | 0.33 | 0.00 |
| Pt90 | 3.72 | −0.03 −3.62 0.86 | 0.25 | 0.00 |
| Mn85 | 3.74 | −0.41 3.59 −0.94 | 0.18 | 2.91 |
| F4 | 3.75 | 3.28 −1.21 −1.35 | 0.16 | 0.00 |
| F69 | 3.77 | 0.10 3.68 0.77 | 0.20 | 0.02 |
| F29 | 3.92 | 3.51 1.11 −1.32 | 0.35 | 0.00 |
| Pb95 | 4.00 | 2.57 0.13 3.06 | 0.66 | 0.00 |
| Pb97 | 4.25 | −2.27 2.81 2.24 | 0.41 | 0.00 |
| F12 | 4.45 | 0.80 1.81 −3.98 | 0.39 | 0.00 |
| F16 | 5.45 | 3.82 1.95 3.37 | 0.51 | 0.00 |
| F20 | 6.20 | 2.06 −3.17 −4.92 | 0.52 | 0.00 |
| F64 | 6.34 | −3.20 3.78 −3.97 | 0.43 | 0.00 |
| F61 | 6.41 | −4.78 −2.55 3.43 | 0.39 | 0.00 |
| F18 | 6.56 | 4.25 −3.42 −3.63 | 0.52 | 0.00 |
| F57 | 6.61 | 1.47 −4.81 4.30 | 0.33 | 0.00 |

VASP's levels round the last filled one were these, in eV.

```
 spin component 1
 k-point     1 :       0.2300    0.2700   -0.3750
  band No.  band energies     occupation
    381      -0.1085      1.00000
    382      -0.0769      1.00000
    383      -0.0340      1.00000
    384       0.0412      1.00000
    385       0.0702      1.00000
    386       0.1128      1.00000
    387       0.9310      0.00000
    388       1.7400      0.00000
    389       1.9918      0.00000
    390       2.0788      0.00000
    391       2.2899      0.00000
    392       2.4788      0.00000
 spin component 2
 k-point     1 :       0.2300    0.2700   -0.3750
  band No.  band energies     occupation
    375      -0.1089      1.00000
    376      -0.0786      1.00000
    377      -0.0348      1.00000
    378       0.0384      1.00000
    379       0.0654      1.00000
    380       0.1119      1.00000
    381       1.1880      0.00000
    382       1.9744      0.00000
    383       2.5590      0.00000
    384       2.7739      0.00000
    385       2.8857      0.00000
    386       2.9155      0.00000
```

The mean potential at the atoms differs from the perfect cell's so that −0.015 eV is added to each, and the perfect cell's highest filled level, −0.242 eV, is taken away. The shares are from VASP's projections on the atoms.

| Spin | Band | Level (eV) | Filling | Atoms spanned | Largest shares |
|---|---|---|---|---|---|
| up | 381 | 0.12 | 1.00 | 2.7 | Pt91 57%, F28 15%, F25 9% |
| up | 382 | 0.15 | 1.00 | 3.9 | Pt89 47%, F61 11%, F64 10% |
| up | 383 | 0.19 | 1.00 | 2.8 | Pt91 56%, F28 16%, F25 10% |
| up | 384 | 0.27 | 1.00 | 3.5 | Pt92 51%, F37 8%, F11 6% |
| up | 385 | 0.30 | 1.00 | 4.6 | Pt92 44%, F63 8%, Pt89 6% |
| up | 386 | 0.34 | 1.00 | 3.6 | Pt92 50%, F37 10%, F66 6% |
| up | 387 | 1.16 | 0.00 | 4.5 | Pt88 35%, Mn85 29%, F31 8% |
| up | 388 | 1.97 | 0.00 | 5.1 | Mn85 34%, Pt88 25%, F59 8% |
| down | 375 | 0.12 | 1.00 | 2.7 | Pt91 58%, F28 15%, F25 9% |
| down | 376 | 0.15 | 1.00 | 3.9 | Pt89 47%, F61 11%, F64 9% |
| down | 377 | 0.19 | 1.00 | 2.8 | Pt91 56%, F28 16%, F25 11% |
| down | 378 | 0.26 | 1.00 | 3.5 | Pt92 51%, F37 8%, F11 6% |
| down | 379 | 0.29 | 1.00 | 4.4 | Pt92 45%, F63 8%, Pt89 7% |
| down | 380 | 0.34 | 1.00 | 3.6 | Pt92 50%, F37 11%, F66 6% |
| down | 381 | 1.41 | 0.00 | 3.1 | Pt88 54%, Pt90 9%, F30 8% |

VASP's potentials at the atoms were these, in eV.

```
       1 -61.5094       2 -61.3315       3 -82.6372       4 -82.7100       5 -82.5966
       6 -82.7968       7 -84.5500       8 -82.0405       9 -84.4205      10 -82.3851
      11 -82.2007      12 -82.7618      13 -82.6417      14 -84.2210      15 -82.9467
      16 -81.1304      17 -80.9948      18 -81.1991      19 -83.7233      20 -82.4765
      21 -82.3654      22 -83.1038      23 -81.9296      24 -82.7338      25 -81.8397
      26 -81.9463      27 -82.3967      28 -81.5730      29 -82.3209      30 -84.4888
      31 -82.8841      32 -84.2941      33 -81.8403      34 -84.3738      35 -82.4985
      36 -81.9461      37 -81.6723      38 -82.5428      39 -82.4344      40 -82.6295
      41 -82.6265      42 -82.7013      43 -84.2731      44 -82.4920      45 -84.2628
      46 -82.1172      47 -82.6455      48 -82.3784      49 -82.3258      50 -83.6036
      51 -82.6224      52 -81.0018      53 -82.6960      54 -80.9786      55 -82.7329
      56 -82.3927      57 -82.6030      58 -83.7503      59 -84.2685      60 -82.3582
      61 -81.6756      62 -82.4115      63 -82.0754      64 -81.9060      65 -82.1373
      66 -81.8999      67 -82.0717      68 -84.4490      69 -82.2917      70 -84.2912
      71 -82.1712      72 -82.6945      73 -82.7461      74 -84.3026      75 -50.8907
      76 -50.3880      77 -50.2704      78 -50.7239      79 -50.1527      80 -50.5830
      81 -50.1537      82 -91.9380      83 -91.8009      84 -81.1508      85 -81.7316
      86 -65.5825      87 -64.8418      88 -81.0819      89 -79.7476      90 -80.3243
      91 -79.7057      92 -79.5550      93-101.0315      94-100.8750      95-101.5951
      96-100.7525      97-101.2044      98-100.7463      99-101.2937     100-101.1076
```

F74, 5.2 Å away, lies 1.6 V from the far atoms' median. So the alignment leaves out F74.

The point-charge model gives +1.756 eV for the images. Beyond 5.07 Å the 58 remaining far atoms' potentials differ from the model's by −0.007 V, with a scatter of 0.223 V. So E_corr = 1.756 − (+3)(−0.007) = +1.778 eV.

E_defect − E_perfect = −1260.3477 − (−1215.3589) = −44.989 eV.

With the second sampling of k the same atoms gave this.

```
   1 F= -.12602662E+04 E0= -.12602662E+04  d E =-.301955E-31  mag=     6.0000
```

There the difference is −1260.2662 − (−1215.2737) = −44.993 eV. The error bar is √(0.004² + 0.668² + 0.009²), which is rounded to 0.67 eV.

Against the pure elements, with E_F = 0, E_f = −44.989 + (1.778) + (−3.278) − (−51.349) + (+3)(−0.234) = 4.16 ± 0.67 eV. It becomes 4.16 + (−4.61) − (−1.68) = 1.23 eV when fixed by the rival phases.

##### Charge +2

VASP printed this energy after each step of the relaxation, in eV, and then these last iterations.

```
   1 F= -.12563169E+04 E0= -.12563111E+04  d E =-.116324E-01  mag=     7.0000
   1 F= -.12580388E+04 E0= -.12580334E+04  d E =-.125804E+04  mag=     7.0000
   2 F= -.12585743E+04 E0= -.12585743E+04  d E =-.125857E+04  mag=     7.0000
   3 F= -.12583963E+04 E0= -.12583963E+04  d E =-.125840E+04  mag=     7.0000
   4 F= -.12591930E+04 E0= -.12591930E+04  d E =-.125919E+04  mag=     7.0000
   5 F= -.12591711E+04 E0= -.12591711E+04  d E =-.125917E+04  mag=     7.0000
   6 F= -.12594494E+04 E0= -.12594494E+04  d E =-.125945E+04  mag=     7.0000
   7 F= -.12591867E+04 E0= -.12591867E+04  d E =-.125919E+04  mag=     7.0000
   8 F= -.12595114E+04 E0= -.12595114E+04  d E =-.125951E+04  mag=     7.0000
   9 F= -.12595346E+04 E0= -.12595346E+04  d E =-.125953E+04  mag=     7.0000
  10 F= -.12596815E+04 E0= -.12596815E+04  d E =-.125968E+04  mag=     7.0000
  11 F= -.12596935E+04 E0= -.12596935E+04  d E =-.125969E+04  mag=     7.0000
  12 F= -.12597185E+04 E0= -.12597185E+04  d E =-.125972E+04  mag=     7.0000
  13 F= -.12597222E+04 E0= -.12597222E+04  d E =-.125972E+04  mag=     7.0000
  14 F= -.12597299E+04 E0= -.12597299E+04  d E =-.125973E+04  mag=     7.0000
  15 F= -.12595973E+04 E0= -.12595973E+04  d E =-.125960E+04  mag=     7.0000
  16 F= -.12597350E+04 E0= -.12597350E+04  d E =-.125974E+04  mag=     7.0000
  17 F= -.12596710E+04 E0= -.12596710E+04  d E =-.125967E+04  mag=     7.0000
  18 F= -.12597367E+04 E0= -.12597367E+04  d E =-.125974E+04  mag=     7.0000
  19 F= -.12597210E+04 E0= -.12597210E+04  d E =-.125972E+04  mag=     7.0000
  20 F= -.12597396E+04 E0= -.12597396E+04  d E =-.125974E+04  mag=     7.0000
  21 F= -.12597441E+04 E0= -.12597441E+04  d E =-.125974E+04  mag=     7.0000
  22 F= -.12597329E+04 E0= -.12597329E+04  d E =-.125973E+04  mag=     7.0000
  23 F= -.12597488E+04 E0= -.12597488E+04  d E =-.125975E+04  mag=     7.0000
  24 F= -.12597448E+04 E0= -.12597448E+04  d E =-.125974E+04  mag=     7.0000
  25 F= -.12597517E+04 E0= -.12597517E+04  d E =-.125975E+04  mag=     7.0000
  26 F= -.12596411E+04 E0= -.12596411E+04  d E =-.125964E+04  mag=     7.0000
  27 F= -.12597521E+04 E0= -.12597521E+04  d E =-.125975E+04  mag=     7.0000
  28 F= -.12597037E+04 E0= -.12597037E+04  d E =-.125970E+04  mag=     7.0000
  29 F= -.12597495E+04 E0= -.12597495E+04  d E =-.125975E+04  mag=     7.0000
  30 F= -.12597509E+04 E0= -.12597509E+04  d E =-.125975E+04  mag=     7.0000
   1 F= -.12597513E+04 E0= -.12597513E+04  d E =-.370351E-28  mag=     7.0000

       N       E                     dE             d eps       ncg     rms          rms(c)
DAV:   1    -0.125975133320E+04   -0.12598E+04   -0.10783E-05   800   0.635E-03    0.638E-03
DAV:   2    -0.125975133311E+04    0.86948E-07   -0.32237E-06   800   0.522E-03    0.544E-03
DAV:   3    -0.125975133323E+04   -0.11767E-06   -0.13223E-06   800   0.266E-03
   1 F= -.12597513E+04 E0= -.12597513E+04  d E =-.370351E-28  mag=     7.0000

  free  energy   TOTEN  =     -1259.75133323 eV
  energy  without entropy=    -1259.75133323  energy(sigma->0) =    -1259.75133323
```

It has 1 electron more than the nominal charges would give. It started from the perfect crystal's positions, with the bonds round one or two ions bent to hold the extra charge, slightly shaken. In 32 steps F fell by 3.43 eV, E0 ended at −1259.7513 eV, and the largest force ended at 0.121 eV/Å. The cell's moment is 7.00 μB, against 6.00 without the defect. The relaxation and the second sampling of k took 188 min of wall time on 16 CPU cores.

Its atoms are C 1 to 2, F 3 to 74, Na 75 to 81, Si 82 to 83, Mn 84 to 85, Se 86 to 87, Pt 88 to 92 and Pb 93 to 100. These are the relaxed atoms nearest to the defect, and any others that moved far, with the moments that VASP found in their spheres.

| Atom | From the defect (Å) | Offset x, y, z (Å) | Moved (Å) | Moment (μB) |
|---|---|---|---|---|
| Pt88 (the defect's) | 0.00 | 0.00 0.00 0.00 | 0.14 | 0.75 |
| F53 | 1.96 | −0.19 0.88 1.74 | 0.39 | 0.00 |
| F15 | 1.98 | 0.23 −0.86 −1.77 | 0.49 | 0.00 |
| F59 | 2.01 | 0.02 1.73 −1.02 | 0.16 | 0.01 |
| F30 | 2.03 | 0.34 −1.65 1.12 | 0.22 | 0.02 |
| F19 | 2.20 | 2.13 0.45 0.26 | 0.25 | 0.09 |
| F58 | 2.30 | −2.18 −0.40 −0.60 | 0.05 | 0.07 |
| Se86 | 3.62 | −0.73 0.69 −3.48 | 0.15 | 0.00 |
| F47 | 3.62 | −1.83 −3.10 0.43 | 0.15 | 0.00 |
| F4 | 3.64 | 3.16 −1.19 −1.35 | 0.18 | 0.00 |
| F42 | 3.67 | −3.41 1.01 0.90 | 0.04 | 0.00 |
| Pt90 | 3.73 | −0.04 −3.61 0.93 | 0.13 | 0.00 |
| Mn85 | 3.75 | −0.45 3.59 −1.00 | 0.10 | 2.94 |
| Si82 | 3.77 | 3.76 −0.06 −0.25 | 0.09 | 0.00 |
| Pb95 | 3.79 | 2.41 0.19 2.92 | 0.50 | 0.00 |
| Pb97 | 4.17 | −2.29 2.74 2.16 | 0.31 | 0.00 |
| F16 | 5.29 | 3.61 2.03 3.28 | 0.34 | 0.00 |
| F20 | 6.10 | 1.99 −3.30 −4.72 | 0.30 | 0.00 |

VASP's levels round the last filled one were these, in eV.

```
 spin component 1
 k-point     1 :       0.2300    0.2700   -0.3750
  band No.  band energies     occupation
    382      -0.1504      1.00000
    383      -0.1050      1.00000
    384      -0.0907      1.00000
    385      -0.0217      1.00000
    386      -0.0006      1.00000
    387       0.0550      1.00000
    388       1.2885      0.00000
    389       2.0072      0.00000
    390       2.0683      0.00000
    391       2.2446      0.00000
    392       2.4064      0.00000
    393       2.7370      0.00000
 spin component 2
 k-point     1 :       0.2300    0.2700   -0.3750
  band No.  band energies     occupation
    375      -0.1565      1.00000
    376      -0.1094      1.00000
    377      -0.0917      1.00000
    378      -0.0246      1.00000
    379      -0.0065      1.00000
    380       0.0525      1.00000
    381       1.6091      0.00000
    382       2.0842      0.00000
    383       2.7416      0.00000
    384       2.7718      0.00000
    385       2.9074      0.00000
    386       2.9539      0.00000
```

The mean potential at the atoms differs from the perfect cell's so that −0.051 eV is added to each, and the perfect cell's highest filled level, −0.242 eV, is taken away. The shares are from VASP's projections on the atoms.

| Spin | Band | Level (eV) | Filling | Atoms spanned | Largest shares |
|---|---|---|---|---|---|
| up | 385 | 0.17 | 1.00 | 3.7 | Pt92 50%, F37 9%, F66 6% |
| up | 386 | 0.19 | 1.00 | 5.2 | Pt92 41%, Pt89 7%, F63 6% |
| up | 387 | 0.25 | 1.00 | 3.9 | Pt92 48%, F37 10%, F66 6% |
| up | 388 | 1.48 | 0.00 | 3.7 | Mn85 46%, Pt88 21%, F31 10% |
| down | 378 | 0.17 | 1.00 | 3.5 | Pt92 51%, F37 9%, F66 7% |
| down | 379 | 0.18 | 1.00 | 5.1 | Pt92 41%, Pt89 9%, F63 7% |
| down | 380 | 0.24 | 1.00 | 3.8 | Pt92 48%, F37 10%, F66 6% |
| down | 381 | 1.80 | 0.00 | 2 | Pt88 70%, F19 6%, F58 5% |

VASP's potentials at the atoms were these, in eV.

```
       1 -61.5943       2 -61.4770       3 -82.6539       4 -82.3814       5 -82.6421
       6 -82.5065       7 -84.6312       8 -82.1707       9 -84.4795      10 -82.3872
      11 -82.2454      12 -82.7646      13 -82.7376      14 -84.1730      15 -82.8406
      16 -81.2272      17 -81.0130      18 -81.0979      19 -83.1718      20 -82.5591
      21 -82.4645      22 -82.5104      23 -81.9670      24 -82.2525      25 -81.7945
      26 -82.0757      27 -82.4852      28 -81.6324      29 -81.8149      30 -84.0319
      31 -82.7529      32 -84.4156      33 -81.9439      34 -84.4809      35 -82.5386
      36 -82.0964      37 -81.7645      38 -82.6120      39 -82.4858      40 -82.3924
      41 -82.6254      42 -82.5806      43 -84.4409      44 -82.4727      45 -84.3852
      46 -82.2116      47 -82.6473      48 -82.3605      49 -82.3507      50 -83.5926
      51 -82.5834      52 -81.0609      53 -82.5155      54 -80.9878      55 -82.4326
      56 -82.5224      57 -82.6755      58 -82.8371      59 -83.7720      60 -82.1214
      61 -81.6899      62 -82.4215      63 -82.1646      64 -81.8235      65 -81.8485
      66 -81.9250      67 -82.1758      68 -84.5128      69 -82.2479      70 -84.4176
      71 -82.2569      72 -82.7118      73 -82.6372      74 -84.2745      75 -50.9233
      76 -50.3808      77 -50.2981      78 -50.7656      79 -50.2523      80 -50.4634
      81 -50.1467      82 -91.5520      83 -91.5008      84 -81.2280      85 -81.6653
      86 -65.5848      87 -64.8943      88 -79.4519      89 -79.7905      90 -80.2657
      91 -79.7741      92 -79.6337      93-101.0541      94-100.8550      95-101.7036
      96-100.8446      97-101.3058      98-100.8114      99-101.3241     100-101.0589
```

F74, 5.3 Å away, lies 1.6 V from the far atoms' median. So the alignment leaves out F74.

The point-charge model gives +0.781 eV for the images. Beyond 5.07 Å the 58 remaining far atoms' potentials differ from the model's by −0.058 V, with a scatter of 0.142 V. So E_corr = 0.781 − (+2)(−0.058) = +0.897 eV.

E_defect − E_perfect = −1259.7513 − (−1215.3589) = −44.392 eV.

With the second sampling of k the same atoms gave this.

```
   1 F= -.12596682E+04 E0= -.12596682E+04  d E =-.634810E-14  mag=     7.0000
```

There the difference is −1259.6682 − (−1215.2737) = −44.395 eV. The error bar is √(0.002² + 0.283² + 0.005²), which is rounded to 0.29 eV.

Against the pure elements, with E_F = 0, E_f = −44.392 + (0.897) + (−3.278) − (−51.349) + (+2)(−0.234) = 4.11 ± 0.29 eV. It becomes 4.11 + (−4.61) − (−1.68) = 1.18 eV when fixed by the rival phases.

##### Charge +1

VASP printed this energy after each step of the relaxation, in eV, and then these last iterations.

```
   1 F= -.12560377E+04 E0= -.12560377E+04  d E =-.877331E-15  mag=     7.9975
   1 F= -.12579680E+04 E0= -.12579680E+04  d E =-.125797E+04  mag=     7.9990
   2 F= -.12579371E+04 E0= -.12579371E+04  d E =-.125794E+04  mag=     8.0028
   3 F= -.12583183E+04 E0= -.12583183E+04  d E =-.125832E+04  mag=     7.9987
   4 F= -.12583772E+04 E0= -.12583772E+04  d E =-.125838E+04  mag=     8.0030
   5 F= -.12584449E+04 E0= -.12584449E+04  d E =-.125844E+04  mag=     8.0002
   6 F= -.12584964E+04 E0= -.12584964E+04  d E =-.125850E+04  mag=     7.9977
   7 F= -.12586237E+04 E0= -.12586237E+04  d E =-.125862E+04  mag=     8.0003
   8 F= -.12581842E+04 E0= -.12581842E+04  d E =-.125818E+04  mag=     8.0015
   9 F= -.12587711E+04 E0= -.12587711E+04  d E =-.125877E+04  mag=     7.9998
  10 F= -.12587158E+04 E0= -.12587158E+04  d E =-.125872E+04  mag=     8.0001
  11 F= -.12589194E+04 E0= -.12589194E+04  d E =-.125892E+04  mag=     8.0002
  12 F= -.12589162E+04 E0= -.12589162E+04  d E =-.125892E+04  mag=     7.9999
  13 F= -.12589911E+04 E0= -.12589911E+04  d E =-.125899E+04  mag=     8.0000
  14 F= -.12589949E+04 E0= -.12589949E+04  d E =-.125899E+04  mag=     8.0007
  15 F= -.12590045E+04 E0= -.12590045E+04  d E =-.125900E+04  mag=     8.0007
  16 F= -.12590074E+04 E0= -.12590074E+04  d E =-.125901E+04  mag=     7.9992
  17 F= -.12590116E+04 E0= -.12590116E+04  d E =-.125901E+04  mag=     7.9997
  18 F= -.12590148E+04 E0= -.12590148E+04  d E =-.125901E+04  mag=     7.9991
  19 F= -.12590168E+04 E0= -.12590168E+04  d E =-.125902E+04  mag=     7.9995
  20 F= -.12590171E+04 E0= -.12590171E+04  d E =-.125902E+04  mag=     7.9996
  21 F= -.12590189E+04 E0= -.12590189E+04  d E =-.125902E+04  mag=     8.0001
  22 F= -.12590200E+04 E0= -.12590200E+04  d E =-.125902E+04  mag=     8.0002
   1 F= -.12590218E+04 E0= -.12590218E+04  d E =-.228812E-18  mag=     8.0000

       N       E                     dE             d eps       ncg     rms          rms(c)
...
DAV:   6    -0.125902737750E+04    0.10401E-02   -0.50940E-03  2176   0.166E-01    0.386E-01
DAV:   7    -0.125902433561E+04    0.30419E-02   -0.67888E-03  1624   0.238E-01    0.179E-01
DAV:   8    -0.125902361236E+04    0.72325E-03   -0.38236E-03  2080   0.173E-01    0.122E-01
DAV:   9    -0.125902267770E+04    0.93466E-03   -0.18239E-03  1760   0.223E-01    0.762E-02
DAV:  10    -0.125902191384E+04    0.76386E-03   -0.12265E-03  1560   0.240E-01    0.671E-02
DAV:  11    -0.125902177869E+04    0.13514E-03   -0.14082E-03  1616   0.117E-01
   1 F= -.12590218E+04 E0= -.12590218E+04  d E =-.228812E-18  mag=     8.0000

  free  energy   TOTEN  =     -1259.02177869 eV
  energy  without entropy=    -1259.02177869  energy(sigma->0) =    -1259.02177869
```

It has 2 electrons more than the nominal charges would give. It started from the perfect crystal's positions, with the bonds round one or two ions bent to hold the extra charge, slightly shaken. In 24 steps F fell by 2.98 eV, E0 ended at −1259.0218 eV, and the largest force ended at 0.063 eV/Å. The cell's moment is 8.00 μB, against 6.00 without the defect. The relaxation and the second sampling of k took 45 min of wall time on 16 CPU cores.

Its atoms are C 1 to 2, F 3 to 74, Na 75 to 81, Si 82 to 83, Mn 84 to 85, Se 86 to 87, Pt 88 to 92 and Pb 93 to 100. These are the relaxed atoms nearest to the defect, and any others that moved far, with the moments that VASP found in their spheres.

| Atom | From the defect (Å) | Offset x, y, z (Å) | Moved (Å) | Moment (μB) |
|---|---|---|---|---|
| Pt88 (the defect's) | 0.00 | 0.00 0.00 0.00 | 0.21 | 0.80 |
| F59 | 1.94 | −0.13 1.64 −1.03 | 0.38 | 0.02 |
| F53 | 1.98 | −0.12 0.95 1.73 | 0.37 | 0.01 |
| F15 | 1.99 | 0.13 −0.88 −1.78 | 0.57 | 0.01 |
| F30 | 2.02 | 0.37 −1.61 1.17 | 0.11 | 0.01 |
| F19 | 2.26 | 2.14 0.69 0.22 | 0.35 | 0.10 |
| F58 | 2.37 | −2.27 −0.37 −0.61 | 0.06 | 0.06 |
| F4 | 3.50 | 3.05 −0.89 −1.46 | 0.26 | 0.00 |
| F47 | 3.56 | −1.88 −2.99 0.43 | 0.13 | 0.00 |
| Se86 | 3.64 | −0.78 0.77 −3.48 | 0.12 | 0.00 |
| Pt90 | 3.67 | −0.10 −3.55 0.94 | 0.13 | 0.00 |
| Pb95 | 3.70 | 2.34 0.33 2.85 | 0.46 | 0.00 |
| F42 | 3.72 | −3.45 1.06 0.90 | 0.04 | 0.00 |
| Si82 | 3.73 | 3.72 0.11 −0.32 | 0.09 | 0.00 |
| Mn85 | 3.90 | −0.53 3.71 −1.06 | 0.10 | 3.79 |

VASP's levels round the last filled one were these, in eV.

```
 spin component 1
 k-point     1 :       0.2300    0.2700   -0.3750
  band No.  band energies     occupation
    383      -0.1164      1.00000
    384      -0.0928      1.00000
    385      -0.0711      1.00000
    386      -0.0270      1.00000
    387       0.0121      1.00000
    388       0.2967      1.00000
    389       2.1483      0.00000
    390       2.1776      0.00000
    391       2.3167      0.00000
    392       2.6489      0.00000
    393       2.7557      0.00000
    394       2.8233      0.00000
 spin component 2
 k-point     1 :       0.2300    0.2700   -0.3750
  band No.  band energies     occupation
    375      -0.1394      1.00000
    376      -0.1189      1.00000
    377      -0.0933      1.00000
    378      -0.0742      1.00000
    379      -0.0310      1.00000
    380       0.0104      1.00000
    381       1.5912      0.00000
    382       2.3271      0.00000
    383       2.7539      0.00000
    384       2.9051      0.00000
    385       2.9569      0.00000
    386       2.9922      0.00000
```

The mean potential at the atoms differs from the perfect cell's so that −0.109 eV is added to each, and the perfect cell's highest filled level, −0.242 eV, is taken away. The shares are from VASP's projections on the atoms.

| Spin | Band | Level (eV) | Filling | Atoms spanned | Largest shares |
|---|---|---|---|---|---|
| up | 386 | 0.11 | 1.00 | 4.7 | Pt92 44%, F37 9%, F66 6% |
| up | 387 | 0.15 | 1.00 | 7.4 | Pt92 32%, Pb94 10%, F11 7% |
| up | 388 | 0.43 | 1.00 | 3.7 | Mn85 48%, F31 18%, Pt88 8% |
| up | 389 | 2.28 | 0.00 | 4.4 | Pt88 39%, Pt90 23%, F59 7% |
| down | 379 | 0.10 | 1.00 | 4.6 | Pt92 44%, F37 9%, F66 6% |
| down | 380 | 0.14 | 1.00 | 6.3 | Pt92 36%, Pb94 10%, F11 8% |
| down | 381 | 1.72 | 0.00 | 1.6 | Pt88 77%, F19 8%, F58 6% |

VASP's potentials at the atoms were these, in eV.

```
       1 -61.7338       2 -61.5691       3 -82.7193       4 -82.1554       5 -82.7110
       6 -82.5332       7 -84.7512       8 -82.2572       9 -84.6099      10 -81.6757
      11 -82.2897      12 -82.8420      13 -82.8436      14 -84.1437      15 -82.7659
      16 -81.3324      17 -81.0615      18 -80.9597      19 -83.0477      20 -82.5972
      21 -82.5485      22 -82.4194      23 -82.0631      24 -82.2248      25 -81.7779
      26 -82.1642      27 -82.4903      28 -81.6607      29 -81.8031      30 -84.0416
      31 -81.1098      32 -84.4954      33 -82.0700      34 -84.6135      35 -82.5296
      36 -82.1301      37 -81.8290      38 -82.5832      39 -82.4492      40 -82.4399
      41 -82.4304      42 -82.5857      43 -84.5408      44 -81.7454      45 -84.4679
      46 -82.3225      47 -82.7315      48 -82.2817      49 -82.4485      50 -83.5975
      51 -82.6389      52 -80.9676      53 -82.5432      54 -81.0449      55 -82.4842
      56 -82.5414      57 -82.5883      58 -82.7489      59 -82.9882      60 -82.1682
      61 -81.7307      62 -81.8773      63 -82.2509      64 -81.7396      65 -81.8458
      66 -81.9968      67 -82.2753      68 -84.6555      69 -81.5670      70 -84.4937
      71 -82.2880      72 -82.6837      73 -82.5085      74 -84.3142      75 -50.6518
      76 -50.3082      77 -50.2505      78 -50.8476      79 -50.3944      80 -50.3883
      81 -50.2806      82 -91.4685      83 -91.5274      84 -81.3213      85 -79.3170
      86 -65.6203      87 -64.8982      88 -79.2918      89 -79.8410      90 -80.2658
      91 -79.7373      92 -79.7130      93-101.1672      94-100.5857      95-101.7488
      96-100.9522      97-101.2656      98-100.9146      99-101.3808     100-100.9396
```

F74, 5.3 Å away, lies 1.6 V from the far atoms' median. So the alignment leaves out F74.

The point-charge model gives +0.195 eV for the images. Beyond 5.07 Å the 57 remaining far atoms' potentials differ from the model's by −0.111 V, with a scatter of 0.133 V. So E_corr = 0.195 − (+1)(−0.111) = +0.306 eV.

E_defect − E_perfect = −1259.0218 − (−1215.3589) = −43.663 eV.

With the second sampling of k the same atoms gave this.

```
   1 F= -.12589402E+04 E0= -.12589402E+04  d E =-.306954E-36  mag=     8.0001
```

There the difference is −1258.9402 − (−1215.2737) = −43.667 eV. The error bar is √(0.004² + 0.133² + 0.002²), which is rounded to 0.13 eV.

Against the pure elements, with E_F = 0, E_f = −43.663 + (0.306) + (−3.278) − (−51.349) + (+1)(−0.234) = 4.48 ± 0.13 eV. It becomes 4.48 + (−4.61) − (−1.68) = 1.55 eV when fixed by the rival phases.

##### Its transition levels

Its lowest states cross where E_F = (4.48 − (4.11))/1 = 0.37 eV, from +2 to +1. This leaves out charge 0, for which no run reached a usable energy, and which could add a level or replace one.

#### The Pt-on-Mn antisite, on site Mn1

##### Charge +2, started with one Pb oxidised by two

VASP printed this energy after each step of the relaxation, in eV, and then these last iterations.

```
   1 F= -.12436210E+04 E0= -.12436200E+04  d E =-.192509E-02  mag=     3.0070
   1 F= -.12463683E+04 E0= -.12463680E+04  d E =-.124637E+04  mag=     3.0017
   2 F= -.12470533E+04 E0= -.12470530E+04  d E =-.124705E+04  mag=     3.0030
   3 F= -.12467478E+04 E0= -.12467478E+04  d E =-.124675E+04  mag=     3.0064
   1 F= -.12474487E+04 E0= -.12474486E+04  d E =-.933851E-04  mag=     3.0951
   1 F= -.12473867E+04 E0= -.12473850E+04  d E =-.345097E-02  mag=     3.1225
   1 F= -.12475798E+04 E0= -.12475778E+04  d E =-.389285E-02  mag=     3.0009
   1 F= -.12475875E+04 E0= -.12475861E+04  d E =-.285319E-02  mag=     3.0064
   1 F= -.12476129E+04 E0= -.12476124E+04  d E =-.867121E-03  mag=     3.0006
   1 F= -.12476423E+04 E0= -.12476422E+04  d E =-.369143E-04  mag=     3.0013
   1 F= -.12476763E+04 E0= -.12476762E+04  d E =-.876380E-04  mag=     3.0002
   1 F= -.12476910E+04 E0= -.12476910E+04  d E =-.137638E-08  mag=     2.9998
   1 F= -.12477120E+04 E0= -.12477120E+04  d E =-.499752E-06  mag=     2.9996
   1 F= -.12477278E+04 E0= -.12477278E+04  d E =-.113925E-11  mag=     3.0000
   1 F= -.12477446E+04 E0= -.12477446E+04  d E =-.251452E-21  mag=     3.0000
   1 F= -.12477516E+04 E0= -.12477516E+04  d E =-.492063E-13  mag=     3.0000
   1 F= -.12477576E+04 E0= -.12477576E+04  d E =-.113705E-17  mag=     3.0000
   1 F= -.12477348E+04 E0= -.12477348E+04  d E =-.138585E-18  mag=     3.0000
   1 F= -.12477637E+04 E0= -.12477637E+04  d E =-.113817E-23  mag=     3.0000
   1 F= -.12477668E+04 E0= -.12477668E+04  d E =-.585883E-22  mag=     3.0000
   1 F= -.12477715E+04 E0= -.12477715E+04  d E =-.103073E-11  mag=     3.0000
   1 F= -.12477753E+04 E0= -.12477753E+04  d E =-.249179E-12  mag=     3.0000

       N       E                     dE             d eps       ncg     rms          rms(c)
...
DAV:   5    -0.124778335654E+04   -0.25221E-01   -0.29657E-01  1700   0.120E+00    0.817E-01
DAV:   6    -0.124777771330E+04    0.56432E-02   -0.48726E-02  1928   0.581E-01    0.442E-01
DAV:   7    -0.124777683426E+04    0.87903E-03   -0.95163E-03  1860   0.252E-01    0.330E-01
DAV:   8    -0.124777619415E+04    0.64012E-03   -0.23399E-03  1568   0.155E-01    0.208E-01
DAV:   9    -0.124777548603E+04    0.70812E-03   -0.20476E-03  1696   0.214E-01    0.745E-02
DAV:  10    -0.124777528871E+04    0.19731E-03   -0.16669E-03  1728   0.167E-01
   1 F= -.12477753E+04 E0= -.12477753E+04  d E =-.249179E-12  mag=     3.0000

  free  energy   TOTEN  =     -1247.77528871 eV
  energy  without entropy=    -1247.77528871  energy(sigma->0) =    -1247.77528871
```

It has 2 holes more than the nominal charges would give. It started from the atoms of charge 0, with that cation's neighbours drawn in. In 22 steps F fell by 4.15 eV, E0 ended at −1247.7753 eV, and the largest force ended at 0.100 eV/Å. The cell's moment is 3.00 μB, against 6.00 without the defect. The relaxation and the second sampling of k took 161 min of wall time on 16 CPU cores.

Its atoms are C 1 to 2, F 3 to 74, Na 75 to 82, Si 83 to 84, Mn 85, Se 86 to 87, Pt 88 to 92 and Pb 93 to 100. These are the relaxed atoms nearest to the defect, and any others that moved far, with the moments that VASP found in their spheres.

| Atom | From the defect (Å) | Offset x, y, z (Å) | Moved (Å) | Moment (μB) |
|---|---|---|---|---|
| Pt88 (the defect's) | 0.00 | 0.00 0.00 0.00 | 0.11 | 0.00 |
| F23 | 1.91 | 0.57 −1.82 0.01 | 0.23 | 0.00 |
| F8 | 1.93 | −1.70 −0.65 0.64 | 0.20 | 0.00 |
| F26 | 1.94 | −0.62 −0.26 −1.82 | 0.12 | 0.00 |
| F33 | 1.95 | 0.46 0.21 1.88 | 0.19 | 0.00 |
| F67 | 1.97 | −0.46 1.91 −0.06 | 0.18 | 0.00 |
| F46 | 1.98 | 1.72 0.66 −0.74 | 0.31 | 0.00 |
| F47 | 3.26 | 1.79 2.44 1.22 | 0.49 | 0.00 |
| Pb98 | 3.42 | 1.43 2.94 −0.99 | 0.14 | 0.00 |
| F49 | 3.47 | −1.92 1.46 2.50 | 0.13 | 0.00 |
| F54 | 3.48 | 0.39 2.25 −2.62 | 0.41 | 0.00 |
| F73 | 3.65 | 3.29 0.11 1.56 | 0.33 | 0.00 |
| F48 | 3.67 | 1.15 −2.17 −2.73 | 0.03 | 0.00 |
| Na80 | 3.71 | 0.15 2.29 2.91 | 0.21 | 0.00 |
| F55 | 4.36 | 2.69 −3.23 1.15 | 0.33 | 0.00 |
| F27 | 5.00 | 2.82 1.83 3.70 | 0.51 | 0.00 |
| F58 | 5.08 | 1.69 4.78 0.35 | 0.51 | 0.00 |
| F65 | 5.18 | 4.40 −2.69 −0.46 | 0.44 | 0.00 |
| F72 | 5.40 | 1.65 4.65 −2.20 | 0.41 | 0.00 |
| F30 | 5.97 | 3.92 3.88 2.27 | 0.32 | 0.00 |
| F42 | 6.07 | 5.03 −2.85 1.85 | 0.62 | 0.00 |

VASP's levels round the last filled one were these, in eV.

```
 spin component 1
 k-point     1 :       0.2300    0.2700   -0.3750
  band No.  band energies     occupation
    377      -0.2764      1.00000
    378      -0.1973      1.00000
    379      -0.1365      1.00000
    380      -0.1115      1.00000
    381      -0.0799      1.00000
    382      -0.0601      1.00000
    383       0.3721      0.00000
    384       2.1205      0.00000
    385       2.1640      0.00000
    386       2.3911      0.00000
    387       2.4685      0.00000
    388       2.6053      0.00000
 spin component 2
 k-point     1 :       0.2300    0.2700   -0.3750
  band No.  band energies     occupation
    374      -0.2790      1.00000
    375      -0.1978      1.00000
    376      -0.1377      1.00000
    377      -0.1158      1.00000
    378      -0.0802      1.00000
    379      -0.0604      1.00000
    380       0.3718      0.00000
    381       2.3865      0.00000
    382       2.4638      0.00000
    383       2.6035      0.00000
    384       2.8104      0.00000
    385       2.8636      0.00000
```

The mean potential at the atoms differs from the perfect cell's so that +0.035 eV is added to each, and the perfect cell's highest filled level, −0.242 eV, is taken away. The shares are from VASP's projections on the atoms.

| Spin | Band | Level (eV) | Filling | Atoms spanned | Largest shares |
|---|---|---|---|---|---|
| up | 379 | 0.14 | 1.00 | 3.6 | Pt92 50%, F37 10%, F66 9% |
| up | 380 | 0.17 | 1.00 | 5.4 | Pt92 39%, F11 9%, Pt91 8% |
| up | 381 | 0.20 | 1.00 | 4.6 | Pt91 42%, Pt92 12%, F25 11% |
| up | 382 | 0.22 | 1.00 | 3.6 | Pt92 50%, F37 10%, F66 8% |
| up | 383 | 0.65 | 0.00 | 6 | Pb98 36%, F54 9%, F72 8% |
| down | 376 | 0.14 | 1.00 | 3.5 | Pt92 51%, F37 10%, F66 9% |
| down | 377 | 0.16 | 1.00 | 5.3 | Pt92 40%, F11 8%, Pt91 8% |
| down | 378 | 0.20 | 1.00 | 4.6 | Pt91 42%, Pt92 12%, F25 11% |
| down | 379 | 0.22 | 1.00 | 3.6 | Pt92 50%, F37 10%, F66 8% |
| down | 380 | 0.65 | 0.00 | 6 | Pb98 37%, F54 9%, F72 8% |

VASP's potentials at the atoms were these, in eV.

```
       1 -61.6088       2 -61.5602       3 -83.0442       4 -82.2364       5 -83.4475
       6 -82.3783       7 -84.5658       8 -83.0026       9 -84.5235      10 -82.2339
      11 -82.2413      12 -83.8219      13 -82.8087      14 -84.0395      15 -83.0557
      16 -81.3703      17 -81.0692      18 -81.0759      19 -82.1735      20 -82.7655
      21 -82.7340      22 -82.1039      23 -82.5525      24 -81.8321      25 -81.6619
      26 -82.5265      27 -82.6777      28 -81.7167      29 -81.5862      30 -82.0811
      31 -82.3767      32 -84.5174      33 -82.2445      34 -84.5072      35 -82.9653
      36 -82.1400      37 -81.9185      38 -82.6672      39 -82.8124      40 -83.1330
      41 -82.6330      42 -82.7633      43 -84.5063      44 -82.2833      45 -84.4600
      46 -83.8427      47 -83.9517      48 -82.2727      49 -82.4672      50 -83.4687
      51 -82.4289      52 -81.0383      53 -80.9702      54 -82.3787      55 -82.6601
      56 -82.5095      57 -82.6533      58 -83.4453      59 -82.2857      60 -82.3668
      61 -81.8157      62 -82.3109      63 -82.2787      64 -81.8919      65 -82.1691
      66 -81.9394      67 -83.6228      68 -84.5932      69 -82.1556      70 -84.4861
      71 -82.2872      72 -82.7072      73 -81.9748      74 -82.8018      75 -50.8950
      76 -50.3973      77 -50.4070      78 -50.3333      79 -50.9807      80 -50.7163
      81 -50.5136      82 -50.3036      83 -91.1938      84 -91.8831      85 -81.4151
      86 -65.5563      87 -64.8443      88 -80.4889      89 -80.1405      90 -80.3370
      91 -79.8235      92 -79.7295      93-101.3022      94-100.8389      95-101.2632
      96-101.2736      97-101.2748      98-102.9201      99-101.3456     100-101.1814
```

Pb98, 3.4 Å away, lies 1.7 V from the far atoms' median. So the alignment leaves out F58 and F72.

The point-charge model gives +0.781 eV for the images. Beyond 5.07 Å the 56 remaining far atoms' potentials differ from the model's by +0.064 V, with a scatter of 0.268 V. So E_corr = 0.781 − (+2)(0.064) = +0.653 eV.

E_defect − E_perfect = −1247.7753 − (−1215.3589) = −32.416 eV.

With the second sampling of k the same atoms gave this.

```
   1 F= -.12476940E+04 E0= -.12476940E+04  d E =-.229043E-24  mag=     2.9999
```

There the difference is −1247.6941 − (−1215.2737) = −32.420 eV. The error bar is √(0.004² + 0.537² + 0.012²), which is rounded to 0.54 eV.

Against the pure elements, with E_F = 0, E_f = −32.416 + (0.653) + (−12.609) − (−51.349) + (+2)(−0.234) = 6.51 ± 0.54 eV. It becomes 6.51 + (−7.56) − (−1.68) = 0.63 eV when fixed by the rival phases.

##### Charge +1

VASP printed this energy after each step of the relaxation, in eV, and then these last iterations.

```
   1 F= -.12419001E+04 E0= -.12418999E+04  d E =-.364847E-03  mag=     3.9946
   1 F= -.12475159E+04 E0= -.12475133E+04  d E =-.124752E+04  mag=     4.0000
   2 F= -.12475887E+04 E0= -.12475871E+04  d E =-.124759E+04  mag=     3.9999
   3 F= -.12478364E+04 E0= -.12478352E+04  d E =-.124784E+04  mag=     3.9996
   4 F= -.12478499E+04 E0= -.12478488E+04  d E =-.124785E+04  mag=     3.9995
   5 F= -.12478919E+04 E0= -.12478910E+04  d E =-.124789E+04  mag=     3.9998
   6 F= -.12478819E+04 E0= -.12478817E+04  d E =-.124788E+04  mag=     3.9996
   7 F= -.12479043E+04 E0= -.12479042E+04  d E =-.124790E+04  mag=     3.9999
   8 F= -.12476134E+04 E0= -.12476124E+04  d E =-.124761E+04  mag=     4.0000
   9 F= -.12479088E+04 E0= -.12479087E+04  d E =-.124791E+04  mag=     3.9998
  10 F= -.12479092E+04 E0= -.12479091E+04  d E =-.124791E+04  mag=     4.0000
  11 F= -.12477384E+04 E0= -.12477384E+04  d E =-.124774E+04  mag=     4.0000
  12 F= -.12479068E+04 E0= -.12479068E+04  d E =-.124791E+04  mag=     4.0000
  13 F= -.12479063E+04 E0= -.12479063E+04  d E =-.124791E+04  mag=     4.0000
  14 F= -.12479145E+04 E0= -.12479145E+04  d E =-.124791E+04  mag=     4.0000
  15 F= -.12479156E+04 E0= -.12479156E+04  d E =-.124792E+04  mag=     4.0000
  16 F= -.12479197E+04 E0= -.12479197E+04  d E =-.124792E+04  mag=     4.0000
  17 F= -.12478786E+04 E0= -.12478786E+04  d E =-.124788E+04  mag=     4.0000
  18 F= -.12479206E+04 E0= -.12479206E+04  d E =-.124792E+04  mag=     4.0000
  19 F= -.12479203E+04 E0= -.12479203E+04  d E =-.124792E+04  mag=     4.0000
  20 F= -.12477761E+04 E0= -.12477761E+04  d E =-.124778E+04  mag=     4.0000
  21 F= -.12479175E+04 E0= -.12479175E+04  d E =-.124792E+04  mag=     4.0000
  22 F= -.12478980E+04 E0= -.12478980E+04  d E =-.124790E+04  mag=     4.0000
   1 F= -.12478984E+04 E0= -.12478984E+04  d E =-.277154E-06  mag=     4.0000
   1 F= -.12479211E+04 E0= -.12479211E+04  d E =-.116589E-05  mag=     4.0000

       N       E                     dE             d eps       ncg     rms          rms(c)
DAV:   1    -0.124792111360E+04   -0.12479E+04   -0.10585E-03   816   0.756E-02    0.154E-01
DAV:   2    -0.124792111426E+04   -0.65923E-06   -0.20367E-04   816   0.472E-02    0.145E-01
DAV:   3    -0.124792111577E+04   -0.15100E-05   -0.85242E-05   816   0.258E-02
   1 F= -.12479211E+04 E0= -.12479211E+04  d E =-.116589E-05  mag=     4.0000

  free  energy   TOTEN  =     -1247.92111577 eV
  energy  without entropy=    -1247.92111460  energy(sigma->0) =    -1247.92111519
```

It started from the perfect crystal's positions, with the bonds round one or two ions bent to hold the extra charge, slightly shaken. In 25 steps F fell by 6.02 eV, E0 ended at −1247.9211 eV, and the largest force ended at 0.082 eV/Å. The cell's moment is 4.00 μB, against 6.00 without the defect. The relaxation and the second sampling of k took 53 min of wall time on 16 CPU cores.

Its atoms are C 1 to 2, F 3 to 74, Na 75 to 82, Si 83 to 84, Mn 85, Se 86 to 87, Pt 88 to 92 and Pb 93 to 100. These are the relaxed atoms nearest to the defect, and any others that moved far, with the moments that VASP found in their spheres.

| Atom | From the defect (Å) | Offset x, y, z (Å) | Moved (Å) | Moment (μB) |
|---|---|---|---|---|
| Pt88 (the defect's) | 0.00 | 0.00 0.00 0.00 | 0.03 | 0.07 |
| F23 | 1.92 | 0.46 −1.86 0.02 | 0.14 | 0.00 |
| F33 | 1.94 | 0.49 0.20 1.86 | 0.11 | 0.01 |
| F8 | 1.94 | −1.74 −0.52 0.67 | 0.11 | 0.01 |
| F26 | 1.95 | −0.63 −0.27 −1.82 | 0.16 | 0.04 |
| F46 | 1.95 | 1.77 0.49 −0.66 | 0.15 | 0.02 |
| F67 | 1.96 | −0.45 1.91 −0.05 | 0.12 | 0.01 |
| F49 | 3.54 | −1.90 1.43 2.62 | 0.08 | 0.00 |
| F54 | 3.61 | 0.83 2.06 −2.84 | 0.11 | 0.09 |
| Pb98 | 3.61 | 1.68 3.05 −0.98 | 0.06 | 0.05 |
| Na80 | 3.64 | 0.16 2.35 2.77 | 0.06 | 0.00 |
| F47 | 3.64 | 2.03 2.58 1.58 | 0.12 | 0.02 |
| F48 | 3.67 | 1.21 −2.13 −2.73 | 0.05 | 0.00 |
| Pb93 | 3.69 | −1.56 −0.98 3.20 | 0.10 | 0.01 |

VASP's levels round the last filled one were these, in eV.

```
 spin component 1
 k-point     1 :       0.2300    0.2700   -0.3750
  band No.  band energies     occupation
    378      -0.3496      1.00000
    379      -0.3324      1.00000
    380      -0.3057      1.00000
    381      -0.2892      1.00000
    382      -0.2547      1.00000
    383      -0.2387      1.00000
    384       2.0907      0.00000
    385       2.2480      0.00000
    386       2.6065      0.00000
    387       2.6682      0.00000
    388       2.7271      0.00000
    389       2.8015      0.00000
 spin component 2
 k-point     1 :       0.2300    0.2700   -0.3750
  band No.  band energies     occupation
    374      -0.3456      1.00000
    375      -0.3147      1.00000
    376      -0.3068      1.00000
    377      -0.2584      1.00000
    378      -0.2343      1.00000
    379      -0.2254      0.99999
    380      -0.1040      0.00001
    381       2.6269      0.00000
    382       2.6786      0.00000
    383       2.7446      0.00000
    384       2.8296      0.00000
    385       2.8521      0.00000
```

The mean potential at the atoms differs from the perfect cell's so that −0.016 eV is added to each, and the perfect cell's highest filled level, −0.242 eV, is taken away. The shares are from VASP's projections on the atoms.

| Spin | Band | Level (eV) | Filling | Atoms spanned | Largest shares |
|---|---|---|---|---|---|
| up | 383 | −0.01 | 1.00 | 4.4 | Pt89 44%, F64 12%, F61 12% |
| up | 384 | 2.32 | 0.00 | 2.2 | Mn85 66%, F44 11%, F10 10% |
| down | 379 | 0.00 | 1.00 | 9.4 | Pt91 24%, Pt90 17%, F25 7% |
| down | 380 | 0.12 | 0.00 | 17 | Pb96 13%, F54 8%, Pt92 8% |

The orbital that holds the hole, or part of it, spans 17 atoms and lies near the valence band's edge, so the hole has gone to the band. From this start the defect doesn't localise that carrier, so this isn't counted as a charge state of its own. The carrier is taken as free, which leaves out any weaker binding.

##### Charge 0

VASP printed this energy after each step of the relaxation, in eV, and then these last iterations.

```
   1 F= -.12479564E+04 E0= -.12479564E+04  d E =-.317607E-11  mag=     3.0000
   1 F= -.12479201E+04 E0= -.12479201E+04  d E =-.124792E+04  mag=     3.0000
   2 F= -.12480405E+04 E0= -.12480405E+04  d E =-.124804E+04  mag=     3.0000
   3 F= -.12480429E+04 E0= -.12480429E+04  d E =-.124804E+04  mag=     3.0000
   4 F= -.12480535E+04 E0= -.12480535E+04  d E =-.124805E+04  mag=     3.0000
   5 F= -.12480534E+04 E0= -.12480534E+04  d E =-.124805E+04  mag=     3.0000
   6 F= -.12480560E+04 E0= -.12480560E+04  d E =-.124806E+04  mag=     3.0000
   7 F= -.12480566E+04 E0= -.12480566E+04  d E =-.124806E+04  mag=     3.0000
   8 F= -.12480570E+04 E0= -.12480570E+04  d E =-.124806E+04  mag=     3.0000
   9 F= -.12480574E+04 E0= -.12480574E+04  d E =-.124806E+04  mag=     3.0000
  10 F= -.12480582E+04 E0= -.12480582E+04  d E =-.124806E+04  mag=     3.0000
  11 F= -.12480586E+04 E0= -.12480586E+04  d E =-.124806E+04  mag=     3.0000
  12 F= -.12480592E+04 E0= -.12480592E+04  d E =-.124806E+04  mag=     3.0000
   1 F= -.12480592E+04 E0= -.12480592E+04  d E =-.129740E-21  mag=     3.0000

       N       E                     dE             d eps       ncg     rms          rms(c)
...
DAV:   5    -0.124806177229E+04   -0.66576E-03   -0.23276E-02  2016   0.385E-01    0.253E-01
DAV:   6    -0.124806092879E+04    0.84350E-03   -0.25697E-03  1748   0.143E-01    0.157E-01
DAV:   7    -0.124806025225E+04    0.67653E-03   -0.65716E-04  1264   0.114E-01    0.975E-02
DAV:   8    -0.124805971270E+04    0.53955E-03   -0.90992E-04  1388   0.135E-01    0.463E-02
DAV:   9    -0.124805934728E+04    0.36542E-03   -0.48202E-04  1024   0.154E-01    0.353E-02
DAV:  10    -0.124805920203E+04    0.14525E-03   -0.10920E-03  1472   0.158E-01
   1 F= -.12480592E+04 E0= -.12480592E+04  d E =-.129740E-21  mag=     3.0000

  free  energy   TOTEN  =     -1248.05920203 eV
  energy  without entropy=    -1248.05920203  energy(sigma->0) =    -1248.05920203
```

At this charge every ion could keep its nominal one. It started from PET-MAD's structure, slightly shaken. In 14 steps F fell by 0.10 eV, E0 ended at −1248.0592 eV, and the largest force ended at 0.092 eV/Å. The cell's moment is 3.00 μB, against 6.00 without the defect. The relaxation and the second sampling of k took 54 min of wall time on 16 CPU cores.

Its atoms are C 1 to 2, F 3 to 74, Na 75 to 82, Si 83 to 84, Mn 85, Se 86 to 87, Pt 88 to 92 and Pb 93 to 100. These are the relaxed atoms nearest to the defect, and any others that moved far, with the moments that VASP found in their spheres.

| Atom | From the defect (Å) | Offset x, y, z (Å) | Moved (Å) | Moment (μB) |
|---|---|---|---|---|
| Pt88 (the defect's) | 0.00 | 0.00 0.00 0.00 | 0.02 | 0.00 |
| F23 | 1.92 | 0.46 −1.87 −0.01 | 0.15 | 0.00 |
| F33 | 1.94 | 0.52 0.19 1.86 | 0.16 | 0.00 |
| F8 | 1.95 | −1.75 −0.52 0.67 | 0.15 | 0.00 |
| F26 | 1.95 | −0.64 −0.25 −1.82 | 0.12 | 0.00 |
| F46 | 1.96 | 1.77 0.50 −0.67 | 0.13 | 0.00 |
| F67 | 1.97 | −0.44 1.92 −0.03 | 0.15 | 0.00 |
| F49 | 3.53 | −1.90 1.44 2.60 | 0.07 | 0.00 |
| Na80 | 3.55 | 0.15 2.32 2.69 | 0.05 | 0.00 |
| Pb98 | 3.62 | 1.67 3.05 −1.00 | 0.05 | 0.00 |
| F54 | 3.65 | 0.76 2.16 −2.85 | 0.05 | 0.00 |
| F48 | 3.68 | 1.22 −2.17 −2.72 | 0.04 | 0.00 |
| Pb93 | 3.70 | −1.61 −0.98 3.19 | 0.09 | 0.00 |
| F47 | 3.72 | 2.07 2.63 1.62 | 0.02 | 0.00 |

VASP's levels round the last filled one were these, in eV.

```
 spin component 1
 k-point     1 :       0.2300    0.2700   -0.3750
  band No.  band energies     occupation
    378      -0.2668      1.00000
    379      -0.2575      1.00000
    380      -0.2251      1.00000
    381      -0.1831      1.00000
    382      -0.1776      1.00000
    383      -0.1284      1.00000
    384       2.0320      0.00000
    385       2.1947      0.00000
    386       2.7045      0.00000
    387       2.7526      0.00000
    388       2.8959      0.00000
    389       2.9240      0.00000
 spin component 2
 k-point     1 :       0.2300    0.2700   -0.3750
  band No.  band energies     occupation
    375      -0.2705      1.00000
    376      -0.2589      1.00000
    377      -0.2300      1.00000
    378      -0.1842      1.00000
    379      -0.1773      1.00000
    380      -0.1289      1.00000
    381       2.7024      0.00000
    382       2.7344      0.00000
    383       2.8912      0.00000
    384       2.9186      0.00000
    385       2.9530      0.00000
    386       3.0875      0.00000
```

The mean potential at the atoms differs from the perfect cell's so that −0.049 eV is added to each, and the perfect cell's highest filled level, −0.242 eV, is taken away. The shares are from VASP's projections on the atoms.

| Spin | Band | Level (eV) | Filling | Atoms spanned | Largest shares |
|---|---|---|---|---|---|
| up | 383 | 0.06 | 1.00 | 15.5 | Pt88 15%, Pt92 13%, Pt90 6% |
| up | 384 | 2.22 | 0.00 | 2.2 | Mn85 66%, F44 11%, F10 10% |
| down | 380 | 0.06 | 1.00 | 15.5 | Pt88 15%, Pt92 14%, Pt90 6% |
| down | 381 | 2.89 | 0.00 | 3.8 | Pt89 49%, F3 8%, F20 7% |

E_defect − E_perfect = −1248.0592 − (−1215.3589) = −32.700 eV.

With the second sampling of k the same atoms gave this.

```
   1 F= -.12479771E+04 E0= -.12479771E+04  d E =-.780365E-19  mag=     3.0000
```

There the difference is −1247.9771 − (−1215.2737) = −32.703 eV. The error bar is √(0.003² + 0.001²), which is rounded to 0.01 eV.

Against the pure elements, with E_F = 0, E_f = −32.700 + (−12.609) − (−51.349) = 6.04 ± 0.01 eV. It becomes 6.04 + (−7.56) − (−1.68) = 0.16 eV when fixed by the rival phases.

##### Charge −1

VASP printed this energy after each step of the relaxation, in eV, and then these last iterations.

```
   1 F= -.12453485E+04 E0= -.12453456E+04  d E =-.576646E-02  mag=     3.6661
   1 F= -.12463047E+04 E0= -.12463047E+04  d E =-.124630E+04  mag=     4.0000
   2 F= -.12464061E+04 E0= -.12464061E+04  d E =-.124641E+04  mag=     4.0000
   3 F= -.12466800E+04 E0= -.12466800E+04  d E =-.124668E+04  mag=     4.0000
   4 F= -.12467472E+04 E0= -.12467472E+04  d E =-.124675E+04  mag=     4.0000
   5 F= -.12467793E+04 E0= -.12467793E+04  d E =-.124678E+04  mag=     4.0000
   6 F= -.12467897E+04 E0= -.12467897E+04  d E =-.124679E+04  mag=     4.0000
   7 F= -.12467960E+04 E0= -.12467960E+04  d E =-.124680E+04  mag=     4.0000
   8 F= -.12468008E+04 E0= -.12468008E+04  d E =-.124680E+04  mag=     4.0000
   9 F= -.12468031E+04 E0= -.12468031E+04  d E =-.124680E+04  mag=     4.0000
  10 F= -.12468068E+04 E0= -.12468068E+04  d E =-.124681E+04  mag=     4.0000
  11 F= -.12468099E+04 E0= -.12468099E+04  d E =-.124681E+04  mag=     4.0000
  12 F= -.12468101E+04 E0= -.12468101E+04  d E =-.124681E+04  mag=     4.0000
  13 F= -.12468075E+04 E0= -.12468075E+04  d E =-.124681E+04  mag=     4.0000
  14 F= -.12467944E+04 E0= -.12467944E+04  d E =-.124679E+04  mag=     4.0000
  15 F= -.12468070E+04 E0= -.12468070E+04  d E =-.124681E+04  mag=     4.0000
  16 F= -.12467822E+04 E0= -.12467822E+04  d E =-.124678E+04  mag=     4.0000
  17 F= -.12468112E+04 E0= -.12468112E+04  d E =-.124681E+04  mag=     4.0000
   1 F= -.12468125E+04 E0= -.12468125E+04  d E =-.753526E-33  mag=     4.0000

       N       E                     dE             d eps       ncg     rms          rms(c)
DAV:   1    -0.124681249165E+04   -0.12468E+04   -0.24732E-05   804   0.137E-02    0.123E-02
DAV:   2    -0.124681249205E+04   -0.40676E-06   -0.94569E-06   804   0.101E-02    0.115E-02
DAV:   3    -0.124681249258E+04   -0.52457E-06   -0.46951E-06   804   0.480E-03
   1 F= -.12468125E+04 E0= -.12468125E+04  d E =-.753526E-33  mag=     4.0000

  free  energy   TOTEN  =     -1246.81249258 eV
  energy  without entropy=    -1246.81249258  energy(sigma->0) =    -1246.81249258
```

It has 1 electron more than the nominal charges would give. It started from the perfect crystal's positions, with the bonds round one or two ions bent to hold the extra charge, slightly shaken. In 19 steps F fell by 1.46 eV, E0 ended at −1246.8125 eV, and the largest force ended at 0.079 eV/Å. The cell's moment is 4.00 μB, against 6.00 without the defect. The relaxation and the second sampling of k took 84 min of wall time on 16 CPU cores.

Its atoms are C 1 to 2, F 3 to 74, Na 75 to 82, Si 83 to 84, Mn 85, Se 86 to 87, Pt 88 to 92 and Pb 93 to 100. These are the relaxed atoms nearest to the defect, and any others that moved far, with the moments that VASP found in their spheres.

| Atom | From the defect (Å) | Offset x, y, z (Å) | Moved (Å) | Moment (μB) |
|---|---|---|---|---|
| Pt88 (the defect's) | 0.00 | 0.00 0.00 0.00 | 0.02 | 0.00 |
| F23 | 1.92 | 0.47 −1.86 0.02 | 0.14 | 0.00 |
| F33 | 1.94 | 0.50 0.21 1.87 | 0.15 | 0.00 |
| F8 | 1.95 | −1.76 −0.52 0.66 | 0.13 | 0.00 |
| F26 | 1.95 | −0.64 −0.26 −1.82 | 0.12 | 0.00 |
| F46 | 1.96 | 1.78 0.49 −0.67 | 0.14 | 0.00 |
| F67 | 1.96 | −0.46 1.91 −0.07 | 0.13 | 0.00 |
| F49 | 3.53 | −1.89 1.47 2.59 | 0.04 | 0.00 |
| Na80 | 3.59 | 0.18 2.31 2.75 | 0.04 | 0.00 |
| Pb98 | 3.62 | 1.67 3.05 −1.01 | 0.06 | 0.00 |
| F54 | 3.64 | 0.78 2.12 −2.86 | 0.05 | 0.00 |
| F48 | 3.68 | 1.21 −2.15 −2.74 | 0.02 | 0.00 |
| Pb93 | 3.70 | −1.64 −0.96 3.18 | 0.07 | 0.00 |
| F47 | 3.71 | 2.02 2.67 1.60 | 0.07 | 0.00 |
| Mn85 | 7.58 | 7.58 0.01 −0.05 | 0.04 | 3.81 |

VASP's levels round the last filled one were these, in eV.

```
 spin component 1
 k-point     1 :       0.2300    0.2700   -0.3750
  band No.  band energies     occupation
    379      -0.2640      1.00000
    380      -0.2332      1.00000
    381      -0.1867      1.00000
    382      -0.1622      1.00000
    383      -0.1094      1.00000
    384       0.6807      1.00000
    385       2.6334      0.00000
    386       2.7421      0.00000
    387       2.8218      0.00000
    388       2.8681      0.00000
    389       2.9104      0.00000
    390       2.9815      0.00000
 spin component 2
 k-point     1 :       0.2300    0.2700   -0.3750
  band No.  band energies     occupation
    375      -0.2872      1.00000
    376      -0.2700      1.00000
    377      -0.2365      1.00000
    378      -0.1887      1.00000
    379      -0.1709      1.00000
    380      -0.1201      1.00000
    381       2.6344      0.00000
    382       2.7650      0.00000
    383       2.8328      0.00000
    384       2.8906      0.00000
    385       2.9348      0.00000
    386       3.0311      0.00000
```

The mean potential at the atoms differs from the perfect cell's so that −0.107 eV is added to each, and the perfect cell's highest filled level, −0.242 eV, is taken away. The shares are from VASP's projections on the atoms.

| Spin | Band | Level (eV) | Filling | Atoms spanned | Largest shares |
|---|---|---|---|---|---|
| up | 384 | 0.82 | 1.00 | 2.9 | Mn85 55%, F44 15%, F10 13% |
| up | 385 | 2.77 | 0.00 | 3.4 | Pt89 52%, F3 8%, F20 8% |
| down | 380 | 0.01 | 1.00 | 14 | Pt90 18%, Pb94 9%, F18 9% |
| down | 381 | 2.77 | 0.00 | 3.3 | Pt89 52%, F3 8%, F20 8% |

The extra carrier sits on Mn85, 7.6 Å away, so this state is a polaron at a distance from the defect, and a nearer ion might bind it more strongly.

VASP's potentials at the atoms were these, in eV.

```
       1 -61.9447       2 -61.8303       3 -82.8494       4 -82.3581       5 -82.8703
       6 -82.5705       7 -84.8867       8 -82.8232       9 -84.8061      10 -81.0662
      11 -82.5759      12 -82.6622      13 -82.6493      14 -83.6636      15 -82.5171
      16 -81.2622      17 -81.2100      18 -80.9802      19 -82.4401      20 -82.8239
      21 -82.8927      22 -82.3470      23 -82.3437      24 -82.1321      25 -81.9059
      26 -82.6417      27 -82.4248      28 -81.8638      29 -81.8695      30 -82.1684
      31 -81.8501      32 -84.7670      33 -82.4009      34 -84.8423      35 -82.5119
      36 -82.3148      37 -82.0878      38 -82.7656      39 -82.6999      40 -82.4835
      41 -82.7368      42 -82.5142      43 -84.7847      44 -81.0350      45 -84.7071
      46 -82.6934      47 -82.6213      48 -82.3964      49 -82.7536      50 -83.6485
      51 -82.5390      52 -80.9960      53 -81.1593      54 -81.1120      55 -82.3874
      56 -82.7557      57 -82.6384      58 -82.3829      59 -81.4256      60 -82.0590
      61 -81.9511      62 -81.6072      63 -82.5926      64 -81.8986      65 -81.7894
      66 -82.1981      67 -82.6677      68 -84.8859      69 -81.4408      70 -84.6956
      71 -82.5494      72 -82.3206      73 -81.9188      74 -82.8539      75 -51.0214
      76 -50.5100      77 -50.3519      78 -50.3510      79 -51.1204      80 -50.6340
      81 -50.3258      82 -50.4584      83 -91.4610      84 -91.4530      85 -79.0195
      86 -65.1157      87 -65.0272      88 -80.0919      89 -80.0614      90 -79.9282
      91 -79.9488      92 -80.0094      93-101.4593      94-100.6827      95-101.5121
      96-101.1820      97-101.0365      98-101.0747      99-101.4396     100-100.9689
```

Mn85, 7.6 Å away, lies 2.5 V from the far atoms' median, and its moment has gone from 2.92 to 3.81 μB, so it holds a carrier. So the alignment leaves out F10, F31, F44, F59, F62, F69 and Mn85.

The point-charge model gives +0.195 eV for the images. Beyond 5.07 Å the 53 remaining far atoms' potentials differ from the model's by −0.104 V, with a scatter of 0.125 V. So E_corr = 0.195 − (−1)(−0.104) = +0.091 eV.

E_defect − E_perfect = −1246.8125 − (−1215.3589) = −31.454 eV.

With the second sampling of k the same atoms gave this.

```
   1 F= -.12467309E+04 E0= -.12467309E+04  d E =-.579601E-11  mag=     4.0000
```

There the difference is −1246.7309 − (−1215.2737) = −31.457 eV. The error bar is √(0.004² + 0.125² + 0.001²), which is rounded to 0.13 eV.

Against the pure elements, with E_F = 0, E_f = −31.454 + (0.091) + (−12.609) − (−51.349) + (−1)(−0.234) = 7.61 ± 0.13 eV. It becomes 7.61 + (−7.56) − (−1.68) = 1.73 eV when fixed by the rival phases.

##### Its transition levels

Its lowest states cross where E_F = (7.61 − (6.04))/1 = 1.57 eV, from 0 to −1.

#### The Pt-on-Si antisite, on site Si1

##### Charge +2, started with one Pb oxidised by two

VASP printed this energy after each step of the relaxation, in eV, and then these last iterations.

```
   1 F= -.12436366E+04 E0= -.12436343E+04  d E =-.453690E-02  mag=     5.9125
   1 F= -.12458974E+04 E0= -.12458958E+04  d E =-.124590E+04  mag=     6.0337
   2 F= -.12465309E+04 E0= -.12465305E+04  d E =-.124653E+04  mag=     6.0088
   3 F= -.12465408E+04 E0= -.12465366E+04  d E =-.124654E+04  mag=     6.4218
   1 F= -.12469522E+04 E0= -.12469461E+04  d E =-.121725E-01  mag=     4.0000
   1 F= -.12471183E+04 E0= -.12471131E+04  d E =-.104324E-01  mag=     5.4630
   1 F= -.12465758E+04 E0= -.12465717E+04  d E =-.825388E-02  mag=     4.0000
   1 F= -.12474667E+04 E0= -.12474624E+04  d E =-.853420E-02  mag=     4.0000
   1 F= -.12475904E+04 E0= -.12475881E+04  d E =-.463742E-02  mag=     3.9951
   1 F= -.12476458E+04 E0= -.12476433E+04  d E =-.494113E-02  mag=     4.0000
   1 F= -.12477426E+04 E0= -.12477394E+04  d E =-.657518E-02  mag=     4.0793
   1 F= -.12477334E+04 E0= -.12477281E+04  d E =-.106390E-01  mag=     4.2444
   1 F= -.12477646E+04 E0= -.12477596E+04  d E =-.124776E+04  mag=     4.0026
   2 F= -.12478080E+04 E0= -.12478029E+04  d E =-.124781E+04  mag=     4.0002
   3 F= -.12478278E+04 E0= -.12478231E+04  d E =-.124783E+04  mag=     4.0030
   4 F= -.12478450E+04 E0= -.12478407E+04  d E =-.124784E+04  mag=     4.0003
   5 F= -.12478542E+04 E0= -.12478506E+04  d E =-.124785E+04  mag=     3.9995
   6 F= -.12478606E+04 E0= -.12478570E+04  d E =-.124786E+04  mag=     4.0000
   7 F= -.12478663E+04 E0= -.12478631E+04  d E =-.124787E+04  mag=     4.0001
   8 F= -.12478725E+04 E0= -.12478700E+04  d E =-.124787E+04  mag=     3.9991
   9 F= -.12478766E+04 E0= -.12478743E+04  d E =-.124788E+04  mag=     4.0008
  10 F= -.12478791E+04 E0= -.12478769E+04  d E =-.124788E+04  mag=     4.0001
  11 F= -.12478812E+04 E0= -.12478793E+04  d E =-.124788E+04  mag=     4.0002
  12 F= -.12478835E+04 E0= -.12478817E+04  d E =-.124788E+04  mag=     4.0001
  13 F= -.12478833E+04 E0= -.12478814E+04  d E =-.124788E+04  mag=     4.0001
  14 F= -.12478857E+04 E0= -.12478840E+04  d E =-.124789E+04  mag=     4.0000
  15 F= -.12478859E+04 E0= -.12478843E+04  d E =-.124789E+04  mag=     3.9995
  16 F= -.12478872E+04 E0= -.12478856E+04  d E =-.124789E+04  mag=     4.0008
   1 F= -.12478882E+04 E0= -.12478872E+04  d E =-.204988E-02  mag=     4.0000

       N       E                     dE             d eps       ncg     rms          rms(c)
DAV:   1    -0.124788859960E+04   -0.12479E+04   -0.80494E-03  1040   0.125E-01    0.733E-01
DAV:   2    -0.124788827401E+04    0.32559E-03   -0.71720E-04   904   0.759E-02    0.652E-01
DAV:   3    -0.124788820055E+04    0.73458E-04   -0.24808E-04   920   0.436E-02
   1 F= -.12478882E+04 E0= -.12478872E+04  d E =-.204988E-02  mag=     4.0000

  free  energy   TOTEN  =     -1247.88820055 eV
  energy  without entropy=    -1247.88615067  energy(sigma->0) =    -1247.88717561
```

It started from the atoms of charge 0, with that cation's neighbours drawn in. In 29 steps F fell by 4.25 eV, E0 ended at −1247.8872 eV, and the largest force ended at 0.066 eV/Å. The cell's moment is 4.00 μB, against 6.00 without the defect. The last 18 of those steps, a run of their own, and the second sampling of k took 108 min of wall time on 16 CPU cores.

Its atoms are C 1 to 2, F 3 to 74, Na 75 to 82, Si 83, Mn 84 to 85, Se 86 to 87, Pt 88 to 92 and Pb 93 to 100. These are the relaxed atoms nearest to the defect, and any others that moved far, with the moments that VASP found in their spheres.

| Atom | From the defect (Å) | Offset x, y, z (Å) | Moved (Å) | Moment (μB) |
|---|---|---|---|---|
| Pt88 (the defect's) | 0.00 | 0.00 0.00 0.00 | 0.13 | −0.06 |
| F6 | 1.93 | 0.50 1.19 1.43 | 0.22 | 0.00 |
| F29 | 1.93 | 0.28 1.31 −1.40 | 0.50 | 0.00 |
| F19 | 1.94 | −1.78 0.64 0.39 | 0.27 | −0.01 |
| F4 | 1.94 | −0.47 −1.27 −1.40 | 0.33 | −0.05 |
| F22 | 1.95 | 1.83 −0.59 −0.31 | 0.42 | −0.06 |
| F24 | 1.95 | −0.32 −1.29 1.43 | 0.26 | 0.00 |
| Pb94 | 3.55 | 1.56 −2.67 −1.74 | 0.11 | −0.25 |
| Pb95 | 3.58 | −1.82 0.52 3.04 | 0.09 | 0.00 |
| F36 | 3.61 | 1.77 −0.76 −3.05 | 0.30 | −0.05 |
| Na77 | 3.62 | −0.37 3.41 −1.17 | 0.02 | 0.00 |
| F11 | 3.67 | 1.92 −3.03 0.77 | 0.20 | −0.07 |
| F8 | 3.75 | 1.65 3.37 −0.05 | 0.11 | 0.00 |
| Na82 | 3.83 | 3.81 0.13 0.39 | 0.19 | 0.00 |

VASP's levels round the last filled one were these, in eV.

```
 spin component 1
 k-point     1 :       0.2300    0.2700   -0.3750
  band No.  band energies     occupation
    382      -0.4235      1.00000
    383      -0.3940      1.00000
    384      -0.3703      1.00000
    385      -0.3129      1.00000
    386      -0.2615      0.99721
    387      -0.2491      0.97131
    388      -0.1960      0.03148
    389       0.0310      0.00000
    390       1.9618      0.00000
    391       2.0093      0.00000
    392       2.1142      0.00000
    393       2.1545      0.00000
 spin component 2
 k-point     1 :       0.2300    0.2700   -0.3750
  band No.  band energies     occupation
    378      -0.4366      1.00000
    379      -0.4205      1.00000
    380      -0.3893      1.00000
    381      -0.3694      1.00000
    382      -0.3345      1.00000
    383      -0.3293      1.00000
    384       2.4838      0.00000
    385       2.5778      0.00000
    386       2.6036      0.00000
    387       2.6564      0.00000
    388       2.7483      0.00000
    389       2.8831      0.00000
```

The mean potential at the atoms differs from the perfect cell's so that +0.038 eV is added to each, and the perfect cell's highest filled level, −0.242 eV, is taken away. The shares are from VASP's projections on the atoms.

| Spin | Band | Level (eV) | Filling | Atoms spanned | Largest shares |
|---|---|---|---|---|---|
| up | 387 | 0.03 | 0.97 | 5.8 | Pt91 36%, Pt89 13%, F25 10% |
| up | 388 | 0.08 | 0.03 | 14.1 | Pt90 15%, Pb98 14%, F54 10% |
| up | 389 | 0.31 | 0.00 | 8.6 | Pb94 28%, F18 11%, Pt92 7% |
| down | 383 | −0.05 | 1.00 | 11.1 | Pt89 25%, Pt90 7%, F61 7% |
| down | 384 | 2.76 | 0.00 | 4.7 | Pt91 40%, Pt92 19%, F39 8% |

The orbital that holds the hole, or part of it, spans 14.1 atoms and lies near the valence band's edge, so the hole has gone to the band. From this start the defect doesn't localise that carrier, so this isn't counted as a charge state of its own. The carrier is taken as free, which leaves out any weaker binding.

##### Charge +1

VASP printed this energy after each step of the relaxation, in eV, and then these last iterations.

```
   1 F= -.12306401E+04 E0= -.12306401E+04  d E =-.545619E-14  mag=     7.0005
   1 F= -.12464231E+04 E0= -.12464229E+04  d E =-.124642E+04  mag=     5.0060
   2 F= -.12473713E+04 E0= -.12473654E+04  d E =-.124737E+04  mag=     6.2105
   3 F= -.12478529E+04 E0= -.12478503E+04  d E =-.124785E+04  mag=     6.3807
   4 F= -.12479125E+04 E0= -.12479102E+04  d E =-.124791E+04  mag=     6.7362
   5 F= -.12479858E+04 E0= -.12479831E+04  d E =-.124799E+04  mag=     7.1130
   6 F= -.12480134E+04 E0= -.12480119E+04  d E =-.124801E+04  mag=     6.8763
   7 F= -.12480429E+04 E0= -.12480427E+04  d E =-.124804E+04  mag=     6.8996
   8 F= -.12480398E+04 E0= -.12480382E+04  d E =-.124804E+04  mag=     6.9170
   9 F= -.12480482E+04 E0= -.12480463E+04  d E =-.124805E+04  mag=     6.9982
  10 F= -.12480540E+04 E0= -.12480524E+04  d E =-.124805E+04  mag=     7.0011
  11 F= -.12480570E+04 E0= -.12480567E+04  d E =-.124806E+04  mag=     6.9625
  12 F= -.12480602E+04 E0= -.12480588E+04  d E =-.124806E+04  mag=     7.0503
  13 F= -.12480625E+04 E0= -.12480612E+04  d E =-.124806E+04  mag=     6.9892
  14 F= -.12480666E+04 E0= -.12480665E+04  d E =-.124807E+04  mag=     6.8656
  15 F= -.12480416E+04 E0= -.12480416E+04  d E =-.124804E+04  mag=     7.0010
  16 F= -.12480651E+04 E0= -.12480647E+04  d E =-.124807E+04  mag=     6.9993
  17 F= -.12480668E+04 E0= -.12480662E+04  d E =-.124807E+04  mag=     6.9993
  18 F= -.12480682E+04 E0= -.12480680E+04  d E =-.124807E+04  mag=     6.9978
   1 F= -.12480693E+04 E0= -.12480691E+04  d E =-.334206E-03  mag=     6.9997

       N       E                     dE             d eps       ncg     rms          rms(c)
...
DAV:   4    -0.124810919539E+04    0.50126E-01   -0.52601E-02  1736   0.900E-01    0.122E+00
DAV:   5    -0.124807501915E+04    0.34176E-01   -0.10898E-01  1808   0.107E+00    0.133E+00
DAV:   6    -0.124807083570E+04    0.41834E-02   -0.70411E-02  2120   0.623E-01    0.547E-01
DAV:   7    -0.124807032038E+04    0.51533E-03   -0.72947E-03  1768   0.206E-01    0.402E-01
DAV:   8    -0.124806926292E+04    0.10575E-02   -0.58864E-03  1904   0.219E-01    0.174E-01
DAV:   9    -0.124806926527E+04   -0.23483E-05   -0.93336E-04  1328   0.842E-02
   1 F= -.12480693E+04 E0= -.12480691E+04  d E =-.334206E-03  mag=     6.9997

  free  energy   TOTEN  =     -1248.06926527 eV
  energy  without entropy=    -1248.06893106  energy(sigma->0) =    -1248.06909816
```

It started from the perfect crystal's positions, with the bonds round one or two ions bent to hold the extra charge, slightly shaken. In 20 steps F fell by 17.43 eV, E0 ended at −1248.0691 eV, and the largest force ended at 0.064 eV/Å. The cell's moment is 7.00 μB, against 6.00 without the defect. The relaxation and the second sampling of k took 124 min of wall time on 16 CPU cores.

Its atoms are C 1 to 2, F 3 to 74, Na 75 to 82, Si 83, Mn 84 to 85, Se 86 to 87, Pt 88 to 92 and Pb 93 to 100. These are the relaxed atoms nearest to the defect, and any others that moved far, with the moments that VASP found in their spheres.

| Atom | From the defect (Å) | Offset x, y, z (Å) | Moved (Å) | Moment (μB) |
|---|---|---|---|---|
| Pt88 (the defect's) | 0.00 | 0.00 0.00 0.00 | 0.13 | 0.06 |
| F6 | 1.93 | 0.51 1.22 1.40 | 0.19 | 0.01 |
| F29 | 1.93 | 0.19 1.29 −1.42 | 0.48 | 0.00 |
| F19 | 1.93 | −1.79 0.58 0.43 | 0.23 | 0.01 |
| F22 | 1.94 | 1.83 −0.53 −0.34 | 0.39 | 0.05 |
| F4 | 1.94 | −0.48 −1.29 −1.37 | 0.34 | 0.04 |
| F24 | 1.96 | −0.23 −1.28 1.46 | 0.21 | 0.00 |
| Pb94 | 3.58 | 1.62 −2.69 −1.72 | 0.12 | 0.17 |
| Pb95 | 3.58 | −1.76 0.49 3.08 | 0.07 | 0.00 |
| Na77 | 3.62 | −0.32 3.42 −1.16 | 0.04 | 0.00 |
| F36 | 3.63 | 1.77 −0.75 −3.08 | 0.27 | 0.03 |
| F11 | 3.68 | 1.98 −2.99 0.85 | 0.14 | 0.05 |
| F8 | 3.74 | 1.67 3.35 −0.01 | 0.11 | 0.00 |
| Na82 | 3.80 | 3.77 0.12 0.44 | 0.13 | 0.00 |

VASP's levels round the last filled one were these, in eV.

```
 spin component 1
 k-point     1 :       0.2300    0.2700   -0.3750
  band No.  band energies     occupation
    384      -0.3525      1.00000
    385      -0.3276      1.00000
    386      -0.2786      1.00000
    387      -0.2554      1.00000
    388      -0.2347      1.00000
    389      -0.2026      0.99995
    390       1.9622      0.00000
    391       2.0543      0.00000
    392       2.1414      0.00000
    393       2.1622      0.00000
    394       2.5810      0.00000
    395       2.6432      0.00000
 spin component 2
 k-point     1 :       0.2300    0.2700   -0.3750
  band No.  band energies     occupation
    377      -0.3416      1.00000
    378      -0.3163      1.00000
    379      -0.2777      1.00000
    380      -0.2348      1.00000
    381      -0.2187      1.00000
    382      -0.1855      0.99608
    383      -0.1103      0.00397
    384       2.5854      0.00000
    385       2.6464      0.00000
    386       2.7065      0.00000
    387       2.7427      0.00000
    388       2.9027      0.00000
```

The mean potential at the atoms differs from the perfect cell's so that −0.003 eV is added to each, and the perfect cell's highest filled level, −0.242 eV, is taken away. The shares are from VASP's projections on the atoms.

| Spin | Band | Level (eV) | Filling | Atoms spanned | Largest shares |
|---|---|---|---|---|---|
| up | 389 | 0.04 | 1.00 | 4.2 | Pt91 44%, F25 13%, F28 11% |
| up | 390 | 2.20 | 0.00 | 2.2 | Mn85 66%, F44 12%, F10 9% |
| down | 382 | 0.05 | 1.00 | 5.5 | Pt91 37%, Pt90 14%, F25 11% |
| down | 383 | 0.13 | 0.00 | 13.6 | Pb94 19%, F18 10%, Pt92 9% |

The orbital that holds the hole, or part of it, spans 13.6 atoms and lies near the valence band's edge, so the hole has gone to the band. From this start the defect doesn't localise that carrier, so this isn't counted as a charge state of its own. The carrier is taken as free, which leaves out any weaker binding.

##### Charge 0

VASP printed this energy after each step of the relaxation, in eV, and then these last iterations.

```
   1 F= -.12479497E+04 E0= -.12479497E+04  d E =-.580711E-45  mag=     6.0000
   1 F= -.12475994E+04 E0= -.12475994E+04  d E =-.124760E+04  mag=     6.0000
   2 F= -.12481462E+04 E0= -.12481462E+04  d E =-.124815E+04  mag=     6.0000
   3 F= -.12481912E+04 E0= -.12481912E+04  d E =-.124819E+04  mag=     6.0000
   4 F= -.12482061E+04 E0= -.12482061E+04  d E =-.124821E+04  mag=     6.0000
   5 F= -.12482068E+04 E0= -.12482068E+04  d E =-.124821E+04  mag=     6.0000
   6 F= -.12482124E+04 E0= -.12482124E+04  d E =-.124821E+04  mag=     6.0000
   7 F= -.12482134E+04 E0= -.12482134E+04  d E =-.124821E+04  mag=     6.0000
   8 F= -.12482150E+04 E0= -.12482150E+04  d E =-.124822E+04  mag=     6.0000
   9 F= -.12482160E+04 E0= -.12482160E+04  d E =-.124822E+04  mag=     6.0000
  10 F= -.12482174E+04 E0= -.12482174E+04  d E =-.124822E+04  mag=     6.0000
  11 F= -.12482179E+04 E0= -.12482179E+04  d E =-.124822E+04  mag=     6.0000
  12 F= -.12482187E+04 E0= -.12482187E+04  d E =-.124822E+04  mag=     6.0000
  13 F= -.12482126E+04 E0= -.12482126E+04  d E =-.124821E+04  mag=     6.0000
  14 F= -.12482207E+04 E0= -.12482207E+04  d E =-.124822E+04  mag=     6.0000
  15 F= -.12482207E+04 E0= -.12482207E+04  d E =-.124822E+04  mag=     6.0000
   1 F= -.12482213E+04 E0= -.12482213E+04  d E =-.536947E-28  mag=     6.0000

       N       E                     dE             d eps       ncg     rms          rms(c)
...
DAV:   9    -0.124822334971E+04    0.80221E-03   -0.40997E-03  1784   0.207E-01    0.264E-01
DAV:  10    -0.124822246840E+04    0.88131E-03   -0.20565E-03  1768   0.186E-01    0.213E-01
DAV:  11    -0.124822210337E+04    0.36503E-03   -0.94889E-04  1360   0.115E-01    0.143E-01
DAV:  12    -0.124822176843E+04    0.33494E-03   -0.28642E-04   920   0.119E-01    0.164E-01
DAV:  13    -0.124822145264E+04    0.31579E-03   -0.10048E-03  1376   0.163E-01    0.162E-01
DAV:  14    -0.124822132068E+04    0.13196E-03   -0.16389E-03  1624   0.120E-01
   1 F= -.12482213E+04 E0= -.12482213E+04  d E =-.536947E-28  mag=     6.0000

  free  energy   TOTEN  =     -1248.22132068 eV
  energy  without entropy=    -1248.22132068  energy(sigma->0) =    -1248.22132068
```

At this charge every ion could keep its nominal one. It started from PET-MAD's structure, slightly shaken. In 17 steps F fell by 0.27 eV, E0 ended at −1248.2213 eV, and the largest force ended at 0.075 eV/Å. The cell's moment is 6.00 μB, against 6.00 without the defect. The relaxation and the second sampling of k took 55 min of wall time on 16 CPU cores.

Its atoms are C 1 to 2, F 3 to 74, Na 75 to 82, Si 83, Mn 84 to 85, Se 86 to 87, Pt 88 to 92 and Pb 93 to 100. These are the relaxed atoms nearest to the defect, and any others that moved far, with the moments that VASP found in their spheres.

| Atom | From the defect (Å) | Offset x, y, z (Å) | Moved (Å) | Moment (μB) |
|---|---|---|---|---|
| Pt88 (the defect's) | 0.00 | 0.00 0.00 0.00 | 0.11 | 0.00 |
| F6 | 1.93 | 0.50 1.20 1.43 | 0.20 | 0.00 |
| F29 | 1.93 | 0.11 1.33 −1.40 | 0.42 | 0.00 |
| F22 | 1.94 | 1.86 −0.42 −0.36 | 0.31 | 0.00 |
| F19 | 1.94 | −1.81 0.51 0.48 | 0.26 | 0.00 |
| F4 | 1.95 | −0.48 −1.28 −1.38 | 0.32 | 0.00 |
| F24 | 1.96 | −0.17 −1.32 1.44 | 0.18 | 0.00 |
| Pb95 | 3.53 | −1.71 0.42 3.06 | 0.06 | 0.00 |
| Pb94 | 3.60 | 1.67 −2.71 −1.69 | 0.07 | 0.00 |
| F36 | 3.65 | 1.76 −0.68 −3.12 | 0.15 | 0.00 |
| Na77 | 3.67 | −0.26 3.49 −1.13 | 0.15 | 0.00 |
| F8 | 3.70 | 1.76 3.26 −0.01 | 0.07 | 0.00 |
| F11 | 3.77 | 2.09 −2.98 0.97 | 0.03 | 0.00 |
| Na82 | 3.84 | 3.81 0.06 0.45 | 0.12 | 0.00 |

VASP's levels round the last filled one were these, in eV.

```
 spin component 1
 k-point     1 :       0.2300    0.2700   -0.3750
  band No.  band energies     occupation
    384      -0.2681      1.00000
    385      -0.2391      1.00000
    386      -0.2117      1.00000
    387      -0.1937      1.00000
    388      -0.1604      1.00000
    389      -0.1409      1.00000
    390       2.0226      0.00000
    391       2.0463      0.00000
    392       2.1660      0.00000
    393       2.1911      0.00000
    394       2.6742      0.00000
    395       2.7434      0.00000
 spin component 2
 k-point     1 :       0.2300    0.2700   -0.3750
  band No.  band energies     occupation
    378      -0.2729      1.00000
    379      -0.2426      1.00000
    380      -0.2158      1.00000
    381      -0.2036      1.00000
    382      -0.1640      1.00000
    383      -0.1432      1.00000
    384       2.6503      0.00000
    385       2.7225      0.00000
    386       2.8641      0.00000
    387       2.9122      0.00000
    388       2.9335      0.00000
    389       3.0377      0.00000
```

The mean potential at the atoms differs from the perfect cell's so that −0.038 eV is added to each, and the perfect cell's highest filled level, −0.242 eV, is taken away. The shares are from VASP's projections on the atoms.

| Spin | Band | Level (eV) | Filling | Atoms spanned | Largest shares |
|---|---|---|---|---|---|
| up | 389 | 0.06 | 1.00 | 14.7 | Pt92 18%, Pt88 10%, Pb94 8% |
| up | 390 | 2.23 | 0.00 | 2.3 | Mn84 64%, F8 11%, F46 10% |
| down | 383 | 0.06 | 1.00 | 15.4 | Pt92 17%, Pt90 11%, Pt88 9% |
| down | 384 | 2.85 | 0.00 | 2.8 | Pt89 58%, F3 10%, F5 8% |

E_defect − E_perfect = −1248.2213 − (−1215.3589) = −32.862 eV.

With the second sampling of k the same atoms gave this.

```
   1 F= -.12481442E+04 E0= -.12481442E+04  d E =-.717311E-38  mag=     6.0000
```

There the difference is −1248.1443 − (−1215.2737) = −32.871 eV. The error bar is √(0.008² + 0.002²), which is rounded to 0.01 eV.

Against the pure elements, with E_F = 0, E_f = −32.862 + (−8.703) − (−51.349) = 9.78 ± 0.01 eV. It becomes 9.78 + (−11.27) − (−1.68) = 0.20 eV when fixed by the rival phases.

##### Charge −1

VASP printed this energy after each step of the relaxation, in eV, and then these last iterations.

```
   1 F= -.12435830E+04 E0= -.12435780E+04  d E =-.100582E-01  mag=     7.0000
   1 F= -.12460275E+04 E0= -.12460219E+04  d E =-.124603E+04  mag=     7.0000
   2 F= -.12463058E+04 E0= -.12463003E+04  d E =-.124631E+04  mag=     7.0000
   3 F= -.12453096E+04 E0= -.12453050E+04  d E =-.124531E+04  mag=     7.0000
   4 F= -.12461364E+04 E0= -.12461317E+04  d E =-.124614E+04  mag=     7.0000
   5 F= -.12464892E+04 E0= -.12464842E+04  d E =-.124649E+04  mag=     7.0000
   6 F= -.12465743E+04 E0= -.12465709E+04  d E =-.124657E+04  mag=     7.0000
   7 F= -.12467824E+04 E0= -.12467816E+04  d E =-.124678E+04  mag=     7.0000
   8 F= -.12454638E+04 E0= -.12454638E+04  d E =-.124546E+04  mag=     7.0000
   9 F= -.12468797E+04 E0= -.12468797E+04  d E =-.124688E+04  mag=     7.0000
  10 F= -.12469502E+04 E0= -.12469502E+04  d E =-.124695E+04  mag=     7.0000
  11 F= -.12469875E+04 E0= -.12469875E+04  d E =-.124699E+04  mag=     7.0000
  12 F= -.12469958E+04 E0= -.12469958E+04  d E =-.124700E+04  mag=     7.0000
  13 F= -.12470033E+04 E0= -.12470033E+04  d E =-.124700E+04  mag=     7.0000
  14 F= -.12469967E+04 E0= -.12469967E+04  d E =-.124700E+04  mag=     7.0000
  15 F= -.12470097E+04 E0= -.12470097E+04  d E =-.124701E+04  mag=     7.0000
  16 F= -.12470082E+04 E0= -.12470082E+04  d E =-.124701E+04  mag=     7.0000
  17 F= -.12470086E+04 E0= -.12470086E+04  d E =-.124701E+04  mag=     7.0000
  18 F= -.12470076E+04 E0= -.12470076E+04  d E =-.124701E+04  mag=     7.0000
  19 F= -.12470101E+04 E0= -.12470101E+04  d E =-.124701E+04  mag=     7.0000
  20 F= -.12452877E+04 E0= -.12452877E+04  d E =-.124529E+04  mag=     7.0000
  21 F= -.12469549E+04 E0= -.12469549E+04  d E =-.124695E+04  mag=     7.0000
  22 F= -.12470104E+04 E0= -.12470104E+04  d E =-.124701E+04  mag=     7.0000
   1 F= -.12470109E+04 E0= -.12470109E+04  d E =-.511973E-12  mag=     7.0000

       N       E                     dE             d eps       ncg     rms          rms(c)
DAV:   1    -0.124701094164E+04   -0.12470E+04   -0.17021E-05   832   0.995E-03    0.115E-02
DAV:   2    -0.124701094218E+04   -0.53731E-06   -0.53967E-06   832   0.715E-03    0.106E-02
DAV:   3    -0.124701094253E+04   -0.35545E-06   -0.25764E-06   832   0.372E-03
   1 F= -.12470109E+04 E0= -.12470109E+04  d E =-.511973E-12  mag=     7.0000

  free  energy   TOTEN  =     -1247.01094253 eV
  energy  without entropy=    -1247.01094253  energy(sigma->0) =    -1247.01094253
```

It has 1 electron more than the nominal charges would give. It started from the perfect crystal's positions, with the bonds round one or two ions bent to hold the extra charge, slightly shaken. In 24 steps F fell by 3.43 eV, E0 ended at −1247.0109 eV, and the largest force ended at 0.347 eV/Å. The cell's moment is 7.00 μB, against 6.00 without the defect. The relaxation and the second sampling of k took 67 min of wall time on 16 CPU cores.

Its atoms are C 1 to 2, F 3 to 74, Na 75 to 82, Si 83, Mn 84 to 85, Se 86 to 87, Pt 88 to 92 and Pb 93 to 100. These are the relaxed atoms nearest to the defect, and any others that moved far, with the moments that VASP found in their spheres.

| Atom | From the defect (Å) | Offset x, y, z (Å) | Moved (Å) | Moment (μB) |
|---|---|---|---|---|
| Pt88 (the defect's) | 0.00 | 0.00 0.00 0.00 | 0.05 | 0.00 |
| F29 | 1.93 | 0.09 1.33 −1.40 | 0.35 | 0.00 |
| F6 | 1.93 | 0.44 1.15 1.49 | 0.21 | 0.00 |
| F19 | 1.94 | −1.83 0.49 0.44 | 0.25 | 0.00 |
| F22 | 1.95 | 1.88 −0.39 −0.32 | 0.25 | 0.00 |
| F4 | 1.95 | −0.45 −1.26 −1.42 | 0.32 | 0.00 |
| F24 | 1.96 | −0.18 −1.34 1.42 | 0.26 | 0.00 |
| Pb95 | 3.52 | −1.68 0.51 3.04 | 0.10 | 0.00 |
| F8 | 3.54 | 1.65 3.13 0.10 | 0.31 | 0.05 |
| Pb94 | 3.61 | 1.72 −2.65 −1.74 | 0.06 | 0.00 |
| F36 | 3.63 | 1.78 −0.61 −3.11 | 0.10 | 0.00 |
| Na77 | 3.65 | −0.20 3.48 −1.10 | 0.11 | 0.00 |
| F11 | 3.68 | 2.09 −2.89 0.92 | 0.09 | 0.00 |
| Na75 | 3.89 | −2.08 −2.49 −2.14 | 0.12 | 0.00 |
| Mn84 | 5.12 | 3.48 3.68 −0.72 | 0.03 | 3.81 |

VASP's levels round the last filled one were these, in eV.

```
 spin component 1
 k-point     1 :       0.2300    0.2700   -0.3750
  band No.  band energies     occupation
    385      -0.2598      1.00000
    386      -0.2349      1.00000
    387      -0.2216      1.00000
    388      -0.1502      1.00000
    389      -0.0990      1.00000
    390       0.5968      1.00000
    391       1.9971      0.00000
    392       2.1262      0.00000
    393       2.6602      0.00000
    394       2.6986      0.00000
    395       2.8303      0.00000
    396       2.8549      0.00000
 spin component 2
 k-point     1 :       0.2300    0.2700   -0.3750
  band No.  band energies     occupation
    378      -0.2839      1.00000
    379      -0.2642      1.00000
    380      -0.2428      1.00000
    381      -0.2264      1.00000
    382      -0.1626      1.00000
    383      -0.1093      1.00000
    384       2.6443      0.00000
    385       2.7331      0.00000
    386       2.8275      0.00000
    387       2.8748      0.00000
    388       2.8972      0.00000
    389       2.9989      0.00000
```

The mean potential at the atoms differs from the perfect cell's so that −0.093 eV is added to each, and the perfect cell's highest filled level, −0.242 eV, is taken away. The shares are from VASP's projections on the atoms.

| Spin | Band | Level (eV) | Filling | Atoms spanned | Largest shares |
|---|---|---|---|---|---|
| up | 390 | 0.75 | 1.00 | 2.9 | Mn84 55%, F8 15%, F46 13% |
| up | 391 | 2.15 | 0.00 | 2.2 | Mn85 65%, F44 11%, F10 10% |
| down | 383 | 0.04 | 1.00 | 15.3 | Pt92 12%, F54 11%, Pb98 10% |
| down | 384 | 2.79 | 0.00 | 2.9 | Pt91 57%, F39 9%, F56 8% |

The extra carrier sits on Mn84, 5.1 Å away, so this state is a polaron at a distance from the defect, and a nearer ion might bind it more strongly.

VASP's potentials at the atoms were these, in eV.

```
       1 -61.8036       2 -61.8708       3 -82.8497       4 -82.7295       5 -82.8449
       6 -82.9844       7 -84.7406       8 -81.0420       9 -84.6833      10 -82.4766
      11 -82.6101      12 -82.4206      13 -82.6784      14 -83.6919      15 -82.6258
      16 -80.9231      17 -81.1898      18 -81.1860      19 -82.6988      20 -82.7953
      21 -82.6775      22 -82.6593      23 -81.4377      24 -82.2298      25 -81.8749
      26 -81.6443      27 -82.5466      28 -81.7799      29 -81.8372      30 -82.2205
      31 -82.4874      32 -84.7812      33 -81.6110      34 -84.6816      35 -82.6082
      36 -82.2994      37 -81.9279      38 -82.7536      39 -82.8443      40 -82.3484
      41 -82.9213      42 -82.5935      43 -84.8371      44 -82.5036      45 -84.7677
      46 -81.0949      47 -82.5996      48 -82.5999      49 -82.6849      50 -83.6346
      51 -82.5761      52 -81.2719      53 -81.1817      54 -80.9547      55 -82.5619
      56 -82.7906      57 -82.8557      58 -82.4679      59 -82.2852      60 -82.1995
      61 -81.9891      62 -82.4443      63 -82.4308      64 -81.9414      65 -81.9133
      66 -82.2125      67 -81.9199      68 -84.7430      69 -82.3128      70 -84.7616
      71 -82.5658      72 -82.3592      73 -82.1111      74 -82.7707      75 -51.0738
      76 -50.6011      77 -50.4012      78 -50.4822      79 -51.0230      80 -50.5791
      81 -50.3675      82 -50.3516      83 -91.5032      84 -79.0854      85 -81.5283
      86 -65.0658      87 -65.0802      88 -80.0584      89 -80.0249      90 -80.0130
      91 -80.0239      92 -79.9573      93-101.0587      94-101.0343      95-101.4380
      96-100.9516      97-101.3700      98-100.7103      99-101.5090     100-101.1982
```

Mn84, 5.1 Å away, lies 2.4 V from the far atoms' median, and its moment has gone from 2.92 to 3.81 μB, so it holds a carrier. So the alignment leaves out F26, F33, Mn84, F46 and F67.

The point-charge model gives +0.195 eV for the images. Beyond 5.07 Å the 56 remaining far atoms' potentials differ from the model's by −0.083 V, with a scatter of 0.095 V. So E_corr = 0.195 − (−1)(−0.083) = +0.112 eV.

E_defect − E_perfect = −1247.0109 − (−1215.3589) = −31.652 eV.

With the second sampling of k the same atoms gave this.

```
   1 F= -.12469361E+04 E0= -.12469361E+04  d E =-.650084E-35  mag=     7.0000
```

There the difference is −1246.9361 − (−1215.2737) = −31.662 eV. The error bar is √(0.010² + 0.095² + 0.006²), which is rounded to 0.10 eV.

Against the pure elements, with E_F = 0, E_f = −31.652 + (0.112) + (−8.703) − (−51.349) + (−1)(−0.234) = 11.34 ± 0.10 eV. It becomes 11.34 + (−11.27) − (−1.68) = 1.76 eV when fixed by the rival phases.

##### Its transition levels

Its lowest states cross where E_F = (11.34 − (9.78))/1 = 1.56 eV, from 0 to −1.

#### The Pt-on-Pb antisite, on site Pb3

##### Charge +2

VASP printed this energy after each step of the relaxation, in eV, and then these last iterations.

```
   1 F= -.12025925E+04 E0= -.12025882E+04  d E =-.861734E-02  mag=     2.2069
   1 F= -.12034234E+04 E0= -.12034183E+04  d E =-.120342E+04  mag=     2.4193
   2 F= -.12035975E+04 E0= -.12035913E+04  d E =-.120360E+04  mag=     2.6699
   3 F= -.12039483E+04 E0= -.12039430E+04  d E =-.120395E+04  mag=     3.7985
   4 F= -.12042252E+04 E0= -.12042212E+04  d E =-.120423E+04  mag=     4.3856
   5 F= -.12044313E+04 E0= -.12044274E+04  d E =-.120443E+04  mag=     4.2671
   6 F= -.12050878E+04 E0= -.12050834E+04  d E =-.120509E+04  mag=     4.1765
   7 F= -.12051738E+04 E0= -.12051703E+04  d E =-.120517E+04  mag=     4.0000
   8 F= -.12049883E+04 E0= -.12049868E+04  d E =-.120499E+04  mag=     4.0000
   9 F= -.12055486E+04 E0= -.12055457E+04  d E =-.120555E+04  mag=     4.0000
  10 F= -.12054489E+04 E0= -.12054469E+04  d E =-.120545E+04  mag=     4.0000
  11 F= -.12056719E+04 E0= -.12056692E+04  d E =-.120567E+04  mag=     4.0000
  12 F= -.12056276E+04 E0= -.12056251E+04  d E =-.120563E+04  mag=     4.0000
  13 F= -.12057817E+04 E0= -.12057791E+04  d E =-.120578E+04  mag=     4.0000
  14 F= -.12057335E+04 E0= -.12057317E+04  d E =-.120573E+04  mag=     4.0000
  15 F= -.12058349E+04 E0= -.12058326E+04  d E =-.120583E+04  mag=     4.0000
  16 F= -.12058355E+04 E0= -.12058345E+04  d E =-.120584E+04  mag=     4.0000
  17 F= -.12058802E+04 E0= -.12058793E+04  d E =-.120588E+04  mag=     4.0000
  18 F= -.12051132E+04 E0= -.12051117E+04  d E =-.120511E+04  mag=     4.0000
  19 F= -.12058581E+04 E0= -.12058569E+04  d E =-.120586E+04  mag=     4.0000
  20 F= -.12058989E+04 E0= -.12058978E+04  d E =-.120590E+04  mag=     4.0000
  21 F= -.12058822E+04 E0= -.12058810E+04  d E =-.120588E+04  mag=     4.0000
  22 F= -.12059414E+04 E0= -.12059404E+04  d E =-.120594E+04  mag=     4.0000
  23 F= -.12059355E+04 E0= -.12059345E+04  d E =-.120594E+04  mag=     4.0000
  24 F= -.12059732E+04 E0= -.12059725E+04  d E =-.120597E+04  mag=     4.0000
   1 F= -.12059747E+04 E0= -.12059739E+04  d E =-.174984E-02  mag=     4.0000
   1 F= -.12059748E+04 E0= -.12059741E+04  d E =-.146772E-02  mag=     4.0000
   1 F= -.12059664E+04 E0= -.12059653E+04  d E =-.120597E+04  mag=     4.0000
   2 F= -.12058807E+04 E0= -.12058781E+04  d E =-.120588E+04  mag=     4.0000
   3 F= -.12059784E+04 E0= -.12059764E+04  d E =-.120598E+04  mag=     4.0000
   4 F= -.12058963E+04 E0= -.12058952E+04  d E =-.120590E+04  mag=     4.0000
   5 F= -.12060005E+04 E0= -.12059988E+04  d E =-.120600E+04  mag=     4.0000
   6 F= -.12059746E+04 E0= -.12059732E+04  d E =-.120597E+04  mag=     4.0000
   7 F= -.12056211E+04 E0= -.12056201E+04  d E =-.120562E+04  mag=     4.0000
   8 F= -.12059616E+04 E0= -.12059604E+04  d E =-.120596E+04  mag=     4.0000
   9 F= -.12059778E+04 E0= -.12059763E+04  d E =-.120598E+04  mag=     4.0000
  10 F= -.12059795E+04 E0= -.12059777E+04  d E =-.120598E+04  mag=     4.0000
  11 F= -.12060122E+04 E0= -.12060103E+04  d E =-.120601E+04  mag=     4.0000
  12 F= -.12048267E+04 E0= -.12048243E+04  d E =-.120483E+04  mag=     4.0000
  13 F= -.12060010E+04 E0= -.12059994E+04  d E =-.120600E+04  mag=     4.0000
  14 F= -.12053679E+04 E0= -.12053663E+04  d E =-.120537E+04  mag=     4.0000
  15 F= -.12059222E+04 E0= -.12059204E+04  d E =-.120592E+04  mag=     4.0000
  16 F= -.12059951E+04 E0= -.12059935E+04  d E =-.120600E+04  mag=     4.0000
  17 F= -.12060036E+04 E0= -.12060020E+04  d E =-.120600E+04  mag=     4.0000
  18 F= -.12060166E+04 E0= -.12060146E+04  d E =-.120602E+04  mag=     4.0000
   1 F= -.12060180E+04 E0= -.12060158E+04  d E =-.425336E-02  mag=     4.0000

       N       E                     dE             d eps       ncg     rms          rms(c)
DAV:   1    -0.120601928343E+04   -0.12060E+04   -0.12924E-02   852   0.188E-01    0.158E+00
DAV:   2    -0.120601771992E+04    0.15635E-02   -0.18997E-03   840   0.593E-02    0.108E+00
DAV:   3    -0.120601795657E+04   -0.23664E-03   -0.54758E-04   812   0.383E-02
   1 F= -.12060180E+04 E0= -.12060158E+04  d E =-.425336E-02  mag=     4.0000

  free  energy   TOTEN  =     -1206.01795657 eV
  energy  without entropy=    -1206.01370321  energy(sigma->0) =    -1206.01582989
```

It started from the perfect crystal's positions, slightly shaken. In 46 steps F fell by 3.43 eV, E0 ended at −1206.0158 eV, and the largest force ended at 0.228 eV/Å. The cell's moment is 4.00 μB, against 6.00 without the defect. The last 20 of those steps, a run of their own, and the second sampling of k took 285 min of wall time on 16 CPU cores.

Its atoms are C 1 to 2, F 3 to 74, Na 75 to 82, Si 83 to 84, Mn 85 to 86, Se 87 to 88, Pt 89 to 93 and Pb 94 to 100. These are the relaxed atoms nearest to the defect, and any others that moved far, with the moments that VASP found in their spheres.

| Atom | From the defect (Å) | Offset x, y, z (Å) | Moved (Å) | Moment (μB) |
|---|---|---|---|---|
| Pt91 (the defect's) | 0.00 | 0.00 0.00 0.00 | 0.98 | −0.73 |
| F16 | 1.89 | 1.72 0.53 0.55 | 0.42 | −0.13 |
| F53 | 1.90 | −1.80 −0.32 −0.54 | 0.18 | −0.12 |
| F38 | 1.96 | −0.50 0.47 1.83 | 0.70 | 0.00 |
| F19 | 2.02 | 0.45 −0.54 −1.90 | 0.71 | 0.00 |
| F50 | 3.09 | 0.96 −1.64 2.44 | 0.35 | 0.00 |
| F37 | 3.25 | 1.35 2.49 −1.60 | 0.10 | 0.00 |
| F6 | 3.34 | 2.90 −0.27 −1.64 | 0.51 | 0.00 |
| F24 | 3.39 | 1.93 −2.41 −1.40 | 0.29 | 0.00 |
| Na78 | 3.42 | −1.76 −1.41 −2.57 | 0.20 | 0.00 |
| F39 | 3.46 | −1.98 2.70 0.89 | 0.14 | −0.01 |
| F45 | 3.50 | −2.23 −2.21 1.55 | 0.03 | 0.00 |
| F69 | 3.52 | −1.74 2.53 −1.73 | 0.10 | 0.01 |
| Si83 | 3.56 | 2.01 −1.31 −2.64 | 0.20 | 0.00 |
| F4 | 4.41 | 1.08 −2.33 −3.59 | 0.59 | 0.00 |
| F51 | 5.34 | 1.31 −1.65 4.91 | 0.32 | 0.00 |

VASP's levels round the last filled one were these, in eV.

```
 spin component 1
 k-point     1 :       0.2300    0.2700   -0.3750
  band No.  band energies     occupation
    377      -0.5354      1.00000
    378      -0.4936      1.00000
    379      -0.4771      1.00000
    380      -0.4445      1.00000
    381      -0.4053      0.99229
    382      -0.3919      0.93006
    383      -0.3509      0.07765
    384       0.1309      0.00000
    385       1.8432      0.00000
    386       1.8649      0.00000
    387       1.9758      0.00000
    388       2.0317      0.00000
 spin component 2
 k-point     1 :       0.2300    0.2700   -0.3750
  band No.  band energies     occupation
    373      -0.5939      1.00000
    374      -0.5626      1.00000
    375      -0.5471      1.00000
    376      -0.5190      1.00000
    377      -0.5142      1.00000
    378      -0.4733      1.00000
    379       2.3449      0.00000
    380       2.3830      0.00000
    381       2.5117      0.00000
    382       2.6274      0.00000
    383       2.6547      0.00000
    384       2.8339      0.00000
```

The mean potential at the atoms differs from the perfect cell's so that +0.168 eV is added to each, and the perfect cell's highest filled level, −0.242 eV, is taken away. The shares are from VASP's projections on the atoms.

| Spin | Band | Level (eV) | Filling | Atoms spanned | Largest shares |
|---|---|---|---|---|---|
| up | 382 | 0.02 | 0.93 | 10.1 | Pt89 19%, Pt92 19%, Pt93 11% |
| up | 383 | 0.06 | 0.08 | 15.4 | Pt92 16%, Pt90 12%, Pt93 7% |
| up | 384 | 0.54 | 0.00 | 1.7 | Pt91 74%, F16 13%, F53 12% |
| down | 378 | −0.06 | 1.00 | 5.9 | Pt93 36%, Pt89 13%, F37 9% |
| down | 379 | 2.75 | 0.00 | 5.2 | Pt91 39%, Pt92 15%, F38 6% |

The defect, or an ion beside it, has taken one or more electrons from the host, each of which leaves a hole. The orbital that holds the hole, or part of it, spans 15.4 atoms and lies near the valence band's edge, so the hole has gone to the band. From this start the defect doesn't localise that carrier, so this isn't counted as a charge state of its own. The carrier is taken as free, which leaves out any weaker binding.

##### Charge +1

VASP printed this energy after each step of the relaxation, in eV, and then these last iterations.

```
   1 F= -.12026913E+04 E0= -.12026860E+04  d E =-.106075E-01  mag=     7.0000
   1 F= -.12037321E+04 E0= -.12037266E+04  d E =-.120373E+04  mag=     7.0000
   2 F= -.12035876E+04 E0= -.12035850E+04  d E =-.120359E+04  mag=     7.0000
   3 F= -.12039900E+04 E0= -.12039861E+04  d E =-.120399E+04  mag=     7.0427
   4 F= -.12043048E+04 E0= -.12043021E+04  d E =-.120430E+04  mag=     7.0000
   5 F= -.12046157E+04 E0= -.12046152E+04  d E =-.120462E+04  mag=     7.0004
   6 F= -.12048753E+04 E0= -.12048750E+04  d E =-.120488E+04  mag=     6.9934
   7 F= -.12048497E+04 E0= -.12048497E+04  d E =-.120485E+04  mag=     7.0000
   8 F= -.12050039E+04 E0= -.12050039E+04  d E =-.120500E+04  mag=     6.9999
   9 F= -.12052731E+04 E0= -.12052731E+04  d E =-.120527E+04  mag=     7.0000
  10 F= -.12052253E+04 E0= -.12052253E+04  d E =-.120523E+04  mag=     7.0000
  11 F= -.12056616E+04 E0= -.12056616E+04  d E =-.120566E+04  mag=     7.0000
  12 F= -.12058481E+04 E0= -.12058478E+04  d E =-.120585E+04  mag=     6.9977
  13 F= -.12058820E+04 E0= -.12058820E+04  d E =-.120588E+04  mag=     7.0000
  14 F= -.12060807E+04 E0= -.12060807E+04  d E =-.120608E+04  mag=     7.0000
  15 F= -.12061235E+04 E0= -.12061235E+04  d E =-.120612E+04  mag=     7.0000
  16 F= -.12061809E+04 E0= -.12061809E+04  d E =-.120618E+04  mag=     7.0000
  17 F= -.12062167E+04 E0= -.12062167E+04  d E =-.120622E+04  mag=     7.0000
  18 F= -.12062566E+04 E0= -.12062566E+04  d E =-.120626E+04  mag=     7.0000
  19 F= -.12062742E+04 E0= -.12062742E+04  d E =-.120627E+04  mag=     7.0000
  20 F= -.12062970E+04 E0= -.12062970E+04  d E =-.120630E+04  mag=     7.0000
  21 F= -.12062775E+04 E0= -.12062775E+04  d E =-.120628E+04  mag=     7.0000
  22 F= -.12063147E+04 E0= -.12063147E+04  d E =-.120631E+04  mag=     7.0000
  23 F= -.12062685E+04 E0= -.12062685E+04  d E =-.120627E+04  mag=     7.0000
  24 F= -.12063256E+04 E0= -.12063256E+04  d E =-.120633E+04  mag=     7.0000
  25 F= -.12063331E+04 E0= -.12063331E+04  d E =-.120633E+04  mag=     7.0000
  26 F= -.12063388E+04 E0= -.12063388E+04  d E =-.120634E+04  mag=     7.0000
  27 F= -.12063425E+04 E0= -.12063425E+04  d E =-.120634E+04  mag=     7.0000
  28 F= -.12063419E+04 E0= -.12063419E+04  d E =-.120634E+04  mag=     7.0000
  29 F= -.12063499E+04 E0= -.12063499E+04  d E =-.120635E+04  mag=     7.0000
  30 F= -.12063463E+04 E0= -.12063463E+04  d E =-.120635E+04  mag=     7.0000
  31 F= -.12063546E+04 E0= -.12063546E+04  d E =-.120635E+04  mag=     7.0000
  32 F= -.12063078E+04 E0= -.12063078E+04  d E =-.120631E+04  mag=     7.0000
  33 F= -.12063550E+04 E0= -.12063550E+04  d E =-.120636E+04  mag=     7.0000
  34 F= -.12063485E+04 E0= -.12063485E+04  d E =-.120635E+04  mag=     7.0000
  35 F= -.12063548E+04 E0= -.12063548E+04  d E =-.120635E+04  mag=     7.0000
  36 F= -.12063507E+04 E0= -.12063507E+04  d E =-.120635E+04  mag=     7.0000
   1 F= -.12063515E+04 E0= -.12063515E+04  d E =-.718753E-11  mag=     7.0000

       N       E                     dE             d eps       ncg     rms          rms(c)
DAV:   1    -0.120635146626E+04   -0.12064E+04   -0.24289E-05   804   0.109E-02    0.125E-02
DAV:   2    -0.120635146852E+04   -0.22553E-05   -0.67811E-06   792   0.838E-03    0.117E-02
DAV:   3    -0.120635146892E+04   -0.40606E-06   -0.30916E-06   792   0.427E-03
   1 F= -.12063515E+04 E0= -.12063515E+04  d E =-.718753E-11  mag=     7.0000

  free  energy   TOTEN  =     -1206.35146892 eV
  energy  without entropy=    -1206.35146892  energy(sigma->0) =    -1206.35146892
```

It has 1 electron more than the nominal charges would give. It started from the perfect crystal's positions, with the bonds round one or two ions bent to hold the extra charge, slightly shaken. In 38 steps F fell by 3.66 eV, E0 ended at −1206.3515 eV, and the largest force ended at 0.337 eV/Å. The cell's moment is 7.00 μB, against 6.00 without the defect. The relaxation and the second sampling of k took 156 min of wall time on 16 CPU cores.

Its atoms are C 1 to 2, F 3 to 74, Na 75 to 82, Si 83 to 84, Mn 85 to 86, Se 87 to 88, Pt 89 to 93 and Pb 94 to 100. These are the relaxed atoms nearest to the defect, and any others that moved far, with the moments that VASP found in their spheres.

| Atom | From the defect (Å) | Offset x, y, z (Å) | Moved (Å) | Moment (μB) |
|---|---|---|---|---|
| Pt91 (the defect's) | 0.00 | 0.00 0.00 0.00 | 0.93 | 0.71 |
| F16 | 1.89 | 1.73 0.52 0.57 | 0.46 | 0.12 |
| F53 | 1.90 | −1.80 −0.31 −0.55 | 0.21 | 0.12 |
| F38 | 1.96 | −0.49 0.48 1.83 | 0.63 | 0.00 |
| F19 | 2.02 | 0.46 −0.53 −1.90 | 0.75 | 0.00 |
| F50 | 3.07 | 1.01 −1.57 2.44 | 0.28 | 0.00 |
| F37 | 3.29 | 1.40 2.52 −1.60 | 0.18 | 0.00 |
| F6 | 3.36 | 2.91 −0.24 −1.65 | 0.51 | 0.00 |
| F24 | 3.39 | 1.95 −2.38 −1.43 | 0.31 | 0.00 |
| Na78 | 3.44 | −1.79 −1.32 −2.62 | 0.16 | 0.00 |
| F39 | 3.47 | −1.98 2.74 0.80 | 0.14 | 0.00 |
| F45 | 3.50 | −2.31 −2.14 1.54 | 0.11 | 0.00 |
| F69 | 3.56 | −1.72 2.53 −1.82 | 0.08 | 0.01 |
| Si83 | 3.57 | 2.01 −1.27 −2.65 | 0.25 | 0.00 |
| F4 | 4.39 | 1.07 −2.28 −3.60 | 0.64 | 0.00 |

VASP's levels round the last filled one were these, in eV.

```
 spin component 1
 k-point     1 :       0.2300    0.2700   -0.3750
  band No.  band energies     occupation
    379      -0.3807      1.00000
    380      -0.3517      1.00000
    381      -0.3208      1.00000
    382      -0.3111      1.00000
    383      -0.2199      1.00000
    384      -0.1698      1.00000
    385       1.8246      0.00000
    386       1.8867      0.00000
    387       1.9074      0.00000
    388       2.0788      0.00000
    389       2.3462      0.00000
    390       2.6054      0.00000
 spin component 2
 k-point     1 :       0.2300    0.2700   -0.3750
  band No.  band energies     occupation
    372      -0.3796      1.00000
    373      -0.3552      1.00000
    374      -0.3226      1.00000
    375      -0.3096      1.00000
    376      -0.2194      1.00000
    377      -0.1702      1.00000
    378       0.0949      0.00000
    379       2.5518      0.00000
    380       2.6006      0.00000
    381       2.6815      0.00000
    382       2.7915      0.00000
    383       2.8388      0.00000
```

The mean potential at the atoms differs from the perfect cell's so that +0.128 eV is added to each, and the perfect cell's highest filled level, −0.242 eV, is taken away. The shares are from VASP's projections on the atoms.

| Spin | Band | Level (eV) | Filling | Atoms spanned | Largest shares |
|---|---|---|---|---|---|
| up | 383 | 0.15 | 1.00 | 2.7 | Pt92 57%, F25 16%, F28 15% |
| up | 384 | 0.20 | 1.00 | 3 | Pt92 53%, F25 18%, F28 14% |
| up | 385 | 2.20 | 0.00 | 2.3 | Mn85 65%, F33 8%, F8 8% |
| down | 376 | 0.15 | 1.00 | 2.7 | Pt92 57%, F25 16%, F28 15% |
| down | 377 | 0.20 | 1.00 | 3 | Pt92 53%, F25 18%, F28 14% |
| down | 378 | 0.47 | 0.00 | 1.8 | Pt91 74%, F16 13%, F53 12% |

VASP's potentials at the atoms were these, in eV.

```
       1 -61.5912       2 -61.6209       3 -83.0592       4 -82.3024       5 -82.9071
       6 -82.5657       7 -84.4406       8 -82.5884       9 -84.5248      10 -82.6391
      11 -82.5454      12 -82.5418      13 -82.9064      14 -83.6750      15 -82.4950
      16 -83.4160      17 -81.5007      18 -81.2656      19 -83.6190      20 -82.7626
      21 -82.9492      22 -82.6838      23 -82.4438      24 -82.0200      25 -81.5933
      26 -82.6334      27 -82.4982      28 -81.7327      29 -82.0530      30 -82.0370
      31 -82.5124      32 -84.6184      33 -82.5677      34 -84.5382      35 -82.5915
      36 -82.7433      37 -82.2165      38 -83.0706      39 -82.6513      40 -82.5701
      41 -82.9049      42 -82.7357      43 -84.6061      44 -82.5417      45 -84.4270
      46 -82.5352      47 -82.7228      48 -82.9590      49 -82.6404      50 -84.1349
      51 -84.2968      52 -81.5138      53 -83.4974      54 -81.5158      55 -82.3119
      56 -83.0779      57 -82.9012      58 -82.3821      59 -82.3208      60 -82.1879
      61 -81.9623      62 -82.3903      63 -82.6502      64 -81.9999      65 -81.9018
      66 -82.2638      67 -82.6060      68 -84.5731      69 -82.2103      70 -84.5408
      71 -82.7255      72 -82.3735      73 -82.3822      74 -82.9349      75 -51.1131
      76 -50.4609      77 -50.5680      78 -50.6601      79 -51.3338      80 -50.6014
      81 -50.6228      82 -50.7566      83 -91.6519      84 -91.5147      85 -81.6974
      86 -81.5703      87 -65.0663      88 -65.6893      89 -80.0980      90 -80.0363
      91 -79.7575      92 -79.9636      93 -80.0479      94-101.5091      95-101.1861
      96-101.3890      97-101.5047      98-101.1005      99-101.5885     100-101.1347
```

F51, 5.3 Å away, lies 1.6 V from the far atoms' median. So the alignment leaves out F51.

The point-charge model gives +0.195 eV for the images. Beyond 5.07 Å the 60 remaining far atoms' potentials differ from the model's by +0.148 V, with a scatter of 0.133 V. So E_corr = 0.195 − (+1)(0.148) = +0.047 eV.

E_defect − E_perfect = −1206.3515 − (−1215.3589) = 9.007 eV.

With the second sampling of k the same atoms gave this.

```
   1 F= -.12062689E+04 E0= -.12062689E+04  d E =-.215678E-13  mag=     7.0000
```

There the difference is −1206.2688 − (−1215.2737) = 9.005 eV. The error bar is √(0.003² + 0.133² + 0.009²), which is rounded to 0.14 eV.

Against the pure elements, with E_F = 0, E_f = 9.007 + (0.047) − (−51.349) + (−55.900) + (+1)(−0.234) = 4.27 ± 0.14 eV. It becomes 4.27 − (−1.68) + (−4.56) = 1.39 eV when fixed by the rival phases.

##### Charge 0

VASP printed this energy after each step of the relaxation, in eV, and then these last iterations.

```
   1 F= -.12040666E+04 E0= -.12040613E+04  d E =-.105839E-01  mag=     6.0000
   1 F= -.12053472E+04 E0= -.12053432E+04  d E =-.120535E+04  mag=     6.0000
   2 F= -.12054640E+04 E0= -.12054640E+04  d E =-.120546E+04  mag=     6.0000
   3 F= -.12055963E+04 E0= -.12055963E+04  d E =-.120560E+04  mag=     6.0000
   4 F= -.12056852E+04 E0= -.12056852E+04  d E =-.120569E+04  mag=     6.0000
   5 F= -.12057144E+04 E0= -.12057144E+04  d E =-.120571E+04  mag=     6.0000
   6 F= -.12057267E+04 E0= -.12057267E+04  d E =-.120573E+04  mag=     6.0000
   7 F= -.12055912E+04 E0= -.12055912E+04  d E =-.120559E+04  mag=     6.0000
   8 F= -.12057352E+04 E0= -.12057352E+04  d E =-.120574E+04  mag=     6.0000
   9 F= -.12056930E+04 E0= -.12056930E+04  d E =-.120569E+04  mag=     6.0000
  10 F= -.12057413E+04 E0= -.12057413E+04  d E =-.120574E+04  mag=     6.0000
  11 F= -.12057264E+04 E0= -.12057264E+04  d E =-.120573E+04  mag=     6.0000
  12 F= -.12057465E+04 E0= -.12057465E+04  d E =-.120575E+04  mag=     6.0000
  13 F= -.12057483E+04 E0= -.12057483E+04  d E =-.120575E+04  mag=     6.0000
  14 F= -.12057504E+04 E0= -.12057504E+04  d E =-.120575E+04  mag=     6.0000
  15 F= -.12057375E+04 E0= -.12057375E+04  d E =-.120574E+04  mag=     6.0000
  16 F= -.12057505E+04 E0= -.12057505E+04  d E =-.120575E+04  mag=     6.0000
  17 F= -.12057348E+04 E0= -.12057348E+04  d E =-.120573E+04  mag=     6.0000
  18 F= -.12057530E+04 E0= -.12057530E+04  d E =-.120575E+04  mag=     6.0000
  19 F= -.12056826E+04 E0= -.12056826E+04  d E =-.120568E+04  mag=     6.0000
   1 F= -.12057537E+04 E0= -.12057537E+04  d E =-.763827E-17  mag=     6.0000

       N       E                     dE             d eps       ncg     rms          rms(c)
DAV:   1    -0.120575366345E+04   -0.12058E+04   -0.72374E-04   880   0.522E-02    0.384E-02
DAV:   2    -0.120575366787E+04   -0.44148E-05   -0.88949E-05   840   0.308E-02    0.354E-02
DAV:   3    -0.120575367051E+04   -0.26445E-05   -0.33949E-05   804   0.166E-02
   1 F= -.12057537E+04 E0= -.12057537E+04  d E =-.763827E-17  mag=     6.0000

  free  energy   TOTEN  =     -1205.75367051 eV
  energy  without entropy=    -1205.75367051  energy(sigma->0) =    -1205.75367051
```

It has 2 electrons more than the nominal charges would give. It started from PET-MAD's structure, with the bonds round one or two ions bent to hold the extra charge, slightly shaken. In 21 steps F fell by 1.69 eV, E0 ended at −1205.7537 eV, and the largest force ended at 0.218 eV/Å. The cell's moment is 6.00 μB, against 6.00 without the defect. The relaxation and the second sampling of k took 205 min of wall time on 16 CPU cores.

Its atoms are C 1 to 2, F 3 to 74, Na 75 to 82, Si 83 to 84, Mn 85 to 86, Se 87 to 88, Pt 89 to 93 and Pb 94 to 100. These are the relaxed atoms nearest to the defect, and any others that moved far, with the moments that VASP found in their spheres.

| Atom | From the defect (Å) | Offset x, y, z (Å) | Moved (Å) | Moment (μB) |
|---|---|---|---|---|
| Pt91 (the defect's) | 0.00 | 0.00 0.00 0.00 | 1.04 | 0.00 |
| F38 | 1.99 | −0.47 0.36 1.90 | 0.52 | 0.00 |
| F16 | 1.99 | 1.82 0.58 0.58 | 0.38 | 0.00 |
| F53 | 2.01 | −1.89 −0.37 −0.56 | 0.16 | 0.00 |
| F19 | 2.06 | 0.45 −0.52 −1.94 | 0.83 | 0.00 |
| F50 | 3.13 | 0.97 −1.73 2.42 | 0.26 | 0.00 |
| F37 | 3.30 | 1.35 2.47 −1.71 | 0.11 | 0.00 |
| F39 | 3.34 | −1.96 2.58 0.80 | 0.16 | 0.00 |
| F6 | 3.39 | 2.90 −0.35 −1.72 | 0.55 | 0.00 |
| Na78 | 3.40 | −1.75 −1.39 −2.57 | 0.22 | 0.00 |
| F24 | 3.42 | 1.84 −2.46 −1.51 | 0.29 | 0.00 |
| Si83 | 3.55 | 1.89 −1.31 −2.70 | 0.25 | 0.00 |
| F45 | 3.59 | −2.33 −2.32 1.44 | 0.08 | 0.00 |
| F69 | 3.60 | −1.79 2.49 −1.89 | 0.06 | 0.01 |
| F4 | 4.40 | 0.90 −2.28 −3.66 | 0.75 | 0.00 |
| F22 | 5.12 | 3.33 −1.94 −3.37 | 0.31 | 0.00 |

VASP's levels round the last filled one were these, in eV.

```
 spin component 1
 k-point     1 :       0.2300    0.2700   -0.3750
  band No.  band energies     occupation
    379      -0.2865      1.00000
    380      -0.2453      1.00000
    381       0.6197      1.00000
    382       0.7372      1.00000
    383       0.9646      1.00000
    384       1.0952      1.00000
    385       1.7754      0.00000
    386       1.8448      0.00000
    387       1.9164      0.00000
    388       1.9512      0.00000
    389       2.5309      0.00000
    390       2.5585      0.00000
 spin component 2
 k-point     1 :       0.2300    0.2700   -0.3750
  band No.  band energies     occupation
    373      -0.2875      1.00000
    374      -0.2463      1.00000
    375       0.6186      1.00000
    376       0.7338      1.00000
    377       0.9582      1.00000
    378       1.0955      1.00000
    379       2.5116      0.00000
    380       2.5347      0.00000
    381       2.7233      0.00000
    382       2.7969      0.00000
    383       2.8942      0.00000
    384       2.9152      0.00000
```

The mean potential at the atoms differs from the perfect cell's so that +0.130 eV is added to each, and the perfect cell's highest filled level, −0.242 eV, is taken away. The shares are from VASP's projections on the atoms.

| Spin | Band | Level (eV) | Filling | Atoms spanned | Largest shares |
|---|---|---|---|---|---|
| up | 380 | 0.13 | 1.00 | 4.6 | Pt92 40%, Pt90 15%, F25 14% |
| up | 381 | 0.99 | 1.00 | 1.7 | Pt91 76%, F16 7%, F53 7% |
| up | 382 | 1.11 | 1.00 | 1.3 | Pt91 88%, F38 6%, F19 4% |
| up | 383 | 1.34 | 1.00 | 1.1 | Pt91 94% |
| up | 384 | 1.47 | 1.00 | 1.4 | Pt91 83%, F53 8%, F16 8% |
| up | 385 | 2.15 | 0.00 | 2.2 | Mn86 66%, F44 11%, F10 9% |
| down | 374 | 0.13 | 1.00 | 4.6 | Pt92 40%, Pt90 15%, F25 14% |
| down | 375 | 0.99 | 1.00 | 1.7 | Pt91 76%, F16 7%, F53 7% |
| down | 376 | 1.11 | 1.00 | 1.3 | Pt91 88%, F38 6%, F19 4% |
| down | 377 | 1.33 | 1.00 | 1.1 | Pt91 95% |
| down | 378 | 1.47 | 1.00 | 1.4 | Pt91 83%, F53 8%, F16 8% |
| down | 379 | 2.88 | 0.00 | 2.8 | Pt89 58%, F3 9%, F5 8% |

E_defect − E_perfect = −1205.7537 − (−1215.3589) = 9.605 eV.

With the second sampling of k the same atoms gave this.

```
   1 F= -.12056704E+04 E0= -.12056704E+04  d E =-.513646E-56  mag=     6.0000
```

There the difference is −1205.6704 − (−1215.2737) = 9.603 eV. The error bar is √(0.002² + 0.006²), which is rounded to 0.01 eV.

Against the pure elements, with E_F = 0, E_f = 9.605 − (−51.349) + (−55.900) = 5.05 ± 0.01 eV. It becomes 5.05 − (−1.68) + (−4.56) = 2.18 eV when fixed by the rival phases.

##### Charge −1

VASP printed this energy after each step of the relaxation, in eV, and then these last iterations.

```
   1 F= -.12010515E+04 E0= -.12010451E+04  d E =-.128111E-01  mag=     8.5443
   1 F= -.12023214E+04 E0= -.12023144E+04  d E =-.120232E+04  mag=     8.7392
   2 F= -.12023591E+04 E0= -.12023535E+04  d E =-.120236E+04  mag=     8.9972
   3 F= -.12026606E+04 E0= -.12026539E+04  d E =-.120266E+04  mag=     8.8076
   4 F= -.12028510E+04 E0= -.12028440E+04  d E =-.120285E+04  mag=     8.7037
   5 F= -.12029178E+04 E0= -.12029125E+04  d E =-.120292E+04  mag=     9.0000
   6 F= -.12007408E+04 E0= -.12007360E+04  d E =-.120074E+04  mag=     9.0000
   7 F= -.12030925E+04 E0= -.12030872E+04  d E =-.120309E+04  mag=     9.0000
   8 F= -.12032924E+04 E0= -.12032882E+04  d E =-.120329E+04  mag=     9.0000
   9 F= -.12036251E+04 E0= -.12036251E+04  d E =-.120363E+04  mag=     9.0000
  10 F= -.12027338E+04 E0= -.12027338E+04  d E =-.120273E+04  mag=     9.0000
  11 F= -.12037787E+04 E0= -.12037787E+04  d E =-.120378E+04  mag=     9.0000
  12 F= -.12038273E+04 E0= -.12038273E+04  d E =-.120383E+04  mag=     9.0000
  13 F= -.12038415E+04 E0= -.12038415E+04  d E =-.120384E+04  mag=     9.0000
  14 F= -.12038544E+04 E0= -.12038544E+04  d E =-.120385E+04  mag=     9.0000
  15 F= -.12038627E+04 E0= -.12038627E+04  d E =-.120386E+04  mag=     9.0000
  16 F= -.12038718E+04 E0= -.12038718E+04  d E =-.120387E+04  mag=     9.0000
  17 F= -.12038758E+04 E0= -.12038758E+04  d E =-.120388E+04  mag=     9.0000
  18 F= -.12038779E+04 E0= -.12038779E+04  d E =-.120388E+04  mag=     9.0000
  19 F= -.12038853E+04 E0= -.12038853E+04  d E =-.120389E+04  mag=     9.0000
  20 F= -.12038875E+04 E0= -.12038875E+04  d E =-.120389E+04  mag=     9.0000
  21 F= -.12038899E+04 E0= -.12038899E+04  d E =-.120389E+04  mag=     9.0000
  22 F= -.12016796E+04 E0= -.12016796E+04  d E =-.120168E+04  mag=     9.0000
  23 F= -.12038497E+04 E0= -.12038497E+04  d E =-.120385E+04  mag=     9.0000
  24 F= -.12038894E+04 E0= -.12038894E+04  d E =-.120389E+04  mag=     9.0000
  25 F= -.12038924E+04 E0= -.12038924E+04  d E =-.120389E+04  mag=     9.0000
  26 F= -.12038990E+04 E0= -.12038990E+04  d E =-.120390E+04  mag=     9.0000
  27 F= -.12038537E+04 E0= -.12038537E+04  d E =-.120385E+04  mag=     9.0000
  28 F= -.12039045E+04 E0= -.12039045E+04  d E =-.120390E+04  mag=     9.0000
  29 F= -.12038811E+04 E0= -.12038811E+04  d E =-.120388E+04  mag=     9.0000
  30 F= -.12039061E+04 E0= -.12039061E+04  d E =-.120391E+04  mag=     9.0000
  31 F= -.12039042E+04 E0= -.12039042E+04  d E =-.120390E+04  mag=     9.0000
  32 F= -.12039088E+04 E0= -.12039088E+04  d E =-.120391E+04  mag=     9.0000
  33 F= -.12030174E+04 E0= -.12030174E+04  d E =-.120302E+04  mag=     9.0000
  34 F= -.12039035E+04 E0= -.12039035E+04  d E =-.120390E+04  mag=     9.0000
  35 F= -.12039125E+04 E0= -.12039125E+04  d E =-.120391E+04  mag=     9.0000
  36 F= -.12039136E+04 E0= -.12039136E+04  d E =-.120391E+04  mag=     9.0000
  37 F= -.12030096E+04 E0= -.12030096E+04  d E =-.120301E+04  mag=     9.0000
  38 F= -.12039061E+04 E0= -.12039061E+04  d E =-.120391E+04  mag=     9.0000
  39 F= -.12039125E+04 E0= -.12039125E+04  d E =-.120391E+04  mag=     9.0000
   1 F= -.12039130E+04 E0= -.12039130E+04  d E =-.276331E-33  mag=     9.0000

       N       E                     dE             d eps       ncg     rms          rms(c)
DAV:   1    -0.120391300291E+04   -0.12039E+04   -0.17661E-05   804   0.833E-03    0.106E-02
DAV:   2    -0.120391300338E+04   -0.47457E-06   -0.42101E-06   804   0.604E-03    0.100E-02
DAV:   3    -0.120391300361E+04   -0.23174E-06   -0.19671E-06   804   0.303E-03
   1 F= -.12039130E+04 E0= -.12039130E+04  d E =-.276331E-33  mag=     9.0000

  free  energy   TOTEN  =     -1203.91300361 eV
  energy  without entropy=    -1203.91300361  energy(sigma->0) =    -1203.91300361
```

It has 3 electrons more than the nominal charges would give. It started from the perfect crystal's positions, with the bonds round one or two ions bent to hold the extra charge, slightly shaken. In 41 steps F fell by 2.86 eV, E0 ended at −1203.9130 eV, and the largest force ended at 0.208 eV/Å. The cell's moment is 9.00 μB, against 6.00 without the defect. The relaxation and the second sampling of k took 263 min of wall time on 16 CPU cores.

Its atoms are C 1 to 2, F 3 to 74, Na 75 to 82, Si 83 to 84, Mn 85 to 86, Se 87 to 88, Pt 89 to 93 and Pb 94 to 100. These are the relaxed atoms nearest to the defect, and any others that moved far, with the moments that VASP found in their spheres.

| Atom | From the defect (Å) | Offset x, y, z (Å) | Moved (Å) | Moment (μB) |
|---|---|---|---|---|
| Pt91 (the defect's) | 0.00 | 0.00 0.00 0.00 | 0.98 | 1.55 |
| F16 | 1.95 | 1.69 0.75 0.62 | 0.20 | 0.12 |
| F53 | 1.96 | −1.84 −0.26 −0.63 | 0.14 | 0.10 |
| F38 | 2.38 | −0.37 0.30 2.33 | 0.12 | 0.06 |
| F19 | 2.42 | 0.38 −0.92 −2.21 | 0.31 | 0.06 |
| F6 | 3.06 | 2.61 −0.33 −1.56 | 0.20 | 0.00 |
| F50 | 3.24 | 0.99 −1.71 2.57 | 0.15 | 0.00 |
| F37 | 3.25 | 1.26 2.54 −1.59 | 0.23 | 0.00 |
| F39 | 3.36 | −1.91 2.61 0.92 | 0.25 | 0.00 |
| F45 | 3.44 | −2.22 −2.19 1.45 | 0.04 | 0.00 |
| Na78 | 3.45 | −1.79 −1.34 −2.62 | 0.11 | 0.00 |
| F69 | 3.57 | −1.71 2.55 −1.81 | 0.10 | 0.01 |
| F30 | 3.61 | −1.40 −3.05 −1.34 | 0.17 | 0.00 |
| F70 | 3.64 | −3.09 −0.24 1.90 | 0.11 | 0.00 |
| Mn85 | 6.67 | 0.83 2.41 6.16 | 0.08 | 3.81 |
| F46 | 6.72 | 2.68 3.02 5.38 | 0.36 | 0.04 |

VASP's levels round the last filled one were these, in eV.

```
 spin component 1
 k-point     1 :       0.2300    0.2700   -0.3750
  band No.  band energies     occupation
    381      -0.3733      1.00000
    382      -0.3504      1.00000
    383      -0.3070      1.00000
    384      -0.2849      1.00000
    385       0.3196      1.00000
    386       0.4191      1.00000
    387       1.8164      0.00000
    388       1.9527      0.00000
    389       2.5306      0.00000
    390       2.5591      0.00000
    391       2.6712      0.00000
    392       2.7293      0.00000
 spin component 2
 k-point     1 :       0.2300    0.2700   -0.3750
  band No.  band energies     occupation
    372      -0.3889      1.00000
    373      -0.3598      1.00000
    374      -0.3063      1.00000
    375      -0.2855      1.00000
    376      -0.2459      1.00000
    377       0.0493      1.00000
    378       1.1634      0.00000
    379       2.1499      0.00000
    380       2.5422      0.00000
    381       2.5739      0.00000
    382       2.6926      0.00000
    383       2.8019      0.00000
```

The mean potential at the atoms differs from the perfect cell's so that +0.043 eV is added to each, and the perfect cell's highest filled level, −0.242 eV, is taken away. The shares are from VASP's projections on the atoms.

| Spin | Band | Level (eV) | Filling | Atoms spanned | Largest shares |
|---|---|---|---|---|---|
| up | 385 | 0.60 | 1.00 | 2.2 | Pt91 66%, F38 7%, F19 7% |
| up | 386 | 0.70 | 1.00 | 3 | Mn85 54%, F8 15%, F46 12% |
| up | 387 | 2.10 | 0.00 | 2.2 | Mn86 66%, F44 11%, F10 10% |
| down | 377 | 0.33 | 1.00 | 2 | Pt91 70%, F16 13%, F53 9% |
| down | 378 | 1.45 | 0.00 | 1.4 | Pt91 82%, F16 9%, F53 8% |

An extra carrier sits on Mn85, 6.7 Å away, so this state is a polaron at a distance from the defect, and a nearer ion might bind it more strongly.

VASP's potentials at the atoms were these, in eV.

```
       1 -61.7719       2 -61.9003       3 -82.9385       4 -82.3055       5 -82.9788
       6 -82.2733       7 -84.6272       8 -81.1558       9 -84.6921      10 -82.6209
      11 -82.6719      12 -82.5839      13 -83.0246      14 -83.8671      15 -82.7262
      16 -82.5169      17 -81.5042      18 -81.2737      19 -82.4842      20 -82.9382
      21 -82.8610      22 -82.3426      23 -81.6258      24 -81.7903      25 -81.8153
      26 -81.8970      27 -82.7091      28 -81.7945      29 -81.7010      30 -82.1740
      31 -82.5924      32 -84.8555      33 -81.6900      34 -84.6788      35 -82.7407
      36 -82.3283      37 -82.2046      38 -82.9276      39 -82.7935      40 -82.5945
      41 -82.8837      42 -82.8878      43 -84.8778      44 -82.7065      45 -84.6911
      46 -81.2668      47 -82.8125      48 -82.6692      49 -82.7728      50 -83.6194
      51 -82.6988      52 -81.5629      53 -82.6782      54 -81.3803      55 -82.6215
      56 -83.0266      57 -83.0654      58 -82.5040      59 -82.4043      60 -82.3556
      61 -82.1471      62 -82.5909      63 -82.6085      64 -82.2004      65 -82.1249
      66 -82.4653      67 -82.0665      68 -84.7315      69 -82.4312      70 -84.8273
      71 -82.6891      72 -82.6098      73 -82.4782      74 -83.0249      75 -51.3294
      76 -50.6290      77 -50.3918      78 -50.5958      79 -51.2231      80 -50.7056
      81 -50.6320      82 -50.5717      83 -91.3387      84 -91.6977      85 -79.2582
      86 -81.6875      87 -65.2579      88 -65.1561      89 -80.1846      90 -80.1967
      91 -78.2194      92 -80.0787      93 -80.1078      94-101.1479      95-101.2377
      96-101.2454      97-101.6967      98-100.9177      99-101.7524     100-101.3553
```

Mn85, 6.7 Å away, lies 2.4 V from the far atoms' median, and its moment has gone from 2.92 to 3.81 μB, so it holds a carrier. So the alignment leaves out F23, F33, Mn85, F46 and F67.

The point-charge model gives +0.195 eV for the images. Beyond 5.07 Å the 55 remaining far atoms' potentials differ from the model's by +0.089 V, with a scatter of 0.099 V. So E_corr = 0.195 − (−1)(0.089) = +0.284 eV.

E_defect − E_perfect = −1203.9130 − (−1215.3589) = 11.446 eV.

With the second sampling of k the same atoms gave this.

```
   1 F= -.12038297E+04 E0= -.12038297E+04  d E =-.202497E-22  mag=     9.0000
```

There the difference is −1203.8297 − (−1215.2737) = 11.444 eV. The error bar is √(0.002² + 0.099² + 0.007²), which is rounded to 0.10 eV.

Against the pure elements, with E_F = 0, E_f = 11.446 + (0.284) − (−51.349) + (−55.900) + (−1)(−0.234) = 7.41 ± 0.10 eV. It becomes 7.41 − (−1.68) + (−4.56) = 4.54 eV when fixed by the rival phases.

##### Its transition levels

Its lowest states cross where E_F = (5.05 − (4.27))/1 = 0.78 eV, from +1 to 0.

#### The Pt-on-C antisite, on site C1

##### Charge +1

VASP printed this energy after each step of the relaxation, in eV, and then these last iterations.

```
   1 F= -.11589147E+04 E0= -.11589091E+04  d E =-.112544E-01  mag=     6.6425
   1 F= -.12223683E+04 E0= -.12223628E+04  d E =-.122237E+04  mag=     5.8140
   2 F= -.12309881E+04 E0= -.12309827E+04  d E =-.123099E+04  mag=     5.6379
   3 F= -.12350564E+04 E0= -.12350555E+04  d E =-.123506E+04  mag=     5.0550
   4 F= -.12454899E+04 E0= -.12454899E+04  d E =-.124549E+04  mag=     5.0000
   5 F= -.12503817E+04 E0= -.12503803E+04  d E =-.125038E+04  mag=     5.0013
   6 F= -.12509088E+04 E0= -.12509088E+04  d E =-.125091E+04  mag=     5.0000
   7 F= -.12515242E+04 E0= -.12515242E+04  d E =-.125152E+04  mag=     5.0000
   8 F= -.12519817E+04 E0= -.12519805E+04  d E =-.125198E+04  mag=     5.0000
   1 F= -.12519839E+04 E0= -.12519823E+04  d E =-.302667E-02  mag=     5.0000
   1 F= -.12519835E+04 E0= -.12519825E+04  d E =-.194037E-02  mag=     6.9995
   1 F= -.12524496E+04 E0= -.12524495E+04  d E =-.125245E+04  mag=     4.9977
   2 F= -.12529766E+04 E0= -.12529766E+04  d E =-.125298E+04  mag=     5.0009
   3 F= -.12534756E+04 E0= -.12534756E+04  d E =-.125348E+04  mag=     4.9987
   4 F= -.12537622E+04 E0= -.12537622E+04  d E =-.125376E+04  mag=     5.0002
   5 F= -.12539131E+04 E0= -.12539131E+04  d E =-.125391E+04  mag=     5.0002
   6 F= -.12541883E+04 E0= -.12541883E+04  d E =-.125419E+04  mag=     5.0004
   7 F= -.12541289E+04 E0= -.12541289E+04  d E =-.125413E+04  mag=     5.0002
   8 F= -.12542891E+04 E0= -.12542891E+04  d E =-.125429E+04  mag=     5.0003
   9 F= -.12543329E+04 E0= -.12543329E+04  d E =-.125433E+04  mag=     4.9994
  10 F= -.12543555E+04 E0= -.12543555E+04  d E =-.125436E+04  mag=     5.0003
  11 F= -.12543699E+04 E0= -.12543699E+04  d E =-.125437E+04  mag=     5.0001
  12 F= -.12543804E+04 E0= -.12543804E+04  d E =-.125438E+04  mag=     4.9996
  13 F= -.12543829E+04 E0= -.12543829E+04  d E =-.125438E+04  mag=     5.0000
  14 F= -.12543864E+04 E0= -.12543864E+04  d E =-.125439E+04  mag=     5.0001
  15 F= -.12543885E+04 E0= -.12543885E+04  d E =-.125439E+04  mag=     5.0002
  16 F= -.12543919E+04 E0= -.12543919E+04  d E =-.125439E+04  mag=     4.9997
  17 F= -.12543943E+04 E0= -.12543943E+04  d E =-.125439E+04  mag=     4.9999
  18 F= -.12544000E+04 E0= -.12544000E+04  d E =-.125440E+04  mag=     4.9999
  19 F= -.12544022E+04 E0= -.12544022E+04  d E =-.125440E+04  mag=     5.0002
  20 F= -.12544046E+04 E0= -.12544046E+04  d E =-.125440E+04  mag=     5.0000
  21 F= -.12544074E+04 E0= -.12544074E+04  d E =-.125441E+04  mag=     5.0001
  22 F= -.12544101E+04 E0= -.12544101E+04  d E =-.125441E+04  mag=     4.9999
   1 F= -.12544123E+04 E0= -.12544123E+04  d E =-.124074E-04  mag=     5.0000

       N       E                     dE             d eps       ncg     rms          rms(c)
...
DAV:   6    -0.125441578355E+04    0.31590E-02   -0.17932E-02  2216   0.322E-01    0.451E-01
DAV:   7    -0.125441366213E+04    0.21214E-02   -0.92903E-03  1640   0.293E-01    0.227E-01
DAV:   8    -0.125441318836E+04    0.47377E-03   -0.25380E-03  1712   0.158E-01    0.159E-01
DAV:   9    -0.125441268292E+04    0.50544E-03   -0.55493E-04  1120   0.144E-01    0.973E-02
DAV:  10    -0.125441236772E+04    0.31520E-03   -0.27731E-03  1888   0.238E-01    0.822E-02
DAV:  11    -0.125441229040E+04    0.77316E-04   -0.95381E-04  1400   0.967E-02
   1 F= -.12544123E+04 E0= -.12544123E+04  d E =-.124074E-04  mag=     5.0000

  free  energy   TOTEN  =     -1254.41229040 eV
  energy  without entropy=    -1254.41227799  energy(sigma->0) =    -1254.41228420
```

It started from the perfect crystal's positions, with the bonds round one or two ions bent to hold the extra charge, slightly shaken. In 34 steps F fell by 95.50 eV, E0 ended at −1254.4123 eV, and the largest force ended at 0.070 eV/Å. The cell's moment is 5.00 μB, against 6.00 without the defect. The last 24 of those steps, a run of their own, and the second sampling of k took 76 min of wall time on 16 CPU cores.

Its atoms are C 1, F 2 to 73, Na 74 to 81, Si 82 to 83, Mn 84 to 85, Se 86 to 87, Pt 88 to 92 and Pb 93 to 100. These are the relaxed atoms nearest to the defect, and any others that moved far, with the moments that VASP found in their spheres.

| Atom | From the defect (Å) | Offset x, y, z (Å) | Moved (Å) | Moment (μB) |
|---|---|---|---|---|
| Pt88 (the defect's) | 0.00 | 0.00 0.00 0.00 | 0.70 | −0.13 |
| F67 | 1.91 | −0.66 −1.68 0.63 | 0.74 | −0.03 |
| F8 | 1.94 | 1.37 −0.87 −1.05 | 0.49 | 0.00 |
| F6 | 1.94 | −1.20 0.09 −1.52 | 0.70 | −0.03 |
| F33 | 1.94 | 0.60 1.73 −0.64 | 1.05 | −0.04 |
| F71 | 1.96 | 1.31 −0.14 1.45 | 0.97 | −0.01 |
| F47 | 1.98 | −1.42 0.91 1.05 | 1.17 | 0.00 |
| F73 | 3.43 | 3.08 1.49 0.19 | 0.37 | 0.00 |
| F49 | 3.43 | −3.30 −0.84 0.36 | 0.23 | 0.00 |
| F16 | 3.58 | 1.42 1.04 −3.12 | 0.17 | −0.02 |
| Pb93 | 3.67 | −0.51 2.38 −2.74 | 0.23 | −0.05 |
| F39 | 3.70 | −0.15 −1.24 3.49 | 0.12 | 0.00 |
| F64 | 3.77 | 0.28 1.16 3.58 | 0.20 | 0.00 |
| Se87 | 3.92 | −3.60 0.41 1.50 | 0.39 | 0.00 |
| F13 | 3.93 | 3.82 −0.71 0.54 | 0.47 | 0.00 |
| F63 | 4.01 | 0.95 3.71 1.17 | 0.35 | 0.00 |
| F55 | 4.32 | −1.28 −4.07 0.66 | 0.53 | −0.03 |
| F37 | 4.54 | −4.35 1.30 0.05 | 0.44 | 0.00 |
| F25 | 5.48 | −4.02 3.14 2.00 | 0.34 | −0.01 |
| F35 | 5.52 | −5.23 −0.15 1.77 | 0.67 | 0.00 |
| F11 | 5.53 | 5.23 1.18 1.35 | 0.35 | 0.00 |
| F38 | 6.18 | −2.16 −5.61 −1.44 | 0.30 | −0.02 |
| F19 | 6.34 | 2.10 5.97 0.26 | 0.34 | −0.01 |
| F27 | 6.88 | −2.98 −6.08 1.23 | 0.36 | 0.00 |

VASP's levels round the last filled one were these, in eV.

```
 spin component 1
 k-point     1 :       0.2300    0.2700   -0.3750
  band No.  band energies     occupation
    383      -0.2201      1.00000
    384      -0.2085      1.00000
    385      -0.1670      1.00000
    386      -0.1408      1.00000
    387      -0.1020      1.00000
    388      -0.0702      0.99989
    389       0.0342      0.00011
    390       2.0081      0.00000
    391       2.0809      0.00000
    392       2.1298      0.00000
    393       2.1603      0.00000
    394       2.7509      0.00000
 spin component 2
 k-point     1 :       0.2300    0.2700   -0.3750
  band No.  band energies     occupation
    378      -0.2396      1.00000
    379      -0.2168      1.00000
    380      -0.1993      1.00000
    381      -0.1664      1.00000
    382      -0.1474      1.00000
    383      -0.1077      1.00000
    384       2.7190      0.00000
    385       2.7333      0.00000
    386       2.7595      0.00000
    387       2.8839      0.00000
    388       2.9820      0.00000
    389       3.0888      0.00000
```

The mean potential at the atoms differs from the perfect cell's so that −0.116 eV is added to each, and the perfect cell's highest filled level, −0.242 eV, is taken away. The shares are from VASP's projections on the atoms.

| Spin | Band | Level (eV) | Filling | Atoms spanned | Largest shares |
|---|---|---|---|---|---|
| up | 388 | 0.06 | 1.00 | 14.3 | Pt88 16%, Pt91 15%, Pt90 8% |
| up | 389 | 0.16 | 0.00 | 17.7 | Pt88 14%, Pt92 9%, Pb96 9% |
| down | 383 | 0.02 | 1.00 | 10.2 | Pt90 26%, Pt91 12%, F72 6% |
| down | 384 | 2.85 | 0.00 | 5.8 | Pt89 34%, Pt88 21%, F2 6% |

The orbital that holds the hole, or part of it, spans 17.7 atoms and lies near the valence band's edge, so the hole has gone to the band. From this start the defect doesn't localise that carrier, so this isn't counted as a charge state of its own. The carrier is taken as free, which leaves out any weaker binding.

##### Charge 0

VASP printed this energy after each step of the relaxation, in eV, and then these last iterations.

```
   1 F= -.12530586E+04 E0= -.12530586E+04  d E =-.440694E-26  mag=     6.0000
   1 F= -.12531467E+04 E0= -.12531467E+04  d E =-.125315E+04  mag=     6.0000
   2 F= -.12532116E+04 E0= -.12532116E+04  d E =-.125321E+04  mag=     6.0000
   3 F= -.12532359E+04 E0= -.12532359E+04  d E =-.125324E+04  mag=     6.0000
   4 F= -.12532507E+04 E0= -.12532507E+04  d E =-.125325E+04  mag=     6.0000
   5 F= -.12532612E+04 E0= -.12532612E+04  d E =-.125326E+04  mag=     6.0000
   6 F= -.12532704E+04 E0= -.12532704E+04  d E =-.125327E+04  mag=     6.0000
   7 F= -.12532746E+04 E0= -.12532746E+04  d E =-.125327E+04  mag=     6.0000
   8 F= -.12532782E+04 E0= -.12532782E+04  d E =-.125328E+04  mag=     6.0000
   9 F= -.12532817E+04 E0= -.12532817E+04  d E =-.125328E+04  mag=     6.0000
  10 F= -.12532852E+04 E0= -.12532852E+04  d E =-.125329E+04  mag=     6.0000
  11 F= -.12532890E+04 E0= -.12532890E+04  d E =-.125329E+04  mag=     6.0000
  12 F= -.12532944E+04 E0= -.12532944E+04  d E =-.125329E+04  mag=     6.0000
  13 F= -.12532946E+04 E0= -.12532946E+04  d E =-.125329E+04  mag=     6.0000
   1 F= -.12532945E+04 E0= -.12532945E+04  d E =-.138789E-13  mag=     6.0000
   1 F= -.12532948E+04 E0= -.12532948E+04  d E =-.534546E-27  mag=     6.0000
   1 F= -.12533494E+04 E0= -.12533494E+04  d E =-.125335E+04  mag=     6.0000
   2 F= -.12534333E+04 E0= -.12534333E+04  d E =-.125343E+04  mag=     6.0000
   3 F= -.12535232E+04 E0= -.12535232E+04  d E =-.125352E+04  mag=     6.0000
   4 F= -.12535916E+04 E0= -.12535916E+04  d E =-.125359E+04  mag=     6.0000
   5 F= -.12536649E+04 E0= -.12536649E+04  d E =-.125366E+04  mag=     6.0000
   6 F= -.12536842E+04 E0= -.12536842E+04  d E =-.125368E+04  mag=     6.0000
   7 F= -.12537317E+04 E0= -.12537317E+04  d E =-.125373E+04  mag=     6.0000
   8 F= -.12537534E+04 E0= -.12537534E+04  d E =-.125375E+04  mag=     6.0000
   9 F= -.12537944E+04 E0= -.12537944E+04  d E =-.125379E+04  mag=     6.0000
  10 F= -.12538425E+04 E0= -.12538425E+04  d E =-.125384E+04  mag=     6.0000
  11 F= -.12538770E+04 E0= -.12538770E+04  d E =-.125388E+04  mag=     6.0000
  12 F= -.12539197E+04 E0= -.12539197E+04  d E =-.125392E+04  mag=     6.0000
  13 F= -.12539824E+04 E0= -.12539824E+04  d E =-.125398E+04  mag=     6.0000
  14 F= -.12540156E+04 E0= -.12540156E+04  d E =-.125402E+04  mag=     6.0000
  15 F= -.12540362E+04 E0= -.12540362E+04  d E =-.125404E+04  mag=     6.0000
  16 F= -.12541313E+04 E0= -.12541313E+04  d E =-.125413E+04  mag=     6.0000
  17 F= -.12541205E+04 E0= -.12541205E+04  d E =-.125412E+04  mag=     6.0000
  18 F= -.12541942E+04 E0= -.12541942E+04  d E =-.125419E+04  mag=     6.0000
  19 F= -.12541924E+04 E0= -.12541924E+04  d E =-.125419E+04  mag=     6.0000
  20 F= -.12542329E+04 E0= -.12542329E+04  d E =-.125423E+04  mag=     6.0000
  21 F= -.12542407E+04 E0= -.12542407E+04  d E =-.125424E+04  mag=     6.0000
  22 F= -.12542532E+04 E0= -.12542532E+04  d E =-.125425E+04  mag=     6.0000
  23 F= -.12542575E+04 E0= -.12542575E+04  d E =-.125426E+04  mag=     6.0000
  24 F= -.12542664E+04 E0= -.12542664E+04  d E =-.125427E+04  mag=     6.0000
  25 F= -.12542699E+04 E0= -.12542699E+04  d E =-.125427E+04  mag=     6.0000
  26 F= -.12542738E+04 E0= -.12542738E+04  d E =-.125427E+04  mag=     6.0000
  27 F= -.12542736E+04 E0= -.12542736E+04  d E =-.125427E+04  mag=     6.0000
  28 F= -.12542763E+04 E0= -.12542763E+04  d E =-.125428E+04  mag=     6.0000
  29 F= -.12542776E+04 E0= -.12542776E+04  d E =-.125428E+04  mag=     6.0000
  30 F= -.12542796E+04 E0= -.12542796E+04  d E =-.125428E+04  mag=     6.0000
  31 F= -.12542808E+04 E0= -.12542808E+04  d E =-.125428E+04  mag=     6.0000
  32 F= -.12542817E+04 E0= -.12542817E+04  d E =-.125428E+04  mag=     6.0000
  33 F= -.12542831E+04 E0= -.12542831E+04  d E =-.125428E+04  mag=     6.0000
   1 F= -.12542848E+04 E0= -.12542848E+04  d E =-.359829E-20  mag=     6.0000

       N       E                     dE             d eps       ncg     rms          rms(c)
...
DAV:   3    -0.125434816932E+04    0.86654E-01   -0.56841E-02  1688   0.840E-01    0.138E+00
DAV:   4    -0.125427988814E+04    0.68281E-01   -0.21277E-01  1704   0.153E+00    0.342E-01
DAV:   5    -0.125428678588E+04   -0.68977E-02   -0.75115E-02  1736   0.595E-01    0.427E-01
DAV:   6    -0.125428592078E+04    0.86510E-03   -0.64830E-03  2152   0.176E-01    0.331E-01
DAV:   7    -0.125428485949E+04    0.10613E-02   -0.35686E-03  1560   0.192E-01    0.172E-01
DAV:   8    -0.125428475714E+04    0.10234E-03   -0.16059E-03  1536   0.113E-01
   1 F= -.12542848E+04 E0= -.12542848E+04  d E =-.359829E-20  mag=     6.0000

  free  energy   TOTEN  =     -1254.28475714 eV
  energy  without entropy=    -1254.28475714  energy(sigma->0) =    -1254.28475714
```

At this charge every ion could keep its nominal one. It started from PET-MAD's structure, slightly shaken. In 50 steps F fell by 1.23 eV, E0 ended at −1254.2848 eV, and the largest force ended at 0.089 eV/Å. The cell's moment is 6.00 μB, against 6.00 without the defect. The last 35 of those steps, a run of their own, and the second sampling of k took 115 min of wall time on 16 CPU cores.

Its atoms are C 1, F 2 to 73, Na 74 to 81, Si 82 to 83, Mn 84 to 85, Se 86 to 87, Pt 88 to 92 and Pb 93 to 100. These are the relaxed atoms nearest to the defect, and any others that moved far, with the moments that VASP found in their spheres.

| Atom | From the defect (Å) | Offset x, y, z (Å) | Moved (Å) | Moment (μB) |
|---|---|---|---|---|
| Pt88 (the defect's) | 0.00 | 0.00 0.00 0.00 | 1.34 | 0.00 |
| F33 | 1.90 | −0.29 0.77 1.71 | 0.73 | 0.00 |
| F8 | 1.94 | 1.53 −1.06 0.52 | 1.17 | 0.00 |
| F67 | 1.94 | −1.30 −1.35 0.51 | 2.09 | 0.00 |
| F6 | 1.96 | −1.51 1.12 −0.55 | 1.43 | 0.00 |
| F16 | 1.97 | 1.26 1.39 −0.61 | 0.72 | 0.00 |
| F65 | 2.04 | 0.39 −0.84 −1.82 | 1.20 | 0.00 |
| Na78 | 3.30 | −1.14 −1.00 2.93 | 1.83 | 0.00 |
| F62 | 3.48 | 0.01 −3.44 −0.55 | 0.53 | 0.00 |
| F73 | 3.57 | 2.57 1.73 1.78 | 0.21 | 0.00 |
| Pb99 | 3.57 | 3.53 0.41 −0.34 | 0.66 | 0.00 |
| Pt92 | 3.66 | 0.61 −2.80 −2.28 | 0.61 | 0.00 |
| F71 | 3.71 | 1.83 −0.23 3.22 | 0.15 | 0.00 |
| F23 | 3.75 | −2.92 −0.55 −2.28 | 0.39 | 0.00 |
| F49 | 3.75 | −3.33 0.30 1.70 | 0.69 | 0.00 |
| Na75 | 3.86 | −2.71 −2.52 −1.09 | 0.70 | 0.00 |
| Na81 | 3.90 | 0.98 0.17 −3.77 | 0.60 | 0.00 |
| F53 | 3.98 | 0.56 −2.69 2.88 | 0.49 | 0.00 |
| Pb93 | 3.99 | −1.56 3.45 −1.27 | 0.66 | 0.00 |
| F10 | 4.07 | −1.25 −2.66 −2.81 | 0.50 | 0.00 |
| F5 | 4.23 | −2.71 1.82 −2.69 | 0.68 | 0.00 |
| F48 | 4.26 | 2.48 −3.00 −1.73 | 0.85 | 0.00 |
| F55 | 4.35 | −1.89 −3.09 2.40 | 0.37 | 0.00 |
| F47 | 4.50 | −2.77 2.47 2.55 | 0.63 | 0.00 |

VASP's levels round the last filled one were these, in eV.

```
 spin component 1
 k-point     1 :       0.2300    0.2700   -0.3750
  band No.  band energies     occupation
    384      -0.2526      1.00000
    385      -0.2068      1.00000
    386      -0.1807      1.00000
    387      -0.1320      1.00000
    388      -0.0952      1.00000
    389      -0.0294      1.00000
    390       1.9801      0.00000
    391       2.1451      0.00000
    392       2.2452      0.00000
    393       2.2808      0.00000
    394       2.3713      0.00000
    395       2.7746      0.00000
 spin component 2
 k-point     1 :       0.2300    0.2700   -0.3750
  band No.  band energies     occupation
    378      -0.2541      1.00000
    379      -0.2088      1.00000
    380      -0.1852      1.00000
    381      -0.1366      1.00000
    382      -0.0988      1.00000
    383      -0.0316      1.00000
    384       2.0095      0.00000
    385       2.7528      0.00000
    386       2.8209      0.00000
    387       2.8506      0.00000
    388       2.9358      0.00000
    389       2.9496      0.00000
```

The mean potential at the atoms differs from the perfect cell's so that −0.144 eV is added to each, and the perfect cell's highest filled level, −0.242 eV, is taken away. The shares are from VASP's projections on the atoms.

| Spin | Band | Level (eV) | Filling | Atoms spanned | Largest shares |
|---|---|---|---|---|---|
| up | 389 | 0.07 | 1.00 | 3.7 | Pt91 48%, F24 15%, F27 11% |
| up | 390 | 2.08 | 0.00 | 4.9 | Pt92 39%, Pt88 14%, Mn84 12% |
| down | 383 | 0.07 | 1.00 | 3.6 | Pt91 48%, F24 15%, F27 11% |
| down | 384 | 2.11 | 0.00 | 3.7 | Pt92 47%, Pt88 18%, F36 12% |

E_defect − E_perfect = −1254.2848 − (−1215.3589) = −38.926 eV.

With the second sampling of k the same atoms gave this.

```
   1 F= -.12541997E+04 E0= -.12541997E+04  d E =-.424776E-66  mag=     6.0001
```

There the difference is −1254.1997 − (−1215.2737) = −38.926 eV. The error bar is √(0.000² + 0.004²), which is rounded to 0.01 eV.

Against the pure elements, with E_F = 0, E_f = −38.926 − (−51.349) + (−9.865) = 2.56 ± 0.01 eV. It becomes 2.56 − (−1.68) + (−3.22) = 1.02 eV when fixed by the rival phases.

##### Charge −1

VASP printed this energy after each step of the relaxation, in eV, and then these last iterations.

```
   1 F= -.12180795E+04 E0= -.12180746E+04  d E =-.982113E-02  mag=     6.4566
   1 F= -.12426817E+04 E0= -.12426744E+04  d E =-.124268E+04  mag=     5.3852
   2 F= -.12460008E+04 E0= -.12459942E+04  d E =-.124600E+04  mag=     4.8430
   3 F= -.12485711E+04 E0= -.12485656E+04  d E =-.124857E+04  mag=     5.0000
   4 F= -.12497536E+04 E0= -.12497495E+04  d E =-.124975E+04  mag=     5.0000
   5 F= -.12507179E+04 E0= -.12507179E+04  d E =-.125072E+04  mag=     5.0000
   6 F= -.12510764E+04 E0= -.12510764E+04  d E =-.125108E+04  mag=     5.0000
   7 F= -.12513778E+04 E0= -.12513778E+04  d E =-.125138E+04  mag=     5.0000
   8 F= -.12515138E+04 E0= -.12515138E+04  d E =-.125151E+04  mag=     5.0000
   9 F= -.12516466E+04 E0= -.12516466E+04  d E =-.125165E+04  mag=     5.0000
  10 F= -.12517451E+04 E0= -.12517451E+04  d E =-.125175E+04  mag=     5.0000
  11 F= -.12518772E+04 E0= -.12518772E+04  d E =-.125188E+04  mag=     5.0000
  12 F= -.12519946E+04 E0= -.12519946E+04  d E =-.125199E+04  mag=     5.0000
  13 F= -.12521916E+04 E0= -.12521916E+04  d E =-.125219E+04  mag=     5.0000
  14 F= -.12522971E+04 E0= -.12522971E+04  d E =-.125230E+04  mag=     5.0000
  15 F= -.12523406E+04 E0= -.12523406E+04  d E =-.125234E+04  mag=     5.0000
  16 F= -.12524343E+04 E0= -.12524343E+04  d E =-.125243E+04  mag=     5.0000
  17 F= -.12524743E+04 E0= -.12524743E+04  d E =-.125247E+04  mag=     5.0000
  18 F= -.12524945E+04 E0= -.12524945E+04  d E =-.125249E+04  mag=     5.0000
  19 F= -.12525070E+04 E0= -.12525070E+04  d E =-.125251E+04  mag=     5.0000
  20 F= -.12525144E+04 E0= -.12525144E+04  d E =-.125251E+04  mag=     5.0000
  21 F= -.12525177E+04 E0= -.12525177E+04  d E =-.125252E+04  mag=     5.0000
  22 F= -.12525078E+04 E0= -.12525078E+04  d E =-.125251E+04  mag=     5.0000
  23 F= -.12525216E+04 E0= -.12525216E+04  d E =-.125252E+04  mag=     5.0000
  24 F= -.12525218E+04 E0= -.12525218E+04  d E =-.125252E+04  mag=     5.0000
  25 F= -.12525226E+04 E0= -.12525226E+04  d E =-.125252E+04  mag=     5.0000
  26 F= -.12506471E+04 E0= -.12506471E+04  d E =-.125065E+04  mag=     5.0000
  27 F= -.12524857E+04 E0= -.12524857E+04  d E =-.125249E+04  mag=     5.0000
  28 F= -.12525210E+04 E0= -.12525210E+04  d E =-.125252E+04  mag=     5.0000
   1 F= -.12525217E+04 E0= -.12525217E+04  d E =-.439230E-36  mag=     5.0000

       N       E                     dE             d eps       ncg     rms          rms(c)
DAV:   1    -0.125252167390E+04   -0.12525E+04   -0.18077E-05   808   0.921E-03    0.119E-02
DAV:   2    -0.125252167438E+04   -0.48630E-06   -0.38710E-06   808   0.566E-03    0.104E-02
DAV:   3    -0.125252167475E+04   -0.36944E-06   -0.15243E-06   808   0.309E-03
   1 F= -.12525217E+04 E0= -.12525217E+04  d E =-.439230E-36  mag=     5.0000

  free  energy   TOTEN  =     -1252.52167475 eV
  energy  without entropy=    -1252.52167475  energy(sigma->0) =    -1252.52167475
```

It has 1 electron more than the nominal charges would give. It started from the perfect crystal's positions, with the bonds round one or two ions bent to hold the extra charge, slightly shaken. In 30 steps F fell by 34.44 eV, E0 ended at −1252.5217 eV, and the largest force ended at 0.363 eV/Å. The cell's moment is 5.00 μB, against 6.00 without the defect. The relaxation and the second sampling of k took 253 min of wall time on 16 CPU cores.

Its atoms are C 1, F 2 to 73, Na 74 to 81, Si 82 to 83, Mn 84 to 85, Se 86 to 87, Pt 88 to 92 and Pb 93 to 100. These are the relaxed atoms nearest to the defect, and any others that moved far, with the moments that VASP found in their spheres.

| Atom | From the defect (Å) | Offset x, y, z (Å) | Moved (Å) | Moment (μB) |
|---|---|---|---|---|
| Pt88 (the defect's) | 0.00 | 0.00 0.00 0.00 | 0.84 | −0.71 |
| F67 | 1.93 | −0.47 −1.68 0.81 | 0.65 | −0.01 |
| F8 | 1.96 | 1.44 −0.86 −1.01 | 0.47 | −0.01 |
| F33 | 1.97 | 0.55 1.75 −0.74 | 1.11 | 0.00 |
| F47 | 2.03 | −1.52 0.90 1.02 | 0.86 | 0.00 |
| F6 | 2.19 | −1.26 0.09 −1.79 | 0.92 | −0.17 |
| F71 | 2.83 | 2.27 −0.71 1.53 | 0.18 | −0.01 |
| F49 | 3.24 | −3.07 −0.98 0.27 | 0.24 | 0.00 |
| F73 | 3.32 | 3.08 1.25 0.10 | 0.21 | 0.00 |
| F64 | 3.58 | 0.54 0.90 3.42 | 0.09 | 0.00 |
| Pb93 | 3.61 | −0.41 2.19 −2.84 | 0.24 | 0.00 |
| F16 | 3.67 | 1.57 0.86 −3.20 | 0.14 | 0.00 |
| Se87 | 3.78 | −3.50 0.23 1.41 | 0.33 | 0.00 |
| F39 | 3.80 | 0.13 −1.47 3.50 | 0.16 | 0.00 |
| F63 | 3.92 | 1.06 3.60 1.15 | 0.34 | 0.00 |
| Pb99 | 4.06 | 3.38 −0.12 −2.24 | 0.32 | 0.00 |
| F15 | 4.19 | −2.86 2.20 −2.13 | 0.45 | 0.00 |
| F55 | 4.25 | −1.11 −4.08 0.50 | 0.38 | 0.00 |
| F37 | 4.32 | −4.17 1.13 −0.07 | 0.44 | 0.00 |
| F5 | 4.83 | −2.06 0.83 −4.29 | 0.32 | 0.00 |
| F35 | 5.35 | −5.11 −0.50 1.52 | 0.42 | 0.00 |

VASP's levels round the last filled one were these, in eV.

```
 spin component 1
 k-point     1 :       0.2300    0.2700   -0.3750
  band No.  band energies     occupation
    384      -0.1554      1.00000
    385      -0.1485      1.00000
    386      -0.0813      1.00000
    387       0.2505      1.00000
    388       0.6049      1.00000
    389       0.7016      1.00000
    390       1.9301      0.00000
    391       2.1189      0.00000
    392       2.1653      0.00000
    393       2.2306      0.00000
    394       2.4302      0.00000
    395       2.7768      0.00000
 spin component 2
 k-point     1 :       0.2300    0.2700   -0.3750
  band No.  band energies     occupation
    379      -0.1584      1.00000
    380      -0.0875      1.00000
    381       0.0613      1.00000
    382       0.3945      1.00000
    383       0.4932      1.00000
    384       0.5410      1.00000
    385       2.7606      0.00000
    386       2.7894      0.00000
    387       2.9471      0.00000
    388       2.9760      0.00000
    389       3.0898      0.00000
    390       3.1008      0.00000
```

The mean potential at the atoms differs from the perfect cell's so that −0.172 eV is added to each, and the perfect cell's highest filled level, −0.242 eV, is taken away. The shares are from VASP's projections on the atoms.

| Spin | Band | Level (eV) | Filling | Atoms spanned | Largest shares |
|---|---|---|---|---|---|
| up | 387 | 0.32 | 1.00 | 1.8 | Pt88 72%, F8 15%, F6 5% |
| up | 388 | 0.68 | 1.00 | 2.3 | Pt88 63%, F67 15%, F33 9% |
| up | 389 | 0.77 | 1.00 | 2.2 | Pt88 65%, F67 14%, F33 9% |
| up | 390 | 2.00 | 0.00 | 2.2 | Mn85 66%, F43 11%, F9 10% |
| down | 381 | 0.13 | 1.00 | 2 | Pt88 68%, F8 16%, F47 5% |
| down | 382 | 0.46 | 1.00 | 2.6 | Pt88 60%, F67 11%, F33 9% |
| down | 383 | 0.56 | 1.00 | 2.4 | Pt88 62%, F67 14%, F33 9% |
| down | 384 | 0.61 | 1.00 | 2.4 | Pt88 61%, F6 17%, F67 10% |
| down | 385 | 2.83 | 0.00 | 3.1 | Pt91 54%, F38 9%, F55 7% |

VASP's potentials at the atoms were these, in eV.

```
       1 -61.8027       2 -82.6176       3 -82.6647       4 -82.7113       5 -82.5809
       6 -81.2900       7 -82.1580       8 -81.7567       9 -82.6585      10 -82.6158
      11 -82.6502      12 -82.6143      13 -83.6864      14 -82.5382      15 -81.1852
      16 -81.0874      17 -81.0765      18 -82.2801      19 -82.5807      20 -82.5675
      21 -82.3604      22 -82.1932      23 -82.1275      24 -81.8373      25 -82.3108
      26 -82.5079      27 -81.8461      28 -81.8104      29 -82.0410      30 -82.5728
      31 -84.7354      32 -82.0202      33 -81.7577      34 -82.5406      35 -83.8853
      36 -81.8369      37 -83.3387      38 -82.7227      39 -82.3609      40 -82.8204
      41 -82.4218      42 -84.7503      43 -82.5464      44 -84.6994      45 -82.2893
      46 -82.4150      47 -82.8215      48 -82.3262      49 -84.3055      50 -83.1603
      51 -80.7672      52 -80.6603      53 -80.9869      54 -82.1870      55 -82.7852
      56 -82.8101      57 -82.2927      58 -82.3260      59 -81.9417      60 -81.9592
      61 -82.3963      62 -82.5427      63 -81.8241      64 -81.7895      65 -82.1899
      66 -82.4009      67 -81.3031      68 -82.2186      69 -84.7082      70 -82.5787
      71 -82.3020      72 -82.0702      73 -82.9377      74 -51.0381      75 -50.7161
      76 -50.4502      77 -50.2768      78 -50.5434      79 -50.4677      80 -50.6289
      81 -50.4318      82 -91.4796      83 -91.3405      84 -81.3729      85 -81.5617
      86 -65.1113      87 -65.7805      88 -78.2397      89 -79.9213      90 -79.9193
      91 -79.9714      92 -79.8917      93-100.8353      94-101.2411      95-101.3337
      96-100.9061      97-101.2971      98-100.9628      99-101.2250     100-101.1532
```

F35, 5.4 Å away, lies 1.6 V from the far atoms' median. So the alignment leaves out F35.

The point-charge model gives +0.195 eV for the images. Beyond 5.07 Å the 61 remaining far atoms' potentials differ from the model's by −0.149 V, with a scatter of 0.134 V. So E_corr = 0.195 − (−1)(−0.149) = +0.046 eV.

E_defect − E_perfect = −1252.5217 − (−1215.3589) = −37.163 eV.

With the second sampling of k the same atoms gave this.

```
   1 F= -.12524404E+04 E0= -.12524404E+04  d E =-.136835E-13  mag=     5.0000
```

There the difference is −1252.4404 − (−1215.2737) = −37.167 eV. The error bar is √(0.004² + 0.134² + 0.007²), which is rounded to 0.14 eV.

Against the pure elements, with E_F = 0, E_f = −37.163 + (0.046) − (−51.349) + (−9.865) + (−1)(−0.234) = 4.60 ± 0.14 eV. It becomes 4.60 − (−1.68) + (−3.22) = 3.06 eV when fixed by the rival phases.

##### Its transition levels

Its lowest states cross where E_F = (4.60 − (2.56))/1 = 2.04 eV, from 0 to −1.

#### The Pt-on-Se antisite, on site Se1

##### Charge +1

VASP printed this energy after each step of the relaxation, in eV, and then these last iterations.

```
   1 F= -.12469043E+04 E0= -.12469028E+04  d E =-.306534E-02  mag=     6.9220
   1 F= -.12494709E+04 E0= -.12494687E+04  d E =-.124947E+04  mag=     6.9995
   2 F= -.12493804E+04 E0= -.12493797E+04  d E =-.124938E+04  mag=     7.0000
   3 F= -.12496938E+04 E0= -.12496924E+04  d E =-.124969E+04  mag=     7.0000
   4 F= -.12498157E+04 E0= -.12498145E+04  d E =-.124982E+04  mag=     7.0000
   5 F= -.12499289E+04 E0= -.12499283E+04  d E =-.124993E+04  mag=     7.0000
   6 F= -.12501354E+04 E0= -.12501354E+04  d E =-.125014E+04  mag=     7.0000
   7 F= -.12502708E+04 E0= -.12502708E+04  d E =-.125027E+04  mag=     7.0000
   8 F= -.12499918E+04 E0= -.12499918E+04  d E =-.124999E+04  mag=     7.0000
   9 F= -.12503974E+04 E0= -.12503974E+04  d E =-.125040E+04  mag=     7.0000
  10 F= -.12504402E+04 E0= -.12504402E+04  d E =-.125044E+04  mag=     7.0000
  11 F= -.12504763E+04 E0= -.12504763E+04  d E =-.125048E+04  mag=     7.0000
  12 F= -.12504891E+04 E0= -.12504891E+04  d E =-.125049E+04  mag=     7.0000
  13 F= -.12502280E+04 E0= -.12502280E+04  d E =-.125023E+04  mag=     7.0000
  14 F= -.12505015E+04 E0= -.12505015E+04  d E =-.125050E+04  mag=     7.0000
  15 F= -.12504244E+04 E0= -.12504244E+04  d E =-.125042E+04  mag=     7.0000
  16 F= -.12505111E+04 E0= -.12505111E+04  d E =-.125051E+04  mag=     7.0000
  17 F= -.12504984E+04 E0= -.12504984E+04  d E =-.125050E+04  mag=     7.0000
  18 F= -.12505252E+04 E0= -.12505252E+04  d E =-.125053E+04  mag=     7.0000
  19 F= -.12505328E+04 E0= -.12505328E+04  d E =-.125053E+04  mag=     7.0000
  20 F= -.12505216E+04 E0= -.12505216E+04  d E =-.125052E+04  mag=     7.0000
  21 F= -.12505399E+04 E0= -.12505399E+04  d E =-.125054E+04  mag=     7.0000
  22 F= -.12505274E+04 E0= -.12505274E+04  d E =-.125053E+04  mag=     7.0000
  23 F= -.12505409E+04 E0= -.12505409E+04  d E =-.125054E+04  mag=     7.0000
  24 F= -.12505295E+04 E0= -.12505295E+04  d E =-.125053E+04  mag=     7.0000
  25 F= -.12505432E+04 E0= -.12505432E+04  d E =-.125054E+04  mag=     7.0000
  26 F= -.12505346E+04 E0= -.12505346E+04  d E =-.125053E+04  mag=     7.0000
  27 F= -.12505441E+04 E0= -.12505441E+04  d E =-.125054E+04  mag=     7.0000
  28 F= -.12505295E+04 E0= -.12505295E+04  d E =-.125053E+04  mag=     7.0000
   1 F= -.12505302E+04 E0= -.12505302E+04  d E =-.207000E-25  mag=     7.0000

       N       E                     dE             d eps       ncg     rms          rms(c)
DAV:   1    -0.125053016139E+04   -0.12505E+04   -0.35108E-05   824   0.171E-02    0.118E-02
DAV:   2    -0.125053016253E+04   -0.11383E-05   -0.82541E-06   824   0.891E-03    0.111E-02
DAV:   3    -0.125053016288E+04   -0.35614E-06   -0.32163E-06   824   0.443E-03
   1 F= -.12505302E+04 E0= -.12505302E+04  d E =-.207000E-25  mag=     7.0000

  free  energy   TOTEN  =     -1250.53016288 eV
  energy  without entropy=    -1250.53016288  energy(sigma->0) =    -1250.53016288
```

It has 1 hole more than the nominal charges would give. It started from the perfect crystal's positions, with the bonds round one or two ions bent to hold the extra charge, slightly shaken. In 30 steps F fell by 3.63 eV, E0 ended at −1250.5302 eV, and the largest force ended at 0.581 eV/Å. The cell's moment is 7.00 μB, against 6.00 without the defect. The relaxation and the second sampling of k took 231 min of wall time on 16 CPU cores.

Its atoms are C 1 to 2, F 3 to 74, Na 75 to 82, Si 83 to 84, Mn 85 to 86, Se 87, Pt 88 to 92 and Pb 93 to 100. These are the relaxed atoms nearest to the defect, and any others that moved far, with the moments that VASP found in their spheres.

| Atom | From the defect (Å) | Offset x, y, z (Å) | Moved (Å) | Moment (μB) |
|---|---|---|---|---|
| Pt88 (the defect's) | 0.00 | 0.00 0.00 0.00 | 0.41 | 0.07 |
| F14 | 1.91 | 0.25 −1.05 −1.57 | 0.42 | 0.00 |
| F12 | 1.94 | 1.42 1.25 −0.43 | 0.59 | 0.05 |
| F72 | 1.94 | −1.54 −1.15 0.32 | 0.57 | 0.01 |
| F15 | 1.94 | 0.96 −1.27 1.12 | 0.46 | 0.01 |
| F74 | 1.95 | −1.10 1.13 −1.14 | 0.69 | 0.07 |
| F59 | 2.04 | −0.12 0.97 1.79 | 0.76 | −0.01 |
| F62 | 3.25 | −0.79 3.11 0.56 | 0.51 | 0.03 |
| Na78 | 3.44 | 0.29 −0.77 3.34 | 0.08 | 0.00 |
| F32 | 3.57 | 2.98 −1.68 −1.04 | 0.12 | 0.00 |
| Pb100 | 3.61 | 0.15 3.15 −1.77 | 0.10 | 0.21 |
| Mn86 | 3.63 | −0.16 2.86 2.22 | 0.14 | 2.93 |
| F52 | 3.68 | 0.67 1.47 −3.30 | 0.24 | 0.10 |
| F58 | 3.72 | −1.84 −1.19 3.00 | 0.26 | 0.00 |
| F9 | 3.97 | −2.80 −1.68 −2.25 | 0.34 | 0.00 |
| F69 | 4.72 | 0.40 2.60 3.92 | 0.46 | 0.01 |
| F31 | 5.28 | −0.35 4.63 2.52 | 0.36 | −0.01 |

VASP's levels round the last filled one were these, in eV.

```
 spin component 1
 k-point     1 :       0.2300    0.2700   -0.3750
  band No.  band energies     occupation
    383      -0.2987      1.00000
    384      -0.2904      1.00000
    385      -0.2722      1.00000
    386      -0.2546      1.00000
    387      -0.1882      1.00000
    388      -0.1697      1.00000
    389       1.1827      0.00000
    390       1.8763      0.00000
    391       2.0763      0.00000
    392       2.2393      0.00000
    393       2.3163      0.00000
    394       2.5718      0.00000
 spin component 2
 k-point     1 :       0.2300    0.2700   -0.3750
  band No.  band energies     occupation
    376      -0.3303      1.00000
    377      -0.2875      1.00000
    378      -0.2743      1.00000
    379      -0.2620      1.00000
    380      -0.2341      1.00000
    381      -0.1731      1.00000
    382       0.1311      0.00000
    383       2.1044      0.00000
    384       2.5740      0.00000
    385       2.6336      0.00000
    386       2.7026      0.00000
    387       2.7253      0.00000
```

The mean potential at the atoms differs from the perfect cell's so that +0.012 eV is added to each, and the perfect cell's highest filled level, −0.242 eV, is taken away. The shares are from VASP's projections on the atoms.

| Spin | Band | Level (eV) | Filling | Atoms spanned | Largest shares |
|---|---|---|---|---|---|
| up | 388 | 0.08 | 1.00 | 17.7 | Pt89 14%, Pb100 11%, Pt90 8% |
| up | 389 | 1.44 | 0.00 | 2.6 | Mn86 60%, F31 13%, Pt88 7% |
| down | 381 | 0.08 | 1.00 | 5.9 | Pt89 33%, Pt92 19%, F61 10% |
| down | 382 | 0.39 | 0.00 | 10.3 | Pb100 24%, F18 10%, F52 9% |

VASP's potentials at the atoms were these, in eV.

```
       1 -61.6681       2 -61.6919       3 -82.7346       4 -82.4452       5 -82.7521
       6 -82.4625       7 -84.6017       8 -82.3862       9 -84.5943      10 -82.5795
      11 -82.6566      12 -82.6456      13 -82.7356      14 -82.9248      15 -82.6931
      16 -81.1312      17 -81.0947      18 -81.7740      19 -82.4462      20 -82.9425
      21 -82.7485      22 -82.4512      23 -82.1163      24 -82.0984      25 -81.8065
      26 -82.2867      27 -82.8070      28 -81.8735      29 -81.8173      30 -82.0848
      31 -83.0355      32 -84.6668      33 -82.1371      34 -84.5455      35 -82.6782
      36 -82.3031      37 -82.0224      38 -82.8796      39 -82.8907      40 -82.4763
      41 -82.8225      42 -82.6284      43 -84.6329      44 -82.6674      45 -84.5745
      46 -82.3999      47 -82.6454      48 -82.6127      49 -82.6066      50 -83.6728
      51 -82.4727      52 -81.7311      53 -81.2208      54 -81.0817      55 -82.3079
      56 -82.7829      57 -83.0500      58 -82.2524      59 -83.9307      60 -82.1146
      61 -81.7999      62 -82.7053      63 -82.4496      64 -81.7278      65 -81.7575
      66 -82.0694      67 -82.3139      68 -84.6435      69 -82.6007      70 -84.6189
      71 -82.5793      72 -82.4278      73 -82.0943      74 -82.9777      75 -51.1689
      76 -50.6161      77 -50.6225      78 -50.6505      79 -51.0286      80 -50.3929
      81 -50.3825      82 -50.2905      83 -91.4632      84 -91.4096      85 -81.4053
      86 -81.9111      87 -65.0696      88 -80.5889      89 -80.0197      90 -80.1397
      91 -80.0680      92 -79.9564      93-101.2895      94-101.3520      95-101.4561
      96-101.1166      97-101.5513      98-101.0611      99-101.5373     100-101.5877
```

The point-charge model gives +0.195 eV for the images. Beyond 5.07 Å the 58 far atoms' potentials differ from the model's by +0.045 V, with a scatter of 0.120 V. So E_corr = 0.195 − (+1)(0.045) = +0.150 eV.

E_defect − E_perfect = −1250.5302 − (−1215.3589) = −35.171 eV.

With the second sampling of k the same atoms gave this.

```
   1 F= -.12504449E+04 E0= -.12504449E+04  d E =-.112868E-15  mag=     7.0000
```

There the difference is −1250.4449 − (−1215.2737) = −35.171 eV. The error bar is √(0.000² + 0.120² + 0.020²), which is rounded to 0.12 eV.

Against the pure elements, with E_F = 0, E_f = −35.171 + (0.150) − (−51.349) + (−14.159) + (+1)(−0.234) = 1.93 ± 0.12 eV. It becomes 1.93 − (−1.68) + (−2.69) = 0.93 eV when fixed by the rival phases.

##### Charge 0

VASP printed this energy after each step of the relaxation, in eV, and then these last iterations.

```
   1 F= -.12503433E+04 E0= -.12503433E+04  d E =-.281064E-11  mag=     6.0000
   1 F= -.12503357E+04 E0= -.12503357E+04  d E =-.125034E+04  mag=     6.0000
   2 F= -.12505465E+04 E0= -.12505465E+04  d E =-.125055E+04  mag=     6.0000
   3 F= -.12505633E+04 E0= -.12505633E+04  d E =-.125056E+04  mag=     6.0000
   4 F= -.12505845E+04 E0= -.12505845E+04  d E =-.125058E+04  mag=     6.0000
   5 F= -.12505864E+04 E0= -.12505864E+04  d E =-.125059E+04  mag=     6.0000
   6 F= -.12505941E+04 E0= -.12505941E+04  d E =-.125059E+04  mag=     6.0000
   7 F= -.12505950E+04 E0= -.12505950E+04  d E =-.125059E+04  mag=     6.0000
   8 F= -.12505968E+04 E0= -.12505968E+04  d E =-.125060E+04  mag=     6.0000
   9 F= -.12505962E+04 E0= -.12505962E+04  d E =-.125060E+04  mag=     6.0000
  10 F= -.12505986E+04 E0= -.12505986E+04  d E =-.125060E+04  mag=     6.0000
  11 F= -.12505979E+04 E0= -.12505979E+04  d E =-.125060E+04  mag=     6.0000
  12 F= -.12506005E+04 E0= -.12506005E+04  d E =-.125060E+04  mag=     6.0000
  13 F= -.12506002E+04 E0= -.12506002E+04  d E =-.125060E+04  mag=     6.0000
  14 F= -.12506012E+04 E0= -.12506012E+04  d E =-.125060E+04  mag=     6.0000
  15 F= -.12506012E+04 E0= -.12506012E+04  d E =-.125060E+04  mag=     6.0000
   1 F= -.12506021E+04 E0= -.12506021E+04  d E =-.239117E-43  mag=     6.0000

       N       E                     dE             d eps       ncg     rms          rms(c)
...
DAV:   2    -0.125064617073E+04    0.10109E-01   -0.24752E-01  1640   0.123E+00    0.111E+00
DAV:   3    -0.125062284062E+04    0.23330E-01   -0.17025E-02  1784   0.517E-01    0.777E-01
DAV:   4    -0.125060127013E+04    0.21570E-01   -0.56253E-02  1816   0.961E-01    0.246E-01
DAV:   5    -0.125060275089E+04   -0.14808E-02   -0.23742E-02  1824   0.364E-01    0.244E-01
DAV:   6    -0.125060217901E+04    0.57188E-03   -0.30390E-03  1784   0.141E-01    0.144E-01
DAV:   7    -0.125060207472E+04    0.10430E-03   -0.29838E-04   872   0.548E-02
   1 F= -.12506021E+04 E0= -.12506021E+04  d E =-.239117E-43  mag=     6.0000

  free  energy   TOTEN  =     -1250.60207472 eV
  energy  without entropy=    -1250.60207472  energy(sigma->0) =    -1250.60207472
```

At this charge every ion could keep its nominal one. It started from PET-MAD's structure, slightly shaken. In 17 steps F fell by 0.26 eV, E0 ended at −1250.6021 eV, and the largest force ended at 0.059 eV/Å. The cell's moment is 6.00 μB, against 6.00 without the defect. The relaxation and the second sampling of k took 44 min of wall time on 16 CPU cores.

Its atoms are C 1 to 2, F 3 to 74, Na 75 to 82, Si 83 to 84, Mn 85 to 86, Se 87, Pt 88 to 92 and Pb 93 to 100. These are the relaxed atoms nearest to the defect, and any others that moved far, with the moments that VASP found in their spheres.

| Atom | From the defect (Å) | Offset x, y, z (Å) | Moved (Å) | Moment (μB) |
|---|---|---|---|---|
| Pt88 (the defect's) | 0.00 | 0.00 0.00 0.00 | 0.28 | 0.00 |
| F14 | 1.91 | 0.29 −1.12 −1.52 | 0.28 | 0.00 |
| F12 | 1.94 | 1.53 1.13 −0.38 | 0.40 | 0.00 |
| F74 | 1.95 | −1.01 1.11 −1.25 | 0.49 | 0.00 |
| F72 | 1.96 | −1.62 −1.07 0.25 | 0.42 | 0.00 |
| F15 | 1.97 | 0.92 −1.27 1.19 | 0.31 | 0.00 |
| F59 | 2.05 | −0.10 1.08 1.74 | 0.85 | −0.01 |
| Na78 | 3.41 | 0.33 −0.59 3.35 | 0.08 | 0.00 |
| F62 | 3.42 | −0.86 3.26 0.60 | 0.59 | 0.02 |
| F32 | 3.54 | 3.06 −1.48 −0.97 | 0.09 | 0.00 |
| F58 | 3.62 | −1.78 −1.09 2.95 | 0.19 | 0.00 |
| Mn86 | 3.69 | −0.11 2.96 2.20 | 0.17 | 2.92 |
| F52 | 3.73 | 0.90 1.48 −3.30 | 0.08 | 0.00 |
| Pb100 | 3.78 | 0.16 3.36 −1.72 | 0.07 | 0.00 |
| F69 | 4.69 | 0.56 2.64 3.83 | 0.59 | 0.02 |
| F31 | 5.38 | −0.24 4.72 2.57 | 0.40 | −0.01 |

VASP's levels round the last filled one were these, in eV.

```
 spin component 1
 k-point     1 :       0.2300    0.2700   -0.3750
  band No.  band energies     occupation
    383      -0.2778      1.00000
    384      -0.2549      1.00000
    385      -0.2330      1.00000
    386      -0.2167      1.00000
    387      -0.1572      1.00000
    388      -0.0419      1.00000
    389       1.2679      0.00000
    390       1.9915      0.00000
    391       2.0450      0.00000
    392       2.1781      0.00000
    393       2.5765      0.00000
    394       2.6418      0.00000
 spin component 2
 k-point     1 :       0.2300    0.2700   -0.3750
  band No.  band energies     occupation
    377      -0.2797      1.00000
    378      -0.2583      1.00000
    379      -0.2361      1.00000
    380      -0.2198      1.00000
    381      -0.1578      1.00000
    382      -0.0471      1.00000
    383       2.2948      0.00000
    384       2.6176      0.00000
    385       2.7496      0.00000
    386       2.7867      0.00000
    387       2.8564      0.00000
    388       2.8774      0.00000
```

The mean potential at the atoms differs from the perfect cell's so that −0.023 eV is added to each, and the perfect cell's highest filled level, −0.242 eV, is taken away. The shares are from VASP's projections on the atoms.

| Spin | Band | Level (eV) | Filling | Atoms spanned | Largest shares |
|---|---|---|---|---|---|
| up | 388 | 0.18 | 1.00 | 9.5 | Pt88 26%, Pt90 10%, F12 8% |
| up | 389 | 1.49 | 0.00 | 2.5 | Mn86 62%, F31 13%, Pt88 6% |
| down | 382 | 0.17 | 1.00 | 9.4 | Pt88 27%, Pt90 10%, F12 8% |
| down | 383 | 2.51 | 0.00 | 3.2 | Pt88 51%, Mn86 17%, F14 13% |

E_defect − E_perfect = −1250.6021 − (−1215.3589) = −35.243 eV.

With the second sampling of k the same atoms gave this.

```
   1 F= -.12505215E+04 E0= -.12505215E+04  d E =-.801400E-60  mag=     6.0002
```

There the difference is −1250.5214 − (−1215.2737) = −35.248 eV. The error bar is √(0.005² + 0.001²), which is rounded to 0.01 eV.

Against the pure elements, with E_F = 0, E_f = −35.243 − (−51.349) + (−14.159) = 1.95 ± 0.01 eV. It becomes 1.95 − (−1.68) + (−2.69) = 0.94 eV when fixed by the rival phases.

##### Charge −1

VASP printed this energy after each step of the relaxation, in eV, and then these last iterations.

```
   1 F= -.12478402E+04 E0= -.12478394E+04  d E =-.160639E-02  mag=     7.0000
   1 F= -.12486022E+04 E0= -.12486009E+04  d E =-.124860E+04  mag=     7.0000
   2 F= -.12484625E+04 E0= -.12484625E+04  d E =-.124846E+04  mag=     7.0000
   3 F= -.12487853E+04 E0= -.12487853E+04  d E =-.124879E+04  mag=     7.0000
   4 F= -.12488726E+04 E0= -.12488726E+04  d E =-.124887E+04  mag=     7.0000
   5 F= -.12489424E+04 E0= -.12489424E+04  d E =-.124894E+04  mag=     7.0000
   6 F= -.12489747E+04 E0= -.12489747E+04  d E =-.124897E+04  mag=     7.0000
   7 F= -.12490177E+04 E0= -.12490177E+04  d E =-.124902E+04  mag=     7.0000
   8 F= -.12490146E+04 E0= -.12490146E+04  d E =-.124901E+04  mag=     7.0000
   9 F= -.12490680E+04 E0= -.12490680E+04  d E =-.124907E+04  mag=     7.0000
  10 F= -.12490831E+04 E0= -.12490831E+04  d E =-.124908E+04  mag=     7.0000
  11 F= -.12490998E+04 E0= -.12490998E+04  d E =-.124910E+04  mag=     7.0000
  12 F= -.12491132E+04 E0= -.12491132E+04  d E =-.124911E+04  mag=     7.0000
  13 F= -.12491215E+04 E0= -.12491215E+04  d E =-.124912E+04  mag=     7.0000
  14 F= -.12491285E+04 E0= -.12491285E+04  d E =-.124913E+04  mag=     7.0000
  15 F= -.12491301E+04 E0= -.12491301E+04  d E =-.124913E+04  mag=     7.0000
  16 F= -.12491339E+04 E0= -.12491339E+04  d E =-.124913E+04  mag=     7.0000
  17 F= -.12490611E+04 E0= -.12490611E+04  d E =-.124906E+04  mag=     7.0000
  18 F= -.12491348E+04 E0= -.12491348E+04  d E =-.124913E+04  mag=     7.0000
  19 F= -.12490691E+04 E0= -.12490691E+04  d E =-.124907E+04  mag=     7.0000
  20 F= -.12491329E+04 E0= -.12491329E+04  d E =-.124913E+04  mag=     7.0000
  21 F= -.12491300E+04 E0= -.12491300E+04  d E =-.124913E+04  mag=     7.0000
  22 F= -.12491239E+04 E0= -.12491239E+04  d E =-.124912E+04  mag=     7.0000
   1 F= -.12491243E+04 E0= -.12491243E+04  d E =-.812122E-82  mag=     7.0000

       N       E                     dE             d eps       ncg     rms          rms(c)
DAV:   1    -0.124912433591E+04   -0.12491E+04   -0.18265E-05   824   0.846E-03    0.835E-03
DAV:   2    -0.124912433583E+04    0.76936E-07   -0.30457E-06   800   0.550E-03    0.753E-03
DAV:   3    -0.124912433598E+04   -0.14545E-06   -0.11549E-06   800   0.267E-03
   1 F= -.12491243E+04 E0= -.12491243E+04  d E =-.812122E-82  mag=     7.0000

  free  energy   TOTEN  =     -1249.12433598 eV
  energy  without entropy=    -1249.12433598  energy(sigma->0) =    -1249.12433598
```

It has 1 electron more than the nominal charges would give. It started from the perfect crystal's positions, with the bonds round one or two ions bent to hold the extra charge, slightly shaken. In 24 steps F fell by 1.28 eV, E0 ended at −1249.1243 eV, and the largest force ended at 0.196 eV/Å. The cell's moment is 7.00 μB, against 6.00 without the defect. The relaxation and the second sampling of k took 114 min of wall time on 16 CPU cores.

Its atoms are C 1 to 2, F 3 to 74, Na 75 to 82, Si 83 to 84, Mn 85 to 86, Se 87, Pt 88 to 92 and Pb 93 to 100. These are the relaxed atoms nearest to the defect, and any others that moved far, with the moments that VASP found in their spheres.

| Atom | From the defect (Å) | Offset x, y, z (Å) | Moved (Å) | Moment (μB) |
|---|---|---|---|---|
| Pt88 (the defect's) | 0.00 | 0.00 0.00 0.00 | 0.16 | 0.68 |
| F12 | 1.97 | 1.50 1.26 −0.21 | 0.31 | 0.01 |
| F72 | 1.97 | −1.57 −1.18 0.14 | 0.06 | 0.00 |
| F74 | 1.99 | −0.91 1.02 −1.45 | 0.21 | 0.01 |
| F15 | 2.00 | 0.86 −1.20 1.35 | 0.04 | 0.01 |
| F14 | 2.12 | 0.58 −1.21 −1.65 | 0.61 | 0.19 |
| F59 | 2.92 | 0.62 1.36 2.51 | 0.08 | 0.02 |
| F62 | 3.13 | −0.44 2.98 0.84 | 0.17 | 0.01 |
| F58 | 3.52 | −1.58 −0.96 3.00 | 0.03 | 0.00 |
| Na78 | 3.59 | 0.53 −0.56 3.51 | 0.07 | 0.00 |
| Pb99 | 3.60 | −0.23 −0.21 −3.58 | 0.12 | 0.00 |
| Pb100 | 3.63 | 0.43 3.29 −1.46 | 0.20 | 0.00 |
| F32 | 3.68 | 3.27 −1.46 −0.85 | 0.15 | 0.00 |
| F52 | 3.70 | 1.25 1.55 −3.12 | 0.15 | 0.00 |

VASP's levels round the last filled one were these, in eV.

```
 spin component 1
 k-point     1 :       0.2300    0.2700   -0.3750
  band No.  band energies     occupation
    384      -0.2240      1.00000
    385      -0.1506      1.00000
    386       0.0873      1.00000
    387       0.2868      1.00000
    388       0.3824      1.00000
    389       0.7007      1.00000
    390       1.9357      0.00000
    391       1.9541      0.00000
    392       2.0822      0.00000
    393       2.1414      0.00000
    394       2.6240      0.00000
    395       2.7628      0.00000
 spin component 2
 k-point     1 :       0.2300    0.2700   -0.3750
  band No.  band energies     occupation
    377      -0.2478      1.00000
    378      -0.2187      1.00000
    379      -0.1437      1.00000
    380       0.2559      1.00000
    381       0.4856      1.00000
    382       0.5636      1.00000
    383       2.5795      0.00000
    384       2.6002      0.00000
    385       2.7476      0.00000
    386       2.8056      0.00000
    387       2.9153      0.00000
    388       2.9618      0.00000
```

The mean potential at the atoms differs from the perfect cell's so that −0.039 eV is added to each, and the perfect cell's highest filled level, −0.242 eV, is taken away. The shares are from VASP's projections on the atoms.

| Spin | Band | Level (eV) | Filling | Atoms spanned | Largest shares |
|---|---|---|---|---|---|
| up | 386 | 0.29 | 1.00 | 2.8 | Pt88 58%, F14 8%, F74 8% |
| up | 387 | 0.49 | 1.00 | 2.1 | Pt88 67%, F12 15%, F72 11% |
| up | 388 | 0.59 | 1.00 | 3 | Pt88 55%, F12 12%, F72 7% |
| up | 389 | 0.90 | 1.00 | 2.2 | Pt88 62%, F14 23% |
| up | 390 | 2.14 | 0.00 | 2.2 | Mn86 65%, F44 11%, F10 10% |
| down | 380 | 0.46 | 1.00 | 2.3 | Pt88 65%, F14 9%, F74 8% |
| down | 381 | 0.69 | 1.00 | 1.9 | Pt88 70%, F12 14%, F72 10% |
| down | 382 | 0.77 | 1.00 | 2.5 | Pt88 61%, F12 11%, F72 7% |
| down | 383 | 2.78 | 0.00 | 1.9 | Pt88 69%, F14 17%, Mn86 5% |

VASP's potentials at the atoms were these, in eV.

```
       1 -61.8555       2 -61.8564       3 -82.6552       4 -82.6244       5 -82.7590
       6 -82.6948       7 -84.8079       8 -82.4936       9 -84.7069      10 -82.5472
      11 -82.6596      12 -81.4876      13 -82.7705      14 -81.3038      15 -82.0088
      16 -81.2663      17 -80.9314      18 -81.0497      19 -82.5770      20 -82.6077
      21 -82.8508      22 -82.5285      23 -82.2938      24 -82.2758      25 -82.0560
      26 -82.4861      27 -82.2991      28 -82.0540      29 -82.0263      30 -82.2604
      31 -82.4685      32 -84.8046      33 -82.3754      34 -84.7376      35 -82.4984
      36 -82.5253      37 -82.1221      38 -82.9740      39 -82.9065      40 -82.4344
      41 -82.9308      42 -82.5018      43 -84.7533      44 -82.5561      45 -84.7348
      46 -82.4450      47 -82.5942      48 -82.7357      49 -82.6866      50 -83.8383
      51 -82.7006      52 -81.3477      53 -81.2920      54 -81.1442      55 -82.1521
      56 -82.8666      57 -82.8481      58 -82.3243      59 -82.2137      60 -82.0129
      61 -81.6988      62 -82.3481      63 -82.6321      64 -81.7823      65 -81.7583
      66 -82.1878      67 -82.4560      68 -84.8028      69 -82.2954      70 -84.7609
      71 -82.7055      72 -81.9322      73 -82.1385      74 -82.2508      75 -51.1014
      76 -50.7028      77 -50.7623      78 -50.4084      79 -51.2157      80 -50.5151
      81 -50.5664      82 -50.4340      83 -91.6440      84 -91.3895      85 -81.5622
      86 -81.5261      87 -65.2552      88 -78.2699      89 -79.9186      90 -79.9818
      91 -80.1345      92 -80.0498      93-101.3125      94-101.1333      95-101.6097
      96-101.2425      97-101.4745      98-100.9993      99-101.2206     100-100.9456
```

The point-charge model gives +0.195 eV for the images. Beyond 5.07 Å the 58 far atoms' potentials differ from the model's by −0.027 V, with a scatter of 0.084 V. So E_corr = 0.195 − (−1)(−0.027) = +0.168 eV.

E_defect − E_perfect = −1249.1243 − (−1215.3589) = −33.765 eV.

With the second sampling of k the same atoms gave this.

```
   1 F= -.12490405E+04 E0= -.12490405E+04  d E =-.694860E-13  mag=     7.0000
```

There the difference is −1249.0405 − (−1215.2737) = −33.767 eV. The error bar is √(0.001² + 0.084² + 0.017²), which is rounded to 0.09 eV.

Against the pure elements, with E_F = 0, E_f = −33.765 + (0.168) − (−51.349) + (−14.159) + (−1)(−0.234) = 3.83 ± 0.09 eV. It becomes 3.83 − (−1.68) + (−2.69) = 2.82 eV when fixed by the rival phases.

##### Its transition levels

Its lowest states cross where E_F = (1.95 − (1.93))/1 = 0.01 eV, from +1 to 0 and E_F = (3.83 − (1.95))/1 = 1.88 eV, from 0 to −1.

#### The Pb vacancy, on site Pb2

##### Charge +1

VASP printed this energy after each step of the relaxation, in eV, and then these last iterations.

```
   1 F= -.11480953E+04 E0= -.11480911E+04  d E =-.843501E-02  mag=     8.8725
   1 F= -.11499749E+04 E0= -.11499696E+04  d E =-.114997E+04  mag=     8.8523
   2 F= -.11505440E+04 E0= -.11505396E+04  d E =-.115054E+04  mag=     9.0000
   3 F= -.11507656E+04 E0= -.11507617E+04  d E =-.115077E+04  mag=     8.9971
   4 F= -.11505165E+04 E0= -.11505115E+04  d E =-.115052E+04  mag=     7.6122
   5 F= -.11509918E+04 E0= -.11509869E+04  d E =-.115099E+04  mag=     7.5828
   6 F= -.11508677E+04 E0= -.11508652E+04  d E =-.115087E+04  mag=     7.0233
   7 F= -.11511513E+04 E0= -.11511487E+04  d E =-.115115E+04  mag=     7.1925
   8 F= -.11512911E+04 E0= -.11512903E+04  d E =-.115129E+04  mag=     7.0000
   9 F= -.11514359E+04 E0= -.11514344E+04  d E =-.115144E+04  mag=     7.0000
  10 F= -.11514756E+04 E0= -.11514727E+04  d E =-.115148E+04  mag=     7.0000
  11 F= -.11515606E+04 E0= -.11515568E+04  d E =-.115156E+04  mag=     7.0000
  12 F= -.11502913E+04 E0= -.11502863E+04  d E =-.115029E+04  mag=     7.0000
  13 F= -.11513510E+04 E0= -.11513466E+04  d E =-.115135E+04  mag=     7.0000
  14 F= -.11515986E+04 E0= -.11515945E+04  d E =-.115160E+04  mag=     7.0000
  15 F= -.11515520E+04 E0= -.11515470E+04  d E =-.115155E+04  mag=     7.0000
  16 F= -.11516337E+04 E0= -.11516291E+04  d E =-.115163E+04  mag=     7.0000
  17 F= -.11513843E+04 E0= -.11513792E+04  d E =-.115138E+04  mag=     7.0000
  18 F= -.11506739E+04 E0= -.11506696E+04  d E =-.115067E+04  mag=     7.0000
  19 F= -.11515725E+04 E0= -.11515678E+04  d E =-.115157E+04  mag=     7.0000
  20 F= -.11514303E+04 E0= -.11514256E+04  d E =-.115143E+04  mag=     7.0000
  21 F= -.11516966E+04 E0= -.11516919E+04  d E =-.115170E+04  mag=     7.0000
  22 F= -.11517005E+04 E0= -.11516954E+04  d E =-.115170E+04  mag=     7.0000
   1 F= -.11517096E+04 E0= -.11517045E+04  d E =-.100520E-01  mag=     7.0000
   1 F= -.11517083E+04 E0= -.11517030E+04  d E =-.106530E-01  mag=     6.1317
   1 F= -.11518373E+04 E0= -.11518372E+04  d E =-.115184E+04  mag=     6.8710
   2 F= -.11518728E+04 E0= -.11518682E+04  d E =-.115187E+04  mag=     7.0012
   3 F= -.11521465E+04 E0= -.11521440E+04  d E =-.115215E+04  mag=     7.0052
   1 F= -.11518958E+04 E0= -.11518905E+04  d E =-.106487E-01  mag=     7.0000
   1 F= -.11519239E+04 E0= -.11519188E+04  d E =-.102004E-01  mag=     7.0000
   1 F= -.11519466E+04 E0= -.11519418E+04  d E =-.944894E-02  mag=     7.0000
   1 F= -.11519712E+04 E0= -.11519677E+04  d E =-.695289E-02  mag=     7.0000
   1 F= -.11519804E+04 E0= -.11519760E+04  d E =-.879168E-02  mag=     6.9995
   1 F= -.11520058E+04 E0= -.11520037E+04  d E =-.408286E-02  mag=     7.0000
   1 F= -.11518790E+04 E0= -.11518742E+04  d E =-.974891E-02  mag=     7.0098
   1 F= -.11518815E+04 E0= -.11518765E+04  d E =-.100281E-01  mag=     4.9994
   1 F= -.11518452E+04 E0= -.11518401E+04  d E =-.115185E+04  mag=     4.9999
   2 F= -.11519294E+04 E0= -.11519244E+04  d E =-.115193E+04  mag=     5.0000
   3 F= -.11519465E+04 E0= -.11519414E+04  d E =-.115195E+04  mag=     5.0000
   4 F= -.11519676E+04 E0= -.11519627E+04  d E =-.115197E+04  mag=     5.0001
   5 F= -.11519801E+04 E0= -.11519753E+04  d E =-.115198E+04  mag=     5.0000
   6 F= -.11520067E+04 E0= -.11520021E+04  d E =-.115201E+04  mag=     5.0002
   7 F= -.11520267E+04 E0= -.11520223E+04  d E =-.115203E+04  mag=     4.9999
   8 F= -.11520372E+04 E0= -.11520331E+04  d E =-.115204E+04  mag=     4.9998
   9 F= -.11520419E+04 E0= -.11520379E+04  d E =-.115204E+04  mag=     5.0001
  10 F= -.11520525E+04 E0= -.11520487E+04  d E =-.115205E+04  mag=     5.0002
  11 F= -.11520573E+04 E0= -.11520537E+04  d E =-.115206E+04  mag=     5.0000
  12 F= -.11520608E+04 E0= -.11520570E+04  d E =-.115206E+04  mag=     5.0000
  13 F= -.11520639E+04 E0= -.11520601E+04  d E =-.115206E+04  mag=     4.9999
  14 F= -.11520681E+04 E0= -.11520643E+04  d E =-.115207E+04  mag=     5.0002
  15 F= -.11520708E+04 E0= -.11520674E+04  d E =-.115207E+04  mag=     4.9999
  16 F= -.11520804E+04 E0= -.11520769E+04  d E =-.115208E+04  mag=     5.0001
  17 F= -.11520869E+04 E0= -.11520847E+04  d E =-.115209E+04  mag=     4.9999
  18 F= -.11521085E+04 E0= -.11521067E+04  d E =-.115211E+04  mag=     5.0001
  19 F= -.11521209E+04 E0= -.11521194E+04  d E =-.115212E+04  mag=     5.0000
  20 F= -.11521429E+04 E0= -.11521424E+04  d E =-.115214E+04  mag=     5.0001
  21 F= -.11521643E+04 E0= -.11521642E+04  d E =-.115216E+04  mag=     5.0001
  22 F= -.11521818E+04 E0= -.11521818E+04  d E =-.115218E+04  mag=     5.0000
  23 F= -.11521975E+04 E0= -.11521975E+04  d E =-.115220E+04  mag=     5.0000
  24 F= -.11522103E+04 E0= -.11522103E+04  d E =-.115221E+04  mag=     5.0000
  25 F= -.11522196E+04 E0= -.11522196E+04  d E =-.115222E+04  mag=     5.0000
  26 F= -.11522206E+04 E0= -.11522206E+04  d E =-.115222E+04  mag=     5.0000
  27 F= -.11522235E+04 E0= -.11522235E+04  d E =-.115222E+04  mag=     5.0000
  28 F= -.11522309E+04 E0= -.11522309E+04  d E =-.115223E+04  mag=     4.9999
  29 F= -.11522288E+04 E0= -.11522288E+04  d E =-.115223E+04  mag=     5.0000
  30 F= -.11522324E+04 E0= -.11522324E+04  d E =-.115223E+04  mag=     5.0000
  31 F= -.11522325E+04 E0= -.11522325E+04  d E =-.115223E+04  mag=     5.0000
  32 F= -.11522343E+04 E0= -.11522343E+04  d E =-.115223E+04  mag=     5.0000
   1 F= -.11522335E+04 E0= -.11522335E+04  d E =-.696814E-08  mag=     5.0000

       N       E                     dE             d eps       ncg     rms          rms(c)
...
DAV:   6    -0.115223965745E+04    0.36061E-02   -0.11528E-02  2220   0.289E-01    0.337E-01
DAV:   7    -0.115223638789E+04    0.32696E-02   -0.60692E-03  1785   0.227E-01    0.191E-01
DAV:   8    -0.115223522344E+04    0.11644E-02   -0.22807E-03  1920   0.147E-01    0.125E-01
DAV:   9    -0.115223387433E+04    0.13491E-02   -0.10943E-03  1575   0.238E-01    0.621E-02
DAV:  10    -0.115223347179E+04    0.40255E-03   -0.22329E-03  1815   0.186E-01    0.677E-02
DAV:  11    -0.115223354608E+04   -0.74294E-04   -0.87863E-04  1455   0.686E-02
   1 F= -.11522335E+04 E0= -.11522335E+04  d E =-.696814E-08  mag=     5.0000

  free  energy   TOTEN  =     -1152.23354608 eV
  energy  without entropy=    -1152.23354607  energy(sigma->0) =    -1152.23354608
```

It started from the perfect crystal's positions, with the bonds round one or two ions bent to hold the extra charge, slightly shaken. In 69 steps F fell by 4.14 eV, E0 ended at −1152.2335 eV, and the largest force ended at 0.087 eV/Å. The cell's moment is 5.00 μB, against 6.00 without the defect. The last 34 of those steps, a run of their own, and the second sampling of k took 49 min of wall time on 60 CPU cores.

Its atoms are C 1 to 2, F 3 to 74, Na 75 to 82, Si 83 to 84, Mn 85 to 86, Se 87 to 88, Pt 89 to 92 and Pb 93 to 99. These are the relaxed atoms nearest to the defect, and any others that moved far, with the moments that VASP found in their spheres.

| Atom | From the defect (Å) | Offset x, y, z (Å) | Moved (Å) | Moment (μB) |
|---|---|---|---|---|
| F22 | 2.24 | −0.66 1.92 0.94 | 0.89 | 0.00 |
| F18 | 2.28 | −0.76 −0.89 −1.96 | 0.18 | 0.00 |
| F31 | 2.49 | −1.93 −1.21 1.00 | 0.19 | 0.01 |
| F36 | 2.50 | 0.22 1.84 −1.68 | 0.46 | 0.00 |
| F41 | 2.52 | 1.94 −0.75 −1.42 | 0.17 | −0.01 |
| F10 | 2.64 | 0.10 −2.62 0.26 | 0.22 | 0.02 |
| F11 | 2.68 | 0.63 0.02 2.61 | 0.46 | −0.02 |
| F51 | 3.15 | 2.27 2.18 −0.12 | 0.19 | 0.00 |
| Na75 | 3.25 | −3.23 0.01 −0.37 | 0.51 | 0.00 |
| F71 | 3.31 | 2.94 −0.64 1.38 | 0.42 | 0.00 |
| Na82 | 3.36 | 1.31 2.36 1.99 | 0.77 | 0.00 |
| Mn86 | 3.46 | −1.53 −2.97 0.89 | 0.21 | 2.91 |
| Na76 | 3.70 | −1.38 −0.58 3.38 | 0.41 | 0.00 |
| F4 | 3.72 | −3.09 1.89 0.86 | 1.04 | 0.00 |
| Na77 | 3.79 | 2.33 −2.98 0.30 | 0.44 | 0.00 |
| Na79 | 3.81 | 3.75 0.47 −0.44 | 0.31 | 0.00 |
| F32 | 4.03 | −2.94 1.39 −2.38 | 0.48 | 0.00 |
| Pb99 | 4.05 | −1.19 −2.59 −2.88 | 0.43 | 0.00 |
| F50 | 4.16 | 2.38 2.32 −2.51 | 0.37 | 0.00 |
| F20 | 4.40 | −3.16 −1.49 −2.68 | 0.69 | 0.00 |
| F6 | 4.48 | −0.68 3.54 2.66 | 0.71 | −0.02 |
| F28 | 4.75 | 3.02 −3.08 −1.98 | 0.42 | −0.01 |
| F12 | 5.00 | −0.50 −4.45 −2.22 | 0.87 | 0.00 |
| F70 | 5.06 | −2.23 3.33 −3.09 | 0.31 | 0.00 |

VASP's levels round the last filled one were these, in eV.

```
 spin component 1
 k-point     1 :       0.2300    0.2700   -0.3750
  band No.  band energies     occupation
    373      -0.7124      1.00000
    374      -0.6882      1.00000
    375      -0.6678      1.00000
    376      -0.6416      1.00000
    377      -0.6195      1.00000
    378      -0.5018      1.00000
    379      -0.3505      0.00000
    380       1.0009      0.00000
    381       1.5932      0.00000
    382       1.6072      0.00000
    383       1.8674      0.00000
    384       1.9403      0.00000
 spin component 2
 k-point     1 :       0.2300    0.2700   -0.3750
  band No.  band energies     occupation
    368      -0.7370      1.00000
    369      -0.7012      1.00000
    370      -0.6899      1.00000
    371      -0.6609      1.00000
    372      -0.6459      1.00000
    373      -0.5333      1.00000
    374       1.0378      0.00000
    375       2.1633      0.00000
    376       2.3793      0.00000
    377       2.4178      0.00000
    378       2.4812      0.00000
    379       2.6115      0.00000
```

The mean potential at the atoms differs from the perfect cell's so that +0.356 eV is added to each, and the perfect cell's highest filled level, −0.242 eV, is taken away. The shares are from VASP's projections on the atoms.

| Spin | Band | Level (eV) | Filling | Atoms spanned | Largest shares |
|---|---|---|---|---|---|
| up | 378 | 0.10 | 1.00 | 3.2 | Pt91 52%, F25 12%, F41 11% |
| up | 379 | 0.25 | 0.00 | 10.6 | Pb93 21%, Pt92 13%, F16 11% |
| up | 380 | 1.60 | 0.00 | 6.8 | Pb99 32%, F18 14%, F52 10% |
| down | 373 | 0.07 | 1.00 | 3.4 | Pt91 51%, F25 12%, F41 11% |
| down | 374 | 1.64 | 0.00 | 5.7 | Pb99 36%, F18 15%, F52 11% |

The orbital that holds the hole, or part of it, spans 10.6 atoms and lies near the valence band's edge, so the hole has gone to the band. From this start the defect doesn't localise that carrier, so this isn't counted as a charge state of its own. The carrier is taken as free, which leaves out any weaker binding.

##### Charge 0

VASP printed this energy after each step of the relaxation, in eV, and then these last iterations.

```
   1 F= -.11499100E+04 E0= -.11499052E+04  d E =-.944342E-02  mag=     8.0000
   1 F= -.11504518E+04 E0= -.11504494E+04  d E =-.115045E+04  mag=     7.9996
   2 F= -.11509090E+04 E0= -.11509076E+04  d E =-.115091E+04  mag=     8.0000
   3 F= -.11515836E+04 E0= -.11515812E+04  d E =-.115158E+04  mag=     8.0000
   4 F= -.11518632E+04 E0= -.11518594E+04  d E =-.115186E+04  mag=     7.9774
   5 F= -.11518999E+04 E0= -.11518948E+04  d E =-.115190E+04  mag=     7.8153
   6 F= -.11520642E+04 E0= -.11520588E+04  d E =-.115206E+04  mag=     7.5105
   7 F= -.11513822E+04 E0= -.11513769E+04  d E =-.115138E+04  mag=     7.5612
   8 F= -.11521329E+04 E0= -.11521268E+04  d E =-.115213E+04  mag=     7.3351
   9 F= -.11520030E+04 E0= -.11519969E+04  d E =-.115200E+04  mag=     7.0449
  10 F= -.11521910E+04 E0= -.11521854E+04  d E =-.115219E+04  mag=     6.8395
  11 F= -.11522126E+04 E0= -.11522086E+04  d E =-.115221E+04  mag=     6.4066
   1 F= -.11522253E+04 E0= -.11522241E+04  d E =-.248110E-02  mag=     6.4114
   1 F= -.11522198E+04 E0= -.11522152E+04  d E =-.927285E-02  mag=     6.3983
   1 F= -.11521842E+04 E0= -.11521808E+04  d E =-.115218E+04  mag=     6.3199
   2 F= -.11523211E+04 E0= -.11523175E+04  d E =-.115232E+04  mag=     6.3336
   3 F= -.11523814E+04 E0= -.11523790E+04  d E =-.115238E+04  mag=     6.1908
   4 F= -.11519164E+04 E0= -.11519164E+04  d E =-.115192E+04  mag=     6.0000
   5 F= -.11524998E+04 E0= -.11524998E+04  d E =-.115250E+04  mag=     6.0001
   6 F= -.11525815E+04 E0= -.11525815E+04  d E =-.115258E+04  mag=     6.0000
   7 F= -.11526769E+04 E0= -.11526769E+04  d E =-.115268E+04  mag=     6.0000
   8 F= -.11527325E+04 E0= -.11527325E+04  d E =-.115273E+04  mag=     6.0000
   9 F= -.11527901E+04 E0= -.11527901E+04  d E =-.115279E+04  mag=     6.0000
  10 F= -.11528416E+04 E0= -.11528416E+04  d E =-.115284E+04  mag=     6.0000
  11 F= -.11528980E+04 E0= -.11528980E+04  d E =-.115290E+04  mag=     6.0000
  12 F= -.11529213E+04 E0= -.11529213E+04  d E =-.115292E+04  mag=     6.0000
  13 F= -.11529306E+04 E0= -.11529306E+04  d E =-.115293E+04  mag=     6.0000
  14 F= -.11529516E+04 E0= -.11529516E+04  d E =-.115295E+04  mag=     6.0000
  15 F= -.11529603E+04 E0= -.11529603E+04  d E =-.115296E+04  mag=     6.0000
  16 F= -.11529722E+04 E0= -.11529722E+04  d E =-.115297E+04  mag=     6.0000
  17 F= -.11529755E+04 E0= -.11529755E+04  d E =-.115298E+04  mag=     6.0000
  18 F= -.11529865E+04 E0= -.11529865E+04  d E =-.115299E+04  mag=     6.0000
  19 F= -.11529845E+04 E0= -.11529845E+04  d E =-.115298E+04  mag=     6.0000
  20 F= -.11529918E+04 E0= -.11529918E+04  d E =-.115299E+04  mag=     6.0000
  21 F= -.11528639E+04 E0= -.11528639E+04  d E =-.115286E+04  mag=     6.0000
  22 F= -.11529993E+04 E0= -.11529993E+04  d E =-.115300E+04  mag=     6.0000
  23 F= -.11529783E+04 E0= -.11529783E+04  d E =-.115298E+04  mag=     6.0000
  24 F= -.11530031E+04 E0= -.11530031E+04  d E =-.115300E+04  mag=     6.0000
  25 F= -.11530075E+04 E0= -.11530075E+04  d E =-.115301E+04  mag=     6.0000
  26 F= -.11530158E+04 E0= -.11530158E+04  d E =-.115302E+04  mag=     6.0000
  27 F= -.11530081E+04 E0= -.11530081E+04  d E =-.115301E+04  mag=     6.0000
  28 F= -.11530277E+04 E0= -.11530277E+04  d E =-.115303E+04  mag=     6.0000
  29 F= -.11530319E+04 E0= -.11530319E+04  d E =-.115303E+04  mag=     6.0000
  30 F= -.11530392E+04 E0= -.11530392E+04  d E =-.115304E+04  mag=     6.0000
  31 F= -.11530492E+04 E0= -.11530492E+04  d E =-.115305E+04  mag=     6.0000
  32 F= -.11530378E+04 E0= -.11530378E+04  d E =-.115304E+04  mag=     6.0000
  33 F= -.11530644E+04 E0= -.11530644E+04  d E =-.115306E+04  mag=     6.0000
  34 F= -.11530736E+04 E0= -.11530736E+04  d E =-.115307E+04  mag=     6.0000
  35 F= -.11530893E+04 E0= -.11530893E+04  d E =-.115309E+04  mag=     6.0000
  36 F= -.11530762E+04 E0= -.11530762E+04  d E =-.115308E+04  mag=     6.0000
  37 F= -.11531123E+04 E0= -.11531123E+04  d E =-.115311E+04  mag=     6.0000
  38 F= -.11531217E+04 E0= -.11531217E+04  d E =-.115312E+04  mag=     6.0000
  39 F= -.11531395E+04 E0= -.11531395E+04  d E =-.115314E+04  mag=     6.0000
  40 F= -.11530820E+04 E0= -.11530820E+04  d E =-.115308E+04  mag=     6.0000
  41 F= -.11531499E+04 E0= -.11531499E+04  d E =-.115315E+04  mag=     6.0000
  42 F= -.11531295E+04 E0= -.11531295E+04  d E =-.115313E+04  mag=     6.0000
  43 F= -.11531589E+04 E0= -.11531589E+04  d E =-.115316E+04  mag=     6.0000
  44 F= -.11531619E+04 E0= -.11531619E+04  d E =-.115316E+04  mag=     6.0000
  45 F= -.11531607E+04 E0= -.11531607E+04  d E =-.115316E+04  mag=     6.0000
  46 F= -.11531641E+04 E0= -.11531641E+04  d E =-.115316E+04  mag=     6.0000
  47 F= -.11531666E+04 E0= -.11531666E+04  d E =-.115317E+04  mag=     6.0000
  48 F= -.11531678E+04 E0= -.11531678E+04  d E =-.115317E+04  mag=     6.0000
  49 F= -.11530485E+04 E0= -.11530485E+04  d E =-.115305E+04  mag=     6.0000
  50 F= -.11531665E+04 E0= -.11531665E+04  d E =-.115317E+04  mag=     6.0000
  51 F= -.11529899E+04 E0= -.11529899E+04  d E =-.115299E+04  mag=     6.0000
   1 F= -.11531680E+04 E0= -.11531680E+04  d E =-.130743E-17  mag=     6.0000

       N       E                     dE             d eps       ncg     rms          rms(c)
DAV:   1    -0.115316799836E+04   -0.11532E+04   -0.24035E-04   856   0.413E-02    0.134E-02
DAV:   2    -0.115316800609E+04   -0.77293E-05   -0.56647E-05   816   0.260E-02    0.131E-02
DAV:   3    -0.115316800585E+04    0.24118E-06   -0.22523E-05   808   0.140E-02
   1 F= -.11531680E+04 E0= -.11531680E+04  d E =-.130743E-17  mag=     6.0000

  free  energy   TOTEN  =     -1153.16800585 eV
  energy  without entropy=    -1153.16800585  energy(sigma->0) =    -1153.16800585
```

It has 2 holes more than the nominal charges would give. It started from PET-MAD's structure, with the bonds round one or two ions bent to hold the extra charge, slightly shaken. In 66 steps F fell by 3.26 eV, E0 ended at −1153.1680 eV, and the largest force ended at 0.053 eV/Å. The cell's moment is 6.00 μB, against 6.00 without the defect. The last 53 of those steps, a run of their own, and the second sampling of k took 182 min of wall time on 16 CPU cores.

Its atoms are C 1 to 2, F 3 to 74, Na 75 to 82, Si 83 to 84, Mn 85 to 86, Se 87 to 88, Pt 89 to 92 and Pb 93 to 99. These are the relaxed atoms nearest to the defect, and any others that moved far, with the moments that VASP found in their spheres.

| Atom | From the defect (Å) | Offset x, y, z (Å) | Moved (Å) | Moment (μB) |
|---|---|---|---|---|
| Na75 | 0.20 | −0.13 −0.10 −0.10 | 3.62 | 0.00 |
| F22 | 2.17 | −0.65 1.77 1.07 | 0.88 | 0.00 |
| F41 | 2.37 | 1.80 −0.65 −1.39 | 0.13 | 0.00 |
| F36 | 2.37 | 0.16 1.82 −1.52 | 0.36 | 0.00 |
| F18 | 2.45 | −0.70 −1.13 −2.06 | 0.43 | 0.00 |
| F31 | 2.51 | −1.94 −1.11 1.12 | 0.30 | 0.01 |
| F10 | 2.51 | 0.05 −2.48 0.43 | 0.07 | 0.01 |
| F11 | 2.51 | 0.43 −0.21 2.47 | 0.18 | 0.00 |
| F71 | 3.09 | 2.74 −0.72 1.24 | 0.16 | 0.00 |
| F51 | 3.09 | 2.31 2.06 −0.07 | 0.09 | 0.00 |
| Mn86 | 3.45 | −1.62 −2.87 1.00 | 0.09 | 2.92 |
| Na82 | 3.54 | 1.36 2.57 2.02 | 0.67 | 0.00 |
| Se88 | 3.70 | 1.41 3.16 −1.32 | 0.15 | 0.00 |
| Si83 | 3.71 | −1.90 2.65 1.77 | 0.18 | 0.00 |
| F4 | 3.73 | −3.10 1.80 1.04 | 1.07 | 0.00 |
| F32 | 4.23 | −3.13 1.52 −2.41 | 0.54 | 0.00 |
| F45 | 4.27 | −1.43 1.45 −3.76 | 0.36 | 0.00 |
| F20 | 4.37 | −3.16 −1.39 −2.67 | 0.63 | 0.00 |
| F6 | 4.45 | −0.66 3.50 2.66 | 0.72 | 0.00 |
| C2 | 4.75 | −2.53 2.12 −3.41 | 0.31 | 0.00 |
| F12 | 4.90 | −0.47 −4.50 −1.88 | 0.59 | 0.00 |
| F70 | 5.06 | −2.20 3.38 −3.07 | 0.34 | 0.00 |
| F27 | 5.16 | −1.38 −1.30 −4.80 | 0.31 | 0.00 |
| F19 | 5.41 | −3.08 3.58 2.63 | 0.79 | 0.00 |

Na75 has moved to within 0.20 Å of the emptied site, so the defect has ended as Na on the Pb site. Its own old place is the empty one.

VASP's levels round the last filled one were these, in eV.

```
 spin component 1
 k-point     1 :       0.2300    0.2700   -0.3750
  band No.  band energies     occupation
    374      -0.6218      1.00000
    375      -0.5908      1.00000
    376      -0.5697      1.00000
    377      -0.5306      1.00000
    378      -0.4901      1.00000
    379      -0.4693      1.00000
    380       0.9048      0.00000
    381       1.6528      0.00000
    382       1.6749      0.00000
    383       1.8690      0.00000
    384       1.8904      0.00000
    385       2.3767      0.00000
 spin component 2
 k-point     1 :       0.2300    0.2700   -0.3750
  band No.  band energies     occupation
    368      -0.6244      1.00000
    369      -0.5915      1.00000
    370      -0.5737      1.00000
    371      -0.5332      1.00000
    372      -0.4910      1.00000
    373      -0.4703      1.00000
    374       0.9305      0.00000
    375       2.3652      0.00000
    376       2.4577      0.00000
    377       2.5495      0.00000
    378       2.5995      0.00000
    379       2.7332      0.00000
```

The mean potential at the atoms differs from the perfect cell's so that +0.322 eV is added to each, and the perfect cell's highest filled level, −0.242 eV, is taken away. The shares are from VASP's projections on the atoms.

| Spin | Band | Level (eV) | Filling | Atoms spanned | Largest shares |
|---|---|---|---|---|---|
| up | 379 | 0.09 | 1.00 | 3.2 | Pt89 53%, F64 13%, F61 12% |
| up | 380 | 1.47 | 0.00 | 6.1 | Pb99 35%, F18 12%, F52 9% |
| down | 373 | 0.09 | 1.00 | 3.1 | Pt89 53%, F64 13%, F61 12% |
| down | 374 | 1.49 | 0.00 | 5.4 | Pb99 38%, F18 13%, F52 10% |

E_defect − E_perfect = −1153.1680 − (−1215.3589) = 62.191 eV.

With the second sampling of k the same atoms gave this.

```
   1 F= -.11530894E+04 E0= -.11530894E+04  d E =-.531481E-51  mag=     6.0000
```

There the difference is −1153.0894 − (−1215.2737) = 62.184 eV. The error bar is √(0.007² + 0.002²), which is rounded to 0.01 eV.

Against the pure elements, with E_F = 0, E_f = 62.191 + (−55.900) = 6.29 ± 0.01 eV. It becomes 6.29 + (−4.56) = 1.73 eV when fixed by the rival phases.

##### Charge 0, another start, from the atoms of charge −1

VASP printed this energy after each step of the relaxation, in eV, and then these last iterations.

```
   1 F= -.11523703E+04 E0= -.11523690E+04  d E =-.263884E-02  mag=     6.0000
   1 F= -.11524403E+04 E0= -.11524389E+04  d E =-.115244E+04  mag=     6.0000
   2 F= -.11504184E+04 E0= -.11504174E+04  d E =-.115042E+04  mag=     6.0000
   3 F= -.11523806E+04 E0= -.11523790E+04  d E =-.115238E+04  mag=     6.0000
   4 F= -.11524799E+04 E0= -.11524784E+04  d E =-.115248E+04  mag=     6.0000
   5 F= -.11525139E+04 E0= -.11525134E+04  d E =-.115251E+04  mag=     6.0000
   6 F= -.11526343E+04 E0= -.11526343E+04  d E =-.115263E+04  mag=     6.0000
   7 F= -.11527363E+04 E0= -.11527363E+04  d E =-.115274E+04  mag=     6.0000
   8 F= -.11527958E+04 E0= -.11527958E+04  d E =-.115280E+04  mag=     6.0000
   9 F= -.11528493E+04 E0= -.11528493E+04  d E =-.115285E+04  mag=     6.0000
  10 F= -.11528881E+04 E0= -.11528881E+04  d E =-.115289E+04  mag=     6.0000
  11 F= -.11529152E+04 E0= -.11529152E+04  d E =-.115292E+04  mag=     6.0000
  12 F= -.11529245E+04 E0= -.11529245E+04  d E =-.115292E+04  mag=     6.0000
  13 F= -.11529573E+04 E0= -.11529573E+04  d E =-.115296E+04  mag=     6.0000
  14 F= -.11529638E+04 E0= -.11529638E+04  d E =-.115296E+04  mag=     6.0000
  15 F= -.11529794E+04 E0= -.11529794E+04  d E =-.115298E+04  mag=     6.0000
  16 F= -.11529836E+04 E0= -.11529836E+04  d E =-.115298E+04  mag=     6.0000
  17 F= -.11529921E+04 E0= -.11529921E+04  d E =-.115299E+04  mag=     6.0000
  18 F= -.11529975E+04 E0= -.11529975E+04  d E =-.115300E+04  mag=     6.0000
  19 F= -.11529854E+04 E0= -.11529854E+04  d E =-.115299E+04  mag=     6.0000
  20 F= -.11530032E+04 E0= -.11530032E+04  d E =-.115300E+04  mag=     6.0000
  21 F= -.11530017E+04 E0= -.11530017E+04  d E =-.115300E+04  mag=     6.0000
  22 F= -.11530091E+04 E0= -.11530091E+04  d E =-.115301E+04  mag=     6.0000
  23 F= -.11529977E+04 E0= -.11529977E+04  d E =-.115300E+04  mag=     6.0000
  24 F= -.11530130E+04 E0= -.11530130E+04  d E =-.115301E+04  mag=     6.0000
  25 F= -.11530121E+04 E0= -.11530121E+04  d E =-.115301E+04  mag=     6.0000
  26 F= -.11530135E+04 E0= -.11530135E+04  d E =-.115301E+04  mag=     6.0000
  27 F= -.11521955E+04 E0= -.11521955E+04  d E =-.115220E+04  mag=     6.0000
  28 F= -.11529773E+04 E0= -.11529773E+04  d E =-.115298E+04  mag=     6.0000
  29 F= -.11530157E+04 E0= -.11530157E+04  d E =-.115302E+04  mag=     6.0000
  30 F= -.11530173E+04 E0= -.11530173E+04  d E =-.115302E+04  mag=     6.0000
  31 F= -.11530184E+04 E0= -.11530184E+04  d E =-.115302E+04  mag=     6.0000
   1 F= -.11530189E+04 E0= -.11530189E+04  d E =-.223274E-14  mag=     6.0000

       N       E                     dE             d eps       ncg     rms          rms(c)
DAV:   1    -0.115301887658E+04   -0.11530E+04   -0.82257E-06   808   0.558E-03    0.409E-03
DAV:   2    -0.115301887682E+04   -0.24497E-06   -0.21212E-06   808   0.385E-03    0.356E-03
DAV:   3    -0.115301887690E+04   -0.74520E-07   -0.90889E-07   808   0.220E-03
   1 F= -.11530189E+04 E0= -.11530189E+04  d E =-.223274E-14  mag=     6.0000

  free  energy   TOTEN  =     -1153.01887690 eV
  energy  without entropy=    -1153.01887690  energy(sigma->0) =    -1153.01887690
```

It has 2 holes more than the nominal charges would give. It started from an earlier relaxed structure of charge −1, whose atoms had ended in other places. In 33 steps F fell by 0.65 eV, E0 ended at −1153.0189 eV, and the largest force ended at 0.177 eV/Å. The cell's moment is 6.00 μB, against 6.00 without the defect. The relaxation and the second sampling of k took 137 min of wall time on 16 CPU cores.

Its atoms are C 1 to 2, F 3 to 74, Na 75 to 82, Si 83 to 84, Mn 85 to 86, Se 87 to 88, Pt 89 to 92 and Pb 93 to 99. These are the relaxed atoms nearest to the defect, and any others that moved far, with the moments that VASP found in their spheres.

| Atom | From the defect (Å) | Offset x, y, z (Å) | Moved (Å) | Moment (μB) |
|---|---|---|---|---|
| Na75 | 1.29 | −1.18 0.30 −0.40 | 2.55 | 0.00 |
| F22 | 2.20 | −0.55 1.84 1.07 | 0.76 | 0.00 |
| F41 | 2.42 | 1.83 −0.65 −1.45 | 0.07 | 0.00 |
| F36 | 2.43 | 0.03 1.87 −1.56 | 0.28 | 0.00 |
| F18 | 2.44 | −0.69 −1.13 −2.05 | 0.40 | 0.00 |
| F10 | 2.55 | 0.05 −2.51 0.46 | 0.08 | 0.02 |
| F31 | 2.58 | −2.01 −1.18 1.13 | 0.26 | 0.01 |
| F11 | 2.71 | 0.46 −0.15 2.67 | 0.23 | 0.00 |
| F51 | 3.07 | 2.26 2.08 −0.10 | 0.10 | 0.00 |
| F71 | 3.11 | 2.73 −0.71 1.30 | 0.21 | 0.00 |
| Mn86 | 3.49 | −1.59 −2.93 1.01 | 0.11 | 2.91 |
| Na82 | 3.52 | 1.39 2.51 2.03 | 0.64 | 0.00 |
| F4 | 3.54 | −2.94 1.79 0.83 | 0.85 | 0.00 |
| Se88 | 3.69 | 1.35 3.16 −1.33 | 0.14 | 0.00 |
| F32 | 4.01 | −2.94 1.49 −2.28 | 0.37 | 0.00 |
| Pb99 | 4.31 | −1.31 −2.80 −3.00 | 0.33 | 0.00 |
| F45 | 4.32 | −1.43 1.40 −3.83 | 0.36 | 0.00 |
| F20 | 4.35 | −3.13 −1.52 −2.61 | 0.71 | 0.00 |
| F6 | 4.49 | −0.70 3.49 2.73 | 0.66 | 0.00 |
| F12 | 4.84 | −0.37 −4.43 −1.93 | 0.73 | 0.00 |
| F19 | 5.34 | −3.14 3.50 2.54 | 0.69 | 0.00 |
| Pb94 | 5.80 | 1.22 2.67 −5.01 | 0.31 | 0.00 |
| F5 | 5.85 | −5.61 −0.94 −1.38 | 0.35 | 0.00 |
| F15 | 5.90 | −5.46 2.22 −0.38 | 0.39 | 0.00 |

VASP's levels round the last filled one were these, in eV.

```
 spin component 1
 k-point     1 :       0.2300    0.2700   -0.3750
  band No.  band energies     occupation
    374      -0.5576      1.00000
    375      -0.5335      1.00000
    376      -0.5048      1.00000
    377      -0.4664      1.00000
    378      -0.4251      1.00000
    379      -0.3972      1.00000
    380       0.8613      0.00000
    381       1.6733      0.00000
    382       1.7223      0.00000
    383       1.9127      0.00000
    384       1.9275      0.00000
    385       2.3807      0.00000
 spin component 2
 k-point     1 :       0.2300    0.2700   -0.3750
  band No.  band energies     occupation
    368      -0.5567      1.00000
    369      -0.5362      1.00000
    370      -0.5050      1.00000
    371      -0.4706      1.00000
    372      -0.4258      1.00000
    373      -0.3987      1.00000
    374       0.8813      0.00000
    375       2.3623      0.00000
    376       2.4818      0.00000
    377       2.5703      0.00000
    378       2.7010      0.00000
    379       2.7242      0.00000
```

The mean potential at the atoms differs from the perfect cell's so that +0.318 eV is added to each, and the perfect cell's highest filled level, −0.242 eV, is taken away. The shares are from VASP's projections on the atoms.

| Spin | Band | Level (eV) | Filling | Atoms spanned | Largest shares |
|---|---|---|---|---|---|
| up | 378 | 0.14 | 1.00 | 5.5 | Pt91 36%, Pt92 17%, F41 8% |
| up | 379 | 0.16 | 1.00 | 5.9 | Pt92 35%, Pt91 16%, F11 6% |
| up | 380 | 1.42 | 0.00 | 5.9 | Pb99 36%, F18 12%, F52 10% |
| down | 372 | 0.13 | 1.00 | 5.6 | Pt91 35%, Pt92 18%, F41 7% |
| down | 373 | 0.16 | 1.00 | 6 | Pt92 34%, Pt91 17%, F11 6% |
| down | 374 | 1.44 | 0.00 | 5.4 | Pb99 38%, F18 13%, F52 10% |

E_defect − E_perfect = −1153.0189 − (−1215.3589) = 62.340 eV.

With the second sampling of k the same atoms gave this.

```
   1 F= -.11529402E+04 E0= -.11529402E+04  d E =-.292757E-11  mag=     6.0000
```

There the difference is −1152.9402 − (−1215.2737) = 62.333 eV. The error bar is √(0.007² + 0.006²), which is rounded to 0.01 eV.

Against the pure elements, with E_F = 0, E_f = 62.340 + (−55.900) = 6.44 ± 0.01 eV. It becomes 6.44 + (−4.56) = 1.88 eV when fixed by the rival phases. The first start shown for this charge has a formation energy lower by 0.149 eV, and that one counts.

##### Charge −1, from the atoms of charge 0

VASP printed this energy after each step of the relaxation, in eV, and then these last iterations.

```
   1 F= -.11518863E+04 E0= -.11518856E+04  d E =-.137863E-02  mag=     7.0000
   1 F= -.11525706E+04 E0= -.11525706E+04  d E =-.115257E+04  mag=     7.0000
   2 F= -.11526920E+04 E0= -.11526920E+04  d E =-.115269E+04  mag=     7.0000
   3 F= -.11528892E+04 E0= -.11528892E+04  d E =-.115289E+04  mag=     7.0000
   4 F= -.11529276E+04 E0= -.11529276E+04  d E =-.115293E+04  mag=     7.0000
   5 F= -.11529618E+04 E0= -.11529618E+04  d E =-.115296E+04  mag=     7.0000
   6 F= -.11529942E+04 E0= -.11529942E+04  d E =-.115299E+04  mag=     7.0000
   7 F= -.11530137E+04 E0= -.11530137E+04  d E =-.115301E+04  mag=     7.0000
   8 F= -.11530310E+04 E0= -.11530310E+04  d E =-.115303E+04  mag=     7.0000
   9 F= -.11530424E+04 E0= -.11530424E+04  d E =-.115304E+04  mag=     7.0000
  10 F= -.11530501E+04 E0= -.11530501E+04  d E =-.115305E+04  mag=     7.0000
  11 F= -.11530543E+04 E0= -.11530543E+04  d E =-.115305E+04  mag=     7.0000
  12 F= -.11530527E+04 E0= -.11530527E+04  d E =-.115305E+04  mag=     7.0000
  13 F= -.11530608E+04 E0= -.11530608E+04  d E =-.115306E+04  mag=     7.0000
  14 F= -.11530629E+04 E0= -.11530629E+04  d E =-.115306E+04  mag=     7.0000
  15 F= -.11530646E+04 E0= -.11530646E+04  d E =-.115306E+04  mag=     7.0000
  16 F= -.11530669E+04 E0= -.11530669E+04  d E =-.115307E+04  mag=     7.0000
  17 F= -.11530686E+04 E0= -.11530686E+04  d E =-.115307E+04  mag=     7.0000
  18 F= -.11530238E+04 E0= -.11530238E+04  d E =-.115302E+04  mag=     7.0000
  19 F= -.11530684E+04 E0= -.11530684E+04  d E =-.115307E+04  mag=     7.0000
  20 F= -.11530557E+04 E0= -.11530557E+04  d E =-.115306E+04  mag=     7.0000
  21 F= -.11530690E+04 E0= -.11530690E+04  d E =-.115307E+04  mag=     7.0000
  22 F= -.11530651E+04 E0= -.11530651E+04  d E =-.115307E+04  mag=     7.0000
   1 F= -.11530657E+04 E0= -.11530657E+04  d E =-.792489E-58  mag=     7.0000

       N       E                     dE             d eps       ncg     rms          rms(c)
DAV:   1    -0.115306569804E+04   -0.11531E+04   -0.13960E-05   784   0.763E-03    0.883E-03
DAV:   2    -0.115306569798E+04    0.53071E-07   -0.32175E-06   784   0.468E-03    0.785E-03
DAV:   3    -0.115306569834E+04   -0.35934E-06   -0.13523E-06   784   0.294E-03
   1 F= -.11530657E+04 E0= -.11530657E+04  d E =-.792489E-58  mag=     7.0000

  free  energy   TOTEN  =     -1153.06569834 eV
  energy  without entropy=    -1153.06569834  energy(sigma->0) =    -1153.06569834
```

It has 1 hole more than the nominal charges would give. It started from an earlier relaxed structure of charge 0, whose atoms had ended in other places. In 24 steps F fell by 1.18 eV, E0 ended at −1153.0657 eV, and the largest force ended at 0.279 eV/Å. The cell's moment is 7.00 μB, against 6.00 without the defect. The relaxation and the second sampling of k took 141 min of wall time on 16 CPU cores.

Its atoms are C 1 to 2, F 3 to 74, Na 75 to 82, Si 83 to 84, Mn 85 to 86, Se 87 to 88, Pt 89 to 92 and Pb 93 to 99. These are the relaxed atoms nearest to the defect, and any others that moved far, with the moments that VASP found in their spheres.

| Atom | From the defect (Å) | Offset x, y, z (Å) | Moved (Å) | Moment (μB) |
|---|---|---|---|---|
| Na75 | 0.19 | −0.13 −0.11 −0.09 | 3.64 | 0.00 |
| F22 | 2.18 | −0.50 1.78 1.14 | 0.74 | 0.00 |
| F18 | 2.38 | −0.67 −0.97 −2.07 | 0.34 | 0.18 |
| F36 | 2.39 | 0.11 1.87 −1.48 | 0.28 | 0.00 |
| F41 | 2.40 | 1.83 −0.62 −1.42 | 0.08 | 0.01 |
| F31 | 2.50 | −1.96 −1.14 1.05 | 0.24 | 0.01 |
| F10 | 2.51 | 0.06 −2.48 0.40 | 0.08 | 0.01 |
| F11 | 2.55 | 0.39 −0.35 2.49 | 0.12 | 0.00 |
| F71 | 3.03 | 2.67 −0.79 1.20 | 0.08 | 0.00 |
| F51 | 3.11 | 2.31 2.08 −0.08 | 0.08 | 0.00 |
| Mn86 | 3.46 | −1.60 −2.90 0.97 | 0.10 | 2.93 |
| F4 | 3.61 | −2.95 1.83 1.00 | 0.93 | 0.00 |
| Si83 | 3.67 | −1.78 2.67 1.79 | 0.07 | 0.00 |
| Se88 | 3.72 | 1.39 3.18 −1.32 | 0.13 | 0.00 |
| Na82 | 3.72 | 1.57 2.68 2.05 | 0.43 | 0.00 |
| F20 | 4.29 | −3.27 −1.12 −2.54 | 0.32 | 0.07 |
| Pb99 | 4.31 | −1.47 −2.64 −3.07 | 0.14 | 0.27 |
| F6 | 4.48 | −0.57 3.51 2.73 | 0.78 | 0.00 |
| F19 | 5.36 | −2.99 3.60 2.60 | 0.84 | 0.00 |
| Pb94 | 5.84 | 1.21 2.73 −5.02 | 0.30 | 0.00 |
| Na78 | 6.03 | −5.11 2.61 1.86 | 0.53 | 0.00 |
| F52 | 6.38 | −1.01 −4.19 −4.70 | 0.32 | 0.15 |

Na75 has moved to within 0.19 Å of the emptied site, so the defect has ended as Na on the Pb site. Its own old place is the empty one.

VASP's levels round the last filled one were these, in eV.

```
 spin component 1
 k-point     1 :       0.2300    0.2700   -0.3750
  band No.  band energies     occupation
    375      -0.6385      1.00000
    376      -0.6172      1.00000
    377      -0.6042      1.00000
    378      -0.5965      1.00000
    379      -0.5253      1.00000
    380      -0.4814      1.00000
    381       1.6473      0.00000
    382       1.6595      0.00000
    383       1.8118      0.00000
    384       1.9983      0.00000
    385       2.3783      0.00000
    386       2.4500      0.00000
 spin component 2
 k-point     1 :       0.2300    0.2700   -0.3750
  band No.  band energies     occupation
    368      -0.6633      1.00000
    369      -0.6290      1.00000
    370      -0.6063      1.00000
    371      -0.5919      1.00000
    372      -0.5823      1.00000
    373      -0.5172      1.00000
    374       0.0308      0.00000
    375       2.3857      0.00000
    376       2.4495      0.00000
    377       2.5780      0.00000
    378       2.6770      0.00000
    379       2.7025      0.00000
```

The mean potential at the atoms differs from the perfect cell's so that +0.280 eV is added to each, and the perfect cell's highest filled level, −0.242 eV, is taken away. The shares are from VASP's projections on the atoms.

| Spin | Band | Level (eV) | Filling | Atoms spanned | Largest shares |
|---|---|---|---|---|---|
| up | 380 | 0.04 | 1.00 | 14.9 | Pb99 15%, Pt89 12%, Pt90 10% |
| up | 381 | 2.17 | 0.00 | 2.3 | Mn85 65%, F8 11%, F46 10% |
| down | 373 | 0.01 | 1.00 | 6 | Pt92 34%, Pt89 18%, F49 6% |
| down | 374 | 0.55 | 0.00 | 6.2 | Pb99 32%, F18 17%, F52 14% |

VASP's potentials at the atoms were these, in eV.

```
       1 -62.2336       2 -61.9344       3 -82.9719       4 -81.8521       5 -82.8275
       6 -82.8167       7 -85.1433       8 -82.8328       9 -85.1251      10 -82.5060
      11 -82.5493      12 -82.8758      13 -83.0422      14 -84.0336      15 -83.2014
      16 -81.4887      17 -81.6981      18 -81.6604      19 -82.7341      20 -83.2459
      21 -83.2353      22 -82.4651      23 -82.5025      24 -82.5473      25 -82.2176
      26 -82.7161      27 -83.0484      28 -82.2698      29 -82.1113      30 -82.5121
      31 -82.2408      32 -84.7615      33 -82.5546      34 -85.1276      35 -82.6214
      36 -82.5574      37 -82.5407      38 -83.0180      39 -83.0717      40 -82.7057
      41 -82.5348      42 -82.9258      43 -84.9465      44 -82.7616      45 -84.8619
      46 -82.7793      47 -82.9347      48 -82.5054      49 -82.8760      50 -83.9470
      51 -82.9944      52 -82.2803      53 -81.5770      54 -81.6039      55 -82.5910
      56 -83.2075      57 -83.3579      58 -82.4512      59 -82.3418      60 -82.4075
      61 -82.1389      62 -82.7766      63 -82.7093      64 -82.1819      65 -82.1603
      66 -82.5276      67 -82.7360      68 -85.1653      69 -82.7301      70 -84.8760
      71 -82.6240      72 -82.9628      73 -82.4066      74 -82.8568      75 -50.8375
      76 -50.9974      77 -50.8965      78 -50.9934      79 -51.4120      80 -50.8964
      81 -50.8648      82 -51.0634      83 -91.6186      84 -91.7808      85 -81.8355
      86 -81.7222      87 -65.4601      88 -65.3087      89 -80.3491      90 -80.3614
      91 -80.3755      92 -80.2140      93-101.6990      94-101.6552      95-101.6966
      96-101.9019      97-101.5429      98-101.9928      99-101.9924
```

The point-charge model gives +0.195 eV for the images. Beyond 5.07 Å the 59 far atoms' potentials differ from the model's by +0.246 V, with a scatter of 0.174 V. So E_corr = 0.195 − (−1)(0.246) = +0.441 eV.

E_defect − E_perfect = −1153.0657 − (−1215.3589) = 62.293 eV.

With the second sampling of k the same atoms gave this.

```
   1 F= -.11529858E+04 E0= -.11529858E+04  d E =-.130101E-23  mag=     7.0000
```

There the difference is −1152.9858 − (−1215.2737) = 62.288 eV. The error bar is √(0.005² + 0.174² + 0.009²), which is rounded to 0.18 eV.

Against the pure elements, with E_F = 0, E_f = 62.293 + (0.441) + (−55.900) + (−1)(−0.234) = 7.07 ± 0.18 eV. It becomes 7.07 + (−4.56) = 2.51 eV when fixed by the rival phases.

##### Charge −1, another start, from the atoms of charge −2

VASP printed this energy after each step of the relaxation, in eV, and then these last iterations.

```
   1 F= -.11527486E+04 E0= -.11527465E+04  d E =-.423256E-02  mag=     4.9999
   1 F= -.11528198E+04 E0= -.11528175E+04  d E =-.115282E+04  mag=     4.9979
   2 F= -.11528678E+04 E0= -.11528659E+04  d E =-.115287E+04  mag=     5.0020
   3 F= -.11529085E+04 E0= -.11529082E+04  d E =-.115291E+04  mag=     5.0042
   4 F= -.11529503E+04 E0= -.11529503E+04  d E =-.115295E+04  mag=     4.9992
   5 F= -.11529646E+04 E0= -.11529646E+04  d E =-.115296E+04  mag=     5.0003
   6 F= -.11529760E+04 E0= -.11529760E+04  d E =-.115298E+04  mag=     4.9970
   7 F= -.11529930E+04 E0= -.11529930E+04  d E =-.115299E+04  mag=     4.9986
   8 F= -.11529984E+04 E0= -.11529984E+04  d E =-.115300E+04  mag=     5.0010
   9 F= -.11530033E+04 E0= -.11530033E+04  d E =-.115300E+04  mag=     5.0006
  10 F= -.11530070E+04 E0= -.11530070E+04  d E =-.115301E+04  mag=     5.0005
  11 F= -.11530084E+04 E0= -.11530084E+04  d E =-.115301E+04  mag=     5.0010
  12 F= -.11530093E+04 E0= -.11530093E+04  d E =-.115301E+04  mag=     4.9998
  13 F= -.11530110E+04 E0= -.11530110E+04  d E =-.115301E+04  mag=     4.9997
  14 F= -.11530122E+04 E0= -.11530122E+04  d E =-.115301E+04  mag=     4.9993
  15 F= -.11530112E+04 E0= -.11530112E+04  d E =-.115301E+04  mag=     5.0006
  16 F= -.11530129E+04 E0= -.11530129E+04  d E =-.115301E+04  mag=     5.0002
  17 F= -.11530119E+04 E0= -.11530119E+04  d E =-.115301E+04  mag=     5.0003
   1 F= -.11530140E+04 E0= -.11530140E+04  d E =-.280873E-12  mag=     5.0000

       N       E                     dE             d eps       ncg     rms          rms(c)
...
DAV:   5    -0.115302157475E+04   -0.35557E-02   -0.96702E-02  1752   0.723E-01    0.534E-01
DAV:   6    -0.115301722156E+04    0.43532E-02   -0.16334E-02  1856   0.358E-01    0.266E-01
DAV:   7    -0.115301610218E+04    0.11194E-02   -0.37316E-03  1984   0.172E-01    0.180E-01
DAV:   8    -0.115301519813E+04    0.90405E-03   -0.33898E-04   952   0.148E-01    0.125E-01
DAV:   9    -0.115301398279E+04    0.12153E-02   -0.25718E-03  1912   0.292E-01    0.706E-02
DAV:  10    -0.115301399946E+04   -0.16672E-04   -0.17845E-03  1640   0.118E-01
   1 F= -.11530140E+04 E0= -.11530140E+04  d E =-.280873E-12  mag=     5.0000

  free  energy   TOTEN  =     -1153.01399946 eV
  energy  without entropy=    -1153.01399946  energy(sigma->0) =    -1153.01399946
```

It has 1 hole more than the nominal charges would give. It started from an earlier relaxed structure of charge −2, whose atoms had ended in other places. In 19 steps F fell by 0.27 eV, E0 ended at −1153.0140 eV, and the largest force ended at 0.076 eV/Å. The cell's moment is 5.00 μB, against 6.00 without the defect. The relaxation and the second sampling of k took 52 min of wall time on 16 CPU cores.

Its atoms are C 1 to 2, F 3 to 74, Na 75 to 82, Si 83 to 84, Mn 85 to 86, Se 87 to 88, Pt 89 to 92 and Pb 93 to 99. These are the relaxed atoms nearest to the defect, and any others that moved far, with the moments that VASP found in their spheres.

| Atom | From the defect (Å) | Offset x, y, z (Å) | Moved (Å) | Moment (μB) |
|---|---|---|---|---|
| Na75 | 0.40 | −0.40 0.01 0.01 | 3.39 | 0.00 |
| F18 | 2.32 | −0.71 −0.97 −1.98 | 0.29 | −0.18 |
| F36 | 2.33 | 0.10 1.85 −1.41 | 0.28 | 0.00 |
| F22 | 2.34 | −0.16 1.95 1.29 | 0.39 | 0.00 |
| F41 | 2.38 | 1.81 −0.61 −1.43 | 0.05 | −0.02 |
| F11 | 2.50 | 0.35 −0.47 2.43 | 0.23 | 0.00 |
| F10 | 2.57 | 0.01 −2.53 0.42 | 0.05 | 0.01 |
| F31 | 2.62 | −2.03 −1.22 1.11 | 0.25 | 0.01 |
| F4 | 2.99 | −2.45 1.53 0.74 | 0.29 | 0.00 |
| F71 | 3.06 | 2.69 −0.83 1.20 | 0.12 | 0.00 |
| F51 | 3.19 | 2.39 2.11 −0.16 | 0.12 | 0.00 |
| Si83 | 3.52 | −1.67 2.57 1.74 | 0.11 | 0.00 |
| Mn86 | 3.54 | −1.64 −2.97 1.00 | 0.07 | 2.91 |
| Se88 | 3.71 | 1.38 3.16 −1.35 | 0.11 | 0.00 |
| Pb99 | 4.27 | −1.48 −2.64 −3.01 | 0.15 | −0.26 |
| F20 | 4.31 | −3.29 −1.12 −2.54 | 0.30 | −0.07 |
| F6 | 4.65 | −0.80 3.58 2.85 | 0.53 | 0.00 |
| F19 | 5.10 | −3.15 3.25 2.35 | 0.41 | 0.00 |
| F52 | 6.35 | −1.00 −4.21 −4.66 | 0.31 | −0.14 |

Na75 has moved to within 0.40 Å of the emptied site, so the defect has ended as Na on the Pb site. Its own old place is the empty one.

VASP's levels round the last filled one were these, in eV.

```
 spin component 1
 k-point     1 :       0.2300    0.2700   -0.3750
  band No.  band energies     occupation
    374      -0.6548      1.00000
    375      -0.6225      1.00000
    376      -0.6002      1.00000
    377      -0.5806      1.00000
    378      -0.5678      1.00000
    379      -0.4879      1.00000
    380      -0.0248      0.00000
    381       1.6427      0.00000
    382       1.7268      0.00000
    383       1.8157      0.00000
    384       2.0566      0.00000
    385       2.4096      0.00000
 spin component 2
 k-point     1 :       0.2300    0.2700   -0.3750
  band No.  band energies     occupation
    369      -0.6373      1.00000
    370      -0.6142      1.00000
    371      -0.5949      1.00000
    372      -0.5769      1.00000
    373      -0.5212      1.00000
    374      -0.4886      1.00000
    375       2.3762      0.00000
    376       2.4179      0.00000
    377       2.5319      0.00000
    378       2.6662      0.00000
    379       2.7113      0.00000
    380       2.7684      0.00000
```

The mean potential at the atoms differs from the perfect cell's so that +0.279 eV is added to each, and the perfect cell's highest filled level, −0.242 eV, is taken away. The shares are from VASP's projections on the atoms.

| Spin | Band | Level (eV) | Filling | Atoms spanned | Largest shares |
|---|---|---|---|---|---|
| up | 379 | 0.03 | 1.00 | 4.2 | Pt92 46%, F11 9%, F37 8% |
| up | 380 | 0.50 | 0.00 | 6.7 | Pb99 30%, F18 17%, F52 13% |
| down | 374 | 0.03 | 1.00 | 5.4 | Pt92 40%, F11 7%, F37 7% |
| down | 375 | 2.90 | 0.00 | 6.1 | Pt89 31%, Pt91 22%, Pt90 9% |

VASP's potentials at the atoms were these, in eV.

```
       1 -62.2453       2 -61.9707       3 -83.0146       4 -81.7027       5 -82.8430
       6 -82.7128       7 -85.1731       8 -82.8525       9 -85.1380      10 -82.4270
      11 -82.4782      12 -82.9417      13 -83.0683      14 -84.0881      15 -83.2735
      16 -81.5764      17 -81.7023      18 -81.6592      19 -82.7043      20 -83.2881
      21 -83.2255      22 -82.3728      23 -82.5328      24 -82.3525      25 -82.2264
      26 -82.7263      27 -83.0454      28 -82.2517      29 -82.0046      30 -82.5730
      31 -82.2502      32 -84.7823      33 -82.5552      34 -85.1305      35 -82.6424
      36 -82.5880      37 -82.5134      38 -82.9278      39 -83.0813      40 -82.7442
      41 -82.4282      42 -82.9721      43 -84.9617      44 -82.7487      45 -84.9042
      46 -82.8099      47 -82.9431      48 -82.4641      49 -82.9061      50 -83.9161
      51 -82.9411      52 -82.2964      53 -81.6610      54 -81.5289      55 -82.7048
      56 -83.1780      57 -83.4138      58 -82.5969      59 -82.3712      60 -82.4428
      61 -82.1786      62 -82.7977      63 -82.6924      64 -82.1800      65 -82.2051
      66 -82.4339      67 -82.7551      68 -85.1733      69 -82.7548      70 -84.9366
      71 -82.5490      72 -82.9283      73 -82.4069      74 -82.8700      75 -50.8011
      76 -50.9518      77 -50.8617      78 -51.0046      79 -51.3646      80 -50.9349
      81 -50.8886      82 -50.8474      83 -91.5144      84 -91.8464      85 -81.8430
      86 -81.7028      87 -65.4970      88 -65.2792      89 -80.3725      90 -80.3817
      91 -80.3691      92 -80.1788      93-101.6986      94-101.7517      95-101.6693
      96-101.9192      97-101.5371      98-102.0422      99-101.9897
```

The point-charge model gives +0.195 eV for the images. Beyond 5.07 Å the 59 far atoms' potentials differ from the model's by +0.271 V, with a scatter of 0.168 V. So E_corr = 0.195 − (−1)(0.271) = +0.466 eV.

E_defect − E_perfect = −1153.0140 − (−1215.3589) = 62.345 eV.

With the second sampling of k the same atoms gave this.

```
   1 F= -.11529297E+04 E0= -.11529297E+04  d E =-.175864E-52  mag=     4.9999
```

There the difference is −1152.9297 − (−1215.2737) = 62.344 eV. The error bar is √(0.001² + 0.168² + 0.005²), which is rounded to 0.17 eV.

Against the pure elements, with E_F = 0, E_f = 62.345 + (0.466) + (−55.900) + (−1)(−0.234) = 7.14 ± 0.17 eV. It becomes 7.14 + (−4.56) = 2.58 eV when fixed by the rival phases. The first start shown for this charge has a formation energy lower by 0.077 eV, and that one counts.

##### Charge −1, another start

VASP printed this energy after each step of the relaxation, in eV, and then these last iterations.

```
   1 F= -.11505227E+04 E0= -.11505171E+04  d E =-.111735E-01  mag=     5.8177
   1 F= -.11514711E+04 E0= -.11514684E+04  d E =-.115147E+04  mag=     5.2279
   2 F= -.11515210E+04 E0= -.11515204E+04  d E =-.115152E+04  mag=     5.0105
   3 F= -.11520277E+04 E0= -.11520269E+04  d E =-.115203E+04  mag=     5.0000
   4 F= -.11522316E+04 E0= -.11522302E+04  d E =-.115223E+04  mag=     5.0000
   5 F= -.11523225E+04 E0= -.11523224E+04  d E =-.115232E+04  mag=     5.0000
   6 F= -.11523760E+04 E0= -.11523760E+04  d E =-.115238E+04  mag=     5.0000
   7 F= -.11524113E+04 E0= -.11524113E+04  d E =-.115241E+04  mag=     5.0000
   8 F= -.11524360E+04 E0= -.11524360E+04  d E =-.115244E+04  mag=     5.0000
   9 F= -.11524572E+04 E0= -.11524572E+04  d E =-.115246E+04  mag=     5.0000
  10 F= -.11524699E+04 E0= -.11524699E+04  d E =-.115247E+04  mag=     5.0000
  11 F= -.11524805E+04 E0= -.11524805E+04  d E =-.115248E+04  mag=     5.0000
  12 F= -.11524804E+04 E0= -.11524804E+04  d E =-.115248E+04  mag=     5.0000
  13 F= -.11524939E+04 E0= -.11524939E+04  d E =-.115249E+04  mag=     5.0000
  14 F= -.11524901E+04 E0= -.11524901E+04  d E =-.115249E+04  mag=     5.0000
  15 F= -.11525031E+04 E0= -.11525031E+04  d E =-.115250E+04  mag=     5.0000
  16 F= -.11525045E+04 E0= -.11525045E+04  d E =-.115250E+04  mag=     5.0000
  17 F= -.11525113E+04 E0= -.11525113E+04  d E =-.115251E+04  mag=     5.0000
  18 F= -.11525132E+04 E0= -.11525132E+04  d E =-.115251E+04  mag=     5.0000
  19 F= -.11525182E+04 E0= -.11525182E+04  d E =-.115252E+04  mag=     5.0000
  20 F= -.11523928E+04 E0= -.11523928E+04  d E =-.115239E+04  mag=     5.0000
  21 F= -.11525209E+04 E0= -.11525209E+04  d E =-.115252E+04  mag=     5.0000
  22 F= -.11524447E+04 E0= -.11524447E+04  d E =-.115244E+04  mag=     5.0000
  23 F= -.11525211E+04 E0= -.11525211E+04  d E =-.115252E+04  mag=     5.0000
  24 F= -.11524961E+04 E0= -.11524961E+04  d E =-.115250E+04  mag=     5.0000
  25 F= -.11525264E+04 E0= -.11525264E+04  d E =-.115253E+04  mag=     5.0000
  26 F= -.11525283E+04 E0= -.11525283E+04  d E =-.115253E+04  mag=     5.0000
  27 F= -.11525382E+04 E0= -.11525382E+04  d E =-.115254E+04  mag=     5.0000
  28 F= -.11525347E+04 E0= -.11525347E+04  d E =-.115253E+04  mag=     5.0000
  29 F= -.11525464E+04 E0= -.11525464E+04  d E =-.115255E+04  mag=     5.0000
  30 F= -.11525427E+04 E0= -.11525427E+04  d E =-.115254E+04  mag=     5.0000
  31 F= -.11525503E+04 E0= -.11525503E+04  d E =-.115255E+04  mag=     5.0000
  32 F= -.11525501E+04 E0= -.11525501E+04  d E =-.115255E+04  mag=     5.0000
  33 F= -.11525552E+04 E0= -.11525552E+04  d E =-.115256E+04  mag=     5.0000
  34 F= -.11524346E+04 E0= -.11524346E+04  d E =-.115243E+04  mag=     5.0000
  35 F= -.11525585E+04 E0= -.11525585E+04  d E =-.115256E+04  mag=     5.0000
  36 F= -.11525214E+04 E0= -.11525214E+04  d E =-.115252E+04  mag=     5.0000
  37 F= -.11525623E+04 E0= -.11525623E+04  d E =-.115256E+04  mag=     5.0000
  38 F= -.11525650E+04 E0= -.11525650E+04  d E =-.115256E+04  mag=     5.0000
  39 F= -.11525789E+04 E0= -.11525789E+04  d E =-.115258E+04  mag=     5.0000
  40 F= -.11525830E+04 E0= -.11525830E+04  d E =-.115258E+04  mag=     5.0000
  41 F= -.11525947E+04 E0= -.11525947E+04  d E =-.115259E+04  mag=     5.0000
  42 F= -.11525211E+04 E0= -.11525211E+04  d E =-.115252E+04  mag=     5.0000
  43 F= -.11525981E+04 E0= -.11525981E+04  d E =-.115260E+04  mag=     5.0000
  44 F= -.11525986E+04 E0= -.11525986E+04  d E =-.115260E+04  mag=     5.0000
  45 F= -.11525949E+04 E0= -.11525949E+04  d E =-.115259E+04  mag=     5.0000
  46 F= -.11526096E+04 E0= -.11526096E+04  d E =-.115261E+04  mag=     5.0000
  47 F= -.11526128E+04 E0= -.11526128E+04  d E =-.115261E+04  mag=     5.0000
  48 F= -.11526023E+04 E0= -.11526023E+04  d E =-.115260E+04  mag=     5.0000
  49 F= -.11526184E+04 E0= -.11526184E+04  d E =-.115262E+04  mag=     5.0000
  50 F= -.11525829E+04 E0= -.11525829E+04  d E =-.115258E+04  mag=     5.0000
  51 F= -.11526302E+04 E0= -.11526302E+04  d E =-.115263E+04  mag=     5.0000
  52 F= -.11526310E+04 E0= -.11526310E+04  d E =-.115263E+04  mag=     5.0000
  53 F= -.11526448E+04 E0= -.11526448E+04  d E =-.115264E+04  mag=     5.0000
  54 F= -.11526738E+04 E0= -.11526738E+04  d E =-.115267E+04  mag=     5.0000
  55 F= -.11527093E+04 E0= -.11527093E+04  d E =-.115271E+04  mag=     5.0000
  56 F= -.11527225E+04 E0= -.11527225E+04  d E =-.115272E+04  mag=     5.0000
  57 F= -.11527733E+04 E0= -.11527733E+04  d E =-.115277E+04  mag=     5.0000
   1 F= -.11527738E+04 E0= -.11527738E+04  d E =-.514338E-52  mag=     5.0000
   1 F= -.11527709E+04 E0= -.11527709E+04  d E =-.339156E-64  mag=     7.0001
   1 F= -.11528022E+04 E0= -.11528022E+04  d E =-.115280E+04  mag=     7.0000
   2 F= -.11528424E+04 E0= -.11528424E+04  d E =-.115284E+04  mag=     7.0000
   3 F= -.11528757E+04 E0= -.11528757E+04  d E =-.115288E+04  mag=     7.0000
   4 F= -.11529032E+04 E0= -.11529032E+04  d E =-.115290E+04  mag=     7.0000
   5 F= -.11529181E+04 E0= -.11529181E+04  d E =-.115292E+04  mag=     7.0000
   6 F= -.11529306E+04 E0= -.11529306E+04  d E =-.115293E+04  mag=     7.0000
   7 F= -.11529399E+04 E0= -.11529399E+04  d E =-.115294E+04  mag=     7.0000
   8 F= -.11529442E+04 E0= -.11529442E+04  d E =-.115294E+04  mag=     7.0000
   9 F= -.11529474E+04 E0= -.11529474E+04  d E =-.115295E+04  mag=     7.0000
  10 F= -.11529479E+04 E0= -.11529479E+04  d E =-.115295E+04  mag=     7.0000
  11 F= -.11529495E+04 E0= -.11529495E+04  d E =-.115295E+04  mag=     7.0000
  12 F= -.11529515E+04 E0= -.11529515E+04  d E =-.115295E+04  mag=     7.0000
  13 F= -.11529502E+04 E0= -.11529502E+04  d E =-.115295E+04  mag=     7.0000
  14 F= -.11529547E+04 E0= -.11529547E+04  d E =-.115295E+04  mag=     7.0000
  15 F= -.11529531E+04 E0= -.11529531E+04  d E =-.115295E+04  mag=     7.0000
  16 F= -.11529561E+04 E0= -.11529561E+04  d E =-.115296E+04  mag=     7.0000
  17 F= -.11529561E+04 E0= -.11529561E+04  d E =-.115296E+04  mag=     7.0000
  18 F= -.11529571E+04 E0= -.11529571E+04  d E =-.115296E+04  mag=     7.0000
   1 F= -.11529559E+04 E0= -.11529559E+04  d E =-.467787E-56  mag=     7.0000

       N       E                     dE             d eps       ncg     rms          rms(c)
...
DAV:   6    -0.115296531744E+04    0.73137E-02   -0.21324E-02  2040   0.388E-01    0.546E-01
DAV:   7    -0.115295958517E+04    0.57323E-02   -0.13920E-02  1680   0.337E-01    0.267E-01
DAV:   8    -0.115295846162E+04    0.11236E-02   -0.40888E-03  2216   0.191E-01    0.179E-01
DAV:   9    -0.115295670568E+04    0.17559E-02   -0.22617E-03  1848   0.278E-01    0.963E-02
DAV:  10    -0.115295592842E+04    0.77726E-03   -0.22028E-03  1712   0.215E-01    0.753E-02
DAV:  11    -0.115295592023E+04    0.81815E-05   -0.10602E-03  1384   0.102E-01
   1 F= -.11529559E+04 E0= -.11529559E+04  d E =-.467787E-56  mag=     7.0000

  free  energy   TOTEN  =     -1152.95592023 eV
  energy  without entropy=    -1152.95592023  energy(sigma->0) =    -1152.95592023
```

It has 1 hole more than the nominal charges would give. It started from the perfect crystal's positions, with the bonds round one or two ions bent to hold the extra charge, slightly shaken. In 79 steps F fell by 2.43 eV, E0 ended at −1152.9559 eV, and the largest force ended at 0.160 eV/Å. The cell's moment is 7.00 μB, against 6.00 without the defect. The last 20 of those steps, a run of their own, and the second sampling of k took 19 min of wall time on 16 CPU cores.

Its atoms are C 1 to 2, F 3 to 74, Na 75 to 82, Si 83 to 84, Mn 85 to 86, Se 87 to 88, Pt 89 to 92 and Pb 93 to 99. These are the relaxed atoms nearest to the defect, and any others that moved far, with the moments that VASP found in their spheres.

| Atom | From the defect (Å) | Offset x, y, z (Å) | Moved (Å) | Moment (μB) |
|---|---|---|---|---|
| Na75 | 1.41 | −1.29 0.37 −0.44 | 2.45 | 0.00 |
| F22 | 2.21 | −0.46 1.85 1.13 | 0.66 | 0.00 |
| F18 | 2.38 | −0.65 −1.00 −2.05 | 0.35 | 0.18 |
| F41 | 2.45 | 1.86 −0.69 −1.44 | 0.11 | 0.02 |
| F36 | 2.46 | 0.00 1.94 −1.52 | 0.19 | 0.00 |
| F31 | 2.55 | −1.99 −1.17 1.07 | 0.23 | 0.01 |
| F10 | 2.60 | 0.04 −2.56 0.43 | 0.06 | 0.02 |
| F11 | 2.72 | 0.46 −0.20 2.67 | 0.18 | 0.00 |
| F51 | 3.05 | 2.25 2.06 −0.10 | 0.10 | 0.00 |
| F71 | 3.12 | 2.74 −0.74 1.30 | 0.21 | 0.00 |
| F4 | 3.45 | −2.84 1.77 0.85 | 0.76 | 0.00 |
| Mn86 | 3.49 | −1.61 −2.94 0.98 | 0.09 | 2.92 |
| Na82 | 3.64 | 1.53 2.55 2.10 | 0.48 | 0.00 |
| Si83 | 3.66 | −1.78 2.67 1.76 | 0.09 | 0.00 |
| Pb99 | 4.33 | −1.45 −2.69 −3.07 | 0.16 | 0.26 |
| F6 | 4.52 | −0.65 3.52 2.76 | 0.69 | 0.00 |
| F19 | 5.31 | −3.09 3.50 2.53 | 0.71 | 0.00 |
| Na78 | 6.14 | −5.24 2.59 1.90 | 0.40 | 0.00 |
| F52 | 6.40 | −1.00 −4.25 −4.68 | 0.31 | 0.16 |

VASP's levels round the last filled one were these, in eV.

```
 spin component 1
 k-point     1 :       0.2300    0.2700   -0.3750
  band No.  band energies     occupation
    375      -0.5923      1.00000
    376      -0.5635      1.00000
    377      -0.5201      1.00000
    378      -0.5058      1.00000
    379      -0.4772      1.00000
    380      -0.4493      1.00000
    381       1.6560      0.00000
    382       1.7747      0.00000
    383       1.8177      0.00000
    384       2.0615      0.00000
    385       2.4153      0.00000
    386       2.5035      0.00000
 spin component 2
 k-point     1 :       0.2300    0.2700   -0.3750
  band No.  band energies     occupation
    368      -0.5971      1.00000
    369      -0.5814      1.00000
    370      -0.5606      1.00000
    371      -0.5154      1.00000
    372      -0.4784      1.00000
    373      -0.4555      1.00000
    374       0.0157      0.00000
    375       2.4182      0.00000
    376       2.5111      0.00000
    377       2.5583      0.00000
    378       2.6619      0.00000
    379       2.7570      0.00000
```

The mean potential at the atoms differs from the perfect cell's so that +0.278 eV is added to each, and the perfect cell's highest filled level, −0.242 eV, is taken away. The shares are from VASP's projections on the atoms.

| Spin | Band | Level (eV) | Filling | Atoms spanned | Largest shares |
|---|---|---|---|---|---|
| up | 380 | 0.07 | 1.00 | 7.2 | Pt92 34%, Pt91 9%, F11 6% |
| up | 381 | 2.18 | 0.00 | 2.2 | Mn85 66%, F8 11%, F46 10% |
| down | 373 | 0.06 | 1.00 | 4.8 | Pt92 43%, F11 8%, Pt89 7% |
| down | 374 | 0.54 | 0.00 | 6.5 | Pb99 30%, F18 18%, F52 15% |

VASP's potentials at the atoms were these, in eV.

```
       1 -62.2353       2 -62.1902       3 -82.9877       4 -82.1366       5 -82.8002
       6 -82.8651       7 -85.1474       8 -82.7958       9 -85.1217      10 -82.2577
      11 -82.3443      12 -82.8699      13 -83.0612      14 -83.9880      15 -83.1308
      16 -81.5112      17 -81.7494      18 -81.6862      19 -82.8459      20 -83.2490
      21 -83.1795      22 -82.4612      23 -82.4700      24 -82.5304      25 -82.1233
      26 -82.6899      27 -83.0623      28 -82.1352      29 -82.0786      30 -82.5979
      31 -82.2775      32 -85.1130      33 -82.5631      34 -85.1239      35 -82.6632
      36 -82.5211      37 -82.4699      38 -82.9433      39 -82.9038      40 -82.6859
      41 -82.2740      42 -82.8865      43 -85.1666      44 -82.6897      45 -85.0917
      46 -82.7726      47 -82.9897      48 -82.5969      49 -82.8505      50 -83.9449
      51 -82.9870      52 -82.2318      53 -81.6202      54 -81.5772      55 -82.6194
      56 -83.1816      57 -83.3856      58 -82.5345      59 -82.3421      60 -82.4278
      61 -82.1583      62 -82.7145      63 -82.6400      64 -82.1607      65 -82.1850
      66 -82.5913      67 -82.6970      68 -85.1722      69 -82.7076      70 -85.0905
      71 -82.4224      72 -82.9094      73 -82.4520      74 -82.8533      75 -50.9347
      76 -50.9074      77 -50.7589      78 -51.0500      79 -51.3426      80 -50.9040
      81 -50.8675      82 -51.0664      83 -91.6793      84 -91.8033      85 -81.8214
      86 -81.6496      87 -65.4292      88 -65.3075      89 -80.3404      90 -80.3965
      91 -80.2736      92 -80.1250      93-101.6701      94-101.7087      95-101.6377
      96-101.8663      97-101.5394      98-101.9946      99-101.9956
```

The point-charge model gives +0.195 eV for the images. Beyond 5.07 Å the 59 far atoms' potentials differ from the model's by +0.253 V, with a scatter of 0.167 V. So E_corr = 0.195 − (−1)(0.253) = +0.448 eV.

E_defect − E_perfect = −1152.9559 − (−1215.3589) = 62.403 eV.

With the second sampling of k the same atoms gave this.

```
   1 F= -.11528759E+04 E0= -.11528759E+04  d E =-.286222E-12  mag=     7.0000
```

There the difference is −1152.8759 − (−1215.2737) = 62.398 eV. The error bar is √(0.005² + 0.167² + 0.003²), which is rounded to 0.17 eV.

Against the pure elements, with E_F = 0, E_f = 62.403 + (0.448) + (−55.900) + (−1)(−0.234) = 7.18 ± 0.17 eV. It becomes 7.18 + (−4.56) = 2.62 eV when fixed by the rival phases. The first start shown for this charge has a formation energy lower by 0.117 eV, and that one counts.

##### Charge −2, from the atoms of charge −1

VASP printed this energy after each step of the relaxation, in eV, and then these last iterations.

```
   1 F= -.11524724E+04 E0= -.11524724E+04  d E =-.193034E-22  mag=     5.9965
   1 F= -.11529708E+04 E0= -.11529708E+04  d E =-.115297E+04  mag=     5.9994
   2 F= -.11530864E+04 E0= -.11530864E+04  d E =-.115309E+04  mag=     5.9999
   3 F= -.11531365E+04 E0= -.11531365E+04  d E =-.115314E+04  mag=     6.0003
   4 F= -.11531711E+04 E0= -.11531711E+04  d E =-.115317E+04  mag=     6.0000
   5 F= -.11531855E+04 E0= -.11531855E+04  d E =-.115319E+04  mag=     6.0000
   6 F= -.11531925E+04 E0= -.11531925E+04  d E =-.115319E+04  mag=     6.0001
   7 F= -.11531989E+04 E0= -.11531989E+04  d E =-.115320E+04  mag=     6.0002
   8 F= -.11532027E+04 E0= -.11532027E+04  d E =-.115320E+04  mag=     6.0000
   9 F= -.11532061E+04 E0= -.11532061E+04  d E =-.115321E+04  mag=     5.9999
  10 F= -.11532100E+04 E0= -.11532100E+04  d E =-.115321E+04  mag=     6.0000
  11 F= -.11532127E+04 E0= -.11532127E+04  d E =-.115321E+04  mag=     5.9998
  12 F= -.11532158E+04 E0= -.11532158E+04  d E =-.115322E+04  mag=     5.9999
  13 F= -.11532185E+04 E0= -.11532185E+04  d E =-.115322E+04  mag=     6.0001
  14 F= -.11532203E+04 E0= -.11532203E+04  d E =-.115322E+04  mag=     6.0002
  15 F= -.11532239E+04 E0= -.11532239E+04  d E =-.115322E+04  mag=     6.0000
  16 F= -.11532302E+04 E0= -.11532302E+04  d E =-.115323E+04  mag=     5.9999
  17 F= -.11532355E+04 E0= -.11532355E+04  d E =-.115324E+04  mag=     6.0001
  18 F= -.11532369E+04 E0= -.11532369E+04  d E =-.115324E+04  mag=     6.0000
  19 F= -.11532430E+04 E0= -.11532430E+04  d E =-.115324E+04  mag=     6.0000
  20 F= -.11532453E+04 E0= -.11532453E+04  d E =-.115325E+04  mag=     5.9999
  21 F= -.11532567E+04 E0= -.11532567E+04  d E =-.115326E+04  mag=     5.9999
  22 F= -.11532579E+04 E0= -.11532579E+04  d E =-.115326E+04  mag=     5.9999
  23 F= -.11532694E+04 E0= -.11532694E+04  d E =-.115327E+04  mag=     6.0000
  24 F= -.11532771E+04 E0= -.11532771E+04  d E =-.115328E+04  mag=     6.0000
  25 F= -.11532862E+04 E0= -.11532862E+04  d E =-.115329E+04  mag=     6.0000
  26 F= -.11532874E+04 E0= -.11532874E+04  d E =-.115329E+04  mag=     6.0000
  27 F= -.11532908E+04 E0= -.11532908E+04  d E =-.115329E+04  mag=     6.0000
  28 F= -.11532952E+04 E0= -.11532952E+04  d E =-.115330E+04  mag=     6.0000
  29 F= -.11532981E+04 E0= -.11532981E+04  d E =-.115330E+04  mag=     6.0000
  30 F= -.11532998E+04 E0= -.11532998E+04  d E =-.115330E+04  mag=     6.0000
   1 F= -.11533014E+04 E0= -.11533014E+04  d E =-.261147E-12  mag=     6.0000

       N       E                     dE             d eps       ncg     rms          rms(c)
...
DAV:   5    -0.115330745811E+04   -0.61093E-02   -0.85870E-02  1664   0.698E-01    0.480E-01
DAV:   6    -0.115330397762E+04    0.34805E-02   -0.19194E-02  1696   0.395E-01    0.219E-01
DAV:   7    -0.115330369667E+04    0.28095E-03   -0.32294E-03  1792   0.145E-01    0.184E-01
DAV:   8    -0.115330291193E+04    0.78474E-03   -0.46149E-04  1024   0.117E-01    0.134E-01
DAV:   9    -0.115330145909E+04    0.14528E-02   -0.21720E-03  1736   0.275E-01    0.649E-02
DAV:  10    -0.115330140910E+04    0.49996E-04   -0.16956E-03  1624   0.114E-01
   1 F= -.11533014E+04 E0= -.11533014E+04  d E =-.261147E-12  mag=     6.0000

  free  energy   TOTEN  =     -1153.30140910 eV
  energy  without entropy=    -1153.30140910  energy(sigma->0) =    -1153.30140910
```

At this charge every ion could keep its nominal one. It started from an earlier relaxed structure of charge −1, whose atoms had ended in other places. In 32 steps F fell by 0.83 eV, E0 ended at −1153.3014 eV, and the largest force ended at 0.098 eV/Å. The cell's moment is 6.00 μB, against 6.00 without the defect. The relaxation and the second sampling of k took 79 min of wall time on 16 CPU cores.

Its atoms are C 1 to 2, F 3 to 74, Na 75 to 82, Si 83 to 84, Mn 85 to 86, Se 87 to 88, Pt 89 to 92 and Pb 93 to 99. These are the relaxed atoms nearest to the defect, and any others that moved far, with the moments that VASP found in their spheres.

| Atom | From the defect (Å) | Offset x, y, z (Å) | Moved (Å) | Moment (μB) |
|---|---|---|---|---|
| Na75 | 0.45 | −0.45 0.03 −0.03 | 3.34 | 0.00 |
| F18 | 2.28 | −0.82 −0.79 −1.97 | 0.13 | 0.00 |
| F22 | 2.35 | −0.14 1.94 1.31 | 0.36 | 0.00 |
| F41 | 2.36 | 1.81 −0.59 −1.40 | 0.06 | 0.00 |
| F36 | 2.37 | 0.05 1.93 −1.37 | 0.17 | 0.00 |
| F10 | 2.52 | 0.01 −2.48 0.47 | 0.12 | 0.01 |
| F11 | 2.59 | 0.37 −0.43 2.52 | 0.11 | 0.00 |
| F31 | 2.64 | −2.03 −1.18 1.20 | 0.36 | 0.01 |
| F4 | 2.98 | −2.44 1.56 0.73 | 0.30 | 0.00 |
| F71 | 3.04 | 2.66 −0.87 1.20 | 0.08 | 0.00 |
| F51 | 3.17 | 2.36 2.11 −0.15 | 0.11 | 0.00 |
| Mn86 | 3.52 | −1.64 −2.93 1.07 | 0.15 | 2.92 |
| Si83 | 3.52 | −1.65 2.57 1.75 | 0.11 | 0.00 |
| Se88 | 3.72 | 1.37 3.19 −1.34 | 0.09 | 0.00 |
| F6 | 4.65 | −0.78 3.56 2.88 | 0.54 | 0.00 |
| F19 | 5.10 | −3.13 3.27 2.36 | 0.45 | 0.00 |

Na75 has moved to within 0.45 Å of the emptied site, so the defect has ended as Na on the Pb site. Its own old place is the empty one.

VASP's levels round the last filled one were these, in eV.

```
 spin component 1
 k-point     1 :       0.2300    0.2700   -0.3750
  band No.  band energies     occupation
    375      -0.6103      1.00000
    376      -0.5917      1.00000
    377      -0.5587      1.00000
    378      -0.5240      1.00000
    379      -0.5196      1.00000
    380      -0.3943      1.00000
    381       1.5919      0.00000
    382       1.7565      0.00000
    383       1.9038      0.00000
    384       2.1457      0.00000
    385       2.4969      0.00000
    386       2.5794      0.00000
 spin component 2
 k-point     1 :       0.2300    0.2700   -0.3750
  band No.  band energies     occupation
    369      -0.6127      1.00000
    370      -0.5939      1.00000
    371      -0.5603      1.00000
    372      -0.5257      1.00000
    373      -0.5223      1.00000
    374      -0.3978      1.00000
    375       2.4759      0.00000
    376       2.5612      0.00000
    377       2.6223      0.00000
    378       2.6603      0.00000
    379       2.7371      0.00000
    380       2.7557      0.00000
```

The mean potential at the atoms differs from the perfect cell's so that +0.245 eV is added to each, and the perfect cell's highest filled level, −0.242 eV, is taken away. The shares are from VASP's projections on the atoms.

| Spin | Band | Level (eV) | Filling | Atoms spanned | Largest shares |
|---|---|---|---|---|---|
| up | 380 | 0.09 | 1.00 | 12.4 | Pb99 15%, F18 13%, Pt90 12% |
| up | 381 | 2.08 | 0.00 | 2.2 | Mn85 66%, F8 11%, F46 10% |
| down | 374 | 0.09 | 1.00 | 12.3 | Pb99 15%, F18 13%, Pt90 12% |
| down | 375 | 2.96 | 0.00 | 3.6 | Pt89 49%, Pt90 11%, F20 9% |

VASP's potentials at the atoms were these, in eV.

```
       1 -62.3473       2 -62.0523       3 -83.0418       4 -81.8230       5 -82.8697
       6 -82.8020       7 -85.2720       8 -82.8993       9 -85.2008      10 -82.3551
      11 -82.5356      12 -82.9971      13 -83.0454      14 -83.9796      15 -83.1621
      16 -81.5762      17 -81.5502      18 -80.4224      19 -82.8016      20 -82.8085
      21 -83.1568      22 -82.4585      23 -82.6282      24 -82.4321      25 -82.2241
      26 -82.8054      27 -82.6609      28 -82.2402      29 -82.1221      30 -82.6119
      31 -82.1747      32 -84.8229      33 -82.6472      34 -85.2414      35 -82.5072
      36 -82.7031      37 -82.5638      38 -83.0184      39 -82.9611      40 -82.8082
      41 -82.2748      42 -82.9463      43 -85.0425      44 -82.6369      45 -84.9710
      46 -82.8253      47 -82.9754      48 -82.5161      49 -82.9804      50 -83.9919
      51 -83.0225      52 -81.4543      53 -81.5361      54 -81.4970      55 -82.6648
      56 -83.0572      57 -83.0294      58 -82.6668      59 -82.3034      60 -82.4923
      61 -82.2132      62 -82.5163      63 -82.8089      64 -82.2380      65 -82.2751
      66 -82.5336      67 -82.8228      68 -85.2773      69 -82.4568      70 -85.0300
      71 -82.6831      72 -82.7142      73 -82.4055      74 -82.8618      75 -50.6264
      76 -50.9336      77 -50.9591      78 -50.9876      79 -51.3947      80 -51.0722
      81 -51.0717      82 -50.9747      83 -91.6281      84 -91.8825      85 -81.9072
      86 -81.5572      87 -65.4306      88 -65.3618      89 -80.2577      90 -80.2616
      91 -80.2066      92 -80.2638      93-101.7925      94-101.8184      95-101.6811
      96-101.7822      97-101.4896      98-101.8400      99-101.0456
```

The point-charge model gives +0.781 eV for the images. Beyond 5.07 Å the 59 far atoms' potentials differ from the model's by +0.189 V, with a scatter of 0.145 V. So E_corr = 0.781 − (−2)(0.189) = +1.159 eV.

E_defect − E_perfect = −1153.3014 − (−1215.3589) = 62.057 eV.

With the second sampling of k the same atoms gave this.

```
   1 F= -.11532168E+04 E0= -.11532168E+04  d E =-.699895E-11  mag=     6.0000
```

There the difference is −1153.2168 − (−1215.2737) = 62.057 eV. The error bar is √(0.001² + 0.290² + 0.006²), which is rounded to 0.29 eV.

Against the pure elements, with E_F = 0, E_f = 62.057 + (1.159) + (−55.900) + (−2)(−0.234) = 7.78 ± 0.29 eV. It becomes 7.78 + (−4.56) = 3.22 eV when fixed by the rival phases.

Another start ended at nearly the same energy, in 79 min of wall time on 16 CPU cores.

```
1 F= -.11533080E+04 E0= -.11533080E+04  d E =-.406312E-15  mag=     6.0000
```

##### Its transition levels

Its lowest states cross where E_F = (7.78 − (6.29))/2 = 0.75 eV, from 0 to −2.

#### The Pb interstitial, from void 4

##### Charge +2

VASP printed this energy after each step of the relaxation, in eV, and then these last iterations.

```
   1 F= -.12762662E+04 E0= -.12762662E+04  d E =-.446543E-31  mag=     5.9999
   1 F= -.12765235E+04 E0= -.12765235E+04  d E =-.127652E+04  mag=     6.0000
   2 F= -.12768052E+04 E0= -.12768052E+04  d E =-.127681E+04  mag=     6.0000
   3 F= -.12768595E+04 E0= -.12768595E+04  d E =-.127686E+04  mag=     6.0000
   4 F= -.12769080E+04 E0= -.12769080E+04  d E =-.127691E+04  mag=     6.0000
   5 F= -.12769388E+04 E0= -.12769388E+04  d E =-.127694E+04  mag=     6.0000
   6 F= -.12769685E+04 E0= -.12769685E+04  d E =-.127697E+04  mag=     6.0000
   7 F= -.12769888E+04 E0= -.12769888E+04  d E =-.127699E+04  mag=     6.0000
   8 F= -.12770032E+04 E0= -.12770032E+04  d E =-.127700E+04  mag=     6.0000
   9 F= -.12770151E+04 E0= -.12770151E+04  d E =-.127702E+04  mag=     6.0000
  10 F= -.12770231E+04 E0= -.12770231E+04  d E =-.127702E+04  mag=     6.0000
  11 F= -.12770285E+04 E0= -.12770285E+04  d E =-.127703E+04  mag=     6.0000
  12 F= -.12770330E+04 E0= -.12770330E+04  d E =-.127703E+04  mag=     6.0000
  13 F= -.12770363E+04 E0= -.12770363E+04  d E =-.127704E+04  mag=     6.0000
  14 F= -.12770396E+04 E0= -.12770396E+04  d E =-.127704E+04  mag=     6.0000
  15 F= -.12770397E+04 E0= -.12770397E+04  d E =-.127704E+04  mag=     6.0000
  16 F= -.12770439E+04 E0= -.12770439E+04  d E =-.127704E+04  mag=     6.0000
  17 F= -.12770455E+04 E0= -.12770455E+04  d E =-.127705E+04  mag=     6.0000
  18 F= -.12770340E+04 E0= -.12770340E+04  d E =-.127703E+04  mag=     6.0000
  19 F= -.12770482E+04 E0= -.12770482E+04  d E =-.127705E+04  mag=     6.0000
  20 F= -.12770476E+04 E0= -.12770476E+04  d E =-.127705E+04  mag=     6.0000
  21 F= -.12770496E+04 E0= -.12770496E+04  d E =-.127705E+04  mag=     6.0000
   1 F= -.12770507E+04 E0= -.12770507E+04  d E =-.102801E-61  mag=     6.0000

       N       E                     dE             d eps       ncg     rms          rms(c)
...
DAV:   6    -0.127705601327E+04    0.13887E-02   -0.73807E-03  2016   0.197E-01    0.412E-01
DAV:   7    -0.127705339380E+04    0.26195E-02   -0.38967E-03  1672   0.209E-01    0.250E-01
DAV:   8    -0.127705240835E+04    0.98545E-03   -0.27437E-03  2024   0.166E-01    0.136E-01
DAV:   9    -0.127705120523E+04    0.12031E-02   -0.82631E-04  1232   0.224E-01    0.663E-02
DAV:  10    -0.127705065693E+04    0.54830E-03   -0.23424E-03  1856   0.211E-01    0.679E-02
DAV:  11    -0.127705069019E+04   -0.33253E-04   -0.11934E-03  1424   0.891E-02
   1 F= -.12770507E+04 E0= -.12770507E+04  d E =-.102801E-61  mag=     6.0000

  free  energy   TOTEN  =     -1277.05069019 eV
  energy  without entropy=    -1277.05069019  energy(sigma->0) =    -1277.05069019
```

At this charge every ion could keep its nominal one. It started from PET-MAD's structure, slightly shaken. In 23 steps F fell by 0.78 eV, E0 ended at −1277.0507 eV, and the largest force ended at 0.111 eV/Å. The cell's moment is 6.00 μB, against 6.00 without the defect. The relaxation and the second sampling of k took 108 min of wall time on 16 CPU cores.

Its atoms are C 1 to 2, F 3 to 74, Na 75 to 82, Si 83 to 84, Mn 85 to 86, Se 87 to 88, Pt 89 to 92 and Pb 93 to 101. These are the relaxed atoms nearest to the defect, and any others that moved far, with the moments that VASP found in their spheres.

| Atom | From the defect (Å) | Offset x, y, z (Å) | Moved (Å) | Moment (μB) |
|---|---|---|---|---|
| Pb101 (the defect's) | 0.00 | 0.00 0.00 0.00 |  | 0.00 |
| F16 | 2.34 | 1.13 −0.81 1.88 | 0.56 | 0.00 |
| F53 | 2.39 | −1.60 −1.53 0.89 | 0.26 | 0.00 |
| F69 | 2.54 | −1.74 1.67 −0.80 | 0.69 | 0.00 |
| F37 | 2.58 | 1.31 1.75 −1.37 | 1.31 | 0.00 |
| F19 | 2.58 | 0.20 −2.34 −1.07 | 0.13 | 0.00 |
| F6 | 2.62 | 2.22 −1.31 −0.43 | 0.50 | 0.00 |
| F63 | 2.69 | 0.93 2.14 1.34 | 0.96 | 0.00 |
| F59 | 2.71 | −1.85 −0.67 −1.86 | 0.28 | 0.01 |
| F39 | 3.19 | −1.95 1.62 1.93 | 0.44 | 0.00 |
| F10 | 3.46 | −0.73 1.24 −3.14 | 0.49 | 0.01 |
| Pb95 | 3.50 | 0.07 −2.96 1.86 | 0.69 | 0.00 |
| Mn86 | 3.51 | −2.38 0.99 −2.39 | 0.31 | 2.90 |
| Si83 | 3.55 | 1.86 −2.65 −1.45 | 0.14 | 0.00 |
| F29 | 3.64 | 1.74 −1.62 −2.75 | 0.31 | 0.00 |
| Na77 | 3.83 | 2.07 0.52 −3.19 | 0.75 | 0.00 |
| F11 | 4.05 | 0.04 4.03 −0.45 | 0.53 | 0.00 |
| Na76 | 4.05 | −1.98 3.50 0.53 | 0.31 | 0.00 |
| F24 | 4.09 | 1.85 −3.64 −0.04 | 0.37 | 0.00 |
| Pb93 | 4.18 | 4.06 −0.06 0.97 | 0.34 | 0.00 |
| Pb97 | 4.23 | −4.13 0.06 0.93 | 0.30 | 0.00 |
| F31 | 4.82 | −2.81 2.69 −2.86 | 0.66 | 0.01 |
| F62 | 4.99 | −3.03 0.39 −3.94 | 0.40 | 0.01 |
| F28 | 5.05 | −2.11 0.74 4.53 | 0.68 | 0.00 |

These pairs are much closer than any of their kind in the perfect crystal: Pb–Pb at 3.50 Å.

VASP's levels round the last filled one were these, in eV.

```
 spin component 1
 k-point     1 :       0.2300    0.2700   -0.3750
  band No.  band energies     occupation
    387      -0.1432      1.00000
    388      -0.0919      1.00000
    389      -0.0636      1.00000
    390       0.0211      1.00000
    391       0.0559      1.00000
    392       0.1603      1.00000
    393       2.1412      0.00000
    394       2.1643      0.00000
    395       2.2227      0.00000
    396       2.4491      0.00000
    397       2.7520      0.00000
    398       3.0299      0.00000
 spin component 2
 k-point     1 :       0.2300    0.2700   -0.3750
  band No.  band energies     occupation
    381      -0.1457      1.00000
    382      -0.0977      1.00000
    383      -0.0718      1.00000
    384       0.0120      1.00000
    385       0.0545      1.00000
    386       0.1578      1.00000
    387       2.7333      0.00000
    388       3.0055      0.00000
    389       3.0636      0.00000
    390       3.0876      0.00000
    391       3.1417      0.00000
    392       3.1594      0.00000
```

The mean potential at the atoms differs from the perfect cell's so that −0.260 eV is added to each, and the perfect cell's highest filled level, −0.242 eV, is taken away. The shares are from VASP's projections on the atoms.

| Spin | Band | Level (eV) | Filling | Atoms spanned | Largest shares |
|---|---|---|---|---|---|
| up | 392 | 0.14 | 1.00 | 2.9 | Pt89 54%, F64 15%, F61 15% |
| up | 393 | 2.12 | 0.00 | 2.2 | Mn86 65%, F62 10%, F69 8% |
| down | 386 | 0.14 | 1.00 | 2.9 | Pt89 55%, F64 15%, F61 15% |
| down | 387 | 2.72 | 0.00 | 2.6 | Pt91 60%, F39 11%, F41 10% |

VASP's potentials at the atoms were these, in eV.

```
       1 -61.3692       2 -61.5172       3 -82.6291       4 -82.1474       5 -82.3817
       6 -82.3052       7 -84.3545       8 -82.2120       9 -84.2138      10 -82.2426
      11 -82.2493      12 -82.0741      13 -82.4103      14 -83.2659      15 -82.0579
      16 -81.1372      17 -81.1599      18 -80.8732      19 -82.3588      20 -82.3435
      21 -82.4411      22 -81.9729      23 -81.8069      24 -82.1372      25 -82.0974
      26 -82.3954      27 -82.2142      28 -82.0974      29 -81.6572      30 -82.3354
      31 -82.3938      32 -84.4756      33 -82.2572      34 -84.3041      35 -82.1414
      36 -82.1814      37 -82.4495      38 -82.4129      39 -82.6208      40 -82.0164
      41 -82.6854      42 -82.3097      43 -84.4549      44 -82.3010      45 -84.4866
      46 -82.1403      47 -82.2291      48 -82.4079      49 -82.2392      50 -83.4576
      51 -82.4023      52 -81.1097      53 -81.2605      54 -80.9269      55 -81.9437
      56 -82.6045      57 -82.6478      58 -81.9800      59 -82.3968      60 -81.6854
      61 -81.4373      62 -82.4081      63 -82.5479      64 -81.4353      65 -81.3961
      66 -82.0045      67 -81.9925      68 -84.3784      69 -82.4871      70 -84.3915
      71 -82.1524      72 -81.9110      73 -82.2461      74 -82.4535      75 -50.4568
      76 -50.5716      77 -50.6932      78 -50.1884      79 -50.7446      80 -50.0234
      81 -50.1045      82 -50.1267      83 -91.2473      84 -91.0049      85 -81.2285
      86 -81.4498      87 -64.5935      88 -64.7704      89 -79.6008      90 -79.7581
      91 -79.9363      92 -79.7778      93-101.2906      94-100.9254      95-101.2999
      96-101.0216      97-101.1644      98-100.5931      99-101.1200     100-100.8388
     101-101.1043
```

The point-charge model gives +0.781 eV for the images. Beyond 5.07 Å the 60 far atoms' potentials differ from the model's by −0.185 V, with a scatter of 0.147 V. So E_corr = 0.781 − (+2)(−0.185) = +1.150 eV.

E_defect − E_perfect = −1277.0507 − (−1215.3589) = −61.692 eV.

With the second sampling of k the same atoms gave this.

```
   1 F= -.12769697E+04 E0= -.12769697E+04  d E =-.185153E-53  mag=     6.0002
```

There the difference is −1276.9697 − (−1215.2737) = −61.696 eV. The error bar is √(0.004² + 0.294² + 0.003²), which is rounded to 0.30 eV.

Against the pure elements, with E_F = 0, E_f = −61.692 + (1.150) − (−55.900) + (+2)(−0.234) = −5.11 ± 0.30 eV. It becomes −5.11 − (−4.56) = −0.55 eV when fixed by the rival phases.

##### Charge +1

VASP printed this energy after each step of the relaxation, in eV, and then these last iterations.

```
   1 F= -.12741101E+04 E0= -.12741052E+04  d E =-.982888E-02  mag=     7.0000
   1 F= -.12748912E+04 E0= -.12748907E+04  d E =-.127489E+04  mag=     7.0000
   2 F= -.12751715E+04 E0= -.12751715E+04  d E =-.127517E+04  mag=     7.0000
   3 F= -.12752959E+04 E0= -.12752959E+04  d E =-.127530E+04  mag=     7.0000
   4 F= -.12754954E+04 E0= -.12754954E+04  d E =-.127550E+04  mag=     7.0000
   5 F= -.12755133E+04 E0= -.12755133E+04  d E =-.127551E+04  mag=     7.0000
   6 F= -.12755495E+04 E0= -.12755495E+04  d E =-.127555E+04  mag=     7.0000
   7 F= -.12755673E+04 E0= -.12755673E+04  d E =-.127557E+04  mag=     7.0000
   8 F= -.12755776E+04 E0= -.12755776E+04  d E =-.127558E+04  mag=     7.0000
   9 F= -.12755566E+04 E0= -.12755566E+04  d E =-.127556E+04  mag=     7.0000
  10 F= -.12755884E+04 E0= -.12755884E+04  d E =-.127559E+04  mag=     7.0000
  11 F= -.12755962E+04 E0= -.12755962E+04  d E =-.127560E+04  mag=     7.0000
  12 F= -.12756043E+04 E0= -.12756043E+04  d E =-.127560E+04  mag=     7.0000
  13 F= -.12756107E+04 E0= -.12756107E+04  d E =-.127561E+04  mag=     7.0000
  14 F= -.12756132E+04 E0= -.12756132E+04  d E =-.127561E+04  mag=     7.0000
  15 F= -.12756206E+04 E0= -.12756206E+04  d E =-.127562E+04  mag=     7.0000
  16 F= -.12755870E+04 E0= -.12755870E+04  d E =-.127559E+04  mag=     7.0000
  17 F= -.12756303E+04 E0= -.12756303E+04  d E =-.127563E+04  mag=     7.0000
  18 F= -.12756204E+04 E0= -.12756204E+04  d E =-.127562E+04  mag=     7.0000
  19 F= -.12756396E+04 E0= -.12756396E+04  d E =-.127564E+04  mag=     7.0000
  20 F= -.12756428E+04 E0= -.12756428E+04  d E =-.127564E+04  mag=     7.0000
  21 F= -.12756483E+04 E0= -.12756483E+04  d E =-.127565E+04  mag=     7.0000
  22 F= -.12755706E+04 E0= -.12755706E+04  d E =-.127557E+04  mag=     7.0000
  23 F= -.12756546E+04 E0= -.12756546E+04  d E =-.127565E+04  mag=     7.0000
  24 F= -.12756392E+04 E0= -.12756392E+04  d E =-.127564E+04  mag=     7.0000
  25 F= -.12756608E+04 E0= -.12756608E+04  d E =-.127566E+04  mag=     7.0000
  26 F= -.12756672E+04 E0= -.12756672E+04  d E =-.127567E+04  mag=     7.0000
  27 F= -.12756636E+04 E0= -.12756636E+04  d E =-.127566E+04  mag=     7.0000
  28 F= -.12756740E+04 E0= -.12756740E+04  d E =-.127567E+04  mag=     7.0000
  29 F= -.12756762E+04 E0= -.12756762E+04  d E =-.127568E+04  mag=     7.0000
  30 F= -.12756672E+04 E0= -.12756672E+04  d E =-.127567E+04  mag=     7.0000
  31 F= -.12756798E+04 E0= -.12756798E+04  d E =-.127568E+04  mag=     7.0000
  32 F= -.12756797E+04 E0= -.12756797E+04  d E =-.127568E+04  mag=     7.0000
  33 F= -.12756827E+04 E0= -.12756827E+04  d E =-.127568E+04  mag=     7.0000
  34 F= -.12756740E+04 E0= -.12756740E+04  d E =-.127567E+04  mag=     7.0000
  35 F= -.12756831E+04 E0= -.12756831E+04  d E =-.127568E+04  mag=     7.0000
  36 F= -.12756824E+04 E0= -.12756824E+04  d E =-.127568E+04  mag=     7.0000
  37 F= -.12753444E+04 E0= -.12753444E+04  d E =-.127534E+04  mag=     7.0000
  38 F= -.12756661E+04 E0= -.12756661E+04  d E =-.127567E+04  mag=     7.0000
   1 F= -.12756677E+04 E0= -.12756677E+04  d E =-.175383E-21  mag=     7.0000
   1 F= -.12756837E+04 E0= -.12756837E+04  d E =-.142222E-17  mag=     7.0000

       N       E                     dE             d eps       ncg     rms          rms(c)
DAV:   1    -0.127568365549E+04   -0.12757E+04   -0.57785E-04   836   0.653E-02    0.276E-02
DAV:   2    -0.127568367249E+04   -0.16997E-04   -0.13502E-04   836   0.404E-02    0.256E-02
DAV:   3    -0.127568367412E+04   -0.16311E-05   -0.53454E-05   844   0.222E-02
   1 F= -.12756837E+04 E0= -.12756837E+04  d E =-.142222E-17  mag=     7.0000

  free  energy   TOTEN  =     -1275.68367412 eV
  energy  without entropy=    -1275.68367412  energy(sigma->0) =    -1275.68367412
```

It has 1 electron more than the nominal charges would give. It started from PET-MAD's structure, with the bonds round one or two ions bent to hold the extra charge, slightly shaken. In 41 steps F fell by 1.57 eV, E0 ended at −1275.6837 eV, and the largest force ended at 0.110 eV/Å. The cell's moment is 7.00 μB, against 6.00 without the defect. The relaxation and the second sampling of k took 184 min of wall time on 16 CPU cores.

Its atoms are C 1 to 2, F 3 to 74, Na 75 to 82, Si 83 to 84, Mn 85 to 86, Se 87 to 88, Pt 89 to 92 and Pb 93 to 101. These are the relaxed atoms nearest to the defect, and any others that moved far, with the moments that VASP found in their spheres.

| Atom | From the defect (Å) | Offset x, y, z (Å) | Moved (Å) | Moment (μB) |
|---|---|---|---|---|
| Pb101 (the defect's) | 0.00 | 0.00 0.00 0.00 |  | 0.00 |
| F69 | 2.32 | −1.65 1.58 −0.42 | 0.55 | 0.04 |
| F53 | 2.41 | −1.57 −1.51 1.02 | 0.31 | 0.00 |
| F16 | 2.45 | 1.11 −0.78 2.04 | 0.51 | 0.00 |
| F59 | 2.56 | −1.71 −0.77 −1.74 | 0.27 | 0.00 |
| F37 | 2.59 | 1.30 1.87 −1.23 | 1.38 | 0.00 |
| F19 | 2.61 | 0.24 −2.48 −0.78 | 0.08 | 0.00 |
| F63 | 2.76 | 0.87 2.16 1.49 | 0.90 | 0.00 |
| F6 | 2.80 | 2.34 −1.54 −0.15 | 0.25 | 0.00 |
| F10 | 3.28 | −0.60 1.21 −2.99 | 0.41 | 0.00 |
| F39 | 3.29 | −1.92 1.52 2.19 | 0.30 | 0.00 |
| F29 | 3.34 | 1.67 −1.55 −2.44 | 0.24 | 0.00 |
| Mn86 | 3.38 | −2.33 0.90 −2.28 | 0.30 | 3.79 |
| Pb95 | 3.51 | 0.11 −2.93 1.93 | 0.58 | 0.00 |
| Na77 | 3.56 | 1.80 0.55 −3.02 | 0.58 | 0.00 |
| Pt92 | 3.69 | 1.80 3.22 0.11 | 0.32 | 0.00 |
| F11 | 4.16 | 0.13 4.15 −0.22 | 0.75 | 0.00 |
| Pb97 | 4.17 | −4.06 0.08 0.98 | 0.30 | 0.00 |
| Pb93 | 4.20 | 4.06 −0.13 1.10 | 0.33 | 0.00 |
| F31 | 4.69 | −2.77 2.69 −2.68 | 0.59 | 0.00 |
| F62 | 5.05 | −3.01 0.28 −4.05 | 0.53 | 0.06 |
| F71 | 5.15 | 2.58 4.25 −1.32 | 1.44 | 0.00 |
| F28 | 5.29 | −2.20 0.66 4.77 | 0.54 | 0.00 |
| F66 | 5.35 | 2.30 4.66 1.30 | 0.98 | 0.00 |

These pairs are much closer than any of their kind in the perfect crystal: Pb–Pb at 3.51 Å.

VASP's levels round the last filled one were these, in eV.

```
 spin component 1
 k-point     1 :       0.2300    0.2700   -0.3750
  band No.  band energies     occupation
    388      -0.0792      1.00000
    389      -0.0174      1.00000
    390       0.0156      1.00000
    391       0.0516      1.00000
    392       0.1204      1.00000
    393       0.7933      1.00000
    394       2.1581      0.00000
    395       2.3437      0.00000
    396       2.7497      0.00000
    397       2.8457      0.00000
    398       2.9648      0.00000
    399       3.0749      0.00000
 spin component 2
 k-point     1 :       0.2300    0.2700   -0.3750
  band No.  band energies     occupation
    381      -0.1511      1.00000
    382      -0.0933      1.00000
    383      -0.0141      1.00000
    384       0.0129      1.00000
    385       0.0574      1.00000
    386       0.1172      1.00000
    387       2.8249      0.00000
    388       2.9416      0.00000
    389       3.0591      0.00000
    390       3.1348      0.00000
    391       3.1613      0.00000
    392       3.2004      0.00000
```

The mean potential at the atoms differs from the perfect cell's so that −0.313 eV is added to each, and the perfect cell's highest filled level, −0.242 eV, is taken away. The shares are from VASP's projections on the atoms.

| Spin | Band | Level (eV) | Filling | Atoms spanned | Largest shares |
|---|---|---|---|---|---|
| up | 393 | 0.72 | 1.00 | 2.9 | Mn86 54%, F62 18%, F69 10% |
| up | 394 | 2.09 | 0.00 | 2.2 | Mn85 65%, F26 9%, F33 9% |
| down | 386 | 0.05 | 1.00 | 3.2 | Pt89 51%, F64 15%, F61 13% |
| down | 387 | 2.75 | 0.00 | 2.6 | Pt91 59%, F39 11%, F41 9% |

VASP's potentials at the atoms were these, in eV.

```
       1 -61.4968       2 -61.5898       3 -82.6885       4 -82.1330       5 -82.4575
       6 -82.2967       7 -84.5021       8 -82.1997       9 -84.3154      10 -81.7150
      11 -82.2798      12 -82.1588      13 -82.4015      14 -83.2188      15 -81.9953
      16 -81.0765      17 -81.2189      18 -80.7864      19 -82.4672      20 -82.3796
      21 -82.4882      22 -82.0378      23 -81.9140      24 -82.0849      25 -81.9801
      26 -82.3981      27 -82.0408      28 -82.0353      29 -81.8164      30 -82.3323
      31 -81.7683      32 -84.5366      33 -82.3695      34 -84.4273      35 -82.1130
      36 -82.2434      37 -82.5324      38 -82.4761      39 -82.6162      40 -82.1089
      41 -82.6629      42 -82.2929      43 -84.5313      44 -81.6591      45 -84.5542
      46 -82.1474      47 -82.2668      48 -82.3204      49 -82.3428      50 -83.4866
      51 -82.4173      52 -80.9651      53 -81.3177      54 -80.8974      55 -81.9894
      56 -82.5836      57 -82.5074      58 -82.0305      59 -81.8238      60 -81.7836
      61 -81.4970      62 -80.8790      63 -82.5840      64 -81.4474      65 -81.4441
      66 -82.0403      67 -82.1188      68 -84.4939      69 -81.2529      70 -84.4434
      71 -82.2344      72 -81.8649      73 -82.2176      74 -82.5264      75 -50.4217
      76 -50.3937      77 -50.7000      78 -50.1821      79 -50.8439      80 -50.1835
      81 -50.0959      82 -50.2811      83 -91.2926      84 -91.0878      85 -81.3088
      86 -79.0866      87 -64.6363      88 -64.8137      89 -79.6694      90 -79.7323
      91 -79.8854      92 -79.8266      93-101.3661      94-100.7947      95-101.3846
      96-101.0457      97-101.0924      98-100.7009      99-101.1082     100-100.5955
     101-100.9934
```

The point-charge model gives +0.195 eV for the images. Beyond 5.07 Å the 64 far atoms' potentials differ from the model's by −0.222 V, with a scatter of 0.150 V. So E_corr = 0.195 − (+1)(−0.222) = +0.417 eV.

E_defect − E_perfect = −1275.6837 − (−1215.3589) = −60.325 eV.

With the second sampling of k the same atoms gave this.

```
   1 F= -.12756055E+04 E0= -.12756055E+04  d E =-.751134E-16  mag=     7.0000
```

There the difference is −1275.6055 − (−1215.2737) = −60.332 eV. The error bar is √(0.007² + 0.150² + 0.004²), which is rounded to 0.15 eV.

Against the pure elements, with E_F = 0, E_f = −60.325 + (0.417) − (−55.900) + (+1)(−0.234) = −4.24 ± 0.15 eV. It becomes −4.24 − (−4.56) = 0.32 eV when fixed by the rival phases.

##### Charge 0

VASP printed this energy after each step of the relaxation, in eV, and then these last iterations.

```
   1 F= -.12721633E+04 E0= -.12721614E+04  d E =-.372794E-02  mag=     8.0000
   1 F= -.12732647E+04 E0= -.12732629E+04  d E =-.127326E+04  mag=     8.0000
   2 F= -.12737605E+04 E0= -.12737605E+04  d E =-.127376E+04  mag=     8.0000
   3 F= -.12739589E+04 E0= -.12739589E+04  d E =-.127396E+04  mag=     8.0000
   4 F= -.12741031E+04 E0= -.12741031E+04  d E =-.127410E+04  mag=     8.0000
   5 F= -.12741316E+04 E0= -.12741316E+04  d E =-.127413E+04  mag=     8.0000
   6 F= -.12741672E+04 E0= -.12741672E+04  d E =-.127417E+04  mag=     8.0000
   7 F= -.12742033E+04 E0= -.12742033E+04  d E =-.127420E+04  mag=     8.0000
   8 F= -.12742243E+04 E0= -.12742243E+04  d E =-.127422E+04  mag=     8.0000
   9 F= -.12742495E+04 E0= -.12742495E+04  d E =-.127425E+04  mag=     8.0000
  10 F= -.12742733E+04 E0= -.12742733E+04  d E =-.127427E+04  mag=     8.0000
  11 F= -.12742893E+04 E0= -.12742893E+04  d E =-.127429E+04  mag=     8.0000
  12 F= -.12740595E+04 E0= -.12740595E+04  d E =-.127406E+04  mag=     8.0000
  13 F= -.12743046E+04 E0= -.12743046E+04  d E =-.127430E+04  mag=     8.0000
  14 F= -.12742193E+04 E0= -.12742193E+04  d E =-.127422E+04  mag=     8.0000
  15 F= -.12743228E+04 E0= -.12743228E+04  d E =-.127432E+04  mag=     8.0000
  16 F= -.12742972E+04 E0= -.12742972E+04  d E =-.127430E+04  mag=     8.0000
  17 F= -.12743387E+04 E0= -.12743387E+04  d E =-.127434E+04  mag=     8.0000
  18 F= -.12743479E+04 E0= -.12743479E+04  d E =-.127435E+04  mag=     8.0000
  19 F= -.12743592E+04 E0= -.12743592E+04  d E =-.127436E+04  mag=     8.0000
  20 F= -.12743616E+04 E0= -.12743616E+04  d E =-.127436E+04  mag=     8.0000
  21 F= -.12743711E+04 E0= -.12743711E+04  d E =-.127437E+04  mag=     8.0000
  22 F= -.12743601E+04 E0= -.12743601E+04  d E =-.127436E+04  mag=     8.0000
  23 F= -.12743777E+04 E0= -.12743777E+04  d E =-.127438E+04  mag=     8.0000
  24 F= -.12743719E+04 E0= -.12743719E+04  d E =-.127437E+04  mag=     8.0000
  25 F= -.12743830E+04 E0= -.12743830E+04  d E =-.127438E+04  mag=     8.0000
  26 F= -.12743825E+04 E0= -.12743825E+04  d E =-.127438E+04  mag=     8.0000
  27 F= -.12743865E+04 E0= -.12743865E+04  d E =-.127439E+04  mag=     8.0000
  28 F= -.12743809E+04 E0= -.12743809E+04  d E =-.127438E+04  mag=     8.0000
  29 F= -.12743888E+04 E0= -.12743888E+04  d E =-.127439E+04  mag=     8.0000
  30 F= -.12743197E+04 E0= -.12743197E+04  d E =-.127432E+04  mag=     8.0000
  31 F= -.12743894E+04 E0= -.12743894E+04  d E =-.127439E+04  mag=     8.0000
  32 F= -.12743369E+04 E0= -.12743369E+04  d E =-.127434E+04  mag=     8.0000
  33 F= -.12743884E+04 E0= -.12743884E+04  d E =-.127439E+04  mag=     8.0000
  34 F= -.12743700E+04 E0= -.12743700E+04  d E =-.127437E+04  mag=     8.0000
   1 F= -.12743709E+04 E0= -.12743709E+04  d E =-.659033E-28  mag=     8.0000
   1 F= -.12743902E+04 E0= -.12743902E+04  d E =-.540537E-35  mag=     8.0000

       N       E                     dE             d eps       ncg     rms          rms(c)
DAV:   1    -0.127439021769E+04   -0.12744E+04   -0.22291E-04   872   0.415E-02    0.156E-02
DAV:   2    -0.127439022179E+04   -0.40972E-05   -0.46913E-05   872   0.223E-02    0.149E-02
DAV:   3    -0.127439022446E+04   -0.26652E-05   -0.18336E-05   864   0.121E-02
   1 F= -.12743902E+04 E0= -.12743902E+04  d E =-.540537E-35  mag=     8.0000

  free  energy   TOTEN  =     -1274.39022446 eV
  energy  without entropy=    -1274.39022446  energy(sigma->0) =    -1274.39022446
```

It has 2 electrons more than the nominal charges would give. It started from PET-MAD's structure, with the bonds round one or two ions bent to hold the extra charge, slightly shaken. In 37 steps F fell by 2.23 eV, E0 ended at −1274.3902 eV, and the largest force ended at 0.142 eV/Å. The cell's moment is 8.00 μB, against 6.00 without the defect. The relaxation and the second sampling of k took 201 min of wall time on 16 CPU cores.

Its atoms are C 1 to 2, F 3 to 74, Na 75 to 82, Si 83 to 84, Mn 85 to 86, Se 87 to 88, Pt 89 to 92 and Pb 93 to 101. These are the relaxed atoms nearest to the defect, and any others that moved far, with the moments that VASP found in their spheres.

| Atom | From the defect (Å) | Offset x, y, z (Å) | Moved (Å) | Moment (μB) |
|---|---|---|---|---|
| Pb101 (the defect's) | 0.00 | 0.00 0.00 0.00 |  | 0.00 |
| F69 | 2.31 | −1.74 1.51 −0.19 | 0.45 | 0.04 |
| F16 | 2.42 | 0.86 −0.67 2.16 | 0.64 | 0.00 |
| F53 | 2.47 | −1.64 −1.47 1.11 | 0.34 | 0.00 |
| F59 | 2.56 | −1.83 −0.77 −1.62 | 0.20 | 0.00 |
| F37 | 2.61 | 1.31 1.92 −1.19 | 1.51 | 0.00 |
| F19 | 2.64 | 0.15 −2.57 −0.61 | 0.15 | 0.00 |
| F63 | 2.72 | 0.76 2.10 1.55 | 1.03 | 0.00 |
| F6 | 2.83 | 2.21 −1.75 0.21 | 0.07 | 0.00 |
| F29 | 3.03 | 1.61 −1.47 −2.11 | 0.26 | 0.00 |
| F10 | 3.15 | −0.76 1.26 −2.79 | 0.39 | −0.01 |
| Mn86 | 3.36 | −2.46 0.93 −2.09 | 0.30 | 3.79 |
| Si83 | 3.50 | 1.81 −2.79 −1.09 | 0.01 | 0.00 |
| F39 | 3.50 | −2.08 1.48 2.39 | 0.24 | 0.00 |
| Pb95 | 3.50 | 0.03 −2.84 2.06 | 0.50 | 0.00 |
| Na77 | 3.62 | 2.25 0.50 −2.79 | 0.86 | 0.00 |
| Pt92 | 3.65 | 1.73 3.21 0.23 | 0.31 | 0.00 |
| F8 | 3.80 | 3.64 0.20 −1.08 | 0.31 | 0.02 |
| Na76 | 3.95 | −1.88 3.32 1.00 | 0.30 | 0.00 |
| F11 | 4.12 | 0.06 4.12 −0.10 | 0.70 | 0.00 |
| Pb93 | 4.25 | 4.07 −0.10 1.22 | 0.43 | 0.00 |
| F31 | 4.65 | −2.88 2.74 −2.41 | 0.51 | 0.01 |
| F21 | 4.87 | 3.01 1.75 3.41 | 0.32 | 0.00 |
| F62 | 5.01 | −3.18 0.36 −3.86 | 0.52 | 0.06 |

These pairs are much closer than any of their kind in the perfect crystal: Pb–Pb at 3.50 Å.

VASP's levels round the last filled one were these, in eV.

```
 spin component 1
 k-point     1 :       0.2300    0.2700   -0.3750
  band No.  band energies     occupation
    389      -0.0313      1.00000
    390       0.0150      1.00000
    391       0.0757      1.00000
    392       0.1264      1.00000
    393       0.7058      1.00000
    394       0.7315      1.00000
    395       2.7549      0.00000
    396       2.8452      0.00000
    397       2.9237      0.00000
    398       3.0787      0.00000
    399       3.1041      0.00000
    400       3.1338      0.00000
 spin component 2
 k-point     1 :       0.2300    0.2700   -0.3750
  band No.  band energies     occupation
    381      -0.1588      1.00000
    382      -0.1166      1.00000
    383      -0.0232      1.00000
    384       0.0183      1.00000
    385       0.0645      1.00000
    386       0.1273      1.00000
    387       2.8290      0.00000
    388       3.0695      0.00000
    389       3.0875      0.00000
    390       3.1295      0.00000
    391       3.1642      0.00000
    392       3.1922      0.00000
```

The mean potential at the atoms differs from the perfect cell's so that −0.365 eV is added to each, and the perfect cell's highest filled level, −0.242 eV, is taken away. The shares are from VASP's projections on the atoms.

| Spin | Band | Level (eV) | Filling | Atoms spanned | Largest shares |
|---|---|---|---|---|---|
| up | 393 | 0.58 | 1.00 | 3 | Mn85 54%, F33 12%, F26 11% |
| up | 394 | 0.61 | 1.00 | 3.1 | Mn86 53%, F62 18%, F69 10% |
| up | 395 | 2.63 | 0.00 | 2.8 | Mn86 58%, Pt91 10%, F10 6% |
| down | 386 | 0.00 | 1.00 | 3.3 | Pt89 51%, F64 14%, F61 12% |
| down | 387 | 2.71 | 0.00 | 2.5 | Pt91 60%, F39 11%, F41 9% |

E_defect − E_perfect = −1274.3902 − (−1215.3589) = −59.031 eV.

With the second sampling of k the same atoms gave this.

```
   1 F= -.12743147E+04 E0= -.12743147E+04  d E =-.788946E-24  mag=     8.0000
```

There the difference is −1274.3147 − (−1215.2737) = −59.041 eV. The error bar is √(0.010² + 0.004²), which is rounded to 0.01 eV.

Against the pure elements, with E_F = 0, E_f = −59.031 − (−55.900) = −3.13 ± 0.01 eV. It becomes −3.13 − (−4.56) = 1.43 eV when fixed by the rival phases.

##### Charge −1

VASP printed this energy after each step of the relaxation, in eV, and then these last iterations.

```
   1 F= -.12700744E+04 E0= -.12700702E+04  d E =-.832538E-02  mag=     9.0005
   1 F= -.12709570E+04 E0= -.12709540E+04  d E =-.592838E-02  mag=     8.7184
   1 F= -.12715310E+04 E0= -.12715310E+04  d E =-.140614E-09  mag=     9.0027
   1 F= -.12717462E+04 E0= -.12717462E+04  d E =-.752438E-16  mag=     8.9998
   1 F= -.12719085E+04 E0= -.12719085E+04  d E =-.359534E-12  mag=     9.0000
   1 F= -.12719521E+04 E0= -.12719521E+04  d E =-.118316E-12  mag=     9.0000
   1 F= -.12719894E+04 E0= -.12719894E+04  d E =-.335966E-15  mag=     9.0000
   1 F= -.12720198E+04 E0= -.12720198E+04  d E =-.524882E-32  mag=     9.0000
   1 F= -.12720485E+04 E0= -.12720485E+04  d E =-.528163E-22  mag=     9.0000
   1 F= -.12720695E+04 E0= -.12720695E+04  d E =-.270275E-45  mag=     9.0000
   1 F= -.12720840E+04 E0= -.12720840E+04  d E =-.147189E-29  mag=     9.0000
   1 F= -.12720985E+04 E0= -.12720985E+04  d E =-.263921E-40  mag=     9.0000
   1 F= -.12721119E+04 E0= -.12721119E+04  d E =-.668741E-66  mag=     9.0000
   1 F= -.12721204E+04 E0= -.12721204E+04  d E =-.973252E-64  mag=     9.0000
   1 F= -.12721329E+04 E0= -.12721329E+04  d E =-.541641E-69  mag=     9.0000
   1 F= -.12721394E+04 E0= -.12721394E+04  d E =-.729345E-66  mag=     9.0000
   1 F= -.12721477E+04 E0= -.12721477E+04  d E =-.291047E-16  mag=     9.0000
   1 F= -.12720024E+04 E0= -.12720024E+04  d E =-.328412E-20  mag=     9.0000
   1 F= -.12721449E+04 E0= -.12721449E+04  d E =-.520102E-13  mag=     8.9997
   1 F= -.12721534E+04 E0= -.12721534E+04  d E =-.562610E-17  mag=     9.0000
   1 F= -.12721574E+04 E0= -.12721574E+04  d E =-.466140E-11  mag=     9.0000

       N       E                     dE             d eps       ncg     rms          rms(c)
...
DAV:   7    -0.127216480220E+04    0.69984E-02   -0.16015E-02  1888   0.446E-01    0.226E-01
DAV:   8    -0.127216281533E+04    0.19869E-02   -0.68318E-03  2256   0.284E-01    0.186E-01
DAV:   9    -0.127215948368E+04    0.33316E-02   -0.50471E-03  2176   0.436E-01    0.114E-01
DAV:  10    -0.127215752987E+04    0.19538E-02   -0.46279E-03  2360   0.418E-01    0.118E-01
DAV:  11    -0.127215734719E+04    0.18268E-03   -0.39344E-03  1936   0.203E-01    0.114E-01
DAV:  12    -0.127215741038E+04   -0.63193E-04   -0.10508E-03  1440   0.758E-02
   1 F= -.12721574E+04 E0= -.12721574E+04  d E =-.466140E-11  mag=     9.0000

  free  energy   TOTEN  =     -1272.15741038 eV
  energy  without entropy=    -1272.15741038  energy(sigma->0) =    -1272.15741038
```

It has 3 electrons more than the nominal charges would give. It started from PET-MAD's structure, with the bonds round one or two ions bent to hold the extra charge, slightly shaken. In 21 steps F fell by 2.08 eV, E0 ended at −1272.1574 eV, and the largest force ended at 0.150 eV/Å. The cell's moment is 9.00 μB, against 6.00 without the defect. The relaxation and the second sampling of k took 268 min of wall time on 16 CPU cores.

Its atoms are C 1 to 2, F 3 to 74, Na 75 to 82, Si 83 to 84, Mn 85 to 86, Se 87 to 88, Pt 89 to 92 and Pb 93 to 101. These are the relaxed atoms nearest to the defect, and any others that moved far, with the moments that VASP found in their spheres.

| Atom | From the defect (Å) | Offset x, y, z (Å) | Moved (Å) | Moment (μB) |
|---|---|---|---|---|
| Pb101 (the defect's) | 0.00 | 0.00 0.00 0.00 |  | 0.00 |
| F69 | 2.28 | −1.84 1.34 0.19 | 0.30 | 0.02 |
| F59 | 2.33 | −1.66 −0.93 −1.35 | 0.16 | 0.03 |
| F37 | 2.55 | 1.61 1.85 −0.70 | 1.36 | 0.00 |
| F10 | 2.56 | −0.39 1.28 −2.19 | 0.14 | 0.02 |
| F53 | 2.59 | −1.54 −1.54 1.41 | 0.31 | 0.00 |
| F19 | 2.63 | 0.29 −2.60 −0.32 | 0.14 | 0.00 |
| F16 | 2.70 | 1.05 −0.59 2.42 | 0.59 | 0.00 |
| F29 | 2.78 | 1.75 −1.34 −1.70 | 0.37 | 0.00 |
| F6 | 3.08 | 2.37 −1.88 0.56 | 0.16 | 0.00 |
| F63 | 3.15 | 1.02 2.19 2.02 | 0.83 | 0.00 |
| Mn86 | 3.25 | −2.51 0.92 −1.84 | 0.46 | 4.64 |
| Si83 | 3.49 | 1.95 −2.78 −0.83 | 0.08 | 0.00 |
| Na77 | 3.50 | 2.38 0.61 −2.49 | 0.87 | 0.00 |
| Pb95 | 3.57 | 0.25 −2.70 2.31 | 0.33 | 0.00 |
| Pt92 | 3.82 | 1.91 3.25 0.63 | 0.38 | 0.00 |
| F8 | 3.86 | 3.78 0.18 −0.78 | 0.31 | 0.01 |
| F11 | 4.04 | 0.16 4.03 0.26 | 0.63 | 0.00 |
| F44 | 4.26 | −4.17 0.34 −0.82 | 0.34 | 0.03 |
| Pb93 | 4.41 | 4.13 −0.04 1.53 | 0.36 | 0.00 |
| F31 | 4.46 | −2.66 2.95 −2.03 | 0.53 | 0.03 |
| F4 | 4.51 | 1.48 −3.67 −2.16 | 0.36 | 0.00 |
| F24 | 4.61 | 1.97 −4.17 0.13 | 0.34 | 0.00 |
| F62 | 4.73 | −2.94 0.29 −3.69 | 0.60 | 0.03 |

These pairs are much closer than any of their kind in the perfect crystal: Pb–Pb at 3.57 Å.

VASP's levels round the last filled one were these, in eV.

```
 spin component 1
 k-point     1 :       0.2300    0.2700   -0.3750
  band No.  band energies     occupation
    390       0.5709      1.00000
    391       0.5977      1.00000
    392       0.6477      1.00000
    393       0.6622      1.00000
    394       1.6840      1.00000
    395       1.8220      1.00000
    396       2.8741      0.00000
    397       2.8933      0.00000
    398       2.9875      0.00000
    399       3.1376      0.00000
    400       3.1472      0.00000
    401       3.1558      0.00000
 spin component 2
 k-point     1 :       0.2300    0.2700   -0.3750
  band No.  band energies     occupation
    381      -0.1378      1.00000
    382      -0.0758      1.00000
    383      -0.0535      1.00000
    384      -0.0001      1.00000
    385       0.0531      1.00000
    386       0.1390      1.00000
    387       2.8888      0.00000
    388       2.9679      0.00000
    389       3.1346      0.00000
    390       3.1452      0.00000
    391       3.1566      0.00000
    392       3.2082      0.00000
```

The mean potential at the atoms differs from the perfect cell's so that −0.420 eV is added to each, and the perfect cell's highest filled level, −0.242 eV, is taken away. The shares are from VASP's projections on the atoms.

| Spin | Band | Level (eV) | Filling | Atoms spanned | Largest shares |
|---|---|---|---|---|---|
| up | 390 | 0.39 | 1.00 | 1.5 | Mn86 80%, F62 5%, F44 3% |
| up | 391 | 0.42 | 1.00 | 1.6 | Mn86 78%, F44 5%, F10 3% |
| up | 392 | 0.47 | 1.00 | 3.6 | Mn86 49%, Mn85 18%, F62 5% |
| up | 393 | 0.48 | 1.00 | 4.9 | Mn85 35%, Mn86 26%, F26 8% |
| up | 394 | 1.51 | 1.00 | 1.8 | Mn86 73%, F44 9%, F10 7% |
| up | 395 | 1.64 | 1.00 | 1.8 | Mn86 73%, F62 7%, F31 6% |
| up | 396 | 2.70 | 0.00 | 5.5 | Mn85 32%, Pt91 26%, Pt89 6% |
| down | 386 | −0.04 | 1.00 | 13.3 | Pb100 16%, Pt90 15%, F52 8% |
| down | 387 | 2.71 | 0.00 | 2.6 | Pt91 60%, F39 11%, F41 9% |

VASP's potentials at the atoms were these, in eV.

```
       1 -61.6908       2 -61.7969       3 -82.6743       4 -81.9699       5 -82.5746
       6 -82.2200       7 -84.6899       8 -81.4472       9 -84.5177      10 -80.9146
      11 -82.3814      12 -82.2389      13 -82.4993      14 -83.3064      15 -82.1618
      16 -80.9102      17 -81.2184      18 -80.7643      19 -82.5330      20 -82.4096
      21 -82.4071      22 -82.1673      23 -81.3919      24 -82.0449      25 -81.9268
      26 -81.1274      27 -82.2345      28 -81.9125      29 -82.1035      30 -82.2309
      31 -81.0234      32 -84.7300      33 -81.0856      34 -84.5658      35 -82.1552
      36 -82.3081      37 -82.5524      38 -82.5729      39 -82.6139      40 -82.2142
      41 -82.6175      42 -82.3267      43 -84.7393      44 -80.9563      45 -84.7369
      46 -81.5585      47 -82.4810      48 -82.2997      49 -82.3539      50 -83.5342
      51 -82.5234      52 -80.8872      53 -81.2437      54 -80.8791      55 -82.1772
      56 -82.6272      57 -82.4870      58 -82.1317      59 -80.8155      60 -81.8363
      61 -81.6685      62 -80.9054      63 -82.3102      64 -81.5397      65 -81.5423
      66 -82.1423      67 -81.7198      68 -84.6724      69 -81.3961      70 -84.6377
      71 -82.2061      72 -81.9478      73 -81.8901      74 -82.6022      75 -50.4169
      76 -50.5655      77 -50.5904      78 -50.1924      79 -50.9565      80 -50.2357
      81 -49.9052      82 -50.3919      83 -91.3546      84 -91.2040      85 -79.0244
      86 -75.6006      87 -64.7645      88 -64.9056      89 -79.7325      90 -79.7732
      91 -79.8577      92 -79.8230      93-101.0028      94-100.5488      95-101.3054
      96-100.9272      97-100.9662      98-100.6534      99-101.1767     100-100.6041
     101-100.7975
```

Mn85, 5.8 Å away, lies 2.2 V from the far atoms' median, and its moment has gone from 2.92 to 3.80 μB, so it holds a carrier. So the alignment leaves out F23, F26, F33, Mn85, F46 and F67.

The point-charge model gives +0.195 eV for the images. Beyond 5.07 Å the 57 remaining far atoms' potentials differ from the model's by −0.306 V, with a scatter of 0.177 V. So E_corr = 0.195 − (−1)(−0.306) = −0.110 eV.

E_defect − E_perfect = −1272.1574 − (−1215.3589) = −56.799 eV.

With the second sampling of k the same atoms gave this.

```
   1 F= -.12720822E+04 E0= -.12720822E+04  d E =-.209455E-15  mag=     9.0000
```

There the difference is −1272.0822 − (−1215.2737) = −56.809 eV. The error bar is √(0.010² + 0.177² + 0.010²), which is rounded to 0.18 eV.

Against the pure elements, with E_F = 0, E_f = −56.799 + (−0.110) − (−55.900) + (−1)(−0.234) = −0.77 ± 0.18 eV. It becomes −0.77 − (−4.56) = 3.79 eV when fixed by the rival phases.

##### Its transition levels

Its lowest states cross where E_F = (−4.24 − (−5.11))/1 = 0.87 eV, from +2 to +1 and E_F = (−3.13 − (−4.24))/1 = 1.11 eV, from +1 to 0.

#### The Pb-on-Na antisite, on site Na3

##### Charge +1

VASP printed this energy after each step of the relaxation, in eV, and then these last iterations.

```
   1 F= -.12675250E+04 E0= -.12675250E+04  d E =-.276463E-55  mag=     6.0000
   1 F= -.12678337E+04 E0= -.12678337E+04  d E =-.126783E+04  mag=     5.9983
   2 F= -.12682553E+04 E0= -.12682553E+04  d E =-.126826E+04  mag=     6.0012
   3 F= -.12682917E+04 E0= -.12682917E+04  d E =-.126829E+04  mag=     5.9997
   4 F= -.12683862E+04 E0= -.12683862E+04  d E =-.126839E+04  mag=     6.0004
   5 F= -.12684019E+04 E0= -.12684019E+04  d E =-.126840E+04  mag=     6.0002
   6 F= -.12684147E+04 E0= -.12684147E+04  d E =-.126841E+04  mag=     6.0000
   7 F= -.12684224E+04 E0= -.12684224E+04  d E =-.126842E+04  mag=     5.9999
   8 F= -.12684292E+04 E0= -.12684292E+04  d E =-.126843E+04  mag=     6.0000
   9 F= -.12684327E+04 E0= -.12684327E+04  d E =-.126843E+04  mag=     5.9999
  10 F= -.12684348E+04 E0= -.12684348E+04  d E =-.126843E+04  mag=     5.9996
  11 F= -.12684362E+04 E0= -.12684362E+04  d E =-.126844E+04  mag=     6.0003
  12 F= -.12684365E+04 E0= -.12684365E+04  d E =-.126844E+04  mag=     6.0002
  13 F= -.12684382E+04 E0= -.12684382E+04  d E =-.126844E+04  mag=     6.0003
  14 F= -.12684378E+04 E0= -.12684378E+04  d E =-.126844E+04  mag=     6.0000
  15 F= -.12684387E+04 E0= -.12684387E+04  d E =-.126844E+04  mag=     5.9998
  16 F= -.12684392E+04 E0= -.12684392E+04  d E =-.126844E+04  mag=     5.9998
  17 F= -.12684398E+04 E0= -.12684398E+04  d E =-.126844E+04  mag=     6.0002
   1 F= -.12684392E+04 E0= -.12684392E+04  d E =-.282083E-23  mag=     6.0000

       N       E                     dE             d eps       ncg     rms          rms(c)
...
DAV:   5    -0.126844218092E+04   -0.65260E-02   -0.75568E-02  1728   0.603E-01    0.452E-01
DAV:   6    -0.126844097659E+04    0.12043E-02   -0.69192E-03  2064   0.188E-01    0.325E-01
DAV:   7    -0.126843979427E+04    0.11823E-02   -0.46614E-03  1672   0.206E-01    0.157E-01
DAV:   8    -0.126843950745E+04    0.28682E-03   -0.13689E-03  1576   0.121E-01    0.856E-02
DAV:   9    -0.126843919765E+04    0.30979E-03   -0.45627E-04   992   0.126E-01    0.441E-02
DAV:  10    -0.126843917226E+04    0.25399E-04   -0.11452E-03  1528   0.101E-01
   1 F= -.12684392E+04 E0= -.12684392E+04  d E =-.282083E-23  mag=     6.0000

  free  energy   TOTEN  =     -1268.43917226 eV
  energy  without entropy=    -1268.43917226  energy(sigma->0) =    -1268.43917226
```

At this charge every ion could keep its nominal one. It started from the perfect crystal's positions, slightly shaken. In 19 steps F fell by 0.91 eV, E0 ended at −1268.4392 eV, and the largest force ended at 0.102 eV/Å. The cell's moment is 6.00 μB, against 6.00 without the defect. The relaxation and the second sampling of k took 60 min of wall time on 16 CPU cores.

Its atoms are C 1 to 2, F 3 to 74, Na 75 to 81, Si 82 to 83, Mn 84 to 85, Se 86 to 87, Pt 88 to 91 and Pb 92 to 100. These are the relaxed atoms nearest to the defect, and any others that moved far, with the moments that VASP found in their spheres.

| Atom | From the defect (Å) | Offset x, y, z (Å) | Moved (Å) | Moment (μB) |
|---|---|---|---|---|
| Pb92 (the defect's) | 0.00 | 0.00 0.00 0.00 | 0.23 | 0.00 |
| F29 | 2.35 | 0.23 −2.33 0.15 | 0.21 | 0.00 |
| F8 | 2.44 | 2.00 −0.18 1.38 | 0.13 | −0.01 |
| F10 | 2.45 | −2.35 0.69 −0.01 | 0.13 | 0.00 |
| F28 | 2.49 | 0.68 −0.01 −2.40 | 0.47 | 0.00 |
| F37 | 2.53 | −0.51 0.46 2.43 | 0.15 | 0.00 |
| F71 | 2.66 | 0.42 2.47 0.90 | 0.11 | 0.00 |
| F41 | 2.90 | −0.37 2.35 −1.66 | 0.32 | 0.00 |
| F26 | 3.07 | 2.92 0.08 −0.95 | 0.17 | 0.00 |
| F6 | 3.43 | 0.65 −2.22 2.53 | 0.19 | 0.00 |
| Pt91 | 3.65 | −0.09 2.34 2.80 | 0.02 | 0.00 |
| Si82 | 3.73 | 0.18 −3.44 1.45 | 0.04 | 0.00 |
| Mn84 | 3.75 | 3.67 0.27 0.71 | 0.06 | 2.91 |
| F19 | 3.76 | −1.43 −3.00 1.76 | 0.10 | 0.00 |

VASP's levels round the last filled one were these, in eV.

```
 spin component 1
 k-point     1 :       0.2300    0.2700   -0.3750
  band No.  band energies     occupation
    384      -0.1759      1.00000
    385      -0.0769      1.00000
    386      -0.0073      1.00000
    387       0.0097      1.00000
    388       0.0292      1.00000
    389       0.0675      1.00000
    390       1.9727      0.00000
    391       2.1106      0.00000
    392       2.2537      0.00000
    393       2.4114      0.00000
    394       2.7494      0.00000
    395       2.9088      0.00000
 spin component 2
 k-point     1 :       0.2300    0.2700   -0.3750
  band No.  band energies     occupation
    378      -0.1792      1.00000
    379      -0.0772      1.00000
    380      -0.0084      1.00000
    381       0.0033      1.00000
    382       0.0252      1.00000
    383       0.0658      1.00000
    384       2.7174      0.00000
    385       2.8949      0.00000
    386       2.9422      0.00000
    387       3.0131      0.00000
    388       3.0707      0.00000
    389       3.1971      0.00000
```

The mean potential at the atoms differs from the perfect cell's so that −0.182 eV is added to each, and the perfect cell's highest filled level, −0.242 eV, is taken away. The shares are from VASP's projections on the atoms.

| Spin | Band | Level (eV) | Filling | Atoms spanned | Largest shares |
|---|---|---|---|---|---|
| up | 389 | 0.13 | 1.00 | 3.8 | Pt89 49%, F73 10%, F30 7% |
| up | 390 | 2.03 | 0.00 | 2.3 | Mn84 64%, F46 11%, F8 9% |
| down | 383 | 0.13 | 1.00 | 3.7 | Pt89 49%, F73 10%, F30 8% |
| down | 384 | 2.78 | 0.00 | 4.1 | Pt90 44%, Pt91 18%, F39 9% |

VASP's potentials at the atoms were these, in eV.

```
       1 -61.5854       2 -61.4809       3 -82.6339       4 -82.5258       5 -82.5513
       6 -82.4385       7 -84.5406       8 -82.8386       9 -84.4411      10 -82.7376
      11 -82.4005      12 -82.2537      13 -82.3860      14 -83.4014      15 -82.2810
      16 -81.0062      17 -80.9554      18 -80.9013      19 -82.3458      20 -82.4835
      21 -82.6397      22 -82.3802      23 -82.1037      24 -82.2791      25 -81.8044
      26 -82.3840      27 -82.1689      28 -82.4232      29 -82.6171      30 -81.8444
      31 -82.2513      32 -84.4440      33 -82.0994      34 -84.5057      35 -82.2178
      36 -82.2671      37 -82.3538      38 -82.7458      39 -82.7012      40 -82.2418
      41 -82.9145      42 -82.3183      43 -84.4290      44 -82.3648      45 -84.3618
      46 -82.4468      47 -82.2105      48 -82.5428      49 -82.4910      50 -83.5997
      51 -82.5052      52 -80.9735      53 -80.8995      54 -80.9138      55 -82.1041
      56 -82.6653      57 -82.6729      58 -82.0869      59 -82.0412      60 -81.7713
      61 -81.5617      62 -82.0944      63 -82.4450      64 -81.5619      65 -81.5202
      66 -82.0920      67 -82.2636      68 -84.5612      69 -81.9665      70 -84.3993
      71 -82.7486      72 -82.1068      73 -81.7801      74 -82.5506      75 -50.7375
      76 -50.3661      77 -50.0948      78 -51.0465      79 -50.2396      80 -50.2154
      81 -50.2437      82 -91.5741      83 -91.1521      84 -81.4452      85 -81.3016
      86 -64.7905      87 -64.9903      88 -79.7263      89 -79.6258      90 -80.0000
      91 -79.9482      92-101.5952      93-101.2671      94-100.9599      95-101.2765
      96-101.0074      97-101.0766      98-100.7462      99-101.1823     100-100.8509
```

The point-charge model gives +0.195 eV for the images. Beyond 5.07 Å the 59 far atoms' potentials differ from the model's by −0.190 V, with a scatter of 0.090 V. So E_corr = 0.195 − (+1)(−0.190) = +0.385 eV.

E_defect − E_perfect = −1268.4392 − (−1215.3589) = −53.080 eV.

With the second sampling of k the same atoms gave this.

```
   1 F= -.12683544E+04 E0= -.12683544E+04  d E =-.482934E-32  mag=     5.9998
```

There the difference is −1268.3544 − (−1215.2737) = −53.081 eV. The error bar is √(0.000² + 0.090² + 0.002²), which is rounded to 0.09 eV.

Against the pure elements, with E_F = 0, E_f = −53.080 + (0.385) + (−3.278) − (−55.900) + (+1)(−0.234) = −0.31 ± 0.09 eV. It becomes −0.31 + (−4.61) − (−4.56) = −0.36 eV when fixed by the rival phases.

##### Charge 0

VASP printed this energy after each step of the relaxation, in eV, and then these last iterations.

```
   1 F= -.12656133E+04 E0= -.12656118E+04  d E =-.303485E-02  mag=     7.0000
   1 F= -.12666945E+04 E0= -.12666945E+04  d E =-.126669E+04  mag=     7.0000
   2 F= -.12669454E+04 E0= -.12669454E+04  d E =-.126695E+04  mag=     7.0000
   3 F= -.12671858E+04 E0= -.12671858E+04  d E =-.126719E+04  mag=     7.0000
   4 F= -.12672375E+04 E0= -.12672375E+04  d E =-.126724E+04  mag=     7.0000
   5 F= -.12672599E+04 E0= -.12672599E+04  d E =-.126726E+04  mag=     7.0000
   6 F= -.12672718E+04 E0= -.12672718E+04  d E =-.126727E+04  mag=     7.0000
   7 F= -.12672839E+04 E0= -.12672839E+04  d E =-.126728E+04  mag=     7.0000
   8 F= -.12672923E+04 E0= -.12672923E+04  d E =-.126729E+04  mag=     7.0000
   9 F= -.12672993E+04 E0= -.12672993E+04  d E =-.126730E+04  mag=     7.0000
  10 F= -.12673038E+04 E0= -.12673038E+04  d E =-.126730E+04  mag=     7.0000
  11 F= -.12671425E+04 E0= -.12671425E+04  d E =-.126714E+04  mag=     7.0000
  12 F= -.12673061E+04 E0= -.12673061E+04  d E =-.126731E+04  mag=     7.0000
  13 F= -.12672481E+04 E0= -.12672481E+04  d E =-.126725E+04  mag=     7.0000
  14 F= -.12673078E+04 E0= -.12673078E+04  d E =-.126731E+04  mag=     7.0000
  15 F= -.12672957E+04 E0= -.12672957E+04  d E =-.126730E+04  mag=     7.0000
  16 F= -.12673139E+04 E0= -.12673139E+04  d E =-.126731E+04  mag=     7.0000
  17 F= -.12673199E+04 E0= -.12673199E+04  d E =-.126732E+04  mag=     7.0000
  18 F= -.12673109E+04 E0= -.12673109E+04  d E =-.126731E+04  mag=     7.0000
  19 F= -.12673278E+04 E0= -.12673278E+04  d E =-.126733E+04  mag=     7.0000
  20 F= -.12673214E+04 E0= -.12673214E+04  d E =-.126732E+04  mag=     7.0000
  21 F= -.12673307E+04 E0= -.12673307E+04  d E =-.126733E+04  mag=     7.0000
  22 F= -.12673292E+04 E0= -.12673292E+04  d E =-.126733E+04  mag=     7.0000
  23 F= -.12673315E+04 E0= -.12673315E+04  d E =-.126733E+04  mag=     7.0000
  24 F= -.12655887E+04 E0= -.12655887E+04  d E =-.126559E+04  mag=     7.0000
  25 F= -.12673170E+04 E0= -.12673170E+04  d E =-.126732E+04  mag=     7.0000
  26 F= -.12673279E+04 E0= -.12673279E+04  d E =-.126733E+04  mag=     7.0000
   1 F= -.12673282E+04 E0= -.12673282E+04  d E =-.142330E-11  mag=     7.0000

       N       E                     dE             d eps       ncg     rms          rms(c)
DAV:   1    -0.126732815350E+04   -0.12673E+04   -0.73966E-06   856   0.692E-03    0.629E-03
DAV:   2    -0.126732815491E+04   -0.14100E-05   -0.15086E-06   832   0.391E-03    0.589E-03
DAV:   3    -0.126732815512E+04   -0.21435E-06   -0.53467E-07   832   0.191E-03
   1 F= -.12673282E+04 E0= -.12673282E+04  d E =-.142330E-11  mag=     7.0000

  free  energy   TOTEN  =     -1267.32815512 eV
  energy  without entropy=    -1267.32815512  energy(sigma->0) =    -1267.32815512
```

It has 1 electron more than the nominal charges would give. It started from PET-MAD's structure, with the bonds round one or two ions bent to hold the extra charge, slightly shaken. In 28 steps F fell by 1.71 eV, E0 ended at −1267.3282 eV, and the largest force ended at 0.337 eV/Å. The cell's moment is 7.00 μB, against 6.00 without the defect. The relaxation and the second sampling of k took 85 min of wall time on 16 CPU cores.

Its atoms are C 1 to 2, F 3 to 74, Na 75 to 81, Si 82 to 83, Mn 84 to 85, Se 86 to 87, Pt 88 to 91 and Pb 92 to 100. These are the relaxed atoms nearest to the defect, and any others that moved far, with the moments that VASP found in their spheres.

| Atom | From the defect (Å) | Offset x, y, z (Å) | Moved (Å) | Moment (μB) |
|---|---|---|---|---|
| Pb92 (the defect's) | 0.00 | 0.00 0.00 0.00 | 0.31 | 0.00 |
| F8 | 2.31 | 1.69 −0.33 1.53 | 0.36 | 0.03 |
| F29 | 2.33 | 0.07 −2.32 0.24 | 0.13 | 0.00 |
| F28 | 2.52 | 0.45 −0.07 −2.48 | 0.52 | 0.00 |
| F37 | 2.55 | −0.78 0.48 2.38 | 0.26 | 0.00 |
| F10 | 2.56 | −2.47 0.68 −0.04 | 0.13 | 0.00 |
| F71 | 2.67 | 0.30 2.49 0.93 | 0.16 | 0.00 |
| F26 | 2.72 | 2.55 0.17 −0.92 | 0.40 | 0.01 |
| F41 | 2.95 | −0.49 2.36 −1.71 | 0.31 | 0.00 |
| F6 | 3.59 | 0.41 −2.36 2.67 | 0.06 | 0.00 |
| Mn84 | 3.65 | 3.56 0.27 0.73 | 0.11 | 3.80 |
| Pt91 | 3.66 | −0.29 2.32 2.81 | 0.08 | 0.00 |
| Si82 | 3.79 | 0.01 −3.49 1.47 | 0.09 | 0.00 |
| Pt90 | 3.79 | 0.03 1.57 −3.45 | 0.17 | 0.00 |
| Na78 | 3.84 | 1.70 3.34 −0.83 | 0.30 | 0.00 |
| F54 | 5.12 | 3.96 2.59 −1.97 | 0.43 | 0.00 |

VASP's levels round the last filled one were these, in eV.

```
 spin component 1
 k-point     1 :       0.2300    0.2700   -0.3750
  band No.  band energies     occupation
    385      -0.1208      1.00000
    386      -0.0839      1.00000
    387      -0.0264      1.00000
    388      -0.0105      1.00000
    389       0.0195      1.00000
    390       0.4443      1.00000
    391       2.1009      0.00000
    392       2.3472      0.00000
    393       2.7463      0.00000
    394       2.7894      0.00000
    395       2.9197      0.00000
    396       3.0201      0.00000
 spin component 2
 k-point     1 :       0.2300    0.2700   -0.3750
  band No.  band energies     occupation
    378      -0.1442      1.00000
    379      -0.1228      1.00000
    380      -0.0856      1.00000
    381      -0.0277      1.00000
    382      -0.0144      1.00000
    383       0.0101      1.00000
    384       2.7372      0.00000
    385       2.9119      0.00000
    386       2.9950      0.00000
    387       3.0820      0.00000
    388       3.1334      0.00000
    389       3.1520      0.00000
```

The mean potential at the atoms differs from the perfect cell's so that −0.234 eV is added to each, and the perfect cell's highest filled level, −0.242 eV, is taken away. The shares are from VASP's projections on the atoms.

| Spin | Band | Level (eV) | Filling | Atoms spanned | Largest shares |
|---|---|---|---|---|---|
| up | 390 | 0.45 | 1.00 | 3 | Mn84 54%, F46 15%, F8 10% |
| up | 391 | 2.11 | 0.00 | 2.2 | Mn85 66%, F44 11%, F10 9% |
| down | 383 | 0.02 | 1.00 | 9.3 | Pt89 25%, Pb98 13%, Pt88 10% |
| down | 384 | 2.75 | 0.00 | 3.9 | Pt90 45%, Pt91 17%, F39 9% |

E_defect − E_perfect = −1267.3282 − (−1215.3589) = −51.969 eV.

With the second sampling of k the same atoms gave this.

```
   1 F= -.12672459E+04 E0= -.12672459E+04  d E =-.233547E-18  mag=     7.0000
```

There the difference is −1267.2459 − (−1215.2737) = −51.972 eV. The error bar is √(0.003² + 0.009²), which is rounded to 0.01 eV.

Against the pure elements, with E_F = 0, E_f = −51.969 + (−3.278) − (−55.900) = 0.65 ± 0.01 eV. It becomes 0.65 + (−4.61) − (−4.56) = 0.60 eV when fixed by the rival phases.

##### Charge −1

VASP printed this energy after each step of the relaxation, in eV, and then these last iterations.

```
   1 F= -.12628719E+04 E0= -.12628717E+04  d E =-.450459E-03  mag=     7.9994
   1 F= -.12643610E+04 E0= -.12643610E+04  d E =-.126436E+04  mag=     7.9991
   2 F= -.12651912E+04 E0= -.12651912E+04  d E =-.126519E+04  mag=     7.9984
   3 F= -.12654539E+04 E0= -.12654539E+04  d E =-.126545E+04  mag=     8.0027
   4 F= -.12656209E+04 E0= -.12656209E+04  d E =-.126562E+04  mag=     7.9997
   5 F= -.12656923E+04 E0= -.12656923E+04  d E =-.126569E+04  mag=     7.9998
   6 F= -.12657562E+04 E0= -.12657562E+04  d E =-.126576E+04  mag=     8.0003
   7 F= -.12658128E+04 E0= -.12658128E+04  d E =-.126581E+04  mag=     7.9999
   8 F= -.12658780E+04 E0= -.12658780E+04  d E =-.126588E+04  mag=     7.9995
   9 F= -.12659053E+04 E0= -.12659053E+04  d E =-.126591E+04  mag=     8.0001
  10 F= -.12659725E+04 E0= -.12659725E+04  d E =-.126597E+04  mag=     7.9999
  11 F= -.12659886E+04 E0= -.12659886E+04  d E =-.126599E+04  mag=     7.9999
  12 F= -.12659990E+04 E0= -.12659990E+04  d E =-.126600E+04  mag=     7.9998
  13 F= -.12660056E+04 E0= -.12660056E+04  d E =-.126601E+04  mag=     8.0000
  14 F= -.12660087E+04 E0= -.12660087E+04  d E =-.126601E+04  mag=     8.0001
  15 F= -.12660116E+04 E0= -.12660116E+04  d E =-.126601E+04  mag=     8.0000
  16 F= -.12660137E+04 E0= -.12660137E+04  d E =-.126601E+04  mag=     7.9999
  17 F= -.12660158E+04 E0= -.12660158E+04  d E =-.126602E+04  mag=     8.0000
  18 F= -.12660134E+04 E0= -.12660134E+04  d E =-.126601E+04  mag=     7.9999
  19 F= -.12660155E+04 E0= -.12660155E+04  d E =-.126602E+04  mag=     8.0001
  20 F= -.12660156E+04 E0= -.12660156E+04  d E =-.126602E+04  mag=     7.9999
  21 F= -.12660190E+04 E0= -.12660190E+04  d E =-.126602E+04  mag=     8.0000
   1 F= -.12660206E+04 E0= -.12660206E+04  d E =-.398140E-24  mag=     8.0000

       N       E                     dE             d eps       ncg     rms          rms(c)
...
DAV:   7    -0.126602265382E+04    0.27293E-02   -0.63526E-03  1584   0.228E-01    0.267E-01
DAV:   8    -0.126602210538E+04    0.54844E-03   -0.91180E-03  2272   0.270E-01    0.172E-01
DAV:   9    -0.126602122958E+04    0.87580E-03   -0.31066E-03  1976   0.213E-01    0.990E-02
DAV:  10    -0.126602095323E+04    0.27635E-03   -0.99558E-04  1512   0.132E-01    0.596E-02
DAV:  11    -0.126602063681E+04    0.31642E-03   -0.79495E-04  1224   0.149E-01    0.464E-02
DAV:  12    -0.126602060737E+04    0.29441E-04   -0.45814E-04   960   0.725E-02
   1 F= -.12660206E+04 E0= -.12660206E+04  d E =-.398140E-24  mag=     8.0000

  free  energy   TOTEN  =     -1266.02060737 eV
  energy  without entropy=    -1266.02060737  energy(sigma->0) =    -1266.02060737
```

It has 2 electrons more than the nominal charges would give. It started from the perfect crystal's positions, with the bonds round one or two ions bent to hold the extra charge, slightly shaken. In 23 steps F fell by 3.15 eV, E0 ended at −1266.0206 eV, and the largest force ended at 0.061 eV/Å. The cell's moment is 8.00 μB, against 6.00 without the defect. The relaxation and the second sampling of k took 79 min of wall time on 16 CPU cores.

Its atoms are C 1 to 2, F 3 to 74, Na 75 to 81, Si 82 to 83, Mn 84 to 85, Se 86 to 87, Pt 88 to 91 and Pb 92 to 100. These are the relaxed atoms nearest to the defect, and any others that moved far, with the moments that VASP found in their spheres.

| Atom | From the defect (Å) | Offset x, y, z (Å) | Moved (Å) | Moment (μB) |
|---|---|---|---|---|
| Pb92 (the defect's) | 0.00 | 0.00 0.00 0.00 | 0.36 | 0.00 |
| F29 | 2.35 | 0.00 −2.34 0.30 | 0.08 | 0.00 |
| F8 | 2.37 | 1.73 −0.42 1.56 | 0.37 | 0.03 |
| F10 | 2.37 | −2.25 0.75 −0.15 | 0.33 | 0.04 |
| F28 | 2.51 | 0.43 −0.08 −2.48 | 0.52 | 0.00 |
| F37 | 2.55 | −0.74 0.43 2.40 | 0.21 | 0.00 |
| F71 | 2.67 | 0.28 2.48 0.95 | 0.19 | 0.00 |
| F26 | 2.80 | 2.64 0.02 −0.94 | 0.27 | 0.01 |
| F41 | 3.00 | −0.49 2.40 −1.74 | 0.22 | 0.00 |
| Pt91 | 3.65 | −0.29 2.29 2.83 | 0.05 | 0.00 |
| Mn84 | 3.65 | 3.57 0.21 0.76 | 0.14 | 3.80 |
| F6 | 3.67 | 0.42 −2.43 2.72 | 0.06 | 0.00 |
| F67 | 3.76 | 3.09 2.01 0.75 | 0.18 | −0.01 |
| Pt90 | 3.79 | 0.04 1.57 −3.45 | 0.18 | 0.00 |
| Mn85 | 4.20 | −4.16 0.16 0.56 | 0.13 | 3.80 |

VASP's levels round the last filled one were these, in eV.

```
 spin component 1
 k-point     1 :       0.2300    0.2700   -0.3750
  band No.  band energies     occupation
    386      -0.0871      1.00000
    387      -0.0600      1.00000
    388      -0.0114      1.00000
    389       0.0233      1.00000
    390       0.4734      1.00000
    391       0.6815      1.00000
    392       2.7077      0.00000
    393       2.7813      0.00000
    394       2.8670      0.00000
    395       2.9634      0.00000
    396       3.0352      0.00000
    397       3.0669      0.00000
 spin component 2
 k-point     1 :       0.2300    0.2700   -0.3750
  band No.  band energies     occupation
    378      -0.1694      1.00000
    379      -0.1364      1.00000
    380      -0.0911      1.00000
    381      -0.0663      1.00000
    382      -0.0244      1.00000
    383       0.0175      1.00000
    384       2.7307      0.00000
    385       2.8784      0.00000
    386       2.9331      0.00000
    387       3.0379      0.00000
    388       3.0874      0.00000
    389       3.1491      0.00000
```

The mean potential at the atoms differs from the perfect cell's so that −0.289 eV is added to each, and the perfect cell's highest filled level, −0.242 eV, is taken away. The shares are from VASP's projections on the atoms.

| Spin | Band | Level (eV) | Filling | Atoms spanned | Largest shares |
|---|---|---|---|---|---|
| up | 390 | 0.43 | 1.00 | 3 | Mn84 54%, F46 14%, F8 10% |
| up | 391 | 0.63 | 1.00 | 3 | Mn85 54%, F44 16%, F10 10% |
| up | 392 | 2.66 | 0.00 | 6.3 | Pt90 29%, Pt91 23%, Mn84 9% |
| down | 383 | −0.03 | 1.00 | 6.5 | Pt89 36%, F73 8%, Pb100 6% |
| down | 384 | 2.68 | 0.00 | 4.7 | Pt90 33%, Pt91 30%, F39 7% |

VASP's potentials at the atoms were these, in eV.

```
       1 -61.7939       2 -61.6916       3 -82.6908       4 -82.4302       5 -82.6573
       6 -82.4375       7 -84.7310       8 -81.6849       9 -84.6398      10 -81.5402
      11 -82.5120      12 -82.2568      13 -82.5094      14 -83.4284      15 -82.3828
      16 -80.8649      17 -81.1033      18 -80.8925      19 -82.4077      20 -82.5707
      21 -82.6316      22 -82.3668      23 -81.5146      24 -82.2119      25 -81.8589
      26 -81.6534      27 -82.2595      28 -82.3492      29 -82.5889      30 -81.9601
      31 -81.7597      32 -84.6383      33 -81.3568      34 -84.6711      35 -82.3519
      36 -82.3382      37 -82.2159      38 -82.7601      39 -82.7120      40 -82.3088
      41 -82.8222      42 -82.4096      43 -84.6422      44 -80.9468      45 -84.5734
      46 -81.1560      47 -82.4234      48 -82.4881      49 -82.5729      50 -83.6269
      51 -82.5277      52 -80.8909      53 -81.0141      54 -80.9792      55 -82.1599
      56 -82.7514      57 -82.6017      58 -82.1531      59 -81.2307      60 -81.8775
      61 -81.7531      62 -81.6177      63 -82.4237      64 -81.6717      65 -81.5816
      66 -82.1373      67 -81.8762      68 -84.7712      69 -81.3634      70 -84.5619
      71 -82.7599      72 -82.0757      73 -81.8199      74 -82.5349      75 -50.8346
      76 -50.3514      77 -50.1862      78 -51.2030      79 -50.3222      80 -49.9381
      81 -50.3177      82 -91.5694      83 -91.2466      84 -79.1225      85 -78.9250
      86 -64.8479      87 -65.0364      88 -79.8301      89 -79.7565      90 -80.0010
      91 -79.9884      92-101.1880      93-101.0921      94-100.8012      95-101.2935
      96-101.0597      97-100.9023      98-100.6430      99-101.2650     100-100.8325
```

Mn85, 4.2 Å away, lies 2.3 V from the far atoms' median, and its moment has gone from 2.92 to 3.80 μB, so it holds a carrier. So the alignment leaves out F44. Mn84, 3.7 Å away, lies 2.1 V from the far atoms' median, and its moment has gone from 2.92 to 3.80 μB, so it holds a carrier. So the alignment leaves out F46.

The point-charge model gives +0.195 eV for the images. Beyond 5.07 Å the 58 remaining far atoms' potentials differ from the model's by −0.266 V, with a scatter of 0.143 V. So E_corr = 0.195 − (−1)(−0.266) = −0.071 eV.

E_defect − E_perfect = −1266.0206 − (−1215.3589) = −50.662 eV.

With the second sampling of k the same atoms gave this.

```
   1 F= -.12659350E+04 E0= -.12659350E+04  d E =-.393190E-45  mag=     8.0000
```

There the difference is −1265.9350 − (−1215.2737) = −50.661 eV. The error bar is √(0.000² + 0.143² + 0.002²), which is rounded to 0.15 eV.

Against the pure elements, with E_F = 0, E_f = −50.662 + (−0.071) + (−3.278) − (−55.900) + (−1)(−0.234) = 2.12 ± 0.15 eV. It becomes 2.12 + (−4.61) − (−4.56) = 2.07 eV when fixed by the rival phases.

##### Its transition levels

Its lowest states cross where E_F = (0.65 − (−0.31))/1 = 0.96 eV, from +1 to 0 and E_F = (2.12 − (0.65))/1 = 1.47 eV, from 0 to −1.

#### The Pb-on-Mn antisite, on site Mn1

##### Charge +1

VASP printed this energy after each step of the relaxation, in eV, and then these last iterations.

```
   1 F= -.12462412E+04 E0= -.12462372E+04  d E =-.797248E-02  mag=     4.0000
   1 F= -.12545285E+04 E0= -.12545243E+04  d E =-.125453E+04  mag=     4.0000
   2 F= -.12542638E+04 E0= -.12542597E+04  d E =-.125426E+04  mag=     4.0000
   3 F= -.12547105E+04 E0= -.12547064E+04  d E =-.125471E+04  mag=     4.0000
   4 F= -.12547079E+04 E0= -.12547051E+04  d E =-.125471E+04  mag=     4.0000
   5 F= -.12548099E+04 E0= -.12548077E+04  d E =-.125481E+04  mag=     4.0000
   6 F= -.12547896E+04 E0= -.12547869E+04  d E =-.125479E+04  mag=     4.0000
   7 F= -.12548355E+04 E0= -.12548333E+04  d E =-.125484E+04  mag=     4.0000
   8 F= -.12548311E+04 E0= -.12548286E+04  d E =-.125483E+04  mag=     4.0000
   9 F= -.12546260E+04 E0= -.12546242E+04  d E =-.125463E+04  mag=     4.0000
  10 F= -.12548322E+04 E0= -.12548305E+04  d E =-.125483E+04  mag=     4.0000
  11 F= -.12548303E+04 E0= -.12548293E+04  d E =-.125483E+04  mag=     4.0000
  12 F= -.12548450E+04 E0= -.12548440E+04  d E =-.125484E+04  mag=     4.0000
  13 F= -.12545470E+04 E0= -.12545462E+04  d E =-.125455E+04  mag=     4.0000
  14 F= -.12548398E+04 E0= -.12548388E+04  d E =-.125484E+04  mag=     4.0000
  15 F= -.12548406E+04 E0= -.12548398E+04  d E =-.125484E+04  mag=     4.0000
  16 F= -.12537911E+04 E0= -.12537911E+04  d E =-.125379E+04  mag=     4.0000
  17 F= -.12548107E+04 E0= -.12548103E+04  d E =-.125481E+04  mag=     4.0000
  18 F= -.12546079E+04 E0= -.12546079E+04  d E =-.125461E+04  mag=     4.0000
  19 F= -.12548036E+04 E0= -.12548035E+04  d E =-.125480E+04  mag=     4.0000
   1 F= -.12548049E+04 E0= -.12548047E+04  d E =-.350244E-03  mag=     4.0000
   1 F= -.12548466E+04 E0= -.12548455E+04  d E =-.230761E-02  mag=     4.0000

       N       E                     dE             d eps       ncg     rms          rms(c)
DAV:   1    -0.125484670756E+04   -0.12548E+04   -0.31131E-03   856   0.793E-02    0.326E-01
DAV:   2    -0.125484665016E+04    0.57404E-04   -0.29789E-04   848   0.567E-02    0.292E-01
DAV:   3    -0.125484663750E+04    0.12654E-04   -0.11981E-04   848   0.314E-02
   1 F= -.12548466E+04 E0= -.12548455E+04  d E =-.230761E-02  mag=     4.0000

  free  energy   TOTEN  =     -1254.84663750 eV
  energy  without entropy=    -1254.84432989  energy(sigma->0) =    -1254.84548369
```

It started from the perfect crystal's positions, with the bonds round one or two ions bent to hold the extra charge, slightly shaken. In 22 steps F fell by 8.61 eV, E0 ended at −1254.8455 eV, and the largest force ended at 0.358 eV/Å. The cell's moment is 4.00 μB, against 6.00 without the defect. The relaxation and the second sampling of k took 146 min of wall time on 16 CPU cores.

Its atoms are C 1 to 2, F 3 to 74, Na 75 to 82, Si 83 to 84, Mn 85, Se 86 to 87, Pt 88 to 91 and Pb 92 to 100. These are the relaxed atoms nearest to the defect, and any others that moved far, with the moments that VASP found in their spheres.

| Atom | From the defect (Å) | Offset x, y, z (Å) | Moved (Å) | Moment (μB) |
|---|---|---|---|---|
| Pb92 (the defect's) | 0.00 | 0.00 0.00 0.00 | 0.12 | 0.00 |
| F23 | 2.03 | 0.54 −1.95 −0.12 | 0.37 | 0.00 |
| F33 | 2.07 | 0.40 0.25 2.01 | 0.28 | 0.00 |
| F26 | 2.08 | −0.81 −0.27 −1.89 | 0.25 | 0.01 |
| F46 | 2.09 | 1.86 0.65 −0.69 | 0.34 | 0.00 |
| F67 | 2.09 | −0.50 2.03 −0.08 | 0.20 | 0.00 |
| F8 | 2.10 | −1.87 −0.59 0.75 | 0.28 | 0.00 |
| F54 | 3.57 | 0.64 2.14 −2.79 | 0.12 | 0.02 |
| F49 | 3.59 | −2.00 1.46 2.60 | 0.10 | 0.01 |
| Na80 | 3.64 | 0.07 2.41 2.73 | 0.06 | 0.00 |
| F47 | 3.66 | 1.96 2.66 1.58 | 0.08 | 0.01 |
| Pb98 | 3.67 | 1.57 3.16 −1.01 | 0.12 | 0.01 |
| F48 | 3.75 | 1.11 −2.21 −2.82 | 0.17 | 0.00 |
| Pb93 | 3.76 | −1.72 −0.97 3.20 | 0.12 | 0.01 |

VASP's levels round the last filled one were these, in eV.

```
 spin component 1
 k-point     1 :       0.2300    0.2700   -0.3750
  band No.  band energies     occupation
    380      -0.3680      1.00000
    381      -0.3524      1.00000
    382      -0.3253      1.00000
    383      -0.3012      1.00000
    384      -0.2844      1.00000
    385      -0.2603      1.00000
    386       2.0552      0.00000
    387       2.2438      0.00000
    388       2.6305      0.00000
    389       2.6875      0.00000
    390       2.7424      0.00000
    391       2.8029      0.00000
 spin component 2
 k-point     1 :       0.2300    0.2700   -0.3750
  band No.  band energies     occupation
    376      -0.3308      1.00000
    377      -0.3167      1.00000
    378      -0.3099      1.00000
    379      -0.2611      1.00000
    380      -0.2511      1.00000
    381      -0.1952      0.96260
    382      -0.1448      0.03740
    383       2.6431      0.00000
    384       2.7051      0.00000
    385       2.7567      0.00000
    386       2.8293      0.00000
    387       2.8832      0.00000
```

The mean potential at the atoms differs from the perfect cell's so that −0.090 eV is added to each, and the perfect cell's highest filled level, −0.242 eV, is taken away. The shares are from VASP's projections on the atoms.

| Spin | Band | Level (eV) | Filling | Atoms spanned | Largest shares |
|---|---|---|---|---|---|
| up | 385 | −0.11 | 1.00 | 16.6 | Pt91 13%, Pb96 11%, F54 9% |
| up | 386 | 2.21 | 0.00 | 2.2 | Mn85 66%, F44 10%, F10 9% |
| down | 381 | −0.04 | 0.96 | 18.9 | Pt91 15%, Pt89 7%, Pt90 7% |
| down | 382 | 0.01 | 0.04 | 22.2 | Pt91 10%, Pt89 9%, Pb100 8% |

The orbital that holds the hole, or part of it, spans 22.2 atoms and lies near the valence band's edge, so the hole has gone to the band. From this start the defect doesn't localise that carrier, so this isn't counted as a charge state of its own. The carrier is taken as free, which leaves out any weaker binding.

##### Charge 0

VASP printed this energy after each step of the relaxation, in eV, and then these last iterations.

```
   1 F= -.12532515E+04 E0= -.12532515E+04  d E =-.231135E-22  mag=     3.0007
   1 F= -.12539408E+04 E0= -.12539408E+04  d E =-.125394E+04  mag=     2.9551
   1 F= -.12547153E+04 E0= -.12547153E+04  d E =-.512481E-13  mag=     3.0000
   1 F= -.12542112E+04 E0= -.12542112E+04  d E =-.125740E-65  mag=     3.0000
   1 F= -.12549771E+04 E0= -.12549771E+04  d E =-.202372E-14  mag=     2.9993
   1 F= -.12549556E+04 E0= -.12549556E+04  d E =-.356546E-11  mag=     3.0000
   1 F= -.12550000E+04 E0= -.12550000E+04  d E =-.116401E-23  mag=     3.0000
   1 F= -.12549995E+04 E0= -.12549995E+04  d E =-.830292E-22  mag=     3.0000
   1 F= -.12550047E+04 E0= -.12550047E+04  d E =-.197821E-19  mag=     3.0000
   1 F= -.12550057E+04 E0= -.12550057E+04  d E =-.140897E-23  mag=     3.0000
   1 F= -.12550087E+04 E0= -.12550087E+04  d E =-.197238E-11  mag=     3.0000
   1 F= -.12550073E+04 E0= -.12550073E+04  d E =-.521429E-23  mag=     3.0000
   1 F= -.12550108E+04 E0= -.12550108E+04  d E =-.803980E-12  mag=     3.0000

       N       E                     dE             d eps       ncg     rms          rms(c)
...
DAV:   5    -0.125501266793E+04   -0.17829E-02   -0.29521E-02  1864   0.407E-01    0.270E-01
DAV:   6    -0.125501176874E+04    0.89919E-03   -0.43102E-03  1672   0.187E-01    0.142E-01
DAV:   7    -0.125501154924E+04    0.21950E-03   -0.92607E-04  1376   0.897E-02    0.103E-01
DAV:   8    -0.125501124016E+04    0.30908E-03   -0.24938E-04   936   0.855E-02    0.627E-02
DAV:   9    -0.125501084766E+04    0.39250E-03   -0.74772E-04  1224   0.142E-01    0.354E-02
DAV:  10    -0.125501084339E+04    0.42793E-05   -0.67999E-04  1136   0.726E-02
   1 F= -.12550108E+04 E0= -.12550108E+04  d E =-.803980E-12  mag=     3.0000

  free  energy   TOTEN  =     -1255.01084339 eV
  energy  without entropy=    -1255.01084339  energy(sigma->0) =    -1255.01084339
```

It has 2 holes more than the nominal charges would give. It started from PET-MAD's structure, with the bonds round one or two ions bent to hold the extra charge, slightly shaken. In 13 steps F fell by 1.76 eV, E0 ended at −1255.0108 eV, and the largest force ended at 0.092 eV/Å. The cell's moment is 3.00 μB, against 6.00 without the defect. The relaxation and the second sampling of k took 101 min of wall time on 16 CPU cores.

Its atoms are C 1 to 2, F 3 to 74, Na 75 to 82, Si 83 to 84, Mn 85, Se 86 to 87, Pt 88 to 91 and Pb 92 to 100. These are the relaxed atoms nearest to the defect, and any others that moved far, with the moments that VASP found in their spheres.

| Atom | From the defect (Å) | Offset x, y, z (Å) | Moved (Å) | Moment (μB) |
|---|---|---|---|---|
| Pb92 (the defect's) | 0.00 | 0.00 0.00 0.00 | 0.12 | 0.00 |
| F23 | 2.03 | 0.53 −1.96 −0.11 | 0.35 | 0.00 |
| F33 | 2.06 | 0.42 0.24 2.00 | 0.28 | 0.00 |
| F26 | 2.07 | −0.83 −0.26 −1.88 | 0.24 | 0.00 |
| F67 | 2.09 | −0.51 2.02 −0.10 | 0.19 | 0.00 |
| F46 | 2.09 | 1.86 0.61 −0.73 | 0.33 | 0.00 |
| F8 | 2.10 | −1.87 −0.60 0.75 | 0.28 | 0.00 |
| F49 | 3.57 | −1.97 1.47 2.59 | 0.09 | 0.00 |
| F54 | 3.61 | 0.64 2.16 −2.82 | 0.09 | 0.00 |
| F47 | 3.61 | 1.95 2.61 1.56 | 0.10 | 0.00 |
| Na80 | 3.66 | 0.09 2.40 2.77 | 0.07 | 0.00 |
| Pb98 | 3.66 | 1.60 3.13 −1.03 | 0.11 | 0.00 |
| F48 | 3.70 | 1.09 −2.16 −2.79 | 0.10 | 0.00 |
| Pb93 | 3.77 | −1.75 −0.96 3.20 | 0.11 | 0.00 |

VASP's levels round the last filled one were these, in eV.

```
 spin component 1
 k-point     1 :       0.2300    0.2700   -0.3750
  band No.  band energies     occupation
    380      -0.2054      1.00000
    381      -0.2036      1.00000
    382      -0.1633      1.00000
    383      -0.1495      1.00000
    384      -0.1213      1.00000
    385      -0.1082      1.00000
    386       2.0833      0.00000
    387       2.2624      0.00000
    388       2.7038      0.00000
    389       2.8355      0.00000
    390       2.8827      0.00000
    391       2.9788      0.00000
 spin component 2
 k-point     1 :       0.2300    0.2700   -0.3750
  band No.  band energies     occupation
    377      -0.2094      1.00000
    378      -0.2043      1.00000
    379      -0.1682      1.00000
    380      -0.1526      1.00000
    381      -0.1224      1.00000
    382      -0.1071      1.00000
    383       2.7030      0.00000
    384       2.8194      0.00000
    385       2.8759      0.00000
    386       2.9723      0.00000
    387       3.0168      0.00000
    388       3.1352      0.00000
```

The mean potential at the atoms differs from the perfect cell's so that −0.127 eV is added to each, and the perfect cell's highest filled level, −0.242 eV, is taken away. The shares are from VASP's projections on the atoms.

| Spin | Band | Level (eV) | Filling | Atoms spanned | Largest shares |
|---|---|---|---|---|---|
| up | 385 | 0.01 | 1.00 | 11.9 | Pt91 24%, Pt90 9%, Pt89 8% |
| up | 386 | 2.20 | 0.00 | 2.2 | Mn85 66%, F44 11%, F10 10% |
| down | 382 | 0.01 | 1.00 | 11.6 | Pt91 24%, Pt90 9%, Pt89 8% |
| down | 383 | 2.82 | 0.00 | 6.9 | Pb92 32%, Pt88 13%, F23 7% |

E_defect − E_perfect = −1255.0108 − (−1215.3589) = −39.652 eV.

With the second sampling of k the same atoms gave this.

```
   1 F= -.12549324E+04 E0= -.12549324E+04  d E =-.243642E-26  mag=     3.0000
```

There the difference is −1254.9324 − (−1215.2737) = −39.659 eV. The error bar is √(0.007² + 0.005²), which is rounded to 0.01 eV.

Against the pure elements, with E_F = 0, E_f = −39.652 + (−12.609) − (−55.900) = 3.64 ± 0.01 eV. It becomes 3.64 + (−7.56) − (−4.56) = 0.64 eV when fixed by the rival phases.

##### Charge −1

VASP printed this energy after each step of the relaxation, in eV, and then these last iterations.

```
   1 F= -.12450178E+04 E0= -.12450143E+04  d E =-.696529E-02  mag=     3.6570
   1 F= -.12528030E+04 E0= -.12528021E+04  d E =-.125280E+04  mag=     3.9427
   2 F= -.12533977E+04 E0= -.12533977E+04  d E =-.125340E+04  mag=     4.0000
   3 F= -.12534746E+04 E0= -.12534746E+04  d E =-.125347E+04  mag=     4.0000
   4 F= -.12536023E+04 E0= -.12536023E+04  d E =-.125360E+04  mag=     4.0000
   5 F= -.12536258E+04 E0= -.12536258E+04  d E =-.125363E+04  mag=     4.0000
   6 F= -.12536570E+04 E0= -.12536570E+04  d E =-.125366E+04  mag=     4.0000
   7 F= -.12536649E+04 E0= -.12536649E+04  d E =-.125366E+04  mag=     4.0000
   8 F= -.12536768E+04 E0= -.12536768E+04  d E =-.125368E+04  mag=     4.0000
   9 F= -.12536820E+04 E0= -.12536820E+04  d E =-.125368E+04  mag=     4.0000
  10 F= -.12536851E+04 E0= -.12536851E+04  d E =-.125369E+04  mag=     4.0000
  11 F= -.12536830E+04 E0= -.12536830E+04  d E =-.125368E+04  mag=     4.0000
  12 F= -.12536897E+04 E0= -.12536897E+04  d E =-.125369E+04  mag=     4.0000
  13 F= -.12536749E+04 E0= -.12536749E+04  d E =-.125367E+04  mag=     4.0000
  14 F= -.12536918E+04 E0= -.12536918E+04  d E =-.125369E+04  mag=     4.0000
  15 F= -.12536874E+04 E0= -.12536874E+04  d E =-.125369E+04  mag=     4.0000
  16 F= -.12536941E+04 E0= -.12536941E+04  d E =-.125369E+04  mag=     4.0000
  17 F= -.12536486E+04 E0= -.12536486E+04  d E =-.125365E+04  mag=     4.0000
  18 F= -.12536946E+04 E0= -.12536946E+04  d E =-.125369E+04  mag=     4.0000
  19 F= -.12536925E+04 E0= -.12536925E+04  d E =-.125369E+04  mag=     4.0000
   1 F= -.12536938E+04 E0= -.12536938E+04  d E =-.334434E-17  mag=     4.0000

       N       E                     dE             d eps       ncg     rms          rms(c)
DAV:   1    -0.125369378738E+04   -0.12537E+04   -0.12697E-04   848   0.272E-02    0.848E-03
DAV:   2    -0.125369378863E+04   -0.12427E-05   -0.23965E-05   824   0.169E-02    0.783E-03
DAV:   3    -0.125369378926E+04   -0.63634E-06   -0.86660E-06   824   0.881E-03
   1 F= -.12536938E+04 E0= -.12536938E+04  d E =-.334434E-17  mag=     4.0000

  free  energy   TOTEN  =     -1253.69378926 eV
  energy  without entropy=    -1253.69378926  energy(sigma->0) =    -1253.69378926
```

It has 1 hole more than the nominal charges would give. It started from the perfect crystal's positions, with the bonds round one or two ions bent to hold the extra charge, slightly shaken. In 21 steps F fell by 8.68 eV, E0 ended at −1253.6938 eV, and the largest force ended at 0.107 eV/Å. The cell's moment is 4.00 μB, against 6.00 without the defect. The relaxation and the second sampling of k took 126 min of wall time on 16 CPU cores.

Its atoms are C 1 to 2, F 3 to 74, Na 75 to 82, Si 83 to 84, Mn 85, Se 86 to 87, Pt 88 to 91 and Pb 92 to 100. These are the relaxed atoms nearest to the defect, and any others that moved far, with the moments that VASP found in their spheres.

| Atom | From the defect (Å) | Offset x, y, z (Å) | Moved (Å) | Moment (μB) |
|---|---|---|---|---|
| Pb92 (the defect's) | 0.00 | 0.00 0.00 0.00 | 0.13 | 0.00 |
| F23 | 2.03 | 0.54 −1.95 −0.08 | 0.35 | 0.00 |
| F33 | 2.06 | 0.38 0.26 2.00 | 0.28 | 0.00 |
| F26 | 2.07 | −0.83 −0.28 −1.88 | 0.23 | 0.00 |
| F67 | 2.08 | −0.53 2.00 −0.15 | 0.20 | 0.00 |
| F46 | 2.09 | 1.85 0.61 −0.75 | 0.35 | 0.00 |
| F8 | 2.10 | −1.88 −0.60 0.73 | 0.25 | 0.00 |
| F49 | 3.58 | −1.97 1.50 2.58 | 0.06 | 0.00 |
| F47 | 3.60 | 1.89 2.66 1.53 | 0.12 | 0.00 |
| F54 | 3.62 | 0.67 2.13 −2.85 | 0.07 | 0.00 |
| Pb98 | 3.67 | 1.58 3.14 −1.06 | 0.14 | 0.00 |
| Na80 | 3.69 | 0.11 2.38 2.82 | 0.12 | 0.00 |
| F48 | 3.69 | 1.08 −2.15 −2.81 | 0.09 | 0.00 |
| F73 | 3.73 | 3.26 0.26 1.79 | 0.17 | 0.00 |
| Mn85 | 7.51 | 7.51 0.04 −0.02 | 0.05 | 3.80 |

VASP's levels round the last filled one were these, in eV.

```
 spin component 1
 k-point     1 :       0.2300    0.2700   -0.3750
  band No.  band energies     occupation
    381      -0.2127      1.00000
    382      -0.1816      1.00000
    383      -0.1619      1.00000
    384      -0.1170      1.00000
    385      -0.0497      1.00000
    386       0.7594      1.00000
    387       2.6265      0.00000
    388       2.8048      0.00000
    389       2.8282      0.00000
    390       2.9379      0.00000
    391       2.9602      0.00000
    392       3.0432      0.00000
 spin component 2
 k-point     1 :       0.2300    0.2700   -0.3750
  band No.  band energies     occupation
    377      -0.2282      1.00000
    378      -0.2175      1.00000
    379      -0.1874      1.00000
    380      -0.1619      1.00000
    381      -0.1301      1.00000
    382      -0.0637      1.00000
    383       2.6270      0.00000
    384       2.8077      0.00000
    385       2.8570      0.00000
    386       2.9600      0.00000
    387       2.9784      0.00000
    388       3.1456      0.00000
```

The mean potential at the atoms differs from the perfect cell's so that −0.186 eV is added to each, and the perfect cell's highest filled level, −0.242 eV, is taken away. The shares are from VASP's projections on the atoms.

| Spin | Band | Level (eV) | Filling | Atoms spanned | Largest shares |
|---|---|---|---|---|---|
| up | 386 | 0.82 | 1.00 | 2.8 | Mn85 56%, F44 14%, F10 13% |
| up | 387 | 2.68 | 0.00 | 6.6 | Pb92 32%, Pt88 13%, F23 8% |
| down | 382 | −0.01 | 1.00 | 15.1 | Pt89 15%, Pb94 10%, F18 9% |
| down | 383 | 2.68 | 0.00 | 6.6 | Pb92 32%, Pt88 13%, F23 8% |

But the nominal charges don't describe this state. The highest filled orbital is led by Mn85, where an electron's potential energy has changed by +2.4 eV, so that ion has been reduced.

VASP's potentials at the atoms were these, in eV.

```
       1 -61.9046       2 -61.7904       3 -82.7037       4 -82.3150       5 -82.7861
       6 -82.4959       7 -84.8466       8 -82.2869       9 -84.7670      10 -81.0139
      11 -82.5077      12 -82.6463      13 -82.5575      14 -83.6252      15 -82.4372
      16 -81.1958      17 -81.1548      18 -80.9206      19 -82.3722      20 -82.7585
      21 -82.7754      22 -82.2902      23 -82.1250      24 -82.0511      25 -81.8324
      26 -82.3308      27 -82.3795      28 -81.7661      29 -81.7885      30 -82.1315
      31 -81.8040      32 -84.7315      33 -82.1947      34 -84.7994      35 -82.4483
      36 -82.3279      37 -82.0118      38 -82.7631      39 -82.6583      40 -82.3321
      41 -82.6616      42 -82.4333      43 -84.7422      44 -81.0340      45 -84.6657
      46 -82.4004      47 -82.5925      48 -82.3243      49 -82.6780      50 -83.6348
      51 -82.4284      52 -80.9328      53 -81.1158      54 -81.0125      55 -82.3741
      56 -82.6964      57 -82.5869      58 -82.3392      59 -81.3461      60 -81.9479
      61 -81.8726      62 -81.5251      63 -82.5083      64 -81.8341      65 -81.6867
      66 -82.1458      67 -82.4715      68 -84.8517      69 -81.3551      70 -84.6542
      71 -82.4976      72 -82.2884      73 -81.8697      74 -82.8425      75 -50.9679
      76 -50.4296      77 -50.2599      78 -50.2809      79 -51.0090      80 -50.6006
      81 -50.1466      82 -50.3976      83 -91.3894      84 -91.3615      85 -78.9454
      86 -65.0816      87 -64.9971      88 -79.9603      89 -79.8845      90 -79.8797
      91 -79.9368      92-101.8755      93-101.3431      94-100.6199      95-101.4263
      96-101.0944      97-100.9645      98-100.9770      99-101.3874     100-100.9047
```

Mn85, 7.5 Å away, lies 2.5 V from the far atoms' median, and its moment has gone from 2.92 to 3.80 μB, so it holds a carrier. So the alignment leaves out F10, F31, F44, F59, F62, F69 and Mn85.

The point-charge model gives +0.195 eV for the images. Beyond 5.07 Å the 52 remaining far atoms' potentials differ from the model's by −0.162 V, with a scatter of 0.128 V. So E_corr = 0.195 − (−1)(−0.162) = +0.033 eV.

E_defect − E_perfect = −1253.6938 − (−1215.3589) = −38.335 eV.

With the second sampling of k the same atoms gave this.

```
   1 F= -.12536152E+04 E0= -.12536152E+04  d E =-.397930E-35  mag=     4.0000
```

There the difference is −1253.6152 − (−1215.2737) = −38.341 eV. The error bar is √(0.007² + 0.128² + 0.004²), which is rounded to 0.13 eV.

Against the pure elements, with E_F = 0, E_f = −38.335 + (0.033) + (−12.609) − (−55.900) + (−1)(−0.234) = 5.22 ± 0.13 eV. It becomes 5.22 + (−7.56) − (−4.56) = 2.22 eV when fixed by the rival phases.

##### Charge −2

VASP printed this energy after each step of the relaxation, in eV, and then these last iterations.

```
   1 F= -.12427406E+04 E0= -.12427355E+04  d E =-.102201E-01  mag=     3.1623
   1 F= -.12501320E+04 E0= -.12501257E+04  d E =-.125013E+04  mag=     3.2751
   2 F= -.12497171E+04 E0= -.12497126E+04  d E =-.124972E+04  mag=     3.2682
   3 F= -.12506991E+04 E0= -.12506932E+04  d E =-.125070E+04  mag=     3.4028
   4 F= -.12508073E+04 E0= -.12508028E+04  d E =-.125081E+04  mag=     3.2297
   5 F= -.12491861E+04 E0= -.12491814E+04  d E =-.124919E+04  mag=     3.5318
   6 F= -.12509015E+04 E0= -.12508983E+04  d E =-.125090E+04  mag=     3.2800
   7 F= -.12502166E+04 E0= -.12502166E+04  d E =-.125022E+04  mag=     3.0000
   8 F= -.12511126E+04 E0= -.12511126E+04  d E =-.125111E+04  mag=     3.0000
   9 F= -.12511904E+04 E0= -.12511904E+04  d E =-.125119E+04  mag=     3.0000
  10 F= -.12513212E+04 E0= -.12513212E+04  d E =-.125132E+04  mag=     3.0000
  11 F= -.12513797E+04 E0= -.12513797E+04  d E =-.125138E+04  mag=     3.0000
  12 F= -.12514201E+04 E0= -.12514201E+04  d E =-.125142E+04  mag=     3.0000
  13 F= -.12514377E+04 E0= -.12514377E+04  d E =-.125144E+04  mag=     3.0000
  14 F= -.12514457E+04 E0= -.12514457E+04  d E =-.125145E+04  mag=     3.0000
  15 F= -.12514547E+04 E0= -.12514547E+04  d E =-.125145E+04  mag=     3.0000
  16 F= -.12514515E+04 E0= -.12514515E+04  d E =-.125145E+04  mag=     3.0000
  17 F= -.12514599E+04 E0= -.12514599E+04  d E =-.125146E+04  mag=     3.0000
  18 F= -.12513575E+04 E0= -.12513575E+04  d E =-.125136E+04  mag=     3.0000
  19 F= -.12514661E+04 E0= -.12514661E+04  d E =-.125147E+04  mag=     3.0000
  20 F= -.12514092E+04 E0= -.12514092E+04  d E =-.125141E+04  mag=     3.0000
  21 F= -.12514665E+04 E0= -.12514665E+04  d E =-.125147E+04  mag=     3.0000
  22 F= -.12514654E+04 E0= -.12514654E+04  d E =-.125147E+04  mag=     3.0000
  23 F= -.12514723E+04 E0= -.12514723E+04  d E =-.125147E+04  mag=     3.0000
  24 F= -.12514630E+04 E0= -.12514630E+04  d E =-.125146E+04  mag=     3.0000
  25 F= -.12514821E+04 E0= -.12514821E+04  d E =-.125148E+04  mag=     3.0000
  26 F= -.12514754E+04 E0= -.12514754E+04  d E =-.125148E+04  mag=     3.0000
  27 F= -.12514872E+04 E0= -.12514872E+04  d E =-.125149E+04  mag=     3.0000
  28 F= -.12514737E+04 E0= -.12514737E+04  d E =-.125147E+04  mag=     3.0000
  29 F= -.12514890E+04 E0= -.12514890E+04  d E =-.125149E+04  mag=     3.0000
  30 F= -.12514806E+04 E0= -.12514806E+04  d E =-.125148E+04  mag=     3.0000
  31 F= -.12514917E+04 E0= -.12514917E+04  d E =-.125149E+04  mag=     3.0000
  32 F= -.12514691E+04 E0= -.12514691E+04  d E =-.125147E+04  mag=     3.0000
  33 F= -.12514919E+04 E0= -.12514919E+04  d E =-.125149E+04  mag=     3.0000
  34 F= -.12514921E+04 E0= -.12514921E+04  d E =-.125149E+04  mag=     3.0000
   1 F= -.12514938E+04 E0= -.12514938E+04  d E =-.358714E-52  mag=     3.0000

       N       E                     dE             d eps       ncg     rms          rms(c)
DAV:   1    -0.125149377687E+04   -0.12515E+04   -0.15518E-05   824   0.803E-03    0.499E-03
DAV:   2    -0.125149377729E+04   -0.41943E-06   -0.27744E-06   816   0.482E-03    0.449E-03
DAV:   3    -0.125149377751E+04   -0.21805E-06   -0.10001E-06   824   0.271E-03
   1 F= -.12514938E+04 E0= -.12514938E+04  d E =-.358714E-52  mag=     3.0000

  free  energy   TOTEN  =     -1251.49377751 eV
  energy  without entropy=    -1251.49377751  energy(sigma->0) =    -1251.49377751
```

At this charge every ion could keep its nominal one. It started from the perfect crystal's positions, slightly shaken. In 36 steps F fell by 8.75 eV, E0 ended at −1251.4938 eV, and the largest force ended at 0.095 eV/Å. The cell's moment is 3.00 μB, against 6.00 without the defect. The relaxation and the second sampling of k took 178 min of wall time on 16 CPU cores.

Its atoms are C 1 to 2, F 3 to 74, Na 75 to 82, Si 83 to 84, Mn 85, Se 86 to 87, Pt 88 to 91 and Pb 92 to 100. These are the relaxed atoms nearest to the defect, and any others that moved far, with the moments that VASP found in their spheres.

| Atom | From the defect (Å) | Offset x, y, z (Å) | Moved (Å) | Moment (μB) |
|---|---|---|---|---|
| Pb92 (the defect's) | 0.00 | 0.00 0.00 0.00 | 0.15 | 0.00 |
| F23 | 2.03 | 0.59 −1.94 −0.04 | 0.39 | 0.00 |
| F33 | 2.05 | 0.38 0.26 2.00 | 0.22 | 0.00 |
| F26 | 2.07 | −0.76 −0.35 −1.90 | 0.29 | 0.00 |
| F67 | 2.08 | −0.59 1.98 −0.26 | 0.28 | 0.00 |
| F46 | 2.09 | 1.86 0.61 −0.74 | 0.40 | 0.00 |
| F8 | 2.09 | −1.87 −0.61 0.70 | 0.21 | 0.00 |
| F47 | 3.47 | 1.83 2.57 1.45 | 0.29 | 0.00 |
| F49 | 3.55 | −1.91 1.52 2.57 | 0.15 | 0.00 |
| Pb98 | 3.66 | 1.56 3.11 −1.14 | 0.23 | 0.00 |
| F54 | 3.67 | 0.76 2.04 −2.95 | 0.23 | 0.00 |
| F73 | 3.69 | 3.23 0.20 1.78 | 0.22 | 0.00 |
| F48 | 3.72 | 1.08 −2.22 −2.78 | 0.17 | 0.00 |
| Na80 | 3.82 | 0.21 2.36 2.99 | 0.27 | 0.00 |
| F21 | 5.09 | 2.17 0.15 −4.60 | 0.42 | −0.07 |
| F27 | 5.19 | 2.81 2.04 3.85 | 0.40 | 0.00 |
| Pt88 | 5.75 | 3.94 1.50 −3.91 | 0.13 | −0.71 |

VASP's levels round the last filled one were these, in eV.

```
 spin component 1
 k-point     1 :       0.2300    0.2700   -0.3750
  band No.  band energies     occupation
    381      -0.1470      1.00000
    382      -0.1307      1.00000
    383       0.4108      1.00000
    384       0.6704      1.00000
    385       0.7578      1.00000
    386       0.7921      1.00000
    387       2.6809      0.00000
    388       2.7834      0.00000
    389       2.8400      0.00000
    390       2.8978      0.00000
    391       2.9911      0.00000
    392       3.0711      0.00000
 spin component 2
 k-point     1 :       0.2300    0.2700   -0.3750
  band No.  band energies     occupation
    378      -0.1645      1.00000
    379      -0.1423      1.00000
    380       0.2595      1.00000
    381       0.5059      1.00000
    382       0.5836      1.00000
    383       1.4890      1.00000
    384       2.6862      0.00000
    385       2.8229      0.00000
    386       2.8550      0.00000
    387       2.9401      0.00000
    388       3.0701      0.00000
    389       3.0811      0.00000
```

The mean potential at the atoms differs from the perfect cell's so that −0.222 eV is added to each, and the perfect cell's highest filled level, −0.242 eV, is taken away. The shares are from VASP's projections on the atoms.

| Spin | Band | Level (eV) | Filling | Atoms spanned | Largest shares |
|---|---|---|---|---|---|
| up | 383 | 0.43 | 1.00 | 1.9 | Pt88 71%, F3 8%, F5 7% |
| up | 384 | 0.69 | 1.00 | 3 | Mn85 54%, F44 14%, F10 13% |
| up | 385 | 0.78 | 1.00 | 2 | Pt88 69%, F64 10%, F61 10% |
| up | 386 | 0.81 | 1.00 | 2 | Pt88 68%, F64 13%, F61 12% |
| up | 387 | 2.70 | 0.00 | 5.6 | Pb92 37%, F33 9%, F23 9% |
| down | 380 | 0.28 | 1.00 | 2.2 | Pt88 67%, F3 8%, F5 7% |
| down | 381 | 0.53 | 1.00 | 2.1 | Pt88 66%, F64 12%, F61 11% |
| down | 382 | 0.60 | 1.00 | 2 | Pt88 67%, F64 15%, F61 14% |
| down | 383 | 1.51 | 1.00 | 2.3 | Pt88 63%, F20 16%, F21 10% |
| down | 384 | 2.71 | 0.00 | 5.3 | Pb92 38%, F33 10%, F23 9% |

But the nominal charges don't describe this state. The highest filled orbital is led by Pt88, where an electron's potential energy has changed by +1.9 eV, so that ion has been reduced.

VASP's potentials at the atoms were these, in eV.

```
       1 -62.0202       2 -61.9138       3 -82.0765       4 -82.3631       5 -82.2865
       6 -82.3263       7 -84.9591       8 -82.1715       9 -84.8821      10 -81.0985
      11 -82.5546      12 -82.6855      13 -82.6823      14 -83.6486      15 -82.5174
      16 -81.1243      17 -81.0620      18 -81.0037      19 -82.4377      20 -81.2091
      21 -81.5585      22 -82.3581      23 -82.0930      24 -82.1244      25 -81.9525
      26 -82.2624      27 -82.5505      28 -81.8464      29 -81.8603      30 -82.2713
      31 -81.8965      32 -84.8097      33 -82.1537      34 -84.8879      35 -82.4994
      36 -82.3585      37 -82.1760      38 -82.8813      39 -82.7192      40 -82.3124
      41 -82.7025      42 -82.4931      43 -84.8617      44 -81.0713      45 -84.8026
      46 -82.3725      47 -82.6771      48 -82.4128      49 -82.6936      50 -83.6776
      51 -82.4485      52 -80.8571      53 -81.1078      54 -80.9762      55 -82.4142
      56 -82.5103      57 -82.4096      58 -82.3608      59 -81.4691      60 -81.9353
      61 -81.2391      62 -81.7446      63 -82.5366      64 -81.2123      65 -81.7399
      66 -82.2689      67 -82.4353      68 -84.9710      69 -81.4269      70 -84.7860
      71 -82.6149      72 -82.2510      73 -81.9654      74 -82.7497      75 -50.8494
      76 -50.6123      77 -50.3786      78 -50.3528      79 -51.0067      80 -50.5712
      81 -50.1614      82 -50.5483      83 -91.4371      84 -91.4065      85 -79.0391
      86 -65.0959      87 -65.0710      88 -77.9360      89 -80.0008      90 -79.9090
      91 -80.0218      92-101.8582      93-101.2133      94-100.7465      95-101.4189
      96-100.8679      97-101.0641      98-100.9451      99-101.3437     100-100.8128
```

Mn85, 7.5 Å away, lies 2.5 V from the far atoms' median, and its moment has gone from 2.92 to 3.80 μB, so it holds a carrier. So the alignment leaves out F10, F31, F44, F59, F62, F69 and Mn85. Pt88, 5.7 Å away, lies 1.9 V from the far atoms' median, and its moment has gone from 0.00 to −0.71 μB, so it holds a carrier. So the alignment leaves out F20, F21, Pt88 and F61. F20, 7.0 Å away, lies 1.5 V from the far atoms' median. So the alignment leaves out F18, F32, Na75 and Pb100.

The point-charge model gives +0.781 eV for the images. Beyond 5.07 Å the 44 remaining far atoms' potentials differ from the model's by −0.176 V, with a scatter of 0.170 V. So E_corr = 0.781 − (−2)(−0.176) = +0.428 eV.

E_defect − E_perfect = −1251.4938 − (−1215.3589) = −36.135 eV.

With the second sampling of k the same atoms gave this.

```
   1 F= -.12514162E+04 E0= -.12514162E+04  d E =-.959672E-20  mag=     3.0000
```

There the difference is −1251.4162 − (−1215.2737) = −36.142 eV. The error bar is √(0.008² + 0.341² + 0.002²), which is rounded to 0.34 eV.

Against the pure elements, with E_F = 0, E_f = −36.135 + (0.428) + (−12.609) − (−55.900) + (−2)(−0.234) = 8.05 ± 0.34 eV. It becomes 8.05 + (−7.56) − (−4.56) = 5.05 eV when fixed by the rival phases.

##### Its transition levels

Its lowest states cross where E_F = (5.22 − (3.64))/1 = 1.58 eV, from 0 to −1.

#### The Pb-on-Si antisite, on site Si1

##### Charge +1

VASP printed this energy after each step of the relaxation, in eV, and then these last iterations.

```
   1 F= -.12359362E+04 E0= -.12359328E+04  d E =-.664497E-02  mag=     7.0000
   1 F= -.12517327E+04 E0= -.12517279E+04  d E =-.125173E+04  mag=     7.0000
   2 F= -.12528155E+04 E0= -.12528106E+04  d E =-.125282E+04  mag=     7.0000
   3 F= -.12538379E+04 E0= -.12538344E+04  d E =-.125384E+04  mag=     7.0000
   4 F= -.12546290E+04 E0= -.12546257E+04  d E =-.125463E+04  mag=     7.0000
   5 F= -.12547859E+04 E0= -.12547835E+04  d E =-.125479E+04  mag=     7.0000
   6 F= -.12549357E+04 E0= -.12549342E+04  d E =-.125494E+04  mag=     7.0000
   7 F= -.12549503E+04 E0= -.12549490E+04  d E =-.125495E+04  mag=     7.0000
   8 F= -.12550134E+04 E0= -.12550126E+04  d E =-.125501E+04  mag=     7.0000
   9 F= -.12550272E+04 E0= -.12550270E+04  d E =-.125503E+04  mag=     7.0000
  10 F= -.12550623E+04 E0= -.12550623E+04  d E =-.125506E+04  mag=     7.0000
  11 F= -.12550647E+04 E0= -.12550647E+04  d E =-.125506E+04  mag=     7.0000
  12 F= -.12550865E+04 E0= -.12550865E+04  d E =-.125509E+04  mag=     7.0000
  13 F= -.12550909E+04 E0= -.12550909E+04  d E =-.125509E+04  mag=     7.0000
  14 F= -.12550978E+04 E0= -.12550978E+04  d E =-.125510E+04  mag=     7.0000
  15 F= -.12549450E+04 E0= -.12549450E+04  d E =-.125494E+04  mag=     7.0000
  16 F= -.12551033E+04 E0= -.12551033E+04  d E =-.125510E+04  mag=     7.0000
  17 F= -.12551025E+04 E0= -.12551025E+04  d E =-.125510E+04  mag=     7.0000
  18 F= -.12551150E+04 E0= -.12551150E+04  d E =-.125512E+04  mag=     7.0000
  19 F= -.12551167E+04 E0= -.12551167E+04  d E =-.125512E+04  mag=     7.0000
  20 F= -.12551203E+04 E0= -.12551203E+04  d E =-.125512E+04  mag=     7.0000
  21 F= -.12550380E+04 E0= -.12550380E+04  d E =-.125504E+04  mag=     7.0000
  22 F= -.12551236E+04 E0= -.12551236E+04  d E =-.125512E+04  mag=     7.0000
  23 F= -.12550911E+04 E0= -.12550911E+04  d E =-.125509E+04  mag=     7.0000
  24 F= -.12551241E+04 E0= -.12551241E+04  d E =-.125512E+04  mag=     7.0000
  25 F= -.12551254E+04 E0= -.12551254E+04  d E =-.125513E+04  mag=     7.0000
  26 F= -.12551269E+04 E0= -.12551269E+04  d E =-.125513E+04  mag=     7.0000
  27 F= -.12551298E+04 E0= -.12551298E+04  d E =-.125513E+04  mag=     7.0000
  28 F= -.12551188E+04 E0= -.12551188E+04  d E =-.125512E+04  mag=     7.0000
  29 F= -.12551329E+04 E0= -.12551329E+04  d E =-.125513E+04  mag=     7.0000
  30 F= -.12551327E+04 E0= -.12551327E+04  d E =-.125513E+04  mag=     7.0000
  31 F= -.12551280E+04 E0= -.12551280E+04  d E =-.125513E+04  mag=     7.0000
  32 F= -.12551330E+04 E0= -.12551330E+04  d E =-.125513E+04  mag=     7.0000
  33 F= -.12547127E+04 E0= -.12547127E+04  d E =-.125471E+04  mag=     7.0000
  34 F= -.12551323E+04 E0= -.12551323E+04  d E =-.125513E+04  mag=     7.0000
   1 F= -.12551310E+04 E0= -.12551310E+04  d E =-.173908E-11  mag=     7.0000

       N       E                     dE             d eps       ncg     rms          rms(c)
DAV:   1    -0.125513095933E+04   -0.12551E+04   -0.16067E-04   808   0.270E-02    0.153E-02
DAV:   2    -0.125513096224E+04   -0.29102E-05   -0.35662E-05   808   0.193E-02    0.146E-02
DAV:   3    -0.125513096346E+04   -0.12269E-05   -0.13920E-05   808   0.104E-02
   1 F= -.12551310E+04 E0= -.12551310E+04  d E =-.173908E-11  mag=     7.0000

  free  energy   TOTEN  =     -1255.13096346 eV
  energy  without entropy=    -1255.13096346  energy(sigma->0) =    -1255.13096346
```

It started from the perfect crystal's positions, with the bonds round one or two ions bent to hold the extra charge, slightly shaken. In 36 steps F fell by 19.19 eV, E0 ended at −1255.1310 eV, and the largest force ended at 0.154 eV/Å. The cell's moment is 7.00 μB, against 6.00 without the defect. The relaxation and the second sampling of k took 95 min of wall time on 16 CPU cores.

Its atoms are C 1 to 2, F 3 to 74, Na 75 to 82, Si 83, Mn 84 to 85, Se 86 to 87, Pt 88 to 91 and Pb 92 to 100. These are the relaxed atoms nearest to the defect, and any others that moved far, with the moments that VASP found in their spheres.

| Atom | From the defect (Å) | Offset x, y, z (Å) | Moved (Å) | Moment (μB) |
|---|---|---|---|---|
| Pb92 (the defect's) | 0.00 | 0.00 0.00 0.00 | 0.22 | 0.00 |
| F29 | 2.02 | 0.02 1.41 −1.45 | 0.59 | 0.00 |
| F24 | 2.07 | −0.41 −1.48 1.39 | 0.41 | 0.00 |
| F22 | 2.08 | 2.00 −0.48 −0.29 | 0.35 | 0.00 |
| F4 | 2.08 | −0.38 −1.44 −1.45 | 0.46 | 0.00 |
| F6 | 2.09 | 0.69 0.95 1.73 | 0.38 | 0.00 |
| F19 | 2.09 | −1.83 0.71 0.73 | 0.60 | 0.00 |
| F8 | 3.59 | 1.82 3.09 0.00 | 0.04 | 0.00 |
| Pb95 | 3.63 | −1.79 0.32 3.14 | 0.17 | 0.00 |
| Pb94 | 3.67 | 1.73 −2.79 −1.65 | 0.06 | 0.00 |
| F36 | 3.68 | 1.93 −0.72 −3.05 | 0.19 | 0.00 |
| Na77 | 3.72 | −0.21 3.54 −1.13 | 0.32 | 0.00 |
| F11 | 3.86 | 2.13 −3.04 1.07 | 0.10 | 0.00 |
| F15 | 3.92 | −3.46 −0.72 −1.70 | 0.08 | 0.00 |
| F16 | 4.37 | −0.52 2.36 3.64 | 0.33 | 0.14 |

VASP's levels round the last filled one were these, in eV.

```
 spin component 1
 k-point     1 :       0.2300    0.2700   -0.3750
  band No.  band energies     occupation
    386      -0.2850      1.00000
    387      -0.2717      1.00000
    388      -0.2314      1.00000
    389      -0.2240      1.00000
    390      -0.2027      1.00000
    391      -0.1474      1.00000
    392       1.9173      0.00000
    393       2.0666      0.00000
    394       2.2054      0.00000
    395       2.3528      0.00000
    396       2.6355      0.00000
    397       2.6622      0.00000
 spin component 2
 k-point     1 :       0.2300    0.2700   -0.3750
  band No.  band energies     occupation
    379      -0.2774      1.00000
    380      -0.2671      1.00000
    381      -0.2362      1.00000
    382      -0.2092      1.00000
    383      -0.1781      1.00000
    384      -0.1284      1.00000
    385       0.0628      0.00000
    386       2.6157      0.00000
    387       2.6590      0.00000
    388       2.7301      0.00000
    389       2.8594      0.00000
    390       2.9519      0.00000
```

The mean potential at the atoms differs from the perfect cell's so that −0.078 eV is added to each, and the perfect cell's highest filled level, −0.242 eV, is taken away. The shares are from VASP's projections on the atoms.

| Spin | Band | Level (eV) | Filling | Atoms spanned | Largest shares |
|---|---|---|---|---|---|
| up | 391 | 0.02 | 1.00 | 6.8 | Pt89 33%, Pt90 12%, F73 8% |
| up | 392 | 2.08 | 0.00 | 2.2 | Mn84 65%, F8 10%, F46 9% |
| down | 384 | 0.04 | 1.00 | 7 | Pt90 25%, Pt89 25%, F25 8% |
| down | 385 | 0.23 | 0.00 | 10.3 | Pb96 22%, F16 13%, F54 12% |

The orbital that holds the hole, or part of it, spans 10.3 atoms and lies near the valence band's edge, so the hole has gone to the band. From this start the defect doesn't localise that carrier, so this isn't counted as a charge state of its own. The carrier is taken as free, which leaves out any weaker binding.

##### Charge 0

VASP printed this energy after each step of the relaxation, in eV, and then these last iterations.

```
   1 F= -.12532836E+04 E0= -.12532836E+04  d E =-.974473E-24  mag=     5.9993
   1 F= -.12536609E+04 E0= -.12536609E+04  d E =-.125366E+04  mag=     5.9992
   2 F= -.12548717E+04 E0= -.12548717E+04  d E =-.125487E+04  mag=     6.0001
   3 F= -.12546970E+04 E0= -.12546970E+04  d E =-.125470E+04  mag=     5.9999
   4 F= -.12551752E+04 E0= -.12551752E+04  d E =-.125518E+04  mag=     5.9999
   5 F= -.12551546E+04 E0= -.12551546E+04  d E =-.125515E+04  mag=     6.0000
   6 F= -.12552366E+04 E0= -.12552366E+04  d E =-.125524E+04  mag=     5.9999
   7 F= -.12552382E+04 E0= -.12552382E+04  d E =-.125524E+04  mag=     6.0000
   8 F= -.12552480E+04 E0= -.12552480E+04  d E =-.125525E+04  mag=     6.0001
   9 F= -.12552499E+04 E0= -.12552499E+04  d E =-.125525E+04  mag=     5.9999
  10 F= -.12552545E+04 E0= -.12552545E+04  d E =-.125525E+04  mag=     6.0001
  11 F= -.12552574E+04 E0= -.12552574E+04  d E =-.125526E+04  mag=     5.9998
  12 F= -.12552605E+04 E0= -.12552605E+04  d E =-.125526E+04  mag=     6.0000
  13 F= -.12552638E+04 E0= -.12552638E+04  d E =-.125526E+04  mag=     6.0000
  14 F= -.12552670E+04 E0= -.12552670E+04  d E =-.125527E+04  mag=     6.0000
  15 F= -.12552684E+04 E0= -.12552684E+04  d E =-.125527E+04  mag=     6.0000
  16 F= -.12552722E+04 E0= -.12552722E+04  d E =-.125527E+04  mag=     6.0000
  17 F= -.12552726E+04 E0= -.12552726E+04  d E =-.125527E+04  mag=     6.0001
  18 F= -.12552749E+04 E0= -.12552749E+04  d E =-.125527E+04  mag=     6.0000
  19 F= -.12552760E+04 E0= -.12552760E+04  d E =-.125528E+04  mag=     6.0000
   1 F= -.12552775E+04 E0= -.12552775E+04  d E =-.858391E-28  mag=     6.0000

       N       E                     dE             d eps       ncg     rms          rms(c)
...
DAV:   7    -0.125528063037E+04    0.32976E-02   -0.61281E-03  1576   0.241E-01    0.357E-01
DAV:   8    -0.125527937061E+04    0.12598E-02   -0.90122E-03  1984   0.256E-01    0.175E-01
DAV:   9    -0.125527832110E+04    0.10495E-02   -0.21896E-03  1892   0.231E-01    0.106E-01
DAV:  10    -0.125527796159E+04    0.35951E-03   -0.34778E-03  1800   0.209E-01    0.974E-02
DAV:  11    -0.125527766681E+04    0.29478E-03   -0.10938E-03  1372   0.114E-01    0.371E-02
DAV:  12    -0.125527751349E+04    0.15332E-03   -0.53079E-04  1136   0.968E-02
   1 F= -.12552775E+04 E0= -.12552775E+04  d E =-.858391E-28  mag=     6.0000

  free  energy   TOTEN  =     -1255.27751349 eV
  energy  without entropy=    -1255.27751349  energy(sigma->0) =    -1255.27751349
```

It has 2 holes more than the nominal charges would give. It started from PET-MAD's structure, with the bonds round one or two ions bent to hold the extra charge, slightly shaken. In 21 steps F fell by 1.99 eV, E0 ended at −1255.2775 eV, and the largest force ended at 0.067 eV/Å. The cell's moment is 6.00 μB, against 6.00 without the defect. The relaxation and the second sampling of k took 75 min of wall time on 16 CPU cores.

Its atoms are C 1 to 2, F 3 to 74, Na 75 to 82, Si 83, Mn 84 to 85, Se 86 to 87, Pt 88 to 91 and Pb 92 to 100. These are the relaxed atoms nearest to the defect, and any others that moved far, with the moments that VASP found in their spheres.

| Atom | From the defect (Å) | Offset x, y, z (Å) | Moved (Å) | Moment (μB) |
|---|---|---|---|---|
| Pb92 (the defect's) | 0.00 | 0.00 0.00 0.00 | 0.25 | 0.00 |
| F29 | 2.02 | −0.02 1.41 −1.45 | 0.63 | 0.00 |
| F24 | 2.07 | −0.38 −1.49 1.39 | 0.34 | 0.00 |
| F4 | 2.08 | −0.44 −1.44 −1.43 | 0.50 | 0.00 |
| F22 | 2.08 | 1.97 −0.52 −0.43 | 0.50 | 0.00 |
| F6 | 2.08 | 0.97 0.83 1.64 | 0.56 | 0.00 |
| F19 | 2.09 | −1.76 0.76 0.82 | 0.60 | 0.00 |
| F8 | 3.58 | 1.74 3.13 0.10 | 0.08 | 0.00 |
| Pb94 | 3.67 | 1.70 −2.81 −1.65 | 0.12 | 0.00 |
| Pb95 | 3.70 | −1.76 0.29 3.24 | 0.11 | 0.00 |
| F36 | 3.73 | 1.92 −0.82 −3.09 | 0.31 | 0.00 |
| Na77 | 3.74 | −0.20 3.56 −1.13 | 0.34 | 0.00 |
| F11 | 3.81 | 2.09 −3.01 1.05 | 0.10 | 0.00 |
| Na82 | 3.85 | 3.79 −0.03 0.62 | 0.13 | 0.00 |

VASP's levels round the last filled one were these, in eV.

```
 spin component 1
 k-point     1 :       0.2300    0.2700   -0.3750
  band No.  band energies     occupation
    386      -0.2308      1.00000
    387      -0.1957      1.00000
    388      -0.1600      1.00000
    389      -0.1452      1.00000
    390      -0.1176      1.00000
    391      -0.1027      1.00000
    392       2.0499      0.00000
    393       2.1402      0.00000
    394       2.2084      0.00000
    395       2.2937      0.00000
    396       2.5656      0.00000
    397       2.7584      0.00000
 spin component 2
 k-point     1 :       0.2300    0.2700   -0.3750
  band No.  band energies     occupation
    380      -0.2334      1.00000
    381      -0.1996      1.00000
    382      -0.1670      1.00000
    383      -0.1528      1.00000
    384      -0.1237      1.00000
    385      -0.1019      1.00000
    386       2.5421      0.00000
    387       2.7357      0.00000
    388       2.7666      0.00000
    389       2.9656      0.00000
    390       3.0119      0.00000
    391       3.1172      0.00000
```

The mean potential at the atoms differs from the perfect cell's so that −0.116 eV is added to each, and the perfect cell's highest filled level, −0.242 eV, is taken away. The shares are from VASP's projections on the atoms.

| Spin | Band | Level (eV) | Filling | Atoms spanned | Largest shares |
|---|---|---|---|---|---|
| up | 391 | 0.02 | 1.00 | 8.9 | Pt89 29%, Pt90 11%, F73 6% |
| up | 392 | 2.18 | 0.00 | 2.2 | Mn84 66%, F8 11%, F46 10% |
| down | 385 | 0.02 | 1.00 | 9.7 | Pt89 27%, Pt90 10%, Pt91 8% |
| down | 386 | 2.67 | 0.00 | 5.1 | Pb92 39%, F29 11%, F24 9% |

E_defect − E_perfect = −1255.2775 − (−1215.3589) = −39.919 eV.

With the second sampling of k the same atoms gave this.

```
   1 F= -.12551929E+04 E0= -.12551929E+04  d E =-.870595E-22  mag=     6.0001
```

There the difference is −1255.1929 − (−1215.2737) = −39.919 eV. The error bar is √(0.001² + 0.004²), which is rounded to 0.01 eV.

Against the pure elements, with E_F = 0, E_f = −39.919 + (−8.703) − (−55.900) = 7.28 ± 0.01 eV. It becomes 7.28 + (−11.27) − (−4.56) = 0.57 eV when fixed by the rival phases.

##### Charge −1

VASP printed this energy after each step of the relaxation, in eV, and then these last iterations.

```
   1 F= -.12347673E+04 E0= -.12347621E+04  d E =-.104884E-01  mag=     7.0000
   1 F= -.12501890E+04 E0= -.12501835E+04  d E =-.125019E+04  mag=     7.0000
   2 F= -.12526018E+04 E0= -.12525962E+04  d E =-.125260E+04  mag=     7.0000
   3 F= -.12528537E+04 E0= -.12528485E+04  d E =-.125285E+04  mag=     7.0000
   4 F= -.12502248E+04 E0= -.12502212E+04  d E =-.125022E+04  mag=     7.0000
   5 F= -.12531829E+04 E0= -.12531789E+04  d E =-.125318E+04  mag=     7.0000
   6 F= -.12528541E+04 E0= -.12528534E+04  d E =-.125285E+04  mag=     7.0000
   7 F= -.12534884E+04 E0= -.12534882E+04  d E =-.125349E+04  mag=     7.0000
   8 F= -.12533347E+04 E0= -.12533347E+04  d E =-.125333E+04  mag=     7.0000
   9 F= -.12537615E+04 E0= -.12537615E+04  d E =-.125376E+04  mag=     7.0000
  10 F= -.12538545E+04 E0= -.12538545E+04  d E =-.125385E+04  mag=     7.0000
  11 F= -.12539360E+04 E0= -.12539360E+04  d E =-.125394E+04  mag=     7.0000
  12 F= -.12539690E+04 E0= -.12539690E+04  d E =-.125397E+04  mag=     7.0000
  13 F= -.12540053E+04 E0= -.12540053E+04  d E =-.125401E+04  mag=     7.0000
  14 F= -.12540239E+04 E0= -.12540239E+04  d E =-.125402E+04  mag=     7.0000
  15 F= -.12540431E+04 E0= -.12540431E+04  d E =-.125404E+04  mag=     7.0000
  16 F= -.12540536E+04 E0= -.12540536E+04  d E =-.125405E+04  mag=     7.0000
  17 F= -.12540656E+04 E0= -.12540656E+04  d E =-.125407E+04  mag=     7.0000
  18 F= -.12540778E+04 E0= -.12540778E+04  d E =-.125408E+04  mag=     7.0000
  19 F= -.12540840E+04 E0= -.12540840E+04  d E =-.125408E+04  mag=     7.0000
  20 F= -.12540881E+04 E0= -.12540881E+04  d E =-.125409E+04  mag=     7.0000
  21 F= -.12540787E+04 E0= -.12540787E+04  d E =-.125408E+04  mag=     7.0000
  22 F= -.12540948E+04 E0= -.12540948E+04  d E =-.125409E+04  mag=     7.0000
  23 F= -.12540898E+04 E0= -.12540898E+04  d E =-.125409E+04  mag=     7.0000
  24 F= -.12540959E+04 E0= -.12540959E+04  d E =-.125410E+04  mag=     7.0000
  25 F= -.12539274E+04 E0= -.12539274E+04  d E =-.125393E+04  mag=     7.0000
  26 F= -.12540976E+04 E0= -.12540976E+04  d E =-.125410E+04  mag=     7.0000
  27 F= -.12540153E+04 E0= -.12540153E+04  d E =-.125402E+04  mag=     7.0000
  28 F= -.12540976E+04 E0= -.12540976E+04  d E =-.125410E+04  mag=     7.0000
  29 F= -.12540504E+04 E0= -.12540504E+04  d E =-.125405E+04  mag=     7.0000
   1 F= -.12540987E+04 E0= -.12540987E+04  d E =-.262502E-35  mag=     7.0000

       N       E                     dE             d eps       ncg     rms          rms(c)
DAV:   1    -0.125409872477E+04   -0.12541E+04   -0.38213E-04   844   0.576E-02    0.169E-02
DAV:   2    -0.125409873188E+04   -0.71045E-05   -0.88736E-05   836   0.325E-02    0.159E-02
DAV:   3    -0.125409873482E+04   -0.29476E-05   -0.34977E-05   820   0.174E-02
   1 F= -.12540987E+04 E0= -.12540987E+04  d E =-.262502E-35  mag=     7.0000

  free  energy   TOTEN  =     -1254.09873482 eV
  energy  without entropy=    -1254.09873482  energy(sigma->0) =    -1254.09873482
```

It has 1 hole more than the nominal charges would give. It started from the perfect crystal's positions, with the bonds round one or two ions bent to hold the extra charge, slightly shaken. In 31 steps F fell by 19.33 eV, E0 ended at −1254.0987 eV, and the largest force ended at 0.427 eV/Å. The cell's moment is 7.00 μB, against 6.00 without the defect. The relaxation and the second sampling of k took 141 min of wall time on 16 CPU cores.

Its atoms are C 1 to 2, F 3 to 74, Na 75 to 82, Si 83, Mn 84 to 85, Se 86 to 87, Pt 88 to 91 and Pb 92 to 100. These are the relaxed atoms nearest to the defect, and any others that moved far, with the moments that VASP found in their spheres.

| Atom | From the defect (Å) | Offset x, y, z (Å) | Moved (Å) | Moment (μB) |
|---|---|---|---|---|
| Pb92 (the defect's) | 0.00 | 0.00 0.00 0.00 | 0.27 | 0.00 |
| F29 | 2.02 | −0.22 1.32 −1.51 | 0.70 | 0.00 |
| F22 | 2.07 | 1.98 −0.47 −0.37 | 0.44 | 0.00 |
| F24 | 2.08 | −0.48 −1.62 1.22 | 0.50 | 0.00 |
| F19 | 2.09 | −1.81 0.70 0.78 | 0.60 | 0.00 |
| F4 | 2.10 | −0.40 −1.45 −1.47 | 0.50 | 0.00 |
| F6 | 2.10 | 0.73 0.60 1.88 | 0.59 | 0.00 |
| F8 | 3.07 | 1.57 2.63 0.23 | 0.55 | 0.04 |
| Na77 | 3.62 | −0.15 3.45 −1.07 | 0.28 | 0.00 |
| Pb95 | 3.65 | −1.73 0.32 3.20 | 0.12 | 0.00 |
| F36 | 3.67 | 1.86 −0.82 −3.06 | 0.20 | 0.00 |
| Pb94 | 3.68 | 1.69 −2.82 −1.65 | 0.09 | 0.00 |
| F11 | 3.77 | 2.07 −2.96 1.06 | 0.20 | 0.00 |
| F15 | 3.87 | −3.42 −0.73 −1.67 | 0.14 | 0.00 |
| F37 | 4.05 | −0.85 3.78 1.18 | 0.33 | 0.00 |
| F7 | 4.47 | 1.45 −0.77 4.16 | 0.30 | 0.00 |
| Mn84 | 4.87 | 3.42 3.42 −0.56 | 0.11 | 3.81 |

VASP's levels round the last filled one were these, in eV.

```
 spin component 1
 k-point     1 :       0.2300    0.2700   -0.3750
  band No.  band energies     occupation
    387      -0.2239      1.00000
    388      -0.1963      1.00000
    389      -0.1558      1.00000
    390      -0.1323      1.00000
    391      -0.0596      1.00000
    392       0.4157      1.00000
    393       2.0999      0.00000
    394       2.2297      0.00000
    395       2.5270      0.00000
    396       2.7338      0.00000
    397       2.7608      0.00000
    398       2.9009      0.00000
 spin component 2
 k-point     1 :       0.2300    0.2700   -0.3750
  band No.  band energies     occupation
    380      -0.2496      1.00000
    381      -0.2299      1.00000
    382      -0.2021      1.00000
    383      -0.1632      1.00000
    384      -0.1350      1.00000
    385      -0.0678      1.00000
    386       2.5093      0.00000
    387       2.7209      0.00000
    388       2.7942      0.00000
    389       2.9386      0.00000
    390       2.9529      0.00000
    391       3.1071      0.00000
```

The mean potential at the atoms differs from the perfect cell's so that −0.171 eV is added to each, and the perfect cell's highest filled level, −0.242 eV, is taken away. The shares are from VASP's projections on the atoms.

| Spin | Band | Level (eV) | Filling | Atoms spanned | Largest shares |
|---|---|---|---|---|---|
| up | 392 | 0.49 | 1.00 | 3 | Mn84 54%, F46 15%, F8 13% |
| up | 393 | 2.17 | 0.00 | 2.2 | Mn85 65%, F44 11%, F10 10% |
| down | 385 | 0.00 | 1.00 | 12.1 | Pb98 16%, Pt89 15%, F54 12% |
| down | 386 | 2.58 | 0.00 | 5 | Pb92 39%, F29 12%, F22 8% |

But the nominal charges don't describe this state. The highest filled orbital is led by Mn84, where an electron's potential energy has changed by +2.2 eV, so that ion has been reduced.

VASP's potentials at the atoms were these, in eV.

```
       1 -61.7572       2 -61.7192       3 -82.7439       4 -82.2212       5 -82.7906
       6 -82.3532       7 -84.6482       8 -81.1157       9 -84.6512      10 -82.3668
      11 -82.5050      12 -82.3758      13 -82.5787      14 -83.6475      15 -82.5817
      16 -80.9219      17 -81.1337      18 -81.1182      19 -82.4205      20 -82.7071
      21 -82.6082      22 -82.3339      23 -81.3772      24 -81.7139      25 -81.8093
      26 -81.6652      27 -82.4943      28 -81.7583      29 -81.9871      30 -82.0866
      31 -82.4458      32 -84.6256      33 -81.6374      34 -84.6537      35 -82.5533
      36 -82.2569      37 -81.8183      38 -82.6214      39 -82.8052      40 -82.3243
      41 -82.8646      42 -82.5165      43 -84.6983      44 -82.4164      45 -84.6257
      46 -81.0407      47 -82.5254      48 -82.5665      49 -82.6345      50 -83.5903
      51 -82.6017      52 -81.2177      53 -81.0576      54 -80.9429      55 -82.5103
      56 -82.7630      57 -82.7685      58 -82.3738      59 -82.2442      60 -82.1404
      61 -81.9425      62 -82.3652      63 -82.3812      64 -81.9105      65 -81.8545
      66 -82.1383      67 -81.8399      68 -84.7100      69 -82.2045      70 -84.6113
      71 -82.5633      72 -82.3093      73 -82.0912      74 -82.7370      75 -50.9235
      76 -50.5004      77 -50.5111      78 -50.4391      79 -51.0206      80 -50.5238
      81 -50.3362      82 -50.2588      83 -91.4490      84 -79.1180      85 -81.4360
      86 -65.0169      87 -65.0433      88 -79.9649      89 -79.9468      90 -79.9647
      91 -79.8953      92-101.8888      93-100.9634      94-100.9290      95-101.2517
      96-100.9754      97-101.2472      98-100.6708      99-101.4344     100-101.1441
```

Mn84, 4.9 Å away, lies 2.3 V from the far atoms' median, and its moment has gone from 2.92 to 3.81 μB, so it holds a carrier. So the alignment leaves out F33, F46 and F67.

The point-charge model gives +0.195 eV for the images. Beyond 5.07 Å the 57 remaining far atoms' potentials differ from the model's by −0.142 V, with a scatter of 0.084 V. So E_corr = 0.195 − (−1)(−0.142) = +0.053 eV.

E_defect − E_perfect = −1254.0987 − (−1215.3589) = −38.740 eV.

With the second sampling of k the same atoms gave this.

```
   1 F= -.12540161E+04 E0= -.12540161E+04  d E =-.594824E-38  mag=     7.0000
```

There the difference is −1254.0161 − (−1215.2737) = −38.742 eV. The error bar is √(0.003² + 0.084² + 0.006²), which is rounded to 0.09 eV.

Against the pure elements, with E_F = 0, E_f = −38.740 + (0.053) + (−8.703) − (−55.900) + (−1)(−0.234) = 8.74 ± 0.09 eV. It becomes 8.74 + (−11.27) − (−4.56) = 2.04 eV when fixed by the rival phases.

##### Its transition levels

Its lowest states cross where E_F = (8.74 − (7.28))/1 = 1.47 eV, from 0 to −1. This leaves out charge −2, for which no run reached a usable energy, and which could add a level or replace one.

#### The Pb-on-Pt antisite, on site Pt1

##### Charge +1

VASP printed this energy after each step of the relaxation, in eV, and then these last iterations.

```
   1 F= -.12190221E+04 E0= -.12190174E+04  d E =-.943893E-02  mag=     7.0000
   1 F= -.12214955E+04 E0= -.12214901E+04  d E =-.122150E+04  mag=     7.0000
   2 F= -.12217064E+04 E0= -.12217016E+04  d E =-.122171E+04  mag=     7.0000
   3 F= -.12220545E+04 E0= -.12220514E+04  d E =-.122205E+04  mag=     7.0000
   4 F= -.12221667E+04 E0= -.12221647E+04  d E =-.122217E+04  mag=     7.0000
   5 F= -.12219473E+04 E0= -.12219440E+04  d E =-.122195E+04  mag=     6.9999
   6 F= -.12222202E+04 E0= -.12222173E+04  d E =-.122222E+04  mag=     7.0000
   7 F= -.12222469E+04 E0= -.12222444E+04  d E =-.122225E+04  mag=     6.9999
   8 F= -.12222923E+04 E0= -.12222920E+04  d E =-.122229E+04  mag=     7.0000
   9 F= -.12224043E+04 E0= -.12224042E+04  d E =-.122240E+04  mag=     7.0000
  10 F= -.12224998E+04 E0= -.12224997E+04  d E =-.122250E+04  mag=     7.0000
  11 F= -.12225317E+04 E0= -.12225316E+04  d E =-.122253E+04  mag=     7.0000
  12 F= -.12225906E+04 E0= -.12225906E+04  d E =-.122259E+04  mag=     7.0000
  13 F= -.12226170E+04 E0= -.12226170E+04  d E =-.122262E+04  mag=     7.0000
  14 F= -.12226305E+04 E0= -.12226304E+04  d E =-.122263E+04  mag=     7.0000
  15 F= -.12226406E+04 E0= -.12226406E+04  d E =-.122264E+04  mag=     7.0000
  16 F= -.12226394E+04 E0= -.12226394E+04  d E =-.122264E+04  mag=     7.0000
  17 F= -.12226586E+04 E0= -.12226586E+04  d E =-.122266E+04  mag=     7.0000
  18 F= -.12226561E+04 E0= -.12226561E+04  d E =-.122266E+04  mag=     7.0000
  19 F= -.12226710E+04 E0= -.12226710E+04  d E =-.122267E+04  mag=     7.0000
  20 F= -.12226448E+04 E0= -.12226448E+04  d E =-.122264E+04  mag=     7.0000
  21 F= -.12226800E+04 E0= -.12226800E+04  d E =-.122268E+04  mag=     7.0000
  22 F= -.12226805E+04 E0= -.12226805E+04  d E =-.122268E+04  mag=     7.0000
  23 F= -.12226874E+04 E0= -.12226874E+04  d E =-.122269E+04  mag=     7.0000
  24 F= -.12222161E+04 E0= -.12222148E+04  d E =-.122222E+04  mag=     7.0000
  25 F= -.12226866E+04 E0= -.12226866E+04  d E =-.122269E+04  mag=     7.0000
  26 F= -.12226621E+04 E0= -.12226620E+04  d E =-.122266E+04  mag=     7.0000
  27 F= -.12226893E+04 E0= -.12226893E+04  d E =-.122269E+04  mag=     7.0000
  28 F= -.12226884E+04 E0= -.12226883E+04  d E =-.122269E+04  mag=     7.0000
  29 F= -.12226285E+04 E0= -.12226285E+04  d E =-.122263E+04  mag=     7.0000
  30 F= -.12226874E+04 E0= -.12226874E+04  d E =-.122269E+04  mag=     7.0000
   1 F= -.12226882E+04 E0= -.12226882E+04  d E =-.255121E-04  mag=     7.0000

       N       E                     dE             d eps       ncg     rms          rms(c)
DAV:   1    -0.122268819517E+04   -0.12227E+04   -0.24377E-04   848   0.175E-02    0.884E-02
DAV:   2    -0.122268819488E+04    0.28675E-06   -0.21787E-05   848   0.125E-02    0.808E-02
DAV:   3    -0.122268819369E+04    0.11931E-05   -0.89047E-06   848   0.725E-03
   1 F= -.12226882E+04 E0= -.12226882E+04  d E =-.255121E-04  mag=     7.0000

  free  energy   TOTEN  =     -1222.68819369 eV
  energy  without entropy=    -1222.68816818  energy(sigma->0) =    -1222.68818093
```

It started from the perfect crystal's positions, with the bonds round one or two ions bent to hold the extra charge, slightly shaken. In 32 steps F fell by 3.67 eV, E0 ended at −1222.6882 eV, and the largest force ended at 0.149 eV/Å. The cell's moment is 7.00 μB, against 6.00 without the defect. The relaxation and the second sampling of k took 183 min of wall time on 16 CPU cores.

Its atoms are C 1 to 2, F 3 to 74, Na 75 to 82, Si 83 to 84, Mn 85 to 86, Se 87 to 88, Pt 89 to 91 and Pb 92 to 100. These are the relaxed atoms nearest to the defect, and any others that moved far, with the moments that VASP found in their spheres.

| Atom | From the defect (Å) | Offset x, y, z (Å) | Moved (Å) | Moment (μB) |
|---|---|---|---|---|
| Pb92 (the defect's) | 0.00 | 0.00 0.00 0.00 | 0.46 | 0.00 |
| F64 | 2.04 | 0.31 −1.45 1.40 | 0.43 | 0.00 |
| F61 | 2.06 | −0.08 1.58 −1.32 | 0.35 | 0.00 |
| F5 | 2.14 | 0.09 1.37 1.64 | 0.51 | 0.00 |
| F21 | 2.17 | −1.32 −1.47 −0.90 | 0.60 | 0.00 |
| F20 | 2.17 | 2.11 0.43 0.30 | 0.32 | 0.03 |
| F3 | 2.18 | 1.09 −0.97 −1.62 | 0.21 | 0.00 |
| F54 | 2.22 | −2.07 0.37 0.71 | 0.98 | 0.00 |
| Na80 | 3.44 | 1.20 0.82 −3.12 | 0.13 | 0.00 |
| Na75 | 3.57 | 2.14 1.50 2.43 | 0.42 | 0.00 |
| F49 | 3.59 | −0.88 0.03 −3.48 | 0.16 | 0.01 |
| F63 | 3.75 | −3.15 0.42 −1.99 | 0.17 | 0.01 |
| Pb98 | 3.81 | −1.95 1.56 2.88 | 0.12 | 0.00 |
| Pb93 | 3.89 | −0.46 −2.45 −2.99 | 0.26 | 0.00 |
| Pb96 | 3.90 | −3.63 −1.37 −0.36 | 0.36 | 0.00 |
| F16 | 4.83 | −3.20 −3.07 −1.91 | 0.40 | 0.00 |

VASP's levels round the last filled one were these, in eV.

```
 spin component 1
 k-point     1 :       0.2300    0.2700   -0.3750
  band No.  band energies     occupation
    383      -0.5166      1.00000
    384      -0.4691      1.00000
    385      -0.4557      1.00000
    386      -0.4217      1.00000
    387      -0.4035      1.00000
    388      -0.3538      1.00000
    389       1.9178      0.00000
    390       2.0649      0.00000
    391       2.1241      0.00000
    392       2.2356      0.00000
    393       2.5764      0.00000
    394       2.6363      0.00000
 spin component 2
 k-point     1 :       0.2300    0.2700   -0.3750
  band No.  band energies     occupation
    376      -0.4942      1.00000
    377      -0.4654      1.00000
    378      -0.4104      1.00000
    379      -0.3782      1.00000
    380      -0.3342      1.00000
    381      -0.3191      0.99976
    382      -0.2203      0.00024
    383       2.5920      0.00000
    384       2.6474      0.00000
    385       2.7613      0.00000
    386       2.8108      0.00000
    387       2.9055      0.00000
```

The mean potential at the atoms differs from the perfect cell's so that −0.039 eV is added to each, and the perfect cell's highest filled level, −0.242 eV, is taken away. The shares are from VASP's projections on the atoms.

| Spin | Band | Level (eV) | Filling | Atoms spanned | Largest shares |
|---|---|---|---|---|---|
| up | 388 | −0.15 | 1.00 | 4.9 | Pt91 42%, F37 12%, F66 8% |
| up | 389 | 2.12 | 0.00 | 2.2 | Mn86 65%, F44 10%, F10 9% |
| down | 381 | −0.12 | 1.00 | 4.9 | Pt90 41%, F28 10%, F25 10% |
| down | 382 | −0.02 | 0.00 | 15.7 | Pb100 13%, Pt91 10%, Pt89 9% |

The orbital that holds the hole, or part of it, spans 15.7 atoms and lies near the valence band's edge, so the hole has gone to the band. From this start the defect doesn't localise that carrier, so this isn't counted as a charge state of its own. The carrier is taken as free, which leaves out any weaker binding.

##### Charge 0

VASP printed this energy after each step of the relaxation, in eV, and then these last iterations.

```
   1 F= -.12209821E+04 E0= -.12209821E+04  d E =-.758538E-26  mag=     5.9978
   1 F= -.12213992E+04 E0= -.12213992E+04  d E =-.122140E+04  mag=     6.0018
   2 F= -.12226724E+04 E0= -.12226724E+04  d E =-.122267E+04  mag=     5.9985
   3 F= -.12221753E+04 E0= -.12221753E+04  d E =-.122218E+04  mag=     6.0001
   4 F= -.12228993E+04 E0= -.12228993E+04  d E =-.122290E+04  mag=     5.9997
   5 F= -.12228427E+04 E0= -.12228427E+04  d E =-.122284E+04  mag=     5.9985
   6 F= -.12229334E+04 E0= -.12229334E+04  d E =-.122293E+04  mag=     5.9986
   7 F= -.12229383E+04 E0= -.12229383E+04  d E =-.122294E+04  mag=     6.0003
   8 F= -.12229517E+04 E0= -.12229517E+04  d E =-.122295E+04  mag=     6.0005
   9 F= -.12229611E+04 E0= -.12229611E+04  d E =-.122296E+04  mag=     5.9998
  10 F= -.12229724E+04 E0= -.12229724E+04  d E =-.122297E+04  mag=     6.0006
  11 F= -.12229791E+04 E0= -.12229791E+04  d E =-.122298E+04  mag=     5.9993
  12 F= -.12229838E+04 E0= -.12229838E+04  d E =-.122298E+04  mag=     5.9997
  13 F= -.12229865E+04 E0= -.12229865E+04  d E =-.122299E+04  mag=     5.9997
  14 F= -.12229885E+04 E0= -.12229885E+04  d E =-.122299E+04  mag=     6.0000
  15 F= -.12229896E+04 E0= -.12229896E+04  d E =-.122299E+04  mag=     6.0004
  16 F= -.12229909E+04 E0= -.12229909E+04  d E =-.122299E+04  mag=     6.0002
  17 F= -.12229929E+04 E0= -.12229929E+04  d E =-.122299E+04  mag=     5.9998
  18 F= -.12229930E+04 E0= -.12229930E+04  d E =-.122299E+04  mag=     6.0003
   1 F= -.12229942E+04 E0= -.12229942E+04  d E =-.100734E-38  mag=     6.0000

       N       E                     dE             d eps       ncg     rms          rms(c)
...
DAV:   5    -0.122299743415E+04   -0.77555E-02   -0.94094E-02  1728   0.695E-01    0.504E-01
DAV:   6    -0.122299578110E+04    0.16530E-02   -0.92087E-03  2072   0.230E-01    0.358E-01
DAV:   7    -0.122299479130E+04    0.98981E-03   -0.30647E-03  1648   0.174E-01    0.201E-01
DAV:   8    -0.122299446175E+04    0.32955E-03   -0.13257E-03  1496   0.128E-01    0.970E-02
DAV:   9    -0.122299425946E+04    0.20229E-03   -0.63984E-04  1072   0.134E-01    0.492E-02
DAV:  10    -0.122299420319E+04    0.56265E-04   -0.78850E-04  1264   0.109E-01
   1 F= -.12229942E+04 E0= -.12229942E+04  d E =-.100734E-38  mag=     6.0000

  free  energy   TOTEN  =     -1222.99420319 eV
  energy  without entropy=    -1222.99420319  energy(sigma->0) =    -1222.99420319
```

It has 2 holes more than the nominal charges would give. It started from PET-MAD's structure, with the bonds round one or two ions bent to hold the extra charge, slightly shaken. In 20 steps F fell by 2.01 eV, E0 ended at −1222.9942 eV, and the largest force ended at 0.063 eV/Å. The cell's moment is 6.00 μB, against 6.00 without the defect. The relaxation and the second sampling of k took 78 min of wall time on 16 CPU cores.

Its atoms are C 1 to 2, F 3 to 74, Na 75 to 82, Si 83 to 84, Mn 85 to 86, Se 87 to 88, Pt 89 to 91 and Pb 92 to 100. These are the relaxed atoms nearest to the defect, and any others that moved far, with the moments that VASP found in their spheres.

| Atom | From the defect (Å) | Offset x, y, z (Å) | Moved (Å) | Moment (μB) |
|---|---|---|---|---|
| Pb92 (the defect's) | 0.00 | 0.00 0.00 0.00 | 0.48 | 0.00 |
| F64 | 2.05 | 0.36 −1.44 1.41 | 0.41 | 0.00 |
| F61 | 2.06 | −0.12 1.57 −1.33 | 0.42 | 0.00 |
| F5 | 2.14 | 0.14 1.36 1.66 | 0.50 | 0.00 |
| F20 | 2.15 | 2.08 0.50 0.22 | 0.36 | 0.00 |
| F21 | 2.17 | −1.31 −1.50 −0.87 | 0.63 | 0.00 |
| F3 | 2.18 | 1.07 −0.99 −1.62 | 0.25 | 0.00 |
| F54 | 2.20 | −2.05 0.37 0.72 | 0.98 | 0.00 |
| Na80 | 3.43 | 1.26 0.81 −3.09 | 0.14 | 0.00 |
| Na75 | 3.58 | 2.25 1.42 2.40 | 0.54 | 0.00 |
| F49 | 3.58 | −0.81 0.01 −3.49 | 0.19 | 0.00 |
| F63 | 3.67 | −3.08 0.45 −1.94 | 0.21 | 0.00 |
| Pb98 | 3.78 | −1.88 1.54 2.89 | 0.15 | 0.00 |
| Pb93 | 3.89 | −0.43 −2.44 −2.99 | 0.27 | 0.00 |
| Pb96 | 3.91 | −3.65 −1.35 −0.38 | 0.37 | 0.00 |
| F18 | 4.67 | 4.40 0.86 1.33 | 0.41 | 0.00 |
| F16 | 4.86 | −3.26 −3.07 −1.90 | 0.48 | 0.00 |

VASP's levels round the last filled one were these, in eV.

```
 spin component 1
 k-point     1 :       0.2300    0.2700   -0.3750
  band No.  band energies     occupation
    383      -0.3445      1.00000
    384      -0.2921      1.00000
    385      -0.2683      1.00000
    386      -0.2542      1.00000
    387      -0.2145      1.00000
    388      -0.2020      1.00000
    389       1.9785      0.00000
    390       2.0571      0.00000
    391       2.1310      0.00000
    392       2.1763      0.00000
    393       2.6431      0.00000
    394       2.7534      0.00000
 spin component 2
 k-point     1 :       0.2300    0.2700   -0.3750
  band No.  band energies     occupation
    377      -0.3467      1.00000
    378      -0.2934      1.00000
    379      -0.2734      1.00000
    380      -0.2593      1.00000
    381      -0.2164      1.00000
    382      -0.2038      1.00000
    383       2.6266      0.00000
    384       2.7312      0.00000
    385       2.8763      0.00000
    386       2.9608      0.00000
    387       3.0391      0.00000
    388       3.1083      0.00000
```

The mean potential at the atoms differs from the perfect cell's so that −0.076 eV is added to each, and the perfect cell's highest filled level, −0.242 eV, is taken away. The shares are from VASP's projections on the atoms.

| Spin | Band | Level (eV) | Filling | Atoms spanned | Largest shares |
|---|---|---|---|---|---|
| up | 388 | −0.04 | 1.00 | 4.1 | Pt91 46%, F37 11%, F66 8% |
| up | 389 | 2.14 | 0.00 | 2.2 | Mn86 66%, F44 11%, F10 10% |
| down | 382 | −0.04 | 1.00 | 3.8 | Pt91 48%, F37 12%, F66 8% |
| down | 383 | 2.79 | 0.00 | 5.5 | Pb92 38%, F61 10%, F64 9% |

E_defect − E_perfect = −1222.9942 − (−1215.3589) = −7.635 eV.

With the second sampling of k the same atoms gave this.

```
   1 F= -.12229185E+04 E0= -.12229185E+04  d E =-.363100E-13  mag=     6.0000
```

There the difference is −1222.9184 − (−1215.2737) = −7.645 eV. The error bar is √(0.009² + 0.001²), which is rounded to 0.01 eV.

Against the pure elements, with E_F = 0, E_f = −7.635 + (−51.349) − (−55.900) = −3.08 ± 0.01 eV. It becomes −3.08 + (−1.68) − (−4.56) = −0.21 eV when fixed by the rival phases.

Another start, started with one Pb oxidised by two, ended at nearly the same energy, in 83 min of wall time on 16 CPU cores.

```
1 F= -.12229940E+04 E0= -.12229940E+04  d E =-.652623E-40  mag=     6.0000
```

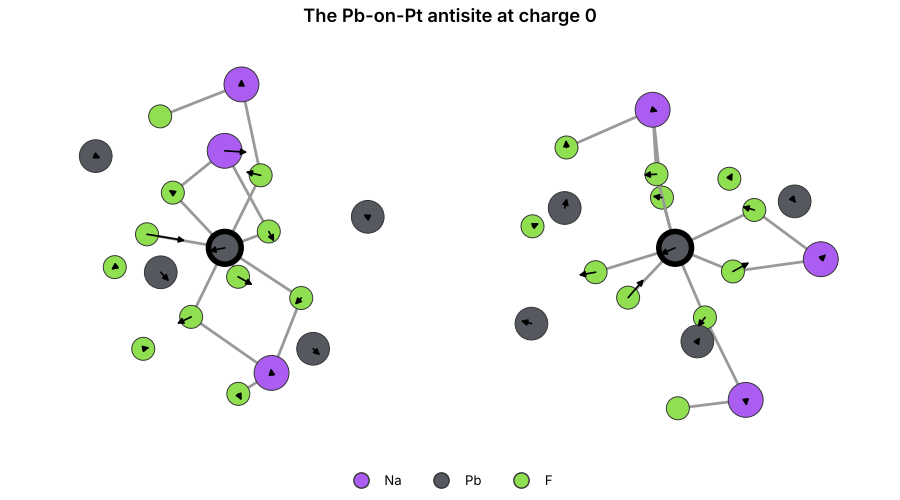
The relaxed atoms within 4.1 Å of the Pb-on-Pt antisite at charge 0, in two views. The defect's own atom has a thick black ring. An arrow starts at an atom's new place and shows the move that brought it there, at true scale, where that is over 0.1 Å.

##### Charge −1

VASP printed this energy after each step of the relaxation, in eV, and then these last iterations.

```
   1 F= -.12182260E+04 E0= -.12182208E+04  d E =-.102237E-01  mag=     7.0000
   1 F= -.12189906E+04 E0= -.12189850E+04  d E =-.121899E+04  mag=     7.0000
   2 F= -.12151042E+04 E0= -.12151003E+04  d E =-.121510E+04  mag=     7.0000
   3 F= -.12194499E+04 E0= -.12194444E+04  d E =-.121945E+04  mag=     7.0000
   4 F= -.12198413E+04 E0= -.12198357E+04  d E =-.121984E+04  mag=     7.0000
   5 F= -.12193311E+04 E0= -.12193254E+04  d E =-.121933E+04  mag=     7.0000
   6 F= -.12204033E+04 E0= -.12203977E+04  d E =-.122040E+04  mag=     7.0000
   7 F= -.12207603E+04 E0= -.12207551E+04  d E =-.122076E+04  mag=     7.0000
   8 F= -.12209412E+04 E0= -.12209365E+04  d E =-.122094E+04  mag=     7.0000
   9 F= -.12209956E+04 E0= -.12209931E+04  d E =-.122100E+04  mag=     7.0000
  10 F= -.12204267E+04 E0= -.12204267E+04  d E =-.122043E+04  mag=     7.0000
  11 F= -.12212688E+04 E0= -.12212688E+04  d E =-.122127E+04  mag=     7.0000
  12 F= -.12213135E+04 E0= -.12213135E+04  d E =-.122131E+04  mag=     7.0000
  13 F= -.12214499E+04 E0= -.12214499E+04  d E =-.122145E+04  mag=     7.0000
  14 F= -.12214987E+04 E0= -.12214987E+04  d E =-.122150E+04  mag=     7.0000
  15 F= -.12215572E+04 E0= -.12215572E+04  d E =-.122156E+04  mag=     7.0000
  16 F= -.12215974E+04 E0= -.12215974E+04  d E =-.122160E+04  mag=     7.0000
  17 F= -.12216386E+04 E0= -.12216386E+04  d E =-.122164E+04  mag=     7.0000
  18 F= -.12216601E+04 E0= -.12216601E+04  d E =-.122166E+04  mag=     7.0000
  19 F= -.12216880E+04 E0= -.12216880E+04  d E =-.122169E+04  mag=     7.0000
  20 F= -.12217019E+04 E0= -.12217019E+04  d E =-.122170E+04  mag=     7.0000
  21 F= -.12217367E+04 E0= -.12217367E+04  d E =-.122174E+04  mag=     7.0000
  22 F= -.12217516E+04 E0= -.12217516E+04  d E =-.122175E+04  mag=     7.0000
  23 F= -.12217647E+04 E0= -.12217647E+04  d E =-.122176E+04  mag=     7.0000
  24 F= -.12217422E+04 E0= -.12217422E+04  d E =-.122174E+04  mag=     7.0000
  25 F= -.12217752E+04 E0= -.12217752E+04  d E =-.122178E+04  mag=     7.0000
  26 F= -.12217812E+04 E0= -.12217812E+04  d E =-.122178E+04  mag=     7.0000
  27 F= -.12217870E+04 E0= -.12217870E+04  d E =-.122179E+04  mag=     7.0000
  28 F= -.12217681E+04 E0= -.12217681E+04  d E =-.122177E+04  mag=     7.0000
  29 F= -.12217880E+04 E0= -.12217880E+04  d E =-.122179E+04  mag=     7.0000
  30 F= -.12217859E+04 E0= -.12217859E+04  d E =-.122179E+04  mag=     7.0000
  31 F= -.12217954E+04 E0= -.12217954E+04  d E =-.122180E+04  mag=     7.0000
  32 F= -.12217875E+04 E0= -.12217875E+04  d E =-.122179E+04  mag=     7.0000
  33 F= -.12217981E+04 E0= -.12217981E+04  d E =-.122180E+04  mag=     7.0000
  34 F= -.12217932E+04 E0= -.12217932E+04  d E =-.122179E+04  mag=     7.0000
  35 F= -.12218013E+04 E0= -.12218013E+04  d E =-.122180E+04  mag=     7.0000
  36 F= -.12217973E+04 E0= -.12217973E+04  d E =-.122180E+04  mag=     7.0000
  37 F= -.12218017E+04 E0= -.12218017E+04  d E =-.122180E+04  mag=     7.0000
  38 F= -.12217872E+04 E0= -.12217872E+04  d E =-.122179E+04  mag=     7.0000
  39 F= -.12218038E+04 E0= -.12218038E+04  d E =-.122180E+04  mag=     7.0000
  40 F= -.12217979E+04 E0= -.12217979E+04  d E =-.122180E+04  mag=     7.0000
   1 F= -.12217982E+04 E0= -.12217982E+04  d E =-.114845E-14  mag=     7.0000

       N       E                     dE             d eps       ncg     rms          rms(c)
DAV:   1    -0.122179824305E+04   -0.12218E+04   -0.62868E-06   824   0.596E-03    0.373E-03
DAV:   2    -0.122179824323E+04   -0.17777E-06   -0.21058E-06   824   0.447E-03    0.315E-03
DAV:   3    -0.122179824332E+04   -0.92637E-07   -0.89268E-07   800   0.234E-03
   1 F= -.12217982E+04 E0= -.12217982E+04  d E =-.114845E-14  mag=     7.0000

  free  energy   TOTEN  =     -1221.79824332 eV
  energy  without entropy=    -1221.79824332  energy(sigma->0) =    -1221.79824332
```

It has 1 hole more than the nominal charges would give. It started from the perfect crystal's positions, with the bonds round one or two ions bent to hold the extra charge, slightly shaken. In 42 steps F fell by 3.57 eV, E0 ended at −1221.7982 eV, and the largest force ended at 0.387 eV/Å. The cell's moment is 7.00 μB, against 6.00 without the defect. The relaxation and the second sampling of k took 155 min of wall time on 16 CPU cores.

Its atoms are C 1 to 2, F 3 to 74, Na 75 to 82, Si 83 to 84, Mn 85 to 86, Se 87 to 88, Pt 89 to 91 and Pb 92 to 100. These are the relaxed atoms nearest to the defect, and any others that moved far, with the moments that VASP found in their spheres.

| Atom | From the defect (Å) | Offset x, y, z (Å) | Moved (Å) | Moment (μB) |
|---|---|---|---|---|
| Pb92 (the defect's) | 0.00 | 0.00 0.00 0.00 | 0.45 | 0.00 |
| F64 | 2.04 | 0.27 −1.46 1.41 | 0.46 | 0.00 |
| F61 | 2.06 | −0.12 1.57 −1.33 | 0.38 | 0.00 |
| F20 | 2.14 | 2.07 0.51 0.21 | 0.36 | 0.00 |
| F5 | 2.15 | 0.15 1.35 1.67 | 0.52 | 0.00 |
| F21 | 2.18 | −1.34 −1.47 −0.88 | 0.62 | 0.00 |
| F3 | 2.18 | 1.05 −1.01 −1.62 | 0.23 | 0.00 |
| F54 | 2.20 | −2.05 0.41 0.70 | 1.00 | 0.00 |
| Na80 | 3.42 | 1.26 0.79 −3.08 | 0.17 | 0.00 |
| F49 | 3.57 | −0.84 0.03 −3.47 | 0.17 | 0.00 |
| Na75 | 3.60 | 2.27 1.39 2.42 | 0.60 | 0.00 |
| F63 | 3.71 | −3.13 0.44 −1.94 | 0.19 | 0.00 |
| Pb98 | 3.79 | −1.88 1.59 2.88 | 0.18 | 0.00 |
| Pb93 | 3.88 | −0.49 −2.43 −2.99 | 0.25 | 0.00 |
| Pb96 | 3.93 | −3.67 −1.36 −0.38 | 0.38 | 0.00 |
| F62 | 4.05 | 3.08 −1.37 2.25 | 0.32 | 0.00 |
| F18 | 4.67 | 4.39 0.94 1.27 | 0.39 | 0.00 |
| F16 | 4.87 | −3.27 −3.06 −1.91 | 0.46 | 0.00 |
| F31 | 5.45 | 3.55 0.49 4.10 | 0.31 | −0.01 |
| F44 | 5.55 | 2.01 −1.89 4.81 | 0.36 | 0.05 |
| Mn86 | 5.70 | 3.84 −1.36 3.99 | 0.07 | 3.81 |

VASP's levels round the last filled one were these, in eV.

```
 spin component 1
 k-point     1 :       0.2300    0.2700   -0.3750
  band No.  band energies     occupation
    384      -0.3055      1.00000
    385      -0.2602      1.00000
    386      -0.2370      1.00000
    387      -0.1984      1.00000
    388      -0.1733      1.00000
    389       0.5763      1.00000
    390       1.9769      0.00000
    391       2.1141      0.00000
    392       2.5785      0.00000
    393       2.7404      0.00000
    394       2.8653      0.00000
    395       2.8962      0.00000
 spin component 2
 k-point     1 :       0.2300    0.2700   -0.3750
  band No.  band energies     occupation
    377      -0.3325      1.00000
    378      -0.3069      1.00000
    379      -0.2651      1.00000
    380      -0.2404      1.00000
    381      -0.2114      1.00000
    382      -0.1831      1.00000
    383       2.5655      0.00000
    384       2.7818      0.00000
    385       2.8808      0.00000
    386       2.9130      0.00000
    387       3.0778      0.00000
    388       3.0939      0.00000
```

The mean potential at the atoms differs from the perfect cell's so that −0.134 eV is added to each, and the perfect cell's highest filled level, −0.242 eV, is taken away. The shares are from VASP's projections on the atoms.

| Spin | Band | Level (eV) | Filling | Atoms spanned | Largest shares |
|---|---|---|---|---|---|
| up | 389 | 0.68 | 1.00 | 2.9 | Mn86 55%, F44 15%, F10 13% |
| up | 390 | 2.08 | 0.00 | 2.2 | Mn85 65%, F8 11%, F46 10% |
| down | 382 | −0.08 | 1.00 | 14.1 | Pt89 16%, Pt90 14%, Pt91 9% |
| down | 383 | 2.67 | 0.00 | 4.9 | Pb92 41%, F61 10%, F64 10% |

But the nominal charges don't describe this state. The highest filled orbital is led by Mn86, where an electron's potential energy has changed by +2.3 eV, so that ion has been reduced.

VASP's potentials at the atoms were these, in eV.

```
       1 -61.9184       2 -61.8922       3 -81.9256       4 -82.2101       5 -82.0758
       6 -82.2867       7 -84.8564       8 -82.4854       9 -84.7922      10 -81.0453
      11 -82.5655      12 -82.6945      13 -82.6178      14 -83.6535      15 -82.7555
      16 -81.2673      17 -81.3286      18 -81.1333      19 -82.4097      20 -81.8713
      21 -82.5006      22 -82.3258      23 -82.2615      24 -82.0784      25 -81.9340
      26 -82.4318      27 -82.4584      28 -81.9046      29 -81.8232      30 -82.3443
      31 -81.9936      32 -84.8116      33 -82.3791      34 -84.8107      35 -82.4846
      36 -82.5132      37 -82.1187      38 -82.9489      39 -82.7776      40 -82.3990
      41 -82.7937      42 -82.5175      43 -84.8452      44 -81.0125      45 -84.7889
      46 -82.5233      47 -82.7533      48 -82.4506      49 -82.6715      50 -83.7434
      51 -82.5455      52 -80.9372      53 -81.1148      54 -82.1022      55 -82.4277
      56 -82.5044      57 -82.5395      58 -82.5166      59 -81.5399      60 -82.0782
      61 -81.9807      62 -81.6432      63 -82.5874      64 -81.7311      65 -81.8333
      66 -82.1014      67 -82.4474      68 -84.8712      69 -81.4094      70 -84.7592
      71 -82.6281      72 -82.3030      73 -81.9168      74 -82.4665      75 -50.7948
      76 -50.4507      77 -50.3059      78 -50.3581      79 -51.0306      80 -50.7172
      81 -50.2612      82 -50.5214      83 -91.3853      84 -91.4858      85 -81.5414
      86 -79.0892      87 -65.0921      88 -65.1221      89 -79.9696      90 -79.9517
      91 -79.9904      92-101.7646      93-101.3166      94-100.7787      95-101.3345
      96-101.2119      97-101.0189      98-101.4468      99-101.4194     100-101.0449
```

Mn86, 5.7 Å away, lies 2.4 V from the far atoms' median, and its moment has gone from 2.92 to 3.81 μB, so it holds a carrier. So the alignment leaves out F10, F31, F44, F59, F69 and Mn86.

The point-charge model gives +0.195 eV for the images. Beyond 5.07 Å the 55 remaining far atoms' potentials differ from the model's by −0.115 V, with a scatter of 0.149 V. So E_corr = 0.195 − (−1)(−0.115) = +0.080 eV.

E_defect − E_perfect = −1221.7982 − (−1215.3589) = −6.439 eV.

With the second sampling of k the same atoms gave this.

```
   1 F= -.12217232E+04 E0= -.12217232E+04  d E =-.839344E-12  mag=     7.0000
```

There the difference is −1221.7232 − (−1215.2737) = −6.449 eV. The error bar is √(0.010² + 0.149² + 0.012²), which is rounded to 0.15 eV.

Against the pure elements, with E_F = 0, E_f = −6.439 + (0.080) + (−51.349) − (−55.900) + (−1)(−0.234) = −1.57 ± 0.15 eV. It becomes −1.57 + (−1.68) − (−4.56) = 1.30 eV when fixed by the rival phases.

##### Charge −2

VASP printed this energy after each step of the relaxation, in eV, and then these last iterations.

```
   1 F= -.12162790E+04 E0= -.12162778E+04  d E =-.236267E-02  mag=     8.0000
   1 F= -.12188982E+04 E0= -.12188982E+04  d E =-.121890E+04  mag=     8.0000
   2 F= -.12196995E+04 E0= -.12196995E+04  d E =-.121970E+04  mag=     8.0000
   3 F= -.12199448E+04 E0= -.12199448E+04  d E =-.121994E+04  mag=     8.0000
   4 F= -.12200303E+04 E0= -.12200303E+04  d E =-.122003E+04  mag=     8.0000
   5 F= -.12200733E+04 E0= -.12200733E+04  d E =-.122007E+04  mag=     8.0000
   6 F= -.12201067E+04 E0= -.12201067E+04  d E =-.122011E+04  mag=     8.0000
   7 F= -.12201648E+04 E0= -.12201648E+04  d E =-.122016E+04  mag=     8.0000
   8 F= -.12202212E+04 E0= -.12202212E+04  d E =-.122022E+04  mag=     8.0000
   9 F= -.12203376E+04 E0= -.12203376E+04  d E =-.122034E+04  mag=     8.0000
  10 F= -.12203477E+04 E0= -.12203477E+04  d E =-.122035E+04  mag=     8.0000
  11 F= -.12203469E+04 E0= -.12203469E+04  d E =-.122035E+04  mag=     8.0000
  12 F= -.12204272E+04 E0= -.12204272E+04  d E =-.122043E+04  mag=     8.0000
  13 F= -.12204722E+04 E0= -.12204722E+04  d E =-.122047E+04  mag=     8.0000
  14 F= -.12204880E+04 E0= -.12204880E+04  d E =-.122049E+04  mag=     8.0000
  15 F= -.12205057E+04 E0= -.12205057E+04  d E =-.122051E+04  mag=     8.0000
  16 F= -.12205255E+04 E0= -.12205255E+04  d E =-.122053E+04  mag=     8.0000
  17 F= -.12205346E+04 E0= -.12205346E+04  d E =-.122053E+04  mag=     8.0000
  18 F= -.12205495E+04 E0= -.12205495E+04  d E =-.122055E+04  mag=     8.0000
  19 F= -.12205628E+04 E0= -.12205628E+04  d E =-.122056E+04  mag=     8.0000
  20 F= -.12205779E+04 E0= -.12205779E+04  d E =-.122058E+04  mag=     8.0000
  21 F= -.12205859E+04 E0= -.12205859E+04  d E =-.122059E+04  mag=     8.0000
  22 F= -.12205920E+04 E0= -.12205920E+04  d E =-.122059E+04  mag=     8.0000
  23 F= -.12205984E+04 E0= -.12205984E+04  d E =-.122060E+04  mag=     8.0000
  24 F= -.12205962E+04 E0= -.12205962E+04  d E =-.122060E+04  mag=     8.0000
  25 F= -.12206020E+04 E0= -.12206020E+04  d E =-.122060E+04  mag=     8.0000
  26 F= -.12205598E+04 E0= -.12205598E+04  d E =-.122056E+04  mag=     8.0000
  27 F= -.12206072E+04 E0= -.12206072E+04  d E =-.122061E+04  mag=     8.0000
  28 F= -.12205738E+04 E0= -.12205738E+04  d E =-.122057E+04  mag=     8.0000
  29 F= -.12206103E+04 E0= -.12206103E+04  d E =-.122061E+04  mag=     8.0000
  30 F= -.12206087E+04 E0= -.12206087E+04  d E =-.122061E+04  mag=     8.0000
  31 F= -.12206116E+04 E0= -.12206116E+04  d E =-.122061E+04  mag=     8.0000
  32 F= -.12196902E+04 E0= -.12196902E+04  d E =-.121969E+04  mag=     8.0000
  33 F= -.12205748E+04 E0= -.12205748E+04  d E =-.122057E+04  mag=     8.0000
  34 F= -.12206135E+04 E0= -.12206135E+04  d E =-.122061E+04  mag=     8.0000
  35 F= -.12206122E+04 E0= -.12206122E+04  d E =-.122061E+04  mag=     8.0000
  36 F= -.12206151E+04 E0= -.12206151E+04  d E =-.122062E+04  mag=     8.0000
   1 F= -.12206176E+04 E0= -.12206176E+04  d E =-.564539E-15  mag=     8.0000

       N       E                     dE             d eps       ncg     rms          rms(c)
DAV:   1    -0.122061759024E+04   -0.12206E+04   -0.24477E-05   824   0.108E-02    0.664E-03
DAV:   2    -0.122061759109E+04   -0.84974E-06   -0.58565E-06   824   0.744E-03    0.583E-03
DAV:   3    -0.122061759123E+04   -0.13672E-06   -0.25393E-06   824   0.380E-03
   1 F= -.12206176E+04 E0= -.12206176E+04  d E =-.564539E-15  mag=     8.0000

  free  energy   TOTEN  =     -1220.61759123 eV
  energy  without entropy=    -1220.61759123  energy(sigma->0) =    -1220.61759123
```

At this charge every ion could keep its nominal one. It started from the perfect crystal's positions, slightly shaken. In 38 steps F fell by 4.34 eV, E0 ended at −1220.6176 eV, and the largest force ended at 0.087 eV/Å. The cell's moment is 8.00 μB, against 6.00 without the defect. The relaxation and the second sampling of k took 175 min of wall time on 16 CPU cores.

Its atoms are C 1 to 2, F 3 to 74, Na 75 to 82, Si 83 to 84, Mn 85 to 86, Se 87 to 88, Pt 89 to 91 and Pb 92 to 100. These are the relaxed atoms nearest to the defect, and any others that moved far, with the moments that VASP found in their spheres.

| Atom | From the defect (Å) | Offset x, y, z (Å) | Moved (Å) | Moment (μB) |
|---|---|---|---|---|
| Pb92 (the defect's) | 0.00 | 0.00 0.00 0.00 | 0.45 | 0.00 |
| F64 | 2.04 | 0.39 −1.51 1.32 | 0.31 | 0.00 |
| F61 | 2.07 | −0.08 1.60 −1.30 | 0.35 | 0.00 |
| F5 | 2.14 | 0.14 1.29 1.70 | 0.46 | 0.00 |
| F3 | 2.16 | 1.08 −0.96 −1.60 | 0.22 | 0.00 |
| F21 | 2.16 | −1.35 −1.42 −0.90 | 0.63 | 0.00 |
| F20 | 2.16 | 2.08 0.54 0.25 | 0.34 | 0.00 |
| F54 | 2.21 | −2.06 0.45 0.67 | 1.00 | 0.00 |
| Na80 | 3.43 | 1.27 0.80 −3.08 | 0.16 | 0.00 |
| F49 | 3.56 | −0.83 0.10 −3.46 | 0.20 | 0.00 |
| Na75 | 3.61 | 2.26 1.40 2.44 | 0.60 | 0.00 |
| F63 | 3.69 | −3.10 0.58 −1.91 | 0.22 | 0.00 |
| F46 | 3.73 | −1.71 −0.76 3.23 | 0.40 | 0.05 |
| Pb98 | 3.79 | −1.93 1.50 2.89 | 0.17 | 0.00 |
| Pb96 | 3.91 | −3.67 −1.29 −0.37 | 0.37 | 0.00 |
| Pb93 | 3.96 | −0.44 −2.37 −3.14 | 0.41 | 0.00 |
| F27 | 4.50 | 3.99 0.54 −2.01 | 0.30 | 0.00 |
| F18 | 4.69 | 4.40 0.95 1.32 | 0.39 | 0.00 |
| F26 | 4.88 | −4.12 −1.73 1.97 | 0.35 | 0.00 |
| F16 | 4.89 | −3.35 −3.02 −1.90 | 0.54 | 0.00 |
| Mn85 | 5.39 | −3.62 −1.40 3.74 | 0.23 | 3.80 |
| F67 | 5.40 | −4.10 0.40 3.48 | 0.39 | 0.00 |
| F31 | 5.48 | 3.57 0.50 4.13 | 0.31 | −0.01 |
| F44 | 5.57 | 2.06 −1.86 4.83 | 0.33 | 0.05 |

VASP's levels round the last filled one were these, in eV.

```
 spin component 1
 k-point     1 :       0.2300    0.2700   -0.3750
  band No.  band energies     occupation
    385      -0.3053      1.00000
    386      -0.2640      1.00000
    387      -0.2541      1.00000
    388      -0.2195      1.00000
    389       0.5141      1.00000
    390       0.6130      1.00000
    391       2.6136      0.00000
    392       2.6588      0.00000
    393       2.7774      0.00000
    394       2.8152      0.00000
    395       2.8459      0.00000
    396       2.9256      0.00000
 spin component 2
 k-point     1 :       0.2300    0.2700   -0.3750
  band No.  band energies     occupation
    377      -0.3604      1.00000
    378      -0.3514      1.00000
    379      -0.3130      1.00000
    380      -0.2774      1.00000
    381      -0.2551      1.00000
    382      -0.2330      1.00000
    383       2.6316      0.00000
    384       2.6979      0.00000
    385       2.8318      0.00000
    386       2.8973      0.00000
    387       3.0128      0.00000
    388       3.0414      0.00000
```

The mean potential at the atoms differs from the perfect cell's so that −0.191 eV is added to each, and the perfect cell's highest filled level, −0.242 eV, is taken away. The shares are from VASP's projections on the atoms.

| Spin | Band | Level (eV) | Filling | Atoms spanned | Largest shares |
|---|---|---|---|---|---|
| up | 389 | 0.57 | 1.00 | 2.9 | Mn86 55%, F44 15%, F10 13% |
| up | 390 | 0.66 | 1.00 | 2.8 | Mn85 56%, F8 16%, F46 12% |
| up | 391 | 2.67 | 0.00 | 9.6 | Pt90 21%, Pb92 18%, Mn86 11% |
| down | 382 | −0.18 | 1.00 | 6 | Pt91 37%, F37 10%, Pb93 7% |
| down | 383 | 2.68 | 0.00 | 7.3 | Pb92 31%, Pt90 10%, F61 8% |

But the nominal charges don't describe this state. The highest filled orbital is led by Mn85, where an electron's potential energy has changed by +2.2 eV, so that ion has been reduced.

VASP's potentials at the atoms were these, in eV.

```
       1 -61.9558       2 -62.0595       3 -81.7606       4 -82.3291       5 -82.0499
       6 -82.2779       7 -84.8928       8 -80.9676       9 -84.8454      10 -81.1901
      11 -82.6456      12 -82.5139      13 -82.7576      14 -83.6786      15 -82.7641
      16 -81.2027      17 -81.2959      18 -81.2456      19 -82.4594      20 -81.7982
      21 -82.2968      22 -82.3489      23 -81.4864      24 -82.1408      25 -82.0690
      26 -81.7279      27 -82.5419      28 -81.9794      29 -81.8184      30 -82.3620
      31 -82.1189      32 -84.9729      33 -81.5664      34 -84.7913      35 -82.4436
      36 -82.3817      37 -82.0666      38 -82.9267      39 -82.8839      40 -82.3428
      41 -82.9164      42 -82.5640      43 -84.9962      44 -81.1603      45 -84.9480
      46 -81.1895      47 -82.8233      48 -82.5095      49 -82.7012      50 -83.6867
      51 -82.4925      52 -81.0246      53 -81.2214      54 -82.0697      55 -82.4872
      56 -82.6349      57 -82.6377      58 -82.4799      59 -81.6499      60 -82.0900
      61 -81.9183      62 -81.7500      63 -82.5450      64 -81.6579      65 -81.8463
      66 -82.2340      67 -81.9423      68 -84.9155      69 -81.5048      70 -84.9260
      71 -82.6653      72 -82.3605      73 -81.9635      74 -82.4976      75 -50.9059
      76 -50.6116      77 -50.2007      78 -50.4401      79 -51.0011      80 -50.6708
      81 -50.1180      82 -50.5129      83 -91.4440      84 -91.4992      85 -79.1014
      86 -79.1864      87 -65.0733      88 -65.1189      89 -80.0370      90 -80.0754
      91 -80.0183      92-101.7055      93-100.9759      94-100.9236      95-101.3769
      96-101.1292      97-101.1481      98-101.0995      99-101.4324     100-101.1370
```

Mn86, 5.8 Å away, lies 2.3 V from the far atoms' median, and its moment has gone from 2.92 to 3.80 μB, so it holds a carrier. So the alignment leaves out F10, F31, F44, F59, F69 and Mn86. Mn85, 5.4 Å away, lies 2.2 V from the far atoms' median, and its moment has gone from 2.92 to 3.80 μB, so it holds a carrier. So the alignment leaves out F8, F23, Mn85 and F67.

The point-charge model gives +0.781 eV for the images. Beyond 5.07 Å the 52 remaining far atoms' potentials differ from the model's by −0.150 V, with a scatter of 0.162 V. So E_corr = 0.781 − (−2)(−0.150) = +0.480 eV.

E_defect − E_perfect = −1220.6176 − (−1215.3589) = −5.259 eV.

With the second sampling of k the same atoms gave this.

```
   1 F= -.12205408E+04 E0= -.12205408E+04  d E =-.121381E-60  mag=     8.0000
```

There the difference is −1220.5408 − (−1215.2737) = −5.267 eV. The error bar is √(0.008² + 0.324² + 0.004²), which is rounded to 0.33 eV.

Against the pure elements, with E_F = 0, E_f = −5.259 + (0.480) + (−51.349) − (−55.900) + (−2)(−0.234) = 0.24 ± 0.33 eV. It becomes 0.24 + (−1.68) − (−4.56) = 3.12 eV when fixed by the rival phases.

##### Its transition levels

Its lowest states cross where E_F = (−1.57 − (−3.08))/1 = 1.51 eV, from 0 to −1 and E_F = (0.24 − (−1.57))/1 = 1.82 eV, from −1 to −2.

#### The Pb-on-C antisite, on site C1

##### Charge +1

VASP printed this energy after each step of the relaxation, in eV, and then these last iterations.

```
   1 F= -.11896430E+04 E0= -.11896410E+04  d E =-.404543E-02  mag=     7.0000
   1 F= -.12401546E+04 E0= -.12401498E+04  d E =-.124015E+04  mag=     7.0000
   2 F= -.12539862E+04 E0= -.12539809E+04  d E =-.125399E+04  mag=     7.0000
   3 F= -.12584165E+04 E0= -.12584124E+04  d E =-.125842E+04  mag=     7.0000
   4 F= -.12603518E+04 E0= -.12603499E+04  d E =-.126035E+04  mag=     7.0000
   5 F= -.12608097E+04 E0= -.12608082E+04  d E =-.126081E+04  mag=     7.0000
   6 F= -.12610807E+04 E0= -.12610787E+04  d E =-.126108E+04  mag=     7.0000
   7 F= -.12612103E+04 E0= -.12612084E+04  d E =-.126121E+04  mag=     7.0000
   8 F= -.12612800E+04 E0= -.12612782E+04  d E =-.126128E+04  mag=     7.0000
   9 F= -.12613576E+04 E0= -.12613562E+04  d E =-.126136E+04  mag=     7.0000
  10 F= -.12613910E+04 E0= -.12613900E+04  d E =-.126139E+04  mag=     7.0000
  11 F= -.12614216E+04 E0= -.12614205E+04  d E =-.126142E+04  mag=     7.0000
  12 F= -.12613853E+04 E0= -.12613845E+04  d E =-.126139E+04  mag=     7.0000
  13 F= -.12614468E+04 E0= -.12614459E+04  d E =-.126145E+04  mag=     7.0000
  14 F= -.12614555E+04 E0= -.12614547E+04  d E =-.126146E+04  mag=     7.0000
  15 F= -.12614803E+04 E0= -.12614796E+04  d E =-.126148E+04  mag=     7.0000
  16 F= -.12608530E+04 E0= -.12608525E+04  d E =-.126085E+04  mag=     7.0000
  17 F= -.12614512E+04 E0= -.12614508E+04  d E =-.126145E+04  mag=     7.0000
  18 F= -.12614919E+04 E0= -.12614914E+04  d E =-.126149E+04  mag=     7.0000
  19 F= -.12614960E+04 E0= -.12614957E+04  d E =-.126150E+04  mag=     7.0000
  20 F= -.12615172E+04 E0= -.12615169E+04  d E =-.126152E+04  mag=     7.0000
  21 F= -.12596107E+04 E0= -.12596087E+04  d E =-.125961E+04  mag=     7.0000
  22 F= -.12615102E+04 E0= -.12615098E+04  d E =-.126151E+04  mag=     7.0000
  23 F= -.12615081E+04 E0= -.12615079E+04  d E =-.126151E+04  mag=     7.0000
  24 F= -.12615385E+04 E0= -.12615385E+04  d E =-.126154E+04  mag=     7.0000
  25 F= -.12615709E+04 E0= -.12615708E+04  d E =-.126157E+04  mag=     7.0000
  26 F= -.12615821E+04 E0= -.12615820E+04  d E =-.126158E+04  mag=     7.0000
  27 F= -.12615941E+04 E0= -.12615940E+04  d E =-.126159E+04  mag=     7.0000
  28 F= -.12616157E+04 E0= -.12616157E+04  d E =-.126162E+04  mag=     7.0000
  29 F= -.12616242E+04 E0= -.12616242E+04  d E =-.126162E+04  mag=     7.0000
  30 F= -.12616544E+04 E0= -.12616544E+04  d E =-.126165E+04  mag=     7.0000
  31 F= -.12616732E+04 E0= -.12616732E+04  d E =-.126167E+04  mag=     7.0000
  32 F= -.12616932E+04 E0= -.12616932E+04  d E =-.126169E+04  mag=     7.0000
  33 F= -.12617121E+04 E0= -.12617121E+04  d E =-.126171E+04  mag=     7.0000
  34 F= -.12617090E+04 E0= -.12617090E+04  d E =-.126171E+04  mag=     7.0000
  35 F= -.12617348E+04 E0= -.12617348E+04  d E =-.126173E+04  mag=     7.0000
  36 F= -.12617420E+04 E0= -.12617420E+04  d E =-.126174E+04  mag=     7.0000
  37 F= -.12617531E+04 E0= -.12617531E+04  d E =-.126175E+04  mag=     7.0000
  38 F= -.12617552E+04 E0= -.12617552E+04  d E =-.126176E+04  mag=     7.0000
  39 F= -.12617682E+04 E0= -.12617682E+04  d E =-.126177E+04  mag=     7.0000
  40 F= -.12617659E+04 E0= -.12617659E+04  d E =-.126177E+04  mag=     7.0000
  41 F= -.12617742E+04 E0= -.12617742E+04  d E =-.126177E+04  mag=     7.0000
  42 F= -.12617693E+04 E0= -.12617693E+04  d E =-.126177E+04  mag=     7.0000
  43 F= -.12617808E+04 E0= -.12617808E+04  d E =-.126178E+04  mag=     7.0000
  44 F= -.12617777E+04 E0= -.12617777E+04  d E =-.126178E+04  mag=     7.0000
   1 F= -.12617781E+04 E0= -.12617781E+04  d E =-.813338E-15  mag=     7.0000
   1 F= -.12617729E+04 E0= -.12617729E+04  d E =-.330454E-23  mag=     5.0028
   1 F= -.12617709E+04 E0= -.12617709E+04  d E =-.126177E+04  mag=     4.9991
   2 F= -.12617827E+04 E0= -.12617827E+04  d E =-.126178E+04  mag=     5.0000
   3 F= -.12617845E+04 E0= -.12617845E+04  d E =-.126178E+04  mag=     4.9994
   4 F= -.12617853E+04 E0= -.12617853E+04  d E =-.126179E+04  mag=     5.0001
   5 F= -.12617852E+04 E0= -.12617852E+04  d E =-.126179E+04  mag=     4.9997
   6 F= -.12617858E+04 E0= -.12617858E+04  d E =-.126179E+04  mag=     4.9997
   7 F= -.12617866E+04 E0= -.12617866E+04  d E =-.126179E+04  mag=     4.9999
   8 F= -.12617881E+04 E0= -.12617881E+04  d E =-.126179E+04  mag=     5.0005
   9 F= -.12617882E+04 E0= -.12617882E+04  d E =-.126179E+04  mag=     5.0011
  10 F= -.12617889E+04 E0= -.12617889E+04  d E =-.126179E+04  mag=     5.0006
  11 F= -.12617886E+04 E0= -.12617886E+04  d E =-.126179E+04  mag=     4.9995
  12 F= -.12617898E+04 E0= -.12617898E+04  d E =-.126179E+04  mag=     4.9999
   1 F= -.12617883E+04 E0= -.12617883E+04  d E =-.567844E-15  mag=     5.0000

       N       E                     dE             d eps       ncg     rms          rms(c)
...
DAV:   6    -0.126179011649E+04    0.58947E-02   -0.69272E-02  1840   0.651E-01    0.478E-01
DAV:   7    -0.126178996090E+04    0.15560E-03   -0.11609E-02  1856   0.267E-01    0.402E-01
DAV:   8    -0.126178921584E+04    0.74506E-03   -0.27140E-03  1780   0.147E-01    0.276E-01
DAV:   9    -0.126178864877E+04    0.56707E-03   -0.36082E-03  2032   0.227E-01    0.116E-01
DAV:  10    -0.126178836716E+04    0.28161E-03   -0.15011E-03  1548   0.139E-01    0.783E-02
DAV:  11    -0.126178834054E+04    0.26622E-04   -0.64718E-04  1176   0.966E-02
   1 F= -.12617883E+04 E0= -.12617883E+04  d E =-.567844E-15  mag=     5.0000

  free  energy   TOTEN  =     -1261.78834054 eV
  energy  without entropy=    -1261.78834054  energy(sigma->0) =    -1261.78834054
```

It started from the perfect crystal's positions, with the bonds round one or two ions bent to hold the extra charge, slightly shaken. In 60 steps F fell by 72.15 eV, E0 ended at −1261.7883 eV, and the largest force ended at 0.213 eV/Å. The cell's moment is 5.00 μB, against 6.00 without the defect. The last 14 of those steps, a run of their own, and the second sampling of k took 20 min of wall time on 16 CPU cores.

Its atoms are C 1, F 2 to 73, Na 74 to 81, Si 82 to 83, Mn 84 to 85, Se 86 to 87, Pt 88 to 91 and Pb 92 to 100. These are the relaxed atoms nearest to the defect, and any others that moved far, with the moments that VASP found in their spheres.

| Atom | From the defect (Å) | Offset x, y, z (Å) | Moved (Å) | Moment (μB) |
|---|---|---|---|---|
| Pb92 (the defect's) | 0.00 | 0.00 0.00 0.00 | 0.64 | 0.00 |
| F67 | 2.00 | −0.82 −1.68 0.72 | 0.88 | 0.00 |
| F33 | 2.05 | 0.49 1.92 −0.52 | 1.04 | 0.00 |
| F8 | 2.07 | 1.48 −0.85 −1.17 | 0.59 | 0.00 |
| F6 | 2.11 | −1.21 0.20 −1.71 | 0.75 | 0.00 |
| F71 | 2.16 | 1.57 −0.29 1.45 | 0.64 | 0.00 |
| F47 | 2.20 | −1.67 0.99 1.04 | 0.94 | 0.00 |
| F73 | 3.43 | 3.04 1.58 0.15 | 0.30 | 0.00 |
| F49 | 3.47 | −3.38 −0.73 0.30 | 0.20 | 0.00 |
| F16 | 3.61 | 1.49 1.12 −3.09 | 0.15 | −0.01 |
| F64 | 3.63 | 0.31 1.17 3.43 | 0.16 | 0.00 |
| F39 | 3.69 | −0.09 −1.21 3.49 | 0.10 | 0.00 |
| Pb93 | 3.73 | −0.44 2.45 −2.77 | 0.27 | −0.01 |
| F53 | 3.84 | 1.36 −3.50 0.84 | 0.15 | −0.10 |
| F63 | 4.19 | 0.98 3.90 1.19 | 0.42 | 0.00 |
| F15 | 4.20 | −2.88 2.45 −1.82 | 0.33 | −0.14 |
| F24 | 4.36 | −2.81 −3.10 −1.24 | 0.49 | 0.00 |
| F55 | 4.37 | −1.21 −4.13 0.76 | 0.73 | −0.06 |
| F37 | 4.63 | −4.40 1.43 0.04 | 0.38 | −0.01 |
| F25 | 5.41 | −3.88 3.22 1.94 | 0.46 | −0.03 |
| Pt90 | 5.44 | −2.93 −4.58 0.03 | 0.34 | −0.06 |
| F35 | 5.58 | −5.32 −0.18 1.67 | 0.49 | 0.00 |
| F38 | 6.15 | −2.03 −5.66 −1.31 | 0.53 | −0.04 |
| F7 | 6.45 | −0.53 2.96 −5.70 | 0.33 | 0.01 |

VASP's levels round the last filled one were these, in eV.

```
 spin component 1
 k-point     1 :       0.2300    0.2700   -0.3750
  band No.  band energies     occupation
    385      -0.1950      1.00000
    386      -0.1647      1.00000
    387      -0.1517      1.00000
    388      -0.1302      1.00000
    389      -0.1134      1.00000
    390      -0.0610      1.00000
    391       0.2030      0.00000
    392       2.1220      0.00000
    393       2.1588      0.00000
    394       2.1792      0.00000
    395       2.2330      0.00000
    396       2.4685      0.00000
 spin component 2
 k-point     1 :       0.2300    0.2700   -0.3750
  band No.  band energies     occupation
    380      -0.1877      1.00000
    381      -0.1700      1.00000
    382      -0.1600      1.00000
    383      -0.1405      1.00000
    384      -0.1334      1.00000
    385      -0.0598      1.00000
    386       2.4591      0.00000
    387       2.7797      0.00000
    388       2.7929      0.00000
    389       2.9064      0.00000
    390       3.0233      0.00000
    391       3.1462      0.00000
```

The mean potential at the atoms differs from the perfect cell's so that −0.196 eV is added to each, and the perfect cell's highest filled level, −0.242 eV, is taken away. The shares are from VASP's projections on the atoms.

| Spin | Band | Level (eV) | Filling | Atoms spanned | Largest shares |
|---|---|---|---|---|---|
| up | 390 | −0.01 | 1.00 | 6.5 | Pt89 35%, Pt90 11%, F72 8% |
| up | 391 | 0.25 | 0.00 | 10.1 | Pb96 24%, F15 12%, F53 9% |
| down | 385 | −0.01 | 1.00 | 8.2 | Pt89 31%, Pt90 9%, F72 7% |
| down | 386 | 2.51 | 0.00 | 4.9 | Pb92 40%, F67 12%, F33 11% |

The orbital that holds the hole, or part of it, spans 10.1 atoms and lies near the valence band's edge, so the hole has gone to the band. From this start the defect doesn't localise that carrier, so this isn't counted as a charge state of its own. The carrier is taken as free, which leaves out any weaker binding.

##### Charge 0

VASP printed this energy after each step of the relaxation, in eV, and then these last iterations.

```
   1 F= -.12597309E+04 E0= -.12597309E+04  d E =-.168197E-14  mag=     5.9995
   1 F= -.12604972E+04 E0= -.12604972E+04  d E =-.803677E-21  mag=     6.0000
   1 F= -.12614897E+04 E0= -.12614897E+04  d E =-.600782E-57  mag=     6.0000
   1 F= -.12611691E+04 E0= -.12611691E+04  d E =-.875822E-22  mag=     6.0000
   1 F= -.12617035E+04 E0= -.12617035E+04  d E =-.797829E-42  mag=     6.0003
   1 F= -.12616704E+04 E0= -.12616704E+04  d E =-.327870E-25  mag=     6.0000
   1 F= -.12617324E+04 E0= -.12617324E+04  d E =-.765210E-20  mag=     6.0000
   1 F= -.12617349E+04 E0= -.12617349E+04  d E =-.666503E-22  mag=     6.0000
   1 F= -.12617432E+04 E0= -.12617432E+04  d E =-.152113E-26  mag=     6.0000
   1 F= -.12617495E+04 E0= -.12617495E+04  d E =-.411821E-21  mag=     6.0000
   1 F= -.12617540E+04 E0= -.12617540E+04  d E =-.475939E-21  mag=     6.0000
   1 F= -.12617585E+04 E0= -.12617585E+04  d E =-.216637E-17  mag=     6.0000
   1 F= -.12617621E+04 E0= -.12617621E+04  d E =-.157752E-29  mag=     6.0000

       N       E                     dE             d eps       ncg     rms          rms(c)
...
DAV:   5    -0.126176778768E+04   -0.11460E-01   -0.15114E-01  1856   0.858E-01    0.633E-01
DAV:   6    -0.126176564946E+04    0.21382E-02   -0.12566E-02  2292   0.267E-01    0.466E-01
DAV:   7    -0.126176348355E+04    0.21659E-02   -0.58242E-03  1588   0.233E-01    0.252E-01
DAV:   8    -0.126176279481E+04    0.68874E-03   -0.46437E-03  2264   0.235E-01    0.131E-01
DAV:   9    -0.126176222677E+04    0.56804E-03   -0.21720E-03  1888   0.209E-01    0.680E-02
DAV:  10    -0.126176205878E+04    0.16799E-03   -0.80618E-04  1252   0.114E-01
   1 F= -.12617621E+04 E0= -.12617621E+04  d E =-.157752E-29  mag=     6.0000

  free  energy   TOTEN  =     -1261.76205878 eV
  energy  without entropy=    -1261.76205878  energy(sigma->0) =    -1261.76205878
```

It has 2 holes more than the nominal charges would give. It started from PET-MAD's structure, with the bonds round one or two ions bent to hold the extra charge, slightly shaken. In 13 steps F fell by 2.03 eV, E0 ended at −1261.7621 eV, and the largest force ended at 0.142 eV/Å. The cell's moment is 6.00 μB, against 6.00 without the defect. The relaxation and the second sampling of k took 79 min of wall time on 16 CPU cores.

Its atoms are C 1, F 2 to 73, Na 74 to 81, Si 82 to 83, Mn 84 to 85, Se 86 to 87, Pt 88 to 91 and Pb 92 to 100. These are the relaxed atoms nearest to the defect, and any others that moved far, with the moments that VASP found in their spheres.

| Atom | From the defect (Å) | Offset x, y, z (Å) | Moved (Å) | Moment (μB) |
|---|---|---|---|---|
| Pb92 (the defect's) | 0.00 | 0.00 0.00 0.00 | 0.65 | 0.00 |
| F67 | 2.02 | −1.18 −0.67 1.50 | 0.34 | 0.00 |
| F8 | 2.03 | 1.57 −1.21 −0.46 | 1.25 | 0.00 |
| F33 | 2.05 | −0.60 1.95 0.16 | 0.69 | 0.00 |
| F6 | 2.06 | −1.50 −0.36 −1.36 | 0.52 | 0.00 |
| F16 | 2.26 | 0.93 0.99 −1.81 | 0.72 | 0.00 |
| F71 | 2.37 | 1.39 −0.10 1.92 | 0.33 | 0.00 |
| F73 | 3.06 | 2.41 1.79 0.61 | 0.10 | 0.00 |
| F53 | 3.54 | 0.70 −3.09 1.59 | 0.11 | 0.00 |
| Pb99 | 3.69 | 3.29 0.28 −1.64 | 0.49 | 0.00 |
| Pb93 | 3.79 | −1.23 2.89 −2.11 | 0.24 | 0.00 |
| F62 | 3.80 | 0.20 −3.46 −1.56 | 0.22 | 0.00 |
| F55 | 3.80 | −1.76 −3.24 0.96 | 0.05 | 0.00 |
| F65 | 3.81 | 1.40 −1.52 −3.20 | 0.13 | 0.00 |

VASP's levels round the last filled one were these, in eV.

```
 spin component 1
 k-point     1 :       0.2300    0.2700   -0.3750
  band No.  band energies     occupation
    386      -0.2044      1.00000
    387      -0.1486      1.00000
    388      -0.1262      1.00000
    389      -0.1079      1.00000
    390      -0.0823      1.00000
    391      -0.0657      1.00000
    392       2.1461      0.00000
    393       2.1930      0.00000
    394       2.2265      0.00000
    395       2.2458      0.00000
    396       2.3329      0.00000
    397       2.8370      0.00000
 spin component 2
 k-point     1 :       0.2300    0.2700   -0.3750
  band No.  band energies     occupation
    380      -0.2068      1.00000
    381      -0.1523      1.00000
    382      -0.1305      1.00000
    383      -0.1134      1.00000
    384      -0.0828      1.00000
    385      -0.0668      1.00000
    386       2.2202      0.00000
    387       2.8163      0.00000
    388       2.8319      0.00000
    389       3.0073      0.00000
    390       3.0536      0.00000
    391       3.0984      0.00000
```

The mean potential at the atoms differs from the perfect cell's so that −0.235 eV is added to each, and the perfect cell's highest filled level, −0.242 eV, is taken away. The shares are from VASP's projections on the atoms.

| Spin | Band | Level (eV) | Filling | Atoms spanned | Largest shares |
|---|---|---|---|---|---|
| up | 391 | −0.06 | 1.00 | 4.8 | Pt91 43%, F36 9%, Pt90 7% |
| up | 392 | 2.15 | 0.00 | 2.2 | Mn85 66%, F43 11%, F9 10% |
| down | 385 | −0.06 | 1.00 | 4.4 | Pt91 45%, F36 10%, F65 7% |
| down | 386 | 2.23 | 0.00 | 4.5 | Pb92 41%, F8 14%, F67 11% |

E_defect − E_perfect = −1261.7621 − (−1215.3589) = −46.403 eV.

With the second sampling of k the same atoms gave this.

```
   1 F= -.12616787E+04 E0= -.12616787E+04  d E =-.968846E-27  mag=     6.0002
```

There the difference is −1261.6787 − (−1215.2737) = −46.405 eV. The error bar is √(0.002² + 0.013²), which is rounded to 0.01 eV.

Against the pure elements, with E_F = 0, E_f = −46.403 − (−55.900) + (−9.865) = −0.37 ± 0.01 eV. It becomes −0.37 − (−4.56) + (−3.22) = 0.97 eV when fixed by the rival phases.

##### Charge −1

VASP printed this energy after each step of the relaxation, in eV, and then these last iterations.

```
   1 F= -.11882693E+04 E0= -.11882643E+04  d E =-.100174E-01  mag=     7.0000
   1 F= -.12388829E+04 E0= -.12388774E+04  d E =-.123888E+04  mag=     7.0000
   2 F= -.12528463E+04 E0= -.12528406E+04  d E =-.125285E+04  mag=     7.0000
   3 F= -.12572106E+04 E0= -.12572051E+04  d E =-.125721E+04  mag=     7.0000
   4 F= -.12583861E+04 E0= -.12583805E+04  d E =-.125839E+04  mag=     7.0000
   5 F= -.12591065E+04 E0= -.12591015E+04  d E =-.125911E+04  mag=     7.0000
   6 F= -.12592080E+04 E0= -.12592043E+04  d E =-.125921E+04  mag=     7.0000
   7 F= -.12594927E+04 E0= -.12594897E+04  d E =-.125949E+04  mag=     7.0000
   8 F= -.12585320E+04 E0= -.12585313E+04  d E =-.125853E+04  mag=     6.9838
   9 F= -.12597929E+04 E0= -.12597929E+04  d E =-.125979E+04  mag=     7.0000
  10 F= -.12598933E+04 E0= -.12598933E+04  d E =-.125989E+04  mag=     7.0000
  11 F= -.12600506E+04 E0= -.12600506E+04  d E =-.126005E+04  mag=     7.0000
  12 F= -.12600883E+04 E0= -.12600883E+04  d E =-.126009E+04  mag=     7.0000
  13 F= -.12601335E+04 E0= -.12601335E+04  d E =-.126013E+04  mag=     7.0000
  14 F= -.12601568E+04 E0= -.12601568E+04  d E =-.126016E+04  mag=     7.0000
  15 F= -.12601770E+04 E0= -.12601770E+04  d E =-.126018E+04  mag=     7.0000
  16 F= -.12601876E+04 E0= -.12601876E+04  d E =-.126019E+04  mag=     7.0000
  17 F= -.12601978E+04 E0= -.12601978E+04  d E =-.126020E+04  mag=     7.0000
  18 F= -.12602008E+04 E0= -.12602008E+04  d E =-.126020E+04  mag=     7.0000
  19 F= -.12602113E+04 E0= -.12602113E+04  d E =-.126021E+04  mag=     7.0000
  20 F= -.12602191E+04 E0= -.12602191E+04  d E =-.126022E+04  mag=     7.0000
  21 F= -.12602227E+04 E0= -.12602227E+04  d E =-.126022E+04  mag=     7.0000
  22 F= -.12602247E+04 E0= -.12602247E+04  d E =-.126022E+04  mag=     7.0000
  23 F= -.12602252E+04 E0= -.12602252E+04  d E =-.126023E+04  mag=     7.0000
  24 F= -.12602324E+04 E0= -.12602324E+04  d E =-.126023E+04  mag=     7.0000
  25 F= -.12602076E+04 E0= -.12602076E+04  d E =-.126021E+04  mag=     7.0000
  26 F= -.12602358E+04 E0= -.12602358E+04  d E =-.126024E+04  mag=     7.0000
  27 F= -.12602367E+04 E0= -.12602367E+04  d E =-.126024E+04  mag=     7.0000
  28 F= -.12602393E+04 E0= -.12602393E+04  d E =-.126024E+04  mag=     7.0000
  29 F= -.12601565E+04 E0= -.12601565E+04  d E =-.126016E+04  mag=     7.0000
  30 F= -.12602424E+04 E0= -.12602424E+04  d E =-.126024E+04  mag=     7.0000
  31 F= -.12602024E+04 E0= -.12602024E+04  d E =-.126020E+04  mag=     7.0000
  32 F= -.12602440E+04 E0= -.12602440E+04  d E =-.126024E+04  mag=     7.0000
  33 F= -.12602405E+04 E0= -.12602405E+04  d E =-.126024E+04  mag=     7.0000
  34 F= -.12602487E+04 E0= -.12602487E+04  d E =-.126025E+04  mag=     7.0000
  35 F= -.12602507E+04 E0= -.12602507E+04  d E =-.126025E+04  mag=     7.0000
  36 F= -.12602512E+04 E0= -.12602512E+04  d E =-.126025E+04  mag=     7.0000
  37 F= -.12598351E+04 E0= -.12598351E+04  d E =-.125984E+04  mag=     7.0000
  38 F= -.12602184E+04 E0= -.12602184E+04  d E =-.126022E+04  mag=     7.0000
  39 F= -.12602507E+04 E0= -.12602507E+04  d E =-.126025E+04  mag=     7.0000
  40 F= -.12602482E+04 E0= -.12602482E+04  d E =-.126025E+04  mag=     7.0000
  41 F= -.12602554E+04 E0= -.12602554E+04  d E =-.126026E+04  mag=     7.0000
  42 F= -.12602554E+04 E0= -.12602554E+04  d E =-.126026E+04  mag=     7.0000
   1 F= -.12602560E+04 E0= -.12602560E+04  d E =-.601902E-11  mag=     7.0000

       N       E                     dE             d eps       ncg     rms          rms(c)
DAV:   1    -0.126025596149E+04   -0.12603E+04   -0.23623E-05   820   0.113E-02    0.191E-02
DAV:   2    -0.126025596170E+04   -0.20303E-06   -0.56367E-06   820   0.757E-03    0.184E-02
DAV:   3    -0.126025596209E+04   -0.39607E-06   -0.23904E-06   820   0.376E-03
   1 F= -.12602560E+04 E0= -.12602560E+04  d E =-.601902E-11  mag=     7.0000

  free  energy   TOTEN  =     -1260.25596209 eV
  energy  without entropy=    -1260.25596209  energy(sigma->0) =    -1260.25596209
```

It has 1 hole more than the nominal charges would give. It started from the perfect crystal's positions, with the bonds round one or two ions bent to hold the extra charge, slightly shaken. In 44 steps F fell by 71.99 eV, E0 ended at −1260.2560 eV, and the largest force ended at 0.192 eV/Å. The cell's moment is 7.00 μB, against 6.00 without the defect. The relaxation and the second sampling of k took 170 min of wall time on 16 CPU cores.

Its atoms are C 1, F 2 to 73, Na 74 to 81, Si 82 to 83, Mn 84 to 85, Se 86 to 87, Pt 88 to 91 and Pb 92 to 100. These are the relaxed atoms nearest to the defect, and any others that moved far, with the moments that VASP found in their spheres.

| Atom | From the defect (Å) | Offset x, y, z (Å) | Moved (Å) | Moment (μB) |
|---|---|---|---|---|
| Pb92 (the defect's) | 0.00 | 0.00 0.00 0.00 | 0.57 | 0.00 |
| F67 | 1.99 | −1.24 −1.11 1.09 | 0.72 | 0.00 |
| F33 | 2.03 | 0.06 2.02 −0.22 | 0.90 | 0.00 |
| F8 | 2.03 | 1.50 −0.93 −1.01 | 0.80 | 0.00 |
| F6 | 2.06 | −1.27 0.09 −1.63 | 0.51 | 0.00 |
| F71 | 2.14 | 1.41 −0.19 1.60 | 0.57 | 0.00 |
| F47 | 3.03 | −2.44 1.38 1.14 | 0.38 | 0.00 |
| F73 | 3.27 | 2.78 1.70 0.27 | 0.25 | 0.00 |
| F16 | 3.27 | 1.29 1.22 −2.75 | 0.17 | 0.00 |
| F53 | 3.51 | 1.01 −3.18 1.08 | 0.13 | 0.00 |
| F64 | 3.78 | 0.03 1.30 3.55 | 0.23 | 0.00 |
| Pb93 | 3.78 | −0.75 2.65 −2.59 | 0.24 | 0.00 |
| F49 | 3.78 | −3.72 −0.52 0.43 | 0.22 | 0.00 |
| F39 | 3.78 | −0.24 −1.09 3.62 | 0.11 | 0.00 |
| F63 | 4.31 | 0.56 4.03 1.43 | 0.35 | 0.00 |
| Mn85 | 6.59 | 3.69 3.82 3.90 | 0.07 | 3.81 |

VASP's levels round the last filled one were these, in eV.

```
 spin component 1
 k-point     1 :       0.2300    0.2700   -0.3750
  band No.  band energies     occupation
    387      -0.0742      1.00000
    388      -0.0547      1.00000
    389      -0.0348      1.00000
    390      -0.0125      1.00000
    391       0.0003      1.00000
    392       0.7306      1.00000
    393       1.8788      0.00000
    394       2.0635      0.00000
    395       2.1912      0.00000
    396       2.7653      0.00000
    397       2.8222      0.00000
    398       2.9745      0.00000
 spin component 2
 k-point     1 :       0.2300    0.2700   -0.3750
  band No.  band energies     occupation
    380      -0.1196      1.00000
    381      -0.0734      1.00000
    382      -0.0674      1.00000
    383      -0.0451      1.00000
    384      -0.0177      1.00000
    385      -0.0040      1.00000
    386       1.8796      0.00000
    387       2.7929      0.00000
    388       2.9595      0.00000
    389       2.9909      0.00000
    390       3.0793      0.00000
    391       3.1232      0.00000
```

The mean potential at the atoms differs from the perfect cell's so that −0.301 eV is added to each, and the perfect cell's highest filled level, −0.242 eV, is taken away. The shares are from VASP's projections on the atoms.

| Spin | Band | Level (eV) | Filling | Atoms spanned | Largest shares |
|---|---|---|---|---|---|
| up | 392 | 0.67 | 1.00 | 2.9 | Mn85 55%, F43 15%, F9 14% |
| up | 393 | 1.82 | 0.00 | 4.7 | Pb92 39%, F67 13%, F33 12% |
| up | 394 | 2.00 | 0.00 | 2.2 | Mn84 65%, F7 12%, F45 9% |
| down | 385 | −0.06 | 1.00 | 7.9 | Pt90 31%, Pt91 12%, F27 7% |
| down | 386 | 1.82 | 0.00 | 4.6 | Pb92 40%, F67 13%, F33 12% |

But the nominal charges don't describe this state. The highest filled orbital is led by Mn85, where an electron's potential energy has changed by +2.2 eV, so that ion has been reduced.

VASP's potentials at the atoms were these, in eV.

```
       1 -61.6877       2 -82.6890       3 -82.1706       4 -82.7666       5 -82.3233
       6 -82.1197       7 -82.2848       8 -82.2812       9 -80.9003      10 -82.3904
      11 -84.1453      12 -82.5891      13 -84.0056      14 -82.9162      15 -81.3057
      16 -81.0771      17 -80.8841      18 -82.1415      19 -82.6107      20 -82.6431
      21 -82.0804      22 -82.1837      23 -81.8830      24 -81.6565      25 -82.3273
      26 -82.4809      27 -81.5988      28 -81.5992      29 -82.0696      30 -81.7134
      31 -84.6158      32 -82.1440      33 -82.4678      34 -82.5130      35 -82.3319
      36 -81.7023      37 -82.5762      38 -82.4799      39 -82.4833      40 -82.4963
      41 -82.4477      42 -84.6572      43 -80.8812      44 -84.5797      45 -82.4886
      46 -82.5623      47 -82.1948      48 -82.4643      49 -83.5404      50 -82.4882
      51 -80.6553      52 -80.8207      53 -81.1463      54 -82.3218      55 -82.6420
      56 -82.5303      57 -82.4043      58 -81.6101      59 -82.0856      60 -81.9201
      61 -81.8512      62 -82.3943      63 -81.7770      64 -81.8429      65 -81.8636
      66 -82.5155      67 -82.3336      68 -81.5358      69 -84.5515      70 -82.4554
      71 -82.5856      72 -81.8906      73 -83.0073      74 -50.8903      75 -50.4324
      76 -50.0490      77 -50.2701      78 -50.6251      79 -50.5474      80 -50.3004
      81 -50.3910      82 -91.2196      83 -91.4428      84 -81.4430      85 -79.0595
      86 -65.7310      87 -64.9167      88 -79.9408      89 -79.8862      90 -79.7421
      91 -79.7672      92-102.2205      93-101.2018      94-100.5913      95-101.3173
      96-101.0445      97-100.9576      98-101.2309      99-101.1914     100-100.9396
```

Mn85, 6.6 Å away, lies 2.3 V from the far atoms' median, and its moment has gone from 2.92 to 3.81 μB, so it holds a carrier. So the alignment leaves out F9, F30, F43, F58, F61, F68 and Mn85. F11, 5.5 Å away, lies 1.7 V from the far atoms' median. So the alignment leaves out F11.

The point-charge model gives +0.195 eV for the images. Beyond 5.07 Å the 54 remaining far atoms' potentials differ from the model's by −0.256 V, with a scatter of 0.165 V. So E_corr = 0.195 − (−1)(−0.256) = −0.061 eV.

E_defect − E_perfect = −1260.2560 − (−1215.3589) = −44.897 eV.

With the second sampling of k the same atoms gave this.

```
   1 F= -.12601722E+04 E0= -.12601722E+04  d E =-.268955E-23  mag=     7.0000
```

There the difference is −1260.1722 − (−1215.2737) = −44.899 eV. The error bar is √(0.001² + 0.165² + 0.005²), which is rounded to 0.17 eV.

Against the pure elements, with E_F = 0, E_f = −44.897 + (−0.061) − (−55.900) + (−9.865) + (−1)(−0.234) = 1.31 ± 0.17 eV. It becomes 1.31 − (−4.56) + (−3.22) = 2.65 eV when fixed by the rival phases.

##### Charge −2

VASP printed this energy after each step of the relaxation, in eV, and then these last iterations.

```
   1 F= -.11864031E+04 E0= -.11864030E+04  d E =-.166441E-03  mag=     8.0000
   1 F= -.12369509E+04 E0= -.12369509E+04  d E =-.123695E+04  mag=     8.0000
   2 F= -.12518677E+04 E0= -.12518677E+04  d E =-.125187E+04  mag=     8.0000
   3 F= -.12565527E+04 E0= -.12565527E+04  d E =-.125655E+04  mag=     8.0000
   4 F= -.12577057E+04 E0= -.12577057E+04  d E =-.125771E+04  mag=     8.0000
   5 F= -.12583728E+04 E0= -.12583728E+04  d E =-.125837E+04  mag=     8.0000
   6 F= -.12586243E+04 E0= -.12586243E+04  d E =-.125862E+04  mag=     8.0000
   7 F= -.12587394E+04 E0= -.12587394E+04  d E =-.125874E+04  mag=     8.0000
   8 F= -.12588157E+04 E0= -.12588157E+04  d E =-.125882E+04  mag=     8.0000
   9 F= -.12588637E+04 E0= -.12588637E+04  d E =-.125886E+04  mag=     8.0000
  10 F= -.12588913E+04 E0= -.12588913E+04  d E =-.125889E+04  mag=     8.0000
  11 F= -.12589049E+04 E0= -.12589049E+04  d E =-.125890E+04  mag=     8.0000
  12 F= -.12589212E+04 E0= -.12589212E+04  d E =-.125892E+04  mag=     8.0000
  13 F= -.12589305E+04 E0= -.12589305E+04  d E =-.125893E+04  mag=     8.0000
  14 F= -.12589398E+04 E0= -.12589398E+04  d E =-.125894E+04  mag=     8.0000
  15 F= -.12589531E+04 E0= -.12589531E+04  d E =-.125895E+04  mag=     8.0000
  16 F= -.12589526E+04 E0= -.12589526E+04  d E =-.125895E+04  mag=     8.0000
  17 F= -.12589638E+04 E0= -.12589638E+04  d E =-.125896E+04  mag=     8.0000
  18 F= -.12589701E+04 E0= -.12589701E+04  d E =-.125897E+04  mag=     8.0000
  19 F= -.12589766E+04 E0= -.12589766E+04  d E =-.125898E+04  mag=     8.0000
  20 F= -.12589791E+04 E0= -.12589791E+04  d E =-.125898E+04  mag=     8.0000
  21 F= -.12589831E+04 E0= -.12589831E+04  d E =-.125898E+04  mag=     8.0000
  22 F= -.12589905E+04 E0= -.12589905E+04  d E =-.125899E+04  mag=     8.0000
   1 F= -.12589910E+04 E0= -.12589910E+04  d E =-.688126E-33  mag=     8.0000

       N       E                     dE             d eps       ncg     rms          rms(c)
DAV:   1    -0.125899095658E+04   -0.12590E+04   -0.15381E-05   820   0.604E-03    0.120E-02
DAV:   2    -0.125899095672E+04   -0.13736E-06   -0.19709E-06   820   0.401E-03    0.117E-02
DAV:   3    -0.125899095689E+04   -0.17340E-06   -0.80972E-07   820   0.218E-03
   1 F= -.12589910E+04 E0= -.12589910E+04  d E =-.688126E-33  mag=     8.0000

  free  energy   TOTEN  =     -1258.99095689 eV
  energy  without entropy=    -1258.99095689  energy(sigma->0) =    -1258.99095689
```

At this charge every ion could keep its nominal one. It started from the perfect crystal's positions, slightly shaken. In 24 steps F fell by 72.59 eV, E0 ended at −1258.9910 eV, and the largest force ended at 0.168 eV/Å. The cell's moment is 8.00 μB, against 6.00 without the defect. The relaxation and the second sampling of k took 194 min of wall time on 16 CPU cores.

Its atoms are C 1, F 2 to 73, Na 74 to 81, Si 82 to 83, Mn 84 to 85, Se 86 to 87, Pt 88 to 91 and Pb 92 to 100. These are the relaxed atoms nearest to the defect, and any others that moved far, with the moments that VASP found in their spheres.

| Atom | From the defect (Å) | Offset x, y, z (Å) | Moved (Å) | Moment (μB) |
|---|---|---|---|---|
| Pb92 (the defect's) | 0.00 | 0.00 0.00 0.00 | 0.52 | 0.00 |
| F67 | 2.00 | −1.29 −0.92 1.23 | 0.70 | 0.00 |
| F33 | 2.02 | −0.01 2.01 −0.17 | 0.79 | 0.00 |
| F8 | 2.03 | 1.55 −0.89 −0.96 | 0.90 | 0.00 |
| F6 | 2.06 | −1.38 −0.07 −1.53 | 0.31 | 0.00 |
| F71 | 2.14 | 1.39 −0.04 1.62 | 0.57 | 0.00 |
| F16 | 3.20 | 1.21 1.25 −2.69 | 0.16 | 0.00 |
| F53 | 3.25 | 0.96 −2.92 1.06 | 0.29 | 0.00 |
| F47 | 3.27 | −2.58 1.56 1.27 | 0.26 | 0.00 |
| F73 | 3.29 | 2.73 1.80 0.31 | 0.22 | 0.00 |
| F39 | 3.81 | −0.28 −0.93 3.69 | 0.06 | 0.00 |
| F55 | 3.85 | −1.45 −3.49 0.70 | 0.28 | 0.00 |
| F49 | 3.86 | −3.81 −0.37 0.54 | 0.23 | 0.00 |
| F13 | 3.88 | 3.82 −0.26 0.64 | 0.22 | 0.00 |
| F63 | 4.42 | 0.64 4.13 1.44 | 0.35 | 0.00 |
| F45 | 5.95 | −2.05 4.56 3.22 | 0.37 | 0.04 |
| Mn85 | 6.70 | 3.71 3.92 3.97 | 0.09 | 3.80 |

VASP's levels round the last filled one were these, in eV.

```
 spin component 1
 k-point     1 :       0.2300    0.2700   -0.3750
  band No.  band energies     occupation
    388      -0.1078      1.00000
    389      -0.0912      1.00000
    390      -0.0666      1.00000
    391      -0.0491      1.00000
    392       0.6416      1.00000
    393       0.6674      1.00000
    394       1.9919      0.00000
    395       2.7029      0.00000
    396       2.7875      0.00000
    397       2.8861      0.00000
    398       2.9345      0.00000
    399       2.9854      0.00000
 spin component 2
 k-point     1 :       0.2300    0.2700   -0.3750
  band No.  band energies     occupation
    380      -0.1839      1.00000
    381      -0.1348      1.00000
    382      -0.1200      1.00000
    383      -0.0979      1.00000
    384      -0.0758      1.00000
    385      -0.0536      1.00000
    386       1.9911      0.00000
    387       2.8181      0.00000
    388       2.8844      0.00000
    389       2.9403      0.00000
    390       3.0214      0.00000
    391       3.1196      0.00000
```

The mean potential at the atoms differs from the perfect cell's so that −0.355 eV is added to each, and the perfect cell's highest filled level, −0.242 eV, is taken away. The shares are from VASP's projections on the atoms.

| Spin | Band | Level (eV) | Filling | Atoms spanned | Largest shares |
|---|---|---|---|---|---|
| up | 392 | 0.53 | 1.00 | 2.9 | Mn84 55%, F7 18%, F45 11% |
| up | 393 | 0.55 | 1.00 | 2.9 | Mn85 54%, F43 15%, F9 14% |
| up | 394 | 1.88 | 0.00 | 4.7 | Pb92 39%, F67 12%, F33 12% |
| down | 385 | −0.17 | 1.00 | 11.5 | Pt91 25%, Pt90 8%, F36 5% |
| down | 386 | 1.88 | 0.00 | 4.7 | Pb92 39%, F67 12%, F33 12% |

But the nominal charges don't describe this state. The highest filled orbital is led by Mn85, where an electron's potential energy has changed by +2.0 eV, so that ion has been reduced.

VASP's potentials at the atoms were these, in eV.

```
       1 -61.8536       2 -82.6352       3 -82.2962       4 -82.7757       5 -82.4518
       6 -81.9335       7 -80.8061       8 -82.3708       9 -80.9560      10 -82.5305
      11 -84.0947      12 -82.6651      13 -84.1161      14 -82.9191      15 -81.1036
      16 -81.1035      17 -80.9415      18 -82.1750      19 -82.6492      20 -82.6072
      21 -82.1418      22 -81.3228      23 -81.9155      24 -81.7631      25 -81.6742
      26 -82.5822      27 -81.6452      28 -81.6285      29 -82.1270      30 -81.9173
      31 -84.7777      32 -81.4435      33 -82.1442      34 -82.5539      35 -82.1609
      36 -81.7286      37 -82.5888      38 -82.5638      39 -82.3760      40 -82.6177
      41 -82.5198      42 -84.8167      43 -80.9475      44 -84.7337      45 -81.1848
      46 -82.6091      47 -82.2566      48 -82.5790      49 -83.4674      50 -82.3545
      51 -80.7474      52 -80.8850      53 -81.1144      54 -82.4054      55 -82.6670
      56 -82.5699      57 -82.3963      58 -81.7365      59 -82.1017      60 -81.9382
      61 -81.9005      62 -82.3800      63 -81.8443      64 -81.8362      65 -81.9553
      66 -81.9194      67 -82.1578      68 -81.5157      69 -84.7087      70 -82.4958
      71 -82.5553      72 -81.9425      73 -83.1533      74 -51.0339      75 -50.5195
      76 -49.9786      77 -50.3663      78 -50.6206      79 -50.5435      80 -50.2060
      81 -50.2976      82 -91.2929      83 -91.4568      84 -79.0241      85 -79.1483
      86 -65.8001      87 -64.8846      88 -79.9457      89 -79.9625      90 -79.8276
      91 -79.8407      92-102.1184      93-101.0394      94-100.6965      95-101.3432
      96-101.0376      97-101.0256      98-100.9167      99-101.3009     100-101.0009
```

Mn85, 6.7 Å away, lies 2.2 V from the far atoms' median, and its moment has gone from 2.92 to 3.80 μB, so it holds a carrier. So the alignment leaves out F9, F30, F43, F58, F61, F68 and Mn85. Mn84, 6.8 Å away, lies 2.2 V from the far atoms' median, and its moment has gone from 2.92 to 3.81 μB, so it holds a carrier. So the alignment leaves out F7, F22, F25, F32, Mn84, F45 and F66. F11, 5.5 Å away, lies 1.7 V from the far atoms' median. So the alignment leaves out F11.

The point-charge model gives +0.781 eV for the images. Beyond 5.07 Å the 46 remaining far atoms' potentials differ from the model's by −0.294 V, with a scatter of 0.174 V. So E_corr = 0.781 − (−2)(−0.294) = +0.193 eV.

E_defect − E_perfect = −1258.9910 − (−1215.3589) = −43.632 eV.

With the second sampling of k the same atoms gave this.

```
   1 F= -.12589071E+04 E0= -.12589071E+04  d E =-.223918E-24  mag=     8.0000
```

There the difference is −1258.9071 − (−1215.2737) = −43.633 eV. The error bar is √(0.001² + 0.347² + 0.029²), which is rounded to 0.35 eV.

Against the pure elements, with E_F = 0, E_f = −43.632 + (0.193) − (−55.900) + (−9.865) + (−2)(−0.234) = 3.06 ± 0.35 eV. It becomes 3.06 − (−4.56) + (−3.22) = 4.40 eV when fixed by the rival phases.

##### Its transition levels

Its lowest states cross where E_F = (1.31 − (−0.37))/1 = 1.68 eV, from 0 to −1 and E_F = (3.06 − (1.31))/1 = 1.75 eV, from −1 to −2.

#### The Pb-on-Se antisite, on site Se1

##### Charge +1

VASP printed this energy after each step of the relaxation, in eV, and then these last iterations.

```
   1 F= -.12521889E+04 E0= -.12521836E+04  d E =-.107312E-01  mag=     7.0009
   1 F= -.12572132E+04 E0= -.12572077E+04  d E =-.125721E+04  mag=     5.0026
   2 F= -.12575740E+04 E0= -.12575699E+04  d E =-.125757E+04  mag=     5.0024
   3 F= -.12577832E+04 E0= -.12577791E+04  d E =-.125778E+04  mag=     4.9974
   4 F= -.12578386E+04 E0= -.12578347E+04  d E =-.125784E+04  mag=     5.0030
   5 F= -.12578681E+04 E0= -.12578643E+04  d E =-.125787E+04  mag=     5.0012
   6 F= -.12579123E+04 E0= -.12579098E+04  d E =-.125791E+04  mag=     4.9983
   7 F= -.12579312E+04 E0= -.12579293E+04  d E =-.125793E+04  mag=     4.9989
   8 F= -.12579493E+04 E0= -.12579476E+04  d E =-.125795E+04  mag=     4.9996
   9 F= -.12579696E+04 E0= -.12579695E+04  d E =-.125797E+04  mag=     5.0002
  10 F= -.12579863E+04 E0= -.12579863E+04  d E =-.125799E+04  mag=     4.9994
  11 F= -.12579999E+04 E0= -.12579999E+04  d E =-.125800E+04  mag=     4.9999
  12 F= -.12580038E+04 E0= -.12580038E+04  d E =-.125800E+04  mag=     5.0001
  13 F= -.12580097E+04 E0= -.12580097E+04  d E =-.125801E+04  mag=     5.0000
  14 F= -.12580108E+04 E0= -.12580108E+04  d E =-.125801E+04  mag=     4.9998
  15 F= -.12580124E+04 E0= -.12580124E+04  d E =-.125801E+04  mag=     5.0001
  16 F= -.12580130E+04 E0= -.12580130E+04  d E =-.125801E+04  mag=     5.0001
  17 F= -.12580140E+04 E0= -.12580140E+04  d E =-.125801E+04  mag=     4.9998
  18 F= -.12580144E+04 E0= -.12580144E+04  d E =-.125801E+04  mag=     4.9997
   1 F= -.12580156E+04 E0= -.12580156E+04  d E =-.663360E-11  mag=     5.0000
   1 F= -.12575636E+04 E0= -.12575636E+04  d E =-.389539E-16  mag=     7.0000
   1 F= -.12580114E+04 E0= -.12580114E+04  d E =-.853492E-18  mag=     7.0000

       N       E                     dE             d eps       ncg     rms          rms(c)
...
DAV:  12    -0.125800249957E+04   -0.79827E-02   -0.58944E-02  2096   0.733E-01    0.453E-01
DAV:  13    -0.125800870302E+04   -0.62035E-02   -0.13157E-02  2080   0.380E-01    0.290E-01
DAV:  14    -0.125801091726E+04   -0.22142E-02   -0.89466E-03  1872   0.354E-01    0.202E-01
DAV:  15    -0.125801144337E+04   -0.52611E-03   -0.68520E-03  2064   0.295E-01    0.128E-01
DAV:  16    -0.125801159593E+04   -0.15257E-03   -0.37236E-03  2072   0.215E-01    0.103E-01
DAV:  17    -0.125801144095E+04    0.15499E-03   -0.13293E-03  1544   0.116E-01
   1 F= -.12580114E+04 E0= -.12580114E+04  d E =-.853492E-18  mag=     7.0000

  free  energy   TOTEN  =     -1258.01144095 eV
  energy  without entropy=    -1258.01144095  energy(sigma->0) =    -1258.01144095
```

It started from the perfect crystal's positions, with the bonds round one or two ions bent to hold the extra charge, slightly shaken. In 22 steps F fell by 5.82 eV, E0 ended at −1258.0114 eV, and the largest force ended at 0.070 eV/Å. The cell's moment is 7.00 μB, against 6.00 without the defect. The relaxation and the second sampling of k took 70 min of wall time on 16 CPU cores.

Its atoms are C 1 to 2, F 3 to 74, Na 75 to 82, Si 83 to 84, Mn 85 to 86, Se 87, Pt 88 to 91 and Pb 92 to 100. These are the relaxed atoms nearest to the defect, and any others that moved far, with the moments that VASP found in their spheres.

| Atom | From the defect (Å) | Offset x, y, z (Å) | Moved (Å) | Moment (μB) |
|---|---|---|---|---|
| Pb92 (the defect's) | 0.00 | 0.00 0.00 0.00 | 0.35 | 0.00 |
| F72 | 2.03 | −1.76 −0.98 0.27 | 0.60 | 0.00 |
| F12 | 2.06 | 1.52 1.29 −0.52 | 0.67 | 0.02 |
| F14 | 2.07 | 0.52 −1.23 −1.58 | 0.38 | 0.00 |
| F15 | 2.11 | 0.74 −1.55 1.23 | 0.14 | 0.00 |
| F74 | 2.15 | −1.02 0.97 −1.62 | 0.43 | 0.05 |
| F59 | 2.32 | 0.40 0.89 2.11 | 0.31 | −0.01 |
| F62 | 2.56 | −0.59 2.43 0.52 | 0.19 | 0.01 |
| Mn86 | 3.51 | 0.03 2.72 2.23 | 0.11 | 2.92 |
| Na78 | 3.58 | 0.38 −0.94 3.44 | 0.13 | 0.00 |
| Pb100 | 3.60 | 0.26 3.08 −1.84 | 0.13 | 0.24 |
| F58 | 3.68 | −1.77 −1.21 2.99 | 0.23 | 0.00 |
| F52 | 3.78 | 0.92 1.50 −3.34 | 0.23 | 0.12 |
| F32 | 3.84 | 3.19 −1.85 −1.05 | 0.19 | 0.00 |

VASP's levels round the last filled one were these, in eV.

```
 spin component 1
 k-point     1 :       0.2300    0.2700   -0.3750
  band No.  band energies     occupation
    385      -0.2455      1.00000
    386      -0.2247      1.00000
    387      -0.2091      1.00000
    388      -0.1961      1.00000
    389      -0.1613      1.00000
    390      -0.1050      1.00000
    391       1.4207      0.00000
    392       1.6871      0.00000
    393       1.9058      0.00000
    394       2.1467      0.00000
    395       2.3047      0.00000
    396       2.6832      0.00000
 spin component 2
 k-point     1 :       0.2300    0.2700   -0.3750
  band No.  band energies     occupation
    378      -0.2911      1.00000
    379      -0.2344      1.00000
    380      -0.2141      1.00000
    381      -0.1895      1.00000
    382      -0.1571      1.00000
    383      -0.0954      1.00000
    384       0.1651      0.00000
    385       1.7799      0.00000
    386       2.6673      0.00000
    387       2.7286      0.00000
    388       2.7476      0.00000
    389       2.7872      0.00000
```

The mean potential at the atoms differs from the perfect cell's so that −0.067 eV is added to each, and the perfect cell's highest filled level, −0.242 eV, is taken away. The shares are from VASP's projections on the atoms.

| Spin | Band | Level (eV) | Filling | Atoms spanned | Largest shares |
|---|---|---|---|---|---|
| up | 390 | 0.07 | 1.00 | 6.8 | Pt91 29%, Pt88 20%, F61 7% |
| up | 391 | 1.60 | 0.00 | 2.5 | Mn86 62%, F31 12%, F59 8% |
| up | 392 | 1.86 | 0.00 | 2.5 | Mn86 61%, F44 9%, F69 9% |
| up | 393 | 2.08 | 0.00 | 5.5 | Pb92 37%, F72 10%, F12 10% |
| down | 383 | 0.08 | 1.00 | 6.4 | Pt88 27%, Pt91 25%, F61 9% |
| down | 384 | 0.34 | 0.00 | 8.7 | Pb100 27%, F18 12%, F52 11% |
| down | 385 | 1.96 | 0.00 | 4.8 | Pb92 40%, F12 12%, F72 11% |

The orbital that holds the hole, or part of it, spans 8.7 atoms and lies near the valence band's edge, so the hole has gone to the band. From this start the defect doesn't localise that carrier, so this isn't counted as a charge state of its own. The carrier is taken as free, which leaves out any weaker binding.

##### Charge 0

VASP printed this energy after each step of the relaxation, in eV, and then these last iterations.

```
   1 F= -.12559990E+04 E0= -.12559990E+04  d E =-.229919E-07  mag=     5.9992
   1 F= -.12564435E+04 E0= -.12564435E+04  d E =-.125644E+04  mag=     5.9979
   2 F= -.12576617E+04 E0= -.12576617E+04  d E =-.125766E+04  mag=     5.9989
   3 F= -.12573319E+04 E0= -.12573319E+04  d E =-.125733E+04  mag=     6.0003
   4 F= -.12580278E+04 E0= -.12580278E+04  d E =-.125803E+04  mag=     5.9993
   5 F= -.12580288E+04 E0= -.12580288E+04  d E =-.125803E+04  mag=     6.0012
   6 F= -.12580764E+04 E0= -.12580764E+04  d E =-.125808E+04  mag=     5.9986
   7 F= -.12580752E+04 E0= -.12580752E+04  d E =-.125808E+04  mag=     6.0002
   8 F= -.12580862E+04 E0= -.12580862E+04  d E =-.125809E+04  mag=     5.9994
   9 F= -.12580852E+04 E0= -.12580852E+04  d E =-.125809E+04  mag=     5.9992
  10 F= -.12580896E+04 E0= -.12580896E+04  d E =-.125809E+04  mag=     6.0001
  11 F= -.12580905E+04 E0= -.12580905E+04  d E =-.125809E+04  mag=     6.0002
  12 F= -.12580924E+04 E0= -.12580924E+04  d E =-.125809E+04  mag=     5.9996
  13 F= -.12580928E+04 E0= -.12580928E+04  d E =-.125809E+04  mag=     6.0002
  14 F= -.12580938E+04 E0= -.12580938E+04  d E =-.125809E+04  mag=     5.9999
  15 F= -.12580936E+04 E0= -.12580936E+04  d E =-.125809E+04  mag=     5.9999
  16 F= -.12580945E+04 E0= -.12580945E+04  d E =-.125809E+04  mag=     5.9998
  17 F= -.12580938E+04 E0= -.12580938E+04  d E =-.125809E+04  mag=     5.9998
   1 F= -.12580952E+04 E0= -.12580952E+04  d E =-.495518E-54  mag=     6.0000

       N       E                     dE             d eps       ncg     rms          rms(c)
...
DAV:   6    -0.125809759177E+04    0.99197E-03   -0.44590E-03  1832   0.199E-01    0.221E-01
DAV:   7    -0.125809611300E+04    0.14788E-02   -0.51291E-03  1632   0.236E-01    0.938E-02
DAV:   8    -0.125809591237E+04    0.20063E-03   -0.12040E-03  1400   0.111E-01    0.766E-02
DAV:   9    -0.125809555981E+04    0.35256E-03   -0.27984E-04   976   0.123E-01    0.464E-02
DAV:  10    -0.125809514890E+04    0.41090E-03   -0.11833E-03  1456   0.206E-01    0.519E-02
DAV:  11    -0.125809515352E+04   -0.46163E-05   -0.68573E-04  1120   0.715E-02
   1 F= -.12580952E+04 E0= -.12580952E+04  d E =-.495518E-54  mag=     6.0000

  free  energy   TOTEN  =     -1258.09515352 eV
  energy  without entropy=    -1258.09515352  energy(sigma->0) =    -1258.09515352
```

It has 2 holes more than the nominal charges would give. It started from PET-MAD's structure, with the bonds round one or two ions bent to hold the extra charge, slightly shaken. In 19 steps F fell by 2.10 eV, E0 ended at −1258.0952 eV, and the largest force ended at 0.043 eV/Å. The cell's moment is 6.00 μB, against 6.00 without the defect. The relaxation and the second sampling of k took 67 min of wall time on 16 CPU cores.

Its atoms are C 1 to 2, F 3 to 74, Na 75 to 82, Si 83 to 84, Mn 85 to 86, Se 87, Pt 88 to 91 and Pb 92 to 100. These are the relaxed atoms nearest to the defect, and any others that moved far, with the moments that VASP found in their spheres.

| Atom | From the defect (Å) | Offset x, y, z (Å) | Moved (Å) | Moment (μB) |
|---|---|---|---|---|
| Pb92 (the defect's) | 0.00 | 0.00 0.00 0.00 | 0.32 | 0.00 |
| F12 | 2.03 | 1.58 1.19 −0.42 | 0.58 | 0.00 |
| F72 | 2.04 | −1.76 −1.00 0.26 | 0.55 | 0.00 |
| F14 | 2.08 | 0.54 −1.29 −1.54 | 0.33 | 0.00 |
| F15 | 2.12 | 0.71 −1.55 1.27 | 0.15 | 0.00 |
| F74 | 2.13 | −1.05 0.84 −1.66 | 0.29 | 0.00 |
| F59 | 2.36 | 0.40 0.92 2.14 | 0.29 | −0.01 |
| F62 | 2.52 | −0.61 2.39 0.52 | 0.26 | 0.00 |
| Mn86 | 3.53 | 0.03 2.74 2.22 | 0.13 | 2.92 |
| Na78 | 3.57 | 0.35 −0.87 3.45 | 0.09 | 0.00 |
| F58 | 3.64 | −1.78 −1.20 2.94 | 0.16 | 0.00 |
| Pb100 | 3.70 | 0.20 3.20 −1.84 | 0.09 | 0.00 |
| F52 | 3.70 | 1.05 1.33 −3.29 | 0.13 | 0.00 |
| Pb99 | 3.77 | −0.40 −0.50 −3.71 | 0.17 | 0.00 |

VASP's levels round the last filled one were these, in eV.

```
 spin component 1
 k-point     1 :       0.2300    0.2700   -0.3750
  band No.  band energies     occupation
    385      -0.2287      1.00000
    386      -0.1956      1.00000
    387      -0.1713      1.00000
    388      -0.1515      1.00000
    389      -0.1069      1.00000
    390      -0.0480      1.00000
    391       1.5117      0.00000
    392       1.7431      0.00000
    393       2.0381      0.00000
    394       2.0871      0.00000
    395       2.2269      0.00000
    396       2.7269      0.00000
 spin component 2
 k-point     1 :       0.2300    0.2700   -0.3750
  band No.  band energies     occupation
    379      -0.2321      1.00000
    380      -0.1974      1.00000
    381      -0.1735      1.00000
    382      -0.1554      1.00000
    383      -0.1090      1.00000
    384      -0.0491      1.00000
    385       1.9112      0.00000
    386       2.6977      0.00000
    387       2.7916      0.00000
    388       2.8127      0.00000
    389       2.8447      0.00000
    390       2.8563      0.00000
```

The mean potential at the atoms differs from the perfect cell's so that −0.101 eV is added to each, and the perfect cell's highest filled level, −0.242 eV, is taken away. The shares are from VASP's projections on the atoms.

| Spin | Band | Level (eV) | Filling | Atoms spanned | Largest shares |
|---|---|---|---|---|---|
| up | 390 | 0.09 | 1.00 | 6.2 | Pt88 30%, Pt91 22%, F61 10% |
| up | 391 | 1.65 | 0.00 | 2.3 | Mn86 64%, F31 12%, F59 8% |
| up | 392 | 1.88 | 0.00 | 2.4 | Mn86 62%, F69 9%, F44 9% |
| down | 384 | 0.09 | 1.00 | 6.1 | Pt88 30%, Pt91 22%, F61 10% |
| down | 385 | 2.05 | 0.00 | 4.9 | Pb92 39%, F12 12%, F72 11% |

E_defect − E_perfect = −1258.0952 − (−1215.3589) = −42.736 eV.

With the second sampling of k the same atoms gave this.

```
   1 F= -.12580137E+04 E0= -.12580137E+04  d E =-.516556E-11  mag=     6.0000
```

There the difference is −1258.0137 − (−1215.2737) = −42.740 eV. The error bar is √(0.004² + 0.001²), which is rounded to 0.01 eV.

Against the pure elements, with E_F = 0, E_f = −42.736 − (−55.900) + (−14.159) = −1.00 ± 0.01 eV. It becomes −1.00 − (−4.56) + (−2.69) = 0.88 eV when fixed by the rival phases.

##### Charge −1

VASP printed this energy after each step of the relaxation, in eV, and then these last iterations.

```
   1 F= -.12514794E+04 E0= -.12514747E+04  d E =-.943508E-02  mag=     7.0000
   1 F= -.12556111E+04 E0= -.12556069E+04  d E =-.125561E+04  mag=     7.0000
   2 F= -.12555091E+04 E0= -.12555052E+04  d E =-.125551E+04  mag=     7.0000
   3 F= -.12561650E+04 E0= -.12561620E+04  d E =-.125616E+04  mag=     7.0000
   4 F= -.12566745E+04 E0= -.12566745E+04  d E =-.125667E+04  mag=     7.0000
   5 F= -.12568703E+04 E0= -.12568703E+04  d E =-.125687E+04  mag=     7.0000
   6 F= -.12569896E+04 E0= -.12569896E+04  d E =-.125699E+04  mag=     7.0000
   7 F= -.12570713E+04 E0= -.12570713E+04  d E =-.125707E+04  mag=     7.0000
   8 F= -.12570993E+04 E0= -.12570993E+04  d E =-.125710E+04  mag=     7.0000
   9 F= -.12571213E+04 E0= -.12571213E+04  d E =-.125712E+04  mag=     7.0000
  10 F= -.12571495E+04 E0= -.12571495E+04  d E =-.125715E+04  mag=     7.0000
  11 F= -.12571566E+04 E0= -.12571566E+04  d E =-.125716E+04  mag=     7.0000
  12 F= -.12571833E+04 E0= -.12571833E+04  d E =-.125718E+04  mag=     7.0000
  13 F= -.12572010E+04 E0= -.12572010E+04  d E =-.125720E+04  mag=     7.0000
  14 F= -.12572278E+04 E0= -.12572278E+04  d E =-.125723E+04  mag=     7.0000
  15 F= -.12572448E+04 E0= -.12572448E+04  d E =-.125724E+04  mag=     7.0000
  16 F= -.12572789E+04 E0= -.12572789E+04  d E =-.125728E+04  mag=     7.0000
  17 F= -.12572975E+04 E0= -.12572975E+04  d E =-.125730E+04  mag=     7.0000
  18 F= -.12573095E+04 E0= -.12573095E+04  d E =-.125731E+04  mag=     7.0000
  19 F= -.12573176E+04 E0= -.12573176E+04  d E =-.125732E+04  mag=     7.0000
  20 F= -.12573229E+04 E0= -.12573229E+04  d E =-.125732E+04  mag=     7.0000
  21 F= -.12573274E+04 E0= -.12573274E+04  d E =-.125733E+04  mag=     7.0000
  22 F= -.12573322E+04 E0= -.12573322E+04  d E =-.125733E+04  mag=     7.0000
  23 F= -.12573319E+04 E0= -.12573319E+04  d E =-.125733E+04  mag=     7.0000
  24 F= -.12573388E+04 E0= -.12573388E+04  d E =-.125734E+04  mag=     7.0000
  25 F= -.12573371E+04 E0= -.12573371E+04  d E =-.125734E+04  mag=     7.0000
  26 F= -.12573464E+04 E0= -.12573464E+04  d E =-.125735E+04  mag=     7.0000
  27 F= -.12573120E+04 E0= -.12573120E+04  d E =-.125731E+04  mag=     7.0000
   1 F= -.12573472E+04 E0= -.12573472E+04  d E =-.298696E-23  mag=     7.0000

       N       E                     dE             d eps       ncg     rms          rms(c)
DAV:   1    -0.125734714841E+04   -0.12573E+04   -0.26311E-04   864   0.422E-02    0.492E-02
DAV:   2    -0.125734715490E+04   -0.64828E-05   -0.46861E-05   832   0.231E-02    0.472E-02
DAV:   3    -0.125734715670E+04   -0.18037E-05   -0.16326E-05   808   0.117E-02
   1 F= -.12573472E+04 E0= -.12573472E+04  d E =-.298696E-23  mag=     7.0000

  free  energy   TOTEN  =     -1257.34715670 eV
  energy  without entropy=    -1257.34715670  energy(sigma->0) =    -1257.34715670
```

It has 1 hole more than the nominal charges would give. It started from the perfect crystal's positions, with the bonds round one or two ions bent to hold the extra charge, slightly shaken. In 29 steps F fell by 5.87 eV, E0 ended at −1257.3472 eV, and the largest force ended at 0.129 eV/Å. The cell's moment is 7.00 μB, against 6.00 without the defect. The relaxation and the second sampling of k took 195 min of wall time on 16 CPU cores.

Its atoms are C 1 to 2, F 3 to 74, Na 75 to 82, Si 83 to 84, Mn 85 to 86, Se 87, Pt 88 to 91 and Pb 92 to 100. These are the relaxed atoms nearest to the defect, and any others that moved far, with the moments that VASP found in their spheres.

| Atom | From the defect (Å) | Offset x, y, z (Å) | Moved (Å) | Moment (μB) |
|---|---|---|---|---|
| Pb92 (the defect's) | 0.00 | 0.00 0.00 0.00 | 0.33 | 0.00 |
| F12 | 2.05 | 1.63 1.13 −0.55 | 0.55 | 0.00 |
| F72 | 2.06 | −1.74 −1.10 0.13 | 0.47 | 0.00 |
| F14 | 2.10 | 0.58 −1.32 −1.53 | 0.28 | 0.00 |
| F15 | 2.15 | 0.69 −1.65 1.19 | 0.17 | 0.00 |
| F74 | 2.19 | −1.00 0.71 −1.81 | 0.29 | 0.00 |
| F62 | 2.23 | −0.67 2.10 0.35 | 0.57 | 0.03 |
| F59 | 2.25 | 0.51 0.77 2.06 | 0.38 | 0.02 |
| Mn86 | 3.50 | 0.10 2.71 2.22 | 0.10 | 3.79 |
| F58 | 3.52 | −1.70 −1.22 2.83 | 0.10 | 0.00 |
| Na78 | 3.53 | 0.44 −0.95 3.38 | 0.11 | 0.00 |
| Pb100 | 3.59 | 0.28 3.06 −1.86 | 0.10 | 0.00 |
| Pb99 | 3.76 | −0.28 −0.53 −3.72 | 0.21 | 0.00 |
| F52 | 3.80 | 1.10 1.31 −3.40 | 0.10 | 0.00 |

These pairs are much closer than any of their kind in the perfect crystal: Pb–Pb at 3.59 Å.

VASP's levels round the last filled one were these, in eV.

```
 spin component 1
 k-point     1 :       0.2300    0.2700   -0.3750
  band No.  band energies     occupation
    386      -0.2428      1.00000
    387      -0.2233      1.00000
    388      -0.1877      1.00000
    389      -0.1313      1.00000
    390      -0.1160      1.00000
    391       0.1278      1.00000
    392       2.0225      0.00000
    393       2.1482      0.00000
    394       2.1663      0.00000
    395       2.4894      0.00000
    396       2.7537      0.00000
    397       2.8004      0.00000
 spin component 2
 k-point     1 :       0.2300    0.2700   -0.3750
  band No.  band energies     occupation
    379      -0.2721      1.00000
    380      -0.2426      1.00000
    381      -0.2277      1.00000
    382      -0.1878      1.00000
    383      -0.1295      1.00000
    384      -0.1084      1.00000
    385       2.3937      0.00000
    386       2.7457      0.00000
    387       2.7820      0.00000
    388       2.9047      0.00000
    389       2.9557      0.00000
    390       3.0884      0.00000
```

The mean potential at the atoms differs from the perfect cell's so that −0.156 eV is added to each, and the perfect cell's highest filled level, −0.242 eV, is taken away. The shares are from VASP's projections on the atoms.

| Spin | Band | Level (eV) | Filling | Atoms spanned | Largest shares |
|---|---|---|---|---|---|
| up | 391 | 0.21 | 1.00 | 3.6 | Mn86 48%, F69 15%, F31 9% |
| up | 392 | 2.11 | 0.00 | 2.2 | Mn85 65%, F8 10%, F46 10% |
| down | 384 | −0.02 | 1.00 | 13.8 | Pt89 17%, Pb100 12%, F18 9% |
| down | 385 | 2.48 | 0.00 | 4.3 | Pb92 43%, F12 11%, F72 11% |

VASP's potentials at the atoms were these, in eV.

```
       1 -61.8460       2 -61.8012       3 -82.7347       4 -82.5204       5 -82.7229
       6 -82.6091       7 -84.7895       8 -82.4466       9 -84.7371      10 -82.2829
      11 -82.5337      12 -81.8224      13 -82.7148      14 -81.5597      15 -81.9018
      16 -81.1502      17 -80.8360      18 -80.9823      19 -82.4626      20 -82.5940
      21 -82.7742      22 -82.4027      23 -82.1823      24 -82.1642      25 -81.9752
      26 -82.4386      27 -82.4458      28 -81.9394      29 -81.9472      30 -82.1520
      31 -81.7597      32 -84.7442      33 -82.2802      34 -84.7120      35 -82.4528
      36 -82.4047      37 -82.0255      38 -82.8112      39 -82.8227      40 -82.3587
      41 -82.7708      42 -82.2849      43 -84.7172      44 -82.2301      45 -84.6747
      46 -82.3701      47 -82.5902      48 -82.5730      49 -82.5775      50 -83.7382
      51 -82.6655      52 -81.0844      53 -81.2602      54 -81.0642      55 -82.0235
      56 -82.7399      57 -82.6607      58 -82.2320      59 -82.3934      60 -81.8620
      61 -81.7544      62 -82.1579      63 -82.5307      64 -81.7549      65 -81.6455
      66 -82.0234      67 -82.3412      68 -84.7830      69 -81.2363      70 -84.7002
      71 -82.5846      72 -82.0942      73 -81.9527      74 -81.7887      75 -50.8002
      76 -50.5804      77 -50.6087      78 -50.3761      79 -51.0974      80 -50.5085
      81 -50.4000      82 -50.3148      83 -91.5472      84 -91.2494      85 -81.4810
      86 -79.6480      87 -65.1315      88 -79.9115      89 -79.9246      90 -80.0019
      91 -79.9391      92-101.8212      93-101.3238      94-100.9514      95-101.5372
      96-101.1773      97-101.2627      98-101.0840      99-101.1036     100-100.8921
```

Mn86, 3.5 Å away, lies 1.7 V from the far atoms' median, and its moment has gone from 2.92 to 3.79 μB, so it holds a carrier. So the alignment leaves out F69.

The point-charge model gives +0.195 eV for the images. Beyond 5.07 Å the 58 remaining far atoms' potentials differ from the model's by −0.130 V, with a scatter of 0.091 V. So E_corr = 0.195 − (−1)(−0.130) = +0.065 eV.

E_defect − E_perfect = −1257.3472 − (−1215.3589) = −41.988 eV.

With the second sampling of k the same atoms gave this.

```
   1 F= -.12572692E+04 E0= -.12572692E+04  d E =-.515488E-23  mag=     7.0000
```

There the difference is −1257.2692 − (−1215.2737) = −41.995 eV. The error bar is √(0.007² + 0.091² + 0.024²), which is rounded to 0.10 eV.

Against the pure elements, with E_F = 0, E_f = −41.988 + (0.065) − (−55.900) + (−14.159) + (−1)(−0.234) = 0.05 ± 0.10 eV. It becomes 0.05 − (−4.56) + (−2.69) = 1.93 eV when fixed by the rival phases.

##### Charge −2

VASP printed this energy after each step of the relaxation, in eV, and then these last iterations.

```
   1 F= -.12497321E+04 E0= -.12497317E+04  d E =-.826775E-03  mag=     8.0000
   1 F= -.12544980E+04 E0= -.12544954E+04  d E =-.125450E+04  mag=     8.0000
   2 F= -.12551167E+04 E0= -.12551146E+04  d E =-.125512E+04  mag=     8.0000
   3 F= -.12550486E+04 E0= -.12550466E+04  d E =-.125505E+04  mag=     8.0000
   4 F= -.12554161E+04 E0= -.12554150E+04  d E =-.125542E+04  mag=     8.0000
   5 F= -.12555117E+04 E0= -.12555117E+04  d E =-.125551E+04  mag=     8.0000
   6 F= -.12556306E+04 E0= -.12556306E+04  d E =-.125563E+04  mag=     8.0000
   7 F= -.12556960E+04 E0= -.12556960E+04  d E =-.125570E+04  mag=     8.0000
   8 F= -.12557677E+04 E0= -.12557677E+04  d E =-.125577E+04  mag=     8.0000
   9 F= -.12558379E+04 E0= -.12558379E+04  d E =-.125584E+04  mag=     8.0000
  10 F= -.12558883E+04 E0= -.12558883E+04  d E =-.125589E+04  mag=     8.0000
  11 F= -.12559113E+04 E0= -.12559113E+04  d E =-.125591E+04  mag=     8.0000
  12 F= -.12559278E+04 E0= -.12559278E+04  d E =-.125593E+04  mag=     8.0000
  13 F= -.12559428E+04 E0= -.12559428E+04  d E =-.125594E+04  mag=     8.0000
  14 F= -.12559575E+04 E0= -.12559575E+04  d E =-.125596E+04  mag=     8.0000
  15 F= -.12559687E+04 E0= -.12559687E+04  d E =-.125597E+04  mag=     8.0000
  16 F= -.12559741E+04 E0= -.12559741E+04  d E =-.125597E+04  mag=     8.0000
  17 F= -.12551280E+04 E0= -.12551280E+04  d E =-.125513E+04  mag=     8.0000
  18 F= -.12559777E+04 E0= -.12559777E+04  d E =-.125598E+04  mag=     8.0000
  19 F= -.12559945E+04 E0= -.12559945E+04  d E =-.125599E+04  mag=     8.0000
  20 F= -.12560164E+04 E0= -.12560164E+04  d E =-.125602E+04  mag=     8.0000
  21 F= -.12560226E+04 E0= -.12560226E+04  d E =-.125602E+04  mag=     8.0000
  22 F= -.12560410E+04 E0= -.12560410E+04  d E =-.125604E+04  mag=     8.0000
  23 F= -.12560421E+04 E0= -.12560421E+04  d E =-.125604E+04  mag=     8.0000
  24 F= -.12560536E+04 E0= -.12560536E+04  d E =-.125605E+04  mag=     8.0000
  25 F= -.12560629E+04 E0= -.12560629E+04  d E =-.125606E+04  mag=     8.0000
  26 F= -.12560669E+04 E0= -.12560669E+04  d E =-.125607E+04  mag=     8.0000
  27 F= -.12560773E+04 E0= -.12560773E+04  d E =-.125608E+04  mag=     8.0000
  28 F= -.12560803E+04 E0= -.12560803E+04  d E =-.125608E+04  mag=     8.0000
  29 F= -.12560901E+04 E0= -.12560901E+04  d E =-.125609E+04  mag=     8.0000
  30 F= -.12560848E+04 E0= -.12560848E+04  d E =-.125608E+04  mag=     8.0000
  31 F= -.12561026E+04 E0= -.12561026E+04  d E =-.125610E+04  mag=     8.0000
  32 F= -.12561025E+04 E0= -.12561025E+04  d E =-.125610E+04  mag=     8.0000
  33 F= -.12561110E+04 E0= -.12561110E+04  d E =-.125611E+04  mag=     8.0000
  34 F= -.12560956E+04 E0= -.12560956E+04  d E =-.125610E+04  mag=     8.0000
  35 F= -.12561174E+04 E0= -.12561174E+04  d E =-.125612E+04  mag=     8.0000
  36 F= -.12561012E+04 E0= -.12561012E+04  d E =-.125610E+04  mag=     8.0000
  37 F= -.12561216E+04 E0= -.12561216E+04  d E =-.125612E+04  mag=     8.0000
  38 F= -.12560786E+04 E0= -.12560786E+04  d E =-.125608E+04  mag=     8.0000
  39 F= -.12561268E+04 E0= -.12561268E+04  d E =-.125613E+04  mag=     8.0000
  40 F= -.12561307E+04 E0= -.12561307E+04  d E =-.125613E+04  mag=     8.0000
  41 F= -.12561354E+04 E0= -.12561354E+04  d E =-.125614E+04  mag=     8.0000
  42 F= -.12561369E+04 E0= -.12561369E+04  d E =-.125614E+04  mag=     8.0000
  43 F= -.12561031E+04 E0= -.12561031E+04  d E =-.125610E+04  mag=     8.0000
  44 F= -.12561373E+04 E0= -.12561373E+04  d E =-.125614E+04  mag=     8.0000
  45 F= -.12561003E+04 E0= -.12561003E+04  d E =-.125610E+04  mag=     8.0000
  46 F= -.12561372E+04 E0= -.12561372E+04  d E =-.125614E+04  mag=     8.0000
  47 F= -.12561152E+04 E0= -.12561152E+04  d E =-.125612E+04  mag=     8.0000
  48 F= -.12561377E+04 E0= -.12561377E+04  d E =-.125614E+04  mag=     8.0000
   1 F= -.12561387E+04 E0= -.12561387E+04  d E =-.291561E-14  mag=     8.0000

       N       E                     dE             d eps       ncg     rms          rms(c)
DAV:   1    -0.125613870212E+04   -0.12561E+04   -0.86277E-05   844   0.238E-02    0.378E-02
DAV:   2    -0.125613870075E+04    0.13739E-05   -0.17230E-05   832   0.131E-02    0.361E-02
DAV:   3    -0.125613870061E+04    0.13405E-06   -0.55804E-06   816   0.606E-03
   1 F= -.12561387E+04 E0= -.12561387E+04  d E =-.291561E-14  mag=     8.0000

  free  energy   TOTEN  =     -1256.13870061 eV
  energy  without entropy=    -1256.13870061  energy(sigma->0) =    -1256.13870061
```

At this charge every ion could keep its nominal one. It started from the perfect crystal's positions, slightly shaken. In 50 steps F fell by 6.41 eV, E0 ended at −1256.1387 eV, and the largest force ended at 0.108 eV/Å. The cell's moment is 8.00 μB, against 6.00 without the defect. The relaxation and the second sampling of k took 91 min of wall time on 16 CPU cores.

Its atoms are C 1 to 2, F 3 to 74, Na 75 to 82, Si 83 to 84, Mn 85 to 86, Se 87, Pt 88 to 91 and Pb 92 to 100. These are the relaxed atoms nearest to the defect, and any others that moved far, with the moments that VASP found in their spheres.

| Atom | From the defect (Å) | Offset x, y, z (Å) | Moved (Å) | Moment (μB) |
|---|---|---|---|---|
| Pb92 (the defect's) | 0.00 | 0.00 0.00 0.00 | 0.33 | 0.00 |
| F72 | 2.04 | −1.75 −1.03 0.16 | 0.51 | 0.00 |
| F12 | 2.06 | 1.61 1.14 −0.56 | 0.56 | 0.00 |
| F14 | 2.10 | 0.60 −1.30 −1.55 | 0.32 | 0.00 |
| F15 | 2.14 | 0.73 −1.63 1.19 | 0.17 | 0.00 |
| F74 | 2.20 | −1.02 0.73 −1.81 | 0.28 | 0.00 |
| F62 | 2.24 | −0.64 2.12 0.36 | 0.54 | 0.03 |
| F59 | 2.26 | 0.50 0.77 2.07 | 0.38 | 0.02 |
| Mn86 | 3.51 | 0.10 2.71 2.23 | 0.10 | 3.79 |
| Na78 | 3.53 | 0.38 −0.95 3.38 | 0.13 | 0.00 |
| F58 | 3.54 | −1.73 −1.20 2.85 | 0.12 | 0.00 |
| Pb100 | 3.60 | 0.22 3.08 −1.86 | 0.10 | 0.00 |
| Pb99 | 3.78 | −0.31 −0.53 −3.73 | 0.19 | 0.00 |
| F52 | 3.81 | 1.04 1.35 −3.41 | 0.10 | 0.00 |
| F46 | 6.19 | −1.46 −5.83 1.49 | 0.33 | 0.05 |
| Mn85 | 7.59 | −3.30 −6.47 2.20 | 0.05 | 3.81 |

VASP's levels round the last filled one were these, in eV.

```
 spin component 1
 k-point     1 :       0.2300    0.2700   -0.3750
  band No.  band energies     occupation
    387      -0.2014      1.00000
    388      -0.1925      1.00000
    389      -0.1544      1.00000
    390      -0.1177      1.00000
    391       0.0824      1.00000
    392       0.6165      1.00000
    393       2.1082      0.00000
    394       2.5081      0.00000
    395       2.6884      0.00000
    396       2.7529      0.00000
    397       2.8496      0.00000
    398       2.8922      0.00000
 spin component 2
 k-point     1 :       0.2300    0.2700   -0.3750
  band No.  band energies     occupation
    379      -0.2979      1.00000
    380      -0.2466      1.00000
    381      -0.2116      1.00000
    382      -0.1947      1.00000
    383      -0.1508      1.00000
    384      -0.1158      1.00000
    385       2.4307      0.00000
    386       2.6855      0.00000
    387       2.8111      0.00000
    388       2.8850      0.00000
    389       2.9190      0.00000
    390       3.0360      0.00000
```

The mean potential at the atoms differs from the perfect cell's so that −0.212 eV is added to each, and the perfect cell's highest filled level, −0.242 eV, is taken away. The shares are from VASP's projections on the atoms.

| Spin | Band | Level (eV) | Filling | Atoms spanned | Largest shares |
|---|---|---|---|---|---|
| up | 391 | 0.11 | 1.00 | 3.7 | Mn86 48%, F69 14%, F31 9% |
| up | 392 | 0.65 | 1.00 | 2.9 | Mn85 55%, F8 15%, F46 13% |
| up | 393 | 2.14 | 0.00 | 2.5 | Mn86 62%, F44 8%, F10 7% |
| down | 384 | −0.09 | 1.00 | 9.7 | Pt91 25%, Pt88 14%, F37 6% |
| down | 385 | 2.46 | 0.00 | 4.4 | Pb92 43%, F72 12%, F12 11% |

But the nominal charges don't describe this state. The highest filled orbital is led by Mn85, where an electron's potential energy has changed by +2.2 eV, so that ion has been reduced.

VASP's potentials at the atoms were these, in eV.

```
       1 -61.9124       2 -61.9517       3 -82.6481       4 -82.5793       5 -82.6988
       6 -82.6230       7 -84.8520       8 -81.0186       9 -84.8065      10 -82.3111
      11 -82.6549      12 -81.8688      13 -82.8178      14 -81.5657      15 -81.8294
      16 -81.0640      17 -80.8690      18 -81.0241      19 -82.5004      20 -82.6250
      21 -82.6827      22 -82.4444      23 -81.4898      24 -82.1902      25 -82.0817
      26 -81.6835      27 -82.5351      28 -81.9486      29 -81.9337      30 -82.2432
      31 -81.7870      32 -84.8781      33 -81.5470      34 -84.7489      35 -82.4984
      36 -82.3677      37 -81.9010      38 -82.8149      39 -82.8919      40 -82.2777
      41 -82.8512      42 -82.3633      43 -84.8533      44 -82.3024      45 -84.8355
      46 -81.0157      47 -82.6443      48 -82.6516      49 -82.6110      50 -83.7396
      51 -82.6350      52 -81.1452      53 -81.3304      54 -81.0521      55 -82.0724
      56 -82.8076      57 -82.7211      58 -82.1776      59 -82.4116      60 -81.9377
      61 -81.8116      62 -82.2186      63 -82.5135      64 -81.8012      65 -81.6874
      66 -82.0596      67 -81.8651      68 -84.8424      69 -81.3373      70 -84.8410
      71 -82.6142      72 -81.9344      73 -82.0228      74 -81.7920      75 -50.8637
      76 -50.6733      77 -50.4383      78 -50.4317      79 -51.1197      80 -50.4761
      81 -50.2634      82 -50.2783      83 -91.5879      84 -91.2717      85 -79.0949
      86 -79.7057      87 -65.1663      88 -79.9045      89 -80.0117      90 -80.0789
      91 -79.9557      92-101.8247      93-101.0259      94-101.0383      95-101.5352
      96-101.0898      97-101.3489      98-100.8126      99-101.1758     100-100.9705
```

Mn85, 7.6 Å away, lies 2.4 V from the far atoms' median, and its moment has gone from 2.92 to 3.81 μB, so it holds a carrier. So the alignment leaves out F8, F23, F26, F33, Mn85, F46 and F67. F8, 7.0 Å away, lies 1.5 V from the far atoms' median. So the alignment leaves out Pb93.

The point-charge model gives +0.781 eV for the images. Beyond 5.07 Å the 51 remaining far atoms' potentials differ from the model's by −0.177 V, with a scatter of 0.165 V. So E_corr = 0.781 − (−2)(−0.177) = +0.426 eV.

E_defect − E_perfect = −1256.1387 − (−1215.3589) = −40.780 eV.

With the second sampling of k the same atoms gave this.

```
   1 F= -.12560615E+04 E0= -.12560615E+04  d E =-.216581E-32  mag=     8.0000
```

There the difference is −1256.0615 − (−1215.2737) = −40.788 eV. The error bar is √(0.008² + 0.330² + 0.003²), which is rounded to 0.33 eV.

Against the pure elements, with E_F = 0, E_f = −40.780 + (0.426) − (−55.900) + (−14.159) + (−2)(−0.234) = 1.86 ± 0.33 eV. It becomes 1.86 − (−4.56) + (−2.69) = 3.73 eV when fixed by the rival phases.

##### Its transition levels

Its lowest states cross where E_F = (0.05 − (−1.00))/1 = 1.05 eV, from 0 to −1 and E_F = (1.86 − (0.05))/1 = 1.80 eV, from −1 to −2.

#### The C vacancy, on site C1

##### Charge −1

VASP printed this energy after each step of the relaxation, in eV, and then these last iterations.

```
   1 F= -.11913326E+04 E0= -.11913326E+04  d E =-.263901E-60  mag=     9.0000
   1 F= -.11941322E+04 E0= -.11941322E+04  d E =-.119413E+04  mag=     9.0000
   2 F= -.11945916E+04 E0= -.11945916E+04  d E =-.119459E+04  mag=     9.0000
   3 F= -.11947496E+04 E0= -.11947496E+04  d E =-.119475E+04  mag=     9.0000
   4 F= -.11948930E+04 E0= -.11948930E+04  d E =-.119489E+04  mag=     9.0000
   5 F= -.11950390E+04 E0= -.11950390E+04  d E =-.119504E+04  mag=     9.0000
   6 F= -.11951351E+04 E0= -.11951351E+04  d E =-.119514E+04  mag=     9.0000
   7 F= -.11952197E+04 E0= -.11952197E+04  d E =-.119522E+04  mag=     9.0000
   8 F= -.11952385E+04 E0= -.11952385E+04  d E =-.119524E+04  mag=     9.0000
   9 F= -.11952339E+04 E0= -.11952339E+04  d E =-.119523E+04  mag=     9.0000
  10 F= -.11953899E+04 E0= -.11953899E+04  d E =-.119539E+04  mag=     9.0000
  11 F= -.11955237E+04 E0= -.11955237E+04  d E =-.119552E+04  mag=     9.0000
   1 F= -.11955285E+04 E0= -.11955285E+04  d E =-.318850E-24  mag=     9.0000
   1 F= -.11955285E+04 E0= -.11955285E+04  d E =-.191441E-56  mag=     9.0000
   1 F= -.11955863E+04 E0= -.11955863E+04  d E =-.119559E+04  mag=     9.0000
   2 F= -.11956529E+04 E0= -.11956529E+04  d E =-.119565E+04  mag=     9.0000
   3 F= -.11957109E+04 E0= -.11957109E+04  d E =-.119571E+04  mag=     9.0000
   4 F= -.11957410E+04 E0= -.11957410E+04  d E =-.119574E+04  mag=     9.0000
   5 F= -.11957781E+04 E0= -.11957781E+04  d E =-.119578E+04  mag=     9.0000
   6 F= -.11957821E+04 E0= -.11957821E+04  d E =-.119578E+04  mag=     9.0000
   7 F= -.11957945E+04 E0= -.11957945E+04  d E =-.119579E+04  mag=     9.0000
   8 F= -.11958083E+04 E0= -.11958083E+04  d E =-.119581E+04  mag=     9.0000
   9 F= -.11958185E+04 E0= -.11958185E+04  d E =-.119582E+04  mag=     9.0000
  10 F= -.11958225E+04 E0= -.11958225E+04  d E =-.119582E+04  mag=     9.0000
  11 F= -.11958220E+04 E0= -.11958220E+04  d E =-.119582E+04  mag=     9.0000
  12 F= -.11958299E+04 E0= -.11958299E+04  d E =-.119583E+04  mag=     9.0000
  13 F= -.11958351E+04 E0= -.11958351E+04  d E =-.119584E+04  mag=     9.0000
  14 F= -.11958365E+04 E0= -.11958365E+04  d E =-.119584E+04  mag=     9.0000
  15 F= -.11950406E+04 E0= -.11950406E+04  d E =-.119504E+04  mag=     9.0000
  16 F= -.11958297E+04 E0= -.11958297E+04  d E =-.119583E+04  mag=     9.0000
  17 F= -.11958351E+04 E0= -.11958351E+04  d E =-.119584E+04  mag=     9.0000
  18 F= -.11958351E+04 E0= -.11958351E+04  d E =-.119584E+04  mag=     9.0000
  19 F= -.11958424E+04 E0= -.11958424E+04  d E =-.119584E+04  mag=     9.0000
  20 F= -.11958451E+04 E0= -.11958451E+04  d E =-.119585E+04  mag=     9.0000
  21 F= -.11958439E+04 E0= -.11958439E+04  d E =-.119584E+04  mag=     9.0000
  22 F= -.11958501E+04 E0= -.11958501E+04  d E =-.119585E+04  mag=     9.0000
  23 F= -.11958514E+04 E0= -.11958514E+04  d E =-.119585E+04  mag=     9.0000
  24 F= -.11958325E+04 E0= -.11958325E+04  d E =-.119583E+04  mag=     9.0000
  25 F= -.11958547E+04 E0= -.11958547E+04  d E =-.119585E+04  mag=     9.0000
  26 F= -.11958597E+04 E0= -.11958597E+04  d E =-.119586E+04  mag=     9.0000
  27 F= -.11958621E+04 E0= -.11958621E+04  d E =-.119586E+04  mag=     9.0000
  28 F= -.11958555E+04 E0= -.11958555E+04  d E =-.119586E+04  mag=     9.0000
  29 F= -.11958656E+04 E0= -.11958656E+04  d E =-.119587E+04  mag=     9.0000
  30 F= -.11958677E+04 E0= -.11958677E+04  d E =-.119587E+04  mag=     9.0000
  31 F= -.11958703E+04 E0= -.11958703E+04  d E =-.119587E+04  mag=     9.0000
  32 F= -.11958730E+04 E0= -.11958730E+04  d E =-.119587E+04  mag=     9.0000
  33 F= -.11953611E+04 E0= -.11953611E+04  d E =-.119536E+04  mag=     9.0000
  34 F= -.11958612E+04 E0= -.11958612E+04  d E =-.119586E+04  mag=     9.0000
  35 F= -.11958718E+04 E0= -.11958718E+04  d E =-.119587E+04  mag=     9.0000
  36 F= -.11958788E+04 E0= -.11958788E+04  d E =-.119588E+04  mag=     9.0000
  37 F= -.11958818E+04 E0= -.11958818E+04  d E =-.119588E+04  mag=     9.0000
  38 F= -.11958832E+04 E0= -.11958832E+04  d E =-.119588E+04  mag=     9.0000
  39 F= -.11958847E+04 E0= -.11958847E+04  d E =-.119588E+04  mag=     9.0000
  40 F= -.11954149E+04 E0= -.11954149E+04  d E =-.119541E+04  mag=     9.0000
  41 F= -.11958729E+04 E0= -.11958729E+04  d E =-.119587E+04  mag=     9.0000
  42 F= -.11958799E+04 E0= -.11958799E+04  d E =-.119588E+04  mag=     9.0000
  43 F= -.11956878E+04 E0= -.11956878E+04  d E =-.119569E+04  mag=     9.0000
   1 F= -.11958806E+04 E0= -.11958806E+04  d E =-.135569E-67  mag=     9.0000

       N       E                     dE             d eps       ncg     rms          rms(c)
DAV:   1    -0.119588054632E+04   -0.11959E+04   -0.47114E-04   864   0.660E-02    0.197E-02
DAV:   2    -0.119588055122E+04   -0.48984E-05   -0.83661E-05   848   0.315E-02    0.204E-02
DAV:   3    -0.119588055191E+04   -0.68519E-06   -0.28095E-05   848   0.156E-02
   1 F= -.11958806E+04 E0= -.11958806E+04  d E =-.135569E-67  mag=     9.0000

  free  energy   TOTEN  =     -1195.88055191 eV
  energy  without entropy=    -1195.88055191  energy(sigma->0) =    -1195.88055191
```

It has 3 holes more than the nominal charges would give. It started from the perfect crystal's positions, with the bonds round one or two ions bent to hold the extra charge, slightly shaken. In 58 steps F fell by 4.55 eV, E0 ended at −1195.8806 eV, and the largest force ended at 0.141 eV/Å. The cell's moment is 9.00 μB, against 6.00 without the defect. The last 45 of those steps, a run of their own, and the second sampling of k took 95 min of wall time on 16 CPU cores.

Its atoms are C 1, F 2 to 73, Na 74 to 81, Si 82 to 83, Mn 84 to 85, Se 86 to 87, Pt 88 to 91 and Pb 92 to 99. These are the relaxed atoms nearest to the defect, and any others that moved far, with the moments that VASP found in their spheres.

| Atom | From the defect (Å) | Offset x, y, z (Å) | Moved (Å) | Moment (μB) |
|---|---|---|---|---|
| F67 | 1.16 | −0.24 −0.51 1.01 | 0.24 | 0.69 |
| F33 | 1.29 | −0.33 1.25 0.06 | 0.57 | 0.69 |
| F6 | 1.94 | −1.25 0.39 −1.44 | 0.82 | 0.44 |
| F8 | 2.50 | 2.24 −0.97 −0.56 | 1.19 | 0.31 |
| F71 | 3.18 | 2.38 −0.27 2.10 | 0.13 | 0.00 |
| F16 | 3.19 | 1.61 1.29 −2.44 | 0.14 | 0.05 |
| F49 | 3.28 | −3.17 −0.10 0.83 | 0.12 | 0.00 |
| Pb92 | 3.39 | −0.45 2.64 −2.07 | 0.42 | 0.01 |
| F55 | 3.39 | −1.13 −3.09 0.82 | 0.15 | 0.01 |
| F73 | 3.41 | 2.88 1.71 0.62 | 0.13 | 0.01 |
| Na78 | 3.52 | −1.34 −1.81 2.71 | 0.44 | 0.00 |
| F47 | 3.53 | −2.37 1.95 1.73 | 0.16 | 0.00 |
| F53 | 3.69 | 1.29 −3.05 1.64 | 0.22 | 0.01 |
| Pb98 | 3.83 | 3.43 0.34 −1.66 | 0.35 | 0.25 |
| F5 | 4.45 | −2.03 1.46 −3.68 | 0.34 | 0.00 |
| F51 | 5.32 | 4.70 2.14 −1.28 | 0.40 | 0.18 |

VASP's levels round the last filled one were these, in eV.

```
 spin component 1
 k-point     1 :       0.2300    0.2700   -0.3750
  band No.  band energies     occupation
    381      -0.4691      1.00000
    382      -0.4528      1.00000
    383      -0.4412      1.00000
    384      -0.3940      1.00000
    385      -0.3333      1.00000
    386      -0.2710      1.00000
    387       1.6675      0.00000
    388       1.8170      0.00000
    389       2.0105      0.00000
    390       2.1130      0.00000
    391       2.4006      0.00000
    392       2.5566      0.00000
 spin component 2
 k-point     1 :       0.2300    0.2700   -0.3750
  band No.  band energies     occupation
    372      -0.4911      1.00000
    373      -0.4671      1.00000
    374      -0.4433      1.00000
    375      -0.4131      1.00000
    376      -0.3633      1.00000
    377      -0.3276      1.00000
    378       0.6335      0.00000
    379       0.8721      0.00000
    380       1.1341      0.00000
    381       2.3869      0.00000
    382       2.5377      0.00000
    383       2.6852      0.00000
```

The mean potential at the atoms differs from the perfect cell's so that +0.056 eV is added to each, and the perfect cell's highest filled level, −0.242 eV, is taken away. The shares are from VASP's projections on the atoms.

| Spin | Band | Level (eV) | Filling | Atoms spanned | Largest shares |
|---|---|---|---|---|---|
| up | 386 | 0.03 | 1.00 | 7.9 | Pt91 27%, Pb98 16%, F51 8% |
| up | 387 | 1.97 | 0.00 | 2.2 | Mn85 65%, F43 10%, F9 10% |
| down | 377 | −0.03 | 1.00 | 3.9 | Pt91 48%, F36 11%, F65 6% |
| down | 378 | 0.93 | 0.00 | 4.3 | Pb98 32%, F8 30%, F51 17% |
| down | 379 | 1.17 | 0.00 | 2.2 | F33 52%, F6 45% |
| down | 380 | 1.43 | 0.00 | 1.8 | F67 72%, F33 21% |

VASP's potentials at the atoms were these, in eV.

```
       1 -61.9897       2 -82.8878       3 -82.7787       4 -82.9588       5 -82.7248
       6 -82.1092       7 -82.3408       8 -81.3663       9 -82.7298      10 -82.7744
      11 -82.4506      12 -82.8170      13 -83.8562      14 -82.5611      15 -81.6321
      16 -81.7708      17 -81.3902      18 -82.4927      19 -82.9968      20 -83.0082
      21 -82.5790      22 -82.3109      23 -82.3724      24 -82.1344      25 -82.3583
      26 -82.6882      27 -82.1700      28 -82.0526      29 -82.3068      30 -82.7472
      31 -84.9475      32 -82.1792      33 -82.5793      34 -82.8185      35 -82.5169
      36 -82.0195      37 -83.1296      38 -83.1629      39 -82.6324      40 -83.1042
      41 -82.6330      42 -84.9025      43 -82.8121      44 -84.8419      45 -82.5334
      46 -82.6921      47 -82.8495      48 -82.5227      49 -83.8906      50 -82.7860
      51 -81.6885      52 -81.2862      53 -81.3702      54 -82.6644      55 -83.0533
      56 -83.0789      57 -82.6588      58 -82.5330      59 -82.4235      60 -82.0537
      61 -82.7175      62 -82.5156      63 -82.0650      64 -82.0642      65 -82.3364
      66 -82.4876      67 -81.7945      68 -82.6466      69 -84.9081      70 -82.5287
      71 -82.6550      72 -82.3073      73 -83.0130      74 -51.3380      75 -51.0121
      76 -50.7587      77 -50.5778      78 -51.2193      79 -50.6802      80 -50.7707
      81 -50.7517      82 -91.6980      83 -91.7034      84 -81.5094      85 -81.8342
      86 -65.2175      87 -65.3318      88 -80.1815      89 -80.1689      90 -80.3123
      91 -80.0282      92-101.4395      93-101.3620      94-101.7245      95-101.3578
      96-101.7274      97-101.2302      98-101.6661      99-101.4882
```

The point-charge model gives +0.195 eV for the images. Beyond 5.07 Å the 61 far atoms' potentials differ from the model's by +0.086 V, with a scatter of 0.130 V. So E_corr = 0.195 − (−1)(0.086) = +0.281 eV.

E_defect − E_perfect = −1195.8806 − (−1215.3589) = 19.478 eV.

With the second sampling of k the same atoms gave this.

```
   1 F= -.11957953E+04 E0= -.11957953E+04  d E =-.721105E-17  mag=     9.0000
```

There the difference is −1195.7953 − (−1215.2737) = 19.478 eV. The error bar is √(0.000² + 0.130² + 0.010²), which is rounded to 0.13 eV.

Against the pure elements, with E_F = 0, E_f = 19.478 + (0.281) + (−9.865) + (−1)(−0.234) = 10.13 ± 0.13 eV. It becomes 10.13 + (−3.22) = 6.91 eV when fixed by the rival phases.

##### Charge −2

VASP printed this energy after each step of the relaxation, in eV, and then these last iterations.

```
   1 F= -.11900870E+04 E0= -.11900805E+04  d E =-.129439E-01  mag=     6.0000
   1 F= -.11914335E+04 E0= -.11914278E+04  d E =-.119143E+04  mag=     5.9992
   2 F= -.11903213E+04 E0= -.11903161E+04  d E =-.119032E+04  mag=     6.0000
   3 F= -.11930645E+04 E0= -.11930592E+04  d E =-.119306E+04  mag=     6.0000
   4 F= -.11936680E+04 E0= -.11936637E+04  d E =-.119367E+04  mag=     6.0000
   5 F= -.11940643E+04 E0= -.11940633E+04  d E =-.119406E+04  mag=     6.0667
   6 F= -.11948368E+04 E0= -.11948368E+04  d E =-.119484E+04  mag=     6.0000
   7 F= -.11952570E+04 E0= -.11952570E+04  d E =-.119526E+04  mag=     6.0000
   8 F= -.11955044E+04 E0= -.11955044E+04  d E =-.119550E+04  mag=     6.0000
   9 F= -.11957328E+04 E0= -.11957328E+04  d E =-.119573E+04  mag=     6.0000
  10 F= -.11957725E+04 E0= -.11957725E+04  d E =-.119577E+04  mag=     6.0000
  11 F= -.11958339E+04 E0= -.11958339E+04  d E =-.119583E+04  mag=     6.0000
  12 F= -.11958669E+04 E0= -.11958669E+04  d E =-.119587E+04  mag=     6.0000
  13 F= -.11958899E+04 E0= -.11958899E+04  d E =-.119589E+04  mag=     6.0000
  14 F= -.11959076E+04 E0= -.11959076E+04  d E =-.119591E+04  mag=     6.0000
  15 F= -.11959230E+04 E0= -.11959230E+04  d E =-.119592E+04  mag=     6.0000
  16 F= -.11959320E+04 E0= -.11959320E+04  d E =-.119593E+04  mag=     6.0000
  17 F= -.11959405E+04 E0= -.11959405E+04  d E =-.119594E+04  mag=     6.0000
  18 F= -.11959450E+04 E0= -.11959450E+04  d E =-.119594E+04  mag=     6.0000
  19 F= -.11959333E+04 E0= -.11959333E+04  d E =-.119593E+04  mag=     6.0000
  20 F= -.11959512E+04 E0= -.11959512E+04  d E =-.119595E+04  mag=     6.0000
  21 F= -.11959571E+04 E0= -.11959571E+04  d E =-.119596E+04  mag=     6.0000
  22 F= -.11959604E+04 E0= -.11959604E+04  d E =-.119596E+04  mag=     6.0000
  23 F= -.11959622E+04 E0= -.11959622E+04  d E =-.119596E+04  mag=     6.0000
  24 F= -.11959681E+04 E0= -.11959681E+04  d E =-.119597E+04  mag=     6.0000
  25 F= -.11959663E+04 E0= -.11959663E+04  d E =-.119597E+04  mag=     6.0000
  26 F= -.11959749E+04 E0= -.11959749E+04  d E =-.119597E+04  mag=     6.0000
  27 F= -.11959688E+04 E0= -.11959688E+04  d E =-.119597E+04  mag=     6.0000
  28 F= -.11959808E+04 E0= -.11959808E+04  d E =-.119598E+04  mag=     6.0000
  29 F= -.11959779E+04 E0= -.11959779E+04  d E =-.119598E+04  mag=     6.0000
  30 F= -.11959869E+04 E0= -.11959869E+04  d E =-.119599E+04  mag=     6.0000
  31 F= -.11959770E+04 E0= -.11959770E+04  d E =-.119598E+04  mag=     6.0000
  32 F= -.11959940E+04 E0= -.11959940E+04  d E =-.119599E+04  mag=     6.0000
  33 F= -.11959907E+04 E0= -.11959907E+04  d E =-.119599E+04  mag=     6.0000
  34 F= -.11959988E+04 E0= -.11959988E+04  d E =-.119600E+04  mag=     6.0000
  35 F= -.11959760E+04 E0= -.11959760E+04  d E =-.119598E+04  mag=     6.0000
  36 F= -.11960066E+04 E0= -.11960066E+04  d E =-.119601E+04  mag=     6.0000
  37 F= -.11960087E+04 E0= -.11960087E+04  d E =-.119601E+04  mag=     6.0000
  38 F= -.11960141E+04 E0= -.11960141E+04  d E =-.119601E+04  mag=     6.0000
  39 F= -.11960201E+04 E0= -.11960201E+04  d E =-.119602E+04  mag=     6.0000
  40 F= -.11960319E+04 E0= -.11960319E+04  d E =-.119603E+04  mag=     6.0000
  41 F= -.11960528E+04 E0= -.11960528E+04  d E =-.119605E+04  mag=     6.0000
  42 F= -.11960909E+04 E0= -.11960909E+04  d E =-.119609E+04  mag=     6.0000
  43 F= -.11960898E+04 E0= -.11960898E+04  d E =-.119609E+04  mag=     6.0000
  44 F= -.11961091E+04 E0= -.11961091E+04  d E =-.119611E+04  mag=     6.0000
  45 F= -.11961308E+04 E0= -.11961308E+04  d E =-.119613E+04  mag=     6.0000
  46 F= -.11961598E+04 E0= -.11961598E+04  d E =-.119616E+04  mag=     6.0000
  47 F= -.11961712E+04 E0= -.11961712E+04  d E =-.119617E+04  mag=     6.0000
  48 F= -.11961836E+04 E0= -.11961836E+04  d E =-.119618E+04  mag=     6.0000
  49 F= -.11962032E+04 E0= -.11962032E+04  d E =-.119620E+04  mag=     6.0000
  50 F= -.11962186E+04 E0= -.11962186E+04  d E =-.119622E+04  mag=     6.0000
  51 F= -.11962342E+04 E0= -.11962342E+04  d E =-.119623E+04  mag=     6.0000
  52 F= -.11962471E+04 E0= -.11962471E+04  d E =-.119625E+04  mag=     6.0000
  53 F= -.11962737E+04 E0= -.11962737E+04  d E =-.119627E+04  mag=     6.0000
  54 F= -.11963080E+04 E0= -.11963080E+04  d E =-.119631E+04  mag=     6.0000
  55 F= -.11963348E+04 E0= -.11963348E+04  d E =-.119633E+04  mag=     6.0000
  56 F= -.11963402E+04 E0= -.11963402E+04  d E =-.119634E+04  mag=     6.0000
  57 F= -.11963603E+04 E0= -.11963603E+04  d E =-.119636E+04  mag=     6.0000
  58 F= -.11963677E+04 E0= -.11963677E+04  d E =-.119637E+04  mag=     6.0000
  59 F= -.11963907E+04 E0= -.11963907E+04  d E =-.119639E+04  mag=     6.0000
   1 F= -.11963913E+04 E0= -.11963913E+04  d E =-.707418E-46  mag=     6.0000

       N       E                     dE             d eps       ncg     rms          rms(c)
DAV:   1    -0.119639126543E+04   -0.11964E+04   -0.16086E-05   800   0.739E-03    0.701E-03
DAV:   2    -0.119639126587E+04   -0.44117E-06   -0.45688E-06   800   0.642E-03    0.668E-03
DAV:   3    -0.119639126614E+04   -0.26642E-06   -0.21338E-06   800   0.287E-03
   1 F= -.11963913E+04 E0= -.11963913E+04  d E =-.707418E-46  mag=     6.0000

  free  energy   TOTEN  =     -1196.39126614 eV
  energy  without entropy=    -1196.39126614  energy(sigma->0) =    -1196.39126614
```

It has 2 holes more than the nominal charges would give. It started from the perfect crystal's positions, with the bonds round one or two ions bent to hold the extra charge, slightly shaken. In 61 steps F fell by 6.30 eV, E0 ended at −1196.3913 eV, and the largest force ended at 0.209 eV/Å. The relaxation hadn't ended, with about 0.13 eV still to gain, so the energy is an upper bound. The cell's moment is 6.00 μB, against 6.00 without the defect. The relaxation and the second sampling of k took 131 min of wall time on 16 CPU cores.

Its atoms are C 1, F 2 to 73, Na 74 to 81, Si 82 to 83, Mn 84 to 85, Se 86 to 87, Pt 88 to 91 and Pb 92 to 99. These are the relaxed atoms nearest to the defect, and any others that moved far, with the moments that VASP found in their spheres.

| Atom | From the defect (Å) | Offset x, y, z (Å) | Moved (Å) | Moment (μB) |
|---|---|---|---|---|
| F8 | 1.48 | 0.40 −1.42 −0.10 | 1.14 | 0.42 |
| F33 | 1.51 | 0.39 1.45 −0.16 | 0.36 | −0.33 |
| F6 | 1.83 | −1.32 0.63 −1.11 | 0.89 | −0.42 |
| F67 | 2.12 | 0.27 −1.04 1.83 | 1.10 | 0.48 |
| Pb98 | 2.23 | 2.04 −0.09 −0.90 | 1.96 | 0.00 |
| F16 | 3.07 | 1.10 1.09 −2.65 | 0.59 | 0.00 |
| F71 | 3.21 | 2.69 −0.26 1.73 | 0.45 | 0.00 |
| F49 | 3.21 | −3.09 −0.19 0.85 | 0.10 | 0.00 |
| F47 | 3.36 | −2.25 1.90 1.62 | 0.07 | 0.00 |
| Pb92 | 3.50 | −0.49 2.72 −2.15 | 0.35 | 0.00 |
| F55 | 3.57 | −1.05 −3.25 1.05 | 0.18 | 0.00 |
| F24 | 3.75 | −2.87 −2.27 −0.84 | 0.21 | 0.00 |
| Na78 | 3.83 | −1.40 −2.00 2.95 | 0.12 | 0.00 |
| F73 | 3.83 | 3.29 1.89 0.56 | 0.32 | 0.00 |
| F53 | 4.01 | 1.65 −3.37 1.41 | 0.34 | 0.00 |
| F15 | 4.27 | −2.96 2.68 −1.51 | 0.44 | −0.01 |
| Pb97 | 4.37 | 2.04 −2.15 3.22 | 0.34 | 0.01 |
| F39 | 4.42 | −0.08 −0.84 4.34 | 0.46 | 0.01 |
| F64 | 4.58 | 0.41 1.52 4.30 | 0.38 | 0.00 |
| Se86 | 4.70 | 4.11 1.03 2.02 | 0.33 | 0.00 |
| F13 | 4.93 | 4.86 0.04 0.82 | 0.50 | 0.00 |
| F60 | 5.05 | 4.31 −2.49 −0.82 | 0.30 | 0.00 |
| F54 | 5.37 | 3.71 0.58 −3.84 | 0.53 | 0.00 |
| Si83 | 5.48 | 0.55 0.31 5.44 | 0.34 | 0.00 |

VASP's levels round the last filled one were these, in eV.

```
 spin component 1
 k-point     1 :       0.2300    0.2700   -0.3750
  band No.  band energies     occupation
    380      -0.5166      1.00000
    381      -0.4895      1.00000
    382      -0.4415      1.00000
    383      -0.4094      1.00000
    384      -0.3608      1.00000
    385      -0.3168      1.00000
    386       0.1124      0.00000
    387       1.7695      0.00000
    388       1.9190      0.00000
    389       2.0173      0.00000
    390       2.0515      0.00000
    391       2.5053      0.00000
 spin component 2
 k-point     1 :       0.2300    0.2700   -0.3750
  band No.  band energies     occupation
    374      -0.5208      1.00000
    375      -0.4989      1.00000
    376      -0.4525      1.00000
    377      -0.4158      1.00000
    378      -0.3739      1.00000
    379      -0.3263      1.00000
    380       0.9328      0.00000
    381       2.4852      0.00000
    382       2.4992      0.00000
    383       2.6948      0.00000
    384       2.7235      0.00000
    385       2.8034      0.00000
```

The mean potential at the atoms differs from the perfect cell's so that +0.017 eV is added to each, and the perfect cell's highest filled level, −0.242 eV, is taken away. The shares are from VASP's projections on the atoms.

| Spin | Band | Level (eV) | Filling | Atoms spanned | Largest shares |
|---|---|---|---|---|---|
| up | 385 | −0.06 | 1.00 | 15.6 | Pt91 19%, Pt88 8%, Pb92 6% |
| up | 386 | 0.37 | 0.00 | 3.3 | F6 42%, F33 34%, Pb94 9% |
| up | 387 | 2.03 | 0.00 | 2.2 | Mn85 66%, F43 11%, F9 10% |
| down | 379 | −0.07 | 1.00 | 15.9 | Pt91 19%, Pt88 8%, Pt89 6% |
| down | 380 | 1.19 | 0.00 | 2.3 | F67 50%, F8 43% |

VASP's potentials at the atoms were these, in eV.

```
       1 -61.9641       2 -82.9266       3 -82.8885       4 -82.8155       5 -82.8596
       6 -82.0767       7 -82.3054       8 -81.8664       9 -82.7129      10 -82.8208
      11 -83.0235      12 -82.9511      13 -83.8856      14 -82.8747      15 -81.6250
      16 -81.3619      17 -81.2983      18 -82.4971      19 -82.8526      20 -82.8151
      21 -82.5467      22 -82.3144      23 -82.4668      24 -82.3308      25 -82.5052
      26 -82.8083      27 -82.3219      28 -82.1934      29 -82.3705      30 -82.7817
      31 -84.8910      32 -82.2229      33 -81.8863      34 -82.7009      35 -82.6590
      36 -82.1527      37 -83.2416      38 -83.1572      39 -82.2561      40 -83.2098
      41 -82.4374      42 -84.8092      43 -82.6364      44 -84.8642      45 -82.3517
      46 -82.5939      47 -82.8652      48 -82.5139      49 -83.9325      50 -82.9455
      51 -80.9858      52 -81.3090      53 -81.2891      54 -81.7150      55 -82.9078
      56 -82.9329      57 -82.1740      58 -82.5792      59 -81.7116      60 -82.0798
      61 -82.6098      62 -82.8302      63 -82.0800      64 -81.6976      65 -82.6413
      66 -82.5369      67 -81.9310      68 -82.4634      69 -84.9014      70 -82.8419
      71 -82.7298      72 -82.3406      73 -83.0118      74 -51.2714      75 -50.9768
      76 -50.8327      77 -50.7526      78 -50.9394      79 -50.7749      80 -50.7534
      81 -50.4405      82 -91.7909      83 -91.2181      84 -81.5330      85 -81.7517
      86 -65.3859      87 -65.4080      88 -80.1699      89 -80.1949      90 -80.3290
      91 -80.1782      92-101.1302      93-101.3189      94-101.6698      95-101.1905
      96-101.5226      97-101.1727      98-101.3146      99-101.3094
```

The point-charge model gives +0.781 eV for the images. Beyond 5.07 Å the 60 far atoms' potentials differ from the model's by −0.029 V, with a scatter of 0.188 V. So E_corr = 0.781 − (−2)(−0.029) = +0.722 eV.

E_defect − E_perfect = −1196.3913 − (−1215.3589) = 18.968 eV.

With the second sampling of k the same atoms gave this.

```
   1 F= -.11963036E+04 E0= -.11963036E+04  d E =-.639969E-49  mag=     6.0000
```

There the difference is −1196.3036 − (−1215.2737) = 18.970 eV. The error bar is √(0.003² + 0.376² + 0.128²), which is rounded to 0.40 eV.

Against the pure elements, with E_F = 0, E_f = 18.968 + (0.722) + (−9.865) + (−2)(−0.234) = 10.29 ± 0.40 eV. It becomes 10.29 + (−3.22) = 7.07 eV when fixed by the rival phases.

##### Charge −3

VASP printed this energy after each step of the relaxation, in eV, and then these last iterations.

```
   1 F= -.11890994E+04 E0= -.11890948E+04  d E =-.908212E-02  mag=     5.0000
   1 F= -.11921367E+04 E0= -.11921321E+04  d E =-.119214E+04  mag=     5.0000
   2 F= -.11924596E+04 E0= -.11924564E+04  d E =-.119246E+04  mag=     5.0000
   3 F= -.11913077E+04 E0= -.11913068E+04  d E =-.119131E+04  mag=     5.0000
   4 F= -.11927972E+04 E0= -.11927945E+04  d E =-.119280E+04  mag=     5.0000
   5 F= -.11937421E+04 E0= -.11937406E+04  d E =-.119374E+04  mag=     5.0000
   6 F= -.11942712E+04 E0= -.11942699E+04  d E =-.119427E+04  mag=     5.0000
   7 F= -.11944250E+04 E0= -.11944250E+04  d E =-.119443E+04  mag=     5.0000
   8 F= -.11946549E+04 E0= -.11946549E+04  d E =-.119465E+04  mag=     5.0000
   9 F= -.11947202E+04 E0= -.11947202E+04  d E =-.119472E+04  mag=     5.0000
  10 F= -.11947948E+04 E0= -.11947948E+04  d E =-.119479E+04  mag=     5.0000
  11 F= -.11948273E+04 E0= -.11948273E+04  d E =-.119483E+04  mag=     5.0000
  12 F= -.11948599E+04 E0= -.11948599E+04  d E =-.119486E+04  mag=     5.0000
  13 F= -.11948882E+04 E0= -.11948882E+04  d E =-.119489E+04  mag=     5.0000
  14 F= -.11949079E+04 E0= -.11949079E+04  d E =-.119491E+04  mag=     5.0000
  15 F= -.11949276E+04 E0= -.11949276E+04  d E =-.119493E+04  mag=     5.0000
  16 F= -.11949338E+04 E0= -.11949338E+04  d E =-.119493E+04  mag=     5.0000
  17 F= -.11949407E+04 E0= -.11949407E+04  d E =-.119494E+04  mag=     5.0000
  18 F= -.11949511E+04 E0= -.11949511E+04  d E =-.119495E+04  mag=     5.0000
  19 F= -.11949622E+04 E0= -.11949622E+04  d E =-.119496E+04  mag=     5.0000
  20 F= -.11949705E+04 E0= -.11949705E+04  d E =-.119497E+04  mag=     5.0000
  21 F= -.11949788E+04 E0= -.11949788E+04  d E =-.119498E+04  mag=     5.0000
  22 F= -.11949841E+04 E0= -.11949841E+04  d E =-.119498E+04  mag=     5.0000
  23 F= -.11949873E+04 E0= -.11949873E+04  d E =-.119499E+04  mag=     5.0000
  24 F= -.11949895E+04 E0= -.11949895E+04  d E =-.119499E+04  mag=     5.0000
   1 F= -.11949900E+04 E0= -.11949900E+04  d E =-.581574E-22  mag=     5.0000

       N       E                     dE             d eps       ncg     rms          rms(c)
DAV:   1    -0.119498997174E+04   -0.11950E+04   -0.21388E-05   800   0.102E-02    0.125E-02
DAV:   2    -0.119498997292E+04   -0.11717E-05   -0.47332E-06   800   0.645E-03    0.118E-02
DAV:   3    -0.119498997315E+04   -0.23068E-06   -0.21327E-06   800   0.335E-03
   1 F= -.11949900E+04 E0= -.11949900E+04  d E =-.581574E-22  mag=     5.0000

  free  energy   TOTEN  =     -1194.98997315 eV
  energy  without entropy=    -1194.98997315  energy(sigma->0) =    -1194.98997315
```

It has 1 hole more than the nominal charges would give. It started from the perfect crystal's positions, with the bonds round one or two ions bent to hold the extra charge, slightly shaken. In 26 steps F fell by 5.89 eV, E0 ended at −1194.9900 eV, and the largest force ended at 0.192 eV/Å. The cell's moment is 5.00 μB, against 6.00 without the defect. The relaxation and the second sampling of k took 196 min of wall time on 16 CPU cores.

Its atoms are C 1, F 2 to 73, Na 74 to 81, Si 82 to 83, Mn 84 to 85, Se 86 to 87, Pt 88 to 91 and Pb 92 to 99. These are the relaxed atoms nearest to the defect, and any others that moved far, with the moments that VASP found in their spheres.

| Atom | From the defect (Å) | Offset x, y, z (Å) | Moved (Å) | Moment (μB) |
|---|---|---|---|---|
| F67 | 1.45 | 0.20 −0.69 1.26 | 0.65 | −0.60 |
| F33 | 1.81 | −0.22 1.80 −0.02 | 0.70 | −0.52 |
| F6 | 1.86 | −1.24 0.59 −1.24 | 0.88 | −0.40 |
| F8 | 1.86 | 1.53 −1.03 −0.22 | 0.61 | −0.29 |
| F16 | 3.09 | 1.41 1.23 −2.46 | 0.22 | 0.00 |
| F49 | 3.17 | −3.04 −0.13 0.87 | 0.19 | 0.00 |
| F55 | 3.32 | −1.03 −3.06 0.74 | 0.22 | 0.00 |
| Pb98 | 3.35 | 3.04 0.05 −1.41 | 0.88 | −0.02 |
| F71 | 3.38 | 2.53 −0.15 2.24 | 0.36 | 0.00 |
| Na78 | 3.44 | −1.31 −1.79 2.63 | 0.50 | 0.00 |
| Pb92 | 3.49 | −0.49 2.70 −2.15 | 0.33 | 0.01 |
| F47 | 3.50 | −2.33 1.96 1.73 | 0.16 | 0.00 |
| F73 | 3.62 | 3.11 1.74 0.64 | 0.18 | 0.00 |
| F53 | 3.95 | 1.44 −3.29 1.63 | 0.21 | 0.00 |
| F15 | 4.23 | −2.92 2.69 −1.47 | 0.40 | 0.00 |
| F51 | 5.89 | 5.14 2.64 −1.15 | 0.31 | 0.00 |
| F9 | 7.79 | −5.08 −4.75 3.51 | 0.35 | 0.04 |

VASP's levels round the last filled one were these, in eV.

```
 spin component 1
 k-point     1 :       0.2300    0.2700   -0.3750
  band No.  band energies     occupation
    380      -0.5592      1.00000
    381      -0.4919      1.00000
    382      -0.3998      1.00000
    383      -0.3848      1.00000
    384      -0.2152      1.00000
    385       0.3290      1.00000
    386       0.9186      0.00000
    387       1.3121      0.00000
    388       1.9257      0.00000
    389       1.9916      0.00000
    390       2.3953      0.00000
    391       2.4743      0.00000
 spin component 2
 k-point     1 :       0.2300    0.2700   -0.3750
  band No.  band energies     occupation
    375      -0.5932      1.00000
    376      -0.5776      1.00000
    377      -0.5022      1.00000
    378      -0.4308      1.00000
    379      -0.4038      1.00000
    380      -0.2311      1.00000
    381       2.3739      0.00000
    382       2.4985      0.00000
    383       2.5587      0.00000
    384       2.6764      0.00000
    385       2.6890      0.00000
    386       2.7402      0.00000
```

The mean potential at the atoms differs from the perfect cell's so that −0.038 eV is added to each, and the perfect cell's highest filled level, −0.242 eV, is taken away. The shares are from VASP's projections on the atoms.

| Spin | Band | Level (eV) | Filling | Atoms spanned | Largest shares |
|---|---|---|---|---|---|
| up | 385 | 0.53 | 1.00 | 2.9 | Mn85 55%, F43 16%, F9 13% |
| up | 386 | 1.12 | 0.00 | 2.2 | F33 54%, F6 41% |
| up | 387 | 1.52 | 0.00 | 2 | F67 64%, F8 29%, Pb98 4% |
| down | 380 | −0.03 | 1.00 | 13 | F51 18%, Pb99 12%, F17 10% |
| down | 381 | 2.58 | 0.00 | 2.9 | Pt88 56%, F2 10%, F4 8% |

VASP's potentials at the atoms were these, in eV.

```
       1 -62.0791       2 -83.1016       3 -82.7180       4 -83.1114       5 -82.7761
       6 -81.8054       7 -82.4100       8 -81.1677       9 -81.2876      10 -82.8517
      11 -82.6897      12 -82.9880      13 -83.8777      14 -82.8104      15 -81.5485
      16 -81.4641      17 -81.1549      18 -82.5199      19 -82.9369      20 -82.9886
      21 -82.6075      22 -82.4439      23 -82.3548      24 -82.3570      25 -82.5034
      26 -82.8325      27 -82.3486      28 -82.1399      29 -82.4670      30 -82.1127
      31 -85.0049      32 -82.3543      33 -81.9103      34 -82.9422      35 -82.6358
      36 -82.2290      37 -83.2365      38 -83.0295      39 -82.6471      40 -83.1067
      41 -82.4528      42 -84.9875      43 -81.1718      44 -84.9433      45 -82.5635
      46 -82.9564      47 -82.7894      48 -82.5920      49 -83.9686      50 -82.9546
      51 -80.6865      52 -80.9536      53 -81.3548      54 -82.2602      55 -83.0279
      56 -82.9283      57 -82.4610      58 -81.6438      59 -82.1743      60 -82.4984
      61 -81.9637      62 -82.7218      63 -82.2884      64 -81.9297      65 -82.8383
      66 -82.5873      67 -81.2905      68 -81.6254      69 -84.9594      70 -82.5976
      71 -82.6432      72 -82.3138      73 -82.9403      74 -51.3528      75 -50.9625
      76 -50.6811      77 -50.6256      78 -51.3366      79 -50.9375      80 -50.7435
      81 -50.7682      82 -91.7373      83 -91.5412      84 -81.6218      85 -79.2968
      86 -65.2895      87 -65.4107      88 -80.3804      89 -80.3096      90 -80.3355
      91 -80.2057      92-101.0801      93-101.0168      94-101.5624      95-101.3828
      96-101.2758      97-101.3634      98-101.4525      99-101.2424
```

Mn85, 7.2 Å away, lies 2.5 V from the far atoms' median, and its moment has gone from 2.92 to 3.81 μB, so it holds a carrier. So the alignment leaves out F9, F30, F43, F58, F61, F68 and Mn85. F43, 6.6 Å away, lies 1.6 V from the far atoms' median. So the alignment leaves out Na80 and Pb96.

The point-charge model gives +1.756 eV for the images. Beyond 5.07 Å the 52 remaining far atoms' potentials differ from the model's by −0.046 V, with a scatter of 0.195 V. So E_corr = 1.756 − (−3)(−0.046) = +1.618 eV.

E_defect − E_perfect = −1194.9900 − (−1215.3589) = 20.369 eV.

With the second sampling of k the same atoms gave this.

```
   1 F= -.11949016E+04 E0= -.11949016E+04  d E =-.496446E-17  mag=     5.0000
```

There the difference is −1194.9016 − (−1215.2737) = 20.372 eV. The error bar is √(0.003² + 0.585² + 0.022²), which is rounded to 0.59 eV.

Against the pure elements, with E_F = 0, E_f = 20.369 + (1.618) + (−9.865) + (−3)(−0.234) = 12.82 ± 0.59 eV. It becomes 12.82 + (−3.22) = 9.60 eV when fixed by the rival phases.

##### Its transition levels

Its lowest states cross where E_F = (10.29 − (10.13))/1 = 0.16 eV, from −1 to −2. This leaves out charge −4, for which no run reached a usable energy, and which could add a level or replace one.

#### The C interstitial, from void 3

##### Charge +4

VASP printed this energy after each step of the relaxation, in eV, and then these last iterations.

```
   1 F= -.12230096E+04 E0= -.12230066E+04  d E =-.601300E-02  mag=     4.0000
   1 F= -.12235117E+04 E0= -.12235075E+04  d E =-.122351E+04  mag=     4.0000
   2 F= -.12231926E+04 E0= -.12231878E+04  d E =-.122319E+04  mag=     4.0000
   3 F= -.12237810E+04 E0= -.12237765E+04  d E =-.122378E+04  mag=     4.0000
   4 F= -.12237597E+04 E0= -.12237547E+04  d E =-.122376E+04  mag=     4.0000
   5 F= -.12238403E+04 E0= -.12238354E+04  d E =-.122384E+04  mag=     4.0000
   6 F= -.12238205E+04 E0= -.12238153E+04  d E =-.122382E+04  mag=     4.0000
   7 F= -.12238644E+04 E0= -.12238593E+04  d E =-.122386E+04  mag=     4.0000
   8 F= -.12217083E+04 E0= -.12217030E+04  d E =-.122171E+04  mag=     4.0409
   9 F= -.12237446E+04 E0= -.12237395E+04  d E =-.122374E+04  mag=     4.0000
  10 F= -.12238744E+04 E0= -.12238691E+04  d E =-.122387E+04  mag=     4.0000
  11 F= -.12238580E+04 E0= -.12238528E+04  d E =-.122386E+04  mag=     4.0000
  12 F= -.12234520E+04 E0= -.12234455E+04  d E =-.122345E+04  mag=     4.4200
  13 F= -.12238714E+04 E0= -.12238662E+04  d E =-.122387E+04  mag=     4.0001
  14 F= -.12238043E+04 E0= -.12237992E+04  d E =-.122380E+04  mag=     4.0000
  15 F= -.12229596E+04 E0= -.12229550E+04  d E =-.122296E+04  mag=     4.0000
  16 F= -.12211011E+04 E0= -.12210960E+04  d E =-.122110E+04  mag=     4.0000
   1 F= -.12229851E+04 E0= -.12229801E+04  d E =-.984416E-02  mag=     4.0000
   1 F= -.12238822E+04 E0= -.12238771E+04  d E =-.101582E-01  mag=     4.0000
   1 F= -.12238812E+04 E0= -.12238760E+04  d E =-.104883E-01  mag=     4.0000
   1 F= -.12238714E+04 E0= -.12238661E+04  d E =-.122387E+04  mag=     4.0000
   2 F= -.12194022E+04 E0= -.12193984E+04  d E =-.121940E+04  mag=     4.0000
   3 F= -.12235848E+04 E0= -.12235797E+04  d E =-.122358E+04  mag=     4.0000
   4 F= -.12237976E+04 E0= -.12237923E+04  d E =-.122380E+04  mag=     4.0000
   5 F= -.12238297E+04 E0= -.12238244E+04  d E =-.122383E+04  mag=     4.0000
   6 F= -.12238675E+04 E0= -.12238623E+04  d E =-.122387E+04  mag=     4.0000
   7 F= -.12238103E+04 E0= -.12238049E+04  d E =-.122381E+04  mag=     4.0000
   8 F= -.12235129E+04 E0= -.12235076E+04  d E =-.122351E+04  mag=     4.0000
   9 F= -.12238496E+04 E0= -.12238443E+04  d E =-.122385E+04  mag=     4.0000
  10 F= -.12238909E+04 E0= -.12238857E+04  d E =-.122389E+04  mag=     4.0000
  11 F= -.12236794E+04 E0= -.12236745E+04  d E =-.122368E+04  mag=     4.0000
  12 F= -.12238774E+04 E0= -.12238723E+04  d E =-.122388E+04  mag=     4.0000
  13 F= -.12238991E+04 E0= -.12238940E+04  d E =-.122390E+04  mag=     4.0000
  14 F= -.12231175E+04 E0= -.12231127E+04  d E =-.122312E+04  mag=     4.0000
  15 F= -.12238501E+04 E0= -.12238446E+04  d E =-.122385E+04  mag=     4.0000
  16 F= -.12239183E+04 E0= -.12239132E+04  d E =-.122392E+04  mag=     4.0000
  17 F= -.12238855E+04 E0= -.12238802E+04  d E =-.122389E+04  mag=     4.0000
  18 F= -.12231826E+04 E0= -.12231773E+04  d E =-.122318E+04  mag=     4.0000
  19 F= -.12238017E+04 E0= -.12237967E+04  d E =-.122380E+04  mag=     4.0000
  20 F= -.12238741E+04 E0= -.12238689E+04  d E =-.122387E+04  mag=     4.0000
  21 F= -.12238184E+04 E0= -.12238129E+04  d E =-.122382E+04  mag=     4.0000
  22 F= -.12232852E+04 E0= -.12232800E+04  d E =-.122329E+04  mag=     4.0000
  23 F= -.12238109E+04 E0= -.12238054E+04  d E =-.122381E+04  mag=     4.0000
   1 F= -.12238155E+04 E0= -.12238105E+04  d E =-.100794E-01  mag=     4.0000
   1 F= -.12239238E+04 E0= -.12239186E+04  d E =-.104008E-01  mag=     4.0000

       N       E                     dE             d eps       ncg     rms          rms(c)
DAV:   1    -0.122392564150E+04   -0.12239E+04   -0.17049E-02  1496   0.252E-01    0.205E+00
DAV:   2    -0.122392296992E+04    0.26716E-02   -0.38957E-03   888   0.115E-01    0.118E+00
DAV:   3    -0.122392378176E+04   -0.81184E-03   -0.49642E-04   848   0.706E-02
   1 F= -.12239238E+04 E0= -.12239186E+04  d E =-.104008E-01  mag=     4.0000

  free  energy   TOTEN  =     -1223.92378176 eV
  energy  without entropy=    -1223.91338098  energy(sigma->0) =    -1223.91858137
```

It started from PET-MAD's structure, slightly shaken. In 45 steps F fell by 0.91 eV, E0 ended at −1223.9186 eV, and the largest force ended at 0.359 eV/Å. The cell's moment is 4.00 μB, against 6.00 without the defect. The last 26 of those steps, a run of their own, and the second sampling of k took 315 min of wall time on 16 CPU cores.

Its atoms are C 1 to 3, F 4 to 75, Na 76 to 83, Si 84 to 85, Mn 86 to 87, Se 88 to 89, Pt 90 to 93 and Pb 94 to 101. These are the relaxed atoms nearest to the defect, and any others that moved far, with the moments that VASP found in their spheres.

| Atom | From the defect (Å) | Offset x, y, z (Å) | Moved (Å) | Moment (μB) |
|---|---|---|---|---|
| C3 (the defect's) | 0.00 | 0.00 0.00 0.00 |  | −0.01 |
| F55 | 1.30 | −0.47 −1.20 0.16 | 1.45 | 0.00 |
| F73 | 1.35 | −0.25 0.58 1.20 | 0.78 | 0.00 |
| F10 | 2.46 | −2.17 0.61 −1.00 | 1.05 | 0.00 |
| F15 | 2.65 | 2.26 1.07 0.87 | 0.28 | 0.00 |
| F62 | 2.73 | 2.23 −1.30 −0.88 | 0.14 | −0.05 |
| F6 | 3.01 | 1.64 −1.78 1.78 | 0.22 | 0.00 |
| Pb100 | 3.04 | 1.30 1.89 −2.00 | 0.09 | 0.00 |
| F35 | 3.05 | −1.79 2.47 0.09 | 0.32 | 0.00 |
| C1 | 3.08 | −2.68 1.51 −0.16 | 0.47 | 0.00 |
| F75 | 3.27 | 1.01 3.06 0.57 | 0.42 | 0.00 |
| F67 | 3.30 | −0.37 −0.27 −3.27 | 0.11 | −0.01 |
| F69 | 3.31 | −3.02 0.91 0.98 | 0.36 | 0.00 |
| F64 | 3.36 | −1.46 −2.38 −1.87 | 0.32 | −0.01 |
| Se88 | 3.54 | 1.81 2.26 2.04 | 0.41 | 0.00 |
| Pb99 | 3.76 | −0.02 −1.18 3.56 | 0.35 | 0.00 |
| F16 | 4.28 | 2.64 1.06 3.20 | 0.38 | 0.00 |
| F8 | 4.34 | −3.74 2.06 −0.75 | 1.18 | 0.00 |
| Pb97 | 4.43 | −1.79 −4.05 −0.07 | 0.42 | 0.00 |
| F13 | 4.84 | 3.24 3.13 1.76 | 0.37 | 0.00 |
| F17 | 5.89 | −1.25 −5.50 −1.69 | 0.49 | −0.01 |

VASP's levels round the last filled one were these, in eV.

```
 spin component 1
 k-point     1 :       0.2300    0.2700   -0.3750
  band No.  band energies     occupation
    380      -0.4508      1.00000
    381      -0.3992      1.00000
    382      -0.3791      1.00000
    383      -0.3198      1.00000
    384      -0.2866      0.99483
    385      -0.2568      0.67679
    386      -0.2440      0.32839
    387       0.0756      0.00000
    388       1.9835      0.00000
    389       2.0374      0.00000
    390       2.1273      0.00000
    391       2.1828      0.00000
 spin component 2
 k-point     1 :       0.2300    0.2700   -0.3750
  band No.  band energies     occupation
    376      -0.5157      1.00000
    377      -0.4740      1.00000
    378      -0.4622      1.00000
    379      -0.4345      1.00000
    380      -0.3885      1.00000
    381      -0.3562      1.00000
    382       2.4840      0.00000
    383       2.5249      0.00000
    384       2.6981      0.00000
    385       2.7158      0.00000
    386       2.9389      0.00000
    387       2.9501      0.00000
```

The mean potential at the atoms differs from the perfect cell's so that +0.069 eV is added to each, and the perfect cell's highest filled level, −0.242 eV, is taken away. The shares are from VASP's projections on the atoms.

| Spin | Band | Level (eV) | Filling | Atoms spanned | Largest shares |
|---|---|---|---|---|---|
| up | 385 | 0.05 | 0.68 | 9.3 | Pt90 25%, Pt92 14%, Pt91 8% |
| up | 386 | 0.07 | 0.33 | 11.7 | Pt90 18%, Pt92 17%, Pt91 10% |
| up | 387 | 0.39 | 0.00 | 7.4 | Pb95 30%, F19 12%, Pt93 11% |
| down | 381 | −0.05 | 1.00 | 12.8 | Pt91 22%, Pb95 8%, Pt93 6% |
| down | 382 | 2.79 | 0.00 | 3.5 | Pt92 51%, F40 9%, F42 8% |

The defect, or an ion beside it, has taken one or more electrons from the host, each of which leaves a hole. The orbital that holds the hole, or part of it, spans 9.3 atoms and lies near the valence band's edge, so the hole has gone to the band. From this start the defect doesn't localise that carrier, so this isn't counted as a charge state of its own. The carrier is taken as free, which leaves out any weaker binding.

##### Charge +3

VASP printed this energy after each step of the relaxation, in eV, and then these last iterations.

```
   1 F= -.12228962E+04 E0= -.12228927E+04  d E =-.691355E-02  mag=     5.0000
   1 F= -.12235471E+04 E0= -.12235436E+04  d E =-.122355E+04  mag=     5.0000
   2 F= -.12236278E+04 E0= -.12236237E+04  d E =-.122363E+04  mag=     5.0000
   3 F= -.12239602E+04 E0= -.12239569E+04  d E =-.122396E+04  mag=     5.0000
   4 F= -.12240144E+04 E0= -.12240111E+04  d E =-.122401E+04  mag=     5.0000
   5 F= -.12240155E+04 E0= -.12240127E+04  d E =-.122402E+04  mag=     5.0000
   6 F= -.12240558E+04 E0= -.12240534E+04  d E =-.122406E+04  mag=     5.0000
   7 F= -.12234945E+04 E0= -.12234937E+04  d E =-.122349E+04  mag=     5.0000
   8 F= -.12240352E+04 E0= -.12240331E+04  d E =-.122404E+04  mag=     5.0000
   1 F= -.12240771E+04 E0= -.12240762E+04  d E =-.184998E-02  mag=     5.0000
   1 F= -.12240768E+04 E0= -.12240747E+04  d E =-.422699E-02  mag=     4.9988
   1 F= -.12240964E+04 E0= -.12240946E+04  d E =-.122410E+04  mag=     5.0084
   2 F= -.12241127E+04 E0= -.12241111E+04  d E =-.122411E+04  mag=     4.9988
   3 F= -.12241233E+04 E0= -.12241220E+04  d E =-.122412E+04  mag=     4.9996
   4 F= -.12241072E+04 E0= -.12241015E+04  d E =-.122411E+04  mag=     5.0450
   5 F= -.12240790E+04 E0= -.12240758E+04  d E =-.122408E+04  mag=     5.0878
   6 F= -.12241398E+04 E0= -.12241362E+04  d E =-.122414E+04  mag=     5.0009
   7 F= -.12241727E+04 E0= -.12241727E+04  d E =-.122417E+04  mag=     4.9410
   8 F= -.12237107E+04 E0= -.12237105E+04  d E =-.122371E+04  mag=     5.4232
   9 F= -.12240343E+04 E0= -.12240300E+04  d E =-.122403E+04  mag=     5.0838
  10 F= -.12241624E+04 E0= -.12241600E+04  d E =-.122416E+04  mag=     4.9144
  11 F= -.12240985E+04 E0= -.12240963E+04  d E =-.122410E+04  mag=     5.2646
  12 F= -.12241297E+04 E0= -.12241259E+04  d E =-.122413E+04  mag=     4.9405
  13 F= -.12241876E+04 E0= -.12241846E+04  d E =-.122419E+04  mag=     4.9575
  14 F= -.12241495E+04 E0= -.12241463E+04  d E =-.122415E+04  mag=     5.0001
  15 F= -.12241569E+04 E0= -.12241541E+04  d E =-.122416E+04  mag=     4.9998
  16 F= -.12241636E+04 E0= -.12241609E+04  d E =-.122416E+04  mag=     5.0003
  17 F= -.12241715E+04 E0= -.12241693E+04  d E =-.122417E+04  mag=     4.9996
  18 F= -.12241787E+04 E0= -.12241767E+04  d E =-.122418E+04  mag=     4.9989
  19 F= -.12241839E+04 E0= -.12241823E+04  d E =-.122418E+04  mag=     5.0002
  20 F= -.12241871E+04 E0= -.12241856E+04  d E =-.122419E+04  mag=     4.9996
   1 F= -.12241923E+04 E0= -.12241906E+04  d E =-.341490E-02  mag=     5.0000

       N       E                     dE             d eps       ncg     rms          rms(c)
DAV:   1    -0.122419279560E+04   -0.12242E+04   -0.11096E-02  1184   0.135E-01    0.790E-01
DAV:   2    -0.122419236580E+04    0.42979E-03   -0.83043E-04   920   0.784E-02    0.690E-01
DAV:   3    -0.122419228240E+04    0.83403E-04   -0.28054E-04   912   0.470E-02
   1 F= -.12241923E+04 E0= -.12241906E+04  d E =-.341490E-02  mag=     5.0000

  free  energy   TOTEN  =     -1224.19228240 eV
  energy  without entropy=    -1224.18886750  energy(sigma->0) =    -1224.19057495
```

It started from PET-MAD's structure, with the bonds round one or two ions bent to hold the extra charge, slightly shaken. In 32 steps F fell by 1.30 eV, E0 ended at −1224.1906 eV, and the largest force ended at 0.136 eV/Å. The cell's moment is 5.00 μB, against 6.00 without the defect. The last 22 of those steps, a run of their own, and the second sampling of k took 169 min of wall time on 16 CPU cores.

Its atoms are C 1 to 3, F 4 to 75, Na 76 to 83, Si 84 to 85, Mn 86 to 87, Se 88 to 89, Pt 90 to 93 and Pb 94 to 101. These are the relaxed atoms nearest to the defect, and any others that moved far, with the moments that VASP found in their spheres.

| Atom | From the defect (Å) | Offset x, y, z (Å) | Moved (Å) | Moment (μB) |
|---|---|---|---|---|
| C3 (the defect's) | 0.00 | 0.00 0.00 0.00 |  | 0.00 |
| F55 | 1.29 | −0.28 −1.26 0.02 | 1.71 | 0.00 |
| F73 | 1.35 | −0.36 0.43 1.23 | 0.90 | 0.00 |
| F10 | 2.46 | −2.27 0.39 −0.84 | 1.12 | 0.00 |
| F15 | 2.59 | 2.19 0.96 0.98 | 0.26 | 0.00 |
| F62 | 2.76 | 2.25 −1.38 −0.81 | 0.14 | 0.00 |
| Pb100 | 2.94 | 1.29 1.82 −1.91 | 0.08 | 0.00 |
| F35 | 2.97 | −1.85 2.32 0.10 | 0.29 | 0.00 |
| C1 | 3.08 | −2.76 1.36 −0.06 | 0.48 | 0.00 |
| F6 | 3.12 | 1.62 −1.91 1.86 | 0.26 | 0.00 |
| F67 | 3.13 | −0.39 −0.33 −3.09 | 0.17 | 0.00 |
| F75 | 3.22 | 1.01 2.99 0.65 | 0.43 | 0.00 |
| F69 | 3.41 | −3.10 0.86 1.12 | 0.42 | 0.00 |
| F64 | 3.42 | −1.54 −2.50 −1.76 | 0.39 | −0.01 |
| Se88 | 3.53 | 1.77 2.19 2.13 | 0.39 | 0.00 |
| Pb99 | 3.84 | −0.01 −1.26 3.63 | 0.34 | 0.00 |
| F16 | 4.29 | 2.57 0.97 3.29 | 0.31 | 0.00 |
| F8 | 4.32 | −3.82 1.89 −0.68 | 1.11 | 0.00 |
| Pb97 | 4.51 | −1.75 −4.15 0.06 | 0.41 | 0.00 |
| F13 | 4.79 | 3.23 3.01 1.86 | 0.38 | 0.00 |
| F17 | 5.97 | −1.31 −5.60 −1.60 | 0.52 | 0.00 |

VASP's levels round the last filled one were these, in eV.

```
 spin component 1
 k-point     1 :       0.2300    0.2700   -0.3750
  band No.  band energies     occupation
    381      -0.2519      1.00000
    382      -0.2373      1.00000
    383      -0.2195      1.00000
    384      -0.1927      1.00000
    385      -0.1292      0.99991
    386      -0.0979      0.93911
    387      -0.0542      0.06097
    388       2.0153      0.00000
    389       2.0678      0.00000
    390       2.1556      0.00000
    391       2.1982      0.00000
    392       2.6623      0.00000
 spin component 2
 k-point     1 :       0.2300    0.2700   -0.3750
  band No.  band energies     occupation
    376      -0.2873      1.00000
    377      -0.2667      1.00000
    378      -0.2608      1.00000
    379      -0.2310      1.00000
    380      -0.2024      1.00000
    381      -0.1943      1.00000
    382       2.6261      0.00000
    383       2.7272      0.00000
    384       2.8144      0.00000
    385       2.8968      0.00000
    386       2.9690      0.00000
    387       3.0889      0.00000
```

The mean potential at the atoms differs from the perfect cell's so that +0.031 eV is added to each, and the perfect cell's highest filled level, −0.242 eV, is taken away. The shares are from VASP's projections on the atoms.

| Spin | Band | Level (eV) | Filling | Atoms spanned | Largest shares |
|---|---|---|---|---|---|
| up | 385 | 0.14 | 1.00 | 3.7 | Pt90 48%, F65 14%, F62 12% |
| up | 386 | 0.17 | 0.94 | 3.4 | Pt92 50%, F26 13%, F29 13% |
| up | 387 | 0.22 | 0.06 | 13.3 | Pt93 17%, Pb95 14%, F19 10% |
| down | 381 | 0.08 | 1.00 | 7 | Pt90 30%, Pt92 18%, F65 9% |
| down | 382 | 2.90 | 0.00 | 3.5 | Pt91 50%, Pt90 13%, F14 7% |

The defect, or an ion beside it, has taken one or more electrons from the host, each of which leaves a hole. The orbital that holds the hole, or part of it, spans 13.3 atoms and lies near the valence band's edge, so the hole has gone to the band. From this start the defect doesn't localise that carrier, so this isn't counted as a charge state of its own. The carrier is taken as free, which leaves out any weaker binding.

##### Charge +2

VASP printed this energy after each step of the relaxation, in eV, and then these last iterations.

```
   1 F= -.12220088E+04 E0= -.12220083E+04  d E =-.105055E-02  mag=     6.0034
   1 F= -.12236008E+04 E0= -.12236008E+04  d E =-.122360E+04  mag=     5.9985
   2 F= -.12235786E+04 E0= -.12235786E+04  d E =-.122358E+04  mag=     6.0001
   3 F= -.12239841E+04 E0= -.12239841E+04  d E =-.122398E+04  mag=     6.0083
   4 F= -.12241061E+04 E0= -.12241061E+04  d E =-.122411E+04  mag=     5.9996
   5 F= -.12241264E+04 E0= -.12241264E+04  d E =-.122413E+04  mag=     5.9992
   6 F= -.12241476E+04 E0= -.12241476E+04  d E =-.122415E+04  mag=     5.9997
   7 F= -.12241628E+04 E0= -.12241628E+04  d E =-.122416E+04  mag=     6.0002
   8 F= -.12241789E+04 E0= -.12241789E+04  d E =-.122418E+04  mag=     5.9998
   9 F= -.12241989E+04 E0= -.12241989E+04  d E =-.122420E+04  mag=     5.9997
  10 F= -.12242022E+04 E0= -.12242022E+04  d E =-.122420E+04  mag=     6.0000
  11 F= -.12242222E+04 E0= -.12242222E+04  d E =-.122422E+04  mag=     6.0001
  12 F= -.12242308E+04 E0= -.12242308E+04  d E =-.122423E+04  mag=     6.0000
  13 F= -.12242407E+04 E0= -.12242407E+04  d E =-.122424E+04  mag=     6.0003
  14 F= -.12242466E+04 E0= -.12242466E+04  d E =-.122425E+04  mag=     6.0001
  15 F= -.12242519E+04 E0= -.12242519E+04  d E =-.122425E+04  mag=     5.9997
  16 F= -.12242545E+04 E0= -.12242545E+04  d E =-.122425E+04  mag=     6.0002
  17 F= -.12242572E+04 E0= -.12242572E+04  d E =-.122426E+04  mag=     5.9996
  18 F= -.12242578E+04 E0= -.12242578E+04  d E =-.122426E+04  mag=     6.0002
   1 F= -.12242595E+04 E0= -.12242595E+04  d E =-.947495E-18  mag=     6.0000
   1 F= -.12242575E+04 E0= -.12242575E+04  d E =-.136650E-17  mag=     6.0000
   1 F= -.12242624E+04 E0= -.12242624E+04  d E =-.182809E-12  mag=     6.0000

       N       E                     dE             d eps       ncg     rms          rms(c)
...
DAV:   5    -0.122426585542E+04   -0.40111E-02   -0.73197E-02  1872   0.610E-01    0.456E-01
DAV:   6    -0.122426387170E+04    0.19837E-02   -0.90024E-03  1976   0.244E-01    0.263E-01
DAV:   7    -0.122426319946E+04    0.67224E-03   -0.23825E-03  1832   0.130E-01    0.158E-01
DAV:   8    -0.122426276184E+04    0.43762E-03   -0.29950E-04   968   0.895E-02    0.960E-02
DAV:   9    -0.122426236823E+04    0.39361E-03   -0.11396E-03  1496   0.132E-01    0.390E-02
DAV:  10    -0.122426235176E+04    0.16468E-04   -0.50728E-04   984   0.672E-02
   1 F= -.12242624E+04 E0= -.12242624E+04  d E =-.182809E-12  mag=     6.0000

  free  energy   TOTEN  =     -1224.26235176 eV
  energy  without entropy=    -1224.26235176  energy(sigma->0) =    -1224.26235176
```

It has 2 electrons more than the nominal charges would give. It started from PET-MAD's structure, with the bonds round one or two ions bent to hold the extra charge, slightly shaken. In 22 steps F fell by 2.25 eV, E0 ended at −1224.2623 eV, and the largest force ended at 0.098 eV/Å. The cell's moment is 6.00 μB, against 6.00 without the defect. The relaxation and the second sampling of k took 98 min of wall time on 16 CPU cores.

Its atoms are C 1 to 3, F 4 to 75, Na 76 to 83, Si 84 to 85, Mn 86 to 87, Se 88 to 89, Pt 90 to 93 and Pb 94 to 101. These are the relaxed atoms nearest to the defect, and any others that moved far, with the moments that VASP found in their spheres.

| Atom | From the defect (Å) | Offset x, y, z (Å) | Moved (Å) | Moment (μB) |
|---|---|---|---|---|
| C3 (the defect's) | 0.00 | 0.00 0.00 0.00 |  | 0.00 |
| F55 | 1.29 | −0.23 −1.27 0.01 | 1.69 | 0.00 |
| F73 | 1.35 | −0.38 0.41 1.23 | 0.90 | 0.00 |
| F10 | 2.46 | −2.26 0.32 −0.90 | 1.16 | 0.00 |
| F15 | 2.56 | 2.20 0.90 0.95 | 0.26 | 0.00 |
| F62 | 2.79 | 2.29 −1.35 −0.86 | 0.10 | 0.00 |
| Pb100 | 2.93 | 1.34 1.72 −1.96 | 0.08 | 0.00 |
| F35 | 2.95 | −1.88 2.27 0.03 | 0.25 | 0.00 |
| C1 | 3.07 | −2.78 1.30 −0.14 | 0.51 | 0.00 |
| F6 | 3.14 | 1.67 −1.93 1.82 | 0.26 | 0.00 |
| F67 | 3.14 | −0.29 −0.34 −3.11 | 0.15 | 0.00 |
| F75 | 3.16 | 1.02 2.93 0.62 | 0.40 | 0.00 |
| F69 | 3.39 | −3.12 0.81 1.04 | 0.45 | 0.00 |
| F64 | 3.40 | −1.49 −2.50 −1.77 | 0.36 | 0.00 |
| Se88 | 3.50 | 1.79 2.15 2.10 | 0.37 | 0.00 |
| Pb99 | 3.82 | 0.06 −1.31 3.59 | 0.35 | 0.00 |
| F16 | 4.28 | 2.60 0.93 3.26 | 0.30 | 0.00 |
| F8 | 4.31 | −3.83 1.81 −0.78 | 1.07 | 0.00 |
| Pb97 | 4.49 | −1.71 −4.15 0.00 | 0.41 | 0.00 |
| F13 | 4.76 | 3.25 2.96 1.81 | 0.36 | 0.00 |
| F51 | 5.93 | −5.81 0.91 0.78 | 0.31 | 0.00 |
| F17 | 6.00 | −1.32 −5.63 −1.64 | 0.56 | 0.00 |

VASP's levels round the last filled one were these, in eV.

```
 spin component 1
 k-point     1 :       0.2300    0.2700   -0.3750
  band No.  band energies     occupation
    382      -0.1294      1.00000
    383      -0.1179      1.00000
    384      -0.0334      1.00000
    385      -0.0234      1.00000
    386      -0.0057      1.00000
    387       0.0468      1.00000
    388       1.9602      0.00000
    389       2.1257      0.00000
    390       2.1715      0.00000
    391       2.2119      0.00000
    392       2.6803      0.00000
    393       2.8867      0.00000
 spin component 2
 k-point     1 :       0.2300    0.2700   -0.3750
  band No.  band energies     occupation
    376      -0.1313      1.00000
    377      -0.1189      1.00000
    378      -0.0387      1.00000
    379      -0.0266      1.00000
    380      -0.0077      1.00000
    381       0.0460      1.00000
    382       2.6618      0.00000
    383       2.8712      0.00000
    384       2.8841      0.00000
    385       2.9700      0.00000
    386       3.0905      0.00000
    387       3.1538      0.00000
```

The mean potential at the atoms differs from the perfect cell's so that −0.005 eV is added to each, and the perfect cell's highest filled level, −0.242 eV, is taken away. The shares are from VASP's projections on the atoms.

| Spin | Band | Level (eV) | Filling | Atoms spanned | Largest shares |
|---|---|---|---|---|---|
| up | 382 | 0.11 | 1.00 | 3.3 | Pt90 51%, F65 14%, F62 11% |
| up | 383 | 0.12 | 1.00 | 3.3 | Pt92 52%, F29 12%, F26 12% |
| up | 384 | 0.20 | 1.00 | 6.6 | Pt93 32%, Pt92 18%, F12 5% |
| up | 385 | 0.21 | 1.00 | 5.1 | Pt92 38%, Pt93 15%, F29 10% |
| up | 386 | 0.23 | 1.00 | 3.3 | Pt93 53%, F38 9%, F67 7% |
| up | 387 | 0.28 | 1.00 | 3.1 | Pt93 54%, F38 13%, F67 9% |
| up | 388 | 2.20 | 0.00 | 2.2 | Mn86 66%, F9 12%, F47 9% |
| down | 376 | 0.11 | 1.00 | 3.3 | Pt90 52%, F65 14%, F62 11% |
| down | 377 | 0.12 | 1.00 | 3.2 | Pt92 53%, F29 13%, F26 12% |
| down | 378 | 0.20 | 1.00 | 5 | Pt93 42%, F12 7%, F72 6% |
| down | 379 | 0.21 | 1.00 | 3.3 | Pt92 51%, F29 13%, F26 13% |
| down | 380 | 0.23 | 1.00 | 3.2 | Pt93 54%, F38 10%, F67 7% |
| down | 381 | 0.28 | 1.00 | 3.1 | Pt93 54%, F38 13%, F67 9% |
| down | 382 | 2.90 | 0.00 | 3.2 | Pt91 54%, Pt90 9%, F28 8% |

VASP's potentials at the atoms were these, in eV.

```
       1 -61.9201       2 -61.5592       3 -59.0351       4 -82.6490       5 -82.0472
       6 -82.7588       7 -82.1144       8 -84.9941       9 -82.5416      10 -84.8449
      11 -82.2359      12 -82.3384      13 -84.6644      14 -82.5875      15 -84.3646
      16 -83.1643      17 -81.2475      18 -81.0833      19 -80.9440      20 -82.1565
      21 -82.6536      22 -82.5582      23 -82.0037      24 -82.2018      25 -81.7280
      26 -81.6310      27 -82.2276      28 -82.5919      29 -81.6340      30 -81.4495
      31 -82.2976      32 -82.3679      33 -84.5168      34 -82.2852      35 -84.7657
      36 -82.8407      37 -82.3063      38 -81.6904      39 -82.7269      40 -82.6715
      41 -82.5273      42 -82.5877      43 -82.4342      44 -84.4949      45 -82.2709
      46 -84.4853      47 -82.7168      48 -83.2070      49 -82.3081      50 -82.4652
      51 -83.4731      52 -82.4329      53 -80.9137      54 -81.0141      55 -85.8669
      56 -82.3932      57 -82.3649      58 -82.5241      59 -82.7497      60 -82.4349
      61 -82.1118      62 -81.8006      63 -82.3065      64 -82.2606      65 -81.6877
      66 -81.8611      67 -81.8373      68 -82.6293      69 -84.8975      70 -82.0099
      71 -84.4623      72 -82.1374      73 -85.6156      74 -82.1304      75 -83.2221
      76 -50.9085      77 -50.2100      78 -50.1337      79 -50.2892      80 -50.7607
      81 -50.5747      82 -50.3849      83 -50.1918      84 -91.0653      85 -91.5094
      86 -81.4919      87 -81.3912      88 -66.0275      89 -64.8919      90 -79.8477
      91 -80.0843      92 -79.7587      93 -79.6391      94-101.2761      95-100.7601
      96-101.0772      97-101.1145      98-101.0897      99-101.8404     100-101.3292
     101-100.9835
```

The point-charge model gives +0.781 eV for the images. Beyond 5.07 Å the 61 far atoms' potentials differ from the model's by −0.028 V, with a scatter of 0.192 V. So E_corr = 0.781 − (+2)(−0.028) = +0.836 eV.

E_defect − E_perfect = −1224.2623 − (−1215.3589) = −8.903 eV.

With the second sampling of k the same atoms gave this.

```
   1 F= -.12241779E+04 E0= -.12241779E+04  d E =-.251555E-19  mag=     5.9998
```

There the difference is −1224.1779 − (−1215.2737) = −8.904 eV. The error bar is √(0.001² + 0.385² + 0.005²), which is rounded to 0.39 eV.

Against the pure elements, with E_F = 0, E_f = −8.903 + (0.836) − (−9.865) + (+2)(−0.234) = 1.33 ± 0.39 eV. It becomes 1.33 − (−3.22) = 4.55 eV when fixed by the rival phases.

##### Its transition levels

Only charge +2 counts as a state of its own, so no level is found.

#### The C-on-Na antisite, on site Na4

##### Charge +3

VASP printed this energy after each step of the relaxation, in eV, and then these last iterations.

```
   1 F= -.12096973E+04 E0= -.12096929E+04  d E =-.878562E-02  mag=     4.0000
   1 F= -.12109377E+04 E0= -.12109335E+04  d E =-.121094E+04  mag=     4.0000
   2 F= -.12108081E+04 E0= -.12108037E+04  d E =-.121081E+04  mag=     4.0000
   3 F= -.12113607E+04 E0= -.12113563E+04  d E =-.121136E+04  mag=     4.0000
   4 F= -.12120154E+04 E0= -.12120119E+04  d E =-.121202E+04  mag=     4.0000
   5 F= -.12125944E+04 E0= -.12125900E+04  d E =-.121259E+04  mag=     4.0000
   6 F= -.12133644E+04 E0= -.12133611E+04  d E =-.121336E+04  mag=     4.0000
   7 F= -.12140208E+04 E0= -.12140197E+04  d E =-.121402E+04  mag=     4.0000
   8 F= -.12135858E+04 E0= -.12135856E+04  d E =-.121359E+04  mag=     4.0116
   9 F= -.12146516E+04 E0= -.12146506E+04  d E =-.121465E+04  mag=     4.0000
  10 F= -.12149655E+04 E0= -.12149655E+04  d E =-.121497E+04  mag=     4.0000
  11 F= -.12149285E+04 E0= -.12149285E+04  d E =-.121493E+04  mag=     4.0000
  12 F= -.12154784E+04 E0= -.12154784E+04  d E =-.121548E+04  mag=     4.0000
  13 F= -.12156592E+04 E0= -.12156592E+04  d E =-.121566E+04  mag=     4.0000
  14 F= -.12157940E+04 E0= -.12157940E+04  d E =-.121579E+04  mag=     4.0000
  15 F= -.12158276E+04 E0= -.12158276E+04  d E =-.121583E+04  mag=     4.0000
  16 F= -.12158747E+04 E0= -.12158747E+04  d E =-.121587E+04  mag=     4.0000
  17 F= -.12158677E+04 E0= -.12158677E+04  d E =-.121587E+04  mag=     4.0000
  18 F= -.12159841E+04 E0= -.12159841E+04  d E =-.121598E+04  mag=     4.0000
  19 F= -.12160060E+04 E0= -.12160060E+04  d E =-.121601E+04  mag=     4.0000
  20 F= -.12160417E+04 E0= -.12160417E+04  d E =-.121604E+04  mag=     4.0000
  21 F= -.12160679E+04 E0= -.12160679E+04  d E =-.121607E+04  mag=     4.0000
   1 F= -.12160691E+04 E0= -.12160691E+04  d E =-.373898E-10  mag=     4.0000
   1 F= -.12161244E+04 E0= -.12161244E+04  d E =-.162671E-09  mag=     6.0000
   1 F= -.12161337E+04 E0= -.12161337E+04  d E =-.121613E+04  mag=     6.0000
   2 F= -.12161689E+04 E0= -.12161689E+04  d E =-.121617E+04  mag=     6.0000
   3 F= -.12161794E+04 E0= -.12161794E+04  d E =-.121618E+04  mag=     6.0000
   4 F= -.12161981E+04 E0= -.12161981E+04  d E =-.121620E+04  mag=     6.0000
   5 F= -.12162170E+04 E0= -.12162170E+04  d E =-.121622E+04  mag=     6.0000
   6 F= -.12162227E+04 E0= -.12162227E+04  d E =-.121622E+04  mag=     6.0000
   7 F= -.12162247E+04 E0= -.12162247E+04  d E =-.121622E+04  mag=     6.0000
   8 F= -.12162379E+04 E0= -.12162379E+04  d E =-.121624E+04  mag=     6.0000
   9 F= -.12159869E+04 E0= -.12159869E+04  d E =-.121599E+04  mag=     6.0000
  10 F= -.12162545E+04 E0= -.12162545E+04  d E =-.121625E+04  mag=     6.0000
  11 F= -.12162535E+04 E0= -.12162535E+04  d E =-.121625E+04  mag=     6.0000
  12 F= -.12162683E+04 E0= -.12162683E+04  d E =-.121627E+04  mag=     6.0000
  13 F= -.12162752E+04 E0= -.12162752E+04  d E =-.121628E+04  mag=     6.0000
  14 F= -.12162829E+04 E0= -.12162829E+04  d E =-.121628E+04  mag=     6.0000
  15 F= -.12162879E+04 E0= -.12162879E+04  d E =-.121629E+04  mag=     6.0000
  16 F= -.12162902E+04 E0= -.12162902E+04  d E =-.121629E+04  mag=     6.0000
  17 F= -.12162957E+04 E0= -.12162957E+04  d E =-.121630E+04  mag=     6.0000
  18 F= -.12163008E+04 E0= -.12163008E+04  d E =-.121630E+04  mag=     6.0000
  19 F= -.12163032E+04 E0= -.12163032E+04  d E =-.121630E+04  mag=     6.0000
  20 F= -.12163071E+04 E0= -.12163071E+04  d E =-.121631E+04  mag=     6.0000
  21 F= -.12163099E+04 E0= -.12163099E+04  d E =-.121631E+04  mag=     6.0000
  22 F= -.12163141E+04 E0= -.12163141E+04  d E =-.121631E+04  mag=     6.0000
  23 F= -.12160776E+04 E0= -.12160776E+04  d E =-.121608E+04  mag=     6.0000
  24 F= -.12163141E+04 E0= -.12163141E+04  d E =-.121631E+04  mag=     6.0000
  25 F= -.12162899E+04 E0= -.12162899E+04  d E =-.121629E+04  mag=     6.0000
  26 F= -.12163159E+04 E0= -.12163159E+04  d E =-.121632E+04  mag=     6.0000
  27 F= -.12163047E+04 E0= -.12163047E+04  d E =-.121630E+04  mag=     6.0000
  28 F= -.12163199E+04 E0= -.12163199E+04  d E =-.121632E+04  mag=     6.0000
  29 F= -.12163227E+04 E0= -.12163227E+04  d E =-.121632E+04  mag=     6.0000
  30 F= -.12163261E+04 E0= -.12163261E+04  d E =-.121633E+04  mag=     6.0000
  31 F= -.12159419E+04 E0= -.12159419E+04  d E =-.121594E+04  mag=     6.0000
  32 F= -.12163237E+04 E0= -.12163237E+04  d E =-.121632E+04  mag=     6.0000
  33 F= -.12163227E+04 E0= -.12163227E+04  d E =-.121632E+04  mag=     6.0000
  34 F= -.12162887E+04 E0= -.12162887E+04  d E =-.121629E+04  mag=     6.0000
  35 F= -.12163237E+04 E0= -.12163237E+04  d E =-.121632E+04  mag=     6.0000
  36 F= -.12163237E+04 E0= -.12163237E+04  d E =-.121632E+04  mag=     6.0000
   1 F= -.12163243E+04 E0= -.12163243E+04  d E =-.987704E-17  mag=     6.0000

       N       E                     dE             d eps       ncg     rms          rms(c)
DAV:   1    -0.121632432747E+04   -0.12163E+04   -0.24048E-05   792   0.903E-03    0.781E-03
DAV:   2    -0.121632432656E+04    0.91134E-06   -0.60982E-06   792   0.754E-03    0.733E-03
DAV:   3    -0.121632432676E+04   -0.20284E-06   -0.26273E-06   792   0.367E-03
   1 F= -.12163243E+04 E0= -.12163243E+04  d E =-.987704E-17  mag=     6.0000

  free  energy   TOTEN  =     -1216.32432676 eV
  energy  without entropy=    -1216.32432676  energy(sigma->0) =    -1216.32432676
```

At this charge every ion could keep its nominal one. It started from the perfect crystal's positions, slightly shaken. In 61 steps F fell by 6.63 eV, E0 ended at −1216.3243 eV, and the largest force ended at 0.155 eV/Å. The cell's moment is 6.00 μB, against 6.00 without the defect. The last 38 of those steps, a run of their own, and the second sampling of k took 137 min of wall time on 16 CPU cores.

Its atoms are C 1 to 3, F 4 to 75, Na 76 to 82, Si 83 to 84, Mn 85 to 86, Se 87 to 88, Pt 89 to 92 and Pb 93 to 100. These are the relaxed atoms nearest to the defect, and any others that moved far, with the moments that VASP found in their spheres.

| Atom | From the defect (Å) | Offset x, y, z (Å) | Moved (Å) | Moment (μB) |
|---|---|---|---|---|
| C2 (the defect's) | 0.00 | 0.00 0.00 0.00 | 0.83 | 0.41 |
| F54 | 1.30 | −0.66 0.19 1.10 | 0.87 | 0.04 |
| F20 | 1.31 | 1.29 0.16 0.17 | 1.05 | 0.05 |
| F60 | 1.35 | −0.44 0.78 −1.01 | 0.68 | 0.01 |
| F31 | 2.41 | 0.20 −2.24 0.88 | 0.35 | 0.01 |
| F59 | 2.71 | −2.19 −1.33 −0.89 | 0.18 | −0.03 |
| F16 | 2.90 | 0.51 −1.23 −2.58 | 0.41 | 0.00 |
| F70 | 3.05 | −0.18 3.02 0.39 | 0.22 | 0.01 |
| Mn86 | 3.29 | −0.62 2.94 −1.35 | 0.21 | 3.13 |
| F43 | 3.35 | −3.29 0.26 0.56 | 0.16 | 0.00 |
| F45 | 3.59 | −2.32 2.59 −0.86 | 0.30 | 0.00 |
| F30 | 3.60 | 3.24 0.38 −1.53 | 0.52 | 0.00 |
| F25 | 3.76 | 3.19 −1.95 0.33 | 0.51 | 0.00 |
| Pb95 | 3.78 | 2.47 −0.70 2.78 | 0.71 | 0.00 |
| Pb97 | 3.88 | −2.63 2.26 1.75 | 0.67 | 0.00 |
| F71 | 4.10 | −1.33 0.37 3.86 | 0.44 | 0.00 |
| F36 | 4.17 | 0.20 −3.96 −1.28 | 0.41 | −0.06 |
| F5 | 4.43 | 3.49 −1.90 −1.95 | 0.31 | 0.00 |
| F73 | 4.43 | −1.98 −1.61 −3.63 | 0.34 | −0.07 |
| F17 | 4.88 | 3.62 1.21 3.04 | 0.43 | 0.00 |
| F14 | 4.96 | 1.68 −4.53 1.12 | 0.40 | −0.01 |
| Na81 | 5.32 | −4.30 2.35 −2.05 | 0.35 | 0.00 |
| F53 | 5.53 | −4.55 1.52 2.76 | 0.33 | 0.00 |
| F33 | 5.64 | 2.92 −1.34 −4.63 | 0.36 | 0.00 |

VASP's levels round the last filled one were these, in eV.

```
 spin component 1
 k-point     1 :       0.2300    0.2700   -0.3750
  band No.  band energies     occupation
    378      -0.2677      1.00000
    379      -0.2248      1.00000
    380      -0.1822      1.00000
    381      -0.1431      1.00000
    382      -0.1147      1.00000
    383      -0.0620      1.00000
    384       0.1821      0.00000
    385       0.5690      0.00000
    386       1.9617      0.00000
    387       1.9745      0.00000
    388       2.1797      0.00000
    389       2.7162      0.00000
 spin component 2
 k-point     1 :       0.2300    0.2700   -0.3750
  band No.  band energies     occupation
    372      -0.2663      1.00000
    373      -0.2523      1.00000
    374      -0.1995      1.00000
    375      -0.1499      1.00000
    376      -0.1227      1.00000
    377      -0.0687      1.00000
    378       2.6679      0.00000
    379       2.7054      0.00000
    380       2.8149      0.00000
    381       2.8562      0.00000
    382       2.9688      0.00000
    383       3.0114      0.00000
```

The mean potential at the atoms differs from the perfect cell's so that +0.136 eV is added to each, and the perfect cell's highest filled level, −0.242 eV, is taken away. The shares are from VASP's projections on the atoms.

| Spin | Band | Level (eV) | Filling | Atoms spanned | Largest shares |
|---|---|---|---|---|---|
| up | 378 | 0.11 | 1.00 | 5.9 | Pt89 30%, Pt91 24%, F62 8% |
| up | 379 | 0.15 | 1.00 | 15.3 | Pt90 16%, Pt89 11%, Pt91 8% |
| up | 380 | 0.20 | 1.00 | 9.4 | Pt89 24%, Pt92 18%, F65 6% |
| up | 381 | 0.23 | 1.00 | 4.1 | Pt92 47%, F38 9%, F67 6% |
| up | 382 | 0.26 | 1.00 | 5.8 | Pt92 33%, Pt89 21%, F62 6% |
| up | 383 | 0.32 | 1.00 | 4.4 | Pt92 44%, Pt89 10%, F38 10% |
| up | 384 | 0.56 | 0.00 | 7.4 | Pb98 31%, F55 11%, Pt90 10% |
| up | 385 | 0.95 | 0.00 | 3.1 | Mn86 54%, F32 14%, C2 8% |
| down | 372 | 0.11 | 1.00 | 6.1 | Pt89 32%, Pt91 20%, F62 8% |
| down | 373 | 0.13 | 1.00 | 9.2 | Pt91 25%, Pt89 16%, Pb98 7% |
| down | 374 | 0.18 | 1.00 | 7.5 | Pt92 27%, Pt89 21%, F72 5% |
| down | 375 | 0.23 | 1.00 | 4.9 | Pt92 42%, Pt89 10%, F38 8% |
| down | 376 | 0.25 | 1.00 | 5.5 | Pt92 35%, Pt89 19%, F38 7% |
| down | 377 | 0.31 | 1.00 | 4.3 | Pt92 45%, F38 10%, Pt89 10% |
| down | 378 | 3.05 | 0.00 | 4.3 | Pt90 42%, Pt89 19%, F28 7% |

VASP's potentials at the atoms were these, in eV.

```
       1 -61.6538       2 -61.0645       3 -61.4395       4 -82.8491       5 -83.0070
       6 -82.7759       7 -83.0745       8 -84.7148       9 -82.3770      10 -84.5480
      11 -82.5171      12 -82.4364      13 -82.7621      14 -82.8226      15 -83.6408
      16 -82.4451      17 -81.3390      18 -81.0851      19 -81.1929      20 -86.0648
      21 -82.5793      22 -82.6526      23 -83.7294      24 -82.2097      25 -83.4457
      26 -82.1648      27 -82.2930      28 -82.4406      29 -81.8466      30 -83.1735
      31 -82.0365      32 -82.9910      33 -84.3683      34 -82.1778      35 -84.5320
      36 -82.9199      37 -82.3519      38 -81.7768      39 -82.7661      40 -82.4883
      41 -82.4173      42 -82.8345      43 -82.3223      44 -84.3546      45 -82.5745
      46 -84.4240      47 -82.5564      48 -83.1497      49 -82.6679      50 -82.5077
      51 -83.9427      52 -82.9640      53 -81.3875      54 -85.9664      55 -81.7057
      56 -82.1150      57 -82.6813      58 -82.6002      59 -82.1102      60 -86.4304
      61 -81.8883      62 -81.6972      63 -82.5734      64 -82.3088      65 -81.8599
      66 -81.6103      67 -81.9232      68 -82.4571      69 -84.5758      70 -82.5113
      71 -84.4130      72 -82.3984      73 -82.2839      74 -82.4383      75 -82.5057
      76 -50.8696      77 -50.7140      78 -50.6686      79 -50.8464      80 -50.2746
      81 -50.5031      82 -50.2247      83 -92.3388      84 -91.2037      85 -81.4826
      86 -81.5562      87 -64.9443      88 -65.1638      89 -79.9101      90 -80.3203
      91 -79.9179      92 -79.7683      93-101.2636      94-100.9920      95-101.9860
      96-101.2088      97-101.2308      98-101.5229      99-101.1887     100-101.1542
```

The point-charge model gives +1.756 eV for the images. Beyond 5.07 Å the 56 far atoms' potentials differ from the model's by +0.176 V, with a scatter of 0.268 V. So E_corr = 1.756 − (+3)(0.176) = +1.228 eV.

E_defect − E_perfect = −1216.3243 − (−1215.3589) = −0.965 eV.

With the second sampling of k the same atoms gave this.

```
   1 F= -.12162454E+04 E0= -.12162454E+04  d E =-.433143E-11  mag=     6.0000
```

There the difference is −1216.2454 − (−1215.2737) = −0.972 eV. The error bar is √(0.006² + 0.803² + 0.005²), which is rounded to 0.81 eV.

Against the pure elements, with E_F = 0, E_f = −0.965 + (1.228) + (−3.278) − (−9.865) + (+3)(−0.234) = 6.15 ± 0.81 eV. It becomes 6.15 + (−4.61) − (−3.22) = 4.75 eV when fixed by the rival phases.

##### Charge +2

VASP printed this energy after each step of the relaxation, in eV, and then these last iterations.

```
   1 F= -.12088376E+04 E0= -.12088315E+04  d E =-.121598E-01  mag=     5.0000
   1 F= -.12104493E+04 E0= -.12104452E+04  d E =-.121045E+04  mag=     5.0000
   2 F= -.12110600E+04 E0= -.12110555E+04  d E =-.121106E+04  mag=     5.0000
   3 F= -.12117466E+04 E0= -.12117431E+04  d E =-.121175E+04  mag=     5.0000
   4 F= -.12122251E+04 E0= -.12122195E+04  d E =-.121223E+04  mag=     6.0478
   5 F= -.12113154E+04 E0= -.12113154E+04  d E =-.121132E+04  mag=     7.0000
   6 F= -.12122606E+04 E0= -.12122544E+04  d E =-.121226E+04  mag=     6.5865
   7 F= -.12122614E+04 E0= -.12122614E+04  d E =-.121226E+04  mag=     6.9999
   8 F= -.12133779E+04 E0= -.12133779E+04  d E =-.121338E+04  mag=     7.0000
   9 F= -.12141920E+04 E0= -.12141920E+04  d E =-.121419E+04  mag=     7.0000
  10 F= -.12142842E+04 E0= -.12142842E+04  d E =-.121428E+04  mag=     7.0000
  11 F= -.12150067E+04 E0= -.12150067E+04  d E =-.121501E+04  mag=     7.0000
  12 F= -.12143876E+04 E0= -.12143876E+04  d E =-.121439E+04  mag=     7.0000
  13 F= -.12155888E+04 E0= -.12155888E+04  d E =-.121559E+04  mag=     7.0000
  14 F= -.12154709E+04 E0= -.12154709E+04  d E =-.121547E+04  mag=     7.0000
  15 F= -.12158452E+04 E0= -.12158452E+04  d E =-.121585E+04  mag=     7.0000
  16 F= -.12159052E+04 E0= -.12159052E+04  d E =-.121591E+04  mag=     7.0000
  17 F= -.12160156E+04 E0= -.12160156E+04  d E =-.121602E+04  mag=     7.0000
  18 F= -.12160592E+04 E0= -.12160592E+04  d E =-.121606E+04  mag=     7.0000
  19 F= -.12161373E+04 E0= -.12161373E+04  d E =-.121614E+04  mag=     7.0000
  20 F= -.12161636E+04 E0= -.12161636E+04  d E =-.121616E+04  mag=     7.0000
  21 F= -.12162033E+04 E0= -.12162033E+04  d E =-.121620E+04  mag=     7.0000
   1 F= -.12162043E+04 E0= -.12162043E+04  d E =-.156381E-16  mag=     7.0000
   1 F= -.12162047E+04 E0= -.12162047E+04  d E =-.369427E-14  mag=     6.9997
   1 F= -.12162205E+04 E0= -.12162205E+04  d E =-.121622E+04  mag=     7.0000
   2 F= -.12162505E+04 E0= -.12162505E+04  d E =-.121625E+04  mag=     7.0000
   3 F= -.12162629E+04 E0= -.12162629E+04  d E =-.121626E+04  mag=     7.0000
   4 F= -.12162783E+04 E0= -.12162783E+04  d E =-.121628E+04  mag=     7.0000
   5 F= -.12162926E+04 E0= -.12162926E+04  d E =-.121629E+04  mag=     7.0000
   6 F= -.12163049E+04 E0= -.12163049E+04  d E =-.121630E+04  mag=     7.0000
   7 F= -.12163200E+04 E0= -.12163200E+04  d E =-.121632E+04  mag=     7.0000
   8 F= -.12163299E+04 E0= -.12163299E+04  d E =-.121633E+04  mag=     7.0000
   9 F= -.12163361E+04 E0= -.12163361E+04  d E =-.121634E+04  mag=     7.0000
  10 F= -.12163431E+04 E0= -.12163431E+04  d E =-.121634E+04  mag=     7.0000
  11 F= -.12163449E+04 E0= -.12163449E+04  d E =-.121634E+04  mag=     7.0000
  12 F= -.12163542E+04 E0= -.12163542E+04  d E =-.121635E+04  mag=     7.0000
  13 F= -.12163593E+04 E0= -.12163593E+04  d E =-.121636E+04  mag=     7.0000
  14 F= -.12163653E+04 E0= -.12163653E+04  d E =-.121637E+04  mag=     7.0000
  15 F= -.12163705E+04 E0= -.12163705E+04  d E =-.121637E+04  mag=     7.0000
  16 F= -.12163743E+04 E0= -.12163743E+04  d E =-.121637E+04  mag=     7.0000
  17 F= -.12163765E+04 E0= -.12163765E+04  d E =-.121638E+04  mag=     7.0000
  18 F= -.12163789E+04 E0= -.12163789E+04  d E =-.121638E+04  mag=     7.0000
   1 F= -.12163806E+04 E0= -.12163806E+04  d E =-.129603E-13  mag=     7.0000
   1 F= -.12163644E+04 E0= -.12163644E+04  d E =-.239972E-15  mag=     7.0000
   1 F= -.12163841E+04 E0= -.12163841E+04  d E =-.699575E-58  mag=     7.0000
   1 F= -.12163593E+04 E0= -.12163593E+04  d E =-.110664E-15  mag=     7.0000
   1 F= -.12163812E+04 E0= -.12163812E+04  d E =-.401901E-16  mag=     7.0000

       N       E                     dE             d eps       ncg     rms          rms(c)
...
DAV:  10    -0.121638501709E+04    0.34007E-02   -0.15435E-02  2032   0.518E-01    0.276E-01
DAV:  11    -0.121638347550E+04    0.15416E-02   -0.83334E-03  2024   0.301E-01    0.173E-01
DAV:  12    -0.121638288427E+04    0.59123E-03   -0.18494E-03  1600   0.149E-01    0.157E-01
DAV:  13    -0.121638128841E+04    0.15959E-02   -0.24488E-03  1928   0.327E-01    0.104E-01
DAV:  14    -0.121638108185E+04    0.20656E-03   -0.32164E-03  1856   0.223E-01    0.641E-02
DAV:  15    -0.121638118842E+04   -0.10656E-03   -0.12672E-03  1496   0.915E-02
   1 F= -.12163812E+04 E0= -.12163812E+04  d E =-.401901E-16  mag=     7.0000

  free  energy   TOTEN  =     -1216.38118842 eV
  energy  without entropy=    -1216.38118842  energy(sigma->0) =    -1216.38118842
```

It has 1 electron more than the nominal charges would give. It started from the perfect crystal's positions, with the bonds round one or two ions bent to hold the extra charge, slightly shaken. In 47 steps F fell by 7.54 eV, E0 ended at −1216.3812 eV, and the largest force ended at 0.085 eV/Å. The cell's moment is 7.00 μB, against 6.00 without the defect. The last 24 of those steps, a run of their own, and the second sampling of k took 88 min of wall time on 16 CPU cores.

Its atoms are C 1 to 3, F 4 to 75, Na 76 to 82, Si 83 to 84, Mn 85 to 86, Se 87 to 88, Pt 89 to 92 and Pb 93 to 100. These are the relaxed atoms nearest to the defect, and any others that moved far, with the moments that VASP found in their spheres.

| Atom | From the defect (Å) | Offset x, y, z (Å) | Moved (Å) | Moment (μB) |
|---|---|---|---|---|
| C2 (the defect's) | 0.00 | 0.00 0.00 0.00 | 0.82 | 0.44 |
| F54 | 1.31 | −0.73 0.17 1.07 | 0.95 | 0.05 |
| F20 | 1.32 | 1.28 0.19 0.25 | 1.08 | 0.05 |
| F60 | 1.36 | −0.38 0.81 −1.02 | 0.59 | 0.01 |
| F31 | 2.46 | 0.36 −2.23 0.97 | 0.24 | 0.01 |
| F59 | 2.71 | −2.30 −1.14 −0.88 | 0.04 | 0.01 |
| F16 | 2.89 | 0.35 −1.27 −2.58 | 0.28 | 0.01 |
| F70 | 3.03 | −0.11 2.99 0.46 | 0.17 | 0.02 |
| Mn86 | 3.26 | −0.59 2.95 −1.26 | 0.19 | 3.07 |
| F45 | 3.53 | −2.28 2.58 −0.74 | 0.23 | 0.01 |
| F43 | 3.54 | −3.46 0.33 0.65 | 0.08 | 0.00 |
| F30 | 3.54 | 3.17 0.36 −1.54 | 0.55 | 0.00 |
| F25 | 3.78 | 3.21 −1.96 0.36 | 0.48 | 0.00 |
| F11 | 3.79 | 1.14 3.14 −1.79 | 0.25 | 0.01 |
| Pb95 | 3.81 | 2.46 −0.77 2.81 | 0.76 | 0.00 |
| Pb97 | 3.90 | −2.62 2.24 1.83 | 0.63 | 0.00 |
| F71 | 4.18 | −1.34 0.40 3.94 | 0.40 | 0.00 |
| F17 | 4.92 | 3.69 1.06 3.07 | 0.59 | 0.00 |
| F33 | 5.58 | 2.86 −1.34 −4.60 | 0.34 | 0.00 |
| F53 | 5.59 | −4.56 1.55 2.84 | 0.31 | 0.00 |
| F51 | 6.13 | 3.11 −1.23 5.14 | 0.36 | 0.00 |
| F8 | 6.31 | 5.21 −1.48 3.24 | 0.37 | 0.00 |
| F21 | 6.68 | 1.90 −4.00 −5.00 | 0.35 | 0.00 |
| F62 | 6.76 | −4.89 −3.36 3.24 | 0.31 | 0.00 |

VASP's levels round the last filled one were these, in eV.

```
 spin component 1
 k-point     1 :       0.2300    0.2700   -0.3750
  band No.  band energies     occupation
    379      -0.2083      1.00000
    380      -0.1583      1.00000
    381      -0.1330      1.00000
    382      -0.1078      1.00000
    383      -0.0990      1.00000
    384      -0.0703      1.00000
    385       0.5885      0.00000
    386       1.8820      0.00000
    387       2.1217      0.00000
    388       2.2731      0.00000
    389       2.7580      0.00000
    390       2.8512      0.00000
 spin component 2
 k-point     1 :       0.2300    0.2700   -0.3750
  band No.  band energies     occupation
    372      -0.2120      1.00000
    373      -0.1941      1.00000
    374      -0.1586      1.00000
    375      -0.1218      1.00000
    376      -0.1049      1.00000
    377      -0.0820      1.00000
    378       2.6699      0.00000
    379       2.7410      0.00000
    380       2.8046      0.00000
    381       2.8289      0.00000
    382       2.8666      0.00000
    383       2.8825      0.00000
```

The mean potential at the atoms differs from the perfect cell's so that +0.099 eV is added to each, and the perfect cell's highest filled level, −0.242 eV, is taken away. The shares are from VASP's projections on the atoms.

| Spin | Band | Level (eV) | Filling | Atoms spanned | Largest shares |
|---|---|---|---|---|---|
| up | 379 | 0.13 | 1.00 | 3.9 | Pt92 48%, F38 10%, F67 7% |
| up | 380 | 0.18 | 1.00 | 7.2 | Pt92 26%, Pt89 23%, Pt90 6% |
| up | 381 | 0.21 | 1.00 | 4.6 | Pt90 44%, F31 11%, Pt89 6% |
| up | 382 | 0.23 | 1.00 | 8.6 | Pt90 28%, Pt92 14%, Pt89 8% |
| up | 383 | 0.24 | 1.00 | 10.1 | Pt89 18%, Pt90 17%, Pt92 16% |
| up | 384 | 0.27 | 1.00 | 6.5 | Pt90 35%, Pb98 9%, F48 9% |
| up | 385 | 0.93 | 0.00 | 2.8 | Mn86 57%, F32 15%, C2 6% |
| down | 372 | 0.13 | 1.00 | 3.9 | Pt92 48%, F38 10%, F67 8% |
| down | 373 | 0.15 | 1.00 | 5.4 | Pt90 40%, F31 8%, Pt89 7% |
| down | 374 | 0.18 | 1.00 | 7 | Pt92 25%, Pt89 25%, F62 6% |
| down | 375 | 0.22 | 1.00 | 4.1 | Pt90 47%, F31 10%, F74 7% |
| down | 376 | 0.24 | 1.00 | 6.6 | Pt92 27%, Pt89 25%, F62 8% |
| down | 377 | 0.26 | 1.00 | 6.6 | Pt90 34%, F48 9%, Pb98 9% |
| down | 378 | 3.01 | 0.00 | 4.1 | Mn86 46%, C2 12%, Pt91 12% |

VASP's potentials at the atoms were these, in eV.

```
       1 -61.7206       2 -60.9409       3 -61.5708       4 -82.7763       5 -83.1211
       6 -82.5386       7 -83.0923       8 -84.7778       9 -82.2835      10 -84.6048
      11 -82.6917      12 -82.5494      13 -82.2274      14 -82.6175      15 -83.4655
      16 -82.2610      17 -81.2710      18 -81.1262      19 -81.2459      20 -85.9980
      21 -82.5697      22 -82.6719      23 -83.8771      24 -82.1164      25 -83.5339
      26 -82.3299      27 -82.2463      28 -82.1664      29 -81.9541      30 -83.2826
      31 -81.9147      32 -83.1653      33 -84.5004      34 -82.1203      35 -84.5820
      36 -82.2834      37 -82.3786      38 -81.8511      39 -82.8440      40 -82.5720
      41 -82.1106      42 -82.9687      43 -82.2831      44 -84.4941      45 -82.7364
      46 -84.5181      47 -82.2390      48 -82.3035      49 -82.7764      50 -82.5288
      51 -83.9993      52 -82.9946      53 -81.4385      54 -85.9345      55 -80.9439
      56 -82.0625      57 -82.7694      58 -82.6791      59 -81.7839      60 -86.4139
      61 -81.7993      62 -81.7066      63 -82.6556      64 -82.3613      65 -81.8856
      66 -81.5240      67 -82.0453      68 -82.2185      69 -84.6310      70 -82.6073
      71 -84.5408      72 -82.4540      73 -82.1851      74 -82.3875      75 -82.4371
      76 -50.9036      77 -50.8084      78 -50.7342      79 -50.8600      80 -50.2364
      81 -50.5468      82 -50.2748      83 -92.4481      84 -91.0742      85 -81.3566
      86 -81.7627      87 -64.7362      88 -65.2350      89 -79.8498      90 -79.8124
      91 -80.0260      92 -79.8254      93-101.2583      94-101.0748      95-102.0129
      96-100.9893      97-101.2381      98-100.7450      99-101.2323     100-101.1454
```

The point-charge model gives +0.781 eV for the images. Beyond 5.07 Å the 58 far atoms' potentials differ from the model's by +0.088 V, with a scatter of 0.270 V. So E_corr = 0.781 − (+2)(0.088) = +0.605 eV.

E_defect − E_perfect = −1216.3812 − (−1215.3589) = −1.022 eV.

With the second sampling of k the same atoms gave this.

```
   1 F= -.12163016E+04 E0= -.12163016E+04  d E =-.151856E-15  mag=     6.9999
```

There the difference is −1216.3016 − (−1215.2737) = −1.028 eV. The error bar is √(0.006² + 0.541² + 0.005²), which is rounded to 0.54 eV.

Against the pure elements, with E_F = 0, E_f = −1.022 + (0.605) + (−3.278) − (−9.865) + (+2)(−0.234) = 5.70 ± 0.54 eV. It becomes 5.70 + (−4.61) − (−3.22) = 4.31 eV when fixed by the rival phases.

##### Charge +1

VASP printed this energy after each step of the relaxation, in eV, and then these last iterations.

```
   1 F= -.12089017E+04 E0= -.12088956E+04  d E =-.120815E-01  mag=     6.0000
   1 F= -.12105669E+04 E0= -.12105635E+04  d E =-.121057E+04  mag=     6.0000
   2 F= -.12113414E+04 E0= -.12113414E+04  d E =-.121134E+04  mag=     6.0000
   3 F= -.12120899E+04 E0= -.12120899E+04  d E =-.121209E+04  mag=     6.0000
   4 F= -.12128844E+04 E0= -.12128844E+04  d E =-.121288E+04  mag=     6.0000
   5 F= -.12134940E+04 E0= -.12134940E+04  d E =-.121349E+04  mag=     6.0000
   6 F= -.12128432E+04 E0= -.12128432E+04  d E =-.121284E+04  mag=     6.0000
   7 F= -.12140357E+04 E0= -.12140357E+04  d E =-.121404E+04  mag=     6.0000
   8 F= -.12143298E+04 E0= -.12143298E+04  d E =-.121433E+04  mag=     6.0000
   9 F= -.12144686E+04 E0= -.12144686E+04  d E =-.121447E+04  mag=     6.0000
  10 F= -.12145904E+04 E0= -.12145904E+04  d E =-.121459E+04  mag=     6.0000
  11 F= -.12146830E+04 E0= -.12146830E+04  d E =-.121468E+04  mag=     6.0000
  12 F= -.12147231E+04 E0= -.12147231E+04  d E =-.121472E+04  mag=     6.0000
  13 F= -.12147491E+04 E0= -.12147491E+04  d E =-.121475E+04  mag=     6.0000
  14 F= -.12147721E+04 E0= -.12147721E+04  d E =-.121477E+04  mag=     6.0000
  15 F= -.12147898E+04 E0= -.12147898E+04  d E =-.121479E+04  mag=     6.0000
  16 F= -.12147997E+04 E0= -.12147997E+04  d E =-.121480E+04  mag=     6.0000
  17 F= -.12148154E+04 E0= -.12148154E+04  d E =-.121482E+04  mag=     6.0000
  18 F= -.12148262E+04 E0= -.12148262E+04  d E =-.121483E+04  mag=     6.0000
  19 F= -.12148351E+04 E0= -.12148351E+04  d E =-.121484E+04  mag=     6.0000
  20 F= -.12148319E+04 E0= -.12148319E+04  d E =-.121483E+04  mag=     6.0000
  21 F= -.12148459E+04 E0= -.12148459E+04  d E =-.121485E+04  mag=     6.0000
  22 F= -.12148468E+04 E0= -.12148468E+04  d E =-.121485E+04  mag=     6.0000
  23 F= -.12148542E+04 E0= -.12148542E+04  d E =-.121485E+04  mag=     6.0000
  24 F= -.12148420E+04 E0= -.12148420E+04  d E =-.121484E+04  mag=     6.0000
  25 F= -.12148603E+04 E0= -.12148603E+04  d E =-.121486E+04  mag=     6.0000
  26 F= -.12148600E+04 E0= -.12148600E+04  d E =-.121486E+04  mag=     6.0000
  27 F= -.12148676E+04 E0= -.12148676E+04  d E =-.121487E+04  mag=     6.0000
  28 F= -.12148629E+04 E0= -.12148629E+04  d E =-.121486E+04  mag=     6.0000
  29 F= -.12148720E+04 E0= -.12148720E+04  d E =-.121487E+04  mag=     6.0000
  30 F= -.12148696E+04 E0= -.12148696E+04  d E =-.121487E+04  mag=     6.0000
  31 F= -.12148714E+04 E0= -.12148714E+04  d E =-.121487E+04  mag=     6.0000
  32 F= -.12147611E+04 E0= -.12147611E+04  d E =-.121476E+04  mag=     6.0000
  33 F= -.12148737E+04 E0= -.12148737E+04  d E =-.121487E+04  mag=     6.0000
   1 F= -.12148745E+04 E0= -.12148745E+04  d E =-.135516E-52  mag=     6.0000

       N       E                     dE             d eps       ncg     rms          rms(c)
DAV:   1    -0.121487449425E+04   -0.12149E+04   -0.36317E-05   792   0.106E-02    0.110E-02
DAV:   2    -0.121487449475E+04   -0.49420E-06   -0.10520E-05   792   0.934E-03    0.964E-03
DAV:   3    -0.121487449506E+04   -0.31303E-06   -0.47836E-06   792   0.467E-03
   1 F= -.12148745E+04 E0= -.12148745E+04  d E =-.135516E-52  mag=     6.0000

  free  energy   TOTEN  =     -1214.87449506 eV
  energy  without entropy=    -1214.87449506  energy(sigma->0) =    -1214.87449506
```

It has 2 electrons more than the nominal charges would give. It started from the perfect crystal's positions, with the bonds round one or two ions bent to hold the extra charge, slightly shaken. In 35 steps F fell by 5.97 eV, E0 ended at −1214.8745 eV, and the largest force ended at 0.076 eV/Å. The cell's moment is 6.00 μB, against 6.00 without the defect. The relaxation and the second sampling of k took 191 min of wall time on 16 CPU cores.

Its atoms are C 1 to 3, F 4 to 75, Na 76 to 82, Si 83 to 84, Mn 85 to 86, Se 87 to 88, Pt 89 to 92 and Pb 93 to 100. These are the relaxed atoms nearest to the defect, and any others that moved far, with the moments that VASP found in their spheres.

| Atom | From the defect (Å) | Offset x, y, z (Å) | Moved (Å) | Moment (μB) |
|---|---|---|---|---|
| C2 (the defect's) | 0.00 | 0.00 0.00 0.00 | 0.38 | −0.03 |
| F54 | 1.29 | −0.31 0.48 1.16 | 1.04 | −0.01 |
| F60 | 1.44 | 0.13 1.19 −0.80 | 0.37 | −0.02 |
| F20 | 2.36 | 2.32 0.12 0.44 | 0.34 | 0.00 |
| F59 | 2.37 | −2.22 −0.53 −0.63 | 0.29 | 0.00 |
| F31 | 2.62 | 0.69 −1.98 1.57 | 0.24 | 0.00 |
| F16 | 2.71 | 0.45 −0.94 −2.50 | 0.44 | 0.00 |
| Mn86 | 3.34 | −0.30 3.21 −0.86 | 0.12 | 2.97 |
| F45 | 3.39 | −1.97 2.73 −0.35 | 0.10 | 0.01 |
| F70 | 3.42 | 0.16 3.30 0.86 | 0.20 | 0.02 |
| Se87 | 3.56 | −0.58 0.20 −3.51 | 0.20 | 0.00 |
| F48 | 3.69 | −1.62 −3.24 0.74 | 0.19 | 0.00 |
| F43 | 3.73 | −3.52 0.73 0.97 | 0.23 | 0.00 |
| F5 | 3.76 | 3.22 −1.55 −1.19 | 0.23 | 0.00 |
| Pb95 | 3.89 | 2.51 −0.41 2.94 | 0.62 | 0.00 |
| Pb97 | 4.10 | −2.41 2.48 2.20 | 0.50 | 0.00 |
| F7 | 4.71 | 4.56 0.66 0.98 | 0.31 | 0.00 |
| F15 | 4.87 | 0.00 −0.82 −4.80 | 0.30 | 0.00 |
| F17 | 5.18 | 3.67 1.52 3.33 | 0.43 | 0.00 |
| F53 | 5.79 | −4.43 1.98 3.16 | 0.33 | 0.00 |
| F65 | 5.94 | −3.21 3.38 −3.68 | 0.37 | 0.00 |
| F21 | 6.19 | 2.08 −3.57 −4.60 | 0.35 | 0.00 |

VASP's levels round the last filled one were these, in eV.

```
 spin component 1
 k-point     1 :       0.2300    0.2700   -0.3750
  band No.  band energies     occupation
    379      -0.3090      1.00000
    380      -0.2825      1.00000
    381      -0.2571      1.00000
    382      -0.2364      1.00000
    383      -0.2023      1.00000
    384      -0.1447      1.00000
    385       0.8348      0.00000
    386       1.8539      0.00000
    387       2.1220      0.00000
    388       2.2700      0.00000
    389       2.6771      0.00000
    390       2.7940      0.00000
 spin component 2
 k-point     1 :       0.2300    0.2700   -0.3750
  band No.  band energies     occupation
    373      -0.3148      1.00000
    374      -0.2887      1.00000
    375      -0.2579      1.00000
    376      -0.2416      1.00000
    377      -0.2097      1.00000
    378      -0.1470      1.00000
    379       2.6085      0.00000
    380       2.6728      0.00000
    381       2.7207      0.00000
    382       2.7703      0.00000
    383       2.8468      0.00000
    384       2.8871      0.00000
```

The mean potential at the atoms differs from the perfect cell's so that +0.067 eV is added to each, and the perfect cell's highest filled level, −0.242 eV, is taken away. The shares are from VASP's projections on the atoms.

| Spin | Band | Level (eV) | Filling | Atoms spanned | Largest shares |
|---|---|---|---|---|---|
| up | 383 | 0.11 | 1.00 | 8.6 | Pt92 29%, Pt89 12%, Pt90 6% |
| up | 384 | 0.16 | 1.00 | 6.3 | Pt92 34%, Pt89 16%, F50 7% |
| up | 385 | 1.14 | 0.00 | 2.3 | Mn86 63%, F32 15%, F60 5% |
| down | 378 | 0.16 | 1.00 | 6.1 | Pt92 34%, Pt89 16%, F50 7% |
| down | 379 | 2.92 | 0.00 | 2.5 | Mn86 60%, Pt91 19%, F57 3% |

VASP's potentials at the atoms were these, in eV.

```
       1 -61.8269       2 -59.0803       3 -61.7688       4 -82.7374       5 -82.4437
       6 -82.6835       7 -82.5306       8 -84.8567       9 -82.3369      10 -84.7019
      11 -82.7007      12 -82.5290      13 -82.3869      14 -82.9681      15 -83.5834
      16 -82.5290      17 -81.0648      18 -81.2651      19 -81.1591      20 -82.5909
      21 -82.6583      22 -82.7545      23 -82.5990      24 -82.0559      25 -82.5423
      26 -82.2542      27 -82.2832      28 -82.3886      29 -82.0058      30 -81.9551
      31 -81.9951      32 -83.1601      33 -84.6852      34 -82.0580      35 -84.7039
      36 -82.3986      37 -82.3134      38 -82.0716      39 -82.8163      40 -82.6538
      41 -82.3666      42 -82.8955      43 -82.5886      44 -84.7160      45 -82.8102
      46 -84.6838      47 -82.3256      48 -82.4728      49 -82.6086      50 -82.4950
      51 -83.7779      52 -82.5466      53 -81.5823      54 -86.2714      55 -81.0689
      56 -82.2516      57 -82.8490      58 -82.8144      59 -82.1313      60 -85.5813
      61 -81.9015      62 -81.7668      63 -82.6713      64 -82.4159      65 -82.0177
      66 -81.7083      67 -82.1102      68 -82.2761      69 -84.7389      70 -82.5411
      71 -84.7282      72 -82.5054      73 -82.3359      74 -82.4673      75 -82.4669
      76 -50.9319      77 -50.7208      78 -50.5983      79 -50.9663      80 -50.3984
      81 -50.6371      82 -50.2809      83 -91.6131      84 -91.3053      85 -81.3655
      86 -81.9001      87 -64.8783      88 -65.0848      89 -79.9359      90 -79.9665
      91 -80.0811      92 -79.8913      93-101.1717      94-101.0887      95-101.8273
      96-101.1646      97-101.5038      98-100.9290      99-101.3808     100-101.1843
```

The point-charge model gives +0.195 eV for the images. Beyond 5.07 Å the 59 far atoms' potentials differ from the model's by +0.050 V, with a scatter of 0.165 V. So E_corr = 0.195 − (+1)(0.050) = +0.145 eV.

E_defect − E_perfect = −1214.8745 − (−1215.3589) = 0.484 eV.

With the second sampling of k the same atoms gave this.

```
   1 F= -.12147912E+04 E0= -.12147912E+04  d E =-.423162E-14  mag=     6.0000
```

There the difference is −1214.7912 − (−1215.2737) = 0.483 eV. The error bar is √(0.002² + 0.165² + 0.002²), which is rounded to 0.17 eV.

Against the pure elements, with E_F = 0, E_f = 0.484 + (0.145) + (−3.278) − (−9.865) + (+1)(−0.234) = 6.98 ± 0.17 eV. It becomes 6.98 + (−4.61) − (−3.22) = 5.59 eV when fixed by the rival phases.

##### Charge 0

VASP printed this energy after each step of the relaxation, in eV, and then these last iterations.

```
   1 F= -.12126485E+04 E0= -.12126484E+04  d E =-.144219E-03  mag=     7.0001
   1 F= -.12141851E+04 E0= -.12141851E+04  d E =-.121419E+04  mag=     6.9981
   2 F= -.12143785E+04 E0= -.12143785E+04  d E =-.121438E+04  mag=     7.0000
   3 F= -.12145480E+04 E0= -.12145480E+04  d E =-.121455E+04  mag=     7.0004
   4 F= -.12146169E+04 E0= -.12146169E+04  d E =-.121462E+04  mag=     7.0005
   5 F= -.12146434E+04 E0= -.12146434E+04  d E =-.121464E+04  mag=     7.0007
   6 F= -.12146552E+04 E0= -.12146552E+04  d E =-.121466E+04  mag=     7.0001
   7 F= -.12146680E+04 E0= -.12146680E+04  d E =-.121467E+04  mag=     6.9998
   8 F= -.12146756E+04 E0= -.12146756E+04  d E =-.121468E+04  mag=     7.0006
   9 F= -.12146804E+04 E0= -.12146804E+04  d E =-.121468E+04  mag=     6.9998
  10 F= -.12146842E+04 E0= -.12146842E+04  d E =-.121468E+04  mag=     6.9988
  11 F= -.12146866E+04 E0= -.12146866E+04  d E =-.121469E+04  mag=     7.0003
  12 F= -.12146895E+04 E0= -.12146895E+04  d E =-.121469E+04  mag=     7.0001
  13 F= -.12146917E+04 E0= -.12146917E+04  d E =-.121469E+04  mag=     7.0007
  14 F= -.12146938E+04 E0= -.12146938E+04  d E =-.121469E+04  mag=     6.9997
  15 F= -.12146949E+04 E0= -.12146949E+04  d E =-.121469E+04  mag=     7.0000
  16 F= -.12146967E+04 E0= -.12146967E+04  d E =-.121470E+04  mag=     6.9999
  17 F= -.12146976E+04 E0= -.12146976E+04  d E =-.121470E+04  mag=     6.9999
  18 F= -.12146987E+04 E0= -.12146987E+04  d E =-.121470E+04  mag=     7.0000
  19 F= -.12146947E+04 E0= -.12146947E+04  d E =-.121469E+04  mag=     7.0004
  20 F= -.12147003E+04 E0= -.12147003E+04  d E =-.121470E+04  mag=     6.9994
   1 F= -.12146990E+04 E0= -.12146990E+04  d E =-.192035E-41  mag=     7.0000

       N       E                     dE             d eps       ncg     rms          rms(c)
...
DAV:   5    -0.121470591509E+04   -0.16006E-01   -0.21490E-01  1744   0.104E+00    0.733E-01
DAV:   6    -0.121470261158E+04    0.33035E-02   -0.20771E-02  2176   0.339E-01    0.501E-01
DAV:   7    -0.121470062187E+04    0.19897E-02   -0.49104E-03  1776   0.190E-01    0.311E-01
DAV:   8    -0.121469951549E+04    0.11064E-02   -0.39155E-03  1856   0.201E-01    0.123E-01
DAV:   9    -0.121469906131E+04    0.45418E-03   -0.14157E-03  1568   0.176E-01    0.736E-02
DAV:  10    -0.121469897331E+04    0.87999E-04   -0.15683E-03  1648   0.134E-01
   1 F= -.12146990E+04 E0= -.12146990E+04  d E =-.192035E-41  mag=     7.0000

  free  energy   TOTEN  =     -1214.69897331 eV
  energy  without entropy=    -1214.69897331  energy(sigma->0) =    -1214.69897331
```

It has 3 electrons more than the nominal charges would give. It started from PET-MAD's structure, with the bonds round one or two ions bent to hold the extra charge, slightly shaken. In 22 steps F fell by 2.05 eV, E0 ended at −1214.6990 eV, and the largest force ended at 0.112 eV/Å. The cell's moment is 7.00 μB, against 6.00 without the defect. The relaxation and the second sampling of k took 60 min of wall time on 16 CPU cores.

Its atoms are C 1 to 3, F 4 to 75, Na 76 to 82, Si 83 to 84, Mn 85 to 86, Se 87 to 88, Pt 89 to 92 and Pb 93 to 100. These are the relaxed atoms nearest to the defect, and any others that moved far, with the moments that VASP found in their spheres.

| Atom | From the defect (Å) | Offset x, y, z (Å) | Moved (Å) | Moment (μB) |
|---|---|---|---|---|
| C2 (the defect's) | 0.00 | 0.00 0.00 0.00 | 0.18 | 0.00 |
| F54 | 1.34 | −0.32 0.53 1.19 | 1.09 | 0.00 |
| F60 | 1.35 | 0.15 1.10 −0.77 | 0.67 | 0.01 |
| F59 | 2.40 | −2.27 −0.31 −0.71 | 0.36 | 0.00 |
| F20 | 2.56 | 2.45 0.50 0.51 | 0.54 | 0.00 |
| F31 | 2.61 | 0.86 −1.83 1.65 | 0.38 | 0.00 |
| F16 | 2.74 | 0.46 −0.85 −2.56 | 0.46 | 0.00 |
| F48 | 3.43 | −1.56 −2.96 0.78 | 0.28 | 0.00 |
| F5 | 3.54 | 3.13 −1.12 −1.23 | 0.37 | 0.00 |
| F45 | 3.56 | −1.99 2.92 −0.41 | 0.13 | 0.00 |
| Se87 | 3.60 | −0.52 0.35 −3.55 | 0.23 | 0.00 |
| Mn86 | 3.61 | −0.28 3.47 −0.94 | 0.05 | 3.80 |
| F36 | 3.65 | 0.61 −3.53 −0.72 | 0.17 | 0.00 |
| F70 | 3.65 | 0.14 3.55 0.84 | 0.17 | 0.00 |
| F43 | 3.80 | −3.57 0.95 0.88 | 0.34 | 0.00 |
| Pb95 | 3.85 | 2.53 −0.21 2.90 | 0.59 | 0.00 |
| Pb97 | 4.01 | −2.23 2.63 2.05 | 0.36 | 0.00 |
| F66 | 4.46 | −4.07 1.06 −1.49 | 0.37 | 0.00 |
| F15 | 4.91 | 0.01 −0.67 −4.86 | 0.33 | 0.00 |
| F7 | 4.94 | 4.78 0.82 0.97 | 0.48 | 0.00 |
| F17 | 5.23 | 3.70 1.74 3.27 | 0.40 | 0.00 |

VASP's levels round the last filled one were these, in eV.

```
 spin component 1
 k-point     1 :       0.2300    0.2700   -0.3750
  band No.  band energies     occupation
    380      -0.3275      1.00000
    381      -0.2973      1.00000
    382      -0.2643      1.00000
    383      -0.2142      1.00000
    384      -0.1463      1.00000
    385      -0.0259      1.00000
    386       2.0649      0.00000
    387       2.2010      0.00000
    388       2.4550      0.00000
    389       2.7132      0.00000
    390       2.7462      0.00000
    391       2.8621      0.00000
 spin component 2
 k-point     1 :       0.2300    0.2700   -0.3750
  band No.  band energies     occupation
    373      -0.3419      1.00000
    374      -0.3085      1.00000
    375      -0.2682      1.00000
    376      -0.2315      1.00000
    377      -0.1857      1.00000
    378      -0.1362      1.00000
    379       2.7010      0.00000
    380       2.7185      0.00000
    381       2.8554      0.00000
    382       2.9233      0.00000
    383       2.9347      0.00000
    384       2.9640      0.00000
```

The mean potential at the atoms differs from the perfect cell's so that +0.015 eV is added to each, and the perfect cell's highest filled level, −0.242 eV, is taken away. The shares are from VASP's projections on the atoms.

| Spin | Band | Level (eV) | Filling | Atoms spanned | Largest shares |
|---|---|---|---|---|---|
| up | 384 | 0.11 | 1.00 | 14.2 | Pt92 16%, Pb94 12%, Pt90 10% |
| up | 385 | 0.23 | 1.00 | 8.9 | C2 20%, Mn86 20%, Pt90 9% |
| up | 386 | 2.32 | 0.00 | 2.2 | Mn85 66%, F9 11%, F47 10% |
| down | 378 | 0.12 | 1.00 | 7.8 | Pt90 27%, C2 17%, F31 13% |
| down | 379 | 2.96 | 0.00 | 3.8 | Pt91 48%, F57 9%, Pt89 7% |

E_defect − E_perfect = −1214.6990 − (−1215.3589) = 0.660 eV.

With the second sampling of k the same atoms gave this.

```
   1 F= -.12146176E+04 E0= -.12146176E+04  d E =-.100959E-22  mag=     7.0002
```

There the difference is −1214.6176 − (−1215.2737) = 0.656 eV. The error bar is √(0.004² + 0.002²), which is rounded to 0.01 eV.

Against the pure elements, with E_F = 0, E_f = 0.660 + (−3.278) − (−9.865) = 7.25 ± 0.01 eV. It becomes 7.25 + (−4.61) − (−3.22) = 5.85 eV when fixed by the rival phases.

##### Its transition levels

Its lowest states cross where E_F = (7.25 − (5.70))/2 = 0.77 eV, from +2 to 0.

#### The C-on-Mn antisite, on site Mn1

##### Charge +1

VASP printed this energy after each step of the relaxation, in eV, and then these last iterations.

```
   1 F= -.11994578E+04 E0= -.11994543E+04  d E =-.692808E-02  mag=     3.9998
   1 F= -.12021305E+04 E0= -.12021251E+04  d E =-.109292E-01  mag=     4.0000
   1 F= -.12020122E+04 E0= -.12020067E+04  d E =-.110721E-01  mag=     2.0000
   1 F= -.12028900E+04 E0= -.12028850E+04  d E =-.101057E-01  mag=     4.0000
   1 F= -.12026458E+04 E0= -.12026404E+04  d E =-.108238E-01  mag=     3.2345
   1 F= -.12030696E+04 E0= -.12030642E+04  d E =-.107824E-01  mag=     4.0000
   1 F= -.12030225E+04 E0= -.12030171E+04  d E =-.108276E-01  mag=     4.0007
   1 F= -.12031211E+04 E0= -.12031157E+04  d E =-.107839E-01  mag=     3.9689
   1 F= -.12031714E+04 E0= -.12031660E+04  d E =-.108002E-01  mag=     3.9999
   1 F= -.12032644E+04 E0= -.12032607E+04  d E =-.749028E-02  mag=     3.6419
   1 F= -.12033659E+04 E0= -.12033659E+04  d E =-.126258E-10  mag=     4.0010
   1 F= -.12037813E+04 E0= -.12037813E+04  d E =-.127311E-11  mag=     2.0008
   1 F= -.12047532E+04 E0= -.12047532E+04  d E =-.114348E-59  mag=     2.0007
   1 F= -.12051320E+04 E0= -.12051320E+04  d E =-.123554E-54  mag=     1.9997
   1 F= -.12055341E+04 E0= -.12055341E+04  d E =-.179356E-32  mag=     1.9999
   1 F= -.12052415E+04 E0= -.12052415E+04  d E =-.134299E-17  mag=     4.0001
   1 F= -.12060571E+04 E0= -.12060571E+04  d E =-.844169E-50  mag=     4.0000
   1 F= -.12062833E+04 E0= -.12062833E+04  d E =-.365590E-22  mag=     1.9969
   1 F= -.12062874E+04 E0= -.12062874E+04  d E =-.302522E-58  mag=     2.0005
   1 F= -.12065103E+04 E0= -.12065103E+04  d E =-.206329E-43  mag=     2.0000
   1 F= -.12065376E+04 E0= -.12065376E+04  d E =-.339538E-37  mag=     2.0000
   1 F= -.12066103E+04 E0= -.12066103E+04  d E =-.567061E-32  mag=     2.0000
   1 F= -.12065909E+04 E0= -.12065909E+04  d E =-.262663E-43  mag=     2.0000
   1 F= -.12066924E+04 E0= -.12066924E+04  d E =-.128156E-28  mag=     2.0000
   1 F= -.12066948E+04 E0= -.12066948E+04  d E =-.478634E-31  mag=     2.0000
   1 F= -.12067321E+04 E0= -.12067321E+04  d E =-.375489E-27  mag=     2.0000
   1 F= -.12067400E+04 E0= -.12067400E+04  d E =-.752860E-30  mag=     2.0000
   1 F= -.12067607E+04 E0= -.12067607E+04  d E =-.878421E-22  mag=     2.0000
   1 F= -.12067671E+04 E0= -.12067671E+04  d E =-.389275E-24  mag=     2.0000
   1 F= -.12067881E+04 E0= -.12067881E+04  d E =-.774277E-23  mag=     2.0000
   1 F= -.12067993E+04 E0= -.12067993E+04  d E =-.152492E-19  mag=     2.0000
   1 F= -.12068141E+04 E0= -.12068141E+04  d E =-.232939E-15  mag=     2.0000

       N       E                     dE             d eps       ncg     rms          rms(c)
...
DAV:   6    -0.120682319139E+04    0.14200E-01   -0.13784E-01  1968   0.931E-01    0.911E-01
DAV:   7    -0.120681760774E+04    0.55836E-02   -0.37488E-02  1800   0.513E-01    0.600E-01
DAV:   8    -0.120681578135E+04    0.18264E-02   -0.16510E-02  1760   0.386E-01    0.270E-01
DAV:   9    -0.120681430580E+04    0.14756E-02   -0.50003E-03  2080   0.241E-01    0.133E-01
DAV:  10    -0.120681415019E+04    0.15561E-03   -0.28744E-03  1560   0.156E-01    0.855E-02
DAV:  11    -0.120681409513E+04    0.55054E-04   -0.60826E-04  1176   0.915E-02
   1 F= -.12068141E+04 E0= -.12068141E+04  d E =-.232939E-15  mag=     2.0000

  free  energy   TOTEN  =     -1206.81409513 eV
  energy  without entropy=    -1206.81409513  energy(sigma->0) =    -1206.81409513
```

It has 1 hole more than the nominal charges would give. It started from the perfect crystal's positions, with the bonds round one or two ions bent to hold the extra charge, slightly shaken. In 32 steps F fell by 7.36 eV, E0 ended at −1206.8141 eV, and the largest force ended at 0.304 eV/Å. The cell's moment is 2.00 μB, against 6.00 without the defect. The relaxation and the second sampling of k took 278 min of wall time on 16 CPU cores.

Its atoms are C 1 to 3, F 4 to 75, Na 76 to 83, Si 84 to 85, Mn 86, Se 87 to 88, Pt 89 to 92 and Pb 93 to 100. These are the relaxed atoms nearest to the defect, and any others that moved far, with the moments that VASP found in their spheres.

| Atom | From the defect (Å) | Offset x, y, z (Å) | Moved (Å) | Moment (μB) |
|---|---|---|---|---|
| C2 (the defect's) | 0.00 | 0.00 0.00 0.00 | 0.68 | 0.00 |
| F27 | 1.32 | −0.20 0.62 −1.15 | 0.83 | 0.00 |
| F34 | 1.32 | 0.61 0.75 0.90 | 0.62 | 0.00 |
| F24 | 1.34 | 0.72 −1.11 −0.21 | 0.08 | 0.00 |
| F9 | 1.36 | −1.21 −0.37 0.48 | 0.61 | 0.00 |
| F47 | 2.96 | 2.39 1.26 −1.22 | 0.68 | −0.14 |
| F68 | 3.09 | 0.04 3.07 −0.32 | 0.73 | −0.11 |
| F50 | 3.32 | −1.66 1.77 2.26 | 0.38 | 0.00 |
| Na83 | 3.35 | 0.61 −3.17 0.88 | 0.22 | 0.00 |
| F49 | 3.43 | 1.21 −1.39 −2.89 | 0.24 | 0.00 |
| F18 | 3.43 | 0.50 −1.93 2.79 | 0.11 | 0.00 |
| Se88 | 3.62 | −0.25 −2.48 −2.62 | 0.16 | 0.00 |
| Pb93 | 3.63 | −1.52 −0.53 3.26 | 0.42 | 0.00 |
| Na81 | 3.72 | 0.16 3.06 2.11 | 0.49 | 0.00 |
| F56 | 3.76 | 2.87 −2.12 1.19 | 0.67 | 0.00 |
| Pb98 | 4.08 | 1.98 3.36 −1.22 | 0.27 | −0.34 |
| F4 | 4.13 | 0.41 1.24 3.92 | 0.34 | −0.01 |
| Na82 | 4.51 | 4.39 0.45 −0.94 | 0.43 | 0.00 |
| F41 | 5.03 | 3.31 −3.75 −0.51 | 0.71 | 0.00 |
| F62 | 5.64 | −0.78 3.65 4.22 | 0.36 | 0.00 |
| F59 | 5.79 | 1.57 5.57 0.09 | 0.42 | −0.03 |
| F43 | 5.89 | 5.25 −2.05 1.68 | 0.50 | 0.00 |
| F65 | 5.92 | 4.92 0.69 −3.22 | 0.47 | 0.00 |
| F21 | 6.66 | 1.41 3.05 5.75 | 0.50 | 0.00 |

VASP's levels round the last filled one were these, in eV.

```
 spin component 1
 k-point     1 :       0.2300    0.2700   -0.3750
  band No.  band energies     occupation
    374      -0.3934      1.00000
    375      -0.3788      1.00000
    376      -0.3475      1.00000
    377      -0.3239      1.00000
    378      -0.2934      1.00000
    379      -0.2525      1.00000
    380       0.8151      0.00000
    381       2.0421      0.00000
    382       2.1915      0.00000
    383       2.6285      0.00000
    384       2.6687      0.00000
    385       2.7868      0.00000
 spin component 2
 k-point     1 :       0.2300    0.2700   -0.3750
  band No.  band energies     occupation
    372      -0.3809      1.00000
    373      -0.3534      1.00000
    374      -0.3336      1.00000
    375      -0.3012      1.00000
    376      -0.2615      1.00000
    377       0.1276      1.00000
    378       2.6075      0.00000
    379       2.6498      0.00000
    380       2.7712      0.00000
    381       2.8512      0.00000
    382       2.8780      0.00000
    383       3.0245      0.00000
```

The mean potential at the atoms differs from the perfect cell's so that +0.140 eV is added to each, and the perfect cell's highest filled level, −0.242 eV, is taken away. The shares are from VASP's projections on the atoms.

| Spin | Band | Level (eV) | Filling | Atoms spanned | Largest shares |
|---|---|---|---|---|---|
| up | 379 | 0.13 | 1.00 | 6.4 | Pt90 29%, Pt91 23%, F26 7% |
| up | 380 | 1.20 | 0.00 | 4.9 | Pb98 40%, F47 13%, F68 11% |
| down | 376 | 0.12 | 1.00 | 6.5 | Pt90 27%, Pt91 25%, F26 8% |
| down | 377 | 0.51 | 1.00 | 6.6 | Pb98 33%, F47 10%, F68 9% |
| down | 378 | 2.99 | 0.00 | 4.7 | Pt89 41%, Pt92 16%, F21 7% |

VASP's potentials at the atoms were these, in eV.

```
       1 -61.9608       2 -62.5256       3 -61.8285       4 -82.7388       5 -82.5661
       6 -82.7275       7 -82.7014       8 -84.9002       9 -85.5377      10 -84.8237
      11 -82.6007      12 -82.6697      13 -82.6747      14 -82.5694      15 -83.7099
      16 -82.6897      17 -81.5878      18 -81.1399      19 -81.2508      20 -82.4006
      21 -82.7394      22 -83.0608      23 -82.4012      24 -85.5253      25 -82.1471
      26 -81.8765      27 -85.4327      28 -82.4095      29 -82.0437      30 -82.0436
      31 -82.2529      32 -82.4211      33 -84.7826      34 -85.3964      35 -84.9347
      36 -82.6413      37 -82.8489      38 -82.2040      39 -83.0601      40 -82.7200
      41 -81.8518      42 -82.7964      43 -82.3965      44 -84.7593      45 -82.5383
      46 -84.7144      47 -81.1845      48 -82.8671      49 -82.6091      50 -82.9839
      51 -83.8843      52 -82.7200      53 -81.1990      54 -81.2304      55 -81.5181
      56 -82.3357      57 -82.7749      58 -82.7432      59 -82.3508      60 -82.1610
      61 -82.1932      62 -81.9045      63 -82.3249      64 -82.7183      65 -82.0567
      66 -81.7914      67 -82.2301      68 -81.2896      69 -84.9111      70 -82.1418
      71 -84.7502      72 -82.7180      73 -82.3008      74 -82.0363      75 -82.7048
      76 -51.1726      77 -50.5518      78 -50.7825      79 -50.5872      80 -50.8135
      81 -50.6927      82 -50.2958      83 -51.0237      84 -91.5621      85 -91.3260
      86 -81.4661      87 -65.0897      88 -65.2770      89 -80.0480      90 -80.0287
      91 -79.9880      92 -80.1249      93-101.6937      94-101.0652      95-101.5715
      96-101.4927      97-101.2627      98-101.1997      99-101.3461     100-101.2791
```

The point-charge model gives +0.195 eV for the images. Beyond 5.07 Å the 62 far atoms' potentials differ from the model's by +0.089 V, with a scatter of 0.103 V. So E_corr = 0.195 − (+1)(0.089) = +0.106 eV.

E_defect − E_perfect = −1206.8141 − (−1215.3589) = 8.545 eV.

With the second sampling of k the same atoms gave this.

```
   1 F= -.12067326E+04 E0= -.12067326E+04  d E =-.264578E-11  mag=     2.0000
```

There the difference is −1206.7326 − (−1215.2737) = 8.541 eV. The error bar is √(0.004² + 0.103² + 0.047²), which is rounded to 0.12 eV.

Against the pure elements, with E_F = 0, E_f = 8.545 + (0.106) + (−12.609) − (−9.865) + (+1)(−0.234) = 5.67 ± 0.12 eV. It becomes 5.67 + (−7.56) − (−3.22) = 1.33 eV when fixed by the rival phases.

##### Charge 0

VASP printed this energy after each step of the relaxation, in eV, and then these last iterations.

```
   1 F= -.12060558E+04 E0= -.12060558E+04  d E =-.785704E-15  mag=     3.0000
   1 F= -.12062300E+04 E0= -.12062300E+04  d E =-.120623E+04  mag=     3.0000
   2 F= -.12063139E+04 E0= -.12063139E+04  d E =-.120631E+04  mag=     3.0000
   3 F= -.12063533E+04 E0= -.12063533E+04  d E =-.120635E+04  mag=     3.0000
   4 F= -.12064014E+04 E0= -.12064014E+04  d E =-.120640E+04  mag=     3.0000
   5 F= -.12064199E+04 E0= -.12064199E+04  d E =-.120642E+04  mag=     3.0000
   6 F= -.12064363E+04 E0= -.12064363E+04  d E =-.120644E+04  mag=     3.0000
   7 F= -.12064505E+04 E0= -.12064505E+04  d E =-.120645E+04  mag=     3.0000
   8 F= -.12064601E+04 E0= -.12064601E+04  d E =-.120646E+04  mag=     3.0000
   9 F= -.12064682E+04 E0= -.12064682E+04  d E =-.120647E+04  mag=     3.0000
  10 F= -.12064735E+04 E0= -.12064735E+04  d E =-.120647E+04  mag=     3.0000
  11 F= -.12064773E+04 E0= -.12064773E+04  d E =-.120648E+04  mag=     3.0000
  12 F= -.12064790E+04 E0= -.12064790E+04  d E =-.120648E+04  mag=     3.0000
  13 F= -.12064813E+04 E0= -.12064813E+04  d E =-.120648E+04  mag=     3.0000
  14 F= -.12064832E+04 E0= -.12064832E+04  d E =-.120648E+04  mag=     3.0000
  15 F= -.12064842E+04 E0= -.12064842E+04  d E =-.120648E+04  mag=     3.0000
  16 F= -.12064845E+04 E0= -.12064845E+04  d E =-.120648E+04  mag=     3.0000
  17 F= -.12064862E+04 E0= -.12064862E+04  d E =-.120649E+04  mag=     3.0000
  18 F= -.12064866E+04 E0= -.12064866E+04  d E =-.120649E+04  mag=     3.0000
  19 F= -.12064878E+04 E0= -.12064878E+04  d E =-.120649E+04  mag=     3.0000
   1 F= -.12064876E+04 E0= -.12064876E+04  d E =-.289440E-50  mag=     3.0000

       N       E                     dE             d eps       ncg     rms          rms(c)
...
DAV:   5    -0.120649418439E+04   -0.85518E-02   -0.11966E-01  1744   0.764E-01    0.589E-01
DAV:   6    -0.120649019919E+04    0.39852E-02   -0.18270E-02  1920   0.354E-01    0.297E-01
DAV:   7    -0.120648946076E+04    0.73843E-03   -0.28668E-03  1848   0.135E-01    0.208E-01
DAV:   8    -0.120648834415E+04    0.11166E-02   -0.12700E-03  1448   0.162E-01    0.985E-02
DAV:   9    -0.120648774353E+04    0.60062E-03   -0.15194E-03  1592   0.164E-01    0.612E-02
DAV:  10    -0.120648757519E+04    0.16834E-03   -0.14234E-03  1568   0.146E-01
   1 F= -.12064876E+04 E0= -.12064876E+04  d E =-.289440E-50  mag=     3.0000

  free  energy   TOTEN  =     -1206.48757519 eV
  energy  without entropy=    -1206.48757519  energy(sigma->0) =    -1206.48757519
```

At this charge every ion could keep its nominal one. It started from PET-MAD's structure, slightly shaken. In 21 steps F fell by 0.43 eV, E0 ended at −1206.4876 eV, and the largest force ended at 0.120 eV/Å. The cell's moment is 3.00 μB, against 6.00 without the defect. The relaxation and the second sampling of k took 66 min of wall time on 16 CPU cores.

Its atoms are C 1 to 3, F 4 to 75, Na 76 to 83, Si 84 to 85, Mn 86, Se 87 to 88, Pt 89 to 92 and Pb 93 to 100. These are the relaxed atoms nearest to the defect, and any others that moved far, with the moments that VASP found in their spheres.

| Atom | From the defect (Å) | Offset x, y, z (Å) | Moved (Å) | Moment (μB) |
|---|---|---|---|---|
| C2 (the defect's) | 0.00 | 0.00 0.00 0.00 | 0.82 | 0.00 |
| F34 | 1.32 | 0.82 0.76 0.70 | 0.83 | 0.00 |
| F27 | 1.33 | −0.30 0.49 −1.19 | 0.76 | 0.00 |
| F24 | 1.34 | 0.56 −1.20 −0.16 | 0.26 | 0.00 |
| F9 | 1.35 | −1.17 −0.16 0.66 | 0.62 | 0.00 |
| F68 | 2.96 | −0.06 2.94 −0.32 | 0.43 | 0.00 |
| F47 | 3.13 | 2.16 1.29 −1.86 | 1.06 | 0.00 |
| Na83 | 3.41 | 0.56 −3.21 1.00 | 0.36 | 0.00 |
| F18 | 3.41 | 0.62 −1.82 2.81 | 0.10 | 0.00 |
| F50 | 3.42 | −1.67 1.82 2.35 | 0.43 | 0.00 |
| F49 | 3.48 | 1.40 −1.56 −2.78 | 0.25 | 0.00 |
| Se88 | 3.59 | −0.14 −2.51 −2.57 | 0.21 | 0.00 |
| F30 | 3.60 | −3.10 −1.76 −0.48 | 0.17 | 0.00 |
| F56 | 3.68 | 2.67 −2.34 0.93 | 0.24 | 0.00 |
| Pb93 | 3.68 | −1.41 −0.43 3.37 | 0.54 | 0.00 |
| Na81 | 3.71 | 0.14 3.12 2.01 | 0.57 | 0.00 |
| F29 | 4.00 | −2.85 0.34 −2.79 | 0.33 | 0.00 |
| Pb96 | 4.03 | 0.71 1.13 −3.80 | 0.63 | 0.00 |
| F4 | 4.16 | 0.58 1.42 3.87 | 0.37 | 0.00 |
| Na82 | 4.36 | 4.18 0.70 −1.00 | 0.39 | 0.00 |
| F57 | 4.48 | −1.40 2.54 −3.41 | 0.42 | 0.00 |
| F55 | 4.76 | 1.04 3.26 −3.30 | 0.41 | 0.00 |
| F42 | 5.31 | −3.77 2.82 −2.44 | 0.35 | 0.00 |
| F41 | 5.32 | 3.70 −3.74 −0.78 | 0.40 | 0.00 |

VASP's levels round the last filled one were these, in eV.

```
 spin component 1
 k-point     1 :       0.2300    0.2700   -0.3750
  band No.  band energies     occupation
    375      -0.3434      1.00000
    376      -0.3224      1.00000
    377      -0.2918      1.00000
    378      -0.2581      1.00000
    379      -0.2147      1.00000
    380       0.0496      1.00000
    381       1.9974      0.00000
    382       2.1408      0.00000
    383       2.7099      0.00000
    384       2.7519      0.00000
    385       2.8469      0.00000
    386       2.9468      0.00000
 spin component 2
 k-point     1 :       0.2300    0.2700   -0.3750
  band No.  band energies     occupation
    372      -0.3436      1.00000
    373      -0.3232      1.00000
    374      -0.2934      1.00000
    375      -0.2591      1.00000
    376      -0.2162      1.00000
    377       0.0488      1.00000
    378       2.7046      0.00000
    379       2.7451      0.00000
    380       2.8381      0.00000
    381       2.9355      0.00000
    382       2.9562      0.00000
    383       3.0709      0.00000
```

The mean potential at the atoms differs from the perfect cell's so that +0.105 eV is added to each, and the perfect cell's highest filled level, −0.242 eV, is taken away. The shares are from VASP's projections on the atoms.

| Spin | Band | Level (eV) | Filling | Atoms spanned | Largest shares |
|---|---|---|---|---|---|
| up | 379 | 0.13 | 1.00 | 5.2 | Pt90 41%, F74 9%, Pt91 8% |
| up | 380 | 0.40 | 1.00 | 7.8 | Pb98 25%, F68 15%, Pt90 13% |
| up | 381 | 2.34 | 0.00 | 2.2 | Mn86 66%, F45 12%, F11 9% |
| down | 376 | 0.13 | 1.00 | 5.1 | Pt90 41%, F74 9%, Pt91 9% |
| down | 377 | 0.40 | 1.00 | 7.8 | Pb98 25%, F68 15%, Pt90 13% |
| down | 378 | 3.05 | 0.00 | 7.4 | Pt89 22%, Pt92 20%, Pt91 19% |

E_defect − E_perfect = −1206.4876 − (−1215.3589) = 8.871 eV.

With the second sampling of k the same atoms gave this.

```
   1 F= -.12064049E+04 E0= -.12064049E+04  d E =-.741420E-52  mag=     2.9999
```

There the difference is −1206.4049 − (−1215.2737) = 8.869 eV. The error bar is √(0.003² + 0.002²), which is rounded to 0.01 eV.

Against the pure elements, with E_F = 0, E_f = 8.871 + (−12.609) − (−9.865) = 6.13 ± 0.01 eV. It becomes 6.13 + (−7.56) − (−3.22) = 1.79 eV when fixed by the rival phases.

##### Charge −1

VASP printed this energy after each step of the relaxation, in eV, and then these last iterations.

```
   1 F= -.11980039E+04 E0= -.11980039E+04  d E =-.400259E-53  mag=     4.0000
   1 F= -.11990663E+04 E0= -.11990663E+04  d E =-.119907E+04  mag=     3.9994
   2 F= -.11996636E+04 E0= -.11996594E+04  d E =-.119966E+04  mag=     4.0000
   3 F= -.12004102E+04 E0= -.12004102E+04  d E =-.120041E+04  mag=     4.0012
   4 F= -.12015080E+04 E0= -.12015080E+04  d E =-.120151E+04  mag=     3.9479
   5 F= -.12015490E+04 E0= -.12015490E+04  d E =-.120155E+04  mag=     4.0132
   6 F= -.12022108E+04 E0= -.12022108E+04  d E =-.120221E+04  mag=     3.9999
   7 F= -.12020126E+04 E0= -.12020126E+04  d E =-.120201E+04  mag=     3.9999
   8 F= -.12025869E+04 E0= -.12025869E+04  d E =-.120259E+04  mag=     4.0002
   9 F= -.12029555E+04 E0= -.12029555E+04  d E =-.120296E+04  mag=     4.0000
  10 F= -.12031260E+04 E0= -.12031260E+04  d E =-.120313E+04  mag=     4.0001
  11 F= -.12035997E+04 E0= -.12035997E+04  d E =-.120360E+04  mag=     3.9999
  12 F= -.12040919E+04 E0= -.12040919E+04  d E =-.120409E+04  mag=     3.9999
  13 F= -.12043594E+04 E0= -.12043594E+04  d E =-.120436E+04  mag=     3.9999
  14 F= -.12041486E+04 E0= -.12041486E+04  d E =-.120415E+04  mag=     4.0000
  15 F= -.12047178E+04 E0= -.12047178E+04  d E =-.120472E+04  mag=     4.0000
  16 F= -.12046334E+04 E0= -.12046334E+04  d E =-.120463E+04  mag=     4.0000
  17 F= -.12048721E+04 E0= -.12048721E+04  d E =-.120487E+04  mag=     4.0000
  18 F= -.12049099E+04 E0= -.12049099E+04  d E =-.120491E+04  mag=     3.9999
  19 F= -.12049762E+04 E0= -.12049762E+04  d E =-.120498E+04  mag=     4.0001
  20 F= -.12049911E+04 E0= -.12049911E+04  d E =-.120499E+04  mag=     4.0000
  21 F= -.12050168E+04 E0= -.12050168E+04  d E =-.120502E+04  mag=     4.0000
  22 F= -.12050359E+04 E0= -.12050359E+04  d E =-.120504E+04  mag=     4.0000
  23 F= -.12050712E+04 E0= -.12050712E+04  d E =-.120507E+04  mag=     4.0000
  24 F= -.12051134E+04 E0= -.12051134E+04  d E =-.120511E+04  mag=     4.0000
  25 F= -.12051471E+04 E0= -.12051471E+04  d E =-.120515E+04  mag=     4.0000
  26 F= -.12051319E+04 E0= -.12051319E+04  d E =-.120513E+04  mag=     4.0000
  27 F= -.12051884E+04 E0= -.12051884E+04  d E =-.120519E+04  mag=     4.0000
  28 F= -.12051962E+04 E0= -.12051962E+04  d E =-.120520E+04  mag=     4.0000
  29 F= -.12052084E+04 E0= -.12052084E+04  d E =-.120521E+04  mag=     4.0000
  30 F= -.12052148E+04 E0= -.12052148E+04  d E =-.120521E+04  mag=     4.0000
  31 F= -.12052200E+04 E0= -.12052200E+04  d E =-.120522E+04  mag=     4.0000
  32 F= -.12052199E+04 E0= -.12052199E+04  d E =-.120522E+04  mag=     4.0000
  33 F= -.12052254E+04 E0= -.12052254E+04  d E =-.120523E+04  mag=     4.0000
  34 F= -.12052250E+04 E0= -.12052250E+04  d E =-.120522E+04  mag=     4.0000
  35 F= -.12052278E+04 E0= -.12052278E+04  d E =-.120523E+04  mag=     4.0000
  36 F= -.12052291E+04 E0= -.12052291E+04  d E =-.120523E+04  mag=     4.0000
  37 F= -.12052312E+04 E0= -.12052312E+04  d E =-.120523E+04  mag=     4.0000
  38 F= -.12052299E+04 E0= -.12052299E+04  d E =-.120523E+04  mag=     4.0000
  39 F= -.12052332E+04 E0= -.12052332E+04  d E =-.120523E+04  mag=     4.0000
  40 F= -.12052345E+04 E0= -.12052345E+04  d E =-.120523E+04  mag=     4.0000
  41 F= -.12052367E+04 E0= -.12052367E+04  d E =-.120524E+04  mag=     4.0000
   1 F= -.12052368E+04 E0= -.12052368E+04  d E =-.126100E-26  mag=     4.0000

       N       E                     dE             d eps       ncg     rms          rms(c)
...
DAV:   5    -0.120524228977E+04   -0.92292E-02   -0.11024E-01  1736   0.714E-01    0.526E-01
DAV:   6    -0.120524035234E+04    0.19374E-02   -0.87742E-03  2048   0.222E-01    0.372E-01
DAV:   7    -0.120523841192E+04    0.19404E-02   -0.64209E-03  1712   0.234E-01    0.176E-01
DAV:   8    -0.120523768019E+04    0.73173E-03   -0.16876E-03  1728   0.147E-01    0.104E-01
DAV:   9    -0.120523693996E+04    0.74022E-03   -0.10141E-03  1376   0.185E-01    0.533E-02
DAV:  10    -0.120523675233E+04    0.18763E-03   -0.14753E-03  1640   0.143E-01
   1 F= -.12052368E+04 E0= -.12052368E+04  d E =-.126100E-26  mag=     4.0000

  free  energy   TOTEN  =     -1205.23675233 eV
  energy  without entropy=    -1205.23675233  energy(sigma->0) =    -1205.23675233
```

It has 1 electron more than the nominal charges would give. It started from the perfect crystal's positions, with the bonds round one or two ions bent to hold the extra charge, slightly shaken. In 43 steps F fell by 7.23 eV, E0 ended at −1205.2368 eV, and the largest force ended at 0.069 eV/Å. The cell's moment is 4.00 μB, against 6.00 without the defect. The relaxation and the second sampling of k took 144 min of wall time on 16 CPU cores.

Its atoms are C 1 to 3, F 4 to 75, Na 76 to 83, Si 84 to 85, Mn 86, Se 87 to 88, Pt 89 to 92 and Pb 93 to 100. These are the relaxed atoms nearest to the defect, and any others that moved far, with the moments that VASP found in their spheres.

| Atom | From the defect (Å) | Offset x, y, z (Å) | Moved (Å) | Moment (μB) |
|---|---|---|---|---|
| C2 (the defect's) | 0.00 | 0.00 0.00 0.00 | 0.82 | 0.00 |
| F34 | 1.31 | 0.74 0.81 0.73 | 0.76 | 0.00 |
| F27 | 1.33 | −0.35 0.49 −1.18 | 0.80 | 0.00 |
| F24 | 1.33 | 0.67 −1.14 −0.18 | 0.16 | 0.00 |
| F9 | 1.35 | −1.15 −0.27 0.65 | 0.73 | 0.00 |
| F68 | 2.97 | −0.07 2.93 −0.42 | 0.43 | 0.00 |
| F47 | 3.12 | 2.13 1.29 −1.89 | 1.06 | 0.00 |
| F18 | 3.33 | 0.58 −1.77 2.76 | 0.06 | 0.00 |
| F50 | 3.38 | −1.68 1.84 2.29 | 0.42 | 0.00 |
| Na83 | 3.38 | 0.52 −3.20 0.96 | 0.36 | 0.00 |
| F49 | 3.48 | 1.39 −1.51 −2.82 | 0.21 | 0.00 |
| Se88 | 3.59 | −0.15 −2.49 −2.58 | 0.19 | 0.00 |
| F30 | 3.63 | −3.16 −1.71 −0.49 | 0.17 | 0.00 |
| Na81 | 3.66 | 0.15 3.08 1.97 | 0.55 | 0.00 |
| Pb93 | 3.67 | −1.47 −0.42 3.34 | 0.53 | 0.00 |
| F74 | 3.92 | 3.46 1.10 1.48 | 0.35 | 0.00 |
| Pb96 | 4.03 | 0.66 1.13 −3.81 | 0.62 | 0.00 |
| F4 | 4.10 | 0.50 1.40 3.82 | 0.38 | 0.00 |
| Na82 | 4.36 | 4.19 0.66 −0.99 | 0.35 | 0.00 |
| F55 | 4.83 | 1.08 3.27 −3.38 | 0.44 | 0.00 |
| F41 | 5.34 | 3.69 −3.77 −0.84 | 0.38 | 0.00 |
| F67 | 5.48 | 1.19 −4.88 2.20 | 0.34 | 0.00 |
| F62 | 5.67 | −0.58 3.85 4.12 | 0.33 | 0.00 |
| Pt89 | 5.88 | −0.19 2.39 5.37 | 0.36 | 0.00 |
| Mn86 | 7.46 | −7.42 0.68 −0.23 | 0.07 | 3.80 |

VASP's levels round the last filled one were these, in eV.

```
 spin component 1
 k-point     1 :       0.2300    0.2700   -0.3750
  band No.  band energies     occupation
    376      -0.3305      1.00000
    377      -0.2837      1.00000
    378      -0.2428      1.00000
    379      -0.1864      1.00000
    380       0.0013      1.00000
    381       0.6761      1.00000
    382       2.6382      0.00000
    383       2.6991      0.00000
    384       2.8001      0.00000
    385       2.8836      0.00000
    386       2.9150      0.00000
    387       2.9804      0.00000
 spin component 2
 k-point     1 :       0.2300    0.2700   -0.3750
  band No.  band energies     occupation
    372      -0.3545      1.00000
    373      -0.3328      1.00000
    374      -0.2896      1.00000
    375      -0.2483      1.00000
    376      -0.1920      1.00000
    377      -0.0005      1.00000
    378       2.6389      0.00000
    379       2.7020      0.00000
    380       2.8667      0.00000
    381       2.8971      0.00000
    382       2.9329      0.00000
    383       3.0497      0.00000
```

The mean potential at the atoms differs from the perfect cell's so that +0.049 eV is added to each, and the perfect cell's highest filled level, −0.242 eV, is taken away. The shares are from VASP's projections on the atoms.

| Spin | Band | Level (eV) | Filling | Atoms spanned | Largest shares |
|---|---|---|---|---|---|
| up | 379 | 0.11 | 1.00 | 7.1 | Pt90 34%, F74 9%, Pt91 6% |
| up | 380 | 0.29 | 1.00 | 8.2 | Pb98 24%, Pt90 16%, F68 14% |
| up | 381 | 0.97 | 1.00 | 2.8 | Mn86 56%, F45 17%, F11 11% |
| up | 382 | 2.93 | 0.00 | 4.6 | Pt89 41%, Pt92 18%, F21 7% |
| down | 377 | 0.29 | 1.00 | 8.1 | Pb98 24%, Pt90 16%, F68 14% |
| down | 378 | 2.93 | 0.00 | 4.5 | Pt89 41%, Pt92 18%, F21 8% |

The extra carrier sits on Mn86, 7.5 Å away, so this state is a polaron at a distance from the defect, and a nearer ion might bind it more strongly.

VASP's potentials at the atoms were these, in eV.

```
       1 -62.1587       2 -62.8330       3 -61.9507       4 -82.7102       5 -82.4994
       6 -82.5205       7 -82.7922       8 -85.1275       9 -85.8734      10 -84.9828
      11 -81.2762      12 -82.7545      13 -82.3490      14 -82.6399      15 -83.5998
      16 -82.5945      17 -81.4499      18 -81.3096      19 -81.1227      20 -82.6455
      21 -82.7813      22 -83.3658      23 -82.6140      24 -85.7919      25 -82.3033
      26 -81.9609      27 -85.7405      28 -82.3244      29 -82.0324      30 -82.2161
      31 -82.2727      32 -81.8882      33 -84.8809      34 -85.6878      35 -85.1330
      36 -82.4345      37 -82.8340      38 -82.2428      39 -83.1533      40 -82.4303
      41 -81.9467      42 -82.7128      43 -82.4695      44 -84.9065      45 -80.9590
      46 -84.8379      47 -80.8199      48 -82.5406      49 -82.6621      50 -83.1126
      51 -83.9962      52 -82.7428      53 -81.1773      54 -81.3330      55 -81.0704
      56 -82.3366      57 -82.7587      58 -82.6401      59 -82.1155      60 -81.4079
      61 -81.9648      62 -81.9401      63 -81.6903      64 -82.3497      65 -82.0839
      66 -81.7211      67 -82.2836      68 -80.3291      69 -85.0663      70 -81.5827
      71 -84.8085      72 -82.6994      73 -82.2632      74 -81.8920      75 -82.5971
      76 -51.2453      77 -50.6041      78 -50.6788      79 -50.5244      80 -50.7466
      81 -50.6657      82 -50.5155      83 -51.0668      84 -91.7192      85 -91.2723
      86 -79.0433      87 -64.9779      88 -65.3437      89 -80.0715      90 -79.9130
      91 -79.9358      92 -80.1387      93-101.8420      94-100.7999      95-101.7341
      96-101.1944      97-101.0435      98-100.5509      99-101.4909     100-101.0892
```

Mn86, 7.5 Å away, lies 2.5 V from the far atoms' median, and its moment has gone from 2.92 to 3.80 μB, so it holds a carrier. So the alignment leaves out F11, F32, F45, F60, F63, F70 and Mn86. F68, 3.0 Å away, lies 1.8 V from the far atoms' median. So the alignment leaves out F41. F45, 5.9 Å away, lies 1.5 V from the far atoms' median. So the alignment leaves out Pb97.

The point-charge model gives +0.195 eV for the images. Beyond 5.07 Å the 53 remaining far atoms' potentials differ from the model's by −0.041 V, with a scatter of 0.219 V. So E_corr = 0.195 − (−1)(−0.041) = +0.154 eV.

E_defect − E_perfect = −1205.2368 − (−1215.3589) = 10.122 eV.

With the second sampling of k the same atoms gave this.

```
   1 F= -.12051539E+04 E0= -.12051539E+04  d E =-.193313E-34  mag=     4.0000
```

There the difference is −1205.1539 − (−1215.2737) = 10.120 eV. The error bar is √(0.002² + 0.219² + 0.002²), which is rounded to 0.22 eV.

Against the pure elements, with E_F = 0, E_f = 10.122 + (0.154) + (−12.609) − (−9.865) + (−1)(−0.234) = 7.77 ± 0.22 eV. It becomes 7.77 + (−7.56) − (−3.22) = 3.42 eV when fixed by the rival phases.

##### Its transition levels

Its lowest states cross where E_F = (6.13 − (5.67))/1 = 0.45 eV, from +1 to 0 and E_F = (7.77 − (6.13))/1 = 1.64 eV, from 0 to −1.

#### The C-on-Si antisite, on site Si1

##### Charge +1

VASP printed this energy after each step of the relaxation, in eV, and then these last iterations.

```
   1 F= -.12017265E+04 E0= -.12017224E+04  d E =-.826145E-02  mag=     5.0013
   1 F= -.12028978E+04 E0= -.12028929E+04  d E =-.980353E-02  mag=     7.0000
   1 F= -.12033523E+04 E0= -.12033475E+04  d E =-.943439E-02  mag=     7.0000
   1 F= -.12034175E+04 E0= -.12034135E+04  d E =-.801242E-02  mag=     7.0000
   1 F= -.12035029E+04 E0= -.12034988E+04  d E =-.819383E-02  mag=     6.9981
   1 F= -.12035366E+04 E0= -.12035323E+04  d E =-.874148E-02  mag=     6.9974
   1 F= -.12035695E+04 E0= -.12035654E+04  d E =-.813370E-02  mag=     6.9999
   1 F= -.12035933E+04 E0= -.12035896E+04  d E =-.726721E-02  mag=     6.9998
   1 F= -.12036462E+04 E0= -.12036433E+04  d E =-.570357E-02  mag=     7.0001
   1 F= -.12037320E+04 E0= -.12037311E+04  d E =-.191396E-02  mag=     7.0000
   1 F= -.12038126E+04 E0= -.12038123E+04  d E =-.636257E-03  mag=     7.0000
   1 F= -.12038126E+04 E0= -.12038123E+04  d E =-.612316E-03  mag=     6.9995
   1 F= -.12038569E+04 E0= -.12038568E+04  d E =-.120386E+04  mag=     7.0028
   2 F= -.12039571E+04 E0= -.12039571E+04  d E =-.120396E+04  mag=     6.9988
   3 F= -.12041122E+04 E0= -.12041122E+04  d E =-.120411E+04  mag=     7.0033
   4 F= -.12042132E+04 E0= -.12042132E+04  d E =-.120421E+04  mag=     6.9986
   5 F= -.12044450E+04 E0= -.12044450E+04  d E =-.120445E+04  mag=     6.9993
   6 F= -.12045784E+04 E0= -.12045782E+04  d E =-.120458E+04  mag=     6.9995
   7 F= -.12049760E+04 E0= -.12049754E+04  d E =-.120498E+04  mag=     7.0013
   8 F= -.12055361E+04 E0= -.12055356E+04  d E =-.120554E+04  mag=     7.0002
   9 F= -.12058945E+04 E0= -.12058945E+04  d E =-.120589E+04  mag=     6.9996
  10 F= -.12061245E+04 E0= -.12061245E+04  d E =-.120612E+04  mag=     7.0003
  11 F= -.12062465E+04 E0= -.12062465E+04  d E =-.120625E+04  mag=     7.0000
  12 F= -.12063298E+04 E0= -.12063298E+04  d E =-.120633E+04  mag=     6.9998
  13 F= -.12063906E+04 E0= -.12063906E+04  d E =-.120639E+04  mag=     7.0000
  14 F= -.12064392E+04 E0= -.12064392E+04  d E =-.120644E+04  mag=     6.9996
  15 F= -.12064738E+04 E0= -.12064738E+04  d E =-.120647E+04  mag=     7.0000
  16 F= -.12065090E+04 E0= -.12065090E+04  d E =-.120651E+04  mag=     6.9999
  17 F= -.12065388E+04 E0= -.12065388E+04  d E =-.120654E+04  mag=     6.9999
  18 F= -.12065696E+04 E0= -.12065696E+04  d E =-.120657E+04  mag=     7.0000
  19 F= -.12066009E+04 E0= -.12066009E+04  d E =-.120660E+04  mag=     7.0001
  20 F= -.12066452E+04 E0= -.12066452E+04  d E =-.120665E+04  mag=     7.0000
  21 F= -.12066825E+04 E0= -.12066825E+04  d E =-.120668E+04  mag=     6.9999
  22 F= -.12067402E+04 E0= -.12067402E+04  d E =-.120674E+04  mag=     7.0000
  23 F= -.12068104E+04 E0= -.12068104E+04  d E =-.120681E+04  mag=     7.0000
  24 F= -.12068624E+04 E0= -.12068624E+04  d E =-.120686E+04  mag=     7.0001
  25 F= -.12069119E+04 E0= -.12069119E+04  d E =-.120691E+04  mag=     6.9999
  26 F= -.12069324E+04 E0= -.12069324E+04  d E =-.120693E+04  mag=     7.0000
  27 F= -.12069536E+04 E0= -.12069536E+04  d E =-.120695E+04  mag=     7.0000
  28 F= -.12069684E+04 E0= -.12069684E+04  d E =-.120697E+04  mag=     7.0000
  29 F= -.12069799E+04 E0= -.12069799E+04  d E =-.120698E+04  mag=     7.0000
  30 F= -.12069864E+04 E0= -.12069864E+04  d E =-.120699E+04  mag=     7.0000
  31 F= -.12069899E+04 E0= -.12069899E+04  d E =-.120699E+04  mag=     7.0000
  32 F= -.12069914E+04 E0= -.12069914E+04  d E =-.120699E+04  mag=     7.0000
  33 F= -.12069924E+04 E0= -.12069924E+04  d E =-.120699E+04  mag=     7.0000
   1 F= -.12069954E+04 E0= -.12069954E+04  d E =-.193115E-48  mag=     7.0000
   1 F= -.12069909E+04 E0= -.12069909E+04  d E =-.456350E-24  mag=     7.0000
   1 F= -.12069997E+04 E0= -.12069997E+04  d E =-.745260E-30  mag=     7.0000
   1 F= -.12069978E+04 E0= -.12069978E+04  d E =-.647869E-37  mag=     7.0000

       N       E                     dE             d eps       ncg     rms          rms(c)
...
DAV:  11    -0.120700036920E+04    0.23588E-02   -0.28496E-02  1928   0.545E-01    0.290E-01
DAV:  12    -0.120700044811E+04   -0.78913E-04   -0.57029E-03  2096   0.178E-01    0.298E-01
DAV:  13    -0.120699867357E+04    0.17745E-02   -0.21040E-03  1616   0.233E-01    0.190E-01
DAV:  14    -0.120699775464E+04    0.91893E-03   -0.76641E-03  2328   0.381E-01    0.103E-01
DAV:  15    -0.120699778075E+04   -0.26106E-04   -0.25427E-03  1640   0.147E-01    0.101E-01
DAV:  16    -0.120699775873E+04    0.22014E-04   -0.64748E-04  1200   0.713E-02
   1 F= -.12069978E+04 E0= -.12069978E+04  d E =-.647869E-37  mag=     7.0000

  free  energy   TOTEN  =     -1206.99775873 eV
  energy  without entropy=    -1206.99775873  energy(sigma->0) =    -1206.99775873
```

It has 1 hole more than the nominal charges would give. It started from the perfect crystal's positions, with the bonds round one or two ions bent to hold the extra charge, slightly shaken. In 49 steps F fell by 5.27 eV, E0 ended at −1206.9978 eV, and the largest force ended at 0.163 eV/Å. The cell's moment is 7.00 μB, against 6.00 without the defect. The last 38 of those steps, a run of their own, and the second sampling of k took 128 min of wall time on 16 CPU cores.

Its atoms are C 1 to 3, F 4 to 75, Na 76 to 83, Si 84, Mn 85 to 86, Se 87 to 88, Pt 89 to 92 and Pb 93 to 100. These are the relaxed atoms nearest to the defect, and any others that moved far, with the moments that VASP found in their spheres.

| Atom | From the defect (Å) | Offset x, y, z (Å) | Moved (Å) | Moment (μB) |
|---|---|---|---|---|
| C2 (the defect's) | 0.00 | 0.00 0.00 0.00 | 1.45 | 0.00 |
| F30 | 1.33 | 0.12 0.80 −1.05 | 1.27 | 0.00 |
| F20 | 1.33 | −0.79 0.59 0.89 | 1.40 | 0.00 |
| F23 | 1.33 | 1.20 −0.24 0.53 | 1.00 | 0.00 |
| F5 | 1.34 | −0.54 −1.17 −0.38 | 0.78 | 0.00 |
| F37 | 2.94 | 1.88 −1.17 −1.94 | 0.17 | 0.00 |
| F25 | 3.14 | −0.71 −1.79 2.47 | 0.72 | 0.17 |
| Na78 | 3.17 | −0.19 3.17 0.00 | 0.38 | 0.00 |
| F9 | 3.29 | 1.73 2.59 1.04 | 0.21 | 0.00 |
| F7 | 3.32 | 1.20 0.08 3.10 | 0.94 | 0.07 |
| F16 | 3.49 | −3.27 −1.13 −0.44 | 0.25 | 0.00 |
| F13 | 3.50 | −2.67 1.04 −2.01 | 0.21 | 0.00 |
| F33 | 3.61 | −0.66 −1.48 −3.22 | 0.64 | 0.00 |
| Pb94 | 3.66 | 1.81 −3.14 −0.50 | 0.09 | 0.00 |
| F71 | 4.03 | 0.11 0.40 −4.01 | 0.55 | 0.00 |
| Pb95 | 4.17 | −0.75 −0.37 4.08 | 0.90 | 0.29 |
| F54 | 4.22 | −2.53 0.49 3.34 | 1.18 | 0.13 |
| F38 | 4.24 | −0.78 3.45 2.34 | 0.34 | 0.00 |
| C3 | 4.35 | −0.06 −0.91 −4.26 | 0.65 | 0.00 |
| F39 | 4.44 | 2.83 0.75 −3.34 | 0.40 | 0.01 |
| F12 | 4.47 | 2.16 −3.21 2.23 | 0.35 | 0.00 |
| F46 | 4.87 | 1.10 −1.49 −4.50 | 0.59 | 0.00 |
| F31 | 5.02 | −3.54 −2.29 2.73 | 0.44 | 0.00 |
| F51 | 5.15 | 4.15 −1.19 −2.81 | 0.36 | 0.01 |

VASP's levels round the last filled one were these, in eV.

```
 spin component 1
 k-point     1 :       0.2300    0.2700   -0.3750
  band No.  band energies     occupation
    381      -0.3551      1.00000
    382      -0.3437      1.00000
    383      -0.3047      1.00000
    384      -0.2763      1.00000
    385      -0.2670      1.00000
    386      -0.1936      1.00000
    387       1.8049      0.00000
    388       1.8954      0.00000
    389       2.0374      0.00000
    390       2.0473      0.00000
    391       2.5748      0.00000
    392       2.6828      0.00000
 spin component 2
 k-point     1 :       0.2300    0.2700   -0.3750
  band No.  band energies     occupation
    374      -0.3739      1.00000
    375      -0.3594      1.00000
    376      -0.3098      1.00000
    377      -0.2948      1.00000
    378      -0.2763      1.00000
    379      -0.2034      1.00000
    380       0.4758      0.00000
    381       2.5517      0.00000
    382       2.6670      0.00000
    383       2.8453      0.00000
    384       2.8499      0.00000
    385       2.9455      0.00000
```

The mean potential at the atoms differs from the perfect cell's so that +0.143 eV is added to each, and the perfect cell's highest filled level, −0.242 eV, is taken away. The shares are from VASP's projections on the atoms.

| Spin | Band | Level (eV) | Filling | Atoms spanned | Largest shares |
|---|---|---|---|---|---|
| up | 384 | 0.11 | 1.00 | 7.2 | Pt89 29%, Pt92 19%, F65 7% |
| up | 385 | 0.12 | 1.00 | 12.5 | Pt92 20%, Pt89 15%, Pt90 6% |
| up | 386 | 0.19 | 1.00 | 5.2 | Pt92 40%, F38 11%, F50 6% |
| up | 387 | 2.19 | 0.00 | 2.1 | Mn86 66%, F45 10%, F11 8% |
| down | 378 | 0.11 | 1.00 | 5.1 | Pt89 39%, Pt92 12%, F62 9% |
| down | 379 | 0.18 | 1.00 | 4.2 | Pt92 45%, F38 12%, F67 7% |
| down | 380 | 0.86 | 0.00 | 4.7 | Pb95 37%, F25 17%, F54 14% |

VASP's potentials at the atoms were these, in eV.

```
       1 -61.8404       2 -62.4673       3 -61.5930       4 -82.9191       5 -85.5648
       6 -82.8563       7 -81.6548       8 -84.8014       9 -82.4818      10 -84.7262
      11 -82.6576      12 -82.5324      13 -82.4902      14 -82.8893      15 -83.6452
      16 -82.5275      17 -81.9018      18 -81.3114      19 -81.3142      20 -85.3742
      21 -82.7574      22 -82.6922      23 -85.3874      24 -82.3227      25 -81.5101
      26 -82.0931      27 -82.4854      28 -82.5285      29 -82.0989      30 -85.2878
      31 -82.0137      32 -82.6026      33 -84.5205      34 -82.4149      35 -84.7446
      36 -82.6799      37 -82.2550      38 -81.8516      39 -83.0342      40 -82.8133
      41 -82.5411      42 -83.0898      43 -82.6495      44 -84.5865      45 -82.5467
      46 -84.4785      47 -82.4669      48 -82.6117      49 -82.7324      50 -82.5559
      51 -83.7548      52 -82.2844      53 -81.4958      54 -81.5759      55 -81.1828
      56 -82.2657      57 -82.8082      58 -82.8990      59 -82.2403      60 -82.3899
      61 -82.1701      62 -81.9265      63 -82.4550      64 -82.5469      65 -81.9216
      66 -81.8615      67 -82.1529      68 -82.4476      69 -84.7920      70 -82.2698
      71 -84.5539      72 -82.6649      73 -82.3899      74 -82.4158      75 -82.8723
      76 -51.3258      77 -50.5179      78 -51.1559      79 -50.5746      80 -51.0075
      81 -50.5248      82 -50.6069      83 -50.7420      84 -91.4435      85 -81.5938
      86 -81.6326      87 -65.0374      88 -65.0992      89 -80.0188      90 -80.0344
      91 -80.1362      92 -79.9261      93-101.2685      94-101.3389      95-101.5680
      96-101.2361      97-101.5381      98-101.0268      99-101.4686     100-101.1806
```

The point-charge model gives +0.195 eV for the images. Beyond 5.07 Å the 59 far atoms' potentials differ from the model's by +0.104 V, with a scatter of 0.097 V. So E_corr = 0.195 − (+1)(0.104) = +0.091 eV.

E_defect − E_perfect = −1206.9978 − (−1215.3589) = 8.361 eV.

With the second sampling of k the same atoms gave this.

```
   1 F= -.12069130E+04 E0= -.12069130E+04  d E =-.115707E-37  mag=     7.0000
```

There the difference is −1206.9130 − (−1215.2737) = 8.361 eV. The error bar is √(0.000² + 0.097² + 0.005²), which is rounded to 0.10 eV.

Against the pure elements, with E_F = 0, E_f = 8.361 + (0.091) + (−8.703) − (−9.865) + (+1)(−0.234) = 9.38 ± 0.10 eV. It becomes 9.38 + (−11.27) − (−3.22) = 1.33 eV when fixed by the rival phases.

##### Charge 0

VASP printed this energy after each step of the relaxation, in eV, and then these last iterations.

```
   1 F= -.12055111E+04 E0= -.12055111E+04  d E =-.496693E-17  mag=     6.0000
   1 F= -.12058983E+04 E0= -.12058983E+04  d E =-.120590E+04  mag=     6.0000
   2 F= -.12060596E+04 E0= -.12060596E+04  d E =-.120606E+04  mag=     6.0000
   3 F= -.12061659E+04 E0= -.12061659E+04  d E =-.120617E+04  mag=     6.0000
   4 F= -.12062106E+04 E0= -.12062106E+04  d E =-.120621E+04  mag=     6.0000
   5 F= -.12062373E+04 E0= -.12062373E+04  d E =-.120624E+04  mag=     6.0000
   6 F= -.12062570E+04 E0= -.12062570E+04  d E =-.120626E+04  mag=     6.0000
   7 F= -.12062720E+04 E0= -.12062720E+04  d E =-.120627E+04  mag=     6.0000
   8 F= -.12062859E+04 E0= -.12062859E+04  d E =-.120629E+04  mag=     6.0000
   9 F= -.12062956E+04 E0= -.12062956E+04  d E =-.120630E+04  mag=     6.0000
  10 F= -.12063073E+04 E0= -.12063073E+04  d E =-.120631E+04  mag=     6.0000
  11 F= -.12063167E+04 E0= -.12063167E+04  d E =-.120632E+04  mag=     6.0000
  12 F= -.12063227E+04 E0= -.12063227E+04  d E =-.120632E+04  mag=     6.0000
  13 F= -.12063289E+04 E0= -.12063289E+04  d E =-.120633E+04  mag=     6.0000
  14 F= -.12063344E+04 E0= -.12063344E+04  d E =-.120633E+04  mag=     6.0000
  15 F= -.12063390E+04 E0= -.12063390E+04  d E =-.120634E+04  mag=     6.0000
  16 F= -.12063437E+04 E0= -.12063437E+04  d E =-.120634E+04  mag=     6.0000
  17 F= -.12063486E+04 E0= -.12063486E+04  d E =-.120635E+04  mag=     6.0000
  18 F= -.12063249E+04 E0= -.12063249E+04  d E =-.120632E+04  mag=     6.0000
  19 F= -.12063602E+04 E0= -.12063602E+04  d E =-.120636E+04  mag=     6.0000
  20 F= -.12063779E+04 E0= -.12063779E+04  d E =-.120638E+04  mag=     6.0000
  21 F= -.12063881E+04 E0= -.12063881E+04  d E =-.120639E+04  mag=     6.0000
  22 F= -.12063993E+04 E0= -.12063993E+04  d E =-.120640E+04  mag=     6.0000
  23 F= -.12064195E+04 E0= -.12064195E+04  d E =-.120642E+04  mag=     6.0000
  24 F= -.12064233E+04 E0= -.12064233E+04  d E =-.120642E+04  mag=     6.0000
  25 F= -.12064361E+04 E0= -.12064361E+04  d E =-.120644E+04  mag=     6.0000
  26 F= -.12064368E+04 E0= -.12064368E+04  d E =-.120644E+04  mag=     6.0000
  27 F= -.12064441E+04 E0= -.12064441E+04  d E =-.120644E+04  mag=     6.0000
  28 F= -.12064462E+04 E0= -.12064462E+04  d E =-.120645E+04  mag=     6.0000
  29 F= -.12064510E+04 E0= -.12064510E+04  d E =-.120645E+04  mag=     6.0000
  30 F= -.12064537E+04 E0= -.12064537E+04  d E =-.120645E+04  mag=     6.0000
  31 F= -.12064573E+04 E0= -.12064573E+04  d E =-.120646E+04  mag=     6.0000
  32 F= -.12064625E+04 E0= -.12064625E+04  d E =-.120646E+04  mag=     6.0000
  33 F= -.12064701E+04 E0= -.12064701E+04  d E =-.120647E+04  mag=     6.0000
  34 F= -.12064804E+04 E0= -.12064804E+04  d E =-.120648E+04  mag=     6.0000
  35 F= -.12064898E+04 E0= -.12064898E+04  d E =-.120649E+04  mag=     6.0000
  36 F= -.12064980E+04 E0= -.12064980E+04  d E =-.120650E+04  mag=     6.0000
  37 F= -.12065049E+04 E0= -.12065049E+04  d E =-.120650E+04  mag=     6.0000
  38 F= -.12065094E+04 E0= -.12065094E+04  d E =-.120651E+04  mag=     6.0000
  39 F= -.12065083E+04 E0= -.12065083E+04  d E =-.120651E+04  mag=     6.0000
  40 F= -.12065187E+04 E0= -.12065187E+04  d E =-.120652E+04  mag=     6.0000
  41 F= -.12065211E+04 E0= -.12065211E+04  d E =-.120652E+04  mag=     6.0000
  42 F= -.12065265E+04 E0= -.12065265E+04  d E =-.120653E+04  mag=     6.0000
  43 F= -.12065309E+04 E0= -.12065309E+04  d E =-.120653E+04  mag=     6.0000
  44 F= -.12065328E+04 E0= -.12065328E+04  d E =-.120653E+04  mag=     6.0000
   1 F= -.12065349E+04 E0= -.12065349E+04  d E =-.889034E-12  mag=     6.0000

       N       E                     dE             d eps       ncg     rms          rms(c)
...
DAV:   6    -0.120654221921E+04   -0.43549E-03   -0.12096E-02  2304   0.192E-01    0.725E-01
DAV:   7    -0.120653908067E+04    0.31385E-02   -0.28373E-03  1424   0.159E-01    0.578E-01
DAV:   8    -0.120653590374E+04    0.31769E-02   -0.32050E-02  1768   0.478E-01    0.238E-01
DAV:   9    -0.120653510952E+04    0.79422E-03   -0.58772E-03  1904   0.251E-01    0.124E-01
DAV:  10    -0.120653502154E+04    0.87988E-04   -0.35135E-03  1736   0.158E-01    0.110E-01
DAV:  11    -0.120653490810E+04    0.11343E-03   -0.82096E-04  1144   0.978E-02
   1 F= -.12065349E+04 E0= -.12065349E+04  d E =-.889034E-12  mag=     6.0000

  free  energy   TOTEN  =     -1206.53490810 eV
  energy  without entropy=    -1206.53490810  energy(sigma->0) =    -1206.53490810
```

At this charge every ion could keep its nominal one. It started from PET-MAD's structure, slightly shaken. In 46 steps F fell by 1.02 eV, E0 ended at −1206.5349 eV, and the largest force ended at 0.083 eV/Å. The cell's moment is 6.00 μB, against 6.00 without the defect. The relaxation and the second sampling of k took 176 min of wall time on 16 CPU cores.

Its atoms are C 1 to 3, F 4 to 75, Na 76 to 83, Si 84, Mn 85 to 86, Se 87 to 88, Pt 89 to 92 and Pb 93 to 100. These are the relaxed atoms nearest to the defect, and any others that moved far, with the moments that VASP found in their spheres.

| Atom | From the defect (Å) | Offset x, y, z (Å) | Moved (Å) | Moment (μB) |
|---|---|---|---|---|
| C2 (the defect's) | 0.00 | 0.00 0.00 0.00 | 1.44 | 0.00 |
| F30 | 1.31 | −0.60 1.06 −0.51 | 1.36 | 0.00 |
| F23 | 1.33 | 1.23 0.31 0.39 | 1.24 | 0.00 |
| F25 | 1.34 | −0.67 −0.56 1.01 | 1.96 | 0.00 |
| F5 | 1.36 | 0.06 −0.95 −0.97 | 1.15 | 0.00 |
| F20 | 2.80 | −0.99 1.80 1.90 | 1.34 | 0.00 |
| F16 | 3.01 | −2.93 −0.39 −0.53 | 0.16 | 0.00 |
| Na76 | 3.10 | −1.71 −2.46 −0.79 | 0.25 | 0.00 |
| F37 | 3.15 | 2.38 −0.53 −1.99 | 0.30 | 0.00 |
| Na78 | 3.30 | −0.13 3.27 0.45 | 0.54 | 0.00 |
| Pb94 | 3.47 | 2.30 −2.55 −0.51 | 0.16 | 0.00 |
| F32 | 3.52 | 0.02 −3.50 0.32 | 0.26 | 0.00 |
| F7 | 3.54 | 1.47 0.82 3.12 | 0.82 | 0.00 |
| F33 | 3.62 | −0.50 −1.04 −3.44 | 0.88 | 0.00 |
| F29 | 3.99 | 0.65 3.47 −1.85 | 0.37 | 0.00 |
| Pb95 | 4.06 | −0.85 0.89 3.86 | 0.66 | 0.00 |
| F60 | 4.10 | −3.43 2.19 0.52 | 0.31 | 0.01 |
| F12 | 4.11 | 2.60 −2.14 2.35 | 0.71 | 0.00 |
| C3 | 4.31 | 0.10 −0.23 −4.30 | 0.57 | 0.00 |
| F24 | 4.65 | 4.13 2.01 0.73 | 0.32 | 0.01 |
| F46 | 4.81 | 1.32 −0.68 −4.57 | 0.52 | 0.00 |
| Na77 | 5.02 | 1.08 −3.35 3.58 | 0.48 | 0.00 |
| F38 | 5.09 | −0.66 4.51 2.26 | 0.81 | 0.00 |
| F17 | 5.37 | 0.17 2.78 4.59 | 0.45 | 0.00 |

These pairs are much closer than any of their kind in the perfect crystal: Na–C at 3.10 Å.

VASP's levels round the last filled one were these, in eV.

```
 spin component 1
 k-point     1 :       0.2300    0.2700   -0.3750
  band No.  band energies     occupation
    381      -0.3146      1.00000
    382      -0.2973      1.00000
    383      -0.2588      1.00000
    384      -0.2245      1.00000
    385      -0.2036      1.00000
    386      -0.0917      1.00000
    387       1.8049      0.00000
    388       1.8511      0.00000
    389       1.9614      0.00000
    390       2.0345      0.00000
    391       2.5221      0.00000
    392       2.7607      0.00000
 spin component 2
 k-point     1 :       0.2300    0.2700   -0.3750
  band No.  band energies     occupation
    375      -0.3186      1.00000
    376      -0.2997      1.00000
    377      -0.2637      1.00000
    378      -0.2281      1.00000
    379      -0.2101      1.00000
    380      -0.0949      1.00000
    381       2.5073      0.00000
    382       2.7482      0.00000
    383       2.7840      0.00000
    384       2.9008      0.00000
    385       2.9674      0.00000
    386       2.9931      0.00000
```

The mean potential at the atoms differs from the perfect cell's so that +0.116 eV is added to each, and the perfect cell's highest filled level, −0.242 eV, is taken away. The shares are from VASP's projections on the atoms.

| Spin | Band | Level (eV) | Filling | Atoms spanned | Largest shares |
|---|---|---|---|---|---|
| up | 384 | 0.13 | 1.00 | 10.2 | Pt90 24%, Pt89 13%, Pt91 9% |
| up | 385 | 0.15 | 1.00 | 13.3 | Pt90 15%, Pt92 14%, Pt89 13% |
| up | 386 | 0.27 | 1.00 | 12.9 | Pt90 20%, F54 9%, Pb95 7% |
| up | 387 | 2.16 | 0.00 | 2.2 | Mn86 66%, F45 11%, F11 9% |
| down | 378 | 0.13 | 1.00 | 10.4 | Pt90 24%, Pt89 11%, Pt91 11% |
| down | 379 | 0.15 | 1.00 | 12.3 | Pt92 16%, Pt89 15%, Pt90 14% |
| down | 380 | 0.26 | 1.00 | 12.6 | Pt90 21%, F54 9%, Pb95 6% |
| down | 381 | 2.86 | 0.00 | 2.7 | Pt91 58%, F40 11%, F42 8% |

E_defect − E_perfect = −1206.5349 − (−1215.3589) = 8.824 eV.

With the second sampling of k the same atoms gave this.

```
   1 F= -.12064484E+04 E0= -.12064484E+04  d E =-.207445E-24  mag=     6.0000
```

There the difference is −1206.4484 − (−1215.2737) = 8.825 eV. The error bar is √(0.001² + 0.008²), which is rounded to 0.01 eV.

Against the pure elements, with E_F = 0, E_f = 8.824 + (−8.703) − (−9.865) = 9.99 ± 0.01 eV. It becomes 9.99 + (−11.27) − (−3.22) = 1.94 eV when fixed by the rival phases.

##### Charge −1

VASP printed this energy after each step of the relaxation, in eV, and then these last iterations.

```
   1 F= -.11992543E+04 E0= -.11992529E+04  d E =-.279034E-02  mag=     7.0000
   1 F= -.12000320E+04 E0= -.12000305E+04  d E =-.120003E+04  mag=     7.0000
   2 F= -.12007609E+04 E0= -.12007577E+04  d E =-.120076E+04  mag=     7.0000
   3 F= -.11987770E+04 E0= -.11987732E+04  d E =-.119878E+04  mag=     7.0000
   4 F= -.12011360E+04 E0= -.12011318E+04  d E =-.120114E+04  mag=     7.0000
   5 F= -.12017510E+04 E0= -.12017493E+04  d E =-.120175E+04  mag=     7.0000
   6 F= -.12024197E+04 E0= -.12024197E+04  d E =-.120242E+04  mag=     7.0000
   7 F= -.12027044E+04 E0= -.12027044E+04  d E =-.120270E+04  mag=     7.0000
   8 F= -.12029176E+04 E0= -.12029176E+04  d E =-.120292E+04  mag=     7.0000
   9 F= -.12030265E+04 E0= -.12030265E+04  d E =-.120303E+04  mag=     7.0000
  10 F= -.12031738E+04 E0= -.12031738E+04  d E =-.120317E+04  mag=     7.0000
  11 F= -.12033202E+04 E0= -.12033202E+04  d E =-.120332E+04  mag=     7.0000
  12 F= -.12034142E+04 E0= -.12034142E+04  d E =-.120341E+04  mag=     7.0000
  13 F= -.12034950E+04 E0= -.12034950E+04  d E =-.120350E+04  mag=     7.0000
  14 F= -.12036035E+04 E0= -.12036035E+04  d E =-.120360E+04  mag=     7.0000
  15 F= -.12038107E+04 E0= -.12038107E+04  d E =-.120381E+04  mag=     7.0000
  16 F= -.12040757E+04 E0= -.12040757E+04  d E =-.120408E+04  mag=     7.0000
  17 F= -.12043424E+04 E0= -.12043424E+04  d E =-.120434E+04  mag=     7.0000
  18 F= -.12043797E+04 E0= -.12043797E+04  d E =-.120438E+04  mag=     7.0000
  19 F= -.12048548E+04 E0= -.12048548E+04  d E =-.120485E+04  mag=     7.0000
  20 F= -.12050016E+04 E0= -.12050016E+04  d E =-.120500E+04  mag=     7.0000
  21 F= -.12050969E+04 E0= -.12050969E+04  d E =-.120510E+04  mag=     7.0000
  22 F= -.12051500E+04 E0= -.12051500E+04  d E =-.120515E+04  mag=     7.0000
   1 F= -.12051510E+04 E0= -.12051510E+04  d E =-.200988E-28  mag=     7.0000
   1 F= -.12051511E+04 E0= -.12051511E+04  d E =-.111915E-12  mag=     7.0001
   1 F= -.12052308E+04 E0= -.12052308E+04  d E =-.120523E+04  mag=     7.0000
   2 F= -.12052775E+04 E0= -.12052775E+04  d E =-.120528E+04  mag=     7.0000
   3 F= -.12052969E+04 E0= -.12052969E+04  d E =-.120530E+04  mag=     7.0000
   4 F= -.12053149E+04 E0= -.12053149E+04  d E =-.120531E+04  mag=     7.0000
   5 F= -.12053214E+04 E0= -.12053214E+04  d E =-.120532E+04  mag=     7.0000
   6 F= -.12053254E+04 E0= -.12053254E+04  d E =-.120533E+04  mag=     7.0000
   7 F= -.12053307E+04 E0= -.12053307E+04  d E =-.120533E+04  mag=     7.0000
   8 F= -.12053356E+04 E0= -.12053356E+04  d E =-.120534E+04  mag=     7.0000
   9 F= -.12053397E+04 E0= -.12053397E+04  d E =-.120534E+04  mag=     7.0000
  10 F= -.12053428E+04 E0= -.12053428E+04  d E =-.120534E+04  mag=     7.0000
  11 F= -.12053448E+04 E0= -.12053448E+04  d E =-.120534E+04  mag=     7.0000
  12 F= -.12053447E+04 E0= -.12053447E+04  d E =-.120534E+04  mag=     7.0000
  13 F= -.12053463E+04 E0= -.12053463E+04  d E =-.120535E+04  mag=     7.0000
  14 F= -.12053461E+04 E0= -.12053461E+04  d E =-.120535E+04  mag=     7.0000
  15 F= -.12053499E+04 E0= -.12053499E+04  d E =-.120535E+04  mag=     7.0000
  16 F= -.12053516E+04 E0= -.12053516E+04  d E =-.120535E+04  mag=     7.0000
  17 F= -.12053531E+04 E0= -.12053531E+04  d E =-.120535E+04  mag=     7.0000
  18 F= -.12053544E+04 E0= -.12053544E+04  d E =-.120535E+04  mag=     7.0000
   1 F= -.12053563E+04 E0= -.12053563E+04  d E =-.104487E-22  mag=     7.0000

       N       E                     dE             d eps       ncg     rms          rms(c)
...
DAV:   6    -0.120535952934E+04    0.67585E-03   -0.37597E-03  1968   0.149E-01    0.359E-01
DAV:   7    -0.120535723096E+04    0.22984E-02   -0.10660E-02  1720   0.271E-01    0.134E-01
DAV:   8    -0.120535713865E+04    0.92304E-04   -0.32137E-03  1848   0.142E-01    0.113E-01
DAV:   9    -0.120535672275E+04    0.41591E-03   -0.43713E-04  1088   0.102E-01    0.793E-02
DAV:  10    -0.120535638621E+04    0.33654E-03   -0.34307E-03  1568   0.236E-01    0.838E-02
DAV:  11    -0.120535626239E+04    0.12382E-03   -0.87370E-04  1328   0.899E-02
   1 F= -.12053563E+04 E0= -.12053563E+04  d E =-.104487E-22  mag=     7.0000

  free  energy   TOTEN  =     -1205.35626239 eV
  energy  without entropy=    -1205.35626239  energy(sigma->0) =    -1205.35626239
```

It has 1 electron more than the nominal charges would give. It started from the perfect crystal's positions, with the bonds round one or two ions bent to hold the extra charge, slightly shaken. In 44 steps F fell by 6.10 eV, E0 ended at −1205.3563 eV, and the largest force ended at 0.057 eV/Å. The cell's moment is 7.00 μB, against 6.00 without the defect. The last 20 of those steps, a run of their own, and the second sampling of k took 58 min of wall time on 16 CPU cores.

Its atoms are C 1 to 3, F 4 to 75, Na 76 to 83, Si 84, Mn 85 to 86, Se 87 to 88, Pt 89 to 92 and Pb 93 to 100. These are the relaxed atoms nearest to the defect, and any others that moved far, with the moments that VASP found in their spheres.

| Atom | From the defect (Å) | Offset x, y, z (Å) | Moved (Å) | Moment (μB) |
|---|---|---|---|---|
| C2 (the defect's) | 0.00 | 0.00 0.00 0.00 | 0.70 | 0.00 |
| F7 | 1.32 | −0.01 0.50 1.22 | 0.44 | 0.00 |
| F30 | 1.32 | −0.45 0.85 −0.91 | 0.14 | 0.00 |
| F5 | 1.33 | −0.68 −1.14 −0.10 | 0.88 | 0.00 |
| F23 | 1.36 | 1.30 −0.28 −0.27 | 0.52 | 0.00 |
| F20 | 2.72 | −2.45 0.70 0.94 | 0.75 | 0.00 |
| F9 | 2.96 | 1.05 2.75 0.35 | 0.37 | 0.04 |
| F25 | 3.09 | −1.03 −1.40 2.55 | 1.14 | 0.00 |
| F37 | 3.13 | 1.13 −0.77 −2.81 | 0.09 | 0.00 |
| Na78 | 3.32 | −0.96 3.13 −0.57 | 0.37 | 0.00 |
| F12 | 3.48 | 1.55 −2.87 1.22 | 0.41 | 0.00 |
| Na83 | 3.49 | 3.42 −0.31 0.62 | 0.23 | 0.00 |
| Pb94 | 3.58 | 1.30 −2.92 −1.61 | 0.21 | 0.00 |
| F24 | 3.77 | 3.40 1.56 −0.41 | 0.10 | 0.00 |
| F29 | 3.98 | −0.27 2.87 −2.75 | 0.55 | 0.00 |
| F32 | 4.02 | −0.95 −3.83 −0.75 | 0.35 | 0.01 |
| F17 | 4.04 | −0.66 1.87 3.52 | 0.35 | 0.00 |
| F38 | 4.38 | −1.60 3.78 1.53 | 0.54 | 0.00 |
| F60 | 4.83 | −4.43 1.87 −0.42 | 0.33 | 0.01 |
| F14 | 5.13 | −2.39 −4.09 1.97 | 0.36 | 0.00 |
| F70 | 5.53 | −0.19 −5.40 1.20 | 0.33 | 0.01 |
| F54 | 5.62 | −4.93 0.88 2.54 | 0.65 | 0.00 |
| F42 | 5.64 | 3.14 −3.88 −2.64 | 0.45 | 0.00 |
| F26 | 5.77 | −1.16 −3.48 4.46 | 0.59 | 0.00 |

VASP's levels round the last filled one were these, in eV.

```
 spin component 1
 k-point     1 :       0.2300    0.2700   -0.3750
  band No.  band energies     occupation
    382      -0.3064      1.00000
    383      -0.2788      1.00000
    384      -0.1949      1.00000
    385      -0.0706      1.00000
    386       0.2529      1.00000
    387       0.3247      1.00000
    388       1.8085      0.00000
    389       1.9106      0.00000
    390       2.5008      0.00000
    391       2.5215      0.00000
    392       2.6459      0.00000
    393       2.6976      0.00000
 spin component 2
 k-point     1 :       0.2300    0.2700   -0.3750
  band No.  band energies     occupation
    375      -0.3751      1.00000
    376      -0.3056      1.00000
    377      -0.2847      1.00000
    378      -0.2004      1.00000
    379      -0.0715      1.00000
    380       0.3220      1.00000
    381       2.5126      0.00000
    382       2.5470      0.00000
    383       2.6521      0.00000
    384       2.8512      0.00000
    385       2.8581      0.00000
    386       2.9314      0.00000
```

The mean potential at the atoms differs from the perfect cell's so that +0.066 eV is added to each, and the perfect cell's highest filled level, −0.242 eV, is taken away. The shares are from VASP's projections on the atoms.

| Spin | Band | Level (eV) | Filling | Atoms spanned | Largest shares |
|---|---|---|---|---|---|
| up | 384 | 0.11 | 1.00 | 7.1 | Pt90 33%, Pb98 10%, F48 8% |
| up | 385 | 0.24 | 1.00 | 4.8 | Pt90 42%, F74 10%, F14 9% |
| up | 386 | 0.56 | 1.00 | 2.9 | Mn85 54%, F47 15%, F9 14% |
| up | 387 | 0.63 | 1.00 | 6.4 | Pb95 28%, F25 20%, F20 13% |
| up | 388 | 2.12 | 0.00 | 2.2 | Mn86 66%, F45 11%, F11 9% |
| down | 378 | 0.11 | 1.00 | 6.8 | Pt90 33%, Pb98 9%, F48 8% |
| down | 379 | 0.24 | 1.00 | 4.8 | Pt90 42%, F74 10%, F14 9% |
| down | 380 | 0.63 | 1.00 | 6.3 | Pb95 28%, F25 20%, F20 13% |
| down | 381 | 2.82 | 0.00 | 5.3 | Pt91 31%, Pt92 28%, F40 6% |

VASP's potentials at the atoms were these, in eV.

```
       1 -61.8313       2 -62.6715       3 -61.8735       4 -82.9981       5 -85.5563
       6 -82.9382       7 -85.5425       8 -84.6887       9 -81.2106      10 -84.7548
      11 -82.8358      12 -82.8360      13 -82.5733      14 -82.2937      15 -83.8366
      16 -82.7532      17 -80.7721      18 -81.3328      19 -81.4371      20 -80.0791
      21 -82.8692      22 -82.9753      23 -85.7173      24 -81.6461      25 -79.8585
      26 -81.8728      27 -81.8756      28 -82.5801      29 -81.7700      30 -85.5593
      31 -82.0580      32 -82.7130      33 -84.9030      34 -81.7988      35 -84.7300
      36 -82.6816      37 -82.3308      38 -82.1932      39 -83.3411      40 -82.7216
      41 -82.4460      42 -83.3017      43 -82.5509      44 -84.8059      45 -82.6446
      46 -84.6914      47 -81.2363      48 -82.4060      49 -82.9787      50 -82.9459
      51 -83.7910      52 -82.2675      53 -81.4276      54 -80.5595      55 -81.1469
      56 -82.6117      57 -82.9245      58 -82.9084      59 -82.4053      60 -82.4334
      61 -82.2861      62 -82.1831      63 -82.5746      64 -82.7054      65 -82.1338
      66 -81.9897      67 -82.5728      68 -82.0919      69 -84.8176      70 -82.3730
      71 -84.7126      72 -82.8116      73 -82.5411      74 -82.0404      75 -82.9668
      76 -51.6242      77 -50.3688      78 -50.8976      79 -49.9305      80 -51.1183
      81 -50.7563      82 -50.4598      83 -50.8052      84 -91.5557      85 -79.3373
      86 -81.7116      87 -65.2113      88 -65.2853      89 -80.2094      90 -79.8964
      91 -80.0744      92 -80.2226      93-101.2997      94-101.4909      95-100.1915
      96-101.2175      97-101.0770      98-100.8897      99-101.5839     100-101.3417
```

Mn85, 4.5 Å away, lies 2.2 V from the far atoms' median, and its moment has gone from 2.92 to 3.81 μB, so it holds a carrier. So the alignment leaves out F47 and F68.

The point-charge model gives +0.195 eV for the images. Beyond 5.07 Å the 58 remaining far atoms' potentials differ from the model's by +0.002 V, with a scatter of 0.183 V. So E_corr = 0.195 − (−1)(0.002) = +0.197 eV.

E_defect − E_perfect = −1205.3563 − (−1215.3589) = 10.003 eV.

With the second sampling of k the same atoms gave this.

```
   1 F= -.12052757E+04 E0= -.12052757E+04  d E =-.366049E-11  mag=     6.9998
```

There the difference is −1205.2758 − (−1215.2737) = 9.998 eV. The error bar is √(0.005² + 0.183² + 0.002²), which is rounded to 0.18 eV.

Against the pure elements, with E_F = 0, E_f = 10.003 + (0.197) + (−8.703) − (−9.865) + (−1)(−0.234) = 11.60 ± 0.18 eV. It becomes 11.60 + (−11.27) − (−3.22) = 3.55 eV when fixed by the rival phases.

##### Its transition levels

Its lowest states cross where E_F = (9.99 − (9.38))/1 = 0.61 eV, from +1 to 0 and E_F = (11.60 − (9.99))/1 = 1.61 eV, from 0 to −1.

#### The C-on-Pt antisite, on site Pt1

##### Charge +1

VASP printed this energy after each step of the relaxation, in eV, and then these last iterations.

```
   1 F= -.11639453E+04 E0= -.11639419E+04  d E =-.681123E-02  mag=     7.0000
   1 F= -.11678059E+04 E0= -.11678005E+04  d E =-.116781E+04  mag=     7.0000
   2 F= -.11698579E+04 E0= -.11698533E+04  d E =-.116986E+04  mag=     7.0000
   3 F= -.11699094E+04 E0= -.11699058E+04  d E =-.116991E+04  mag=     7.0000
   4 F= -.11700357E+04 E0= -.11700319E+04  d E =-.117004E+04  mag=     7.0000
   5 F= -.11697421E+04 E0= -.11697382E+04  d E =-.116974E+04  mag=     7.0000
   6 F= -.11704001E+04 E0= -.11703968E+04  d E =-.117040E+04  mag=     7.0000
   7 F= -.11706726E+04 E0= -.11706724E+04  d E =-.117067E+04  mag=     7.0000
   8 F= -.11710012E+04 E0= -.11710012E+04  d E =-.117100E+04  mag=     7.0000
   9 F= -.11712057E+04 E0= -.11712057E+04  d E =-.117121E+04  mag=     7.0000
  10 F= -.11712217E+04 E0= -.11712217E+04  d E =-.117122E+04  mag=     7.0000
  11 F= -.11723706E+04 E0= -.11723706E+04  d E =-.117237E+04  mag=     7.0000
  12 F= -.11726024E+04 E0= -.11726024E+04  d E =-.117260E+04  mag=     7.0000
  13 F= -.11725796E+04 E0= -.11725796E+04  d E =-.117258E+04  mag=     7.0000
  14 F= -.11731857E+04 E0= -.11731857E+04  d E =-.117319E+04  mag=     7.0000
  15 F= -.11731561E+04 E0= -.11731561E+04  d E =-.117316E+04  mag=     7.0000
  16 F= -.11735108E+04 E0= -.11735108E+04  d E =-.117351E+04  mag=     7.0000
  17 F= -.11734766E+04 E0= -.11734766E+04  d E =-.117348E+04  mag=     7.0000
  18 F= -.11736662E+04 E0= -.11736662E+04  d E =-.117367E+04  mag=     7.0000
  19 F= -.11736687E+04 E0= -.11736687E+04  d E =-.117367E+04  mag=     7.0000
  20 F= -.11737407E+04 E0= -.11737407E+04  d E =-.117374E+04  mag=     7.0000
  21 F= -.11737602E+04 E0= -.11737602E+04  d E =-.117376E+04  mag=     7.0000
  22 F= -.11737952E+04 E0= -.11737952E+04  d E =-.117380E+04  mag=     7.0000
  23 F= -.11738128E+04 E0= -.11738128E+04  d E =-.117381E+04  mag=     7.0000
  24 F= -.11738414E+04 E0= -.11738414E+04  d E =-.117384E+04  mag=     7.0000
  25 F= -.11738649E+04 E0= -.11738649E+04  d E =-.117386E+04  mag=     7.0000
  26 F= -.11738909E+04 E0= -.11738909E+04  d E =-.117389E+04  mag=     7.0000
  27 F= -.11739026E+04 E0= -.11739026E+04  d E =-.117390E+04  mag=     7.0000
  28 F= -.11739321E+04 E0= -.11739321E+04  d E =-.117393E+04  mag=     7.0000
  29 F= -.11739557E+04 E0= -.11739557E+04  d E =-.117396E+04  mag=     7.0000
  30 F= -.11739732E+04 E0= -.11739732E+04  d E =-.117397E+04  mag=     7.0000
  31 F= -.11739840E+04 E0= -.11739840E+04  d E =-.117398E+04  mag=     7.0000
  32 F= -.11739969E+04 E0= -.11739969E+04  d E =-.117400E+04  mag=     7.0000
  33 F= -.11740038E+04 E0= -.11740038E+04  d E =-.117400E+04  mag=     7.0000
  34 F= -.11740227E+04 E0= -.11740227E+04  d E =-.117402E+04  mag=     7.0000
  35 F= -.11740161E+04 E0= -.11740161E+04  d E =-.117402E+04  mag=     7.0000
  36 F= -.11740483E+04 E0= -.11740483E+04  d E =-.117405E+04  mag=     7.0000
  37 F= -.11740703E+04 E0= -.11740703E+04  d E =-.117407E+04  mag=     7.0000
  38 F= -.11740883E+04 E0= -.11740883E+04  d E =-.117409E+04  mag=     7.0000
  39 F= -.11741062E+04 E0= -.11741062E+04  d E =-.117411E+04  mag=     7.0000
  40 F= -.11740773E+04 E0= -.11740773E+04  d E =-.117408E+04  mag=     7.0000
  41 F= -.11741190E+04 E0= -.11741190E+04  d E =-.117412E+04  mag=     7.0000
  42 F= -.11741029E+04 E0= -.11741029E+04  d E =-.117410E+04  mag=     7.0000
  43 F= -.11741387E+04 E0= -.11741387E+04  d E =-.117414E+04  mag=     7.0000
  44 F= -.11741488E+04 E0= -.11741488E+04  d E =-.117415E+04  mag=     7.0000
  45 F= -.11741561E+04 E0= -.11741561E+04  d E =-.117416E+04  mag=     7.0000
  46 F= -.11741594E+04 E0= -.11741594E+04  d E =-.117416E+04  mag=     7.0000
  47 F= -.11741692E+04 E0= -.11741692E+04  d E =-.117417E+04  mag=     7.0000
  48 F= -.11741674E+04 E0= -.11741674E+04  d E =-.117417E+04  mag=     7.0000
  49 F= -.11741721E+04 E0= -.11741721E+04  d E =-.117417E+04  mag=     7.0000
  50 F= -.11740601E+04 E0= -.11740601E+04  d E =-.117406E+04  mag=     7.0000
  51 F= -.11741759E+04 E0= -.11741759E+04  d E =-.117418E+04  mag=     7.0000
  52 F= -.11741388E+04 E0= -.11741388E+04  d E =-.117414E+04  mag=     7.0000
  53 F= -.11741792E+04 E0= -.11741792E+04  d E =-.117418E+04  mag=     7.0000
  54 F= -.11741716E+04 E0= -.11741716E+04  d E =-.117417E+04  mag=     7.0000
  55 F= -.11741867E+04 E0= -.11741867E+04  d E =-.117419E+04  mag=     7.0000
  56 F= -.11741858E+04 E0= -.11741858E+04  d E =-.117419E+04  mag=     7.0000
  57 F= -.11741944E+04 E0= -.11741944E+04  d E =-.117419E+04  mag=     7.0000
  58 F= -.11741949E+04 E0= -.11741949E+04  d E =-.117419E+04  mag=     7.0000
  59 F= -.11741893E+04 E0= -.11741893E+04  d E =-.117419E+04  mag=     7.0000
   1 F= -.11741900E+04 E0= -.11741900E+04  d E =-.617124E-11  mag=     7.0000

       N       E                     dE             d eps       ncg     rms          rms(c)
DAV:   1    -0.117418999096E+04   -0.11742E+04   -0.22034E-05   816   0.114E-02    0.134E-02
DAV:   2    -0.117418999130E+04   -0.33496E-06   -0.48743E-06   816   0.673E-03    0.120E-02
DAV:   3    -0.117418999136E+04   -0.66881E-07   -0.20187E-06   800   0.368E-03
   1 F= -.11741900E+04 E0= -.11741900E+04  d E =-.617124E-11  mag=     7.0000

  free  energy   TOTEN  =     -1174.18999136 eV
  energy  without entropy=    -1174.18999136  energy(sigma->0) =    -1174.18999136
```

It has 1 hole more than the nominal charges would give. It started from the perfect crystal's positions, with the bonds round one or two ions bent to hold the extra charge, slightly shaken. In 61 steps F fell by 10.24 eV, E0 ended at −1174.1900 eV, and the largest force ended at 0.164 eV/Å. The relaxation hadn't ended, with about 0.07 eV still to gain, so the energy is an upper bound. The cell's moment is 7.00 μB, against 6.00 without the defect. The relaxation and the second sampling of k took 199 min of wall time on 16 CPU cores.

Its atoms are C 1 to 3, F 4 to 75, Na 76 to 83, Si 84 to 85, Mn 86 to 87, Se 88 to 89, Pt 90 to 92 and Pb 93 to 100. These are the relaxed atoms nearest to the defect, and any others that moved far, with the moments that VASP found in their spheres.

| Atom | From the defect (Å) | Offset x, y, z (Å) | Moved (Å) | Moment (μB) |
|---|---|---|---|---|
| C2 (the defect's) | 0.00 | 0.00 0.00 0.00 | 1.05 | 0.00 |
| F62 | 1.32 | −1.20 0.52 0.16 | 0.97 | 0.00 |
| F65 | 1.33 | 0.09 −1.24 0.48 | 1.69 | 0.00 |
| F21 | 1.34 | 0.91 0.77 0.62 | 0.72 | 0.00 |
| F4 | 1.35 | 0.31 −0.05 −1.31 | 1.41 | 0.00 |
| F6 | 2.99 | −0.74 −0.18 2.89 | 1.18 | 0.00 |
| F22 | 3.12 | −2.40 −1.98 −0.23 | 0.82 | 0.08 |
| F50 | 3.24 | −2.00 −0.19 −2.54 | 0.15 | 0.00 |
| F28 | 3.31 | 3.09 −0.18 −1.18 | 0.39 | 0.00 |
| Na81 | 3.58 | −0.22 0.75 −3.49 | 1.09 | 0.00 |
| Pb100 | 3.62 | 3.17 −1.52 0.86 | 0.43 | 0.00 |
| Na76 | 3.62 | 1.07 1.04 3.30 | 0.54 | 0.00 |
| F44 | 3.68 | 1.09 3.48 −0.50 | 0.17 | 0.00 |
| F15 | 3.77 | −1.16 3.43 1.07 | 0.13 | 0.00 |
| F19 | 3.79 | 3.12 0.55 2.09 | 0.53 | 0.00 |
| F55 | 3.85 | −3.52 0.04 1.56 | 0.68 | 0.13 |
| Pb93 | 4.09 | −1.84 −2.76 −2.39 | 0.33 | 0.01 |
| F61 | 4.12 | −0.31 2.85 −2.95 | 0.43 | 0.00 |
| Pb98 | 4.43 | −2.59 0.92 3.47 | 0.69 | 0.02 |
| Pb96 | 4.74 | −4.44 −1.60 0.43 | 0.40 | 0.29 |
| F31 | 5.14 | 3.99 2.21 −2.36 | 0.52 | 0.00 |
| F36 | 5.32 | −0.33 1.09 5.19 | 0.78 | 0.01 |
| F32 | 5.43 | 2.52 0.03 4.80 | 0.30 | 0.00 |
| F68 | 5.65 | −0.40 −0.04 −5.64 | 0.39 | 0.00 |

VASP's levels round the last filled one were these, in eV.

```
 spin component 1
 k-point     1 :       0.2300    0.2700   -0.3750
  band No.  band energies     occupation
    378      -0.4308      1.00000
    379      -0.3896      1.00000
    380      -0.3331      1.00000
    381      -0.2918      1.00000
    382      -0.2515      1.00000
    383      -0.1760      1.00000
    384       1.7600      0.00000
    385       1.8671      0.00000
    386       1.8795      0.00000
    387       2.0052      0.00000
    388       2.5916      0.00000
    389       2.7000      0.00000
 spin component 2
 k-point     1 :       0.2300    0.2700   -0.3750
  band No.  band energies     occupation
    371      -0.5306      1.00000
    372      -0.4003      1.00000
    373      -0.3809      1.00000
    374      -0.3127      1.00000
    375      -0.2879      1.00000
    376      -0.2445      1.00000
    377       0.3565      0.00000
    378       2.5982      0.00000
    379       2.7064      0.00000
    380       2.7650      0.00000
    381       2.8726      0.00000
    382       2.9766      0.00000
```

The mean potential at the atoms differs from the perfect cell's so that +0.181 eV is added to each, and the perfect cell's highest filled level, −0.242 eV, is taken away. The shares are from VASP's projections on the atoms.

| Spin | Band | Level (eV) | Filling | Atoms spanned | Largest shares |
|---|---|---|---|---|---|
| up | 381 | 0.13 | 1.00 | 3 | Pt90 55%, F74 11%, F36 7% |
| up | 382 | 0.17 | 1.00 | 4.2 | Pt90 46%, F74 10%, Pt91 8% |
| up | 383 | 0.25 | 1.00 | 12.2 | Pb96 21%, Pt90 11%, F55 8% |
| up | 384 | 2.18 | 0.00 | 2.3 | Mn86 64%, F9 9%, F47 8% |
| down | 374 | 0.11 | 1.00 | 5.9 | Pt90 30%, Pt91 25%, F29 6% |
| down | 375 | 0.14 | 1.00 | 3.1 | Pt90 55%, F74 11%, F36 8% |
| down | 376 | 0.18 | 1.00 | 3.9 | Pt90 48%, F74 11%, Pt91 8% |
| down | 377 | 0.78 | 0.00 | 6.2 | Pb96 34%, F17 14%, F55 12% |

VASP's potentials at the atoms were these, in eV.

```
       1 -61.7963       2 -62.1159       3 -61.7543       4 -85.0904       5 -82.5680
       6 -80.9061       7 -82.7534       8 -84.7577       9 -82.6381      10 -84.6592
      11 -82.6395      12 -82.7938      13 -82.6581      14 -82.5380      15 -83.8885
      16 -83.0292      17 -81.9037      18 -81.4095      19 -81.3403      20 -82.4281
      21 -85.1216      22 -81.7385      23 -82.3812      24 -82.4633      25 -82.0909
      26 -81.8551      27 -82.6927      28 -82.3627      29 -81.8806      30 -81.9286
      31 -82.3368      32 -82.5703      33 -84.6986      34 -82.4992      35 -84.6224
      36 -82.4164      37 -82.6237      38 -82.4595      39 -82.9916      40 -82.8303
      41 -82.3049      42 -82.8868      43 -82.5358      44 -84.7154      45 -82.7536
      46 -84.6453      47 -82.6737      48 -82.4805      49 -82.7379      50 -82.9526
      51 -83.7823      52 -82.5912      53 -81.5437      54 -81.3869      55 -81.8941
      56 -82.5518      57 -82.9432      58 -83.1499      59 -82.2563      60 -82.3018
      61 -82.3303      62 -84.9677      63 -82.5094      64 -82.9787      65 -85.0610
      66 -81.9987      67 -82.4526      68 -82.6691      69 -84.8412      70 -82.3121
      71 -84.6935      72 -82.6747      73 -82.6572      74 -82.0467      75 -82.8761
      76 -50.8726      77 -50.5128      78 -50.5679      79 -50.5624      80 -51.0866
      81 -50.8394      82 -50.6707      83 -50.7025      84 -91.5265      85 -91.5258
      86 -81.7170      87 -81.6315      88 -65.2900      89 -65.1932      90 -79.9339
      91 -80.1116      92 -80.2727      93-101.5647      94-101.3025      95-101.4347
      96-101.6091      97-101.4057      98-101.2710      99-101.6079     100-101.5700
```

F6, 3.0 Å away, lies 2.3 V from the far atoms' median. So the alignment leaves out F36.

The point-charge model gives +0.195 eV for the images. Beyond 5.07 Å the 61 remaining far atoms' potentials differ from the model's by +0.156 V, with a scatter of 0.145 V. So E_corr = 0.195 − (+1)(0.156) = +0.039 eV.

E_defect − E_perfect = −1174.1900 − (−1215.3589) = 41.169 eV.

With the second sampling of k the same atoms gave this.

```
   1 F= -.11741129E+04 E0= -.11741129E+04  d E =-.185216E-13  mag=     7.0000
```

There the difference is −1174.1129 − (−1215.2737) = 41.161 eV. The error bar is √(0.008² + 0.145² + 0.070²), which is rounded to 0.16 eV.

Against the pure elements, with E_F = 0, E_f = 41.169 + (0.039) + (−51.349) − (−9.865) + (+1)(−0.234) = −0.51 ± 0.16 eV. It becomes −0.51 + (−1.68) − (−3.22) = 1.03 eV when fixed by the rival phases.

##### Charge 0

VASP printed this energy after each step of the relaxation, in eV, and then these last iterations.

```
   1 F= -.11736161E+04 E0= -.11736161E+04  d E =-.714507E-26  mag=     6.0000
   1 F= -.11737239E+04 E0= -.11737239E+04  d E =-.117372E+04  mag=     6.0000
   2 F= -.11738457E+04 E0= -.11738457E+04  d E =-.117385E+04  mag=     6.0008
   3 F= -.11738929E+04 E0= -.11738929E+04  d E =-.117389E+04  mag=     5.9995
   4 F= -.11739377E+04 E0= -.11739377E+04  d E =-.117394E+04  mag=     5.9999
   5 F= -.11739533E+04 E0= -.11739533E+04  d E =-.117395E+04  mag=     5.9999
   6 F= -.11739720E+04 E0= -.11739720E+04  d E =-.117397E+04  mag=     6.0003
   7 F= -.11739883E+04 E0= -.11739883E+04  d E =-.117399E+04  mag=     5.9996
   8 F= -.11740127E+04 E0= -.11740127E+04  d E =-.117401E+04  mag=     5.9997
   9 F= -.11740455E+04 E0= -.11740455E+04  d E =-.117405E+04  mag=     6.0000
  10 F= -.11740630E+04 E0= -.11740630E+04  d E =-.117406E+04  mag=     6.0000
  11 F= -.11740874E+04 E0= -.11740874E+04  d E =-.117409E+04  mag=     6.0004
  12 F= -.11740978E+04 E0= -.11740978E+04  d E =-.117410E+04  mag=     6.0003
  13 F= -.11741146E+04 E0= -.11741146E+04  d E =-.117411E+04  mag=     5.9999
  14 F= -.11741278E+04 E0= -.11741278E+04  d E =-.117413E+04  mag=     5.9998
  15 F= -.11741387E+04 E0= -.11741387E+04  d E =-.117414E+04  mag=     6.0002
  16 F= -.11741497E+04 E0= -.11741497E+04  d E =-.117415E+04  mag=     6.0001
  17 F= -.11741560E+04 E0= -.11741560E+04  d E =-.117416E+04  mag=     5.9999
  18 F= -.11741650E+04 E0= -.11741650E+04  d E =-.117417E+04  mag=     6.0000
  19 F= -.11741716E+04 E0= -.11741716E+04  d E =-.117417E+04  mag=     6.0000
  20 F= -.11741767E+04 E0= -.11741767E+04  d E =-.117418E+04  mag=     6.0001
  21 F= -.11741817E+04 E0= -.11741817E+04  d E =-.117418E+04  mag=     5.9999
  22 F= -.11741853E+04 E0= -.11741853E+04  d E =-.117419E+04  mag=     5.9999
  23 F= -.11741867E+04 E0= -.11741867E+04  d E =-.117419E+04  mag=     5.9999
  24 F= -.11741928E+04 E0= -.11741928E+04  d E =-.117419E+04  mag=     6.0001
  25 F= -.11741930E+04 E0= -.11741930E+04  d E =-.117419E+04  mag=     6.0001
  26 F= -.11741979E+04 E0= -.11741979E+04  d E =-.117420E+04  mag=     6.0000
  27 F= -.11741993E+04 E0= -.11741993E+04  d E =-.117420E+04  mag=     6.0000
  28 F= -.11742020E+04 E0= -.11742020E+04  d E =-.117420E+04  mag=     6.0000
  29 F= -.11742043E+04 E0= -.11742043E+04  d E =-.117420E+04  mag=     6.0000
  30 F= -.11742043E+04 E0= -.11742043E+04  d E =-.117420E+04  mag=     6.0000
  31 F= -.11742085E+04 E0= -.11742085E+04  d E =-.117421E+04  mag=     5.9999
  32 F= -.11742001E+04 E0= -.11742001E+04  d E =-.117420E+04  mag=     6.0000
  33 F= -.11742115E+04 E0= -.11742115E+04  d E =-.117421E+04  mag=     6.0001
  34 F= -.11742109E+04 E0= -.11742109E+04  d E =-.117421E+04  mag=     6.0001
  35 F= -.11742142E+04 E0= -.11742142E+04  d E =-.117421E+04  mag=     6.0000
  36 F= -.11742147E+04 E0= -.11742147E+04  d E =-.117421E+04  mag=     5.9999
  37 F= -.11742175E+04 E0= -.11742175E+04  d E =-.117422E+04  mag=     6.0000
  38 F= -.11742177E+04 E0= -.11742177E+04  d E =-.117422E+04  mag=     6.0000
   1 F= -.11742196E+04 E0= -.11742196E+04  d E =-.480709E-11  mag=     6.0000

       N       E                     dE             d eps       ncg     rms          rms(c)
...
DAV:   6    -0.117422209381E+04    0.48173E-03   -0.32094E-03  1984   0.127E-01    0.261E-01
DAV:   7    -0.117422068452E+04    0.14093E-02   -0.44915E-03  1552   0.202E-01    0.106E-01
DAV:   8    -0.117422045596E+04    0.22855E-03   -0.10129E-03  1328   0.948E-02    0.848E-02
DAV:   9    -0.117422004926E+04    0.40670E-03   -0.28129E-04   936   0.120E-01    0.569E-02
DAV:  10    -0.117421961970E+04    0.42957E-03   -0.19503E-03  1856   0.232E-01    0.557E-02
DAV:  11    -0.117421962545E+04   -0.57534E-05   -0.76940E-04  1168   0.843E-02
   1 F= -.11742196E+04 E0= -.11742196E+04  d E =-.480709E-11  mag=     6.0000

  free  energy   TOTEN  =     -1174.21962545 eV
  energy  without entropy=    -1174.21962545  energy(sigma->0) =    -1174.21962545
```

At this charge every ion could keep its nominal one. It started from PET-MAD's structure, slightly shaken. In 40 steps F fell by 0.60 eV, E0 ended at −1174.2196 eV, and the largest force ended at 0.076 eV/Å. The cell's moment is 6.00 μB, against 6.00 without the defect. The relaxation and the second sampling of k took 115 min of wall time on 16 CPU cores.

Its atoms are C 1 to 3, F 4 to 75, Na 76 to 83, Si 84 to 85, Mn 86 to 87, Se 88 to 89, Pt 90 to 92 and Pb 93 to 100. These are the relaxed atoms nearest to the defect, and any others that moved far, with the moments that VASP found in their spheres.

| Atom | From the defect (Å) | Offset x, y, z (Å) | Moved (Å) | Moment (μB) |
|---|---|---|---|---|
| C2 (the defect's) | 0.00 | 0.00 0.00 0.00 | 1.11 | 0.00 |
| F62 | 1.31 | −1.24 0.41 0.18 | 0.97 | 0.00 |
| F65 | 1.34 | 0.20 −1.25 0.44 | 1.80 | 0.00 |
| F21 | 1.34 | 0.84 0.81 0.65 | 0.90 | 0.00 |
| F4 | 1.34 | 0.31 0.04 −1.31 | 1.73 | 0.00 |
| F6 | 3.01 | −0.77 −0.42 2.88 | 1.15 | 0.00 |
| F22 | 3.03 | −2.23 −2.04 −0.18 | 0.57 | 0.00 |
| F28 | 3.33 | 3.06 −0.44 −1.22 | 0.39 | 0.00 |
| F50 | 3.33 | −1.97 −0.45 −2.65 | 0.15 | 0.00 |
| Na76 | 3.52 | 1.07 0.73 3.27 | 0.54 | 0.00 |
| F15 | 3.53 | −1.13 3.18 1.03 | 0.14 | 0.00 |
| Na81 | 3.58 | −0.16 0.43 −3.55 | 1.07 | 0.00 |
| F44 | 3.67 | 1.13 3.45 −0.51 | 0.38 | 0.00 |
| Pb100 | 3.69 | 3.13 −1.81 0.76 | 0.35 | 0.00 |
| F19 | 3.70 | 3.08 0.25 2.04 | 0.61 | 0.00 |
| F33 | 3.84 | 1.64 3.08 1.59 | 0.38 | 0.00 |
| F55 | 3.89 | −3.56 0.04 1.56 | 0.47 | 0.00 |
| F61 | 4.00 | −0.26 2.54 −3.08 | 0.36 | 0.00 |
| Pb98 | 4.40 | −2.64 0.68 3.45 | 0.58 | 0.00 |
| Pb96 | 4.78 | −4.41 −1.78 0.44 | 0.32 | 0.00 |
| F31 | 5.13 | 4.14 1.92 −2.34 | 0.57 | 0.00 |
| F74 | 5.26 | 3.41 −1.69 −3.63 | 0.34 | 0.00 |
| F36 | 5.27 | −0.27 0.85 5.19 | 0.85 | 0.00 |
| F68 | 5.68 | −0.45 −0.32 −5.66 | 0.31 | 0.00 |

VASP's levels round the last filled one were these, in eV.

```
 spin component 1
 k-point     1 :       0.2300    0.2700   -0.3750
  band No.  band energies     occupation
    378      -0.4033      1.00000
    379      -0.3822      1.00000
    380      -0.3269      1.00000
    381      -0.3116      1.00000
    382      -0.2598      1.00000
    383      -0.1455      1.00000
    384       1.7403      0.00000
    385       1.8863      0.00000
    386       2.0074      0.00000
    387       2.1733      0.00000
    388       2.6776      0.00000
    389       2.8271      0.00000
 spin component 2
 k-point     1 :       0.2300    0.2700   -0.3750
  band No.  band energies     occupation
    372      -0.4043      1.00000
    373      -0.3880      1.00000
    374      -0.3285      1.00000
    375      -0.3126      1.00000
    376      -0.2648      1.00000
    377      -0.1523      1.00000
    378       2.6561      0.00000
    379       2.8132      0.00000
    380       2.8276      0.00000
    381       2.8581      0.00000
    382       2.9141      0.00000
    383       2.9377      0.00000
```

The mean potential at the atoms differs from the perfect cell's so that +0.150 eV is added to each, and the perfect cell's highest filled level, −0.242 eV, is taken away. The shares are from VASP's projections on the atoms.

| Spin | Band | Level (eV) | Filling | Atoms spanned | Largest shares |
|---|---|---|---|---|---|
| up | 382 | 0.13 | 1.00 | 5.5 | Pt90 37%, Pt91 16%, F74 8% |
| up | 383 | 0.25 | 1.00 | 13.9 | Pb96 17%, F55 10%, F22 8% |
| up | 384 | 2.13 | 0.00 | 2.2 | Mn87 66%, F45 11%, F11 9% |
| down | 376 | 0.13 | 1.00 | 5.6 | Pt90 36%, Pt91 17%, F74 8% |
| down | 377 | 0.24 | 1.00 | 13.9 | Pb96 17%, F55 9%, Pt90 8% |
| down | 378 | 3.05 | 0.00 | 3.3 | Pt91 52%, Pt92 9%, F40 8% |

E_defect − E_perfect = −1174.2196 − (−1215.3589) = 41.139 eV.

With the second sampling of k the same atoms gave this.

```
   1 F= -.11741363E+04 E0= -.11741363E+04  d E =-.164865E-30  mag=     6.0001
```

There the difference is −1174.1363 − (−1215.2737) = 41.137 eV. The error bar is √(0.002² + 0.003²), which is rounded to 0.01 eV.

Against the pure elements, with E_F = 0, E_f = 41.139 + (−51.349) − (−9.865) = −0.34 ± 0.01 eV. It becomes −0.34 + (−1.68) − (−3.22) = 1.19 eV when fixed by the rival phases.

##### Charge −1

VASP printed this energy after each step of the relaxation, in eV, and then these last iterations.

```
   1 F= -.11639174E+04 E0= -.11639174E+04  d E =-.945400E-19  mag=     4.9996
   1 F= -.11659152E+04 E0= -.11659152E+04  d E =-.116592E+04  mag=     6.9987
   2 F= -.11670799E+04 E0= -.11670799E+04  d E =-.116708E+04  mag=     7.0012
   1 F= -.11678302E+04 E0= -.11678277E+04  d E =-.511527E-02  mag=     7.0000
   1 F= -.11669045E+04 E0= -.11668989E+04  d E =-.111847E-01  mag=     7.0000
   1 F= -.11687075E+04 E0= -.11687031E+04  d E =-.884171E-02  mag=     7.0000
   1 F= -.11697805E+04 E0= -.11697757E+04  d E =-.954549E-02  mag=     7.0000
   1 F= -.11697815E+04 E0= -.11697761E+04  d E =-.109743E-01  mag=     7.0000
   1 F= -.11700975E+04 E0= -.11700936E+04  d E =-.117010E+04  mag=     7.0000
   2 F= -.11709988E+04 E0= -.11709975E+04  d E =-.117100E+04  mag=     7.0000
   3 F= -.11709475E+04 E0= -.11709475E+04  d E =-.117095E+04  mag=     7.0000
   4 F= -.11714846E+04 E0= -.11714846E+04  d E =-.117148E+04  mag=     7.0000
   5 F= -.11717701E+04 E0= -.11717701E+04  d E =-.117177E+04  mag=     7.0000
   6 F= -.11722746E+04 E0= -.11722746E+04  d E =-.117227E+04  mag=     7.0000
   7 F= -.11724964E+04 E0= -.11724964E+04  d E =-.117250E+04  mag=     7.0000
   8 F= -.11726206E+04 E0= -.11726206E+04  d E =-.117262E+04  mag=     7.0000
   9 F= -.11726890E+04 E0= -.11726890E+04  d E =-.117269E+04  mag=     7.0000
  10 F= -.11727506E+04 E0= -.11727506E+04  d E =-.117275E+04  mag=     7.0000
  11 F= -.11728047E+04 E0= -.11728047E+04  d E =-.117280E+04  mag=     7.0000
  12 F= -.11728464E+04 E0= -.11728464E+04  d E =-.117285E+04  mag=     7.0000
  13 F= -.11728665E+04 E0= -.11728665E+04  d E =-.117287E+04  mag=     7.0000
  14 F= -.11728962E+04 E0= -.11728962E+04  d E =-.117290E+04  mag=     7.0000
  15 F= -.11729168E+04 E0= -.11729168E+04  d E =-.117292E+04  mag=     7.0000
  16 F= -.11729255E+04 E0= -.11729255E+04  d E =-.117293E+04  mag=     7.0000
  17 F= -.11729565E+04 E0= -.11729565E+04  d E =-.117296E+04  mag=     7.0000
  18 F= -.11729314E+04 E0= -.11729314E+04  d E =-.117293E+04  mag=     7.0000
  19 F= -.11729817E+04 E0= -.11729817E+04  d E =-.117298E+04  mag=     7.0000
  20 F= -.11730073E+04 E0= -.11730073E+04  d E =-.117301E+04  mag=     7.0000
  21 F= -.11730163E+04 E0= -.11730163E+04  d E =-.117302E+04  mag=     7.0000
  22 F= -.11730014E+04 E0= -.11730014E+04  d E =-.117300E+04  mag=     7.0000
  23 F= -.11730298E+04 E0= -.11730298E+04  d E =-.117303E+04  mag=     7.0000
  24 F= -.11730346E+04 E0= -.11730346E+04  d E =-.117303E+04  mag=     7.0000
  25 F= -.11730409E+04 E0= -.11730409E+04  d E =-.117304E+04  mag=     7.0000
  26 F= -.11730507E+04 E0= -.11730507E+04  d E =-.117305E+04  mag=     7.0000
  27 F= -.11730535E+04 E0= -.11730535E+04  d E =-.117305E+04  mag=     7.0000
  28 F= -.11730634E+04 E0= -.11730634E+04  d E =-.117306E+04  mag=     7.0000
  29 F= -.11730716E+04 E0= -.11730716E+04  d E =-.117307E+04  mag=     7.0000
  30 F= -.11730706E+04 E0= -.11730706E+04  d E =-.117307E+04  mag=     7.0000
  31 F= -.11730772E+04 E0= -.11730772E+04  d E =-.117308E+04  mag=     7.0000
  32 F= -.11729530E+04 E0= -.11729530E+04  d E =-.117295E+04  mag=     7.0000
  33 F= -.11730844E+04 E0= -.11730844E+04  d E =-.117308E+04  mag=     7.0000
  34 F= -.11730605E+04 E0= -.11730605E+04  d E =-.117306E+04  mag=     7.0000
  35 F= -.11730892E+04 E0= -.11730892E+04  d E =-.117309E+04  mag=     7.0000
  36 F= -.11730963E+04 E0= -.11730963E+04  d E =-.117310E+04  mag=     7.0000
  37 F= -.11731032E+04 E0= -.11731032E+04  d E =-.117310E+04  mag=     7.0000
  38 F= -.11731088E+04 E0= -.11731088E+04  d E =-.117311E+04  mag=     7.0000
  39 F= -.11731056E+04 E0= -.11731056E+04  d E =-.117311E+04  mag=     7.0000
  40 F= -.11731204E+04 E0= -.11731204E+04  d E =-.117312E+04  mag=     7.0000
  41 F= -.11731296E+04 E0= -.11731296E+04  d E =-.117313E+04  mag=     7.0000
  42 F= -.11731411E+04 E0= -.11731411E+04  d E =-.117314E+04  mag=     7.0000
  43 F= -.11731508E+04 E0= -.11731508E+04  d E =-.117315E+04  mag=     7.0000
  44 F= -.11726324E+04 E0= -.11726324E+04  d E =-.117263E+04  mag=     7.0000
  45 F= -.11731551E+04 E0= -.11731551E+04  d E =-.117316E+04  mag=     7.0000
  46 F= -.11731713E+04 E0= -.11731713E+04  d E =-.117317E+04  mag=     7.0000
  47 F= -.11731943E+04 E0= -.11731943E+04  d E =-.117319E+04  mag=     7.0000
  48 F= -.11732024E+04 E0= -.11732024E+04  d E =-.117320E+04  mag=     7.0000
  49 F= -.11732074E+04 E0= -.11732074E+04  d E =-.117321E+04  mag=     7.0000
  50 F= -.11732182E+04 E0= -.11732182E+04  d E =-.117322E+04  mag=     7.0000
  51 F= -.11728126E+04 E0= -.11728126E+04  d E =-.117281E+04  mag=     7.0000
  52 F= -.11732237E+04 E0= -.11732237E+04  d E =-.117322E+04  mag=     7.0000
  53 F= -.11732316E+04 E0= -.11732316E+04  d E =-.117323E+04  mag=     7.0000
  54 F= -.11732442E+04 E0= -.11732442E+04  d E =-.117324E+04  mag=     7.0000
  55 F= -.11732489E+04 E0= -.11732489E+04  d E =-.117325E+04  mag=     7.0000
  56 F= -.11732393E+04 E0= -.11732393E+04  d E =-.117324E+04  mag=     7.0000
  57 F= -.11732551E+04 E0= -.11732551E+04  d E =-.117326E+04  mag=     7.0000
  58 F= -.11729054E+04 E0= -.11729054E+04  d E =-.117291E+04  mag=     7.0000
  59 F= -.11732615E+04 E0= -.11732615E+04  d E =-.117326E+04  mag=     7.0000
   1 F= -.11732622E+04 E0= -.11732622E+04  d E =-.168144E-32  mag=     7.0000

       N       E                     dE             d eps       ncg     rms          rms(c)
DAV:   1    -0.117326220923E+04   -0.11733E+04   -0.51672E-05   900   0.150E-02    0.198E-02
DAV:   2    -0.117326221468E+04   -0.54476E-05   -0.77978E-06   900   0.873E-03    0.186E-02
DAV:   3    -0.117326221565E+04   -0.97213E-06   -0.25730E-06   900   0.415E-03
   1 F= -.11732622E+04 E0= -.11732622E+04  d E =-.168144E-32  mag=     7.0000

  free  energy   TOTEN  =     -1173.26221565 eV
  energy  without entropy=    -1173.26221565  energy(sigma->0) =    -1173.26221565
```

It has 1 electron more than the nominal charges would give. It started from the perfect crystal's positions, with the bonds round one or two ions bent to hold the extra charge, slightly shaken. In 68 steps F fell by 9.34 eV, E0 ended at −1173.2622 eV, and the largest force ended at 0.268 eV/Å. The cell's moment is 7.00 μB, against 6.00 without the defect. The last 61 of those steps, a run of their own, and the second sampling of k took 65 min of wall time on 60 CPU cores.

Its atoms are C 1 to 3, F 4 to 75, Na 76 to 83, Si 84 to 85, Mn 86 to 87, Se 88 to 89, Pt 90 to 92 and Pb 93 to 100. These are the relaxed atoms nearest to the defect, and any others that moved far, with the moments that VASP found in their spheres.

| Atom | From the defect (Å) | Offset x, y, z (Å) | Moved (Å) | Moment (μB) |
|---|---|---|---|---|
| C2 (the defect's) | 0.00 | 0.00 0.00 0.00 | 1.08 | 0.00 |
| F62 | 1.31 | −1.23 0.46 0.10 | 0.91 | 0.00 |
| F65 | 1.33 | 0.20 −1.13 0.68 | 1.64 | 0.00 |
| F21 | 1.33 | 0.85 0.93 0.45 | 1.03 | 0.00 |
| F4 | 1.35 | 0.29 −0.26 −1.29 | 1.31 | 0.00 |
| F22 | 2.96 | −2.23 −1.95 −0.10 | 0.64 | 0.00 |
| F6 | 3.00 | −0.88 −0.15 2.86 | 0.99 | 0.00 |
| F28 | 3.24 | 3.09 −0.11 −0.98 | 0.33 | 0.00 |
| F50 | 3.32 | −2.02 −0.28 −2.62 | 0.16 | 0.00 |
| Na81 | 3.47 | −0.16 0.54 −3.43 | 1.00 | 0.00 |
| F19 | 3.61 | 2.89 0.55 2.08 | 0.77 | 0.00 |
| Na76 | 3.63 | 0.97 0.94 3.37 | 0.47 | 0.00 |
| F15 | 3.64 | −1.15 3.27 1.13 | 0.10 | 0.00 |
| Pb100 | 3.75 | 3.22 −1.59 1.06 | 0.58 | 0.00 |
| F44 | 3.83 | 1.12 3.63 −0.47 | 0.37 | 0.00 |
| F55 | 3.92 | −3.56 0.21 1.63 | 0.50 | 0.00 |
| F48 | 3.99 | 1.98 0.90 −3.35 | 0.31 | 0.00 |
| F61 | 4.03 | −0.37 2.62 −3.03 | 0.32 | 0.00 |
| F63 | 4.08 | 1.77 −2.00 3.08 | 0.47 | 0.00 |
| Pb98 | 4.56 | −2.72 0.89 3.55 | 0.51 | 0.00 |
| Pt90 | 4.66 | 3.71 0.23 −2.80 | 0.30 | 0.00 |
| Pb96 | 4.73 | −4.42 −1.61 0.50 | 0.33 | 0.00 |
| F74 | 4.86 | 3.18 −1.55 −3.33 | 0.30 | 0.00 |
| Pb99 | 4.97 | −1.88 4.36 −1.47 | 0.30 | 0.00 |
| Mn87 | 5.77 | 2.70 −1.92 4.72 | 0.14 | 3.80 |

VASP's levels round the last filled one were these, in eV.

```
 spin component 1
 k-point     1 :       0.2300    0.2700   -0.3750
  band No.  band energies     occupation
    379      -0.3758      1.00000
    380      -0.2910      1.00000
    381      -0.2326      1.00000
    382      -0.2124      1.00000
    383      -0.1748      1.00000
    384       0.2115      1.00000
    385       1.9041      0.00000
    386       2.0543      0.00000
    387       2.5248      0.00000
    388       2.7167      0.00000
    389       2.8255      0.00000
    390       2.8443      0.00000
 spin component 2
 k-point     1 :       0.2300    0.2700   -0.3750
  band No.  band energies     occupation
    372      -0.3948      1.00000
    373      -0.3797      1.00000
    374      -0.2925      1.00000
    375      -0.2364      1.00000
    376      -0.2100      1.00000
    377      -0.1735      1.00000
    378       2.6941      0.00000
    379       2.8118      0.00000
    380       2.8320      0.00000
    381       2.9484      0.00000
    382       3.0311      0.00000
    383       3.0456      0.00000
```

The mean potential at the atoms differs from the perfect cell's so that +0.091 eV is added to each, and the perfect cell's highest filled level, −0.242 eV, is taken away. The shares are from VASP's projections on the atoms.

| Spin | Band | Level (eV) | Filling | Atoms spanned | Largest shares |
|---|---|---|---|---|---|
| up | 381 | 0.10 | 1.00 | 5 | Pt90 42%, F74 11%, F31 6% |
| up | 382 | 0.12 | 1.00 | 3.5 | Pt90 50%, F74 12%, F28 8% |
| up | 383 | 0.16 | 1.00 | 9.9 | Pt90 27%, Pb96 7%, Pt91 6% |
| up | 384 | 0.55 | 1.00 | 3 | Mn87 53%, F45 19%, F11 10% |
| up | 385 | 2.24 | 0.00 | 2.1 | Mn86 66%, F9 11%, F47 9% |
| down | 376 | 0.12 | 1.00 | 3.7 | Pt90 49%, F74 12%, F28 8% |
| down | 377 | 0.16 | 1.00 | 8.1 | Pt90 32%, Pb96 6%, Pt91 6% |
| down | 378 | 3.03 | 0.00 | 4 | Pt92 44%, Pt91 18%, F64 7% |

The extra carrier sits on Mn87, 5.8 Å away, so this state is a polaron at a distance from the defect, and a nearer ion might bind it more strongly.

VASP's potentials at the atoms were these, in eV.

```
       1 -62.0160       2 -62.1466       3 -61.9450       4 -85.1977       5 -82.5965
       6 -80.8485       7 -82.6679       8 -84.9613       9 -82.5136      10 -84.8908
      11 -81.5321      12 -82.8712      13 -82.8073      14 -82.6565      15 -83.9703
      16 -83.0092      17 -81.3349      18 -81.3157      19 -81.3337      20 -82.5557
      21 -85.0737      22 -81.0601      23 -82.5396      24 -82.4762      25 -82.2094
      26 -81.9654      27 -82.5240      28 -82.2168      29 -81.9490      30 -82.0381
      31 -82.4103      32 -82.1851      33 -84.8378      34 -82.3452      35 -84.8655
      36 -82.4340      37 -82.5198      38 -82.4604      39 -82.9132      40 -82.6876
      41 -82.3817      42 -82.8454      43 -82.6326      44 -84.9412      45 -81.2952
      46 -84.8198      47 -82.6341      48 -82.4625      49 -82.7013      50 -83.0192
      51 -83.8038      52 -82.7370      53 -81.3370      54 -81.2700      55 -81.1459
      56 -82.4866      57 -82.5796      58 -82.9522      59 -82.2842      60 -81.7187
      61 -82.3171      62 -84.9784      63 -81.9169      64 -82.7065      65 -85.0728
      66 -81.9952      67 -82.4430      68 -82.7053      69 -84.9815      70 -81.7789
      71 -84.8587      72 -82.6641      73 -82.7763      74 -81.8436      75 -82.9775
      76 -50.8591      77 -50.6289      78 -50.7264      79 -50.6921      80 -51.1271
      81 -50.8762      82 -50.6718      83 -50.7109      84 -91.6123      85 -91.5618
      86 -81.6238      87 -79.4101      88 -65.3877      89 -65.2112      90 -79.8908
      91 -80.0192      92 -80.2219      93-101.3170      94-101.1666      95-101.4233
      96-100.8627      97-101.2506      98-101.0301      99-101.6288     100-101.4191
```

Mn87, 5.8 Å away, lies 2.2 V from the far atoms' median, and its moment has gone from 2.92 to 3.80 μB, so it holds a carrier. So the alignment leaves out F11, F32, F45, F60, F70 and Mn87. F6, 3.0 Å away, lies 1.8 V from the far atoms' median. So the alignment leaves out F36. F22, 3.0 Å away, lies 1.6 V from the far atoms' median. So the alignment leaves out F17.

The point-charge model gives +0.195 eV for the images. Beyond 5.07 Å the 54 remaining far atoms' potentials differ from the model's by +0.030 V, with a scatter of 0.134 V. So E_corr = 0.195 − (−1)(0.030) = +0.225 eV.

E_defect − E_perfect = −1173.2622 − (−1215.3589) = 42.097 eV.

With the second sampling of k the same atoms gave this.

```
   1 F= -.11731776E+04 E0= -.11731776E+04  d E =-.205057E-13  mag=     7.0000
```

There the difference is −1173.1776 − (−1215.2737) = 42.096 eV. The error bar is √(0.001² + 0.134² + 0.012²), which is rounded to 0.14 eV.

Against the pure elements, with E_F = 0, E_f = 42.097 + (0.225) + (−51.349) − (−9.865) + (−1)(−0.234) = 1.07 ± 0.14 eV. It becomes 1.07 + (−1.68) − (−3.22) = 2.61 eV when fixed by the rival phases.

##### Its transition levels

Its lowest states cross where E_F = (−0.34 − (−0.51))/1 = 0.17 eV, from +1 to 0 and E_F = (1.07 − (−0.34))/1 = 1.42 eV, from 0 to −1.

#### The C-on-Pb antisite, on site Pb3

##### Charge +2

VASP printed this energy after each step of the relaxation, in eV, and then these last iterations.

```
   1 F= -.11548966E+04 E0= -.11548916E+04  d E =-.997641E-02  mag=     4.0000
   1 F= -.11559821E+04 E0= -.11559770E+04  d E =-.115598E+04  mag=     4.0000
   2 F= -.11564768E+04 E0= -.11564714E+04  d E =-.115648E+04  mag=     4.0000
   3 F= -.11568316E+04 E0= -.11568273E+04  d E =-.115683E+04  mag=     4.0000
   4 F= -.11573347E+04 E0= -.11573302E+04  d E =-.115733E+04  mag=     4.0000
   5 F= -.11576763E+04 E0= -.11576720E+04  d E =-.115768E+04  mag=     4.0000
   6 F= -.11581089E+04 E0= -.11581037E+04  d E =-.115811E+04  mag=     4.0000
   7 F= -.11590568E+04 E0= -.11590519E+04  d E =-.115906E+04  mag=     4.0000
   8 F= -.11592758E+04 E0= -.11592697E+04  d E =-.115928E+04  mag=     4.0000
   9 F= -.11584859E+04 E0= -.11584806E+04  d E =-.115849E+04  mag=     4.0000
  10 F= -.11599984E+04 E0= -.11599938E+04  d E =-.116000E+04  mag=     4.0000
  11 F= -.11602493E+04 E0= -.11602447E+04  d E =-.116025E+04  mag=     4.0000
  12 F= -.11607720E+04 E0= -.11607667E+04  d E =-.116077E+04  mag=     4.0000
   1 F= -.11608003E+04 E0= -.11607967E+04  d E =-.722085E-02  mag=     4.0000
   1 F= -.11607997E+04 E0= -.11607944E+04  d E =-.107104E-01  mag=     4.0000
   1 F= -.11611716E+04 E0= -.11611656E+04  d E =-.116117E+04  mag=     4.0000
   2 F= -.11614500E+04 E0= -.11614442E+04  d E =-.116145E+04  mag=     4.0000
   3 F= -.11617176E+04 E0= -.11617117E+04  d E =-.116172E+04  mag=     4.0000
   4 F= -.11617710E+04 E0= -.11617649E+04  d E =-.116177E+04  mag=     4.0000
   5 F= -.11616498E+04 E0= -.11616439E+04  d E =-.116165E+04  mag=     4.0000
   6 F= -.11618884E+04 E0= -.11618825E+04  d E =-.116189E+04  mag=     4.0000
   7 F= -.11616401E+04 E0= -.11616338E+04  d E =-.116164E+04  mag=     4.0000
   8 F= -.11609197E+04 E0= -.11609170E+04  d E =-.116092E+04  mag=     4.0000
   9 F= -.11620312E+04 E0= -.11620270E+04  d E =-.116203E+04  mag=     4.0000
  10 F= -.11620702E+04 E0= -.11620673E+04  d E =-.116207E+04  mag=     4.0000
  11 F= -.11622598E+04 E0= -.11622585E+04  d E =-.116226E+04  mag=     4.0000
  12 F= -.11625537E+04 E0= -.11625505E+04  d E =-.116255E+04  mag=     4.0000
  13 F= -.11620672E+04 E0= -.11620606E+04  d E =-.116207E+04  mag=     4.6257
  14 F= -.11494473E+04 E0= -.11494445E+04  d E =-.114945E+04  mag=     5.7608
  15 F= -.11624476E+04 E0= -.11624408E+04  d E =-.116245E+04  mag=     4.7052
  16 F= -.11622500E+04 E0= -.11622439E+04  d E =-.116225E+04  mag=     4.5866
  17 F= -.11630620E+04 E0= -.11630558E+04  d E =-.116306E+04  mag=     4.4666
  18 F= -.11629769E+04 E0= -.11629704E+04  d E =-.116298E+04  mag=     4.5805
  19 F= -.11631818E+04 E0= -.11631750E+04  d E =-.116318E+04  mag=     4.6238
  20 F= -.11629448E+04 E0= -.11629383E+04  d E =-.116294E+04  mag=     4.5553
  21 F= -.11606178E+04 E0= -.11606108E+04  d E =-.116062E+04  mag=     4.6974
  22 F= -.11585382E+04 E0= -.11585312E+04  d E =-.115854E+04  mag=     4.5122
  23 F= -.11618543E+04 E0= -.11618476E+04  d E =-.116185E+04  mag=     4.4348
  24 F= -.11622128E+04 E0= -.11622071E+04  d E =-.116221E+04  mag=     4.2675
  25 F= -.11613819E+04 E0= -.11613764E+04  d E =-.116138E+04  mag=     4.1084
  26 F= -.11623579E+04 E0= -.11623537E+04  d E =-.116236E+04  mag=     4.0721
   1 F= -.11624322E+04 E0= -.11624269E+04  d E =-.105336E-01  mag=     4.1035
   1 F= -.11632528E+04 E0= -.11632479E+04  d E =-.979388E-02  mag=     4.5012

       N       E                     dE             d eps       ncg     rms          rms(c)
DAV:   1    -0.116326198729E+04   -0.11633E+04   -0.33284E-02  1280   0.173E-01    0.373E+00
DAV:   2    -0.116325421269E+04    0.77746E-02   -0.11196E-02  1112   0.165E-01    0.279E+00
DAV:   3    -0.116325281222E+04    0.14005E-02   -0.29424E-03   840   0.803E-02
   1 F= -.11632528E+04 E0= -.11632479E+04  d E =-.979388E-02  mag=     4.5012

  free  energy   TOTEN  =     -1163.25281222 eV
  energy  without entropy=    -1163.24301833  energy(sigma->0) =    -1163.24791528
```

It started from the perfect crystal's positions, slightly shaken. In 43 steps F fell by 8.36 eV, E0 ended at −1163.2479 eV, and the largest force ended at 1.542 eV/Å. The relaxation hadn't ended, with about 0.18 eV still to gain, so the energy is an upper bound. The cell's moment is 4.05 μB, against 6.00 without the defect. The last 29 of those steps, a run of their own, and the second sampling of k took 320 min of wall time on 16 CPU cores.

Its atoms are C 1 to 3, F 4 to 75, Na 76 to 83, Si 84 to 85, Mn 86 to 87, Se 88 to 89, Pt 90 to 93 and Pb 94 to 100. These are the relaxed atoms nearest to the defect, and any others that moved far, with the moments that VASP found in their spheres.

| Atom | From the defect (Å) | Offset x, y, z (Å) | Moved (Å) | Moment (μB) |
|---|---|---|---|---|
| C2 (the defect's) | 0.00 | 0.00 0.00 0.00 | 1.46 | −0.46 |
| F17 | 1.27 | 0.85 −0.01 0.95 | 1.33 | −0.08 |
| F54 | 1.31 | −1.22 −0.36 0.31 | 0.56 | −0.07 |
| F20 | 1.34 | 0.36 −0.69 −1.10 | 0.55 | −0.06 |
| F7 | 2.82 | 2.71 −0.29 −0.73 | 0.27 | 0.00 |
| F38 | 2.90 | 1.39 2.47 −0.58 | 0.21 | 0.00 |
| F60 | 3.02 | −1.69 0.53 −2.45 | 0.18 | 0.01 |
| Na79 | 3.06 | −1.92 −1.53 −1.83 | 0.30 | 0.00 |
| F70 | 3.08 | −1.64 2.47 −0.84 | 0.09 | 0.00 |
| Si84 | 3.18 | 2.17 −1.36 −1.89 | 0.19 | 0.00 |
| F25 | 3.23 | 1.92 −2.49 −0.72 | 0.13 | 0.00 |
| F31 | 3.35 | −1.44 −3.00 −0.38 | 0.22 | 0.00 |
| F30 | 3.49 | 1.90 −0.11 −2.93 | 0.17 | 0.00 |
| F39 | 3.58 | −0.17 0.17 3.57 | 0.25 | 0.00 |
| Pb94 | 4.44 | 4.20 1.36 0.46 | 0.36 | 0.00 |
| Pb97 | 4.45 | −4.17 1.48 0.45 | 0.45 | 0.00 |

These pairs are much closer than any of their kind in the perfect crystal: Na–C at 3.06 Å.

VASP's levels round the last filled one were these, in eV.

```
 spin component 1
 k-point     1 :       0.2300    0.2700   -0.3750
  band No.  band energies     occupation
    374      -0.6594      1.00000
    375      -0.6339      1.00000
    376      -0.5983      1.00000
    377      -0.5801      1.00000
    378      -0.5510      1.00000
    379      -0.4806      0.76628
    380      -0.4612      0.26033
    381       1.7251      0.00000
    382       1.7987      0.00000
    383       1.9260      0.00000
    384       1.9541      0.00000
    385       2.3476      0.00000
 spin component 2
 k-point     1 :       0.2300    0.2700   -0.3750
  band No.  band energies     occupation
    370      -0.6752      1.00000
    371      -0.6534      1.00000
    372      -0.6290      1.00000
    373      -0.5962      1.00000
    374      -0.5862      1.00000
    375      -0.4976      0.97339
    376       2.2835      0.00000
    377       2.3323      0.00000
    378       2.5892      0.00000
    379       2.5936      0.00000
    380       2.6909      0.00000
    381       2.7046      0.00000
```

The mean potential at the atoms differs from the perfect cell's so that +0.325 eV is added to each, and the perfect cell's highest filled level, −0.242 eV, is taken away. The shares are from VASP's projections on the atoms.

| Spin | Band | Level (eV) | Filling | Atoms spanned | Largest shares |
|---|---|---|---|---|---|
| up | 379 | 0.09 | 0.77 | 11.1 | Pt92 21%, Pt93 15%, F26 7% |
| up | 380 | 0.11 | 0.26 | 11.8 | Pt92 22%, Pt93 10%, Pt91 9% |
| down | 375 | 0.07 | 0.97 | 5.7 | C2 34%, Pt93 14%, F17 12% |
| down | 376 | 2.85 | 0.00 | 2.9 | Pt92 57%, F57 10%, F40 8% |

The defect, or an ion beside it, has taken one or more electrons from the host, each of which leaves a hole. The orbital that holds the hole, or part of it, spans 11.1 atoms and lies near the valence band's edge, so the hole has gone to the band. From this start the defect doesn't localise that carrier, so this isn't counted as a charge state of its own. The carrier is taken as free, which leaves out any weaker binding.

##### Charge +1

VASP printed this energy after each step of the relaxation, in eV, and then these last iterations.

```
   1 F= -.11553667E+04 E0= -.11553632E+04  d E =-.702736E-02  mag=     5.0000
   1 F= -.11561116E+04 E0= -.11561072E+04  d E =-.115611E+04  mag=     5.0000
   2 F= -.11568350E+04 E0= -.11568302E+04  d E =-.115684E+04  mag=     5.0000
   3 F= -.11575272E+04 E0= -.11575229E+04  d E =-.115753E+04  mag=     5.0000
   4 F= -.11581195E+04 E0= -.11581166E+04  d E =-.115812E+04  mag=     5.0000
   5 F= -.11578726E+04 E0= -.11578714E+04  d E =-.115787E+04  mag=     5.0000
   6 F= -.11583299E+04 E0= -.11583271E+04  d E =-.115833E+04  mag=     5.0000
   7 F= -.11590682E+04 E0= -.11590664E+04  d E =-.115907E+04  mag=     5.0000
   8 F= -.11597170E+04 E0= -.11597168E+04  d E =-.115972E+04  mag=     5.0000
   9 F= -.11601447E+04 E0= -.11601447E+04  d E =-.116014E+04  mag=     5.0000
  10 F= -.11603540E+04 E0= -.11603540E+04  d E =-.116035E+04  mag=     5.0000
  11 F= -.11606208E+04 E0= -.11606208E+04  d E =-.116062E+04  mag=     5.0000
  12 F= -.11608025E+04 E0= -.11608025E+04  d E =-.116080E+04  mag=     5.0000
  13 F= -.11609270E+04 E0= -.11609270E+04  d E =-.116093E+04  mag=     5.0000
  14 F= -.11610250E+04 E0= -.11610250E+04  d E =-.116103E+04  mag=     5.0000
  15 F= -.11610935E+04 E0= -.11610935E+04  d E =-.116109E+04  mag=     5.0000
  16 F= -.11611550E+04 E0= -.11611550E+04  d E =-.116115E+04  mag=     5.0000
  17 F= -.11612052E+04 E0= -.11612052E+04  d E =-.116121E+04  mag=     5.0000
  18 F= -.11612303E+04 E0= -.11612303E+04  d E =-.116123E+04  mag=     5.0000
  19 F= -.11612583E+04 E0= -.11612583E+04  d E =-.116126E+04  mag=     5.0000
  20 F= -.11612652E+04 E0= -.11612652E+04  d E =-.116127E+04  mag=     5.0000
  21 F= -.11612809E+04 E0= -.11612809E+04  d E =-.116128E+04  mag=     5.0000
  22 F= -.11612974E+04 E0= -.11612974E+04  d E =-.116130E+04  mag=     5.0000
  23 F= -.11613068E+04 E0= -.11613068E+04  d E =-.116131E+04  mag=     5.0000
  24 F= -.11613158E+04 E0= -.11613158E+04  d E =-.116132E+04  mag=     5.0000
  25 F= -.11613209E+04 E0= -.11613209E+04  d E =-.116132E+04  mag=     5.0000
  26 F= -.11612967E+04 E0= -.11612967E+04  d E =-.116130E+04  mag=     5.0000
  27 F= -.11613279E+04 E0= -.11613279E+04  d E =-.116133E+04  mag=     5.0000
  28 F= -.11613198E+04 E0= -.11613198E+04  d E =-.116132E+04  mag=     5.0000
  29 F= -.11613352E+04 E0= -.11613352E+04  d E =-.116134E+04  mag=     5.0000
  30 F= -.11613401E+04 E0= -.11613401E+04  d E =-.116134E+04  mag=     5.0000
  31 F= -.11613456E+04 E0= -.11613456E+04  d E =-.116135E+04  mag=     5.0000
  32 F= -.11613514E+04 E0= -.11613514E+04  d E =-.116135E+04  mag=     5.0000
  33 F= -.11613693E+04 E0= -.11613693E+04  d E =-.116137E+04  mag=     5.0000
  34 F= -.11613954E+04 E0= -.11613954E+04  d E =-.116140E+04  mag=     5.0000
  35 F= -.11609668E+04 E0= -.11609668E+04  d E =-.116097E+04  mag=     5.0000
  36 F= -.11614333E+04 E0= -.11614333E+04  d E =-.116143E+04  mag=     5.0000
   1 F= -.11614345E+04 E0= -.11614345E+04  d E =-.280592E-81  mag=     5.0000
   1 F= -.11614345E+04 E0= -.11614345E+04  d E =-.272624E-12  mag=     4.9995
   1 F= -.11614471E+04 E0= -.11614471E+04  d E =-.116145E+04  mag=     5.0000
   2 F= -.11614908E+04 E0= -.11614908E+04  d E =-.116149E+04  mag=     5.0000
   3 F= -.11615116E+04 E0= -.11615116E+04  d E =-.116151E+04  mag=     5.0000
   4 F= -.11615443E+04 E0= -.11615443E+04  d E =-.116154E+04  mag=     5.0000
   5 F= -.11616204E+04 E0= -.11616204E+04  d E =-.116162E+04  mag=     5.0000
   6 F= -.11616434E+04 E0= -.11616434E+04  d E =-.116164E+04  mag=     5.0000
   7 F= -.11616865E+04 E0= -.11616865E+04  d E =-.116169E+04  mag=     5.0000
   8 F= -.11617114E+04 E0= -.11617114E+04  d E =-.116171E+04  mag=     5.0000
   9 F= -.11617235E+04 E0= -.11617235E+04  d E =-.116172E+04  mag=     5.0000
  10 F= -.11617417E+04 E0= -.11617417E+04  d E =-.116174E+04  mag=     5.0000
  11 F= -.11617583E+04 E0= -.11617583E+04  d E =-.116176E+04  mag=     5.0000
  12 F= -.11617807E+04 E0= -.11617807E+04  d E =-.116178E+04  mag=     5.0000
  13 F= -.11617995E+04 E0= -.11617995E+04  d E =-.116180E+04  mag=     5.0000
  14 F= -.11618324E+04 E0= -.11618324E+04  d E =-.116183E+04  mag=     5.0000
  15 F= -.11618375E+04 E0= -.11618375E+04  d E =-.116184E+04  mag=     5.0000
  16 F= -.11618609E+04 E0= -.11618609E+04  d E =-.116186E+04  mag=     5.0000
  17 F= -.11618718E+04 E0= -.11618718E+04  d E =-.116187E+04  mag=     5.0000
  18 F= -.11618820E+04 E0= -.11618820E+04  d E =-.116188E+04  mag=     5.0000
  19 F= -.11618919E+04 E0= -.11618919E+04  d E =-.116189E+04  mag=     5.0000
  20 F= -.11619005E+04 E0= -.11619005E+04  d E =-.116190E+04  mag=     5.0000
  21 F= -.11619125E+04 E0= -.11619125E+04  d E =-.116191E+04  mag=     5.0000
  22 F= -.11619236E+04 E0= -.11619236E+04  d E =-.116192E+04  mag=     5.0000
  23 F= -.11619366E+04 E0= -.11619366E+04  d E =-.116194E+04  mag=     5.0000
  24 F= -.11619469E+04 E0= -.11619469E+04  d E =-.116195E+04  mag=     5.0000
  25 F= -.11619557E+04 E0= -.11619557E+04  d E =-.116196E+04  mag=     5.0000
  26 F= -.11619642E+04 E0= -.11619642E+04  d E =-.116196E+04  mag=     5.0000
  27 F= -.11619656E+04 E0= -.11619656E+04  d E =-.116197E+04  mag=     5.0000
  28 F= -.11619807E+04 E0= -.11619807E+04  d E =-.116198E+04  mag=     5.0000
  29 F= -.11619850E+04 E0= -.11619850E+04  d E =-.116198E+04  mag=     5.0000
  30 F= -.11619901E+04 E0= -.11619901E+04  d E =-.116199E+04  mag=     5.0000
  31 F= -.11619973E+04 E0= -.11619973E+04  d E =-.116200E+04  mag=     5.0000
  32 F= -.11620016E+04 E0= -.11620016E+04  d E =-.116200E+04  mag=     5.0000
  33 F= -.11620061E+04 E0= -.11620061E+04  d E =-.116201E+04  mag=     5.0000
  34 F= -.11620122E+04 E0= -.11620122E+04  d E =-.116201E+04  mag=     5.0000
  35 F= -.11620165E+04 E0= -.11620165E+04  d E =-.116202E+04  mag=     5.0000
  36 F= -.11620185E+04 E0= -.11620185E+04  d E =-.116202E+04  mag=     5.0000
  37 F= -.11620213E+04 E0= -.11620213E+04  d E =-.116202E+04  mag=     5.0000
  38 F= -.11620241E+04 E0= -.11620241E+04  d E =-.116202E+04  mag=     5.0000
  39 F= -.11620268E+04 E0= -.11620268E+04  d E =-.116203E+04  mag=     5.0000
  40 F= -.11620283E+04 E0= -.11620283E+04  d E =-.116203E+04  mag=     5.0000
   1 F= -.11620303E+04 E0= -.11620303E+04  d E =-.520972E-57  mag=     5.0000
   1 F= -.11620238E+04 E0= -.11620238E+04  d E =-.686743E-12  mag=     5.0000
   1 F= -.11620326E+04 E0= -.11620326E+04  d E =-.178547E-13  mag=     5.0000

       N       E                     dE             d eps       ncg     rms          rms(c)
...
DAV:   7    -0.116203947558E+04    0.12722E-01   -0.30153E-02  1736   0.503E-01    0.521E-01
DAV:   8    -0.116203688635E+04    0.25892E-02   -0.22283E-02  2144   0.405E-01    0.277E-01
DAV:   9    -0.116203431157E+04    0.25748E-02   -0.58987E-03  2008   0.345E-01    0.163E-01
DAV:  10    -0.116203317050E+04    0.11411E-02   -0.51413E-03  2120   0.305E-01    0.125E-01
DAV:  11    -0.116203259210E+04    0.57840E-03   -0.18859E-03  1696   0.159E-01    0.780E-02
DAV:  12    -0.116203256296E+04    0.29136E-04   -0.79208E-04  1272   0.809E-02
   1 F= -.11620326E+04 E0= -.11620326E+04  d E =-.178547E-13  mag=     5.0000

  free  energy   TOTEN  =     -1162.03256296 eV
  energy  without entropy=    -1162.03256296  energy(sigma->0) =    -1162.03256296
```

It has 1 electron more than the nominal charges would give. It started from the perfect crystal's positions, with the bonds round one or two ions bent to hold the extra charge, slightly shaken. In 82 steps F fell by 6.67 eV, E0 ended at −1162.0326 eV, and the largest force ended at 0.085 eV/Å. The cell's moment is 5.00 μB, against 6.00 without the defect. The last 44 of those steps, a run of their own, and the second sampling of k took 123 min of wall time on 16 CPU cores.

Its atoms are C 1 to 3, F 4 to 75, Na 76 to 83, Si 84 to 85, Mn 86 to 87, Se 88 to 89, Pt 90 to 93 and Pb 94 to 100. These are the relaxed atoms nearest to the defect, and any others that moved far, with the moments that VASP found in their spheres.

| Atom | From the defect (Å) | Offset x, y, z (Å) | Moved (Å) | Moment (μB) |
|---|---|---|---|---|
| C2 (the defect's) | 0.00 | 0.00 0.00 0.00 | 1.02 | −0.01 |
| F17 | 1.29 | −0.51 1.13 0.39 | 2.03 | 0.00 |
| F7 | 1.34 | 1.23 0.00 0.53 | 1.95 | 0.00 |
| F30 | 2.85 | 1.32 0.09 −2.52 | 1.10 | 0.00 |
| F54 | 2.93 | −2.92 0.02 −0.21 | 0.93 | −0.19 |
| F39 | 2.98 | −0.52 0.29 2.92 | 0.06 | 0.00 |
| Na79 | 3.00 | −2.06 −1.09 −1.90 | 0.23 | 0.00 |
| F38 | 3.07 | 1.21 2.59 −1.10 | 0.17 | 0.00 |
| F20 | 3.12 | −0.07 −1.82 −2.53 | 1.07 | 0.00 |
| F25 | 3.12 | 1.73 −2.34 −1.13 | 0.17 | 0.00 |
| Si84 | 3.31 | 1.55 −1.51 −2.51 | 0.33 | 0.00 |
| F31 | 3.57 | −1.89 −2.93 −0.76 | 0.42 | −0.01 |
| F70 | 3.58 | −1.95 2.72 −1.27 | 0.18 | 0.00 |
| F46 | 3.60 | −2.43 −1.89 1.87 | 0.23 | 0.00 |
| F40 | 3.72 | −2.30 2.58 1.37 | 0.39 | −0.04 |
| F8 | 3.98 | 3.30 −1.89 1.17 | 0.41 | 0.00 |
| Pb94 | 4.25 | 3.96 1.56 −0.10 | 0.37 | 0.00 |
| F23 | 4.32 | 3.22 −1.28 −2.58 | 0.38 | 0.00 |
| Pb97 | 4.59 | −4.29 1.62 −0.05 | 0.34 | −0.25 |
| F26 | 4.61 | 1.21 −4.14 1.63 | 0.31 | 0.00 |
| F5 | 4.85 | 1.64 −2.32 −3.93 | 0.51 | 0.00 |
| F69 | 5.45 | 3.72 −2.27 3.27 | 0.39 | 0.00 |
| F29 | 5.49 | −2.84 2.16 4.17 | 0.35 | 0.00 |
| F57 | 5.57 | −1.15 4.25 3.40 | 0.40 | 0.00 |

These pairs are much closer than any of their kind in the perfect crystal: Na–C at 3.00 Å.

VASP's levels round the last filled one were these, in eV.

```
 spin component 1
 k-point     1 :       0.2300    0.2700   -0.3750
  band No.  band energies     occupation
    375      -0.5919      1.00000
    376      -0.5601      1.00000
    377      -0.5449      1.00000
    378      -0.5190      1.00000
    379      -0.4483      1.00000
    380      -0.4126      1.00000
    381       0.2287      0.00000
    382       1.5150      0.00000
    383       1.7290      0.00000
    384       1.7914      0.00000
    385       1.9552      0.00000
    386       2.2586      0.00000
 spin component 2
 k-point     1 :       0.2300    0.2700   -0.3750
  band No.  band energies     occupation
    370      -0.5872      1.00000
    371      -0.5544      1.00000
    372      -0.5287      1.00000
    373      -0.4617      1.00000
    374      -0.4376      1.00000
    375      -0.3000      1.00000
    376       2.2258      0.00000
    377       2.4694      0.00000
    378       2.5147      0.00000
    379       2.6421      0.00000
    380       2.7101      0.00000
    381       2.7445      0.00000
```

The mean potential at the atoms differs from the perfect cell's so that +0.298 eV is added to each, and the perfect cell's highest filled level, −0.242 eV, is taken away. The shares are from VASP's projections on the atoms.

| Spin | Band | Level (eV) | Filling | Atoms spanned | Largest shares |
|---|---|---|---|---|---|
| up | 380 | 0.13 | 1.00 | 2.9 | Pt92 54%, F26 16%, F29 15% |
| up | 381 | 0.77 | 0.00 | 6.6 | Pb97 30%, F54 18%, F53 9% |
| up | 382 | 2.05 | 0.00 | 2.2 | Mn86 66%, F27 8%, F47 8% |
| down | 374 | 0.10 | 1.00 | 3.3 | Pt92 51%, F26 15%, F29 15% |
| down | 375 | 0.24 | 1.00 | 10.4 | Pb97 20%, Pt91 13%, Pt92 11% |
| down | 376 | 2.77 | 0.00 | 2.8 | Pt90 57%, F4 9%, F6 9% |

VASP's potentials at the atoms were these, in eV.

```
       1 -61.7990       2 -58.3794       3 -61.4481       4 -83.4630       5 -83.7856
       6 -83.1641       7 -85.0784       8 -84.6699       9 -82.8999      10 -84.7175
      11 -82.7348      12 -82.7052      13 -82.6793      14 -83.3349      15 -83.7755
      16 -82.8360      17 -85.2685      18 -81.8158      19 -81.4042      20 -82.6020
      21 -83.0610      22 -83.1909      23 -82.8531      24 -82.4637      25 -83.3224
      26 -81.9021      27 -82.8421      28 -82.7089      29 -81.8759      30 -83.5249
      31 -82.1486      32 -82.4669      33 -84.4256      34 -82.9573      35 -84.7416
      36 -82.7916      37 -82.5730      38 -82.4003      39 -83.1669      40 -82.9876
      41 -82.7024      42 -83.1592      43 -82.8578      44 -84.4647      45 -82.8880
      46 -84.2326      47 -82.7661      48 -83.0139      49 -82.3494      50 -82.9950
      51 -83.6377      52 -81.7318      53 -82.0200      54 -81.6462      55 -81.5657
      56 -82.4690      57 -83.1380      58 -83.2850      59 -82.4404      60 -82.2890
      61 -82.3685      62 -82.1991      63 -82.6187      64 -82.6457      65 -82.2592
      66 -82.0405      67 -82.4636      68 -82.6521      69 -84.7632      70 -82.4474
      71 -84.3725      72 -82.7293      73 -82.5696      74 -82.8955      75 -82.8468
      76 -51.4356      77 -50.8408      78 -50.9287      79 -50.1776      80 -51.0457
      81 -50.8754      82 -50.9304      83 -50.6351      84 -92.2858      85 -91.6461
      86 -81.8969      87 -81.7110      88 -65.1863      89 -65.0428      90 -80.3972
      91 -80.4575      92 -80.2623      93 -80.2036      94-102.0733      95-101.2287
      96-101.4427      97-101.7497      98-101.3067      99-101.8497     100-101.3675
```

The point-charge model gives +0.195 eV for the images. Beyond 5.07 Å the 60 far atoms' potentials differ from the model's by +0.316 V, with a scatter of 0.259 V. So E_corr = 0.195 − (+1)(0.316) = −0.121 eV.

E_defect − E_perfect = −1162.0326 − (−1215.3589) = 53.326 eV.

With the second sampling of k the same atoms gave this.

```
   1 F= -.11619505E+04 E0= -.11619505E+04  d E =-.751429E-13  mag=     5.0000
```

There the difference is −1161.9506 − (−1215.2737) = 53.323 eV. The error bar is √(0.003² + 0.259² + 0.004²), which is rounded to 0.26 eV.

Against the pure elements, with E_F = 0, E_f = 53.326 + (−0.121) + (−55.900) − (−9.865) + (+1)(−0.234) = 6.94 ± 0.26 eV. It becomes 6.94 + (−4.56) − (−3.22) = 5.60 eV when fixed by the rival phases.

##### Charge 0

VASP printed this energy after each step of the relaxation, in eV, and then these last iterations.

```
   1 F= -.11614738E+04 E0= -.11614738E+04  d E =-.119833E-38  mag=     6.0007
   1 F= -.11626885E+04 E0= -.11626885E+04  d E =-.116269E+04  mag=     5.9993
   2 F= -.11628458E+04 E0= -.11628458E+04  d E =-.116285E+04  mag=     6.0007
   3 F= -.11629756E+04 E0= -.11629756E+04  d E =-.116298E+04  mag=     6.0004
   4 F= -.11629948E+04 E0= -.11629948E+04  d E =-.116299E+04  mag=     6.0001
   5 F= -.11630152E+04 E0= -.11630152E+04  d E =-.116302E+04  mag=     5.9998
   6 F= -.11630213E+04 E0= -.11630213E+04  d E =-.116302E+04  mag=     5.9998
   7 F= -.11630261E+04 E0= -.11630261E+04  d E =-.116303E+04  mag=     6.0000
   8 F= -.11630302E+04 E0= -.11630302E+04  d E =-.116303E+04  mag=     6.0001
   9 F= -.11630351E+04 E0= -.11630351E+04  d E =-.116304E+04  mag=     5.9998
  10 F= -.11630388E+04 E0= -.11630388E+04  d E =-.116304E+04  mag=     5.9999
  11 F= -.11630428E+04 E0= -.11630428E+04  d E =-.116304E+04  mag=     5.9995
  12 F= -.11630436E+04 E0= -.11630436E+04  d E =-.116304E+04  mag=     6.0001
  13 F= -.11630466E+04 E0= -.11630466E+04  d E =-.116305E+04  mag=     6.0000
  14 F= -.11630485E+04 E0= -.11630485E+04  d E =-.116305E+04  mag=     6.0002
  15 F= -.11630513E+04 E0= -.11630513E+04  d E =-.116305E+04  mag=     6.0000
  16 F= -.11630536E+04 E0= -.11630536E+04  d E =-.116305E+04  mag=     5.9997
  17 F= -.11630559E+04 E0= -.11630559E+04  d E =-.116306E+04  mag=     5.9999
  18 F= -.11630559E+04 E0= -.11630559E+04  d E =-.116306E+04  mag=     5.9999
  19 F= -.11630582E+04 E0= -.11630582E+04  d E =-.116306E+04  mag=     5.9998
  20 F= -.11630596E+04 E0= -.11630596E+04  d E =-.116306E+04  mag=     5.9999
   1 F= -.11630607E+04 E0= -.11630607E+04  d E =-.628623E-48  mag=     6.0000

       N       E                     dE             d eps       ncg     rms          rms(c)
...
DAV:   6    -0.116306386438E+04    0.14291E-02   -0.71010E-03  1988   0.214E-01    0.239E-01
DAV:   7    -0.116306286694E+04    0.99744E-03   -0.13027E-03  1584   0.117E-01    0.156E-01
DAV:   8    -0.116306196271E+04    0.90423E-03   -0.63114E-04  1140   0.134E-01    0.808E-02
DAV:   9    -0.116306092837E+04    0.10343E-02   -0.14892E-03  1600   0.227E-01    0.578E-02
DAV:  10    -0.116306074800E+04    0.18036E-03   -0.23044E-03  1744   0.182E-01    0.654E-02
DAV:  11    -0.116306073170E+04    0.16307E-04   -0.44864E-04  1008   0.520E-02
   1 F= -.11630607E+04 E0= -.11630607E+04  d E =-.628623E-48  mag=     6.0000

  free  energy   TOTEN  =     -1163.06073170 eV
  energy  without entropy=    -1163.06073170  energy(sigma->0) =    -1163.06073170
```

It has 2 electrons more than the nominal charges would give. It started from PET-MAD's structure, with the bonds round one or two ions bent to hold the extra charge, slightly shaken. In 22 steps F fell by 1.59 eV, E0 ended at −1163.0607 eV, and the largest force ended at 0.093 eV/Å. The cell's moment is 6.00 μB, against 6.00 without the defect. The relaxation and the second sampling of k took 62 min of wall time on 16 CPU cores.

Its atoms are C 1 to 3, F 4 to 75, Na 76 to 83, Si 84 to 85, Mn 86 to 87, Se 88 to 89, Pt 90 to 93 and Pb 94 to 100. These are the relaxed atoms nearest to the defect, and any others that moved far, with the moments that VASP found in their spheres.

| Atom | From the defect (Å) | Offset x, y, z (Å) | Moved (Å) | Moment (μB) |
|---|---|---|---|---|
| C2 (the defect's) | 0.00 | 0.00 0.00 0.00 | 0.45 | 0.00 |
| F17 | 1.32 | 0.73 1.08 0.19 | 1.15 | 0.00 |
| F54 | 1.35 | −1.18 0.51 −0.41 | 0.57 | 0.00 |
| F20 | 2.65 | 0.50 −0.21 −2.60 | 0.28 | 0.00 |
| F39 | 2.81 | −0.47 0.90 2.62 | 0.20 | 0.00 |
| F51 | 3.06 | 1.09 −1.00 2.68 | 0.14 | 0.00 |
| F46 | 3.10 | −2.20 −1.58 1.51 | 0.08 | 0.00 |
| F31 | 3.11 | −1.62 −2.35 −1.22 | 0.40 | 0.00 |
| Na79 | 3.12 | −1.63 −0.70 −2.56 | 0.26 | 0.00 |
| F7 | 3.14 | 2.62 0.48 −1.67 | 0.23 | 0.00 |
| F25 | 3.23 | 2.01 −1.84 −1.73 | 0.17 | 0.00 |
| Si84 | 3.61 | 2.10 −0.62 −2.87 | 0.16 | 0.00 |
| F8 | 3.62 | 3.35 −1.02 0.92 | 0.10 | 0.00 |
| F71 | 3.66 | −3.15 0.36 1.83 | 0.31 | 0.00 |
| Pb97 | 4.62 | −4.03 2.24 −0.39 | 0.34 | 0.00 |
| F28 | 5.07 | −2.52 −4.38 0.35 | 0.30 | 0.00 |

These pairs are much closer than any of their kind in the perfect crystal: Na–C at 3.12 Å.

VASP's levels round the last filled one were these, in eV.

```
 spin component 1
 k-point     1 :       0.2300    0.2700   -0.3750
  band No.  band energies     occupation
    376      -0.5377      1.00000
    377      -0.4971      1.00000
    378      -0.4428      1.00000
    379      -0.3136      1.00000
    380      -0.3010      1.00000
    381      -0.2694      1.00000
    382       1.5809      0.00000
    383       1.7663      0.00000
    384       1.8133      0.00000
    385       1.9162      0.00000
    386       2.3290      0.00000
    387       2.5411      0.00000
 spin component 2
 k-point     1 :       0.2300    0.2700   -0.3750
  band No.  band energies     occupation
    370      -0.5412      1.00000
    371      -0.4995      1.00000
    372      -0.4510      1.00000
    373      -0.3147      1.00000
    374      -0.3017      1.00000
    375      -0.2698      1.00000
    376       2.3036      0.00000
    377       2.5312      0.00000
    378       2.5634      0.00000
    379       2.7130      0.00000
    380       2.7233      0.00000
    381       2.7552      0.00000
```

The mean potential at the atoms differs from the perfect cell's so that +0.254 eV is added to each, and the perfect cell's highest filled level, −0.242 eV, is taken away. The shares are from VASP's projections on the atoms.

| Spin | Band | Level (eV) | Filling | Atoms spanned | Largest shares |
|---|---|---|---|---|---|
| up | 379 | 0.18 | 1.00 | 5.7 | Pt92 32%, C2 22%, F29 9% |
| up | 380 | 0.19 | 1.00 | 3.9 | Pt92 45%, F26 14%, F29 13% |
| up | 381 | 0.23 | 1.00 | 3.9 | Pt92 46%, F29 12%, F26 12% |
| up | 382 | 2.08 | 0.00 | 2.2 | Mn86 66%, F9 10%, F47 9% |
| down | 373 | 0.18 | 1.00 | 5.7 | Pt92 31%, C2 23%, F29 9% |
| down | 374 | 0.19 | 1.00 | 3.8 | Pt92 46%, F26 14%, F29 13% |
| down | 375 | 0.23 | 1.00 | 3.8 | Pt92 46%, F29 12%, F26 12% |
| down | 376 | 2.80 | 0.00 | 3 | Pt90 55%, F4 9%, F21 8% |

E_defect − E_perfect = −1163.0607 − (−1215.3589) = 52.298 eV.

With the second sampling of k the same atoms gave this.

```
   1 F= -.11629781E+04 E0= -.11629781E+04  d E =-.332006E-63  mag=     6.0000
```

There the difference is −1162.9781 − (−1215.2737) = 52.296 eV. The error bar is √(0.003² + 0.005²), which is rounded to 0.01 eV.

Against the pure elements, with E_F = 0, E_f = 52.298 + (−55.900) − (−9.865) = 6.26 ± 0.01 eV. It becomes 6.26 + (−4.56) − (−3.22) = 4.92 eV when fixed by the rival phases.

##### Its transition levels

Of these states, that at 0 is lowest for every Fermi level in the gap.

#### The C-on-Se antisite, on site Se1

##### Charge +1

VASP printed this energy after each step of the relaxation, in eV, and then these last iterations.

```
   1 F= -.11997292E+04 E0= -.11997231E+04  d E =-.122662E-01  mag=     7.0000
   1 F= -.12023581E+04 E0= -.12023531E+04  d E =-.120236E+04  mag=     7.0000
   2 F= -.12047005E+04 E0= -.12046958E+04  d E =-.120470E+04  mag=     7.0000
   3 F= -.12064819E+04 E0= -.12064776E+04  d E =-.120648E+04  mag=     7.0000
   4 F= -.12064024E+04 E0= -.12063979E+04  d E =-.120640E+04  mag=     7.0000
   5 F= -.12072139E+04 E0= -.12072098E+04  d E =-.120721E+04  mag=     7.0000
   6 F= -.12077027E+04 E0= -.12076984E+04  d E =-.120770E+04  mag=     7.0000
   7 F= -.12073397E+04 E0= -.12073354E+04  d E =-.120734E+04  mag=     7.0000
   8 F= -.12080139E+04 E0= -.12080094E+04  d E =-.120801E+04  mag=     7.0000
   9 F= -.12083057E+04 E0= -.12083020E+04  d E =-.120831E+04  mag=     7.0000
  10 F= -.12084011E+04 E0= -.12083976E+04  d E =-.120840E+04  mag=     7.0000
  11 F= -.12086707E+04 E0= -.12086669E+04  d E =-.120867E+04  mag=     7.0000
  12 F= -.12089279E+04 E0= -.12089245E+04  d E =-.120893E+04  mag=     7.0000
  13 F= -.12094908E+04 E0= -.12094907E+04  d E =-.120949E+04  mag=     7.0000
  14 F= -.12099405E+04 E0= -.12099405E+04  d E =-.120994E+04  mag=     7.0000
  15 F= -.12098632E+04 E0= -.12098628E+04  d E =-.120986E+04  mag=     6.9925
  16 F= -.12101405E+04 E0= -.12101405E+04  d E =-.121014E+04  mag=     7.0000
  17 F= -.12102856E+04 E0= -.12102856E+04  d E =-.121029E+04  mag=     7.0000
  18 F= -.12103049E+04 E0= -.12103049E+04  d E =-.121030E+04  mag=     7.0000
  19 F= -.12103363E+04 E0= -.12103363E+04  d E =-.121034E+04  mag=     7.0000
  20 F= -.12103516E+04 E0= -.12103516E+04  d E =-.121035E+04  mag=     7.0000
  21 F= -.12103842E+04 E0= -.12103842E+04  d E =-.121038E+04  mag=     7.0000
   1 F= -.12103849E+04 E0= -.12103849E+04  d E =-.140150E-07  mag=     7.0000
   1 F= -.12104060E+04 E0= -.12104060E+04  d E =-.193065E-08  mag=     4.9989
   1 F= -.12104188E+04 E0= -.12104188E+04  d E =-.121042E+04  mag=     5.0002
   2 F= -.12104397E+04 E0= -.12104397E+04  d E =-.121044E+04  mag=     5.0000
   3 F= -.12104531E+04 E0= -.12104531E+04  d E =-.121045E+04  mag=     4.9998
   4 F= -.12104607E+04 E0= -.12104607E+04  d E =-.121046E+04  mag=     4.9997
   5 F= -.12104668E+04 E0= -.12104668E+04  d E =-.121047E+04  mag=     5.0002
   6 F= -.12104711E+04 E0= -.12104711E+04  d E =-.121047E+04  mag=     4.9994
   7 F= -.12104733E+04 E0= -.12104733E+04  d E =-.121047E+04  mag=     5.0003
   8 F= -.12104763E+04 E0= -.12104763E+04  d E =-.121048E+04  mag=     4.9999
   9 F= -.12104793E+04 E0= -.12104793E+04  d E =-.121048E+04  mag=     4.9997
  10 F= -.12104814E+04 E0= -.12104814E+04  d E =-.121048E+04  mag=     4.9999
  11 F= -.12104839E+04 E0= -.12104839E+04  d E =-.121048E+04  mag=     4.9997
  12 F= -.12104860E+04 E0= -.12104860E+04  d E =-.121049E+04  mag=     5.0005
  13 F= -.12104872E+04 E0= -.12104872E+04  d E =-.121049E+04  mag=     5.0004
  14 F= -.12104876E+04 E0= -.12104876E+04  d E =-.121049E+04  mag=     5.0000
  15 F= -.12104902E+04 E0= -.12104902E+04  d E =-.121049E+04  mag=     5.0002
  16 F= -.12104904E+04 E0= -.12104904E+04  d E =-.121049E+04  mag=     5.0000
  17 F= -.12104934E+04 E0= -.12104934E+04  d E =-.121049E+04  mag=     5.0000
  18 F= -.12104938E+04 E0= -.12104938E+04  d E =-.121049E+04  mag=     4.9998
  19 F= -.12104962E+04 E0= -.12104962E+04  d E =-.121050E+04  mag=     4.9999
  20 F= -.12104969E+04 E0= -.12104969E+04  d E =-.121050E+04  mag=     5.0000
   1 F= -.12104988E+04 E0= -.12104988E+04  d E =-.832044E-22  mag=     5.0000

       N       E                     dE             d eps       ncg     rms          rms(c)
...
DAV:   2    -0.121055096071E+04    0.10933E-01   -0.29305E-01  1656   0.135E+00    0.122E+00
DAV:   3    -0.121052487530E+04    0.26085E-01   -0.19392E-02  1760   0.547E-01    0.877E-01
DAV:   4    -0.121049829943E+04    0.26576E-01   -0.65831E-02  1812   0.107E+00    0.304E-01
DAV:   5    -0.121050006791E+04   -0.17685E-02   -0.29295E-02  1856   0.389E-01    0.306E-01
DAV:   6    -0.121049890627E+04    0.11616E-02   -0.52387E-03  1712   0.203E-01    0.145E-01
DAV:   7    -0.121049879563E+04    0.11064E-03   -0.72666E-04  1100   0.778E-02
   1 F= -.12104988E+04 E0= -.12104988E+04  d E =-.832044E-22  mag=     5.0000

  free  energy   TOTEN  =     -1210.49879563 eV
  energy  without entropy=    -1210.49879563  energy(sigma->0) =    -1210.49879563
```

It has 1 hole more than the nominal charges would give. It started from the perfect crystal's positions, with the bonds round one or two ions bent to hold the extra charge, slightly shaken. In 45 steps F fell by 10.77 eV, E0 ended at −1210.4988 eV, and the largest force ended at 0.096 eV/Å. The cell's moment is 5.00 μB, against 6.00 without the defect. The last 22 of those steps, a run of their own, and the second sampling of k took 49 min of wall time on 16 CPU cores.

Its atoms are C 1 to 3, F 4 to 75, Na 76 to 83, Si 84 to 85, Mn 86 to 87, Se 88, Pt 89 to 92 and Pb 93 to 100. These are the relaxed atoms nearest to the defect, and any others that moved far, with the moments that VASP found in their spheres.

| Atom | From the defect (Å) | Offset x, y, z (Å) | Moved (Å) | Moment (μB) |
|---|---|---|---|---|
| C2 (the defect's) | 0.00 | 0.00 0.00 0.00 | 0.67 | 0.00 |
| F13 | 1.32 | 1.13 0.53 0.42 | 0.89 | 0.00 |
| F73 | 1.32 | −0.86 −0.19 0.98 | 1.05 | 0.00 |
| F15 | 1.34 | 0.26 −1.17 −0.61 | 0.70 | 0.00 |
| F75 | 1.35 | −0.58 0.82 −0.91 | 0.14 | 0.00 |
| F16 | 2.96 | 0.85 −1.91 2.09 | 0.91 | −0.18 |
| F10 | 3.15 | −2.33 −1.34 −1.64 | 0.25 | 0.00 |
| F63 | 3.26 | 0.11 3.01 1.24 | 0.09 | 0.01 |
| F53 | 3.34 | 1.48 1.48 −2.60 | 0.21 | 0.00 |
| Pb99 | 3.45 | 0.12 −0.27 −3.44 | 0.19 | 0.00 |
| F60 | 3.50 | 1.19 1.45 2.95 | 0.12 | 0.02 |
| F35 | 3.70 | −3.41 0.53 −1.35 | 0.21 | 0.00 |
| F65 | 3.72 | −2.46 2.79 0.15 | 0.27 | 0.00 |
| F33 | 3.79 | 3.52 −1.38 −0.28 | 0.21 | 0.00 |
| Pb98 | 3.89 | −0.96 −3.17 2.04 | 0.22 | −0.28 |
| F55 | 4.20 | −2.00 −3.69 0.22 | 0.35 | −0.20 |
| F6 | 4.21 | 0.70 −4.10 0.63 | 0.39 | −0.01 |

VASP's levels round the last filled one were these, in eV.

```
 spin component 1
 k-point     1 :       0.2300    0.2700   -0.3750
  band No.  band energies     occupation
    379      -0.4296      1.00000
    380      -0.3805      1.00000
    381      -0.3632      1.00000
    382      -0.3308      1.00000
    383      -0.3199      1.00000
    384      -0.2638      1.00000
    385       0.2028      0.00000
    386       1.7681      0.00000
    387       2.0076      0.00000
    388       2.0709      0.00000
    389       2.2498      0.00000
    390       2.5461      0.00000
 spin component 2
 k-point     1 :       0.2300    0.2700   -0.3750
  band No.  band energies     occupation
    374      -0.4167      1.00000
    375      -0.3870      1.00000
    376      -0.3638      1.00000
    377      -0.3318      1.00000
    378      -0.3231      1.00000
    379      -0.2660      1.00000
    380       2.5075      0.00000
    381       2.6449      0.00000
    382       2.6673      0.00000
    383       2.8448      0.00000
    384       2.8488      0.00000
    385       2.9607      0.00000
```

The mean potential at the atoms differs from the perfect cell's so that +0.165 eV is added to each, and the perfect cell's highest filled level, −0.242 eV, is taken away. The shares are from VASP's projections on the atoms.

| Spin | Band | Level (eV) | Filling | Atoms spanned | Largest shares |
|---|---|---|---|---|---|
| up | 384 | 0.14 | 1.00 | 2.9 | Pt91 55%, F26 15%, F29 13% |
| up | 385 | 0.61 | 0.00 | 5.3 | Pb98 34%, F55 18%, F16 18% |
| down | 379 | 0.14 | 1.00 | 2.8 | Pt91 55%, F26 15%, F29 13% |
| down | 380 | 2.92 | 0.00 | 4.7 | Pt90 36%, Pt89 27%, F14 6% |

VASP's potentials at the atoms were these, in eV.

```
       1 -61.9329       2 -62.1765       3 -61.8642       4 -82.9120       5 -82.4235
       6 -83.0884       7 -82.6173       8 -84.8782       9 -82.6793      10 -84.8668
      11 -82.4401      12 -82.5268      13 -85.0530      14 -82.9690      15 -85.1650
      16 -81.7468      17 -81.4126      18 -81.2444      19 -81.2989      20 -82.5097
      21 -82.9517      22 -83.0436      23 -82.4558      24 -82.2825      25 -82.0560
      26 -81.8205      27 -82.4576      28 -82.7156      29 -81.8776      30 -81.8506
      31 -82.1748      32 -82.3463      33 -84.8128      34 -82.3181      35 -84.8468
      36 -82.8160      37 -82.4791      38 -82.2529      39 -82.8744      40 -82.7635
      41 -82.7529      42 -82.7766      43 -82.8611      44 -84.8318      45 -82.4398
      46 -84.7297      47 -82.9268      48 -83.3667      49 -82.5406      50 -82.6969
      51 -83.7440      52 -82.6214      53 -81.0669      54 -81.2847      55 -81.9038
      56 -82.7465      57 -82.7554      58 -82.8720      59 -82.7250      60 -82.0010
      61 -82.3561      62 -81.9101      63 -82.2372      64 -82.5821      65 -81.9510
      66 -82.0360      67 -82.3071      68 -82.6491      69 -84.8765      70 -82.1242
      71 -84.8027      72 -82.5599      73 -85.1078      74 -82.1999      75 -85.2461
      76 -50.9364      77 -50.5185      78 -50.5508      79 -50.2312      80 -51.0551
      81 -50.7393      82 -50.6429      83 -50.4908      84 -91.4746      85 -91.6940
      86 -81.6466      87 -81.4138      88 -65.1245      89 -80.1422      90 -80.2847
      91 -79.9902      92 -80.0229      93-101.5059      94-101.0855      95-101.5703
      96-101.4795      97-101.4965      98-101.9379      99-101.6495     100-101.2759
```

The point-charge model gives +0.195 eV for the images. Beyond 5.07 Å the 63 far atoms' potentials differ from the model's by +0.151 V, with a scatter of 0.133 V. So E_corr = 0.195 − (+1)(0.151) = +0.045 eV.

E_defect − E_perfect = −1210.4988 − (−1215.3589) = 4.860 eV.

With the second sampling of k the same atoms gave this.

```
   1 F= -.12104180E+04 E0= -.12104180E+04  d E =-.466310E-17  mag=     5.0000
```

There the difference is −1210.4180 − (−1215.2737) = 4.856 eV. The error bar is √(0.004² + 0.133² + 0.005²), which is rounded to 0.14 eV.

Against the pure elements, with E_F = 0, E_f = 4.860 + (0.045) − (−9.865) + (−14.159) + (+1)(−0.234) = 0.38 ± 0.14 eV. It becomes 0.38 − (−3.22) + (−2.69) = 0.91 eV when fixed by the rival phases.

##### Charge 0

VASP printed this energy after each step of the relaxation, in eV, and then these last iterations.

```
   1 F= -.12103418E+04 E0= -.12103418E+04  d E =-.183488E-13  mag=     6.0000
   1 F= -.12104731E+04 E0= -.12104731E+04  d E =-.121047E+04  mag=     6.0000
   2 F= -.12105486E+04 E0= -.12105486E+04  d E =-.121055E+04  mag=     6.0000
   3 F= -.12105687E+04 E0= -.12105687E+04  d E =-.121057E+04  mag=     6.0000
   4 F= -.12105933E+04 E0= -.12105933E+04  d E =-.121059E+04  mag=     6.0000
   5 F= -.12105991E+04 E0= -.12105991E+04  d E =-.121060E+04  mag=     6.0000
   6 F= -.12106043E+04 E0= -.12106043E+04  d E =-.121060E+04  mag=     6.0000
   7 F= -.12106073E+04 E0= -.12106073E+04  d E =-.121061E+04  mag=     6.0000
   8 F= -.12106088E+04 E0= -.12106088E+04  d E =-.121061E+04  mag=     6.0000
   9 F= -.12106088E+04 E0= -.12106088E+04  d E =-.121061E+04  mag=     6.0000
  10 F= -.12106104E+04 E0= -.12106104E+04  d E =-.121061E+04  mag=     6.0000
  11 F= -.12106085E+04 E0= -.12106085E+04  d E =-.121061E+04  mag=     6.0000
  12 F= -.12106110E+04 E0= -.12106110E+04  d E =-.121061E+04  mag=     6.0000
  13 F= -.12106106E+04 E0= -.12106106E+04  d E =-.121061E+04  mag=     6.0000
  14 F= -.12106120E+04 E0= -.12106120E+04  d E =-.121061E+04  mag=     6.0000
   1 F= -.12106107E+04 E0= -.12106107E+04  d E =-.477469E-16  mag=     6.0000

       N       E                     dE             d eps       ncg     rms          rms(c)
...
DAV:   6    -0.121061852889E+04    0.44949E-02   -0.17782E-02  2088   0.326E-01    0.415E-01
DAV:   7    -0.121061528522E+04    0.32437E-02   -0.51178E-03  1720   0.220E-01    0.240E-01
DAV:   8    -0.121061318378E+04    0.21014E-02   -0.22012E-03  1920   0.215E-01    0.124E-01
DAV:   9    -0.121061091822E+04    0.22656E-02   -0.33993E-03  2064   0.363E-01    0.776E-02
DAV:  10    -0.121061069288E+04    0.22534E-03   -0.35905E-03  1848   0.200E-01    0.822E-02
DAV:  11    -0.121061065168E+04    0.41206E-04   -0.59381E-04  1112   0.686E-02
   1 F= -.12106107E+04 E0= -.12106107E+04  d E =-.477469E-16  mag=     6.0000

  free  energy   TOTEN  =     -1210.61065168 eV
  energy  without entropy=    -1210.61065168  energy(sigma->0) =    -1210.61065168
```

At this charge every ion could keep its nominal one. It started from PET-MAD's structure, slightly shaken. In 16 steps F fell by 0.27 eV, E0 ended at −1210.6107 eV, and the largest force ended at 0.197 eV/Å. The cell's moment is 6.00 μB, against 6.00 without the defect. The relaxation and the second sampling of k took 47 min of wall time on 16 CPU cores.

Its atoms are C 1 to 3, F 4 to 75, Na 76 to 83, Si 84 to 85, Mn 86 to 87, Se 88, Pt 89 to 92 and Pb 93 to 100. These are the relaxed atoms nearest to the defect, and any others that moved far, with the moments that VASP found in their spheres.

| Atom | From the defect (Å) | Offset x, y, z (Å) | Moved (Å) | Moment (μB) |
|---|---|---|---|---|
| C2 (the defect's) | 0.00 | 0.00 0.00 0.00 | 0.57 | 0.00 |
| F73 | 1.32 | −0.78 −0.04 1.06 | 1.37 | 0.00 |
| F13 | 1.32 | 1.19 0.50 0.27 | 0.73 | 0.00 |
| F15 | 1.34 | 0.14 −1.23 −0.53 | 0.75 | 0.00 |
| F75 | 1.36 | −0.62 0.78 −0.93 | 0.10 | 0.00 |
| F16 | 2.90 | 0.92 −1.90 1.99 | 0.75 | 0.00 |
| F63 | 3.10 | 0.09 2.88 1.13 | 0.11 | 0.01 |
| F10 | 3.24 | −2.34 −1.47 −1.70 | 0.26 | 0.00 |
| F53 | 3.32 | 1.41 1.40 −2.65 | 0.20 | 0.00 |
| F60 | 3.38 | 1.13 1.35 2.89 | 0.12 | 0.02 |
| Pb99 | 3.47 | 0.07 −0.38 −3.44 | 0.14 | 0.00 |
| F65 | 3.69 | −2.48 2.73 0.07 | 0.26 | 0.00 |
| F35 | 3.71 | −3.43 0.39 −1.37 | 0.15 | 0.00 |
| F33 | 3.75 | 3.43 −1.45 −0.40 | 0.23 | 0.00 |
| F6 | 4.27 | 0.70 −4.18 0.54 | 0.35 | 0.00 |

VASP's levels round the last filled one were these, in eV.

```
 spin component 1
 k-point     1 :       0.2300    0.2700   -0.3750
  band No.  band energies     occupation
    380      -0.4182      1.00000
    381      -0.4020      1.00000
    382      -0.3741      1.00000
    383      -0.3574      1.00000
    384      -0.3268      1.00000
    385      -0.1841      1.00000
    386       1.9289      0.00000
    387       1.9784      0.00000
    388       2.1735      0.00000
    389       2.2103      0.00000
    390       2.6016      0.00000
    391       2.6381      0.00000
 spin component 2
 k-point     1 :       0.2300    0.2700   -0.3750
  band No.  band energies     occupation
    374      -0.4201      1.00000
    375      -0.4047      1.00000
    376      -0.3767      1.00000
    377      -0.3618      1.00000
    378      -0.3278      1.00000
    379      -0.2016      1.00000
    380       2.5869      0.00000
    381       2.6076      0.00000
    382       2.7832      0.00000
    383       2.8063      0.00000
    384       2.9016      0.00000
    385       2.9609      0.00000
```

The mean potential at the atoms differs from the perfect cell's so that +0.129 eV is added to each, and the perfect cell's highest filled level, −0.242 eV, is taken away. The shares are from VASP's projections on the atoms.

| Spin | Band | Level (eV) | Filling | Atoms spanned | Largest shares |
|---|---|---|---|---|---|
| up | 385 | 0.19 | 1.00 | 8.7 | F16 19%, Pb98 19%, F55 16% |
| up | 386 | 2.30 | 0.00 | 2.2 | Mn87 66%, F45 11%, F11 10% |
| down | 379 | 0.17 | 1.00 | 8.8 | F16 19%, Pb98 18%, F55 17% |
| down | 380 | 2.96 | 0.00 | 4.2 | Pt91 45%, Pt89 11%, F57 7% |

E_defect − E_perfect = −1210.6107 − (−1215.3589) = 4.748 eV.

With the second sampling of k the same atoms gave this.

```
   1 F= -.12105284E+04 E0= -.12105284E+04  d E =-.266909E-12  mag=     5.9999
```

There the difference is −1210.5284 − (−1215.2737) = 4.745 eV. The error bar is √(0.003² + 0.003²), which is rounded to 0.01 eV.

Against the pure elements, with E_F = 0, E_f = 4.748 − (−9.865) + (−14.159) = 0.45 ± 0.01 eV. It becomes 0.45 − (−3.22) + (−2.69) = 0.99 eV when fixed by the rival phases.

##### Charge −1

VASP printed this energy after each step of the relaxation, in eV, and then these last iterations.

```
   1 F= -.12001861E+04 E0= -.12001861E+04  d E =-.235619E-41  mag=     5.0004
   1 F= -.12021282E+04 E0= -.12021282E+04  d E =-.120213E+04  mag=     7.0004
   2 F= -.12042013E+04 E0= -.12042013E+04  d E =-.120420E+04  mag=     6.9993
   3 F= -.12042129E+04 E0= -.12042126E+04  d E =-.120421E+04  mag=     7.0007
   4 F= -.12049254E+04 E0= -.12049254E+04  d E =-.120493E+04  mag=     7.0001
   5 F= -.12051517E+04 E0= -.12051517E+04  d E =-.120515E+04  mag=     6.9962
   6 F= -.12049193E+04 E0= -.12049193E+04  d E =-.120492E+04  mag=     6.9990
   7 F= -.12053174E+04 E0= -.12053174E+04  d E =-.120532E+04  mag=     6.9996
   8 F= -.12052725E+04 E0= -.12052725E+04  d E =-.120527E+04  mag=     7.0014
   9 F= -.12054262E+04 E0= -.12054262E+04  d E =-.120543E+04  mag=     6.9997
  10 F= -.12055900E+04 E0= -.12055900E+04  d E =-.120559E+04  mag=     7.0002
  11 F= -.12056131E+04 E0= -.12056131E+04  d E =-.120561E+04  mag=     7.0001
  12 F= -.12058669E+04 E0= -.12058669E+04  d E =-.120587E+04  mag=     7.0005
  13 F= -.12060696E+04 E0= -.12060696E+04  d E =-.120607E+04  mag=     7.0002
  14 F= -.12061246E+04 E0= -.12061246E+04  d E =-.120612E+04  mag=     7.0002
  15 F= -.12063122E+04 E0= -.12063122E+04  d E =-.120631E+04  mag=     7.0002
  16 F= -.12063605E+04 E0= -.12063605E+04  d E =-.120636E+04  mag=     6.9998
  17 F= -.12064213E+04 E0= -.12064213E+04  d E =-.120642E+04  mag=     7.0001
  18 F= -.12064418E+04 E0= -.12064418E+04  d E =-.120644E+04  mag=     7.0001
  19 F= -.12064753E+04 E0= -.12064753E+04  d E =-.120648E+04  mag=     6.9999
  20 F= -.12064911E+04 E0= -.12064911E+04  d E =-.120649E+04  mag=     6.9999
  21 F= -.12065095E+04 E0= -.12065095E+04  d E =-.120651E+04  mag=     7.0000
  22 F= -.12065231E+04 E0= -.12065231E+04  d E =-.120652E+04  mag=     7.0000
  23 F= -.12065329E+04 E0= -.12065329E+04  d E =-.120653E+04  mag=     7.0001
  24 F= -.12065401E+04 E0= -.12065401E+04  d E =-.120654E+04  mag=     7.0001
  25 F= -.12065452E+04 E0= -.12065452E+04  d E =-.120655E+04  mag=     7.0002
  26 F= -.12065477E+04 E0= -.12065477E+04  d E =-.120655E+04  mag=     7.0000
   1 F= -.12065502E+04 E0= -.12065502E+04  d E =-.364568E-68  mag=     7.0000
   1 F= -.12065514E+04 E0= -.12065514E+04  d E =-.391459E-14  mag=     7.0000

       N       E                     dE             d eps       ncg     rms          rms(c)
...
DAV:   9    -0.120655280532E+04    0.34713E-02   -0.60409E-03  2144   0.465E-01    0.124E-01
DAV:  10    -0.120655246300E+04    0.34232E-03   -0.60224E-03  2032   0.236E-01    0.147E-01
DAV:  11    -0.120655216889E+04    0.29411E-03   -0.82955E-04  1328   0.107E-01    0.104E-01
DAV:  12    -0.120655171795E+04    0.45094E-03   -0.90440E-04  1368   0.158E-01    0.618E-02
DAV:  13    -0.120655139610E+04    0.32185E-03   -0.72554E-04  1208   0.178E-01    0.476E-02
DAV:  14    -0.120655140308E+04   -0.69810E-05   -0.11644E-03  1488   0.106E-01
   1 F= -.12065514E+04 E0= -.12065514E+04  d E =-.391459E-14  mag=     7.0000

  free  energy   TOTEN  =     -1206.55140308 eV
  energy  without entropy=    -1206.55140308  energy(sigma->0) =    -1206.55140308
```

It has 1 electron more than the nominal charges would give. It started from the perfect crystal's positions, with the bonds round one or two ions bent to hold the extra charge, slightly shaken. In 29 steps F fell by 6.37 eV, E0 ended at −1206.5514 eV, and the largest force ended at 0.192 eV/Å. The cell's moment is 7.00 μB, against 6.00 without the defect. The relaxation and the second sampling of k took 87 min of wall time on 16 CPU cores.

Its atoms are C 1 to 3, F 4 to 75, Na 76 to 83, Si 84 to 85, Mn 86 to 87, Se 88, Pt 89 to 92 and Pb 93 to 100. These are the relaxed atoms nearest to the defect, and any others that moved far, with the moments that VASP found in their spheres.

| Atom | From the defect (Å) | Offset x, y, z (Å) | Moved (Å) | Moment (μB) |
|---|---|---|---|---|
| C2 (the defect's) | 0.00 | 0.00 0.00 0.00 | 0.97 | 0.48 |
| F15 | 1.34 | 0.11 −0.67 −1.15 | 0.52 | 0.06 |
| F13 | 1.34 | 0.83 1.05 −0.03 | 0.38 | 0.07 |
| F16 | 1.35 | 0.32 −0.83 1.02 | 0.53 | 0.06 |
| F73 | 2.51 | −2.27 −1.06 −0.16 | 0.25 | 0.03 |
| F60 | 2.86 | −0.17 1.46 2.46 | 0.06 | 0.02 |
| F33 | 3.07 | 2.63 −1.34 −0.84 | 0.20 | 0.00 |
| F75 | 3.22 | −1.98 1.54 −2.03 | 0.84 | 0.00 |
| F63 | 3.41 | −1.20 3.09 0.79 | 0.12 | 0.01 |
| F53 | 3.54 | 0.40 1.71 −3.07 | 0.27 | 0.00 |
| F6 | 3.58 | −0.43 −3.55 −0.08 | 0.17 | 0.00 |
| Na79 | 3.59 | −0.44 −0.39 3.54 | 0.07 | 0.00 |
| F71 | 3.72 | 3.17 0.46 −1.90 | 0.15 | 0.00 |
| Pb99 | 3.73 | −1.32 0.01 −3.49 | 0.37 | 0.00 |
| Pb98 | 3.82 | −2.39 −2.76 1.16 | 0.41 | 0.00 |
| Na76 | 3.92 | 1.86 −3.34 0.88 | 0.63 | 0.00 |
| F21 | 4.40 | 1.77 −3.77 −1.40 | 0.37 | 0.00 |
| F19 | 5.47 | 3.95 −3.79 −0.16 | 0.48 | 0.00 |

VASP's levels round the last filled one were these, in eV.

```
 spin component 1
 k-point     1 :       0.2300    0.2700   -0.3750
  band No.  band energies     occupation
    381      -0.4012      1.00000
    382      -0.3663      1.00000
    383      -0.3501      1.00000
    384      -0.3036      1.00000
    385      -0.0272      1.00000
    386       0.2706      1.00000
    387       1.8888      0.00000
    388       1.9989      0.00000
    389       2.0724      0.00000
    390       2.1490      0.00000
    391       2.5908      0.00000
    392       2.6156      0.00000
 spin component 2
 k-point     1 :       0.2300    0.2700   -0.3750
  band No.  band energies     occupation
    374      -0.4450      1.00000
    375      -0.4025      1.00000
    376      -0.3695      1.00000
    377      -0.3519      1.00000
    378      -0.3060      1.00000
    379      -0.0012      1.00000
    380       2.5670      0.00000
    381       2.5924      0.00000
    382       2.7218      0.00000
    383       2.8414      0.00000
    384       2.8888      0.00000
    385       2.9419      0.00000
```

The mean potential at the atoms differs from the perfect cell's so that +0.105 eV is added to each, and the perfect cell's highest filled level, −0.242 eV, is taken away. The shares are from VASP's projections on the atoms.

| Spin | Band | Level (eV) | Filling | Atoms spanned | Largest shares |
|---|---|---|---|---|---|
| up | 385 | 0.32 | 1.00 | 6.5 | F73 28%, Pb98 23%, Pt90 9% |
| up | 386 | 0.62 | 1.00 | 4.5 | C2 36%, F73 25%, F13 12% |
| up | 387 | 2.24 | 0.00 | 2.2 | Mn87 66%, F45 11%, F11 10% |
| down | 379 | 0.35 | 1.00 | 5.4 | F73 31%, Pb98 27%, Pt90 10% |
| down | 380 | 2.91 | 0.00 | 3.9 | Pt91 47%, Pt92 11%, F40 9% |

VASP's potentials at the atoms were these, in eV.

```
       1 -61.9053       2 -59.6272       3 -62.1069       4 -82.9079       5 -82.7616
       6 -82.8879       7 -82.8121       8 -84.8387       9 -82.5258      10 -84.7946
      11 -82.5955      12 -82.7700      13 -84.7869      14 -82.8067      15 -84.9057
      16 -85.0140      17 -81.3650      18 -81.3157      19 -81.0476      20 -82.6804
      21 -82.8872      22 -82.8992      23 -82.6505      24 -82.1926      25 -82.3724
      26 -82.1702      27 -82.4756      28 -82.5034      29 -82.1542      30 -82.1683
      31 -82.2652      32 -82.6330      33 -85.0182      34 -82.2623      35 -84.7456
      36 -82.4839      37 -82.6034      38 -82.3348      39 -83.0777      40 -82.9954
      41 -82.3583      42 -83.0884      43 -82.4815      44 -84.9858      45 -82.5819
      46 -85.0319      47 -82.2314      48 -82.4043      49 -82.8145      50 -82.8350
      51 -83.9260      52 -82.7966      53 -81.4217      54 -81.3476      55 -81.1934
      56 -82.1611      57 -82.9201      58 -82.8280      59 -82.2725      60 -82.3248
      61 -81.8931      62 -81.9530      63 -82.4092      64 -82.7018      65 -82.0578
      66 -81.7192      67 -82.2326      68 -82.2676      69 -84.8841      70 -82.3243
      71 -85.0322      72 -82.8424      73 -79.9594      74 -82.1804      75 -80.9776
      76 -51.3455      77 -50.7871      78 -50.8241      79 -50.7920      80 -51.2858
      81 -50.5943      82 -50.7448      83 -50.4689      84 -91.7814      85 -91.3377
      86 -81.4870      87 -81.5988      88 -65.3358      89 -80.1130      90 -80.0029
      91 -80.1985      92 -80.1633      93-101.5199      94-101.1868      95-101.7080
      96-101.2566      97-101.5001      98-100.6036      99-101.3447     100-101.2845
```

The point-charge model gives +0.195 eV for the images. Beyond 5.07 Å the 61 far atoms' potentials differ from the model's by +0.015 V, with a scatter of 0.129 V. So E_corr = 0.195 − (−1)(0.015) = +0.210 eV.

E_defect − E_perfect = −1206.5514 − (−1215.3589) = 8.807 eV.

With the second sampling of k the same atoms gave this.

```
   1 F= -.12064678E+04 E0= -.12064678E+04  d E =-.163945E-24  mag=     7.0000
```

There the difference is −1206.4678 − (−1215.2737) = 8.806 eV. The error bar is √(0.002² + 0.129² + 0.006²), which is rounded to 0.13 eV.

Against the pure elements, with E_F = 0, E_f = 8.807 + (0.210) − (−9.865) + (−14.159) + (−1)(−0.234) = 4.96 ± 0.13 eV. It becomes 4.96 − (−3.22) + (−2.69) = 5.49 eV when fixed by the rival phases.

##### Its transition levels

Its lowest states cross where E_F = (0.45 − (0.38))/1 = 0.08 eV, from +1 to 0.
